# Simulated properties of K2Na2Ca10Ag3HgCl28, polymorph F1 (part 2 of 4)

The nominal charges in K2Na2Ca10Ag3HgCl28 are K +1, Na +1, Ca +2, Ag +1, Hg +1 and Cl -1. A structure search gave the polymorphs and their orderings their names. “The learned potential” is the interatomic potential of that search. PET-MAD and PET-OMat are open learned potentials, and are named wherever they're used. Our DFT code, like VASP, is a plane-wave DFT code. These logs supplement a report on the compound, whose other calculations supply the inputs that aren't derived here.

F1-1, one ordering of polymorph F1, as relaxed in r²SCAN+rVV10 with no U, in fractional coordinates:
P1; a 8.747, b 11.835, c 12.112, α 106.6, β 95.2, γ 99.7
K 0.190 0.262 0.014
K 0.692 0.756 0.013
Na 0.676 0.021 0.391
Na 0.433 0.001 0.994
Ca 0.896 0.753 0.377
Ca 0.458 0.380 0.803
Ca 0.255 0.013 0.604
Ca 0.226 0.634 0.786
Ca 0.796 0.263 0.229
Ca 0.392 0.252 0.375
Ca 0.959 0.884 0.807
Ca 0.757 0.515 0.607
Ca 0.723 0.131 0.783
Ca 0.299 0.764 0.226
Ag 0.178 0.523 0.396
Ag 0.534 0.506 0.234
Ag 0.031 0.009 0.227
Hg 0.925 0.501 0.012
Cl 0.517 0.587 0.747
Cl 0.597 0.496 0.023
Cl 0.427 0.160 0.839
Cl 0.234 0.523 0.185
Cl 0.841 0.255 0.009
Cl 0.209 0.774 0.442
Cl 0.353 0.009 0.310
Cl 0.245 0.854 0.744
Cl 0.983 0.996 0.443
Cl 0.818 0.745 0.585
Cl 0.062 0.502 0.577
Cl 0.483 0.244 0.163
Cl 0.183 0.433 0.856
Cl 0.607 0.766 0.287
Cl 0.016 0.089 0.746
Cl 0.116 0.001 0.021
Cl 0.928 0.662 0.835
Cl 0.726 0.022 0.173
Cl 0.349 0.768 0.010
Cl 0.707 0.272 0.442
Cl 0.847 0.509 0.302
Cl 0.743 0.351 0.742
Cl 0.485 0.496 0.446
Cl 0.316 0.243 0.584
Cl 0.558 0.999 0.580
Cl 0.989 0.759 0.168
Cl 0.679 0.933 0.859
Cl 0.103 0.262 0.286
K has 8 Cl at 3.02–3.45 Å; Na has 6 or 7 Cl at 2.65–3.17 Å; Ca has 6 or 7 Cl at 2.64–2.99 Å; Ag has 6 Cl at 2.56–2.97 Å; Hg has 7 Cl at 2.87–3.34 Å.
By those neighbours, no two K share an anion; the Na polyhedra share corners with one another and form isolated groups; the Ca polyhedra share corners and edges with one another and form a three-dimensional network; the Ag polyhedra share corners and edges with one another and form chains; no two Hg share an anion. All the bonds between cations and anions together form a three-dimensional network.

A calculation below may use another cell or other axes, or relax the structure again.

## Vibrations at the zone centre, in DFT: polymorph F1 of K2Na2Ca10Ag3HgCl28

The state of this polymorph that was run is F1-1.

### The relaxed cell

A calculation with spin can converge on a state that isn't the lowest. No Hubbard U was used, and no other start of the spins was tried here. The relaxed cell has a net moment of 1.00 μB, with only one atom with 0.3 μB or more (0.36 μB on Hg). An atom's moment is a sum in a sphere about it, so the atoms' needn't add up to the cell's.

Frequencies are curvatures of the energy at its minimum, and a low one moves a lot with a small error in the structure. So the cell and the atoms were relaxed again with the settings that give the forces: r²SCAN+rVV10 in our DFT code, with projector-augmented waves up to 500 eV and a mesh of 4×3×3 k-points through Γ. All the runs here are without spin–orbit coupling. Our DFT code's steps follow, between which the energy can also shift slightly as the basis follows the cell. The aim was forces under 0.004 eV/Å and stresses under 0.01 GPa.

| Step | Energy above the lowest (meV/atom) | Largest force component (eV/Å) | Pressure (GPa) |
| --- | --- | --- | --- |
| 1 | 0.032 | 0.0312 | 0.063 |
| 2 | 0.010 | 0.0136 | -0.029 |
| 3 | 0.008 | 0.0147 | 0.001 |
| 4 | 0.000 | 0.0024 | 0.000 |

The volume went from 25.479 to 25.523 Å³ per atom. The total energy at rest is -1985.3070 eV per atom, which compares only with runs of the same build and settings. The space group is P1 and the point group 1. The gap on this mesh is 0.53 eV. The primitive cell that it returned, averaged over that symmetry, has these vectors, as rows in Å. They fix the Cartesian axes x, y and z of every tensor below:

```
 8.7519  -0.0005   0.0029
-1.9913  11.6743  -0.0031
-1.0853  -3.6908  11.4913
```

| Atom | Fractional coordinates in the primitive cell | Moment (μB) |
| --- | --- | --- |
| Na1 | 0.67694 0.02186 0.39212 | 0.00 |
| Na2 | 0.43179 0.00002 0.99312 | 0.00 |
| Cl1 | 0.51720 0.58701 0.74673 | 0.00 |
| Cl2 | 0.59729 0.49593 0.02321 | 0.07 |
| Cl3 | 0.42704 0.15954 0.83882 | 0.00 |
| Cl4 | 0.23326 0.52274 0.18554 | 0.04 |
| Cl5 | 0.84165 0.25533 0.00951 | 0.06 |
| Cl6 | 0.20891 0.77374 0.44212 | 0.00 |
| Cl7 | 0.35212 0.00914 0.31012 | 0.00 |
| Cl8 | 0.24490 0.85352 0.74404 | 0.00 |
| Cl9 | 0.98323 0.99595 0.44264 | 0.00 |
| Cl10 | 0.81833 0.74432 0.58528 | 0.00 |
| Cl11 | 0.06192 0.50134 0.57705 | 0.00 |
| Cl12 | 0.48314 0.24389 0.16287 | 0.00 |
| Cl13 | 0.18274 0.43335 0.85617 | 0.04 |
| Cl14 | 0.60663 0.76610 0.28664 | 0.00 |
| Cl15 | 0.01586 0.08827 0.74544 | 0.00 |
| Cl16 | 0.11518 0.00074 0.02084 | 0.00 |
| Cl17 | 0.92773 0.66146 0.83461 | 0.02 |
| Cl18 | 0.72632 0.02207 0.17386 | 0.00 |
| Cl19 | 0.34872 0.76773 0.00995 | 0.00 |
| Cl20 | 0.70654 0.27268 0.44223 | 0.00 |
| Cl21 | 0.84572 0.50865 0.30279 | 0.00 |
| Cl22 | 0.74347 0.35127 0.74219 | 0.01 |
| Cl23 | 0.48415 0.49574 0.44532 | 0.00 |
| Cl24 | 0.31563 0.24313 0.58428 | 0.00 |
| Cl25 | 0.55747 0.99838 0.58001 | 0.00 |
| Cl26 | 0.98891 0.75864 0.16777 | 0.05 |
| Cl27 | 0.67962 0.93335 0.85905 | 0.00 |
| Cl28 | 0.10215 0.26201 0.28584 | 0.00 |
| K1 | 0.18982 0.26167 0.01381 | 0.00 |
| K2 | 0.69147 0.75605 0.01274 | 0.00 |
| Ca1 | 0.89542 0.75261 0.37697 | 0.00 |
| Ca2 | 0.45793 0.37976 0.80286 | 0.00 |
| Ca3 | 0.25494 0.01289 0.60398 | 0.00 |
| Ca4 | 0.22567 0.63416 0.78590 | 0.00 |
| Ca5 | 0.79532 0.26288 0.22853 | 0.00 |
| Ca6 | 0.39160 0.25229 0.37520 | 0.00 |
| Ca7 | 0.95918 0.88413 0.80660 | 0.00 |
| Ca8 | 0.75684 0.51435 0.60622 | 0.00 |
| Ca9 | 0.72296 0.13122 0.78293 | 0.00 |
| Ca10 | 0.29922 0.76439 0.22645 | 0.00 |
| Ag1 | 0.17960 0.52411 0.39687 | 0.00 |
| Ag2 | 0.53417 0.50536 0.23298 | 0.01 |
| Ag3 | 0.03136 0.00921 0.22644 | 0.01 |
| Hg1 | 0.92772 0.50167 0.01143 | 0.36 |

The spins are collinear and all under 0.5 μB, with 1.0 μB in the cell: only one atom with 0.3 μB or more (0.36 μB on Hg); the lowest order of the magnetic calculations needs a larger cell.

### Displaced cells and force constants

Each atom that symmetry doesn't relate to an earlier one was moved by 0.015 Å, in as many directions as its site's symmetry needs, and in both senses unless symmetry turns one into the other. That takes 276 cells, where there would be 276 without symmetry. Our DFT code returned these energies in eV (at zero smearing) and forces along x, y and z in eV/Å, with the shifts in Å:

```
at rest; energy -91324.120087
Na1 0.00041 0.00053 0.00082
Na2 0.00025 0.00007 0.00223
Cl1 0.00077 0.00023 -0.00003
Cl2 -0.00051 -0.00024 -0.00244
Cl3 -0.00008 0.00065 -0.00020
Cl4 0.00029 0.00014 -0.00014
Cl5 -0.00041 0.00053 -0.00120
Cl6 -0.00036 -0.00070 0.00038
Cl7 -0.00011 -0.00003 -0.00047
Cl8 0.00027 -0.00035 -0.00053
Cl9 0.00037 -0.00097 0.00082
Cl10 0.00009 -0.00045 0.00127
Cl11 -0.00083 -0.00031 0.00166
Cl12 -0.00043 0.00041 -0.00013
Cl13 -0.00091 0.00006 0.00002
Cl14 -0.00043 -0.00044 0.00014
Cl15 -0.00034 -0.00006 0.00080
Cl16 0.00013 -0.00035 -0.00160
Cl17 -0.00041 -0.00046 -0.00073
Cl18 -0.00082 -0.00003 -0.00085
Cl19 -0.00011 0.00014 -0.00162
Cl20 -0.00053 0.00060 0.00084
Cl21 0.00017 0.00032 -0.00015
Cl22 0.00083 0.00066 0.00005
Cl23 -0.00012 0.00111 0.00087
Cl24 0.00021 0.00031 0.00150
Cl25 -0.00004 0.00012 0.00011
Cl26 0.00016 -0.00102 -0.00070
Cl27 0.00029 0.00017 -0.00085
Cl28 0.00057 0.00085 0.00056
K1 0.00053 -0.00034 0.00020
K2 0.00031 0.00028 0.00056
Ca1 -0.00074 -0.00025 -0.00103
Ca2 -0.00051 -0.00061 0.00173
Ca3 -0.00038 0.00030 -0.00164
Ca4 -0.00017 -0.00009 0.00028
Ca5 0.00049 0.00008 -0.00020
Ca6 -0.00039 -0.00153 -0.00155
Ca7 -0.00019 0.00019 0.00090
Ca8 0.00063 -0.00081 -0.00090
Ca9 0.00065 0.00056 -0.00006
Ca10 0.00100 0.00019 -0.00022
Ag1 -0.00078 0.00010 -0.00030
Ag2 0.00087 0.00002 0.00069
Ag3 0.00025 0.00052 0.00035
Hg1 0.00003 -0.00013 0.00081

Na1 moved by 0.01500 0.00000 0.00000; energy -91324.119852
Na1 -0.03179 -0.00015 0.01066
Na2 -0.00020 0.00002 0.00237
Cl1 0.00080 0.00026 -0.00002
Cl2 -0.00038 -0.00016 -0.00240
Cl3 -0.00040 0.00074 0.00004
Cl4 0.00027 -0.00013 -0.00014
Cl5 -0.00034 0.00049 -0.00089
Cl6 -0.00182 -0.00060 0.00067
Cl7 0.00270 -0.00014 0.00065
Cl8 0.00003 -0.00031 -0.00056
Cl9 0.01048 -0.00219 0.00399
Cl10 0.00027 0.00016 0.00085
Cl11 -0.00077 -0.00029 0.00166
Cl12 -0.00009 0.00080 -0.00046
Cl13 -0.00104 0.00001 0.00007
Cl14 0.00237 -0.00057 0.00073
Cl15 -0.00010 0.00011 0.00010
Cl16 -0.00012 -0.00020 -0.00232
Cl17 -0.00046 -0.00041 -0.00072
Cl18 0.00144 0.00085 -0.00443
Cl19 0.00002 0.00004 -0.00212
Cl20 0.00118 0.00026 0.00050
Cl21 0.00026 0.00070 -0.00009
Cl22 0.00098 0.00089 0.00017
Cl23 -0.00008 0.00142 0.00092
Cl24 -0.00069 0.00028 0.00200
Cl25 0.00515 0.00495 -0.00817
Cl26 -0.00073 -0.00082 -0.00021
Cl27 0.00043 -0.00013 -0.00038
Cl28 -0.00035 0.00062 0.00056
K1 0.00071 -0.00034 0.00024
K2 0.00019 0.00001 0.00022
Ca1 0.00025 -0.00538 -0.00228
Ca2 -0.00043 -0.00084 0.00151
Ca3 0.00474 0.00048 -0.00099
Ca4 -0.00003 0.00001 0.00042
Ca5 -0.00049 0.00180 -0.00024
Ca6 0.00203 -0.00606 -0.00192
Ca7 -0.00014 -0.00007 0.00130
Ca8 0.00063 -0.00135 -0.00110
Ca9 -0.00090 0.00001 -0.00148
Ca10 0.00227 0.00432 0.00187
Ag1 -0.00073 0.00019 -0.00025
Ag2 0.00088 -0.00012 0.00068
Ag3 0.00397 0.00115 -0.00162
Hg1 -0.00002 -0.00029 0.00064

Na1 moved by -0.01500 0.00000 0.00000; energy -91324.119842
Na1 0.03227 0.00153 -0.00927
Na2 0.00071 0.00012 0.00208
Cl1 0.00074 0.00020 -0.00004
Cl2 -0.00063 -0.00032 -0.00248
Cl3 0.00024 0.00057 -0.00044
Cl4 0.00032 0.00041 -0.00014
Cl5 -0.00048 0.00058 -0.00151
Cl6 0.00110 -0.00079 0.00009
Cl7 -0.00350 0.00012 -0.00181
Cl8 0.00051 -0.00039 -0.00049
Cl9 -0.00875 0.00005 -0.00209
Cl10 -0.00007 -0.00105 0.00169
Cl11 -0.00088 -0.00033 0.00167
Cl12 -0.00078 0.00002 0.00020
Cl13 -0.00079 0.00011 -0.00003
Cl14 -0.00324 -0.00027 -0.00043
Cl15 -0.00058 -0.00022 0.00149
Cl16 0.00039 -0.00050 -0.00088
Cl17 -0.00035 -0.00051 -0.00074
Cl18 -0.00312 -0.00090 0.00274
Cl19 -0.00025 0.00025 -0.00112
Cl20 -0.00225 0.00089 0.00118
Cl21 0.00009 -0.00006 -0.00022
Cl22 0.00068 0.00043 -0.00008
Cl23 -0.00017 0.00079 0.00082
Cl24 0.00111 0.00034 0.00099
Cl25 -0.00526 -0.00482 0.00865
Cl26 0.00105 -0.00121 -0.00119
Cl27 0.00014 0.00046 -0.00132
Cl28 0.00150 0.00108 0.00056
K1 0.00036 -0.00033 0.00015
K2 0.00043 0.00056 0.00092
Ca1 -0.00174 0.00482 0.00022
Ca2 -0.00059 -0.00037 0.00197
Ca3 -0.00549 0.00012 -0.00226
Ca4 -0.00030 -0.00020 0.00014
Ca5 0.00144 -0.00166 -0.00014
Ca6 -0.00282 0.00306 -0.00119
Ca7 -0.00025 0.00045 0.00050
Ca8 0.00064 -0.00027 -0.00072
Ca9 0.00218 0.00110 0.00135
Ca10 -0.00027 -0.00399 -0.00234
Ag1 -0.00083 0.00001 -0.00035
Ag2 0.00087 0.00017 0.00071
Ag3 -0.00347 -0.00011 0.00228
Hg1 0.00007 0.00003 0.00097

Na1 moved by -0.00252 0.01479 0.00000; energy -91324.119855
Na1 0.00497 -0.03111 0.00823
Na2 0.00008 -0.00017 0.00161
Cl1 0.00097 0.00003 -0.00028
Cl2 -0.00026 -0.00065 -0.00328
Cl3 -0.00024 0.00096 0.00028
Cl4 -0.00027 -0.00072 -0.00036
Cl5 -0.00057 0.00016 -0.00040
Cl6 -0.00039 -0.00106 0.00043
Cl7 -0.00073 0.00332 -0.00020
Cl8 0.00024 -0.00060 -0.00028
Cl9 -0.00213 0.00136 -0.00020
Cl10 0.00023 -0.00177 0.00217
Cl11 -0.00141 -0.00099 0.00124
Cl12 0.00017 -0.00031 0.00088
Cl13 -0.00086 0.00002 -0.00018
Cl14 -0.00109 0.00407 0.00162
Cl15 -0.00038 0.00015 0.00121
Cl16 0.00005 -0.00025 -0.00101
Cl17 -0.00042 -0.00076 -0.00093
Cl18 -0.00046 0.00327 -0.00408
Cl19 -0.00023 0.00048 -0.00229
Cl20 -0.00048 0.00876 0.00277
Cl21 0.00046 -0.00182 -0.00013
Cl22 0.00108 0.00104 -0.00102
Cl23 0.00068 -0.00057 0.00129
Cl24 0.00083 0.00119 0.00078
Cl25 0.00317 0.00359 -0.00547
Cl26 0.00061 -0.00083 -0.00129
Cl27 0.00020 0.00007 -0.00039
Cl28 0.00018 0.00066 0.00083
K1 0.00048 -0.00012 -0.00006
K2 0.00005 -0.00035 0.00142
Ca1 -0.00584 0.00395 -0.00113
Ca2 -0.00080 -0.00062 0.00252
Ca3 -0.00019 -0.00050 -0.00233
Ca4 -0.00009 0.00040 0.00091
Ca5 0.00241 0.00431 -0.00506
Ca6 -0.00581 0.00016 -0.00235
Ca7 -0.00028 0.00022 0.00005
Ca8 0.00031 0.00285 0.00150
Ca9 0.00025 -0.00075 -0.00117
Ca10 0.00511 -0.00044 0.00153
Ag1 -0.00077 0.00094 -0.00056
Ag2 0.00074 0.00260 0.00091
Ag3 0.00045 -0.00059 0.00103
Hg1 -0.00001 0.00037 0.00129

Na1 moved by 0.00252 -0.01479 0.00000; energy -91324.119843
Na1 -0.00412 0.03176 -0.00649
Na2 0.00044 0.00030 0.00285
Cl1 0.00057 0.00042 0.00022
Cl2 -0.00076 0.00017 -0.00160
Cl3 0.00007 0.00035 -0.00068
Cl4 0.00086 0.00099 0.00008
Cl5 -0.00025 0.00092 -0.00199
Cl6 -0.00033 -0.00035 0.00032
Cl7 0.00052 -0.00338 -0.00074
Cl8 0.00030 -0.00010 -0.00077
Cl9 0.00292 -0.00330 0.00186
Cl10 -0.00004 0.00088 0.00036
Cl11 -0.00026 0.00037 0.00208
Cl12 -0.00102 0.00113 -0.00114
Cl13 -0.00097 0.00010 0.00022
Cl14 0.00024 -0.00551 -0.00161
Cl15 -0.00030 -0.00027 0.00040
Cl16 0.00022 -0.00045 -0.00219
Cl17 -0.00040 -0.00016 -0.00053
Cl18 -0.00118 -0.00335 0.00239
Cl19 0.00001 -0.00020 -0.00096
Cl20 -0.00068 -0.00669 -0.00088
Cl21 -0.00012 0.00245 -0.00017
Cl22 0.00059 0.00028 0.00110
Cl23 -0.00092 0.00278 0.00046
Cl24 -0.00041 -0.00056 0.00222
Cl25 -0.00328 -0.00327 0.00573
Cl26 -0.00029 -0.00122 -0.00012
Cl27 0.00037 0.00026 -0.00131
Cl28 0.00097 0.00105 0.00029
K1 0.00059 -0.00056 0.00046
K2 0.00057 0.00092 -0.00030
Ca1 0.00444 -0.00449 -0.00092
Ca2 -0.00022 -0.00060 0.00094
Ca3 -0.00056 0.00110 -0.00096
Ca4 -0.00024 -0.00058 -0.00035
Ca5 -0.00141 -0.00412 0.00461
Ca6 0.00496 -0.00322 -0.00077
Ca7 -0.00010 0.00016 0.00176
Ca8 0.00096 -0.00445 -0.00329
Ca9 0.00104 0.00185 0.00102
Ca10 -0.00313 0.00084 -0.00199
Ag1 -0.00079 -0.00073 -0.00004
Ag2 0.00101 -0.00255 0.00047
Ag3 0.00004 0.00162 -0.00033
Hg1 0.00007 -0.00063 0.00032

Na1 moved by -0.00134 -0.00457 0.01422; energy -91324.119732
Na1 0.01324 0.01912 -0.04311
Na2 0.00102 -0.00034 0.00389
Cl1 0.00086 0.00008 -0.00019
Cl2 -0.00058 -0.00039 -0.00293
Cl3 0.00046 0.00029 -0.00151
Cl4 0.00018 0.00014 -0.00011
Cl5 -0.00034 0.00095 -0.00277
Cl6 -0.00003 -0.00006 0.00138
Cl7 0.00044 -0.00053 0.00155
Cl8 0.00052 0.00044 -0.00119
Cl9 0.00205 -0.00200 0.00351
Cl10 -0.00011 0.00036 0.00123
Cl11 -0.00085 -0.00021 0.00185
Cl12 -0.00110 0.00128 -0.00019
Cl13 -0.00070 -0.00015 -0.00027
Cl14 -0.00004 -0.00035 0.00214
Cl15 -0.00087 0.00036 0.00001
Cl16 0.00053 -0.00014 -0.00291
Cl17 -0.00039 -0.00036 -0.00111
Cl18 -0.00397 -0.00463 0.01585
Cl19 -0.00047 -0.00029 -0.00242
Cl20 -0.00106 0.00023 0.00294
Cl21 0.00025 0.00097 0.00027
Cl22 0.00100 -0.00052 -0.00031
Cl23 -0.00009 0.00128 0.00130
Cl24 0.00041 -0.00071 0.00200
Cl25 -0.00928 -0.00974 0.01861
Cl26 0.00036 -0.00156 -0.00043
Cl27 0.00041 0.00118 -0.00250
Cl28 0.00134 0.00153 0.00103
K1 0.00049 -0.00048 0.00089
K2 0.00006 0.00137 0.00180
Ca1 -0.00054 -0.00125 -0.00331
Ca2 -0.00085 0.00024 0.00253
Ca3 -0.00429 0.00033 -0.00168
Ca4 -0.00011 -0.00032 0.00097
Ca5 0.00001 -0.00604 -0.00010
Ca6 0.00027 -0.00207 -0.00365
Ca7 -0.00016 -0.00049 0.00249
Ca8 0.00058 -0.00125 -0.00155
Ca9 0.00168 0.00129 0.00629
Ca10 0.00185 0.00176 -0.00121
Ag1 -0.00074 -0.00040 -0.00070
Ag2 0.00087 0.00003 0.00068
Ag3 -0.00237 0.00105 -0.00040
Hg1 0.00003 -0.00002 0.00138

Na1 moved by 0.00134 0.00457 -0.01422; energy -91324.119715
Na1 -0.01198 -0.01794 0.04481
Na2 -0.00052 0.00048 0.00056
Cl1 0.00068 0.00037 0.00012
Cl2 -0.00044 -0.00009 -0.00196
Cl3 -0.00062 0.00101 0.00111
Cl4 0.00041 0.00013 -0.00017
Cl5 -0.00048 0.00012 0.00037
Cl6 -0.00068 -0.00134 -0.00062
Cl7 -0.00065 0.00047 -0.00249
Cl8 0.00002 -0.00114 0.00014
Cl9 -0.00134 0.00007 -0.00189
Cl10 0.00030 -0.00125 0.00132
Cl11 -0.00081 -0.00040 0.00148
Cl12 0.00025 -0.00047 -0.00009
Cl13 -0.00113 0.00027 0.00032
Cl14 -0.00082 -0.00050 -0.00184
Cl15 0.00018 -0.00047 0.00159
Cl16 -0.00026 -0.00055 -0.00029
Cl17 -0.00043 -0.00056 -0.00035
Cl18 0.00271 0.00501 -0.01889
Cl19 0.00025 0.00059 -0.00083
Cl20 0.00000 0.00091 -0.00127
Cl21 0.00010 -0.00034 -0.00058
Cl22 0.00067 0.00182 0.00040
Cl23 -0.00015 0.00093 0.00045
Cl24 0.00001 0.00133 0.00100
Cl25 0.00840 0.00940 -0.01713
Cl26 -0.00005 -0.00047 -0.00098
Cl27 0.00016 -0.00085 0.00079
Cl28 -0.00020 0.00018 0.00009
K1 0.00058 -0.00019 -0.00049
K2 0.00057 -0.00082 -0.00068
Ca1 -0.00095 0.00076 0.00125
Ca2 -0.00018 -0.00145 0.00093
Ca3 0.00351 0.00028 -0.00161
Ca4 -0.00022 0.00014 -0.00042
Ca5 0.00097 0.00625 -0.00029
Ca6 -0.00104 -0.00101 0.00055
Ca7 -0.00022 0.00086 -0.00068
Ca8 0.00069 -0.00037 -0.00027
Ca9 -0.00040 -0.00018 -0.00637
Ca10 0.00016 -0.00138 0.00078
Ag1 -0.00082 0.00060 0.00011
Ag2 0.00088 0.00003 0.00071
Ag3 0.00288 -0.00002 0.00110
Hg1 0.00003 -0.00024 0.00023

Na2 moved by 0.01500 0.00000 0.00000; energy -91324.119929
Na1 -0.00005 0.00027 0.00151
Na2 -0.02128 0.00088 0.00620
Cl1 0.00098 0.00053 0.00004
Cl2 -0.00033 -0.00009 -0.00247
Cl3 0.00167 0.00040 -0.00025
Cl4 0.00029 0.00012 -0.00012
Cl5 -0.00145 -0.00083 -0.00138
Cl6 -0.00042 -0.00073 0.00018
Cl7 0.00051 -0.00021 0.00039
Cl8 0.00071 -0.00058 -0.00153
Cl9 -0.00003 -0.00066 0.00026
Cl10 -0.00032 -0.00040 0.00139
Cl11 -0.00098 -0.00043 0.00155
Cl12 0.00149 0.00031 -0.00003
Cl13 -0.00096 0.00001 0.00000
Cl14 -0.00023 -0.00012 0.00012
Cl15 -0.00150 0.00007 0.00058
Cl16 0.00768 -0.00117 -0.00254
Cl17 -0.00100 -0.00078 -0.00092
Cl18 -0.00270 -0.00033 -0.00270
Cl19 0.00130 0.00145 -0.00174
Cl20 -0.00021 0.00032 0.00059
Cl21 0.00018 0.00013 -0.00022
Cl22 0.00095 0.00037 0.00008
Cl23 -0.00003 0.00115 0.00098
Cl24 0.00023 0.00039 0.00161
Cl25 0.00053 -0.00004 0.00062
Cl26 -0.00023 -0.00152 -0.00068
Cl27 0.00162 -0.00102 -0.00271
Cl28 -0.00013 0.00105 0.00079
K1 0.00180 -0.00288 0.00009
K2 0.00178 -0.00214 0.00086
Ca1 -0.00034 -0.00031 -0.00117
Ca2 -0.00065 -0.00092 0.00179
Ca3 -0.00046 -0.00048 -0.00116
Ca4 -0.00072 0.00115 0.00060
Ca5 0.00087 0.00275 0.00169
Ca6 -0.00063 -0.00202 -0.00225
Ca7 0.00621 0.00060 0.00404
Ca8 0.00088 -0.00077 -0.00084
Ca9 0.00120 0.00413 -0.00222
Ca10 0.00061 0.00090 -0.00062
Ag1 -0.00080 0.00012 -0.00028
Ag2 0.00082 -0.00020 0.00063
Ag3 0.00299 0.00086 -0.00161
Hg1 0.00016 0.00064 0.00090

Na2 moved by -0.01500 0.00000 0.00000; energy -91324.119919
Na1 0.00086 0.00079 0.00014
Na2 0.02230 -0.00068 -0.00162
Cl1 0.00056 -0.00008 -0.00011
Cl2 -0.00068 -0.00038 -0.00241
Cl3 -0.00182 0.00089 -0.00015
Cl4 0.00029 0.00015 -0.00016
Cl5 0.00063 0.00188 -0.00102
Cl6 -0.00030 -0.00067 0.00058
Cl7 -0.00073 0.00015 -0.00134
Cl8 -0.00020 -0.00012 0.00047
Cl9 0.00077 -0.00127 0.00139
Cl10 0.00050 -0.00050 0.00116
Cl11 -0.00068 -0.00019 0.00177
Cl12 -0.00235 0.00049 -0.00024
Cl13 -0.00087 0.00010 0.00005
Cl14 -0.00063 -0.00075 0.00016
Cl15 0.00081 -0.00019 0.00103
Cl16 -0.00838 0.00044 -0.00055
Cl17 0.00018 -0.00014 -0.00054
Cl18 0.00116 0.00026 0.00105
Cl19 -0.00151 -0.00111 -0.00151
Cl20 -0.00086 0.00087 0.00110
Cl21 0.00017 0.00050 -0.00008
Cl22 0.00072 0.00094 0.00001
Cl23 -0.00021 0.00107 0.00077
Cl24 0.00019 0.00023 0.00138
Cl25 -0.00059 0.00028 -0.00039
Cl26 0.00055 -0.00051 -0.00073
Cl27 -0.00066 0.00130 0.00074
Cl28 0.00128 0.00065 0.00032
K1 -0.00073 0.00224 0.00031
K2 -0.00115 0.00268 0.00027
Ca1 -0.00114 -0.00020 -0.00088
Ca2 -0.00038 -0.00030 0.00167
Ca3 -0.00029 0.00109 -0.00211
Ca4 0.00040 -0.00132 -0.00003
Ca5 0.00009 -0.00256 -0.00206
Ca6 -0.00015 -0.00105 -0.00087
Ca7 -0.00660 -0.00024 -0.00228
Ca8 0.00038 -0.00084 -0.00097
Ca9 0.00008 -0.00299 0.00208
Ca10 0.00140 -0.00052 0.00016
Ag1 -0.00076 0.00009 -0.00031
Ag2 0.00092 0.00024 0.00075
Ag3 -0.00250 0.00017 0.00232
Hg1 -0.00010 -0.00090 0.00071

Na2 moved by -0.00252 0.01479 0.00000; energy -91324.119889
Na1 0.00043 0.00033 0.00020
Na2 0.00473 -0.02596 0.00084
Cl1 0.00144 -0.00092 -0.00067
Cl2 -0.00064 -0.00147 -0.00252
Cl3 -0.00083 0.00142 0.00058
Cl4 0.00044 -0.00107 -0.00005
Cl5 -0.00130 -0.00030 -0.00120
Cl6 -0.00049 -0.00078 0.00064
Cl7 -0.00057 0.00147 0.00056
Cl8 -0.00060 0.00210 -0.00145
Cl9 0.00049 -0.00090 0.00124
Cl10 0.00003 -0.00056 0.00105
Cl11 -0.00103 -0.00059 0.00097
Cl12 -0.00118 0.00258 -0.00059
Cl13 -0.00062 -0.00153 -0.00005
Cl14 0.00019 -0.00099 0.00077
Cl15 0.00012 0.00066 0.00102
Cl16 -0.00060 0.00172 -0.00142
Cl17 -0.00086 -0.00081 -0.00106
Cl18 -0.00022 0.00239 0.00002
Cl19 -0.00016 0.01008 -0.00191
Cl20 -0.00090 0.00082 0.00036
Cl21 -0.00019 -0.00039 -0.00053
Cl22 0.00047 -0.00021 0.00026
Cl23 0.00000 0.00069 0.00013
Cl24 0.00039 0.00007 0.00211
Cl25 -0.00034 0.00056 0.00088
Cl26 -0.00029 -0.00130 -0.00051
Cl27 -0.00045 0.00295 -0.00074
Cl28 0.00101 0.00114 0.00041
K1 -0.00221 0.00174 0.00041
K2 -0.00268 0.00219 0.00033
Ca1 -0.00086 0.00021 -0.00119
Ca2 -0.00099 0.00324 0.00154
Ca3 -0.00121 -0.00168 -0.00376
Ca4 0.00117 0.00264 0.00476
Ca5 0.00337 -0.00090 0.00138
Ca6 -0.00132 -0.00289 0.00050
Ca7 -0.00052 -0.00089 0.00062
Ca8 0.00067 0.00000 -0.00019
Ca9 0.00378 -0.00070 -0.00155
Ca10 0.00230 0.00225 -0.00447
Ag1 -0.00089 0.00037 -0.00015
Ag2 0.00069 0.00185 0.00111
Ag3 -0.00019 0.00009 0.00045
Hg1 0.00043 0.00125 0.00092

Na2 moved by 0.00252 -0.01479 0.00000; energy -91324.119885
Na1 0.00039 0.00073 0.00144
Na2 -0.00412 0.02675 0.00350
Cl1 0.00010 0.00137 0.00061
Cl2 -0.00037 0.00099 -0.00236
Cl3 0.00065 0.00009 -0.00113
Cl4 0.00015 0.00135 -0.00023
Cl5 0.00048 0.00137 -0.00120
Cl6 -0.00023 -0.00062 0.00011
Cl7 0.00036 -0.00154 -0.00151
Cl8 0.00114 -0.00282 0.00040
Cl9 0.00024 -0.00104 0.00041
Cl10 0.00016 -0.00034 0.00148
Cl11 -0.00062 -0.00003 0.00236
Cl12 0.00030 -0.00154 0.00052
Cl13 -0.00120 0.00165 0.00009
Cl14 -0.00106 0.00012 -0.00049
Cl15 -0.00080 -0.00076 0.00058
Cl16 0.00091 -0.00243 -0.00178
Cl17 0.00005 -0.00011 -0.00040
Cl18 -0.00140 -0.00245 -0.00172
Cl19 -0.00019 -0.01079 -0.00126
Cl20 -0.00017 0.00037 0.00133
Cl21 0.00053 0.00102 0.00022
Cl22 0.00119 0.00152 -0.00017
Cl23 -0.00024 0.00153 0.00162
Cl24 0.00003 0.00055 0.00090
Cl25 0.00027 -0.00032 -0.00065
Cl26 0.00061 -0.00075 -0.00090
Cl27 0.00104 -0.00261 -0.00096
Cl28 0.00014 0.00058 0.00071
K1 0.00323 -0.00239 -0.00001
K2 0.00335 -0.00164 0.00080
Ca1 -0.00062 -0.00072 -0.00086
Ca2 -0.00004 -0.00444 0.00192
Ca3 0.00045 0.00227 0.00047
Ca4 -0.00152 -0.00283 -0.00424
Ca5 -0.00239 0.00104 -0.00177
Ca6 0.00053 -0.00019 -0.00361
Ca7 0.00014 0.00128 0.00121
Ca8 0.00060 -0.00160 -0.00162
Ca9 -0.00247 0.00178 0.00143
Ca10 -0.00031 -0.00188 0.00405
Ag1 -0.00067 -0.00017 -0.00045
Ag2 0.00106 -0.00180 0.00027
Ag3 0.00067 0.00095 0.00023
Hg1 -0.00037 -0.00151 0.00070

Na2 moved by -0.00134 -0.00457 0.01422; energy -91324.120031
Na1 0.00061 0.00005 0.00241
Na2 0.00558 0.00738 -0.00712
Cl1 0.00076 0.00021 0.00001
Cl2 -0.00051 0.00007 -0.00141
Cl3 -0.00004 0.00119 0.00042
Cl4 0.00052 0.00033 -0.00001
Cl5 -0.00006 0.00098 0.00043
Cl6 -0.00022 -0.00060 -0.00083
Cl7 0.00094 0.00039 -0.00266
Cl8 -0.00119 -0.00162 -0.00043
Cl9 0.00011 -0.00039 -0.00044
Cl10 -0.00005 -0.00078 0.00031
Cl11 -0.00083 -0.00059 0.00119
Cl12 -0.00062 0.00013 0.00105
Cl13 -0.00136 0.00056 0.00046
Cl14 -0.00084 0.00013 -0.00030
Cl15 -0.00059 0.00030 0.00065
Cl16 -0.00163 -0.00076 0.00201
Cl17 -0.00040 -0.00109 -0.00024
Cl18 -0.00296 -0.00063 -0.00105
Cl19 -0.00036 -0.00404 0.00125
Cl20 -0.00057 0.00018 -0.00010
Cl21 -0.00004 -0.00014 -0.00045
Cl22 0.00121 0.00158 -0.00024
Cl23 -0.00015 0.00081 0.00013
Cl24 0.00026 0.00095 -0.00016
Cl25 0.00023 0.00038 -0.00160
Cl26 0.00037 -0.00041 -0.00064
Cl27 -0.00040 -0.00027 0.00159
Cl28 0.00051 0.00022 0.00027
K1 0.00100 -0.00037 -0.00145
K2 0.00120 -0.00009 -0.00089
Ca1 -0.00048 -0.00064 0.00021
Ca2 -0.00021 -0.00359 0.00167
Ca3 0.00047 -0.00098 0.00287
Ca4 -0.00039 0.00244 -0.00195
Ca5 0.00198 0.00260 0.00006
Ca6 -0.00110 -0.00039 0.00120
Ca7 0.00005 0.00086 -0.00076
Ca8 0.00072 -0.00037 0.00007
Ca9 -0.00250 -0.00219 0.00142
Ca10 0.00030 -0.00254 0.00133
Ag1 -0.00089 0.00037 0.00019
Ag2 0.00092 0.00077 0.00081
Ag3 0.00072 0.00028 0.00070
Hg1 -0.00007 -0.00072 0.00006

Na2 moved by 0.00134 0.00457 -0.01422; energy -91324.119967
Na1 0.00022 0.00101 -0.00077
Na2 -0.00526 -0.00737 0.01190
Cl1 0.00078 0.00024 -0.00008
Cl2 -0.00050 -0.00055 -0.00347
Cl3 -0.00014 0.00030 -0.00097
Cl4 0.00007 -0.00005 -0.00026
Cl5 -0.00076 0.00010 -0.00284
Cl6 -0.00050 -0.00079 0.00159
Cl7 -0.00114 -0.00044 0.00168
Cl8 0.00170 0.00091 -0.00075
Cl9 0.00063 -0.00154 0.00209
Cl10 0.00024 -0.00011 0.00223
Cl11 -0.00082 -0.00003 0.00214
Cl12 -0.00024 0.00075 -0.00127
Cl13 -0.00047 -0.00044 -0.00042
Cl14 -0.00003 -0.00100 0.00058
Cl15 -0.00009 -0.00041 0.00095
Cl16 0.00189 0.00006 -0.00523
Cl17 -0.00042 0.00017 -0.00123
Cl18 0.00137 0.00057 -0.00059
Cl19 0.00013 0.00422 -0.00452
Cl20 -0.00049 0.00100 0.00179
Cl21 0.00038 0.00077 0.00015
Cl22 0.00045 -0.00028 0.00033
Cl23 -0.00009 0.00140 0.00162
Cl24 0.00016 -0.00033 0.00315
Cl25 -0.00031 -0.00014 0.00183
Cl26 -0.00005 -0.00163 -0.00076
Cl27 0.00114 0.00059 -0.00337
Cl28 0.00064 0.00148 0.00085
K1 0.00007 -0.00032 0.00185
K2 -0.00059 0.00066 0.00201
Ca1 -0.00100 0.00013 -0.00227
Ca2 -0.00081 0.00239 0.00180
Ca3 -0.00125 0.00160 -0.00616
Ca4 0.00006 -0.00263 0.00253
Ca5 -0.00101 -0.00244 -0.00046
Ca6 0.00031 -0.00265 -0.00431
Ca7 -0.00045 -0.00048 0.00260
Ca8 0.00055 -0.00123 -0.00187
Ca9 0.00384 0.00332 -0.00155
Ca10 0.00170 0.00288 -0.00180
Ag1 -0.00067 -0.00017 -0.00079
Ag2 0.00083 -0.00073 0.00057
Ag3 -0.00024 0.00075 -0.00002
Hg1 0.00013 0.00045 0.00156

Cl1 moved by 0.01500 0.00000 0.00000; energy -91324.119646
Na1 0.00044 0.00074 0.00098
Na2 0.00046 0.00078 0.00246
Cl1 -0.05938 0.00099 0.01206
Cl2 -0.00117 -0.00073 -0.00154
Cl3 -0.00045 0.00063 -0.00017
Cl4 0.00011 0.00043 -0.00060
Cl5 -0.00021 0.00063 -0.00104
Cl6 -0.00015 -0.00069 0.00038
Cl7 -0.00013 -0.00036 -0.00072
Cl8 0.00172 -0.00261 -0.00015
Cl9 0.00054 -0.00085 0.00079
Cl10 0.00163 0.00180 0.00023
Cl11 0.00430 0.00026 0.00409
Cl12 -0.00051 0.00023 -0.00039
Cl13 0.00354 0.00536 -0.00318
Cl14 -0.00078 -0.00025 -0.00012
Cl15 0.00015 -0.00002 0.00088
Cl16 0.00048 -0.00031 -0.00157
Cl17 0.01313 0.00121 0.00175
Cl18 -0.00087 -0.00016 -0.00101
Cl19 0.00104 -0.00086 -0.00564
Cl20 -0.00038 -0.00011 -0.00014
Cl21 0.00052 0.00029 -0.00022
Cl22 0.00431 -0.00609 0.00136
Cl23 -0.00193 0.00129 -0.00139
Cl24 -0.00031 0.00070 0.00197
Cl25 -0.00044 -0.00009 0.00002
Cl26 0.00048 -0.00098 -0.00080
Cl27 -0.00019 0.00044 -0.00050
Cl28 0.00053 0.00084 0.00053
K1 0.00059 -0.00076 0.00057
K2 0.00214 0.00032 0.00121
Ca1 -0.00122 -0.00064 -0.00018
Ca2 0.00655 0.00162 -0.00038
Ca3 -0.00037 0.00079 -0.00209
Ca4 0.02222 -0.00183 -0.00492
Ca5 0.00020 0.00009 0.00022
Ca6 0.00030 -0.00077 -0.00132
Ca7 -0.00165 -0.00125 0.00034
Ca8 0.00425 -0.00257 -0.00356
Ca9 0.00060 0.00218 -0.00054
Ca10 0.00072 -0.00028 0.00113
Ag1 -0.00040 0.00012 -0.00075
Ag2 0.00094 -0.00016 0.00100
Ag3 0.00014 0.00051 0.00045
Hg1 -0.00150 0.00011 0.00060

Cl1 moved by -0.01500 0.00000 0.00000; energy -91324.119616
Na1 0.00038 0.00032 0.00066
Na2 0.00004 -0.00065 0.00199
Cl1 0.06222 -0.00091 -0.01221
Cl2 0.00013 0.00027 -0.00339
Cl3 0.00029 0.00071 -0.00024
Cl4 0.00048 -0.00015 0.00033
Cl5 -0.00061 0.00044 -0.00135
Cl6 -0.00057 -0.00070 0.00038
Cl7 -0.00009 0.00030 -0.00022
Cl8 -0.00118 0.00196 -0.00091
Cl9 0.00019 -0.00108 0.00086
Cl10 -0.00143 -0.00266 0.00229
Cl11 -0.00596 -0.00088 -0.00080
Cl12 -0.00035 0.00060 0.00012
Cl13 -0.00540 -0.00533 0.00327
Cl14 -0.00008 -0.00063 0.00039
Cl15 -0.00083 -0.00009 0.00073
Cl16 -0.00021 -0.00038 -0.00162
Cl17 -0.01372 -0.00208 -0.00310
Cl18 -0.00076 0.00011 -0.00070
Cl19 -0.00125 0.00116 0.00244
Cl20 -0.00069 0.00129 0.00181
Cl21 -0.00019 0.00034 -0.00009
Cl22 -0.00262 0.00730 -0.00125
Cl23 0.00168 0.00092 0.00321
Cl24 0.00074 -0.00005 0.00106
Cl25 0.00037 0.00033 0.00021
Cl26 -0.00017 -0.00106 -0.00060
Cl27 0.00075 -0.00012 -0.00119
Cl28 0.00062 0.00086 0.00059
K1 0.00047 0.00009 -0.00017
K2 -0.00151 0.00027 -0.00004
Ca1 -0.00026 0.00013 -0.00186
Ca2 -0.00754 -0.00275 0.00382
Ca3 -0.00040 -0.00021 -0.00119
Ca4 -0.02489 0.00204 0.00593
Ca5 0.00077 0.00007 -0.00060
Ca6 -0.00109 -0.00231 -0.00181
Ca7 0.00130 0.00160 0.00146
Ca8 -0.00221 0.00086 0.00121
Ca9 0.00071 -0.00105 0.00041
Ca10 0.00127 0.00066 -0.00158
Ag1 -0.00117 0.00008 0.00017
Ag2 0.00080 0.00021 0.00039
Ag3 0.00035 0.00052 0.00024
Hg1 0.00158 -0.00036 0.00100

Cl1 moved by -0.00252 0.01479 0.00000; energy -91324.119655
Na1 0.00043 0.00031 0.00058
Na2 0.00052 -0.00114 0.00184
Cl1 0.01201 -0.05607 0.00604
Cl2 -0.00135 -0.00001 -0.00629
Cl3 -0.00055 0.00485 -0.00057
Cl4 0.00037 -0.00018 -0.00045
Cl5 -0.00045 0.00110 -0.00146
Cl6 -0.00036 -0.00059 0.00024
Cl7 -0.00019 0.00049 -0.00001
Cl8 -0.00108 0.00197 -0.00073
Cl9 0.00053 -0.00054 0.00096
Cl10 0.00119 0.00006 0.00002
Cl11 -0.00224 -0.00115 0.00057
Cl12 -0.00044 0.00060 -0.00019
Cl13 0.00284 -0.00090 -0.00133
Cl14 -0.00033 -0.00072 0.00015
Cl15 -0.00038 0.00097 0.00073
Cl16 0.00019 0.00006 -0.00113
Cl17 -0.00135 -0.00185 -0.00043
Cl18 -0.00075 0.00040 -0.00042
Cl19 -0.00144 0.00009 0.00156
Cl20 -0.00074 0.00054 0.00133
Cl21 -0.00007 0.00011 -0.00057
Cl22 -0.00443 0.00581 -0.00030
Cl23 0.00018 -0.00052 0.00061
Cl24 0.00088 0.00298 0.00401
Cl25 -0.00013 0.00079 0.00032
Cl26 0.00011 -0.00139 -0.00084
Cl27 0.00094 0.00426 -0.00035
Cl28 0.00068 0.00084 0.00066
K1 0.00027 -0.00079 0.00054
K2 -0.00044 0.00161 -0.00008
Ca1 -0.00077 -0.00045 -0.00023
Ca2 0.00048 0.03445 -0.00555
Ca3 -0.00062 -0.00250 -0.00168
Ca4 -0.00462 0.00491 0.00139
Ca5 0.00065 -0.00021 -0.00022
Ca6 -0.00025 -0.00102 -0.00301
Ca7 -0.00083 -0.00095 0.00052
Ca8 -0.00199 0.00478 0.00096
Ca9 0.00147 -0.00309 0.00041
Ca10 0.00124 0.00072 -0.00114
Ag1 -0.00068 0.00031 0.00029
Ag2 0.00064 0.00000 0.00147
Ag3 0.00021 0.00042 0.00003
Hg1 0.00061 0.00062 0.00181

Cl1 moved by 0.00252 -0.01479 0.00000; energy -91324.119639
Na1 0.00038 0.00075 0.00106
Na2 -0.00001 0.00129 0.00260
Cl1 -0.01026 0.05919 -0.00692
Cl2 0.00034 -0.00045 0.00143
Cl3 0.00040 -0.00361 0.00017
Cl4 0.00022 0.00046 0.00018
Cl5 -0.00036 -0.00003 -0.00093
Cl6 -0.00036 -0.00082 0.00052
Cl7 -0.00002 -0.00056 -0.00094
Cl8 0.00159 -0.00267 -0.00032
Cl9 0.00020 -0.00141 0.00068
Cl10 -0.00099 -0.00096 0.00251
Cl11 0.00059 0.00052 0.00276
Cl12 -0.00042 0.00022 -0.00007
Cl13 -0.00468 0.00105 0.00138
Cl14 -0.00054 -0.00016 0.00013
Cl15 -0.00030 -0.00108 0.00088
Cl16 0.00008 -0.00075 -0.00206
Cl17 0.00048 0.00092 -0.00104
Cl18 -0.00089 -0.00045 -0.00128
Cl19 0.00120 0.00019 -0.00481
Cl20 -0.00033 0.00066 0.00037
Cl21 0.00041 0.00052 0.00027
Cl22 0.00621 -0.00459 0.00039
Cl23 -0.00042 0.00273 0.00121
Cl24 -0.00047 -0.00239 -0.00105
Cl25 0.00006 -0.00055 -0.00011
Cl26 0.00021 -0.00064 -0.00056
Cl27 -0.00034 -0.00385 -0.00132
Cl28 0.00046 0.00087 0.00046
K1 0.00080 0.00012 -0.00015
K2 0.00106 -0.00103 0.00123
Ca1 -0.00071 -0.00005 -0.00182
Ca2 -0.00175 -0.03827 0.00975
Ca3 -0.00014 0.00312 -0.00159
Ca4 0.00420 -0.00513 -0.00081
Ca5 0.00033 0.00037 -0.00018
Ca6 -0.00054 -0.00207 -0.00010
Ca7 0.00044 0.00135 0.00128
Ca8 0.00333 -0.00637 -0.00280
Ca9 -0.00019 0.00421 -0.00053
Ca10 0.00076 -0.00034 0.00070
Ag1 -0.00088 -0.00010 -0.00089
Ag2 0.00111 0.00005 -0.00010
Ag3 0.00028 0.00061 0.00066
Hg1 -0.00056 -0.00089 -0.00020

Cl1 moved by -0.00134 -0.00457 0.01422; energy -91324.119768
Na1 0.00040 0.00033 0.00064
Na2 0.00021 -0.00026 0.00217
Cl1 0.01725 0.02643 -0.03454
Cl2 0.00091 -0.00277 0.00214
Cl3 0.00027 -0.00147 -0.00019
Cl4 0.00067 -0.00027 0.00090
Cl5 -0.00043 0.00013 -0.00098
Cl6 -0.00045 -0.00100 0.00068
Cl7 -0.00012 0.00039 -0.00011
Cl8 0.00039 -0.00033 -0.00107
Cl9 0.00035 -0.00113 0.00102
Cl10 -0.00145 -0.00248 0.00209
Cl11 -0.00148 -0.00038 0.00099
Cl12 -0.00058 0.00062 0.00071
Cl13 -0.00516 -0.00232 0.00119
Cl14 -0.00024 -0.00066 0.00073
Cl15 -0.00033 -0.00042 0.00057
Cl16 -0.00003 -0.00028 -0.00170
Cl17 -0.00071 -0.00005 -0.00207
Cl18 -0.00078 0.00038 -0.00048
Cl19 -0.00192 0.00123 0.00093
Cl20 -0.00075 0.00142 0.00153
Cl21 -0.00001 0.00023 0.00055
Cl22 0.00172 0.00133 -0.00161
Cl23 -0.00020 0.00119 0.01288
Cl24 0.00038 0.00138 0.00039
Cl25 0.00002 -0.00001 -0.00015
Cl26 0.00024 -0.00100 -0.00006
Cl27 0.00056 -0.00003 -0.00133
Cl28 0.00084 0.00114 0.00095
K1 0.00063 0.00011 -0.00030
K2 0.00023 -0.00001 0.00325
Ca1 -0.00057 0.00042 -0.00248
Ca2 -0.00388 -0.02010 0.01029
Ca3 -0.00028 0.00059 -0.00099
Ca4 -0.00547 -0.00113 0.00529
Ca5 0.00060 -0.00005 -0.00125
Ca6 -0.00077 -0.00354 -0.00245
Ca7 0.00020 0.00068 0.00222
Ca8 -0.00115 -0.00136 0.00396
Ca9 0.00031 0.00094 0.00048
Ca10 0.00117 0.00063 -0.00183
Ag1 -0.00174 0.00039 -0.00136
Ag2 0.00147 0.00088 -0.00175
Ag3 0.00022 0.00032 0.00005
Hg1 -0.00057 -0.00012 0.00015

Cl1 moved by 0.00134 0.00457 -0.01422; energy -91324.119772
Na1 0.00041 0.00073 0.00100
Na2 0.00030 0.00040 0.00229
Cl1 -0.01608 -0.02526 0.03483
Cl2 -0.00191 0.00223 -0.00693
Cl3 -0.00042 0.00277 -0.00021
Cl4 -0.00009 0.00055 -0.00119
Cl5 -0.00039 0.00094 -0.00142
Cl6 -0.00027 -0.00040 0.00009
Cl7 -0.00010 -0.00046 -0.00083
Cl8 0.00016 -0.00038 0.00002
Cl9 0.00038 -0.00080 0.00063
Cl10 0.00167 0.00161 0.00044
Cl11 -0.00015 -0.00024 0.00235
Cl12 -0.00028 0.00019 -0.00099
Cl13 0.00329 0.00242 -0.00116
Cl14 -0.00063 -0.00021 -0.00045
Cl15 -0.00035 0.00030 0.00104
Cl16 0.00030 -0.00041 -0.00150
Cl17 -0.00012 -0.00088 0.00060
Cl18 -0.00086 -0.00043 -0.00123
Cl19 0.00166 -0.00092 -0.00416
Cl20 -0.00032 -0.00024 0.00016
Cl21 0.00037 0.00040 -0.00085
Cl22 -0.00008 0.00001 0.00170
Cl23 -0.00002 0.00102 -0.01153
Cl24 0.00004 -0.00074 0.00262
Cl25 -0.00009 0.00025 0.00038
Cl26 0.00008 -0.00103 -0.00135
Cl27 0.00001 0.00036 -0.00037
Cl28 0.00031 0.00056 0.00017
K1 0.00044 -0.00079 0.00070
K2 0.00045 0.00065 -0.00193
Ca1 -0.00092 -0.00094 0.00043
Ca2 0.00283 0.01817 -0.00684
Ca3 -0.00048 0.00002 -0.00230
Ca4 0.00517 0.00097 -0.00480
Ca5 0.00037 0.00022 0.00086
Ca6 -0.00002 0.00049 -0.00067
Ca7 -0.00058 -0.00029 -0.00042
Ca8 0.00273 -0.00031 -0.00594
Ca9 0.00099 0.00017 -0.00060
Ca10 0.00083 -0.00026 0.00138
Ag1 0.00020 -0.00019 0.00076
Ag2 0.00028 -0.00084 0.00315
Ag3 0.00027 0.00071 0.00064
Hg1 0.00062 -0.00015 0.00147

Cl2 moved by 0.01500 0.00000 0.00000; energy -91324.119852
Na1 0.00053 0.00081 0.00085
Na2 0.00043 -0.00004 0.00220
Cl1 0.00013 -0.00075 0.00110
Cl2 -0.03096 -0.00447 -0.00333
Cl3 -0.00080 0.00220 0.00068
Cl4 0.00854 -0.00073 0.00016
Cl5 0.00061 -0.00506 -0.00117
Cl6 -0.00015 -0.00091 0.00042
Cl7 0.00031 0.00015 -0.00033
Cl8 0.00055 -0.00028 -0.00052
Cl9 0.00029 -0.00102 0.00149
Cl10 -0.00001 -0.00041 0.00111
Cl11 -0.00061 -0.00039 0.00184
Cl12 -0.00112 0.00291 -0.00074
Cl13 0.00701 -0.00074 0.00078
Cl14 -0.00088 -0.00218 -0.00126
Cl15 0.00002 0.00006 0.00068
Cl16 0.00067 -0.00006 -0.00196
Cl17 -0.00025 0.00059 -0.00177
Cl18 -0.00132 -0.00012 -0.00076
Cl19 0.00083 -0.00081 -0.00168
Cl20 -0.00074 0.00061 0.00065
Cl21 0.00012 0.00002 0.00109
Cl22 0.00028 0.00016 -0.00257
Cl23 -0.00045 0.00055 0.00200
Cl24 0.00054 0.00080 0.00290
Cl25 -0.00030 0.00004 0.00004
Cl26 0.00091 0.00089 0.00214
Cl27 0.00004 -0.00019 -0.00104
Cl28 0.00092 0.00122 0.00082
K1 -0.00212 -0.00186 0.00025
K2 0.00132 0.00312 0.00071
Ca1 0.00023 0.00023 -0.00175
Ca2 0.00359 0.00101 0.00708
Ca3 -0.00080 -0.00013 -0.00217
Ca4 -0.00161 0.00071 -0.00020
Ca5 0.00172 0.00017 -0.00152
Ca6 -0.00057 -0.00170 -0.00139
Ca7 -0.00036 -0.00022 0.00119
Ca8 0.00122 -0.00101 -0.00059
Ca9 0.00168 0.00117 0.00130
Ca10 -0.00136 0.00091 0.00001
Ag1 -0.00088 -0.00007 0.00015
Ag2 0.00163 0.00279 -0.00659
Ag3 0.00008 0.00033 0.00012
Hg1 0.01114 0.00168 -0.00041

Cl2 moved by -0.01500 0.00000 0.00000; energy -91324.119873
Na1 0.00029 0.00026 0.00080
Na2 0.00008 0.00017 0.00225
Cl1 0.00143 0.00118 -0.00114
Cl2 0.02883 0.00409 -0.00156
Cl3 0.00064 -0.00088 -0.00107
Cl4 -0.00799 0.00099 -0.00036
Cl5 -0.00141 0.00598 -0.00123
Cl6 -0.00057 -0.00049 0.00034
Cl7 -0.00051 -0.00021 -0.00061
Cl8 0.00000 -0.00042 -0.00054
Cl9 0.00044 -0.00092 0.00016
Cl10 0.00020 -0.00050 0.00143
Cl11 -0.00104 -0.00022 0.00148
Cl12 0.00027 -0.00205 0.00047
Cl13 -0.00887 0.00086 -0.00086
Cl14 0.00003 0.00127 0.00152
Cl15 -0.00069 -0.00017 0.00091
Cl16 -0.00039 -0.00063 -0.00124
Cl17 -0.00057 -0.00148 0.00028
Cl18 -0.00032 0.00006 -0.00095
Cl19 -0.00105 0.00112 -0.00157
Cl20 -0.00033 0.00058 0.00103
Cl21 0.00018 0.00060 -0.00139
Cl22 0.00137 0.00115 0.00262
Cl23 0.00022 0.00166 -0.00023
Cl24 -0.00012 -0.00018 0.00013
Cl25 0.00023 0.00020 0.00018
Cl26 -0.00059 -0.00286 -0.00348
Cl27 0.00053 0.00052 -0.00065
Cl28 0.00023 0.00048 0.00031
K1 0.00317 0.00121 0.00014
K2 -0.00071 -0.00258 0.00043
Ca1 -0.00169 -0.00072 -0.00031
Ca2 -0.00455 -0.00225 -0.00370
Ca3 0.00003 0.00073 -0.00112
Ca4 0.00125 -0.00092 0.00077
Ca5 -0.00072 -0.00002 0.00110
Ca6 -0.00022 -0.00137 -0.00172
Ca7 -0.00002 0.00060 0.00062
Ca8 0.00007 -0.00060 -0.00122
Ca9 -0.00036 -0.00006 -0.00140
Ca10 0.00333 -0.00055 -0.00047
Ag1 -0.00067 0.00028 -0.00076
Ag2 0.00019 -0.00278 0.00813
Ag3 0.00041 0.00069 0.00057
Hg1 -0.01002 -0.00185 0.00196

Cl2 moved by -0.00252 0.01479 0.00000; energy -91324.119877
Na1 0.00046 0.00009 0.00054
Na2 0.00036 -0.00112 0.00218
Cl1 0.00038 0.00053 -0.00284
Cl2 0.00022 -0.02844 -0.00272
Cl3 0.00028 0.00296 0.00221
Cl4 0.00070 -0.00088 -0.00020
Cl5 -0.00307 0.00264 -0.00110
Cl6 -0.00038 -0.00076 0.00061
Cl7 -0.00014 0.00064 -0.00029
Cl8 0.00028 0.00035 -0.00066
Cl9 0.00056 -0.00079 0.00108
Cl10 0.00018 -0.00044 0.00125
Cl11 -0.00090 -0.00041 0.00126
Cl12 -0.00006 0.00438 -0.00180
Cl13 -0.00120 -0.00109 -0.00019
Cl14 -0.00080 0.00088 0.00266
Cl15 -0.00031 0.00025 0.00097
Cl16 0.00026 0.00027 -0.00157
Cl17 0.00006 -0.00063 -0.00099
Cl18 -0.00095 0.00106 -0.00050
Cl19 -0.00123 0.00104 -0.00173
Cl20 -0.00060 0.00061 0.00068
Cl21 -0.00141 -0.00032 -0.00189
Cl22 0.00026 -0.00023 0.00127
Cl23 -0.00018 0.00055 0.00084
Cl24 0.00031 0.00044 0.00200
Cl25 -0.00021 0.00035 0.00061
Cl26 0.00114 -0.00106 -0.00033
Cl27 0.00019 0.00134 -0.00118
Cl28 0.00056 0.00097 0.00040
K1 -0.00053 -0.00063 0.00027
K2 0.00159 0.01361 -0.00026
Ca1 -0.00142 0.00037 -0.00172
Ca2 0.00125 0.00378 0.00764
Ca3 -0.00071 -0.00031 -0.00263
Ca4 0.00076 0.00010 0.00120
Ca5 0.00125 -0.00080 0.00088
Ca6 -0.00070 -0.00163 -0.00077
Ca7 -0.00046 -0.00073 0.00104
Ca8 0.00005 -0.00004 -0.00022
Ca9 0.00144 -0.00044 -0.00119
Ca10 0.00188 0.00041 -0.00114
Ag1 -0.00057 0.00023 -0.00014
Ag2 0.00351 0.00158 -0.00482
Ag3 0.00013 0.00007 0.00023
Hg1 -0.00229 0.00123 0.00114

Cl2 moved by 0.00252 -0.01479 0.00000; energy -91324.119886
Na1 0.00035 0.00097 0.00110
Na2 0.00015 0.00126 0.00228
Cl1 0.00115 -0.00007 0.00274
Cl2 -0.00138 0.02696 -0.00225
Cl3 -0.00045 -0.00170 -0.00266
Cl4 -0.00009 0.00115 -0.00009
Cl5 0.00234 -0.00163 -0.00130
Cl6 -0.00035 -0.00064 0.00015
Cl7 -0.00008 -0.00070 -0.00066
Cl8 0.00026 -0.00105 -0.00040
Cl9 0.00018 -0.00114 0.00057
Cl10 0.00001 -0.00046 0.00129
Cl11 -0.00076 -0.00021 0.00207
Cl12 -0.00082 -0.00363 0.00157
Cl13 -0.00063 0.00120 0.00026
Cl14 -0.00007 -0.00176 -0.00233
Cl15 -0.00037 -0.00036 0.00064
Cl16 0.00001 -0.00096 -0.00163
Cl17 -0.00086 -0.00029 -0.00047
Cl18 -0.00069 -0.00110 -0.00120
Cl19 0.00098 -0.00074 -0.00152
Cl20 -0.00047 0.00058 0.00102
Cl21 0.00173 0.00096 0.00158
Cl22 0.00140 0.00155 -0.00116
Cl23 -0.00006 0.00166 0.00092
Cl24 0.00011 0.00019 0.00102
Cl25 0.00014 -0.00011 -0.00039
Cl26 -0.00080 -0.00098 -0.00108
Cl27 0.00039 -0.00100 -0.00052
Cl28 0.00059 0.00074 0.00072
K1 0.00159 -0.00005 0.00013
K2 -0.00083 -0.01216 0.00134
Ca1 -0.00007 -0.00087 -0.00033
Ca2 -0.00223 -0.00488 -0.00400
Ca3 -0.00005 0.00091 -0.00064
Ca4 -0.00108 -0.00026 -0.00063
Ca5 -0.00028 0.00095 -0.00127
Ca6 -0.00009 -0.00144 -0.00235
Ca7 0.00007 0.00110 0.00077
Ca8 0.00122 -0.00156 -0.00158
Ca9 -0.00014 0.00153 0.00107
Ca10 0.00013 -0.00003 0.00069
Ag1 -0.00099 -0.00003 -0.00045
Ag2 -0.00176 -0.00142 0.00612
Ag3 0.00035 0.00096 0.00046
Hg1 0.00226 -0.00146 0.00049

Cl2 moved by -0.00134 -0.00457 0.01422; energy -91324.119496
Na1 0.00041 -0.00017 0.00017
Na2 0.00016 0.00037 0.00324
Cl1 0.00184 -0.00325 0.00409
Cl2 0.00337 0.00907 -0.07766
Cl3 -0.00002 0.00302 -0.00044
Cl4 -0.00749 0.00119 -0.00028
Cl5 0.00015 -0.00001 -0.00272
Cl6 -0.00027 -0.00011 0.00111
Cl7 -0.00039 0.00026 -0.00002
Cl8 0.00045 -0.00049 -0.00038
Cl9 0.00077 -0.00050 0.00147
Cl10 -0.00013 -0.00081 0.00236
Cl11 -0.00080 -0.00063 0.00320
Cl12 -0.00076 -0.00635 0.00074
Cl13 0.00281 -0.00007 -0.00069
Cl14 -0.00137 0.00511 0.00361
Cl15 -0.00033 0.00021 0.00078
Cl16 0.00003 -0.00052 -0.00230
Cl17 -0.00080 -0.00064 -0.00098
Cl18 -0.00052 -0.00040 -0.00119
Cl19 0.00020 -0.00003 -0.00299
Cl20 -0.00070 0.00042 0.00206
Cl21 0.00750 -0.00127 0.00581
Cl22 -0.00256 0.00191 0.00348
Cl23 0.00054 0.00209 -0.00047
Cl24 0.00081 0.00165 0.00559
Cl25 -0.00015 0.00052 0.00089
Cl26 0.00047 -0.00029 -0.00099
Cl27 0.00017 0.00000 -0.00102
Cl28 0.00087 0.00033 0.00080
K1 0.00099 -0.00020 0.00168
K2 0.00010 -0.00426 0.00258
Ca1 -0.00177 -0.00189 -0.00291
Ca2 0.00636 0.00309 0.03128
Ca3 -0.00063 -0.00098 -0.00293
Ca4 -0.00202 0.00098 0.00013
Ca5 -0.00075 0.00214 -0.00027
Ca6 0.00021 -0.00106 -0.00452
Ca7 -0.00008 0.00057 0.00099
Ca8 0.00227 0.00059 -0.00379
Ca9 0.00142 -0.00114 0.00050
Ca10 0.00209 -0.00130 0.00056
Ag1 -0.00167 0.00054 -0.00173
Ag2 -0.00852 -0.00782 0.02641
Ag3 0.00019 0.00046 0.00042
Hg1 -0.00248 -0.00035 0.00434

Cl2 moved by 0.00134 0.00457 -0.01422; energy -91324.119566
Na1 0.00040 0.00123 0.00148
Na2 0.00034 -0.00023 0.00121
Cl1 -0.00033 0.00378 -0.00426
Cl2 -0.00296 -0.00849 0.07244
Cl3 -0.00014 -0.00172 0.00007
Cl4 0.00799 -0.00090 -0.00002
Cl5 -0.00098 0.00109 0.00032
Cl6 -0.00044 -0.00129 -0.00035
Cl7 0.00017 -0.00032 -0.00093
Cl8 0.00009 -0.00021 -0.00067
Cl9 -0.00004 -0.00144 0.00018
Cl10 0.00032 -0.00009 0.00018
Cl11 -0.00085 0.00001 0.00013
Cl12 -0.00011 0.00704 -0.00100
Cl13 -0.00466 0.00018 0.00077
Cl14 0.00048 -0.00589 -0.00328
Cl15 -0.00035 -0.00033 0.00082
Cl16 0.00024 -0.00017 -0.00089
Cl17 -0.00001 -0.00027 -0.00049
Cl18 -0.00111 0.00034 -0.00052
Cl19 -0.00042 0.00030 -0.00026
Cl20 -0.00037 0.00077 -0.00038
Cl21 -0.00698 0.00187 -0.00598
Cl22 0.00428 -0.00064 -0.00348
Cl23 -0.00077 0.00018 0.00211
Cl24 -0.00039 -0.00104 -0.00264
Cl25 0.00008 -0.00028 -0.00066
Cl26 -0.00015 -0.00174 -0.00042
Cl27 0.00041 0.00034 -0.00067
Cl28 0.00028 0.00138 0.00031
K1 0.00007 -0.00048 -0.00128
K2 0.00054 0.00489 -0.00141
Ca1 0.00029 0.00137 0.00086
Ca2 -0.00801 -0.00484 -0.02958
Ca3 -0.00013 0.00160 -0.00035
Ca4 0.00170 -0.00117 0.00040
Ca5 0.00172 -0.00197 -0.00011
Ca6 -0.00100 -0.00204 0.00141
Ca7 -0.00030 -0.00019 0.00081
Ca8 -0.00099 -0.00222 0.00201
Ca9 -0.00013 0.00227 -0.00064
Ca10 -0.00009 0.00169 -0.00099
Ag1 0.00008 -0.00033 0.00114
Ag2 0.00943 0.00727 -0.02287
Ag3 0.00030 0.00057 0.00028
Hg1 0.00251 0.00008 -0.00271

Cl3 moved by 0.01500 0.00000 0.00000; energy -91324.119671
Na1 0.00009 0.00032 0.00130
Na2 0.00200 -0.00039 0.00230
Cl1 0.00040 -0.00033 0.00012
Cl2 -0.00124 0.00000 -0.00237
Cl3 -0.05570 0.00202 0.00803
Cl4 0.00039 -0.00008 -0.00026
Cl5 0.00324 0.00177 0.00220
Cl6 -0.00053 -0.00043 0.00066
Cl7 -0.00042 0.00017 -0.00059
Cl8 0.00034 0.00267 0.00007
Cl9 0.00086 -0.00094 0.00127
Cl10 0.00030 -0.00029 0.00125
Cl11 -0.00048 -0.00020 0.00174
Cl12 -0.00119 0.00039 -0.00040
Cl13 0.00039 -0.00187 -0.00003
Cl14 -0.00040 -0.00056 -0.00001
Cl15 0.01254 0.00118 0.00223
Cl16 0.00112 0.00059 -0.00215
Cl17 0.00001 -0.00022 -0.00068
Cl18 -0.00064 -0.00012 -0.00064
Cl19 -0.00030 0.00005 -0.00176
Cl20 -0.00071 0.00068 0.00060
Cl21 0.00018 0.00044 -0.00004
Cl22 0.00243 0.00572 -0.00168
Cl23 -0.00029 0.00099 0.00082
Cl24 -0.00060 -0.00141 0.00426
Cl25 0.00074 -0.00140 -0.00564
Cl26 0.00022 -0.00084 -0.00061
Cl27 0.00346 -0.00344 -0.00053
Cl28 0.00093 0.00078 0.00063
K1 0.00341 -0.00116 -0.00187
K2 0.00029 0.00055 0.00037
Ca1 -0.00102 -0.00044 -0.00108
Ca2 0.00426 -0.00048 0.00149
Ca3 0.00368 -0.00077 -0.00222
Ca4 -0.00019 0.00011 0.00024
Ca5 0.00077 0.00029 -0.00116
Ca6 0.00011 -0.00143 -0.00194
Ca7 -0.00235 -0.00090 0.00110
Ca8 0.00077 -0.00185 -0.00025
Ca9 0.02239 0.00104 -0.00611
Ca10 0.00118 0.00028 -0.00010
Ag1 -0.00082 0.00009 -0.00028
Ag2 0.00103 0.00020 0.00074
Ag3 0.00003 0.00046 0.00050
Hg1 -0.00070 -0.00123 0.00051

Cl3 moved by -0.01500 0.00000 0.00000; energy -91324.119682
Na1 0.00073 0.00074 0.00035
Na2 -0.00149 0.00052 0.00215
Cl1 0.00114 0.00076 -0.00018
Cl2 0.00020 -0.00050 -0.00253
Cl3 0.05386 -0.00042 -0.00791
Cl4 0.00021 0.00036 -0.00002
Cl5 -0.00399 -0.00068 -0.00453
Cl6 -0.00019 -0.00097 0.00010
Cl7 0.00021 -0.00023 -0.00036
Cl8 0.00024 -0.00334 -0.00112
Cl9 -0.00012 -0.00100 0.00038
Cl10 -0.00011 -0.00062 0.00129
Cl11 -0.00118 -0.00042 0.00158
Cl12 0.00033 0.00043 0.00010
Cl13 -0.00221 0.00201 0.00007
Cl14 -0.00047 -0.00032 0.00028
Cl15 -0.01343 -0.00136 -0.00073
Cl16 -0.00085 -0.00129 -0.00104
Cl17 -0.00082 -0.00070 -0.00078
Cl18 -0.00100 0.00007 -0.00107
Cl19 0.00007 0.00023 -0.00149
Cl20 -0.00036 0.00052 0.00109
Cl21 0.00016 0.00019 -0.00027
Cl22 -0.00076 -0.00433 0.00175
Cl23 0.00005 0.00122 0.00093
Cl24 0.00104 0.00201 -0.00122
Cl25 -0.00084 0.00162 0.00581
Cl26 0.00010 -0.00120 -0.00080
Cl27 -0.00286 0.00371 -0.00116
Cl28 0.00022 0.00093 0.00050
K1 -0.00260 0.00055 0.00249
K2 0.00033 0.00002 0.00076
Ca1 -0.00047 -0.00007 -0.00097
Ca2 -0.00526 -0.00086 0.00201
Ca3 -0.00449 0.00132 -0.00118
Ca4 -0.00015 -0.00030 0.00032
Ca5 0.00022 -0.00012 0.00076
Ca6 -0.00090 -0.00164 -0.00118
Ca7 0.00194 0.00131 0.00070
Ca8 0.00051 0.00024 -0.00155
Ca9 -0.01905 -0.00003 0.00542
Ca10 0.00082 0.00010 -0.00035
Ag1 -0.00074 0.00011 -0.00032
Ag2 0.00071 -0.00014 0.00065
Ag3 0.00046 0.00057 0.00019
Hg1 0.00077 0.00096 0.00110

Cl3 moved by -0.00252 0.01479 0.00000; energy -91324.119613
Na1 0.00055 0.00089 0.00047
Na2 -0.00027 0.00066 0.00294
Cl1 0.00079 0.00457 -0.00092
Cl2 0.00114 0.00233 0.00101
Cl3 0.01038 -0.06334 0.00346
Cl4 0.00016 0.00034 0.00030
Cl5 -0.00089 -0.00096 -0.00182
Cl6 -0.00032 -0.00018 0.00109
Cl7 0.00004 -0.00041 -0.00062
Cl8 0.00332 0.00908 0.00196
Cl9 0.00051 -0.00124 0.00124
Cl10 0.00032 0.00027 0.00176
Cl11 -0.00071 0.00029 0.00159
Cl12 -0.00022 -0.00056 -0.00151
Cl13 -0.00392 0.00230 0.00061
Cl14 -0.00050 0.00007 0.00053
Cl15 -0.00106 -0.00132 0.00087
Cl16 0.00100 0.00006 -0.00275
Cl17 -0.00022 0.00094 -0.00076
Cl18 -0.00093 -0.00015 -0.00131
Cl19 -0.00008 0.00108 -0.00174
Cl20 -0.00034 0.00036 0.00034
Cl21 0.00034 0.00033 0.00008
Cl22 0.00465 0.00222 -0.00147
Cl23 -0.00006 0.00134 0.00049
Cl24 -0.00073 0.00142 -0.00506
Cl25 -0.00217 -0.00051 0.00435
Cl26 0.00025 -0.00045 -0.00027
Cl27 -0.00426 0.00364 -0.00081
Cl28 0.00036 0.00058 0.00022
K1 -0.00104 0.00178 0.00125
K2 0.00028 -0.00100 0.00061
Ca1 -0.00091 -0.00058 -0.00174
Ca2 -0.00208 0.03202 -0.00392
Ca3 -0.00222 0.00550 -0.00304
Ca4 0.00090 -0.00415 0.00070
Ca5 0.00072 0.00067 0.00035
Ca6 -0.00104 -0.00163 0.00034
Ca7 -0.00053 -0.00062 0.00063
Ca8 -0.00006 -0.00237 -0.00003
Ca9 -0.00216 0.00664 0.00100
Ca10 0.00099 -0.00034 -0.00059
Ag1 -0.00071 -0.00020 -0.00041
Ag2 0.00102 0.00026 -0.00004
Ag3 0.00022 0.00049 0.00082
Hg1 -0.00051 -0.00014 -0.00015

Cl3 moved by 0.00252 -0.01479 0.00000; energy -91324.119605
Na1 0.00027 0.00018 0.00116
Na2 0.00080 -0.00074 0.00169
Cl1 0.00075 -0.00405 0.00084
Cl2 -0.00213 -0.00277 -0.00584
Cl3 -0.01043 0.06245 -0.00339
Cl4 0.00043 -0.00007 -0.00057
Cl5 0.00005 0.00201 -0.00061
Cl6 -0.00041 -0.00120 -0.00032
Cl7 -0.00025 0.00035 -0.00032
Cl8 -0.00288 -0.01001 -0.00311
Cl9 0.00023 -0.00070 0.00042
Cl10 -0.00013 -0.00116 0.00077
Cl11 -0.00095 -0.00091 0.00173
Cl12 -0.00064 0.00138 0.00121
Cl13 0.00204 -0.00216 -0.00055
Cl14 -0.00037 -0.00094 -0.00025
Cl15 0.00042 0.00122 0.00074
Cl16 -0.00073 -0.00075 -0.00044
Cl17 -0.00060 -0.00186 -0.00070
Cl18 -0.00071 0.00010 -0.00039
Cl19 -0.00015 -0.00080 -0.00150
Cl20 -0.00072 0.00083 0.00134
Cl21 0.00001 0.00030 -0.00038
Cl22 -0.00294 -0.00093 0.00155
Cl23 -0.00018 0.00087 0.00125
Cl24 0.00114 -0.00082 0.00800
Cl25 0.00209 0.00079 -0.00410
Cl26 0.00007 -0.00158 -0.00113
Cl27 0.00494 -0.00336 -0.00089
Cl28 0.00078 0.00112 0.00090
K1 0.00209 -0.00245 -0.00083
K2 0.00034 0.00156 0.00051
Ca1 -0.00058 0.00006 -0.00032
Ca2 0.00097 -0.03067 0.00693
Ca3 0.00142 -0.00493 -0.00033
Ca4 -0.00121 0.00396 -0.00015
Ca5 0.00026 -0.00051 -0.00073
Ca6 0.00024 -0.00143 -0.00344
Ca7 0.00015 0.00096 0.00118
Ca8 0.00132 0.00077 -0.00176
Ca9 0.00347 -0.00549 -0.00110
Ca10 0.00101 0.00071 0.00013
Ag1 -0.00085 0.00040 -0.00019
Ag2 0.00073 -0.00021 0.00142
Ag3 0.00027 0.00054 -0.00013
Hg1 0.00057 -0.00010 0.00175

Cl3 moved by -0.00134 -0.00457 0.01422; energy -91324.119740
Na1 0.00064 0.00095 -0.00027
Na2 0.00013 0.00064 0.00304
Cl1 0.00085 -0.00139 0.00012
Cl2 -0.00008 0.00142 -0.00290
Cl3 0.01211 0.02440 -0.03940
Cl4 0.00020 0.00061 0.00027
Cl5 0.00140 0.00147 -0.00095
Cl6 -0.00031 0.00020 0.00117
Cl7 -0.00005 -0.00016 0.00041
Cl8 0.00003 -0.00071 -0.00233
Cl9 0.00104 -0.00091 0.00178
Cl10 -0.00001 -0.00044 0.00102
Cl11 -0.00085 -0.00052 0.00169
Cl12 -0.00034 0.00067 0.00662
Cl13 -0.00006 0.00029 -0.00090
Cl14 -0.00042 -0.00018 0.00063
Cl15 0.00007 0.00079 -0.00025
Cl16 -0.00125 -0.00160 -0.00106
Cl17 -0.00045 -0.00087 -0.00112
Cl18 -0.00058 -0.00038 -0.00031
Cl19 -0.00017 -0.00030 -0.00165
Cl20 -0.00063 0.00031 0.00185
Cl21 0.00031 0.00072 0.00023
Cl22 -0.00177 -0.00222 0.00034
Cl23 -0.00017 0.00090 0.00162
Cl24 0.00168 -0.00488 0.00928
Cl25 -0.00465 0.00249 0.00592
Cl26 0.00019 -0.00111 -0.00035
Cl27 0.00240 -0.00066 -0.00195
Cl28 0.00082 0.00073 0.00137
K1 -0.00131 -0.00049 0.00282
K2 0.00034 0.00056 0.00065
Ca1 -0.00085 -0.00088 -0.00167
Ca2 -0.00090 -0.01612 0.00912
Ca3 -0.00136 -0.00217 0.00426
Ca4 -0.00052 0.00060 0.00082
Ca5 -0.00074 0.00013 -0.00187
Ca6 0.00085 -0.00019 -0.00546
Ca7 -0.00007 0.00033 0.00241
Ca8 0.00084 0.00015 -0.00153
Ca9 -0.00739 -0.00134 0.00769
Ca10 0.00096 -0.00003 -0.00111
Ag1 -0.00078 -0.00006 -0.00075
Ag2 0.00090 -0.00080 0.00000
Ag3 0.00023 0.00085 -0.00071
Hg1 -0.00027 -0.00083 0.00146

Cl3 moved by 0.00134 0.00457 -0.01422; energy -91324.119750
Na1 0.00017 0.00011 0.00191
Na2 0.00039 -0.00069 0.00154
Cl1 0.00069 0.00182 -0.00018
Cl2 -0.00093 -0.00190 -0.00201
Cl3 -0.01207 -0.02324 0.03922
Cl4 0.00039 -0.00033 -0.00055
Cl5 -0.00221 -0.00039 -0.00147
Cl6 -0.00041 -0.00160 -0.00041
Cl7 -0.00017 0.00009 -0.00135
Cl8 0.00052 0.00005 0.00128
Cl9 -0.00030 -0.00103 -0.00013
Cl10 0.00020 -0.00046 0.00152
Cl11 -0.00081 -0.00010 0.00164
Cl12 -0.00051 0.00015 -0.00669
Cl13 -0.00175 -0.00018 0.00094
Cl14 -0.00044 -0.00070 -0.00035
Cl15 -0.00074 -0.00089 0.00186
Cl16 0.00149 0.00088 -0.00213
Cl17 -0.00036 -0.00005 -0.00034
Cl18 -0.00106 0.00033 -0.00140
Cl19 -0.00006 0.00058 -0.00160
Cl20 -0.00043 0.00088 -0.00015
Cl21 0.00004 -0.00009 -0.00054
Cl22 0.00345 0.00354 -0.00022
Cl23 -0.00007 0.00132 0.00014
Cl24 -0.00132 0.00563 -0.00645
Cl25 0.00468 -0.00231 -0.00580
Cl26 0.00012 -0.00093 -0.00106
Cl27 -0.00183 0.00101 0.00023
Cl28 0.00032 0.00098 -0.00025
K1 0.00223 -0.00015 -0.00232
K2 0.00029 0.00001 0.00048
Ca1 -0.00063 0.00037 -0.00038
Ca2 -0.00018 0.01536 -0.00556
Ca3 0.00039 0.00258 -0.00807
Ca4 0.00019 -0.00077 -0.00027
Ca5 0.00170 0.00003 0.00148
Ca6 -0.00163 -0.00287 0.00234
Ca7 -0.00031 0.00005 -0.00059
Ca8 0.00042 -0.00175 -0.00029
Ca9 0.00882 0.00239 -0.00774
Ca10 0.00104 0.00041 0.00067
Ag1 -0.00078 0.00026 0.00015
Ag2 0.00084 0.00083 0.00138
Ag3 0.00027 0.00019 0.00140
Hg1 0.00033 0.00057 0.00017

Cl4 moved by 0.01500 0.00000 0.00000; energy -91324.119806
Na1 0.00039 -0.00004 0.00052
Na2 0.00026 0.00022 0.00251
Cl1 0.00058 0.00027 0.00036
Cl2 0.00782 0.00159 -0.00930
Cl3 0.00001 0.00053 -0.00033
Cl4 -0.03798 0.00126 0.00166
Cl5 0.00022 0.00159 -0.00087
Cl6 -0.00030 -0.00350 -0.00191
Cl7 -0.00046 -0.00015 -0.00050
Cl8 0.00019 -0.00028 -0.00065
Cl9 0.00084 -0.00091 0.00059
Cl10 0.00039 -0.00034 0.00136
Cl11 -0.00150 -0.00048 0.00196
Cl12 0.00109 -0.00237 -0.00051
Cl13 -0.00211 0.00010 0.00019
Cl14 0.00327 0.00541 0.00240
Cl15 -0.00039 -0.00007 0.00081
Cl16 -0.00017 -0.00059 -0.00131
Cl17 -0.00044 -0.00107 -0.00009
Cl18 -0.00021 0.00017 -0.00089
Cl19 -0.00040 0.00055 -0.00196
Cl20 -0.00014 0.00052 0.00079
Cl21 0.00462 0.00096 -0.00158
Cl22 0.00138 0.00060 0.00053
Cl23 0.00119 -0.00240 0.00744
Cl24 0.00008 -0.00004 0.00163
Cl25 -0.00018 0.00013 0.00030
Cl26 0.00211 -0.00363 -0.00126
Cl27 0.00039 0.00034 -0.00082
Cl28 -0.00021 0.00305 0.00027
K1 0.00107 -0.00102 -0.00027
K2 -0.00043 -0.00001 0.00072
Ca1 -0.00343 0.00060 -0.00050
Ca2 -0.00010 -0.00022 0.00242
Ca3 -0.00024 0.00090 -0.00126
Ca4 0.00043 0.00002 0.00030
Ca5 -0.00102 -0.00105 -0.00008
Ca6 0.00047 0.00004 -0.00156
Ca7 -0.00027 0.00030 0.00071
Ca8 -0.00078 -0.00083 -0.00160
Ca9 0.00036 0.00038 -0.00062
Ca10 0.00386 0.00069 -0.00023
Ag1 0.00143 0.00218 -0.00613
Ag2 0.01841 -0.00304 0.00466
Ag3 0.00019 0.00058 0.00042
Hg1 -0.00027 -0.00093 0.00173

Cl4 moved by -0.01500 0.00000 0.00000; energy -91324.119805
Na1 0.00043 0.00110 0.00113
Na2 0.00025 -0.00007 0.00195
Cl1 0.00095 0.00018 -0.00043
Cl2 -0.00872 -0.00204 0.00430
Cl3 -0.00017 0.00077 -0.00007
Cl4 0.03699 -0.00060 -0.00233
Cl5 -0.00106 -0.00059 -0.00153
Cl6 -0.00038 0.00205 0.00264
Cl7 0.00026 0.00006 -0.00046
Cl8 0.00036 -0.00042 -0.00041
Cl9 -0.00010 -0.00103 0.00106
Cl10 -0.00020 -0.00055 0.00117
Cl11 -0.00016 -0.00014 0.00138
Cl12 -0.00193 0.00315 0.00024
Cl13 0.00031 0.00002 -0.00016
Cl14 -0.00409 -0.00617 -0.00208
Cl15 -0.00028 -0.00005 0.00079
Cl16 0.00044 -0.00009 -0.00188
Cl17 -0.00037 0.00018 -0.00139
Cl18 -0.00143 -0.00022 -0.00081
Cl19 0.00017 -0.00027 -0.00127
Cl20 -0.00093 0.00068 0.00090
Cl21 -0.00449 -0.00035 0.00133
Cl22 0.00028 0.00071 -0.00046
Cl23 -0.00148 0.00458 -0.00560
Cl24 0.00034 0.00065 0.00136
Cl25 0.00011 0.00010 -0.00008
Cl26 -0.00182 0.00170 -0.00009
Cl27 0.00018 -0.00002 -0.00088
Cl28 0.00138 -0.00129 0.00086
K1 -0.00003 0.00039 0.00068
K2 0.00106 0.00057 0.00041
Ca1 0.00193 -0.00109 -0.00157
Ca2 -0.00092 -0.00099 0.00106
Ca3 -0.00052 -0.00028 -0.00200
Ca4 -0.00077 -0.00021 0.00026
Ca5 0.00199 0.00120 -0.00035
Ca6 -0.00125 -0.00312 -0.00154
Ca7 -0.00012 0.00007 0.00110
Ca8 0.00205 -0.00079 -0.00018
Ca9 0.00095 0.00075 0.00052
Ca10 -0.00191 -0.00048 -0.00027
Ag1 -0.00287 -0.00199 0.00557
Ag2 -0.01497 0.00279 -0.00287
Ag3 0.00030 0.00043 0.00026
Hg1 0.00024 0.00070 -0.00022

Cl4 moved by -0.00252 0.01479 0.00000; energy -91324.119594
Na1 0.00014 -0.00027 0.00057
Na2 0.00024 -0.00117 0.00199
Cl1 0.00109 -0.00006 -0.00059
Cl2 -0.00275 -0.00171 -0.00064
Cl3 -0.00031 0.00084 0.00035
Cl4 0.00743 -0.06587 -0.00727
Cl5 0.00026 0.00036 -0.00019
Cl6 -0.00237 0.00062 0.00499
Cl7 -0.00078 0.00506 0.00129
Cl8 0.00009 -0.00020 -0.00036
Cl9 0.00028 -0.00025 0.00107
Cl10 -0.00019 -0.00101 0.00152
Cl11 -0.00136 -0.00115 0.00188
Cl12 -0.00193 0.00306 0.00004
Cl13 -0.00069 -0.00087 0.00000
Cl14 0.00334 -0.00027 0.00149
Cl15 -0.00041 0.00024 0.00122
Cl16 0.00014 0.00076 -0.00151
Cl17 -0.00052 -0.00063 -0.00104
Cl18 -0.00063 0.00119 -0.00066
Cl19 0.00060 0.00179 -0.00473
Cl20 -0.00064 0.00110 0.00066
Cl21 0.00188 -0.00137 -0.00004
Cl22 0.00069 0.00062 -0.00013
Cl23 -0.00317 0.00285 -0.00396
Cl24 0.00025 0.00092 0.00139
Cl25 0.00017 0.00041 0.00068
Cl26 -0.00380 0.00101 -0.00135
Cl27 0.00038 0.00053 -0.00088
Cl28 0.00185 0.00893 -0.00054
K1 -0.00045 0.00590 0.00480
K2 0.00008 0.00023 0.00119
Ca1 0.00009 0.00126 -0.00224
Ca2 -0.00054 -0.00033 0.00145
Ca3 -0.00022 -0.00105 -0.00297
Ca4 -0.00002 0.00082 0.00190
Ca5 -0.00034 -0.00057 -0.00009
Ca6 0.00058 -0.00462 -0.00066
Ca7 -0.00001 -0.00023 0.00074
Ca8 0.00156 -0.00049 0.00024
Ca9 0.00057 0.00012 -0.00098
Ca10 0.00189 0.03788 0.00606
Ag1 0.00120 0.00290 -0.00498
Ag2 -0.00338 0.00190 0.00012
Ag3 0.00062 -0.00152 0.00013
Hg1 -0.00091 0.00230 0.00009

Cl4 moved by 0.00252 -0.01479 0.00000; energy -91324.119603
Na1 0.00067 0.00133 0.00107
Na2 0.00027 0.00130 0.00247
Cl1 0.00045 0.00050 0.00052
Cl2 0.00172 0.00123 -0.00420
Cl3 0.00015 0.00046 -0.00075
Cl4 -0.00699 0.06379 0.00660
Cl5 -0.00108 0.00073 -0.00222
Cl6 0.00164 -0.00207 -0.00419
Cl7 0.00055 -0.00504 -0.00220
Cl8 0.00045 -0.00050 -0.00070
Cl9 0.00046 -0.00170 0.00059
Cl10 0.00037 0.00010 0.00102
Cl11 -0.00031 0.00053 0.00146
Cl12 0.00110 -0.00226 -0.00031
Cl13 -0.00115 0.00098 0.00007
Cl14 -0.00417 -0.00065 -0.00120
Cl15 -0.00028 -0.00035 0.00038
Cl16 0.00013 -0.00145 -0.00170
Cl17 -0.00030 -0.00031 -0.00041
Cl18 -0.00101 -0.00123 -0.00105
Cl19 -0.00082 -0.00149 0.00143
Cl20 -0.00042 0.00010 0.00104
Cl21 -0.00147 0.00200 -0.00027
Cl22 0.00098 0.00069 0.00024
Cl23 0.00291 -0.00060 0.00570
Cl24 0.00017 -0.00029 0.00162
Cl25 -0.00024 -0.00017 -0.00045
Cl26 0.00403 -0.00300 -0.00007
Cl27 0.00020 -0.00019 -0.00082
Cl28 -0.00075 -0.00738 0.00172
K1 0.00156 -0.00693 -0.00475
K2 0.00054 0.00034 -0.00006
Ca1 -0.00157 -0.00174 0.00018
Ca2 -0.00048 -0.00090 0.00200
Ca3 -0.00054 0.00166 -0.00031
Ca4 -0.00030 -0.00099 -0.00133
Ca5 0.00131 0.00070 -0.00030
Ca6 -0.00137 0.00151 -0.00247
Ca7 -0.00037 0.00062 0.00108
Ca8 -0.00028 -0.00113 -0.00204
Ca9 0.00072 0.00098 0.00085
Ca10 0.00024 -0.03482 -0.00597
Ag1 -0.00276 -0.00262 0.00442
Ag2 0.00521 -0.00179 0.00127
Ag3 -0.00012 0.00255 0.00056
Hg1 0.00094 -0.00256 0.00150

Cl4 moved by -0.00134 -0.00457 0.01422; energy -91324.119744
Na1 0.00049 0.00065 0.00090
Na2 0.00028 0.00052 0.00241
Cl1 0.00026 -0.00007 0.00096
Cl2 -0.00074 -0.00006 -0.00212
Cl3 -0.00014 0.00101 0.00018
Cl4 0.00565 0.01415 -0.04337
Cl5 0.00007 0.00223 -0.00176
Cl6 -0.00306 0.00823 0.00496
Cl7 0.00009 -0.00137 -0.00113
Cl8 0.00027 -0.00082 0.00017
Cl9 -0.00003 -0.00068 0.00050
Cl10 0.00018 -0.00027 0.00203
Cl11 0.00112 0.00077 0.00015
Cl12 -0.00023 -0.00025 -0.00115
Cl13 -0.00209 -0.00058 0.00455
Cl14 -0.00072 0.00072 -0.00078
Cl15 -0.00053 0.00020 0.00120
Cl16 0.00023 -0.00042 -0.00197
Cl17 -0.00030 -0.00123 0.00018
Cl18 -0.00108 -0.00047 -0.00142
Cl19 -0.00049 -0.00167 -0.00083
Cl20 -0.00016 -0.00002 0.00087
Cl21 -0.00519 0.00042 -0.00142
Cl22 0.00107 0.00062 0.00108
Cl23 0.00666 -0.00295 0.00722
Cl24 0.00012 0.00023 0.00247
Cl25 0.00030 0.00039 0.00062
Cl26 0.00115 -0.00223 -0.00273
Cl27 0.00022 0.00023 -0.00064
Cl28 -0.00039 -0.00703 -0.00062
K1 0.00023 0.00208 0.00335
K2 0.00035 0.00085 0.00064
Ca1 0.00043 -0.00163 0.00028
Ca2 0.00055 -0.00090 0.00006
Ca3 -0.00029 -0.00100 -0.00339
Ca4 -0.00002 0.00139 -0.00174
Ca5 0.00112 0.00075 0.00177
Ca6 -0.00110 0.00086 -0.00136
Ca7 -0.00013 0.00039 0.00018
Ca8 -0.00084 -0.00029 -0.00362
Ca9 0.00046 -0.00001 -0.00109
Ca10 0.00088 -0.00365 0.00263
Ag1 -0.01021 -0.00921 0.02676
Ag2 0.00550 -0.00063 0.00148
Ag3 0.00019 0.00161 0.00116
Hg1 -0.00010 -0.00093 0.00237

Cl4 moved by 0.00134 0.00457 -0.01422; energy -91324.119760
Na1 0.00033 0.00042 0.00074
Na2 0.00023 -0.00038 0.00204
Cl1 0.00128 0.00052 -0.00103
Cl2 -0.00028 -0.00043 -0.00272
Cl3 -0.00002 0.00029 -0.00058
Cl4 -0.00433 -0.01295 0.04118
Cl5 -0.00090 -0.00118 -0.00064
Cl6 0.00230 -0.00948 -0.00413
Cl7 -0.00030 0.00128 0.00017
Cl8 0.00027 0.00012 -0.00123
Cl9 0.00076 -0.00126 0.00115
Cl10 0.00001 -0.00063 0.00051
Cl11 -0.00271 -0.00135 0.00310
Cl12 -0.00064 0.00108 0.00088
Cl13 0.00030 0.00071 -0.00468
Cl14 -0.00017 -0.00163 0.00104
Cl15 -0.00015 -0.00032 0.00040
Cl16 0.00004 -0.00028 -0.00123
Cl17 -0.00051 0.00031 -0.00165
Cl18 -0.00056 0.00041 -0.00029
Cl19 0.00027 0.00199 -0.00243
Cl20 -0.00090 0.00121 0.00081
Cl21 0.00547 0.00021 0.00109
Cl22 0.00060 0.00069 -0.00099
Cl23 -0.00674 0.00510 -0.00538
Cl24 0.00030 0.00038 0.00052
Cl25 -0.00037 -0.00015 -0.00040
Cl26 -0.00082 0.00020 0.00134
Cl27 0.00036 0.00010 -0.00106
Cl28 0.00153 0.00860 0.00172
K1 0.00084 -0.00282 -0.00296
K2 0.00028 -0.00028 0.00048
Ca1 -0.00190 0.00112 -0.00233
Ca2 -0.00159 -0.00031 0.00340
Ca3 -0.00047 0.00161 0.00011
Ca4 -0.00030 -0.00159 0.00232
Ca5 -0.00014 -0.00059 -0.00217
Ca6 0.00031 -0.00392 -0.00174
Ca7 -0.00026 -0.00001 0.00163
Ca8 0.00208 -0.00132 0.00181
Ca9 0.00084 0.00112 0.00097
Ca10 0.00110 0.00385 -0.00307
Ag1 0.00793 0.00872 -0.02526
Ag2 -0.00381 0.00071 -0.00018
Ag3 0.00030 -0.00057 -0.00047
Hg1 0.00013 0.00067 -0.00077

Cl5 moved by 0.01500 0.00000 0.00000; energy -91324.119821
Na1 0.00048 0.00038 0.00086
Na2 -0.00079 -0.00101 0.00215
Cl1 0.00097 0.00021 -0.00004
Cl2 0.00049 -0.00278 -0.00257
Cl3 0.00350 0.00078 0.00206
Cl4 0.00094 0.00093 0.00069
Cl5 -0.03532 -0.00468 0.00087
Cl6 -0.00039 -0.00055 0.00056
Cl7 0.00017 0.00021 -0.00032
Cl8 0.00048 -0.00016 -0.00057
Cl9 0.00029 -0.00095 0.00072
Cl10 0.00001 -0.00054 0.00118
Cl11 -0.00096 -0.00029 0.00154
Cl12 0.00384 0.00085 -0.00249
Cl13 -0.00008 0.00083 -0.00051
Cl14 -0.00031 -0.00031 0.00016
Cl15 0.00085 -0.00104 -0.00138
Cl16 0.00075 -0.00123 -0.00157
Cl17 -0.00049 -0.00016 -0.00113
Cl18 -0.00139 0.00108 -0.00131
Cl19 0.00012 0.00026 -0.00162
Cl20 -0.00005 0.00065 0.00017
Cl21 -0.00009 -0.00053 -0.00076
Cl22 0.00057 -0.00037 0.00060
Cl23 0.00014 0.00089 0.00092
Cl24 0.00042 0.00022 0.00158
Cl25 0.00043 0.00032 0.00073
Cl26 0.00010 -0.00062 -0.00015
Cl27 -0.00078 0.00156 -0.00018
Cl28 0.00139 0.00014 0.00256
K1 0.01910 0.00028 0.00032
K2 0.00059 0.00010 0.00058
Ca1 -0.00056 0.00010 -0.00113
Ca2 -0.00183 0.00038 0.00146
Ca3 -0.00139 0.00001 -0.00212
Ca4 -0.00035 -0.00065 0.00050
Ca5 0.00428 0.00293 -0.00847
Ca6 -0.00154 -0.00167 -0.00099
Ca7 0.00042 0.00082 0.00129
Ca8 0.00072 -0.00036 -0.00066
Ca9 0.00360 0.00228 0.00588
Ca10 0.00073 -0.00040 -0.00045
Ag1 -0.00072 0.00000 -0.00065
Ag2 0.00021 0.00053 0.00102
Ag3 0.00055 0.00077 0.00011
Hg1 0.00087 0.00074 0.00065

Cl5 moved by -0.01500 0.00000 0.00000; energy -91324.119839
Na1 0.00034 0.00068 0.00079
Na2 0.00129 0.00116 0.00230
Cl1 0.00057 0.00024 -0.00002
Cl2 -0.00153 0.00237 -0.00230
Cl3 -0.00374 0.00050 -0.00254
Cl4 -0.00034 -0.00064 -0.00096
Cl5 0.03319 0.00577 -0.00335
Cl6 -0.00034 -0.00085 0.00020
Cl7 -0.00039 -0.00028 -0.00062
Cl8 0.00006 -0.00054 -0.00049
Cl9 0.00044 -0.00099 0.00093
Cl10 0.00018 -0.00037 0.00136
Cl11 -0.00070 -0.00033 0.00179
Cl12 -0.00479 -0.00006 0.00231
Cl13 -0.00175 -0.00069 0.00055
Cl14 -0.00056 -0.00057 0.00012
Cl15 -0.00152 0.00091 0.00295
Cl16 -0.00047 0.00052 -0.00162
Cl17 -0.00033 -0.00077 -0.00032
Cl18 -0.00024 -0.00112 -0.00040
Cl19 -0.00034 0.00003 -0.00163
Cl20 -0.00101 0.00054 0.00151
Cl21 0.00043 0.00116 0.00045
Cl22 0.00110 0.00168 -0.00050
Cl23 -0.00038 0.00133 0.00083
Cl24 0.00000 0.00040 0.00142
Cl25 -0.00049 -0.00008 -0.00049
Cl26 0.00022 -0.00143 -0.00127
Cl27 0.00136 -0.00122 -0.00152
Cl28 -0.00024 0.00156 -0.00141
K1 -0.01681 -0.00092 0.00010
K2 0.00003 0.00047 0.00055
Ca1 -0.00092 -0.00061 -0.00092
Ca2 0.00079 -0.00161 0.00201
Ca3 0.00063 0.00061 -0.00114
Ca4 0.00002 0.00046 0.00006
Ca5 -0.00319 -0.00275 0.00801
Ca6 0.00075 -0.00139 -0.00213
Ca7 -0.00080 -0.00043 0.00051
Ca8 0.00054 -0.00125 -0.00114
Ca9 -0.00221 -0.00114 -0.00588
Ca10 0.00128 0.00077 0.00001
Ag1 -0.00084 0.00021 0.00005
Ag2 0.00153 -0.00049 0.00036
Ag3 -0.00005 0.00027 0.00058
Hg1 -0.00082 -0.00111 0.00097

Cl5 moved by -0.00252 0.01479 0.00000; energy -91324.119852
Na1 0.00035 0.00017 0.00112
Na2 -0.00091 -0.00082 0.00223
Cl1 0.00083 0.00081 -0.00026
Cl2 -0.00621 0.00142 -0.00312
Cl3 0.00053 -0.00065 0.00009
Cl4 0.00127 0.00000 0.00162
Cl5 0.00019 -0.03250 0.00035
Cl6 -0.00034 -0.00022 0.00096
Cl7 0.00017 0.00053 -0.00035
Cl8 0.00025 0.00033 -0.00040
Cl9 0.00018 -0.00058 0.00146
Cl10 -0.00002 0.00012 0.00172
Cl11 -0.00074 -0.00029 0.00132
Cl12 0.00068 -0.00079 -0.00094
Cl13 0.00106 -0.00023 -0.00143
Cl14 -0.00037 0.00050 0.00052
Cl15 -0.00206 0.00023 0.00263
Cl16 -0.00103 0.00112 -0.00198
Cl17 -0.00060 0.00178 -0.00224
Cl18 -0.00054 0.00332 -0.00305
Cl19 0.00019 0.00122 -0.00171
Cl20 0.00012 0.00047 -0.00070
Cl21 0.00021 -0.00040 0.00100
Cl22 0.00019 0.00061 -0.00241
Cl23 -0.00002 0.00050 0.00108
Cl24 0.00014 -0.00016 0.00098
Cl25 0.00057 0.00043 0.00126
Cl26 -0.00006 0.00143 0.00187
Cl27 0.00069 0.00594 0.00223
Cl28 -0.00105 0.00062 -0.00134
K1 -0.00055 0.00063 0.00025
K2 0.00082 -0.00185 0.00070
Ca1 -0.00051 -0.00060 -0.00229
Ca2 -0.00043 0.00104 0.00385
Ca3 -0.00024 0.00014 -0.00249
Ca4 -0.00065 -0.00174 0.00090
Ca5 0.00120 0.00349 -0.00359
Ca6 -0.00015 -0.00126 -0.00070
Ca7 0.00148 -0.00246 -0.00041
Ca8 0.00068 -0.00089 -0.00012
Ca9 0.00058 0.00366 0.00178
Ca10 0.00024 -0.00140 -0.00109
Ag1 -0.00081 0.00056 -0.00052
Ag2 0.00113 0.00063 -0.00022
Ag3 0.00092 -0.00073 0.00097
Hg1 0.00258 0.01585 0.00048

Cl5 moved by 0.00252 -0.01479 0.00000; energy -91324.119840
Na1 0.00047 0.00089 0.00052
Na2 0.00141 0.00094 0.00223
Cl1 0.00071 -0.00036 0.00019
Cl2 0.00501 -0.00185 -0.00177
Cl3 -0.00066 0.00195 -0.00047
Cl4 -0.00066 0.00027 -0.00186
Cl5 -0.00101 0.03237 -0.00271
Cl6 -0.00038 -0.00118 -0.00020
Cl7 -0.00038 -0.00059 -0.00059
Cl8 0.00029 -0.00101 -0.00066
Cl9 0.00055 -0.00136 0.00020
Cl10 0.00021 -0.00102 0.00082
Cl11 -0.00092 -0.00033 0.00200
Cl12 -0.00151 0.00161 0.00065
Cl13 -0.00284 0.00033 0.00144
Cl14 -0.00050 -0.00138 -0.00023
Cl15 0.00137 -0.00033 -0.00103
Cl16 0.00132 -0.00182 -0.00122
Cl17 -0.00022 -0.00267 0.00075
Cl18 -0.00112 -0.00342 0.00139
Cl19 -0.00041 -0.00092 -0.00154
Cl20 -0.00118 0.00073 0.00236
Cl21 0.00014 0.00102 -0.00129
Cl22 0.00147 0.00069 0.00245
Cl23 -0.00022 0.00171 0.00067
Cl24 0.00028 0.00078 0.00201
Cl25 -0.00063 -0.00018 -0.00101
Cl26 0.00037 -0.00343 -0.00324
Cl27 -0.00015 -0.00571 -0.00402
Cl28 0.00218 0.00109 0.00244
K1 0.00157 -0.00127 0.00014
K2 -0.00019 0.00241 0.00043
Ca1 -0.00097 0.00010 0.00022
Ca2 -0.00062 -0.00221 -0.00036
Ca3 -0.00053 0.00046 -0.00081
Ca4 0.00032 0.00154 -0.00033
Ca5 -0.00023 -0.00322 0.00318
Ca6 -0.00064 -0.00181 -0.00240
Ca7 -0.00187 0.00280 0.00221
Ca8 0.00058 -0.00071 -0.00168
Ca9 0.00071 -0.00247 -0.00187
Ca10 0.00175 0.00176 0.00063
Ag1 -0.00075 -0.00035 -0.00007
Ag2 0.00061 -0.00057 0.00160
Ag3 -0.00043 0.00175 -0.00029
Hg1 -0.00233 -0.01505 0.00114

Cl5 moved by -0.00134 -0.00457 0.01422; energy -91324.119445
Na1 0.00071 0.00149 -0.00055
Na2 0.00059 0.00047 0.00385
Cl1 0.00087 -0.00018 0.00021
Cl2 0.00114 -0.00029 -0.00369
Cl3 0.00241 0.00099 -0.00005
Cl4 0.00022 0.00110 -0.00101
Cl5 0.00691 0.01370 -0.08420
Cl6 -0.00014 -0.00022 0.00087
Cl7 -0.00024 -0.00093 -0.00019
Cl8 0.00020 0.00021 -0.00065
Cl9 0.00066 -0.00134 0.00187
Cl10 0.00004 -0.00007 0.00217
Cl11 -0.00097 -0.00027 0.00286
Cl12 -0.00478 0.00035 0.00074
Cl13 -0.00163 -0.00077 0.00037
Cl14 -0.00059 -0.00057 0.00025
Cl15 -0.00387 0.00218 0.00361
Cl16 0.00036 -0.00074 -0.00310
Cl17 -0.00048 -0.00074 -0.00051
Cl18 -0.00099 -0.00485 -0.00017
Cl19 -0.00022 -0.00017 -0.00224
Cl20 -0.00277 -0.00010 0.00554
Cl21 -0.00070 0.00446 0.00248
Cl22 0.00259 -0.00405 0.00403
Cl23 -0.00016 0.00154 0.00158
Cl24 0.00019 -0.00032 0.00311
Cl25 0.00194 0.00110 0.00406
Cl26 0.00032 -0.00210 -0.00201
Cl27 0.00062 0.00272 -0.00193
Cl28 0.00496 -0.00049 0.00433
K1 -0.00135 -0.00076 0.00254
K2 0.00014 0.00090 0.00135
Ca1 -0.00089 -0.00187 -0.00167
Ca2 -0.00164 0.00030 0.00149
Ca3 -0.00046 0.00013 -0.00361
Ca4 -0.00026 0.00034 -0.00021
Ca5 -0.00711 -0.00980 0.03510
Ca6 -0.00067 -0.00059 -0.00398
Ca7 0.00032 -0.00138 0.00176
Ca8 0.00089 -0.00018 -0.00369
Ca9 0.00376 0.00457 0.02568
Ca10 0.00140 0.00037 0.00012
Ag1 -0.00112 -0.00085 -0.00114
Ag2 0.00144 -0.00103 0.00113
Ag3 -0.00071 0.00211 0.00024
Hg1 -0.00094 -0.00439 0.00334

Cl5 moved by 0.00134 0.00457 -0.01422; energy -91324.119490
Na1 0.00011 -0.00041 0.00220
Na2 -0.00008 -0.00033 0.00061
Cl1 0.00067 0.00063 -0.00026
Cl2 -0.00210 -0.00020 -0.00118
Cl3 -0.00258 0.00031 -0.00032
Cl4 0.00036 -0.00082 0.00070
Cl5 -0.00647 -0.01142 0.08070
Cl6 -0.00058 -0.00118 -0.00012
Cl7 0.00002 0.00086 -0.00076
Cl8 0.00035 -0.00091 -0.00040
Cl9 0.00008 -0.00061 -0.00023
Cl10 0.00015 -0.00083 0.00038
Cl11 -0.00069 -0.00035 0.00048
Cl12 0.00386 0.00048 -0.00103
Cl13 -0.00020 0.00089 -0.00031
Cl14 -0.00028 -0.00031 0.00002
Cl15 0.00324 -0.00233 -0.00204
Cl16 -0.00010 0.00006 -0.00010
Cl17 -0.00033 -0.00020 -0.00093
Cl18 -0.00065 0.00472 -0.00154
Cl19 -0.00001 0.00045 -0.00101
Cl20 0.00165 0.00129 -0.00377
Cl21 0.00103 -0.00376 -0.00276
Cl22 -0.00097 0.00546 -0.00402
Cl23 -0.00009 0.00069 0.00016
Cl24 0.00022 0.00094 -0.00010
Cl25 -0.00204 -0.00088 -0.00389
Cl26 0.00000 0.00005 0.00057
Cl27 -0.00004 -0.00236 0.00027
Cl28 -0.00374 0.00218 -0.00315
K1 0.00234 0.00007 -0.00212
K2 0.00048 -0.00032 -0.00022
Ca1 -0.00059 0.00134 -0.00037
Ca2 0.00063 -0.00151 0.00192
Ca3 -0.00029 0.00048 0.00032
Ca4 -0.00006 -0.00051 0.00075
Ca5 0.00733 0.00921 -0.03275
Ca6 -0.00011 -0.00248 0.00087
Ca7 -0.00070 0.00177 0.00003
Ca8 0.00038 -0.00147 0.00186
Ca9 -0.00288 -0.00400 -0.02750
Ca10 0.00061 0.00003 -0.00054
Ag1 -0.00044 0.00105 0.00055
Ag2 0.00032 0.00107 0.00028
Ag3 0.00119 -0.00106 0.00047
Hg1 0.00100 0.00425 -0.00168

Cl6 moved by 0.01500 0.00000 0.00000; energy -91324.119665
Na1 -0.00105 0.00025 0.00094
Na2 0.00020 -0.00007 0.00233
Cl1 0.00098 0.00026 -0.00010
Cl2 -0.00030 -0.00022 -0.00233
Cl3 -0.00025 0.00066 -0.00016
Cl4 0.00032 -0.00189 -0.00360
Cl5 -0.00043 0.00055 -0.00097
Cl6 -0.05552 0.00056 -0.00124
Cl7 -0.00066 0.00288 -0.00115
Cl8 -0.00106 -0.00008 -0.00129
Cl9 0.00499 -0.00805 0.00159
Cl10 0.00245 0.00122 -0.00137
Cl11 -0.00151 -0.00022 0.00154
Cl12 -0.00016 0.00054 -0.00018
Cl13 -0.00095 0.00006 -0.00013
Cl14 0.00631 -0.00106 0.00113
Cl15 -0.00013 -0.00026 0.00049
Cl16 -0.00005 -0.00044 -0.00183
Cl17 -0.00060 -0.00021 -0.00086
Cl18 -0.00040 -0.00006 -0.00061
Cl19 0.00034 0.00074 -0.00355
Cl20 -0.00015 0.00066 0.00078
Cl21 0.00112 0.00326 0.00131
Cl22 0.00086 0.00091 0.00005
Cl23 0.00132 0.00046 0.00109
Cl24 -0.00005 0.00015 0.00157
Cl25 0.00348 0.00375 0.00337
Cl26 0.00007 -0.00196 0.00382
Cl27 0.00056 -0.00005 -0.00088
Cl28 0.00028 0.00058 0.00058
K1 0.00057 -0.00007 0.00039
K2 -0.00012 0.00026 0.00049
Ca1 0.02841 -0.00119 0.00559
Ca2 -0.00053 -0.00065 0.00174
Ca3 0.00436 -0.00123 -0.00264
Ca4 0.00026 -0.00003 0.00055
Ca5 0.00051 -0.00050 -0.00045
Ca6 -0.00020 -0.00184 -0.00173
Ca7 0.00005 0.00050 0.00222
Ca8 0.00022 -0.00220 -0.00086
Ca9 0.00000 0.00044 -0.00104
Ca10 0.00603 0.00171 -0.00598
Ag1 -0.00060 0.00096 0.00043
Ag2 -0.00026 0.00025 0.00080
Ag3 0.00078 0.00130 -0.00041
Hg1 0.00051 -0.00066 0.00061

Cl6 moved by -0.01500 0.00000 0.00000; energy -91324.119663
Na1 0.00187 0.00080 0.00070
Na2 0.00031 0.00021 0.00213
Cl1 0.00055 0.00019 0.00003
Cl2 -0.00072 -0.00026 -0.00256
Cl3 0.00009 0.00063 -0.00024
Cl4 0.00024 0.00217 0.00335
Cl5 -0.00038 0.00052 -0.00143
Cl6 0.05727 -0.00221 0.00302
Cl7 0.00043 -0.00297 0.00022
Cl8 0.00162 -0.00060 0.00017
Cl9 -0.00430 0.00624 0.00006
Cl10 -0.00231 -0.00214 0.00397
Cl11 -0.00013 -0.00038 0.00177
Cl12 -0.00070 0.00027 -0.00009
Cl13 -0.00087 0.00006 0.00017
Cl14 -0.00719 0.00021 -0.00091
Cl15 -0.00054 0.00014 0.00111
Cl16 0.00032 -0.00025 -0.00137
Cl17 -0.00021 -0.00071 -0.00060
Cl18 -0.00124 0.00001 -0.00110
Cl19 -0.00057 -0.00045 0.00030
Cl20 -0.00092 0.00053 0.00091
Cl21 -0.00077 -0.00267 -0.00163
Cl22 0.00081 0.00040 0.00004
Cl23 -0.00156 0.00174 0.00065
Cl24 0.00047 0.00045 0.00144
Cl25 -0.00351 -0.00343 -0.00308
Cl26 0.00028 -0.00008 -0.00524
Cl27 0.00001 0.00039 -0.00082
Cl28 0.00087 0.00113 0.00054
K1 0.00050 -0.00060 0.00000
K2 0.00075 0.00030 0.00065
Ca1 -0.03231 0.00067 -0.00842
Ca2 -0.00049 -0.00055 0.00173
Ca3 -0.00511 0.00183 -0.00065
Ca4 -0.00059 -0.00016 0.00001
Ca5 0.00047 0.00067 0.00007
Ca6 -0.00059 -0.00122 -0.00138
Ca7 -0.00045 -0.00012 -0.00042
Ca8 0.00104 0.00061 -0.00095
Ca9 0.00130 0.00067 0.00092
Ca10 -0.00401 -0.00129 0.00532
Ag1 -0.00098 -0.00070 -0.00103
Ag2 0.00201 -0.00019 0.00059
Ag3 -0.00030 -0.00027 0.00111
Hg1 -0.00046 0.00040 0.00101

Cl6 moved by -0.00252 0.01479 0.00000; energy -91324.119728
Na1 0.00075 0.00024 0.00137
Na2 0.00023 0.00001 0.00228
Cl1 0.00074 0.00034 -0.00029
Cl2 -0.00075 -0.00033 -0.00189
Cl3 0.00022 0.00120 0.00093
Cl4 -0.00243 0.00136 0.00958
Cl5 -0.00026 0.00104 -0.00056
Cl6 0.01047 -0.04607 -0.00193
Cl7 0.00155 0.00563 -0.00334
Cl8 0.00053 -0.00247 -0.00066
Cl9 -0.00803 0.00559 -0.00080
Cl10 0.00026 -0.00172 0.00105
Cl11 0.00253 0.00363 -0.00336
Cl12 -0.00035 0.00147 0.00006
Cl13 -0.00125 0.00032 0.00028
Cl14 -0.00101 -0.00150 -0.00017
Cl15 -0.00117 -0.00013 0.00172
Cl16 0.00005 -0.00027 -0.00162
Cl17 -0.00023 -0.00103 -0.00116
Cl18 -0.00088 0.00050 -0.00117
Cl19 -0.00011 -0.00014 -0.00221
Cl20 -0.00049 0.00185 0.00109
Cl21 0.00353 0.00157 0.00165
Cl22 0.00102 0.00145 0.00006
Cl23 -0.00216 0.00316 0.00048
Cl24 0.00052 0.00249 0.00163
Cl25 0.00315 0.00173 0.00222
Cl26 -0.00077 -0.00243 -0.00363
Cl27 0.00034 -0.00013 -0.00070
Cl28 0.00039 0.00197 0.00060
K1 0.00063 -0.00121 -0.00047
K2 0.00038 0.00065 0.00080
Ca1 -0.00609 0.00516 -0.00155
Ca2 -0.00043 -0.00176 0.00089
Ca3 -0.00250 0.00916 0.00257
Ca4 0.00031 0.00120 0.00222
Ca5 0.00041 -0.00184 -0.00072
Ca6 -0.00036 -0.00505 -0.00176
Ca7 -0.00003 0.00133 0.00090
Ca8 -0.00055 -0.00097 0.00001
Ca9 0.00050 -0.00023 -0.00167
Ca10 0.00233 0.00631 -0.00438
Ag1 -0.00261 0.00804 -0.00060
Ag2 0.00160 0.00012 0.00020
Ag3 0.00068 -0.00062 0.00180
Hg1 -0.00070 0.00036 0.00032

Cl6 moved by 0.00252 -0.01479 0.00000; energy -91324.119745
Na1 0.00007 0.00083 0.00028
Na2 0.00027 0.00013 0.00218
Cl1 0.00080 0.00012 0.00023
Cl2 -0.00026 -0.00014 -0.00298
Cl3 -0.00037 0.00010 -0.00132
Cl4 0.00306 -0.00108 -0.01005
Cl5 -0.00056 0.00003 -0.00183
Cl6 -0.01122 0.04512 0.00233
Cl7 -0.00172 -0.00559 0.00231
Cl8 0.00001 0.00178 -0.00043
Cl9 0.00857 -0.00739 0.00244
Cl10 -0.00006 0.00083 0.00147
Cl11 -0.00426 -0.00435 0.00680
Cl12 -0.00051 -0.00065 -0.00034
Cl13 -0.00058 -0.00020 -0.00023
Cl14 0.00016 0.00063 0.00046
Cl15 0.00048 0.00001 -0.00011
Cl16 0.00021 -0.00043 -0.00157
Cl17 -0.00059 0.00011 -0.00029
Cl18 -0.00076 -0.00056 -0.00054
Cl19 -0.00012 0.00042 -0.00100
Cl20 -0.00058 -0.00066 0.00060
Cl21 -0.00325 -0.00094 -0.00199
Cl22 0.00064 -0.00014 0.00004
Cl23 0.00197 -0.00098 0.00127
Cl24 -0.00010 -0.00186 0.00137
Cl25 -0.00319 -0.00150 -0.00199
Cl26 0.00112 0.00037 0.00227
Cl27 0.00023 0.00046 -0.00100
Cl28 0.00076 -0.00024 0.00053
K1 0.00044 0.00054 0.00086
K2 0.00025 -0.00008 0.00032
Ca1 0.00466 -0.00575 -0.00046
Ca2 -0.00060 0.00055 0.00257
Ca3 0.00167 -0.00792 -0.00520
Ca4 -0.00065 -0.00140 -0.00169
Ca5 0.00056 0.00201 0.00033
Ca6 -0.00042 0.00199 -0.00133
Ca7 -0.00036 -0.00095 0.00091
Ca8 0.00184 -0.00066 -0.00182
Ca9 0.00079 0.00135 0.00155
Ca10 -0.00030 -0.00602 0.00394
Ag1 0.00117 -0.00885 -0.00019
Ag2 0.00014 -0.00008 0.00119
Ag3 -0.00019 0.00165 -0.00110
Hg1 0.00077 -0.00063 0.00128

Cl6 moved by -0.00134 -0.00457 0.01422; energy -91324.119656
Na1 0.00078 0.00076 0.00169
Na2 0.00008 0.00032 0.00104
Cl1 0.00075 0.00005 0.00031
Cl2 -0.00042 0.00001 -0.00181
Cl3 0.00012 0.00120 0.00049
Cl4 -0.00102 0.00406 0.00296
Cl5 -0.00028 0.00097 -0.00073
Cl6 0.00183 0.01048 -0.05740
Cl7 -0.00075 -0.00528 -0.00019
Cl8 -0.00061 -0.00197 0.01123
Cl9 0.00076 -0.00101 -0.00163
Cl10 -0.00193 -0.00129 0.00154
Cl11 -0.00222 -0.00232 0.00340
Cl12 -0.00053 0.00031 -0.00005
Cl13 -0.00117 -0.00009 0.00066
Cl14 -0.00256 -0.00024 -0.00036
Cl15 -0.00107 0.00033 0.00132
Cl16 -0.00008 -0.00055 -0.00020
Cl17 -0.00067 -0.00098 0.00017
Cl18 -0.00100 -0.00036 -0.00088
Cl19 -0.00070 -0.00117 0.00273
Cl20 -0.00066 0.00035 0.00040
Cl21 0.00020 0.00074 -0.00074
Cl22 0.00085 0.00077 0.00037
Cl23 0.00015 0.00080 0.00017
Cl24 0.00043 0.00141 0.00089
Cl25 0.00195 0.00158 0.00016
Cl26 0.00504 -0.00259 0.00578
Cl27 0.00019 0.00002 -0.00034
Cl28 0.00066 0.00092 0.00041
K1 0.00060 -0.00077 -0.00038
K2 0.00016 0.00057 -0.00026
Ca1 0.00665 -0.00139 0.00693
Ca2 -0.00048 -0.00106 0.00089
Ca3 -0.00131 -0.00034 0.00238
Ca4 -0.00063 0.00165 -0.00211
Ca5 0.00053 0.00021 0.00005
Ca6 -0.00053 -0.00032 -0.00034
Ca7 0.00135 0.00034 -0.00101
Ca8 0.00133 0.00009 -0.00089
Ca9 0.00053 0.00005 -0.00104
Ca10 -0.00689 -0.00648 0.02366
Ag1 -0.00038 0.00036 -0.00013
Ag2 0.00147 -0.00058 0.00105
Ag3 -0.00028 0.00162 0.00041
Hg1 -0.00024 -0.00118 -0.00054

Cl6 moved by 0.00134 0.00457 -0.01422; energy -91324.119629
Na1 0.00003 0.00030 -0.00005
Na2 0.00043 -0.00020 0.00341
Cl1 0.00079 0.00040 -0.00038
Cl2 -0.00059 -0.00049 -0.00306
Cl3 -0.00028 0.00010 -0.00090
Cl4 0.00162 -0.00386 -0.00324
Cl5 -0.00054 0.00010 -0.00167
Cl6 -0.00345 -0.01251 0.05971
Cl7 0.00055 0.00530 -0.00076
Cl8 0.00113 0.00127 -0.01189
Cl9 0.00003 -0.00098 0.00329
Cl10 0.00209 0.00039 0.00100
Cl11 0.00056 0.00169 -0.00009
Cl12 -0.00033 0.00051 -0.00022
Cl13 -0.00065 0.00021 -0.00062
Cl14 0.00176 -0.00065 0.00067
Cl15 0.00039 -0.00044 0.00028
Cl16 0.00034 -0.00013 -0.00299
Cl17 -0.00015 0.00005 -0.00163
Cl18 -0.00064 0.00031 -0.00082
Cl19 0.00048 0.00147 -0.00604
Cl20 -0.00041 0.00084 0.00129
Cl21 0.00017 -0.00008 0.00046
Cl22 0.00082 0.00054 -0.00028
Cl23 -0.00040 0.00142 0.00158
Cl24 -0.00001 -0.00079 0.00210
Cl25 -0.00203 -0.00135 0.00004
Cl26 -0.00484 0.00059 -0.00733
Cl27 0.00039 0.00032 -0.00136
Cl28 0.00049 0.00079 0.00071
K1 0.00047 0.00010 0.00078
K2 0.00046 0.00000 0.00139
Ca1 -0.00809 0.00085 -0.00891
Ca2 -0.00055 -0.00015 0.00258
Ca3 0.00055 0.00109 -0.00556
Ca4 0.00031 -0.00181 0.00270
Ca5 0.00045 -0.00006 -0.00045
Ca6 -0.00026 -0.00276 -0.00278
Ca7 -0.00172 0.00003 0.00282
Ca8 -0.00007 -0.00170 -0.00091
Ca9 0.00077 0.00106 0.00093
Ca10 0.00976 0.00735 -0.02599
Ag1 -0.00118 -0.00013 -0.00050
Ag2 0.00027 0.00063 0.00032
Ag3 0.00078 -0.00059 0.00026
Hg1 0.00030 0.00093 0.00216

Cl7 moved by 0.01500 0.00000 0.00000; energy -91324.119855
Na1 0.00381 0.00040 0.00177
Na2 0.00087 -0.00030 0.00326
Cl1 0.00075 0.00014 -0.00007
Cl2 -0.00010 -0.00020 -0.00268
Cl3 -0.00040 0.00074 -0.00014
Cl4 -0.00006 -0.00058 -0.00020
Cl5 -0.00013 0.00086 -0.00120
Cl6 -0.00090 0.00087 0.00014
Cl7 -0.03079 0.00414 -0.00527
Cl8 -0.00002 -0.00017 -0.00043
Cl9 0.00688 0.00253 -0.00406
Cl10 0.00029 -0.00014 0.00135
Cl11 -0.00050 -0.00018 0.00152
Cl12 -0.00087 0.00185 -0.00067
Cl13 -0.00104 -0.00010 0.00006
Cl14 0.00259 -0.00358 0.00001
Cl15 0.00000 -0.00018 0.00061
Cl16 0.00028 -0.00149 0.00368
Cl17 -0.00040 -0.00036 -0.00055
Cl18 0.00381 0.00138 -0.00278
Cl19 -0.00043 -0.00035 -0.00302
Cl20 0.00079 0.00384 0.00216
Cl21 0.00062 0.00065 -0.00016
Cl22 0.00080 0.00075 0.00031
Cl23 -0.00044 0.00081 0.00080
Cl24 -0.00024 -0.00059 0.00002
Cl25 0.00065 -0.00080 0.00444
Cl26 0.00186 0.00340 0.00115
Cl27 0.00071 0.00008 -0.00088
Cl28 0.00250 -0.00311 0.00040
K1 0.00078 0.00004 0.00017
K2 -0.00039 0.00054 0.00085
Ca1 -0.00234 -0.00190 -0.00142
Ca2 -0.00019 -0.00054 0.00200
Ca3 0.00180 -0.00038 0.00003
Ca4 0.00011 0.00002 0.00069
Ca5 -0.00138 -0.00142 0.00016
Ca6 0.00285 -0.00593 -0.00266
Ca7 -0.00087 -0.00027 0.00006
Ca8 0.00066 -0.00162 -0.00157
Ca9 -0.00009 0.00018 -0.00102
Ca10 0.00347 0.00180 0.00042
Ag1 -0.00071 0.00037 -0.00018
Ag2 0.00094 0.00036 0.00081
Ag3 0.00461 -0.00066 0.00182
Hg1 -0.00011 -0.00090 0.00031

Cl7 moved by -0.01500 0.00000 0.00000; energy -91324.119858
Na1 -0.00239 0.00062 0.00010
Na2 -0.00036 0.00044 0.00119
Cl1 0.00079 0.00032 0.00001
Cl2 -0.00092 -0.00028 -0.00220
Cl3 0.00024 0.00056 -0.00026
Cl4 0.00066 0.00088 -0.00007
Cl5 -0.00069 0.00021 -0.00120
Cl6 0.00020 -0.00225 0.00061
Cl7 0.03059 -0.00421 0.00429
Cl8 0.00057 -0.00053 -0.00063
Cl9 -0.00631 -0.00455 0.00586
Cl10 -0.00010 -0.00077 0.00120
Cl11 -0.00115 -0.00044 0.00180
Cl12 0.00000 -0.00104 0.00041
Cl13 -0.00078 0.00021 -0.00002
Cl14 -0.00343 0.00265 0.00026
Cl15 -0.00068 0.00007 0.00100
Cl16 0.00001 0.00082 -0.00696
Cl17 -0.00041 -0.00056 -0.00091
Cl18 -0.00529 -0.00141 0.00103
Cl19 0.00020 0.00064 -0.00021
Cl20 -0.00185 -0.00260 -0.00045
Cl21 -0.00027 -0.00002 -0.00015
Cl22 0.00087 0.00056 -0.00022
Cl23 0.00020 0.00138 0.00094
Cl24 0.00067 0.00121 0.00297
Cl25 -0.00074 0.00103 -0.00420
Cl26 -0.00156 -0.00552 -0.00259
Cl27 -0.00014 0.00025 -0.00082
Cl28 -0.00137 0.00490 0.00072
K1 0.00028 -0.00071 0.00022
K2 0.00102 0.00002 0.00028
Ca1 0.00084 0.00141 -0.00062
Ca2 -0.00083 -0.00067 0.00148
Ca3 -0.00259 0.00098 -0.00328
Ca4 -0.00045 -0.00020 -0.00014
Ca5 0.00237 0.00158 -0.00055
Ca6 -0.00358 0.00270 -0.00049
Ca7 0.00049 0.00065 0.00175
Ca8 0.00062 0.00001 -0.00023
Ca9 0.00139 0.00094 0.00090
Ca10 -0.00147 -0.00127 -0.00080
Ag1 -0.00086 -0.00017 -0.00042
Ag2 0.00081 -0.00031 0.00057
Ag3 -0.00475 0.00180 -0.00140
Hg1 0.00016 0.00065 0.00131

Cl7 moved by -0.00252 0.01479 0.00000; energy -91324.119433
Na1 -0.00022 0.00388 0.00122
Na2 -0.00002 0.00161 0.00293
Cl1 0.00044 0.00071 0.00054
Cl2 -0.00039 0.00046 -0.00186
Cl3 0.00017 0.00028 -0.00044
Cl4 0.00025 0.00526 0.00010
Cl5 -0.00022 0.00107 -0.00192
Cl6 0.00259 0.00509 -0.00281
Cl7 0.00924 -0.08693 -0.02148
Cl8 0.00055 -0.00060 -0.00083
Cl9 0.00002 -0.00326 0.00146
Cl10 0.00040 0.00013 0.00078
Cl11 -0.00057 0.00040 0.00216
Cl12 0.00155 0.00508 -0.00311
Cl13 -0.00131 0.00057 0.00050
Cl14 -0.00517 0.00293 -0.00017
Cl15 -0.00047 -0.00028 0.00070
Cl16 -0.00027 -0.00081 -0.00442
Cl17 -0.00026 -0.00038 -0.00036
Cl18 -0.00082 -0.00187 -0.00118
Cl19 -0.00072 0.00012 0.00255
Cl20 0.00251 0.00267 0.00224
Cl21 0.00048 0.00207 0.00008
Cl22 0.00103 0.00053 0.00058
Cl23 0.00030 0.00597 0.00163
Cl24 -0.00073 0.00028 0.00674
Cl25 -0.00125 -0.00052 -0.00339
Cl26 0.00337 0.00010 0.00078
Cl27 0.00010 -0.00003 -0.00093
Cl28 -0.00339 0.00443 -0.00037
K1 0.00093 -0.00110 0.00072
K2 0.00077 0.00059 -0.00011
Ca1 -0.00125 -0.00088 0.00020
Ca2 -0.00080 -0.00140 -0.00015
Ca3 -0.00159 0.00395 0.00056
Ca4 -0.00041 -0.00102 -0.00146
Ca5 -0.00024 -0.00046 0.00119
Ca6 -0.00350 0.03035 0.00784
Ca7 -0.00013 0.00075 0.00162
Ca8 0.00012 -0.00238 -0.00244
Ca9 0.00080 0.00135 0.00078
Ca10 -0.00141 0.02481 0.00869
Ag1 -0.00031 -0.00221 -0.00020
Ag2 0.00122 -0.00232 0.00088
Ag3 -0.00115 0.00229 0.00027
Hg1 -0.00026 -0.00132 -0.00007

Cl7 moved by 0.00252 -0.01479 0.00000; energy -91324.119435
Na1 0.00108 -0.00281 0.00043
Na2 0.00054 -0.00146 0.00150
Cl1 0.00109 -0.00026 -0.00060
Cl2 -0.00062 -0.00093 -0.00303
Cl3 -0.00033 0.00101 0.00003
Cl4 0.00034 -0.00505 -0.00039
Cl5 -0.00060 -0.00001 -0.00049
Cl6 -0.00337 -0.00659 0.00364
Cl7 -0.00930 0.08655 0.02058
Cl8 -0.00001 -0.00009 -0.00022
Cl9 0.00077 0.00136 0.00015
Cl10 -0.00021 -0.00102 0.00177
Cl11 -0.00109 -0.00102 0.00118
Cl12 -0.00237 -0.00419 0.00278
Cl13 -0.00052 -0.00046 -0.00046
Cl14 0.00439 -0.00384 0.00045
Cl15 -0.00021 0.00017 0.00090
Cl16 0.00054 0.00010 0.00127
Cl17 -0.00056 -0.00053 -0.00109
Cl18 -0.00086 0.00180 -0.00051
Cl19 0.00050 0.00019 -0.00581
Cl20 -0.00354 -0.00150 -0.00054
Cl21 -0.00014 -0.00144 -0.00039
Cl22 0.00064 0.00077 -0.00049
Cl23 -0.00052 -0.00368 0.00013
Cl24 0.00114 0.00030 -0.00371
Cl25 0.00117 0.00078 0.00358
Cl26 -0.00308 -0.00209 -0.00219
Cl27 0.00047 0.00037 -0.00076
Cl28 0.00448 -0.00270 0.00147
K1 0.00014 0.00044 -0.00031
K2 -0.00015 -0.00004 0.00124
Ca1 -0.00024 0.00033 -0.00226
Ca2 -0.00022 0.00020 0.00363
Ca3 0.00081 -0.00338 -0.00377
Ca4 0.00008 0.00083 0.00201
Ca5 0.00121 0.00066 -0.00157
Ca6 0.00252 -0.03088 -0.01011
Ca7 -0.00026 -0.00039 0.00016
Ca8 0.00114 0.00077 0.00061
Ca9 0.00050 -0.00022 -0.00087
Ca10 0.00348 -0.02661 -0.01008
Ag1 -0.00124 0.00242 -0.00041
Ag2 0.00051 0.00236 0.00051
Ag3 0.00158 -0.00128 0.00040
Hg1 0.00032 0.00106 0.00170

Cl7 moved by -0.00134 -0.00457 0.01422; energy -91324.119955
Na1 0.00134 -0.00003 0.00286
Na2 0.00107 0.00078 0.00013
Cl1 0.00064 0.00050 0.00027
Cl2 -0.00047 -0.00026 -0.00205
Cl3 -0.00022 0.00059 0.00068
Cl4 0.00034 0.00033 -0.00032
Cl5 -0.00037 0.00046 -0.00063
Cl6 -0.00187 -0.00560 0.00073
Cl7 -0.00317 0.00521 -0.01675
Cl8 0.00008 -0.00090 0.00027
Cl9 -0.00260 -0.00117 0.00015
Cl10 0.00009 -0.00064 0.00158
Cl11 -0.00088 -0.00037 0.00191
Cl12 -0.00143 -0.00327 0.00036
Cl13 -0.00120 0.00031 0.00043
Cl14 -0.00031 -0.00085 -0.00065
Cl15 -0.00040 -0.00035 0.00142
Cl16 0.00153 -0.00134 0.00332
Cl17 -0.00034 -0.00032 -0.00037
Cl18 -0.00350 -0.00038 -0.00082
Cl19 -0.00047 0.00178 0.00084
Cl20 -0.00009 0.00142 0.00029
Cl21 0.00001 -0.00007 -0.00056
Cl22 0.00097 0.00098 0.00032
Cl23 -0.00014 0.00107 0.00063
Cl24 -0.00057 0.00330 0.00515
Cl25 0.00351 -0.00141 0.00684
Cl26 0.00088 0.00054 -0.00091
Cl27 0.00044 -0.00031 -0.00019
Cl28 0.00104 -0.00047 -0.00012
K1 0.00040 0.00019 -0.00022
K2 0.00047 0.00002 0.00037
Ca1 -0.00009 0.00031 0.00014
Ca2 -0.00072 -0.00118 0.00022
Ca3 0.00249 0.00235 -0.00707
Ca4 -0.00030 -0.00032 -0.00104
Ca5 0.00089 0.00076 0.00061
Ca6 -0.00025 -0.00339 0.00059
Ca7 -0.00062 0.00014 -0.00090
Ca8 0.00067 -0.00101 -0.00111
Ca9 0.00002 0.00014 -0.00225
Ca10 0.00087 0.00123 0.00275
Ag1 -0.00084 0.00092 0.00022
Ag2 0.00088 0.00059 0.00107
Ag3 0.00211 0.00005 0.00147
Hg1 0.00005 -0.00037 0.00047

Cl7 moved by 0.00134 0.00457 -0.01422; energy -91324.119969
Na1 -0.00051 0.00109 -0.00122
Na2 -0.00057 -0.00065 0.00433
Cl1 0.00090 -0.00005 -0.00033
Cl2 -0.00055 -0.00022 -0.00283
Cl3 0.00006 0.00071 -0.00108
Cl4 0.00025 -0.00004 0.00004
Cl5 -0.00045 0.00061 -0.00176
Cl6 0.00112 0.00411 0.00004
Cl7 0.00292 -0.00521 0.01567
Cl8 0.00046 0.00020 -0.00132
Cl9 0.00329 -0.00077 0.00148
Cl10 0.00010 -0.00026 0.00096
Cl11 -0.00078 -0.00025 0.00142
Cl12 0.00059 0.00417 -0.00064
Cl13 -0.00063 -0.00020 -0.00039
Cl14 -0.00057 -0.00002 0.00093
Cl15 -0.00028 0.00024 0.00019
Cl16 -0.00131 0.00067 -0.00660
Cl17 -0.00048 -0.00060 -0.00109
Cl18 0.00189 0.00032 -0.00088
Cl19 0.00025 -0.00153 -0.00412
Cl20 -0.00099 -0.00024 0.00139
Cl21 0.00033 0.00070 0.00025
Cl22 0.00070 0.00034 -0.00022
Cl23 -0.00010 0.00113 0.00111
Cl24 0.00097 -0.00262 -0.00210
Cl25 -0.00347 0.00160 -0.00645
Cl26 -0.00055 -0.00257 -0.00049
Cl27 0.00014 0.00064 -0.00150
Cl28 0.00011 0.00217 0.00124
K1 0.00067 -0.00086 0.00062
K2 0.00015 0.00055 0.00075
Ca1 -0.00139 -0.00082 -0.00218
Ca2 -0.00031 -0.00004 0.00324
Ca3 -0.00322 -0.00173 0.00375
Ca4 -0.00003 0.00014 0.00160
Ca5 0.00008 -0.00059 -0.00101
Ca6 -0.00053 0.00010 -0.00375
Ca7 0.00024 0.00024 0.00271
Ca8 0.00060 -0.00060 -0.00069
Ca9 0.00128 0.00096 0.00212
Ca10 0.00111 -0.00068 -0.00310
Ag1 -0.00072 -0.00071 -0.00081
Ag2 0.00087 -0.00054 0.00031
Ag3 -0.00162 0.00097 -0.00074
Hg1 0.00000 0.00010 0.00114

Cl8 moved by 0.01500 0.00000 0.00000; energy -91324.119686
Na1 0.00017 0.00046 0.00104
Na2 0.00073 -0.00073 0.00050
Cl1 0.00222 -0.00090 -0.00013
Cl2 -0.00023 -0.00018 -0.00220
Cl3 -0.00004 0.00380 0.00055
Cl4 0.00021 -0.00006 -0.00021
Cl5 -0.00020 0.00055 -0.00125
Cl6 -0.00170 -0.00066 -0.00062
Cl7 -0.00040 0.00020 -0.00062
Cl8 -0.05338 0.00109 0.00966
Cl9 0.00018 -0.00112 0.00107
Cl10 0.00305 0.00114 0.00430
Cl11 -0.00173 -0.00027 0.00143
Cl12 -0.00049 0.00039 -0.00009
Cl13 -0.00117 -0.00095 0.00038
Cl14 -0.00010 -0.00054 0.00034
Cl15 0.00300 -0.00460 0.00060
Cl16 0.00042 -0.00106 -0.00576
Cl17 0.00140 0.00391 -0.00199
Cl18 -0.00047 0.00001 -0.00076
Cl19 -0.00043 -0.00115 0.00085
Cl20 -0.00050 0.00069 0.00083
Cl21 0.00011 0.00045 -0.00003
Cl22 0.00127 0.00082 0.00005
Cl23 0.00013 0.00123 0.00089
Cl24 0.00011 0.00034 0.00135
Cl25 0.00152 0.00156 -0.00066
Cl26 -0.00010 -0.00082 -0.00081
Cl27 0.00897 0.00007 -0.00100
Cl28 0.00058 0.00060 0.00036
K1 0.00087 0.00012 0.00038
K2 -0.00053 0.00027 0.00051
Ca1 -0.00003 0.00008 -0.00236
Ca2 -0.00059 -0.00052 0.00171
Ca3 0.00385 -0.00195 -0.00066
Ca4 0.00346 0.00148 -0.00011
Ca5 0.00033 0.00004 -0.00012
Ca6 -0.00027 -0.00156 -0.00135
Ca7 0.03029 -0.00068 -0.00632
Ca8 -0.00012 -0.00232 -0.00122
Ca9 -0.00186 0.00016 -0.00037
Ca10 0.00121 0.00026 -0.00059
Ag1 -0.00067 0.00044 -0.00002
Ag2 0.00079 0.00005 0.00063
Ag3 0.00003 0.00035 0.00086
Hg1 0.00008 -0.00050 0.00105

Cl8 moved by -0.01500 0.00000 0.00000; energy -91324.119665
Na1 0.00065 0.00060 0.00061
Na2 -0.00019 0.00088 0.00398
Cl1 -0.00068 0.00133 0.00007
Cl2 -0.00078 -0.00030 -0.00267
Cl3 -0.00015 -0.00251 -0.00096
Cl4 0.00038 0.00034 -0.00007
Cl5 -0.00062 0.00052 -0.00114
Cl6 0.00097 -0.00074 0.00144
Cl7 0.00019 -0.00027 -0.00032
Cl8 0.05641 -0.00206 -0.01162
Cl9 0.00057 -0.00082 0.00058
Cl10 -0.00293 -0.00207 -0.00182
Cl11 0.00008 -0.00034 0.00191
Cl12 -0.00037 0.00044 -0.00018
Cl13 -0.00065 0.00109 -0.00034
Cl14 -0.00077 -0.00033 -0.00006
Cl15 -0.00370 0.00456 0.00100
Cl16 -0.00012 0.00038 0.00258
Cl17 -0.00223 -0.00489 0.00055
Cl18 -0.00117 -0.00006 -0.00094
Cl19 0.00019 0.00144 -0.00411
Cl20 -0.00057 0.00050 0.00086
Cl21 0.00023 0.00018 -0.00027
Cl22 0.00040 0.00049 0.00005
Cl23 -0.00037 0.00098 0.00086
Cl24 0.00031 0.00027 0.00165
Cl25 -0.00158 -0.00129 0.00086
Cl26 0.00042 -0.00122 -0.00059
Cl27 -0.00835 0.00031 -0.00064
Cl28 0.00057 0.00111 0.00075
K1 0.00020 -0.00079 0.00002
K2 0.00115 0.00031 0.00061
Ca1 -0.00147 -0.00059 0.00031
Ca2 -0.00043 -0.00068 0.00175
Ca3 -0.00459 0.00253 -0.00258
Ca4 -0.00380 -0.00155 0.00065
Ca5 0.00065 0.00012 -0.00027
Ca6 -0.00052 -0.00151 -0.00177
Ca7 -0.03317 0.00120 0.00892
Ca8 0.00137 0.00073 -0.00058
Ca9 0.00317 0.00092 0.00026
Ca10 0.00079 0.00012 0.00014
Ag1 -0.00088 -0.00024 -0.00059
Ag2 0.00095 0.00000 0.00075
Ag3 0.00046 0.00068 -0.00017
Hg1 -0.00003 0.00024 0.00056

Cl8 moved by -0.00252 0.01479 0.00000; energy -91324.119610
Na1 0.00049 0.00030 0.00153
Na2 -0.00003 0.00263 0.00200
Cl1 -0.00171 0.00235 0.00042
Cl2 -0.00048 0.00047 -0.00238
Cl3 0.00292 0.01028 0.00283
Cl4 0.00038 0.00033 -0.00055
Cl5 -0.00025 0.00123 -0.00036
Cl6 0.00012 -0.00279 -0.00174
Cl7 0.00012 -0.00030 -0.00108
Cl8 0.01098 -0.06202 0.00978
Cl9 -0.00058 -0.00099 -0.00087
Cl10 -0.00001 -0.00230 0.00135
Cl11 0.00065 0.00180 0.00489
Cl12 -0.00037 0.00068 0.00028
Cl13 -0.00127 0.00505 -0.00144
Cl14 -0.00076 -0.00065 -0.00044
Cl15 -0.00736 0.00467 0.00214
Cl16 -0.00081 -0.00148 0.00098
Cl17 0.00454 0.00163 -0.00230
Cl18 -0.00115 -0.00016 -0.00108
Cl19 -0.00100 0.00162 -0.00764
Cl20 -0.00029 0.00121 0.00111
Cl21 0.00032 0.00021 0.00003
Cl22 0.00091 0.00257 -0.00015
Cl23 -0.00020 0.00136 0.00127
Cl24 0.00057 0.00329 0.00133
Cl25 0.00205 0.00073 -0.00077
Cl26 0.00032 -0.00136 -0.00138
Cl27 -0.00101 -0.00116 -0.00027
Cl28 0.00045 0.00144 0.00083
K1 0.00086 -0.00128 -0.00070
K2 0.00079 0.00069 0.00133
Ca1 -0.00028 0.00089 -0.00017
Ca2 0.00033 -0.00509 0.00141
Ca3 -0.00240 0.00889 -0.00543
Ca4 -0.00131 0.02165 -0.00388
Ca5 0.00038 -0.00019 -0.00071
Ca6 -0.00059 -0.00242 -0.00122
Ca7 -0.00660 0.00803 0.00113
Ca8 -0.00029 -0.00147 -0.00248
Ca9 0.00084 -0.00008 -0.00120
Ca10 0.00032 -0.00001 0.00238
Ag1 -0.00043 0.00056 -0.00134
Ag2 0.00090 -0.00009 0.00059
Ag3 0.00038 0.00052 0.00050
Hg1 -0.00044 -0.00125 0.00150

Cl8 moved by 0.00252 -0.01479 0.00000; energy -91324.119616
Na1 0.00033 0.00076 0.00011
Na2 0.00057 -0.00248 0.00252
Cl1 0.00329 -0.00191 -0.00049
Cl2 -0.00053 -0.00094 -0.00249
Cl3 -0.00299 -0.00876 -0.00314
Cl4 0.00021 -0.00005 0.00028
Cl5 -0.00056 -0.00017 -0.00203
Cl6 -0.00084 0.00139 0.00258
Cl7 -0.00033 0.00023 0.00012
Cl8 -0.01055 0.06253 -0.01086
Cl9 0.00131 -0.00096 0.00250
Cl10 0.00023 0.00142 0.00123
Cl11 -0.00233 -0.00245 -0.00161
Cl12 -0.00050 0.00013 -0.00056
Cl13 -0.00056 -0.00501 0.00152
Cl14 -0.00010 -0.00023 0.00072
Cl15 0.00653 -0.00470 -0.00052
Cl16 0.00110 0.00076 -0.00424
Cl17 -0.00540 -0.00254 0.00086
Cl18 -0.00049 0.00011 -0.00064
Cl19 0.00078 -0.00132 0.00446
Cl20 -0.00078 -0.00002 0.00057
Cl21 0.00002 0.00043 -0.00033
Cl22 0.00076 -0.00127 0.00025
Cl23 -0.00004 0.00086 0.00047
Cl24 -0.00014 -0.00265 0.00167
Cl25 -0.00210 -0.00050 0.00100
Cl26 0.00000 -0.00067 -0.00002
Cl27 0.00159 0.00148 -0.00144
Cl28 0.00070 0.00026 0.00027
K1 0.00021 0.00062 0.00109
K2 -0.00017 -0.00014 -0.00020
Ca1 -0.00121 -0.00139 -0.00191
Ca2 -0.00138 0.00390 0.00205
Ca3 0.00162 -0.00740 0.00148
Ca4 0.00114 -0.02407 0.00488
Ca5 0.00059 0.00036 0.00032
Ca6 -0.00020 -0.00065 -0.00187
Ca7 0.00617 -0.00772 0.00067
Ca8 0.00156 -0.00017 0.00069
Ca9 0.00047 0.00124 0.00107
Ca10 0.00169 0.00039 -0.00284
Ag1 -0.00113 -0.00037 0.00075
Ag2 0.00084 0.00014 0.00079
Ag3 0.00011 0.00051 0.00022
Hg1 0.00051 0.00099 0.00010

Cl8 moved by -0.00134 -0.00457 0.01422; energy -91324.119737
Na1 0.00039 0.00084 -0.00002
Na2 -0.00064 -0.00164 0.00236
Cl1 0.00169 -0.00041 -0.00072
Cl2 -0.00054 -0.00059 -0.00238
Cl3 -0.00044 -0.00023 -0.00217
Cl4 0.00017 0.00025 0.00074
Cl5 -0.00052 0.00044 -0.00154
Cl6 -0.00101 -0.00029 0.01242
Cl7 -0.00004 -0.00025 0.00045
Cl8 0.01485 0.03012 -0.03759
Cl9 0.00141 -0.00141 0.00217
Cl10 0.00192 0.00089 0.00090
Cl11 -0.00082 0.00025 0.00027
Cl12 -0.00036 0.00061 0.00017
Cl13 -0.00072 -0.00215 0.00057
Cl14 -0.00012 -0.00046 0.00091
Cl15 0.00251 -0.00095 -0.00113
Cl16 -0.00330 0.00125 0.00404
Cl17 -0.00399 -0.00369 -0.00056
Cl18 -0.00088 0.00015 -0.00028
Cl19 0.00103 -0.00349 0.00477
Cl20 -0.00063 0.00040 0.00099
Cl21 0.00029 0.00073 0.00018
Cl22 0.00078 -0.00014 -0.00015
Cl23 -0.00016 0.00121 0.00089
Cl24 -0.00012 -0.00215 0.00139
Cl25 -0.00255 -0.00125 0.00050
Cl26 0.00029 -0.00141 0.00048
Cl27 0.00005 0.00147 -0.00112
Cl28 0.00065 0.00114 0.00101
K1 0.00044 -0.00067 0.00044
K2 -0.00002 0.00049 0.00002
Ca1 -0.00248 -0.00069 -0.00278
Ca2 -0.00081 0.00099 0.00256
Ca3 0.00015 -0.00483 0.00478
Ca4 -0.00035 -0.01100 0.00568
Ca5 0.00057 -0.00033 -0.00064
Ca6 -0.00035 -0.00127 -0.00253
Ca7 -0.01097 -0.00312 0.00842
Ca8 0.00074 -0.00098 0.00074
Ca9 0.00084 0.00056 0.00180
Ca10 0.00222 0.00132 -0.00441
Ag1 -0.00078 -0.00122 -0.00079
Ag2 0.00090 -0.00004 0.00036
Ag3 0.00054 0.00103 -0.00135
Hg1 0.00018 0.00049 0.00020

Cl8 moved by 0.00134 0.00457 -0.01422; energy -91324.119746
Na1 0.00043 0.00022 0.00167
Na2 0.00120 0.00182 0.00224
Cl1 -0.00016 0.00087 0.00065
Cl2 -0.00047 0.00011 -0.00250
Cl3 0.00027 0.00148 0.00177
Cl4 0.00042 0.00002 -0.00102
Cl5 -0.00030 0.00063 -0.00086
Cl6 0.00030 -0.00111 -0.01206
Cl7 -0.00017 0.00020 -0.00140
Cl8 -0.01420 -0.03117 0.03714
Cl9 -0.00068 -0.00053 -0.00054
Cl10 -0.00173 -0.00180 0.00166
Cl11 -0.00084 -0.00085 0.00307
Cl12 -0.00050 0.00021 -0.00044
Cl13 -0.00111 0.00228 -0.00053
Cl14 -0.00074 -0.00042 -0.00063
Cl15 -0.00317 0.00081 0.00275
Cl16 0.00349 -0.00191 -0.00715
Cl17 0.00315 0.00276 -0.00092
Cl18 -0.00076 -0.00020 -0.00144
Cl19 -0.00121 0.00368 -0.00791
Cl20 -0.00044 0.00080 0.00070
Cl21 0.00005 -0.00010 -0.00048
Cl22 0.00089 0.00145 0.00025
Cl23 -0.00008 0.00101 0.00086
Cl24 0.00055 0.00281 0.00161
Cl25 0.00252 0.00151 -0.00028
Cl26 0.00002 -0.00063 -0.00190
Cl27 0.00054 -0.00115 -0.00059
Cl28 0.00050 0.00057 0.00011
K1 0.00063 0.00000 -0.00004
K2 0.00064 0.00007 0.00112
Ca1 0.00102 0.00020 0.00072
Ca2 -0.00022 -0.00220 0.00090
Ca3 -0.00094 0.00620 -0.00850
Ca4 0.00008 0.01037 -0.00515
Ca5 0.00041 0.00049 0.00025
Ca6 -0.00044 -0.00181 -0.00057
Ca7 0.01040 0.00357 -0.00669
Ca8 0.00052 -0.00065 -0.00255
Ca9 0.00045 0.00056 -0.00194
Ca10 -0.00023 -0.00095 0.00398
Ag1 -0.00078 0.00144 0.00018
Ag2 0.00084 0.00009 0.00102
Ag3 -0.00004 0.00000 0.00205
Hg1 -0.00012 -0.00075 0.00142

Cl9 moved by 0.01500 0.00000 0.00000; energy -91324.119772
Na1 0.00954 -0.00030 0.00310
Na2 -0.00015 0.00013 0.00193
Cl1 0.00095 0.00043 0.00003
Cl2 -0.00058 -0.00006 -0.00196
Cl3 0.00041 0.00088 0.00063
Cl4 0.00076 0.00013 -0.00052
Cl5 -0.00048 0.00034 -0.00096
Cl6 0.00432 -0.00840 -0.00125
Cl7 0.00654 0.00073 -0.00276
Cl8 0.00007 -0.00135 0.00024
Cl9 -0.04226 0.00084 -0.00591
Cl10 -0.00014 0.00073 0.00040
Cl11 -0.00128 -0.00051 0.00178
Cl12 -0.00007 0.00045 -0.00017
Cl13 -0.00107 0.00011 0.00017
Cl14 0.00328 0.00263 0.00278
Cl15 -0.00208 0.00003 0.00021
Cl16 -0.00031 -0.00043 -0.00128
Cl17 -0.00059 -0.00039 -0.00081
Cl18 0.00081 -0.00144 0.00152
Cl19 0.00012 0.00012 -0.00148
Cl20 0.00046 -0.00028 0.00073
Cl21 -0.00009 0.00093 0.00002
Cl22 0.00112 0.00066 -0.00001
Cl23 0.00037 0.00125 0.00078
Cl24 0.00269 0.00391 0.00350
Cl25 0.00426 0.00037 -0.00107
Cl26 -0.00076 -0.00236 -0.00202
Cl27 0.00027 0.00006 -0.00067
Cl28 -0.00006 0.00145 0.00032
K1 0.00060 -0.00028 0.00009
K2 0.00045 0.00007 0.00000
Ca1 0.00442 -0.00025 0.00011
Ca2 -0.00093 -0.00113 0.00065
Ca3 0.00740 -0.00144 0.00337
Ca4 -0.00011 0.00017 0.00000
Ca5 0.00069 0.00122 -0.00051
Ca6 -0.00134 -0.00306 -0.00089
Ca7 0.00054 0.00036 0.00104
Ca8 0.00057 -0.00105 -0.00053
Ca9 0.00029 0.00072 0.00072
Ca10 -0.00117 0.00100 0.00118
Ag1 -0.00072 0.00112 0.00012
Ag2 0.00075 -0.00067 0.00052
Ag3 0.00231 0.00249 -0.00393
Hg1 0.00021 0.00006 0.00080

Cl9 moved by -0.01500 0.00000 0.00000; energy -91324.119760
Na1 -0.00970 0.00156 -0.00170
Na2 0.00065 0.00001 0.00252
Cl1 0.00059 0.00003 -0.00010
Cl2 -0.00042 -0.00042 -0.00292
Cl3 -0.00057 0.00043 -0.00102
Cl4 -0.00018 0.00015 0.00023
Cl5 -0.00033 0.00074 -0.00143
Cl6 -0.00498 0.00686 0.00200
Cl7 -0.00663 -0.00076 0.00172
Cl8 0.00046 0.00063 -0.00129
Cl9 0.04324 -0.00299 0.00729
Cl10 0.00034 -0.00162 0.00213
Cl11 -0.00038 -0.00011 0.00155
Cl12 -0.00078 0.00037 -0.00010
Cl13 -0.00076 0.00001 -0.00012
Cl14 -0.00418 -0.00357 -0.00254
Cl15 0.00141 -0.00015 0.00135
Cl16 0.00058 -0.00026 -0.00193
Cl17 -0.00022 -0.00053 -0.00065
Cl18 -0.00241 0.00139 -0.00325
Cl19 -0.00034 0.00016 -0.00177
Cl20 -0.00153 0.00149 0.00095
Cl21 0.00043 -0.00027 -0.00032
Cl22 0.00055 0.00066 0.00011
Cl23 -0.00061 0.00097 0.00097
Cl24 -0.00224 -0.00323 -0.00047
Cl25 -0.00435 -0.00014 0.00132
Cl26 0.00105 0.00037 0.00066
Cl27 0.00031 0.00027 -0.00103
Cl28 0.00121 0.00024 0.00080
K1 0.00047 -0.00039 0.00030
K2 0.00016 0.00050 0.00113
Ca1 -0.00589 -0.00010 -0.00211
Ca2 -0.00010 -0.00010 0.00280
Ca3 -0.00756 0.00193 -0.00605
Ca4 -0.00021 -0.00035 0.00056
Ca5 0.00028 -0.00106 0.00012
Ca6 0.00057 -0.00001 -0.00221
Ca7 -0.00092 0.00002 0.00076
Ca8 0.00070 -0.00057 -0.00128
Ca9 0.00099 0.00039 -0.00087
Ca10 0.00320 -0.00062 -0.00162
Ag1 -0.00084 -0.00090 -0.00071
Ag2 0.00099 0.00073 0.00086
Ag3 -0.00189 -0.00144 0.00459
Hg1 -0.00016 -0.00033 0.00080

Cl9 moved by -0.00252 0.01479 0.00000; energy -91324.119641
Na1 -0.00234 0.00282 -0.00008
Na2 0.00062 0.00018 0.00294
Cl1 0.00085 0.00065 -0.00006
Cl2 -0.00054 -0.00010 -0.00198
Cl3 -0.00014 0.00034 -0.00037
Cl4 0.00028 0.00088 0.00046
Cl5 -0.00037 0.00096 -0.00149
Cl6 -0.00810 0.00580 0.00167
Cl7 0.00225 -0.00188 -0.00052
Cl8 0.00016 -0.00021 -0.00115
Cl9 0.00949 -0.05725 -0.00550
Cl10 0.00108 0.00253 -0.00141
Cl11 -0.00084 0.00034 0.00160
Cl12 -0.00051 0.00108 -0.00030
Cl13 -0.00110 0.00029 0.00018
Cl14 0.00213 -0.00079 0.00167
Cl15 0.00012 -0.00172 0.00057
Cl16 -0.00025 -0.00090 -0.00126
Cl17 -0.00048 -0.00016 -0.00098
Cl18 -0.00427 0.00102 -0.00408
Cl19 -0.00029 -0.00020 -0.00153
Cl20 -0.00135 0.00216 0.00104
Cl21 -0.00009 0.00491 0.00144
Cl22 0.00092 0.00090 0.00032
Cl23 -0.00006 0.00221 0.00096
Cl24 0.00307 0.00229 0.00415
Cl25 -0.00104 -0.00067 0.00038
Cl26 -0.00075 -0.00163 0.00282
Cl27 0.00056 -0.00001 -0.00132
Cl28 0.00082 0.00512 0.00009
K1 0.00048 -0.00063 0.00047
K2 0.00018 0.00089 0.00062
Ca1 0.00043 0.03303 0.00606
Ca2 -0.00063 -0.00111 0.00048
Ca3 -0.00359 0.00643 -0.00400
Ca4 0.00001 -0.00070 0.00048
Ca5 0.00135 -0.00300 0.00035
Ca6 -0.00143 -0.00305 -0.00128
Ca7 -0.00023 0.00096 0.00291
Ca8 0.00048 -0.00339 -0.00110
Ca9 0.00078 0.00103 -0.00036
Ca10 0.00149 0.00202 -0.00188
Ag1 -0.00056 -0.00197 -0.00080
Ag2 0.00060 -0.00061 0.00039
Ag3 0.00076 0.00182 -0.00086
Hg1 0.00008 -0.00069 0.00031

Cl9 moved by 0.00252 -0.01479 0.00000; energy -91324.119659
Na1 0.00310 -0.00178 0.00171
Na2 -0.00011 -0.00004 0.00151
Cl1 0.00068 -0.00020 0.00000
Cl2 -0.00047 -0.00037 -0.00290
Cl3 -0.00003 0.00095 -0.00004
Cl4 0.00031 -0.00060 -0.00075
Cl5 -0.00044 0.00011 -0.00091
Cl6 0.00755 -0.00733 -0.00092
Cl7 -0.00251 0.00180 -0.00041
Cl8 0.00038 -0.00047 0.00009
Cl9 -0.00865 0.05784 0.00806
Cl10 -0.00091 -0.00347 0.00399
Cl11 -0.00081 -0.00096 0.00174
Cl12 -0.00035 -0.00026 0.00002
Cl13 -0.00073 -0.00017 -0.00014
Cl14 -0.00300 -0.00006 -0.00139
Cl15 -0.00078 0.00161 0.00097
Cl16 0.00052 0.00021 -0.00194
Cl17 -0.00033 -0.00075 -0.00047
Cl18 0.00263 -0.00109 0.00236
Cl19 0.00007 0.00049 -0.00171
Cl20 0.00026 -0.00096 0.00065
Cl21 0.00044 -0.00434 -0.00177
Cl22 0.00075 0.00040 -0.00023
Cl23 -0.00018 0.00000 0.00078
Cl24 -0.00261 -0.00166 -0.00112
Cl25 0.00096 0.00091 -0.00016
Cl26 0.00107 -0.00036 -0.00424
Cl27 0.00002 0.00035 -0.00038
Cl28 0.00034 -0.00338 0.00101
K1 0.00059 -0.00004 -0.00007
K2 0.00045 -0.00033 0.00050
Ca1 -0.00220 -0.03595 -0.00891
Ca2 -0.00039 -0.00009 0.00299
Ca3 0.00291 -0.00580 0.00079
Ca4 -0.00034 0.00051 0.00007
Ca5 -0.00037 0.00318 -0.00072
Ca6 0.00064 0.00000 -0.00183
Ca7 -0.00016 -0.00060 -0.00111
Ca8 0.00079 0.00179 -0.00072
Ca9 0.00051 0.00009 0.00025
Ca10 0.00052 -0.00167 0.00144
Ag1 -0.00101 0.00218 0.00021
Ag2 0.00115 0.00066 0.00100
Ag3 -0.00025 -0.00080 0.00146
Hg1 -0.00002 0.00043 0.00131

Cl9 moved by -0.00134 -0.00457 0.01422; energy -91324.119781
Na1 0.00277 -0.00055 0.00358
Na2 -0.00033 0.00034 0.00084
Cl1 0.00069 0.00020 0.00020
Cl2 0.00014 0.00005 -0.00183
Cl3 0.00029 0.00118 0.00088
Cl4 0.00002 0.00011 -0.00055
Cl5 -0.00051 0.00102 0.00009
Cl6 0.00211 -0.00306 -0.00265
Cl7 -0.00642 0.00025 -0.00130
Cl8 0.00056 -0.00183 0.00043
Cl9 -0.00300 0.00860 -0.04141
Cl10 -0.00061 -0.00386 0.00189
Cl11 -0.00071 -0.00057 0.00138
Cl12 -0.00010 -0.00011 -0.00002
Cl13 -0.00142 0.00033 0.00057
Cl14 0.00002 0.00082 -0.00027
Cl15 -0.00237 -0.00015 0.01257
Cl16 0.00105 -0.00016 -0.00222
Cl17 -0.00041 -0.00121 0.00006
Cl18 0.00524 -0.00280 0.00357
Cl19 -0.00004 0.00020 -0.00079
Cl20 -0.00031 0.00010 0.00002
Cl21 0.00026 -0.00059 -0.00071
Cl22 0.00089 0.00112 0.00034
Cl23 -0.00038 0.00085 0.00021
Cl24 0.00139 0.00254 0.00093
Cl25 0.00052 0.00042 -0.00036
Cl26 -0.00189 0.00656 0.00456
Cl27 -0.00030 -0.00037 0.00018
Cl28 0.00016 -0.00352 0.00054
K1 0.00049 -0.00065 -0.00107
K2 0.00006 0.00002 -0.00045
Ca1 0.00024 0.00030 0.00424
Ca2 -0.00067 -0.00146 0.00064
Ca3 0.00153 -0.00232 0.00421
Ca4 -0.00017 0.00068 -0.00047
Ca5 -0.00023 0.00238 -0.00003
Ca6 0.00015 -0.00057 0.00047
Ca7 0.00017 0.00250 -0.00157
Ca8 0.00062 0.00053 -0.00056
Ca9 0.00231 -0.00017 -0.00192
Ca10 0.00162 -0.00121 0.00096
Ag1 -0.00083 0.00116 0.00050
Ag2 0.00095 -0.00004 0.00092
Ag3 -0.00352 -0.00542 0.01405
Hg1 -0.00003 -0.00166 -0.00060

Cl9 moved by 0.00134 0.00457 -0.01422; energy -91324.119745
Na1 -0.00195 0.00161 -0.00192
Na2 0.00085 -0.00020 0.00362
Cl1 0.00085 0.00026 -0.00026
Cl2 -0.00117 -0.00053 -0.00305
Cl3 -0.00045 0.00012 -0.00128
Cl4 0.00058 0.00017 0.00029
Cl5 -0.00031 0.00005 -0.00248
Cl6 -0.00287 0.00171 0.00340
Cl7 0.00632 -0.00033 0.00037
Cl8 -0.00002 0.00113 -0.00148
Cl9 0.00298 -0.01123 0.04386
Cl10 0.00079 0.00292 0.00065
Cl11 -0.00095 -0.00005 0.00194
Cl12 -0.00076 0.00093 -0.00025
Cl13 -0.00040 -0.00021 -0.00053
Cl14 -0.00085 -0.00169 0.00057
Cl15 0.00166 0.00005 -0.01059
Cl16 -0.00082 -0.00055 -0.00089
Cl17 -0.00041 0.00029 -0.00152
Cl18 -0.00703 0.00281 -0.00538
Cl19 -0.00019 0.00009 -0.00245
Cl20 -0.00075 0.00109 0.00167
Cl21 0.00008 0.00126 0.00042
Cl22 0.00077 0.00019 -0.00025
Cl23 0.00014 0.00136 0.00153
Cl24 -0.00098 -0.00193 0.00205
Cl25 -0.00057 -0.00018 0.00057
Cl26 0.00224 -0.00875 -0.00606
Cl27 0.00088 0.00070 -0.00188
Cl28 0.00099 0.00531 0.00057
K1 0.00058 -0.00002 0.00147
K2 0.00057 0.00055 0.00158
Ca1 -0.00170 -0.00066 -0.00624
Ca2 -0.00035 0.00025 0.00283
Ca3 -0.00190 0.00289 -0.00722
Ca4 -0.00016 -0.00087 0.00103
Ca5 0.00121 -0.00223 -0.00038
Ca6 -0.00094 -0.00250 -0.00359
Ca7 -0.00057 -0.00211 0.00336
Ca8 0.00065 -0.00214 -0.00124
Ca9 -0.00100 0.00128 0.00182
Ca10 0.00038 0.00159 -0.00143
Ag1 -0.00072 -0.00097 -0.00110
Ag2 0.00079 0.00008 0.00045
Ag3 0.00442 0.00701 -0.01477
Hg1 0.00009 0.00142 0.00223

Cl10 moved by 0.01500 0.00000 0.00000; energy -91324.119926
Na1 0.00058 0.00070 0.00068
Na2 -0.00016 -0.00007 0.00199
Cl1 0.00229 0.00158 -0.00108
Cl2 -0.00061 -0.00017 -0.00266
Cl3 0.00012 0.00092 -0.00020
Cl4 0.00059 -0.00010 -0.00009
Cl5 -0.00050 0.00040 -0.00130
Cl6 0.00205 -0.00012 -0.00135
Cl7 0.00009 0.00031 -0.00035
Cl8 0.00330 0.00004 0.00184
Cl9 0.00013 0.00000 0.00038
Cl10 -0.02154 -0.00743 0.00513
Cl11 0.00074 -0.00283 0.00177
Cl12 -0.00048 0.00053 0.00006
Cl13 -0.00065 0.00007 0.00000
Cl14 -0.00041 -0.00085 0.00114
Cl15 -0.00092 0.00050 0.00113
Cl16 0.00031 -0.00022 -0.00103
Cl17 -0.00140 -0.00173 0.00073
Cl18 -0.00100 -0.00002 -0.00101
Cl19 0.00011 0.00006 -0.00161
Cl20 -0.00077 0.00085 0.00113
Cl21 -0.00029 -0.00055 -0.00107
Cl22 0.00075 0.00102 -0.00024
Cl23 0.00250 0.00417 0.00337
Cl24 0.00043 0.00060 0.00149
Cl25 0.00104 -0.00055 0.00005
Cl26 0.00055 -0.00084 -0.00158
Cl27 0.00101 -0.00071 -0.00266
Cl28 0.00079 0.00098 0.00064
K1 0.00049 -0.00043 0.00013
K2 0.00053 0.00023 0.00085
Ca1 0.00576 0.00503 -0.01459
Ca2 -0.00070 -0.00136 0.00197
Ca3 -0.00183 -0.00162 -0.00181
Ca4 -0.00147 0.00095 -0.00041
Ca5 0.00065 0.00035 -0.00019
Ca6 -0.00060 -0.00253 -0.00190
Ca7 0.00452 0.00324 0.00937
Ca8 0.00344 -0.00284 -0.00072
Ca9 0.00094 0.00114 0.00024
Ca10 0.00012 0.00007 0.00039
Ag1 -0.00192 0.00068 0.00007
Ag2 0.00104 0.00002 0.00001
Ag3 0.00033 0.00033 0.00042
Hg1 0.00009 0.00016 0.00099

Cl10 moved by -0.01500 0.00000 0.00000; energy -91324.119922
Na1 0.00024 0.00036 0.00097
Na2 0.00067 0.00021 0.00246
Cl1 -0.00077 -0.00116 0.00104
Cl2 -0.00040 -0.00031 -0.00222
Cl3 -0.00028 0.00039 -0.00019
Cl4 0.00000 0.00037 -0.00019
Cl5 -0.00032 0.00067 -0.00109
Cl6 -0.00272 -0.00126 0.00207
Cl7 -0.00030 -0.00038 -0.00060
Cl8 -0.00269 -0.00073 -0.00283
Cl9 0.00061 -0.00194 0.00127
Cl10 0.02198 0.00634 -0.00245
Cl11 -0.00238 0.00217 0.00156
Cl12 -0.00037 0.00029 -0.00033
Cl13 -0.00118 0.00004 0.00005
Cl14 -0.00045 -0.00002 -0.00088
Cl15 0.00024 -0.00062 0.00047
Cl16 -0.00004 -0.00048 -0.00218
Cl17 0.00056 0.00082 -0.00221
Cl18 -0.00064 -0.00004 -0.00070
Cl19 -0.00034 0.00023 -0.00164
Cl20 -0.00029 0.00035 0.00057
Cl21 0.00063 0.00119 0.00078
Cl22 0.00092 0.00030 0.00033
Cl23 -0.00277 -0.00203 -0.00167
Cl24 -0.00001 0.00002 0.00151
Cl25 -0.00112 0.00081 0.00018
Cl26 -0.00023 -0.00120 0.00019
Cl27 -0.00044 0.00105 0.00099
Cl28 0.00036 0.00072 0.00047
K1 0.00058 -0.00024 0.00027
K2 0.00009 0.00034 0.00028
Ca1 -0.00739 -0.00549 0.01242
Ca2 -0.00033 0.00016 0.00150
Ca3 0.00108 0.00223 -0.00147
Ca4 0.00116 -0.00113 0.00097
Ca5 0.00032 -0.00019 -0.00021
Ca6 -0.00019 -0.00054 -0.00121
Ca7 -0.00503 -0.00285 -0.00756
Ca8 -0.00220 0.00140 -0.00110
Ca9 0.00036 -0.00004 -0.00036
Ca10 0.00189 0.00030 -0.00083
Ag1 0.00037 -0.00047 -0.00066
Ag2 0.00070 0.00002 0.00138
Ag3 0.00016 0.00070 0.00028
Hg1 -0.00003 -0.00043 0.00063

Cl10 moved by -0.00252 0.01479 0.00000; energy -91324.119722
Na1 0.00097 -0.00072 0.00135
Na2 0.00037 -0.00001 0.00189
Cl1 0.00270 0.00088 -0.00148
Cl2 -0.00044 -0.00023 -0.00277
Cl3 0.00005 0.00134 0.00007
Cl4 0.00035 -0.00036 -0.00012
Cl5 -0.00048 0.00111 -0.00061
Cl6 0.00088 -0.00179 -0.00036
Cl7 0.00017 0.00054 -0.00046
Cl8 0.00133 -0.00201 0.00011
Cl9 0.00158 0.00208 -0.00151
Cl10 -0.00299 -0.04902 0.00790
Cl11 -0.00529 0.00187 0.00163
Cl12 -0.00036 0.00083 0.00038
Cl13 -0.00089 0.00077 -0.00031
Cl14 -0.00165 -0.00080 -0.00152
Cl15 0.00014 0.00282 0.00286
Cl16 0.00057 -0.00014 -0.00006
Cl17 -0.00220 0.00095 -0.00722
Cl18 -0.00110 0.00054 -0.00073
Cl19 -0.00023 -0.00023 -0.00230
Cl20 -0.00058 0.00236 0.00238
Cl21 -0.00048 0.00008 0.00250
Cl22 0.00086 0.00364 -0.00157
Cl23 0.00301 0.00307 0.00375
Cl24 0.00047 0.00157 0.00152
Cl25 -0.00148 0.00142 0.00039
Cl26 0.00073 -0.00109 -0.00246
Cl27 -0.00107 0.00018 0.00096
Cl28 0.00065 0.00176 0.00102
K1 0.00044 -0.00082 -0.00033
K2 0.00013 0.00083 0.00123
Ca1 0.00187 0.00563 -0.00673
Ca2 -0.00107 -0.00224 0.00206
Ca3 -0.00239 -0.00119 -0.00192
Ca4 0.00058 0.00149 0.00197
Ca5 0.00074 -0.00091 -0.00129
Ca6 -0.00099 -0.00343 -0.00221
Ca7 0.00087 0.00594 0.00417
Ca8 0.00071 0.02344 -0.00252
Ca9 0.00191 -0.00213 -0.00143
Ca10 0.00128 0.00061 0.00064
Ag1 -0.00063 0.00103 -0.00131
Ag2 0.00066 0.00073 0.00002
Ag3 0.00022 -0.00002 0.00095
Hg1 0.00007 -0.00039 0.00154

Cl10 moved by 0.00252 -0.01479 0.00000; energy -91324.119724
Na1 -0.00016 0.00179 0.00030
Na2 0.00014 0.00015 0.00257
Cl1 -0.00118 -0.00043 0.00143
Cl2 -0.00057 -0.00024 -0.00211
Cl3 -0.00021 -0.00005 -0.00046
Cl4 0.00024 0.00064 -0.00016
Cl5 -0.00034 -0.00005 -0.00178
Cl6 -0.00163 0.00039 0.00114
Cl7 -0.00038 -0.00061 -0.00049
Cl8 -0.00082 0.00130 -0.00118
Cl9 -0.00082 -0.00399 0.00312
Cl10 0.00329 0.05052 -0.00562
Cl11 0.00372 -0.00253 0.00170
Cl12 -0.00050 0.00000 -0.00065
Cl13 -0.00094 -0.00065 0.00035
Cl14 0.00080 -0.00008 0.00180
Cl15 -0.00080 -0.00289 -0.00121
Cl16 -0.00031 -0.00056 -0.00316
Cl17 0.00140 -0.00187 0.00585
Cl18 -0.00054 -0.00060 -0.00098
Cl19 0.00000 0.00052 -0.00094
Cl20 -0.00048 -0.00118 -0.00072
Cl21 0.00083 0.00056 -0.00283
Cl22 0.00080 -0.00237 0.00170
Cl23 -0.00329 -0.00087 -0.00204
Cl24 -0.00006 -0.00096 0.00148
Cl25 0.00138 -0.00117 -0.00016
Cl26 -0.00042 -0.00095 0.00108
Cl27 0.00165 0.00014 -0.00266
Cl28 0.00050 -0.00005 0.00009
K1 0.00063 0.00015 0.00073
K2 0.00050 -0.00026 -0.00010
Ca1 -0.00333 -0.00622 0.00463
Ca2 0.00005 0.00104 0.00139
Ca3 0.00162 0.00183 -0.00136
Ca4 -0.00090 -0.00170 -0.00143
Ca5 0.00023 0.00107 0.00091
Ca6 0.00021 0.00037 -0.00088
Ca7 -0.00124 -0.00561 -0.00232
Ca8 0.00040 -0.02726 0.00093
Ca9 -0.00061 0.00327 0.00130
Ca10 0.00072 -0.00024 -0.00110
Ag1 -0.00093 -0.00084 0.00072
Ag2 0.00108 -0.00069 0.00136
Ag3 0.00027 0.00106 -0.00024
Hg1 -0.00001 0.00012 0.00007

Cl10 moved by -0.00134 -0.00457 0.01422; energy -91324.119472
Na1 -0.00018 0.00170 0.00085
Na2 0.00039 -0.00008 0.00136
Cl1 -0.00103 -0.00154 0.00086
Cl2 -0.00067 -0.00029 -0.00125
Cl3 -0.00017 0.00087 -0.00038
Cl4 0.00033 0.00058 0.00070
Cl5 -0.00046 0.00079 -0.00035
Cl6 -0.00360 -0.00108 0.00069
Cl7 -0.00015 -0.00071 -0.00032
Cl8 0.00240 0.00066 -0.00100
Cl9 -0.00078 -0.00476 0.00127
Cl10 0.00700 0.02247 -0.07966
Cl11 0.00050 -0.00047 -0.00022
Cl12 -0.00022 0.00073 0.00027
Cl13 -0.00099 -0.00050 0.00041
Cl14 0.00270 -0.00134 0.00324
Cl15 0.00008 0.00153 -0.00014
Cl16 0.00128 0.00030 0.00231
Cl17 0.00336 -0.00780 0.00861
Cl18 -0.00066 -0.00022 -0.00005
Cl19 -0.00005 -0.00020 0.00006
Cl20 -0.00044 0.00012 -0.00017
Cl21 -0.00087 0.00478 0.00382
Cl22 0.00078 -0.00038 0.00052
Cl23 0.00047 0.00270 0.00012
Cl24 0.00007 -0.00006 0.00080
Cl25 0.00018 -0.00029 -0.00109
Cl26 -0.00156 -0.00226 0.00387
Cl27 -0.00247 0.00228 0.00179
Cl28 0.00042 0.00097 0.00073
K1 0.00047 -0.00071 -0.00035
K2 0.00070 0.00082 -0.00141
Ca1 -0.01205 -0.01108 0.03103
Ca2 -0.00038 0.00039 0.00139
Ca3 0.00040 0.00085 0.00139
Ca4 -0.00148 0.00063 0.00036
Ca5 0.00045 -0.00157 -0.00095
Ca6 -0.00017 -0.00153 -0.00132
Ca7 0.00406 0.00308 0.02092
Ca8 0.00017 -0.00953 0.00561
Ca9 0.00102 -0.00055 0.00081
Ca10 0.00053 0.00080 -0.00234
Ag1 -0.00035 -0.00095 0.00021
Ag2 0.00019 -0.00095 -0.00032
Ag3 0.00055 0.00142 -0.00117
Hg1 0.00023 0.00038 -0.00146

Cl10 moved by 0.00134 0.00457 -0.01422; energy -91324.119424
Na1 0.00101 -0.00064 0.00078
Na2 0.00012 0.00021 0.00310
Cl1 0.00256 0.00197 -0.00092
Cl2 -0.00035 -0.00018 -0.00364
Cl3 0.00001 0.00043 -0.00002
Cl4 0.00026 -0.00031 -0.00098
Cl5 -0.00036 0.00028 -0.00205
Cl6 0.00291 -0.00032 0.00009
Cl7 -0.00006 0.00066 -0.00061
Cl8 -0.00188 -0.00136 -0.00008
Cl9 0.00153 0.00286 0.00039
Cl10 -0.00835 -0.02442 0.08344
Cl11 -0.00220 -0.00011 0.00354
Cl12 -0.00065 0.00009 -0.00053
Cl13 -0.00083 0.00062 -0.00037
Cl14 -0.00361 0.00048 -0.00301
Cl15 -0.00076 -0.00166 0.00172
Cl16 -0.00101 -0.00098 -0.00549
Cl17 -0.00407 0.00671 -0.00986
Cl18 -0.00098 0.00017 -0.00166
Cl19 -0.00018 0.00049 -0.00333
Cl20 -0.00063 0.00108 0.00188
Cl21 0.00123 -0.00421 -0.00416
Cl22 0.00089 0.00171 -0.00044
Cl23 -0.00068 -0.00046 0.00168
Cl24 0.00035 0.00068 0.00220
Cl25 -0.00024 0.00052 0.00132
Cl26 0.00191 0.00024 -0.00534
Cl27 0.00302 -0.00191 -0.00346
Cl28 0.00073 0.00074 0.00039
K1 0.00059 0.00004 0.00075
K2 -0.00006 -0.00026 0.00255
Ca1 0.01161 0.01152 -0.03567
Ca2 -0.00065 -0.00160 0.00209
Ca3 -0.00116 -0.00023 -0.00469
Ca4 0.00115 -0.00082 0.00024
Ca5 0.00052 0.00174 0.00055
Ca6 -0.00062 -0.00156 -0.00181
Ca7 -0.00403 -0.00217 -0.01785
Ca8 0.00109 0.00756 -0.00745
Ca9 0.00028 0.00167 -0.00091
Ca10 0.00146 -0.00043 0.00189
Ag1 -0.00121 0.00116 -0.00083
Ag2 0.00156 0.00101 0.00169
Ag3 -0.00006 -0.00040 0.00186
Hg1 -0.00017 -0.00061 0.00309

Cl11 moved by 0.01500 0.00000 0.00000; energy -91324.119638
Na1 0.00046 -0.00004 0.00063
Na2 0.00011 -0.00016 0.00213
Cl1 0.00589 -0.00033 -0.00040
Cl2 -0.00029 -0.00028 -0.00240
Cl3 0.00027 0.00083 -0.00013
Cl4 -0.00038 -0.00050 0.00161
Cl5 -0.00054 0.00060 -0.00133
Cl6 -0.00106 0.00261 -0.00008
Cl7 0.00021 0.00028 -0.00040
Cl8 -0.00064 0.00100 -0.00017
Cl9 -0.00008 -0.00106 0.00088
Cl10 0.00165 -0.00471 0.00146
Cl11 -0.05859 -0.01005 0.00788
Cl12 -0.00012 0.00028 -0.00004
Cl13 -0.00136 -0.00129 0.00150
Cl14 -0.00013 -0.00044 0.00030
Cl15 -0.00072 -0.00020 0.00080
Cl16 -0.00007 -0.00056 -0.00199
Cl17 0.00071 -0.00249 -0.00638
Cl18 -0.00105 0.00013 -0.00069
Cl19 0.00027 0.00053 0.00017
Cl20 0.00287 0.00373 0.00414
Cl21 -0.00027 -0.00049 0.00208
Cl22 0.00215 0.00281 -0.00161
Cl23 0.00777 0.00011 0.00206
Cl24 0.00112 -0.00076 0.00161
Cl25 0.00053 0.00029 0.00022
Cl26 -0.00011 -0.00107 -0.00095
Cl27 0.00062 0.00017 -0.00104
Cl28 0.00040 -0.00154 -0.00148
K1 0.00052 -0.00030 0.00030
K2 -0.00020 0.00027 0.00067
Ca1 0.00048 0.00062 -0.00209
Ca2 -0.00245 0.00006 0.00123
Ca3 -0.00023 -0.00006 -0.00202
Ca4 0.00750 0.00431 0.01034
Ca5 0.00159 0.00003 -0.00130
Ca6 -0.00281 -0.00066 -0.00131
Ca7 0.00080 0.00167 0.00186
Ca8 0.02570 -0.00106 -0.00472
Ca9 0.00060 -0.00035 0.00015
Ca10 0.00093 0.00023 0.00011
Ag1 0.00653 0.00735 -0.01441
Ag2 0.00055 -0.00011 0.00108
Ag3 0.00035 0.00092 0.00050
Hg1 0.00051 -0.00036 0.00126

Cl11 moved by -0.01500 0.00000 0.00000; energy -91324.119651
Na1 0.00035 0.00111 0.00102
Na2 0.00040 0.00030 0.00232
Cl1 -0.00437 0.00079 0.00040
Cl2 -0.00072 -0.00020 -0.00247
Cl3 -0.00043 0.00046 -0.00027
Cl4 0.00096 0.00078 -0.00188
Cl5 -0.00028 0.00047 -0.00106
Cl6 0.00033 -0.00404 0.00085
Cl7 -0.00043 -0.00036 -0.00055
Cl8 0.00118 -0.00172 -0.00089
Cl9 0.00082 -0.00088 0.00077
Cl10 -0.00147 0.00389 0.00108
Cl11 0.05941 0.00909 -0.00459
Cl12 -0.00074 0.00054 -0.00023
Cl13 -0.00049 0.00142 -0.00148
Cl14 -0.00073 -0.00044 -0.00002
Cl15 0.00005 0.00008 0.00080
Cl16 0.00034 -0.00013 -0.00121
Cl17 -0.00151 0.00159 0.00498
Cl18 -0.00059 -0.00018 -0.00102
Cl19 -0.00050 -0.00024 -0.00344
Cl20 -0.00398 -0.00261 -0.00252
Cl21 0.00066 0.00113 -0.00240
Cl22 -0.00050 -0.00155 0.00173
Cl23 -0.00798 0.00210 -0.00037
Cl24 -0.00070 0.00135 0.00139
Cl25 -0.00061 -0.00005 0.00000
Cl26 0.00043 -0.00097 -0.00045
Cl27 -0.00004 0.00016 -0.00065
Cl28 0.00073 0.00326 0.00261
K1 0.00055 -0.00038 0.00009
K2 0.00082 0.00029 0.00045
Ca1 -0.00199 -0.00112 0.00004
Ca2 0.00145 -0.00124 0.00222
Ca3 -0.00053 0.00068 -0.00126
Ca4 -0.00787 -0.00442 -0.00953
Ca5 -0.00063 0.00012 0.00091
Ca6 0.00205 -0.00239 -0.00179
Ca7 -0.00121 -0.00129 -0.00007
Ca8 -0.02689 -0.00053 0.00327
Ca9 0.00069 0.00147 -0.00028
Ca10 0.00108 0.00016 -0.00056
Ag1 -0.00800 -0.00689 0.01324
Ag2 0.00119 0.00015 0.00032
Ag3 0.00014 0.00010 0.00019
Hg1 -0.00046 0.00010 0.00035

Cl11 moved by -0.00252 0.01479 0.00000; energy -91324.119932
Na1 0.00042 -0.00005 0.00074
Na2 0.00016 -0.00019 0.00184
Cl1 0.00047 -0.00042 -0.00023
Cl2 -0.00062 -0.00034 -0.00283
Cl3 -0.00003 0.00124 -0.00022
Cl4 0.00024 -0.00062 0.00037
Cl5 -0.00037 0.00055 -0.00112
Cl6 -0.00016 0.00276 -0.00035
Cl7 -0.00003 0.00064 -0.00031
Cl8 0.00046 0.00157 0.00069
Cl9 0.00025 -0.00034 0.00072
Cl10 -0.00267 0.00208 0.00139
Cl11 -0.00040 -0.02081 0.00002
Cl12 -0.00046 0.00028 0.00011
Cl13 -0.00141 0.00064 -0.00251
Cl14 -0.00056 -0.00039 -0.00003
Cl15 -0.00046 0.00051 0.00087
Cl16 0.00008 -0.00012 -0.00106
Cl17 -0.00187 -0.00112 0.00186
Cl18 -0.00080 0.00025 -0.00062
Cl19 -0.00003 0.00023 -0.00099
Cl20 0.00210 0.00187 0.00250
Cl21 -0.00150 -0.00021 -0.00250
Cl22 0.00165 0.00104 -0.00057
Cl23 -0.00021 0.00041 0.00063
Cl24 -0.00056 0.00162 0.00137
Cl25 0.00003 0.00060 0.00018
Cl26 0.00014 -0.00103 -0.00094
Cl27 0.00017 0.00044 -0.00068
Cl28 0.00031 0.00154 0.00193
K1 0.00057 -0.00055 0.00013
K2 0.00037 0.00033 0.00047
Ca1 -0.00032 -0.00111 0.00031
Ca2 0.00006 -0.00050 0.00249
Ca3 -0.00038 -0.00181 -0.00169
Ca4 0.00334 0.00551 0.01055
Ca5 0.00018 0.00063 -0.00119
Ca6 -0.00027 -0.00146 -0.00232
Ca7 0.00035 -0.00076 -0.00039
Ca8 -0.00715 0.00257 0.00043
Ca9 0.00065 -0.00045 -0.00005
Ca10 0.00083 0.00028 0.00034
Ag1 0.00621 0.00406 -0.01149
Ag2 0.00122 0.00019 0.00083
Ag3 0.00030 0.00012 0.00016
Hg1 -0.00032 0.00031 0.00120

Cl11 moved by 0.00252 -0.01479 0.00000; energy -91324.119935
Na1 0.00040 0.00111 0.00091
Na2 0.00035 0.00033 0.00261
Cl1 0.00107 0.00087 0.00016
Cl2 -0.00039 -0.00013 -0.00205
Cl3 -0.00013 0.00006 -0.00018
Cl4 0.00035 0.00090 -0.00066
Cl5 -0.00045 0.00052 -0.00127
Cl6 -0.00055 -0.00413 0.00109
Cl7 -0.00018 -0.00071 -0.00064
Cl8 0.00009 -0.00224 -0.00171
Cl9 0.00049 -0.00161 0.00092
Cl10 0.00278 -0.00292 0.00115
Cl11 -0.00136 0.02058 0.00342
Cl12 -0.00040 0.00054 -0.00038
Cl13 -0.00041 -0.00052 0.00259
Cl14 -0.00031 -0.00048 0.00031
Cl15 -0.00022 -0.00063 0.00074
Cl16 0.00019 -0.00058 -0.00214
Cl17 0.00106 0.00018 -0.00333
Cl18 -0.00084 -0.00030 -0.00109
Cl19 -0.00020 0.00005 -0.00228
Cl20 -0.00320 -0.00068 -0.00084
Cl21 0.00184 0.00083 0.00219
Cl22 0.00000 0.00027 0.00067
Cl23 -0.00004 0.00182 0.00112
Cl24 0.00101 -0.00104 0.00163
Cl25 -0.00010 -0.00036 0.00005
Cl26 0.00018 -0.00101 -0.00047
Cl27 0.00040 -0.00011 -0.00101
Cl28 0.00084 0.00018 -0.00083
K1 0.00049 -0.00012 0.00027
K2 0.00025 0.00024 0.00066
Ca1 -0.00116 0.00061 -0.00236
Ca2 -0.00109 -0.00072 0.00096
Ca3 -0.00038 0.00242 -0.00159
Ca4 -0.00366 -0.00586 -0.01006
Ca5 0.00080 -0.00047 0.00081
Ca6 -0.00052 -0.00161 -0.00078
Ca7 -0.00074 0.00115 0.00219
Ca8 0.00852 -0.00429 -0.00226
Ca9 0.00065 0.00157 -0.00007
Ca10 0.00117 0.00010 -0.00078
Ag1 -0.00772 -0.00404 0.01086
Ag2 0.00052 -0.00015 0.00055
Ag3 0.00019 0.00091 0.00053
Hg1 0.00038 -0.00058 0.00041

Cl11 moved by -0.00134 -0.00457 0.01422; energy -91324.119519
Na1 0.00040 0.00039 0.00093
Na2 0.00020 -0.00051 0.00165
Cl1 0.00247 -0.00016 -0.00060
Cl2 -0.00033 -0.00056 -0.00089
Cl3 -0.00007 0.00039 -0.00019
Cl4 0.00068 0.00070 -0.00188
Cl5 -0.00052 0.00017 -0.00014
Cl6 -0.00043 -0.00709 0.00083
Cl7 -0.00031 0.00017 -0.00016
Cl8 0.00011 0.00196 -0.00139
Cl9 0.00058 -0.00120 0.00056
Cl10 0.00082 -0.00065 -0.00067
Cl11 0.01230 0.00595 -0.07839
Cl12 -0.00030 0.00074 0.00049
Cl13 0.00038 -0.00368 0.00454
Cl14 -0.00005 -0.00091 0.00052
Cl15 -0.00031 -0.00003 0.00055
Cl16 0.00004 0.00016 -0.00041
Cl17 -0.00574 0.00291 0.00605
Cl18 -0.00049 0.00058 -0.00028
Cl19 0.00035 0.00087 0.00239
Cl20 0.00058 0.00182 0.00048
Cl21 0.00698 -0.00182 0.00659
Cl22 -0.00026 -0.00077 0.00071
Cl23 -0.00522 0.00193 0.00002
Cl24 0.00034 0.00016 0.00033
Cl25 -0.00020 -0.00008 -0.00052
Cl26 0.00017 -0.00122 0.00041
Cl27 0.00019 0.00057 -0.00085
Cl28 -0.00043 0.00576 0.00453
K1 0.00056 0.00025 -0.00082
K2 0.00042 0.00014 -0.00045
Ca1 -0.00200 0.00194 -0.00103
Ca2 -0.00156 0.00054 0.00176
Ca3 -0.00047 0.00079 0.00044
Ca4 0.00826 0.00772 0.02750
Ca5 -0.00053 -0.00169 -0.00216
Ca6 0.00049 -0.00293 -0.00096
Ca7 0.00030 -0.00203 0.00144
Ca8 -0.00372 -0.00139 0.00644
Ca9 0.00067 0.00127 0.00001
Ca10 0.00153 0.00069 -0.00300
Ag1 -0.01674 -0.01271 0.02798
Ag2 -0.00023 0.00043 -0.00053
Ag3 0.00026 -0.00033 -0.00034
Hg1 0.00085 0.00072 -0.00147

Cl11 moved by 0.00134 0.00457 -0.01422; energy -91324.119459
Na1 0.00042 0.00067 0.00071
Na2 0.00031 0.00064 0.00280
Cl1 -0.00090 0.00060 0.00052
Cl2 -0.00068 0.00009 -0.00399
Cl3 -0.00009 0.00091 -0.00022
Cl4 -0.00009 -0.00044 0.00167
Cl5 -0.00029 0.00090 -0.00226
Cl6 -0.00029 0.00579 -0.00007
Cl7 0.00010 -0.00023 -0.00078
Cl8 0.00043 -0.00266 0.00032
Cl9 0.00015 -0.00074 0.00109
Cl10 -0.00062 -0.00028 0.00322
Cl11 -0.01598 -0.00827 0.08261
Cl12 -0.00056 0.00007 -0.00076
Cl13 -0.00217 0.00373 -0.00438
Cl14 -0.00082 0.00003 -0.00024
Cl15 -0.00037 -0.00009 0.00105
Cl16 0.00023 -0.00085 -0.00280
Cl17 0.00482 -0.00375 -0.00739
Cl18 -0.00115 -0.00063 -0.00142
Cl19 -0.00057 -0.00058 -0.00561
Cl20 -0.00163 -0.00062 0.00124
Cl21 -0.00680 0.00250 -0.00705
Cl22 0.00191 0.00208 -0.00062
Cl23 0.00504 0.00028 0.00173
Cl24 0.00008 0.00046 0.00267
Cl25 0.00014 0.00032 0.00075
Cl26 0.00015 -0.00082 -0.00181
Cl27 0.00038 -0.00023 -0.00085
Cl28 0.00160 -0.00414 -0.00347
K1 0.00051 -0.00093 0.00122
K2 0.00021 0.00042 0.00158
Ca1 0.00052 -0.00245 -0.00104
Ca2 0.00052 -0.00175 0.00172
Ca3 -0.00029 -0.00019 -0.00372
Ca4 -0.00794 -0.00729 -0.02568
Ca5 0.00151 0.00186 0.00176
Ca6 -0.00129 -0.00015 -0.00217
Ca7 -0.00068 0.00240 0.00038
Ca8 0.00500 -0.00020 -0.00830
Ca9 0.00063 -0.00016 -0.00013
Ca10 0.00047 -0.00029 0.00254
Ag1 0.01664 0.01394 -0.03078
Ag2 0.00200 -0.00038 0.00191
Ag3 0.00023 0.00137 0.00103
Hg1 -0.00080 -0.00097 0.00308

Cl12 moved by 0.01500 0.00000 0.00000; energy -91324.119572
Na1 0.00076 0.00120 0.00036
Na2 0.00218 -0.00036 0.00207
Cl1 0.00069 0.00021 -0.00021
Cl2 -0.00121 0.00001 -0.00274
Cl3 -0.00084 0.00073 -0.00014
Cl4 0.00181 -0.00113 -0.00019
Cl5 0.00395 0.00240 -0.00479
Cl6 -0.00009 -0.00057 0.00034
Cl7 -0.00053 0.00189 -0.00097
Cl8 0.00021 -0.00029 -0.00044
Cl9 0.00072 -0.00099 0.00120
Cl10 0.00004 -0.00039 0.00151
Cl11 -0.00052 -0.00029 0.00184
Cl12 -0.06855 0.00130 -0.00702
Cl13 -0.00070 -0.00032 0.00011
Cl14 -0.00074 -0.00066 0.00016
Cl15 0.00003 -0.00009 0.00090
Cl16 0.00262 0.00183 -0.00012
Cl17 -0.00033 -0.00027 -0.00068
Cl18 0.00352 -0.00533 -0.00042
Cl19 -0.00034 0.00009 -0.00161
Cl20 -0.00082 -0.00003 0.00562
Cl21 0.00155 0.00367 0.00158
Cl22 0.00058 0.00075 0.00025
Cl23 -0.00087 0.00012 -0.00114
Cl24 0.00059 0.00100 -0.00016
Cl25 -0.00035 0.00005 0.00001
Cl26 0.00053 -0.00100 -0.00076
Cl27 0.00061 0.00004 -0.00110
Cl28 0.01084 0.00080 0.00000
K1 0.00848 -0.00259 0.00578
K2 0.00021 0.00062 0.00089
Ca1 -0.00074 -0.00104 -0.00134
Ca2 0.00011 -0.00029 0.00203
Ca3 -0.00047 -0.00009 -0.00167
Ca4 -0.00022 -0.00006 0.00021
Ca5 0.02999 -0.00070 0.00874
Ca6 0.00698 0.00063 -0.00969
Ca7 -0.00077 0.00000 0.00012
Ca8 0.00126 -0.00163 -0.00143
Ca9 0.00094 0.00087 0.00106
Ca10 0.00114 0.00017 -0.00032
Ag1 -0.00160 0.00041 -0.00001
Ag2 0.00140 0.00069 0.00090
Ag3 -0.00153 -0.00013 0.00048
Hg1 -0.00053 -0.00125 0.00083

Cl12 moved by -0.01500 0.00000 0.00000; energy -91324.119595
Na1 0.00007 -0.00013 0.00129
Na2 -0.00167 0.00049 0.00237
Cl1 0.00085 0.00024 0.00014
Cl2 0.00017 -0.00052 -0.00211
Cl3 0.00068 0.00057 -0.00023
Cl4 -0.00121 0.00142 -0.00009
Cl5 -0.00468 -0.00129 0.00232
Cl6 -0.00063 -0.00082 0.00042
Cl7 0.00033 -0.00193 0.00001
Cl8 0.00034 -0.00040 -0.00061
Cl9 0.00002 -0.00095 0.00045
Cl10 0.00015 -0.00051 0.00103
Cl11 -0.00113 -0.00033 0.00149
Cl12 0.06572 -0.00046 0.00604
Cl13 -0.00112 0.00044 -0.00006
Cl14 -0.00013 -0.00022 0.00012
Cl15 -0.00070 -0.00003 0.00069
Cl16 -0.00237 -0.00255 -0.00311
Cl17 -0.00049 -0.00065 -0.00078
Cl18 -0.00511 0.00519 -0.00129
Cl19 0.00011 0.00020 -0.00164
Cl20 -0.00027 0.00122 -0.00391
Cl21 -0.00122 -0.00299 -0.00186
Cl22 0.00108 0.00056 -0.00016
Cl23 0.00064 0.00209 0.00285
Cl24 -0.00017 -0.00038 0.00315
Cl25 0.00027 0.00019 0.00022
Cl26 -0.00021 -0.00103 -0.00065
Cl27 -0.00004 0.00029 -0.00060
Cl28 -0.00975 0.00088 0.00120
K1 -0.00789 0.00209 -0.00577
K2 0.00042 -0.00004 0.00025
Ca1 -0.00074 0.00052 -0.00072
Ca2 -0.00114 -0.00091 0.00143
Ca3 -0.00030 0.00069 -0.00161
Ca4 -0.00011 -0.00012 0.00034
Ca5 -0.02661 0.00084 -0.00833
Ca6 -0.00779 -0.00377 0.00686
Ca7 0.00038 0.00038 0.00169
Ca8 0.00002 0.00001 -0.00038
Ca9 0.00037 0.00025 -0.00117
Ca10 0.00085 0.00019 -0.00013
Ag1 0.00004 -0.00022 -0.00060
Ag2 0.00036 -0.00066 0.00049
Ag3 0.00201 0.00118 0.00021
Hg1 0.00059 0.00097 0.00078

Cl12 moved by -0.00252 0.01479 0.00000; energy -91324.119856
Na1 0.00074 -0.00024 0.00163
Na2 -0.00015 0.00208 0.00247
Cl1 0.00060 0.00039 0.00025
Cl2 0.00209 0.00420 -0.00776
Cl3 0.00003 -0.00034 -0.00025
Cl4 -0.00272 0.00257 -0.00038
Cl5 -0.00069 -0.00091 -0.00097
Cl6 -0.00027 0.00036 0.00064
Cl7 0.00137 0.00449 -0.00252
Cl8 0.00026 -0.00009 -0.00025
Cl9 0.00035 -0.00029 0.00044
Cl10 0.00022 -0.00002 0.00172
Cl11 -0.00101 -0.00046 0.00192
Cl12 0.01176 -0.02977 0.00773
Cl13 -0.00088 0.00021 -0.00029
Cl14 -0.00061 0.00068 0.00022
Cl15 -0.00031 -0.00024 0.00074
Cl16 0.00205 0.00065 0.00004
Cl17 -0.00035 0.00007 -0.00067
Cl18 -0.00693 0.00434 -0.00185
Cl19 -0.00004 0.00104 -0.00132
Cl20 -0.00141 -0.00088 -0.00221
Cl21 0.00394 0.00146 0.00169
Cl22 0.00098 0.00030 -0.00047
Cl23 -0.00116 0.00041 0.00717
Cl24 0.00033 0.00021 0.00049
Cl25 -0.00010 0.00022 -0.00017
Cl26 0.00011 0.00027 -0.00030
Cl27 -0.00001 0.00013 -0.00041
Cl28 -0.00049 -0.00051 0.00046
K1 -0.00421 0.00192 -0.00287
K2 0.00035 -0.00108 0.00016
Ca1 -0.00094 -0.00210 -0.00154
Ca2 -0.00021 0.00048 0.00346
Ca3 -0.00050 -0.00011 -0.00120
Ca4 0.00001 -0.00085 -0.00018
Ca5 -0.00326 0.00437 -0.00137
Ca6 0.00033 0.00364 -0.00510
Ca7 -0.00025 -0.00039 -0.00034
Ca8 -0.00034 0.00009 -0.00126
Ca9 0.00079 0.00128 0.00009
Ca10 0.00109 -0.00301 -0.00071
Ag1 -0.00028 0.00025 -0.00082
Ag2 -0.00015 0.00506 0.00188
Ag3 0.00058 0.00026 0.00083
Hg1 -0.00072 -0.00015 0.00126

Cl12 moved by 0.00252 -0.01479 0.00000; energy -91324.119845
Na1 0.00008 0.00129 0.00001
Na2 0.00067 -0.00215 0.00176
Cl1 0.00094 0.00006 -0.00031
Cl2 -0.00304 -0.00456 0.00275
Cl3 -0.00019 0.00164 -0.00014
Cl4 0.00323 -0.00224 0.00009
Cl5 -0.00014 0.00196 -0.00140
Cl6 -0.00045 -0.00175 0.00012
Cl7 -0.00162 -0.00463 0.00164
Cl8 0.00028 -0.00061 -0.00080
Cl9 0.00039 -0.00165 0.00121
Cl10 -0.00003 -0.00087 0.00083
Cl11 -0.00065 -0.00016 0.00140
Cl12 -0.01253 0.03007 -0.00788
Cl13 -0.00095 -0.00010 0.00033
Cl14 -0.00025 -0.00158 0.00006
Cl15 -0.00037 0.00013 0.00086
Cl16 -0.00180 -0.00134 -0.00325
Cl17 -0.00047 -0.00099 -0.00079
Cl18 0.00543 -0.00447 0.00016
Cl19 -0.00019 -0.00075 -0.00193
Cl20 0.00033 0.00209 0.00387
Cl21 -0.00353 -0.00082 -0.00196
Cl22 0.00069 0.00101 0.00056
Cl23 0.00091 0.00178 -0.00531
Cl24 0.00010 0.00042 0.00248
Cl25 0.00003 0.00003 0.00040
Cl26 0.00021 -0.00230 -0.00110
Cl27 0.00059 0.00021 -0.00129
Cl28 0.00164 0.00221 0.00065
K1 0.00520 -0.00262 0.00321
K2 0.00027 0.00164 0.00097
Ca1 -0.00053 0.00158 -0.00051
Ca2 -0.00081 -0.00168 0.00002
Ca3 -0.00026 0.00071 -0.00209
Ca4 -0.00033 0.00067 0.00074
Ca5 0.00415 -0.00413 0.00094
Ca6 -0.00112 -0.00663 0.00194
Ca7 -0.00014 0.00077 0.00215
Ca8 0.00160 -0.00169 -0.00053
Ca9 0.00051 -0.00017 -0.00022
Ca10 0.00090 0.00338 0.00026
Ag1 -0.00128 -0.00004 0.00022
Ag2 0.00186 -0.00438 -0.00029
Ag3 -0.00009 0.00076 -0.00014
Hg1 0.00077 -0.00009 0.00037

Cl12 moved by -0.00134 -0.00457 0.01422; energy -91324.119617
Na1 -0.00006 0.00160 0.00086
Na2 0.00020 -0.00107 0.00311
Cl1 0.00059 0.00008 0.00070
Cl2 -0.00177 -0.00332 -0.00050
Cl3 -0.00024 -0.00040 0.00592
Cl4 0.00065 -0.00033 -0.00107
Cl5 -0.00319 -0.00043 -0.00046
Cl6 -0.00047 -0.00086 0.00044
Cl7 -0.00103 -0.00467 -0.00025
Cl8 0.00032 -0.00003 -0.00019
Cl9 0.00029 -0.00134 0.00095
Cl10 0.00024 -0.00006 0.00168
Cl11 -0.00073 -0.00002 0.00227
Cl12 -0.00023 0.01626 -0.06109
Cl13 -0.00093 -0.00051 0.00055
Cl14 -0.00033 -0.00057 -0.00006
Cl15 -0.00043 0.00005 0.00141
Cl16 0.00149 0.00092 -0.00187
Cl17 -0.00040 -0.00034 -0.00029
Cl18 -0.00030 -0.00056 -0.00241
Cl19 -0.00004 0.00032 -0.00192
Cl20 0.00382 -0.00005 0.00713
Cl21 0.00025 0.00088 -0.00082
Cl22 0.00065 -0.00001 0.00120
Cl23 -0.00079 0.00419 0.00366
Cl24 -0.00061 -0.00160 0.00600
Cl25 -0.00013 0.00000 0.00118
Cl26 0.00000 -0.00126 -0.00125
Cl27 -0.00009 0.00052 -0.00061
Cl28 -0.00228 0.00101 -0.00015
K1 0.00562 -0.00175 0.00459
K2 0.00030 0.00046 0.00073
Ca1 -0.00066 -0.00020 -0.00073
Ca2 -0.00073 0.00066 -0.00086
Ca3 -0.00061 0.00093 -0.00382
Ca4 -0.00011 -0.00021 -0.00055
Ca5 0.00798 -0.00119 0.00766
Ca6 -0.01081 -0.00955 0.02890
Ca7 -0.00019 -0.00032 0.00006
Ca8 0.00018 -0.00206 -0.00305
Ca9 0.00155 0.00070 -0.00202
Ca10 0.00099 0.00154 0.00085
Ag1 -0.00018 -0.00047 0.00011
Ag2 0.00081 0.00125 0.00179
Ag3 0.00063 0.00084 0.00132
Hg1 0.00074 0.00094 0.00094

Cl12 moved by 0.00134 0.00457 -0.01422; energy -91324.119633
Na1 0.00087 -0.00053 0.00080
Na2 0.00030 0.00115 0.00129
Cl1 0.00095 0.00037 -0.00076
Cl2 0.00076 0.00289 -0.00437
Cl3 0.00009 0.00171 -0.00650
Cl4 -0.00004 0.00059 0.00079
Cl5 0.00241 0.00151 -0.00193
Cl6 -0.00025 -0.00054 0.00031
Cl7 0.00080 0.00454 -0.00069
Cl8 0.00022 -0.00068 -0.00087
Cl9 0.00044 -0.00061 0.00069
Cl10 -0.00005 -0.00084 0.00086
Cl11 -0.00093 -0.00060 0.00105
Cl12 0.00058 -0.01488 0.05893
Cl13 -0.00091 0.00063 -0.00050
Cl14 -0.00053 -0.00031 0.00034
Cl15 -0.00025 -0.00017 0.00019
Cl16 -0.00122 -0.00161 -0.00131
Cl17 -0.00041 -0.00058 -0.00116
Cl18 -0.00138 0.00055 0.00069
Cl19 -0.00019 -0.00004 -0.00132
Cl20 -0.00478 0.00123 -0.00530
Cl21 0.00006 -0.00028 0.00049
Cl22 0.00102 0.00132 -0.00110
Cl23 0.00055 -0.00192 -0.00191
Cl24 0.00102 0.00219 -0.00294
Cl25 0.00006 0.00023 -0.00096
Cl26 0.00032 -0.00078 -0.00016
Cl27 0.00067 -0.00019 -0.00108
Cl28 0.00338 0.00070 0.00124
K1 -0.00477 0.00112 -0.00428
K2 0.00032 0.00010 0.00039
Ca1 -0.00082 -0.00029 -0.00131
Ca2 -0.00030 -0.00189 0.00430
Ca3 -0.00014 -0.00030 0.00056
Ca4 -0.00021 0.00003 0.00110
Ca5 -0.00704 0.00138 -0.00814
Ca6 0.00901 0.00591 -0.02988
Ca7 -0.00019 0.00071 0.00174
Ca8 0.00108 0.00044 0.00124
Ca9 -0.00027 0.00041 0.00189
Ca10 0.00101 -0.00115 -0.00129
Ag1 -0.00137 0.00067 -0.00070
Ag2 0.00093 -0.00122 -0.00042
Ag3 -0.00013 0.00019 -0.00062
Hg1 -0.00068 -0.00121 0.00067

Cl13 moved by 0.01500 0.00000 0.00000; energy -91324.119619
Na1 0.00028 0.00056 0.00105
Na2 0.00021 0.00036 0.00184
Cl1 0.00525 0.00484 -0.00261
Cl2 0.00745 0.00083 0.00261
Cl3 0.00122 -0.00217 -0.00009
Cl4 -0.00090 0.00016 -0.00151
Cl5 0.00042 0.00262 -0.00119
Cl6 -0.00040 -0.00105 -0.00001
Cl7 -0.00024 -0.00046 -0.00092
Cl8 0.00002 -0.00078 -0.00047
Cl9 0.00022 -0.00118 0.00021
Cl10 0.00036 -0.00038 0.00123
Cl11 -0.00125 -0.00090 0.00280
Cl12 -0.00023 0.00048 -0.00010
Cl13 -0.06191 0.00539 0.01297
Cl14 -0.00044 -0.00053 0.00012
Cl15 -0.00080 0.00026 0.00116
Cl16 -0.00017 -0.00060 -0.00134
Cl17 0.00170 -0.00344 0.00037
Cl18 -0.00062 0.00005 -0.00089
Cl19 -0.00082 0.00061 -0.00095
Cl20 -0.00025 0.00071 0.00058
Cl21 0.00064 0.00045 -0.00056
Cl22 0.00891 0.00086 0.00030
Cl23 -0.00030 0.00160 -0.00005
Cl24 0.00102 -0.00113 -0.00241
Cl25 0.00031 -0.00004 -0.00012
Cl26 0.00007 -0.00232 -0.00205
Cl27 0.00070 0.00024 -0.00065
Cl28 0.00024 0.00103 0.00032
K1 0.00176 -0.00076 -0.00015
K2 -0.00061 0.00003 -0.00005
Ca1 -0.00107 -0.00013 -0.00022
Ca2 0.03693 -0.00579 -0.00855
Ca3 0.00021 0.00203 -0.00079
Ca4 0.00517 0.00012 -0.00068
Ca5 0.00005 -0.00037 0.00063
Ca6 -0.00067 -0.00207 -0.00002
Ca7 -0.00028 0.00117 0.00061
Ca8 -0.00160 -0.00107 -0.00047
Ca9 -0.00114 0.00031 -0.00101
Ca10 0.00177 0.00096 -0.00010
Ag1 -0.00046 0.00004 -0.00006
Ag2 0.00095 0.00002 0.00027
Ag3 0.00034 0.00070 0.00055
Hg1 -0.00202 -0.00128 0.00042

Cl13 moved by -0.01500 0.00000 0.00000; energy -91324.119661
Na1 0.00053 0.00050 0.00059
Na2 0.00030 -0.00021 0.00261
Cl1 -0.00370 -0.00432 0.00251
Cl2 -0.00843 -0.00130 -0.00745
Cl3 -0.00139 0.00344 -0.00031
Cl4 0.00152 0.00012 0.00122
Cl5 -0.00125 -0.00162 -0.00120
Cl6 -0.00032 -0.00036 0.00077
Cl7 0.00003 0.00039 -0.00003
Cl8 0.00054 0.00003 -0.00058
Cl9 0.00052 -0.00076 0.00145
Cl10 -0.00017 -0.00052 0.00131
Cl11 -0.00037 0.00027 0.00057
Cl12 -0.00064 0.00034 -0.00017
Cl13 0.05734 -0.00470 -0.01220
Cl14 -0.00043 -0.00034 0.00016
Cl15 0.00014 -0.00036 0.00044
Cl16 0.00045 -0.00008 -0.00187
Cl17 -0.00253 0.00260 -0.00186
Cl18 -0.00102 -0.00011 -0.00082
Cl19 0.00058 -0.00036 -0.00235
Cl20 -0.00081 0.00049 0.00111
Cl21 -0.00029 0.00018 0.00027
Cl22 -0.00728 0.00043 -0.00028
Cl23 0.00005 0.00062 0.00180
Cl24 -0.00063 0.00174 0.00540
Cl25 -0.00039 0.00027 0.00034
Cl26 0.00026 0.00032 0.00068
Cl27 -0.00012 0.00009 -0.00105
Cl28 0.00091 0.00068 0.00080
K1 -0.00071 0.00009 0.00054
K2 0.00125 0.00053 0.00118
Ca1 -0.00041 -0.00037 -0.00185
Ca2 -0.03497 0.00401 0.01121
Ca3 -0.00096 -0.00141 -0.00250
Ca4 -0.00555 -0.00034 0.00126
Ca5 0.00092 0.00054 -0.00104
Ca6 -0.00011 -0.00100 -0.00309
Ca7 -0.00012 -0.00081 0.00120
Ca8 0.00285 -0.00056 -0.00132
Ca9 0.00242 0.00083 0.00091
Ca10 0.00021 -0.00059 -0.00032
Ag1 -0.00110 0.00017 -0.00055
Ag2 0.00081 0.00003 0.00111
Ag3 0.00015 0.00032 0.00014
Hg1 0.00192 0.00106 0.00131

Cl13 moved by -0.00252 0.01479 0.00000; energy -91324.119664
Na1 0.00038 0.00048 0.00055
Na2 0.00022 -0.00158 0.00229
Cl1 0.00530 -0.00064 -0.00160
Cl2 -0.00264 -0.00169 -0.00391
Cl3 -0.00219 0.00302 0.00045
Cl4 0.00053 -0.00078 -0.00089
Cl5 0.00020 0.00004 -0.00204
Cl6 -0.00035 -0.00039 0.00037
Cl7 -0.00024 0.00053 0.00001
Cl8 -0.00070 0.00461 -0.00138
Cl9 0.00044 -0.00069 0.00128
Cl10 0.00006 0.00025 0.00093
Cl11 -0.00210 0.00013 -0.00241
Cl12 -0.00084 0.00049 -0.00073
Cl13 0.01394 -0.05545 0.01120
Cl14 -0.00025 -0.00056 0.00032
Cl15 0.00011 0.00390 0.00182
Cl16 0.00009 0.00094 -0.00145
Cl17 -0.00384 0.00196 -0.00062
Cl18 -0.00067 0.00041 -0.00067
Cl19 0.00090 0.00394 0.00237
Cl20 -0.00079 0.00024 0.00065
Cl21 -0.00010 0.00013 -0.00055
Cl22 -0.00094 -0.00058 0.00081
Cl23 -0.00015 0.00080 0.00039
Cl24 -0.00084 0.00041 0.00438
Cl25 -0.00005 0.00049 0.00062
Cl26 0.00004 -0.00115 -0.00058
Cl27 0.00024 0.00137 -0.00107
Cl28 0.00075 0.00073 0.00017
K1 -0.00057 0.00453 -0.00253
K2 -0.00016 0.00028 -0.00009
Ca1 -0.00068 -0.00065 -0.00091
Ca2 -0.01014 0.00671 0.00301
Ca3 0.00003 -0.00223 -0.00272
Ca4 0.00166 0.03077 -0.00894
Ca5 0.00061 0.00001 0.00064
Ca6 -0.00014 -0.00106 -0.00197
Ca7 0.00057 -0.00324 0.00089
Ca8 0.00135 0.00061 0.00037
Ca9 0.00038 -0.00047 -0.00045
Ca10 0.00137 0.00096 -0.00196
Ag1 -0.00126 -0.00010 0.00076
Ag2 0.00105 0.00024 0.00136
Ag3 0.00022 0.00034 0.00020
Hg1 -0.00084 0.00194 0.00169

Cl13 moved by 0.00252 -0.01479 0.00000; energy -91324.119667
Na1 0.00043 0.00058 0.00110
Na2 0.00029 0.00171 0.00215
Cl1 -0.00374 0.00106 0.00153
Cl2 0.00161 0.00122 -0.00099
Cl3 0.00207 -0.00173 -0.00086
Cl4 0.00005 0.00106 0.00058
Cl5 -0.00102 0.00105 -0.00035
Cl6 -0.00037 -0.00102 0.00038
Cl7 0.00002 -0.00059 -0.00095
Cl8 0.00122 -0.00525 0.00031
Cl9 0.00029 -0.00124 0.00036
Cl10 0.00012 -0.00116 0.00161
Cl11 0.00043 -0.00076 0.00570
Cl12 -0.00001 0.00033 0.00047
Cl13 -0.01601 0.05350 -0.01054
Cl14 -0.00061 -0.00032 -0.00004
Cl15 -0.00081 -0.00409 -0.00025
Cl16 0.00017 -0.00163 -0.00173
Cl17 0.00294 -0.00283 -0.00084
Cl18 -0.00097 -0.00046 -0.00104
Cl19 -0.00110 -0.00359 -0.00555
Cl20 -0.00028 0.00096 0.00104
Cl21 0.00044 0.00051 0.00023
Cl22 0.00261 0.00189 -0.00070
Cl23 -0.00009 0.00142 0.00135
Cl24 0.00126 0.00023 -0.00137
Cl25 -0.00002 -0.00024 -0.00040
Cl26 0.00028 -0.00090 -0.00084
Cl27 0.00033 -0.00104 -0.00063
Cl28 0.00039 0.00098 0.00095
K1 0.00167 -0.00559 0.00323
K2 0.00078 0.00030 0.00121
Ca1 -0.00080 0.00014 -0.00113
Ca2 0.00927 -0.00784 0.00041
Ca3 -0.00080 0.00282 -0.00053
Ca4 -0.00189 -0.02865 0.00867
Ca5 0.00036 0.00015 -0.00103
Ca6 -0.00064 -0.00201 -0.00114
Ca7 -0.00093 0.00361 0.00091
Ca8 -0.00007 -0.00220 -0.00217
Ca9 0.00091 0.00156 0.00032
Ca10 0.00063 -0.00056 0.00151
Ag1 -0.00030 0.00030 -0.00135
Ag2 0.00070 -0.00020 0.00003
Ag3 0.00027 0.00070 0.00049
Hg1 0.00089 -0.00222 -0.00007

Cl13 moved by -0.00134 -0.00457 0.01422; energy -91324.119800
Na1 0.00048 0.00036 0.00052
Na2 0.00025 0.00047 0.00267
Cl1 -0.00430 -0.00198 0.00112
Cl2 -0.00021 -0.00002 -0.00339
Cl3 0.00034 0.00087 -0.00117
Cl4 0.00056 0.00041 0.00499
Cl5 -0.00123 -0.00109 -0.00112
Cl6 -0.00050 -0.00052 0.00114
Cl7 -0.00001 0.00032 0.00001
Cl8 0.00095 -0.00317 -0.00013
Cl9 0.00051 -0.00084 0.00139
Cl10 0.00004 -0.00100 0.00167
Cl11 0.00101 -0.00255 0.00659
Cl12 -0.00025 0.00009 0.00049
Cl13 0.01483 0.02842 -0.02987
Cl14 -0.00031 -0.00013 0.00038
Cl15 -0.00005 -0.00065 0.00019
Cl16 0.00018 -0.00099 -0.00220
Cl17 0.00095 -0.00061 -0.00209
Cl18 -0.00095 -0.00019 -0.00077
Cl19 0.00000 0.00094 -0.00350
Cl20 -0.00054 0.00074 0.00151
Cl21 0.00023 0.00018 0.00086
Cl22 -0.00025 0.00139 -0.00052
Cl23 0.00015 0.00065 0.00214
Cl24 -0.00152 0.00208 0.00455
Cl25 -0.00028 0.00018 0.00002
Cl26 0.00029 0.00014 0.00047
Cl27 0.00028 -0.00043 -0.00112
Cl28 0.00074 0.00071 0.00127
K1 0.00103 -0.00597 0.00484
K2 0.00071 -0.00005 0.00150
Ca1 -0.00066 -0.00013 -0.00234
Ca2 -0.00946 -0.00251 0.00807
Ca3 -0.00064 -0.00029 -0.00183
Ca4 -0.00321 -0.01510 0.00841
Ca5 0.00062 0.00055 -0.00176
Ca6 -0.00018 -0.00107 -0.00358
Ca7 -0.00062 0.00129 0.00165
Ca8 0.00034 -0.00090 -0.00216
Ca9 0.00116 0.00067 0.00144
Ca10 0.00056 -0.00142 -0.00050
Ag1 -0.00020 0.00073 -0.00238
Ag2 0.00039 0.00020 -0.00043
Ag3 0.00018 0.00044 0.00006
Hg1 -0.00143 -0.00021 0.00295

Cl13 moved by 0.00134 0.00457 -0.01422; energy -91324.119799
Na1 0.00033 0.00071 0.00112
Na2 0.00026 -0.00033 0.00178
Cl1 0.00588 0.00244 -0.00117
Cl2 -0.00083 -0.00045 -0.00151
Cl3 -0.00051 0.00045 0.00077
Cl4 0.00004 -0.00014 -0.00510
Cl5 0.00039 0.00213 -0.00128
Cl6 -0.00022 -0.00086 -0.00037
Cl7 -0.00021 -0.00039 -0.00095
Cl8 -0.00041 0.00249 -0.00093
Cl9 0.00023 -0.00109 0.00026
Cl10 0.00015 0.00010 0.00088
Cl11 -0.00271 0.00199 -0.00336
Cl12 -0.00061 0.00073 -0.00076
Cl13 -0.01664 -0.02876 0.02962
Cl14 -0.00055 -0.00074 -0.00010
Cl15 -0.00063 0.00055 0.00141
Cl16 0.00009 0.00029 -0.00100
Cl17 -0.00176 -0.00032 0.00063
Cl18 -0.00069 0.00014 -0.00094
Cl19 -0.00023 -0.00067 0.00023
Cl20 -0.00052 0.00045 0.00018
Cl21 0.00010 0.00045 -0.00117
Cl22 0.00189 -0.00008 0.00062
Cl23 -0.00039 0.00156 -0.00039
Cl24 0.00197 -0.00149 -0.00157
Cl25 0.00021 0.00007 0.00020
Cl26 0.00003 -0.00217 -0.00187
Cl27 0.00029 0.00077 -0.00058
Cl28 0.00041 0.00099 -0.00015
K1 0.00006 0.00492 -0.00422
K2 -0.00007 0.00062 -0.00037
Ca1 -0.00082 -0.00038 0.00029
Ca2 0.00849 0.00126 -0.00451
Ca3 -0.00012 0.00089 -0.00147
Ca4 0.00288 0.01573 -0.00794
Ca5 0.00036 -0.00038 0.00136
Ca6 -0.00061 -0.00200 0.00046
Ca7 0.00024 -0.00091 0.00016
Ca8 0.00094 -0.00070 0.00034
Ca9 0.00014 0.00044 -0.00155
Ca10 0.00143 0.00178 0.00007
Ag1 -0.00136 -0.00052 0.00177
Ag2 0.00135 -0.00016 0.00181
Ag3 0.00031 0.00060 0.00063
Hg1 0.00139 -0.00002 -0.00129

Cl14 moved by 0.01500 0.00000 0.00000; energy -91324.119455
Na1 0.00321 0.00034 0.00144
Na2 0.00045 0.00073 0.00203
Cl1 0.00042 0.00027 0.00016
Cl2 -0.00098 -0.00067 -0.00357
Cl3 -0.00004 0.00059 -0.00020
Cl4 0.00397 0.00454 0.00133
Cl5 -0.00029 0.00062 -0.00132
Cl6 0.00640 -0.00014 -0.00106
Cl7 0.00289 -0.00434 -0.00144
Cl8 0.00061 -0.00063 -0.00026
Cl9 0.00411 0.00229 0.00269
Cl10 0.00010 -0.00169 0.00421
Cl11 -0.00053 -0.00039 0.00207
Cl12 -0.00073 0.00018 -0.00013
Cl13 -0.00092 0.00024 0.00020
Cl14 -0.08383 0.00791 -0.02398
Cl15 -0.00040 0.00003 0.00114
Cl16 0.00046 -0.00037 -0.00125
Cl17 -0.00005 -0.00066 -0.00041
Cl18 -0.00170 0.00086 -0.00143
Cl19 0.00068 -0.00085 0.00256
Cl20 -0.00089 0.00031 0.00081
Cl21 0.00220 -0.00350 -0.00072
Cl22 0.00082 0.00056 0.00011
Cl23 -0.00071 0.00111 0.00050
Cl24 0.00048 0.00044 0.00135
Cl25 -0.00019 -0.00026 -0.00102
Cl26 0.01074 -0.00048 -0.00282
Cl27 0.00000 0.00024 -0.00071
Cl28 0.00101 0.00092 0.00048
K1 0.00058 -0.00062 -0.00008
K2 0.00220 0.00024 0.00060
Ca1 0.02610 -0.00587 0.01123
Ca2 -0.00026 -0.00062 0.00178
Ca3 -0.00202 0.00068 -0.00187
Ca4 -0.00065 -0.00051 -0.00123
Ca5 0.00045 0.00096 0.00023
Ca6 -0.00042 -0.00024 -0.00104
Ca7 -0.00070 -0.00007 -0.00029
Ca8 0.00092 0.00035 -0.00125
Ca9 0.00102 0.00058 0.00006
Ca10 0.02718 -0.00278 0.00776
Ag1 -0.00155 -0.00045 0.00036
Ag2 0.00175 0.00027 0.00112
Ag3 -0.00090 -0.00049 0.00092
Hg1 -0.00097 0.00038 0.00097

Cl14 moved by -0.01500 0.00000 0.00000; energy -91324.119466
Na1 -0.00240 0.00074 0.00021
Na2 0.00005 -0.00060 0.00242
Cl1 0.00112 0.00018 -0.00022
Cl2 -0.00006 0.00021 -0.00125
Cl3 -0.00011 0.00071 -0.00020
Cl4 -0.00338 -0.00434 -0.00163
Cl5 -0.00054 0.00045 -0.00108
Cl6 -0.00710 -0.00125 0.00186
Cl7 -0.00312 0.00434 0.00051
Cl8 -0.00007 -0.00007 -0.00079
Cl9 -0.00336 -0.00419 -0.00101
Cl10 0.00006 0.00078 -0.00165
Cl11 -0.00113 -0.00024 0.00126
Cl12 -0.00012 0.00065 -0.00014
Cl13 -0.00090 -0.00012 -0.00016
Cl14 0.08328 -0.00853 0.02408
Cl15 -0.00029 -0.00014 0.00047
Cl16 -0.00019 -0.00032 -0.00195
Cl17 -0.00077 -0.00026 -0.00105
Cl18 0.00004 -0.00096 -0.00027
Cl19 -0.00089 0.00115 -0.00585
Cl20 -0.00018 0.00088 0.00088
Cl21 -0.00187 0.00409 0.00039
Cl22 0.00084 0.00075 -0.00001
Cl23 0.00048 0.00113 0.00122
Cl24 -0.00006 0.00018 0.00165
Cl25 0.00015 0.00050 0.00123
Cl26 -0.01036 -0.00155 0.00134
Cl27 0.00057 0.00010 -0.00099
Cl28 0.00014 0.00078 0.00064
K1 0.00049 -0.00005 0.00047
K2 -0.00156 0.00034 0.00048
Ca1 -0.02544 0.00488 -0.01226
Ca2 -0.00077 -0.00059 0.00167
Ca3 0.00124 -0.00009 -0.00143
Ca4 0.00032 0.00034 0.00179
Ca5 0.00053 -0.00078 -0.00061
Ca6 -0.00037 -0.00285 -0.00208
Ca7 0.00032 0.00045 0.00209
Ca8 0.00036 -0.00195 -0.00055
Ca9 0.00028 0.00053 -0.00018
Ca10 -0.02771 0.00338 -0.00897
Ag1 -0.00001 0.00067 -0.00096
Ag2 0.00000 -0.00025 0.00025
Ag3 0.00141 0.00150 -0.00022
Hg1 0.00105 -0.00062 0.00067

Cl14 moved by -0.00252 0.01479 0.00000; energy -91324.119806
Na1 -0.00021 0.00562 0.00246
Na2 0.00053 -0.00054 0.00271
Cl1 0.00102 -0.00003 -0.00036
Cl2 -0.00212 0.00086 0.00359
Cl3 -0.00021 0.00114 0.00022
Cl4 0.00534 0.00056 0.00173
Cl5 -0.00030 0.00148 -0.00099
Cl6 -0.00212 -0.00196 0.00040
Cl7 -0.00372 0.00358 -0.00011
Cl8 0.00011 -0.00053 -0.00067
Cl9 0.00280 -0.00137 0.00215
Cl10 -0.00032 -0.00067 -0.00034
Cl11 -0.00088 -0.00025 0.00112
Cl12 -0.00060 0.00155 0.00006
Cl13 -0.00101 -0.00011 0.00025
Cl14 0.02163 -0.03402 0.00159
Cl15 -0.00036 -0.00006 0.00101
Cl16 0.00015 -0.00015 -0.00205
Cl17 -0.00052 -0.00083 -0.00097
Cl18 0.00093 0.00667 -0.00275
Cl19 -0.00102 -0.00014 -0.00420
Cl20 -0.00069 0.00185 0.00123
Cl21 -0.00429 0.00391 -0.00068
Cl22 0.00071 0.00111 0.00043
Cl23 0.00062 0.00453 -0.00148
Cl24 0.00031 0.00110 0.00201
Cl25 -0.00080 0.00070 0.00243
Cl26 -0.00151 -0.00253 -0.00097
Cl27 0.00054 0.00022 -0.00112
Cl28 0.00054 0.00210 0.00079
K1 0.00045 -0.00102 -0.00013
K2 -0.00043 0.00175 0.00135
Ca1 -0.01206 0.00579 -0.00554
Ca2 -0.00097 -0.00127 0.00039
Ca3 0.00007 0.00064 -0.00256
Ca4 -0.00001 0.00077 0.00146
Ca5 0.00065 -0.00374 -0.00093
Ca6 -0.00041 -0.00486 -0.00221
Ca7 -0.00011 0.00079 0.00179
Ca8 0.00113 -0.00153 -0.00008
Ca9 0.00037 -0.00031 -0.00121
Ca10 -0.00321 0.00410 -0.00138
Ag1 -0.00098 0.00001 0.00024
Ag2 0.00061 0.00467 0.00040
Ag3 -0.00025 0.00020 0.00073
Hg1 0.00060 0.00020 0.00024

Cl14 moved by 0.00252 -0.01479 0.00000; energy -91324.119816
Na1 0.00103 -0.00398 -0.00052
Na2 -0.00002 0.00069 0.00174
Cl1 0.00052 0.00049 0.00030
Cl2 0.00113 -0.00135 -0.00858
Cl3 0.00005 0.00016 -0.00062
Cl4 -0.00483 -0.00028 -0.00204
Cl5 -0.00052 -0.00041 -0.00141
Cl6 0.00140 0.00057 0.00035
Cl7 0.00344 -0.00360 -0.00083
Cl8 0.00043 -0.00017 -0.00038
Cl9 -0.00206 -0.00058 -0.00050
Cl10 0.00051 -0.00022 0.00288
Cl11 -0.00078 -0.00037 0.00221
Cl12 -0.00027 -0.00071 -0.00033
Cl13 -0.00082 0.00023 -0.00021
Cl14 -0.02265 0.03314 -0.00143
Cl15 -0.00032 -0.00006 0.00059
Cl16 0.00012 -0.00054 -0.00115
Cl17 -0.00030 -0.00008 -0.00049
Cl18 -0.00253 -0.00658 0.00098
Cl19 0.00080 0.00041 0.00096
Cl20 -0.00038 -0.00066 0.00046
Cl21 0.00475 -0.00335 0.00040
Cl22 0.00096 0.00020 -0.00034
Cl23 -0.00088 -0.00238 0.00329
Cl24 0.00011 -0.00048 0.00099
Cl25 0.00073 -0.00047 -0.00220
Cl26 0.00181 0.00050 -0.00042
Cl27 0.00004 0.00011 -0.00058
Cl28 0.00061 -0.00040 0.00033
K1 0.00061 0.00035 0.00053
K2 0.00106 -0.00118 -0.00024
Ca1 0.01073 -0.00620 0.00357
Ca2 -0.00005 0.00007 0.00308
Ca3 -0.00083 -0.00002 -0.00071
Ca4 -0.00032 -0.00096 -0.00092
Ca5 0.00033 0.00390 0.00054
Ca6 -0.00038 0.00179 -0.00089
Ca7 -0.00027 -0.00041 0.00001
Ca8 0.00013 -0.00009 -0.00174
Ca9 0.00092 0.00143 0.00109
Ca10 0.00522 -0.00379 0.00094
Ag1 -0.00058 0.00019 -0.00084
Ag2 0.00111 -0.00529 0.00084
Ag3 0.00074 0.00084 -0.00004
Hg1 -0.00054 -0.00047 0.00138

Cl14 moved by -0.00134 -0.00457 0.01422; energy -91324.119940
Na1 0.00075 0.00071 0.00283
Na2 0.00012 0.00076 0.00185
Cl1 0.00050 0.00026 0.00059
Cl2 -0.00126 0.00164 -0.00014
Cl3 -0.00018 0.00086 0.00026
Cl4 0.00034 0.00104 -0.00111
Cl5 -0.00044 0.00060 -0.00101
Cl6 0.00019 -0.00053 0.00011
Cl7 0.00046 -0.00085 -0.00135
Cl8 0.00046 -0.00078 0.00009
Cl9 0.00161 0.00059 0.00058
Cl10 0.00119 -0.00165 0.00413
Cl11 -0.00070 -0.00045 0.00212
Cl12 -0.00032 0.00018 -0.00037
Cl13 -0.00090 0.00026 0.00022
Cl14 -0.01840 0.00628 -0.02069
Cl15 -0.00035 0.00003 0.00112
Cl16 0.00019 -0.00058 -0.00121
Cl17 -0.00035 -0.00065 0.00006
Cl18 -0.00183 -0.00421 -0.00060
Cl19 0.00191 -0.00061 0.00187
Cl20 -0.00043 0.00038 0.00054
Cl21 0.00113 -0.00122 -0.00091
Cl22 0.00076 0.00076 0.00038
Cl23 -0.00058 -0.00039 0.00150
Cl24 0.00025 0.00051 0.00165
Cl25 -0.00095 0.00135 0.00227
Cl26 -0.00136 -0.00076 -0.00115
Cl27 0.00005 -0.00029 -0.00021
Cl28 0.00041 0.00065 0.00028
K1 0.00054 -0.00039 0.00014
K2 0.00078 0.00005 0.00094
Ca1 0.00929 -0.00299 0.00582
Ca2 -0.00060 -0.00099 0.00073
Ca3 0.00001 -0.00009 -0.00228
Ca4 -0.00050 -0.00029 -0.00159
Ca5 0.00045 0.00150 0.00062
Ca6 -0.00036 -0.00076 -0.00088
Ca7 -0.00038 0.00016 -0.00087
Ca8 0.00052 0.00041 -0.00174
Ca9 0.00043 0.00030 -0.00134
Ca10 0.00562 -0.00113 0.00391
Ag1 -0.00054 0.00055 0.00010
Ag2 0.00116 -0.00045 0.00106
Ag3 0.00071 0.00073 0.00109
Hg1 0.00054 -0.00053 0.00067

Cl14 moved by 0.00134 0.00457 -0.01422; energy -91324.119929
Na1 0.00007 0.00033 -0.00122
Na2 0.00039 -0.00063 0.00260
Cl1 0.00104 0.00018 -0.00066
Cl2 0.00025 -0.00215 -0.00476
Cl3 0.00002 0.00044 -0.00066
Cl4 0.00028 -0.00075 0.00084
Cl5 -0.00038 0.00048 -0.00138
Cl6 -0.00093 -0.00087 0.00065
Cl7 -0.00066 0.00077 0.00041
Cl8 0.00008 0.00009 -0.00115
Cl9 -0.00088 -0.00253 0.00106
Cl10 -0.00097 0.00073 -0.00154
Cl11 -0.00095 -0.00017 0.00120
Cl12 -0.00054 0.00065 0.00010
Cl13 -0.00093 -0.00014 -0.00018
Cl14 0.01716 -0.00729 0.02125
Cl15 -0.00033 -0.00014 0.00048
Cl16 0.00007 -0.00011 -0.00198
Cl17 -0.00047 -0.00027 -0.00152
Cl18 0.00021 0.00422 -0.00111
Cl19 -0.00219 0.00091 -0.00518
Cl20 -0.00064 0.00081 0.00115
Cl21 -0.00079 0.00186 0.00060
Cl22 0.00091 0.00055 -0.00028
Cl23 0.00033 0.00259 0.00024
Cl24 0.00017 0.00011 0.00134
Cl25 0.00087 -0.00109 -0.00202
Cl26 0.00171 -0.00128 -0.00025
Cl27 0.00052 0.00063 -0.00149
Cl28 0.00074 0.00106 0.00083
K1 0.00053 -0.00028 0.00026
K2 -0.00009 0.00058 0.00000
Ca1 -0.01063 0.00250 -0.00796
Ca2 -0.00043 -0.00022 0.00274
Ca3 -0.00077 0.00070 -0.00099
Ca4 0.00018 0.00011 0.00215
Ca5 0.00052 -0.00134 -0.00101
Ca6 -0.00043 -0.00230 -0.00222
Ca7 -0.00001 0.00021 0.00267
Ca8 0.00075 -0.00201 -0.00006
Ca9 0.00087 0.00081 0.00122
Ca10 -0.00350 0.00148 -0.00427
Ag1 -0.00102 -0.00035 -0.00069
Ag2 0.00059 0.00055 0.00031
Ag3 -0.00022 0.00030 -0.00040
Hg1 -0.00049 0.00027 0.00094

Cl15 moved by 0.01500 0.00000 0.00000; energy -91324.119628
Na1 0.00064 0.00053 0.00030
Na2 -0.00089 0.00034 0.00193
Cl1 0.00126 0.00027 0.00004
Cl2 -0.00015 -0.00014 -0.00236
Cl3 0.01301 0.00214 0.00198
Cl4 0.00024 0.00006 -0.00038
Cl5 0.00079 -0.00100 -0.00531
Cl6 -0.00016 -0.00151 -0.00064
Cl7 0.00023 -0.00010 -0.00053
Cl8 0.00363 -0.00688 0.00071
Cl9 -0.00139 -0.00081 -0.00138
Cl10 -0.00048 -0.00006 0.00179
Cl11 -0.00121 -0.00050 0.00160
Cl12 -0.00007 0.00050 -0.00017
Cl13 -0.00139 0.00044 0.00041
Cl14 -0.00048 -0.00047 0.00011
Cl15 -0.06060 0.00093 0.01248
Cl16 -0.00080 -0.00105 -0.00044
Cl17 -0.00079 -0.00049 -0.00065
Cl18 -0.00110 0.00019 -0.00135
Cl19 0.00016 0.00017 -0.00145
Cl20 -0.00030 0.00059 0.00087
Cl21 0.00013 0.00003 -0.00038
Cl22 0.00227 -0.00172 0.00033
Cl23 0.00006 0.00124 0.00085
Cl24 0.00185 0.00263 0.00036
Cl25 0.00568 0.00079 0.00259
Cl26 0.00008 -0.00133 -0.00108
Cl27 0.00391 0.00488 -0.00360
Cl28 0.00023 0.00105 0.00033
K1 0.00222 -0.00039 0.00061
K2 0.00038 -0.00018 0.00094
Ca1 -0.00008 0.00054 -0.00075
Ca2 -0.00207 -0.00212 0.00113
Ca3 0.00236 -0.00121 -0.00389
Ca4 -0.00023 0.00154 -0.00020
Ca5 0.00027 -0.00025 0.00098
Ca6 -0.00090 -0.00192 -0.00073
Ca7 0.00704 0.00235 -0.00119
Ca8 0.00066 -0.00032 -0.00137
Ca9 0.02447 -0.00087 -0.00507
Ca10 0.00079 0.00024 0.00015
Ag1 -0.00076 0.00033 -0.00013
Ag2 0.00076 0.00001 0.00079
Ag3 0.00043 0.00036 0.00062
Hg1 0.00030 0.00116 0.00120

Cl15 moved by -0.01500 0.00000 0.00000; energy -91324.119631
Na1 0.00016 0.00053 0.00136
Na2 0.00141 -0.00019 0.00251
Cl1 0.00028 0.00018 -0.00011
Cl2 -0.00086 -0.00033 -0.00251
Cl3 -0.01296 -0.00079 -0.00227
Cl4 0.00035 0.00021 0.00009
Cl5 -0.00159 0.00208 0.00295
Cl6 -0.00058 0.00010 0.00138
Cl7 -0.00045 0.00004 -0.00043
Cl8 -0.00307 0.00607 -0.00175
Cl9 0.00210 -0.00113 0.00309
Cl10 0.00068 -0.00081 0.00077
Cl11 -0.00045 -0.00012 0.00173
Cl12 -0.00080 0.00032 -0.00010
Cl13 -0.00045 -0.00034 -0.00036
Cl14 -0.00038 -0.00041 0.00017
Cl15 0.06136 -0.00139 -0.01097
Cl16 0.00105 0.00038 -0.00281
Cl17 -0.00003 -0.00039 -0.00081
Cl18 -0.00053 -0.00024 -0.00035
Cl19 -0.00039 0.00011 -0.00180
Cl20 -0.00076 0.00061 0.00082
Cl21 0.00021 0.00060 0.00008
Cl22 -0.00061 0.00308 -0.00024
Cl23 -0.00030 0.00098 0.00089
Cl24 -0.00142 -0.00197 0.00261
Cl25 -0.00575 -0.00055 -0.00240
Cl26 0.00023 -0.00070 -0.00032
Cl27 -0.00335 -0.00463 0.00194
Cl28 0.00092 0.00065 0.00078
K1 -0.00113 -0.00025 -0.00017
K2 0.00024 0.00075 0.00019
Ca1 -0.00140 -0.00105 -0.00132
Ca2 0.00107 0.00088 0.00233
Ca3 -0.00238 0.00171 0.00009
Ca4 -0.00009 -0.00171 0.00075
Ca5 0.00070 0.00042 -0.00137
Ca6 0.00011 -0.00115 -0.00236
Ca7 -0.00739 -0.00188 0.00296
Ca8 0.00060 -0.00132 -0.00043
Ca9 -0.02560 0.00235 0.00540
Ca10 0.00122 0.00013 -0.00059
Ag1 -0.00080 -0.00012 -0.00047
Ag2 0.00098 0.00004 0.00060
Ag3 0.00006 0.00067 0.00008
Hg1 -0.00025 -0.00143 0.00041

Cl15 moved by -0.00252 0.01479 0.00000; energy -91324.119653
Na1 0.00053 0.00077 0.00143
Na2 0.00057 0.00075 0.00289
Cl1 0.00072 0.00125 -0.00009
Cl2 -0.00045 0.00007 -0.00206
Cl3 -0.00104 -0.00066 0.00008
Cl4 0.00029 0.00044 0.00027
Cl5 -0.00157 0.00090 0.00178
Cl6 -0.00060 -0.00066 0.00089
Cl7 -0.00029 -0.00026 -0.00086
Cl8 -0.00475 0.00461 -0.00082
Cl9 0.00075 -0.00265 0.00061
Cl10 0.00074 0.00242 0.00383
Cl11 -0.00090 0.00027 0.00186
Cl12 -0.00052 0.00020 -0.00008
Cl13 -0.00052 0.00408 0.00068
Cl14 -0.00034 -0.00042 0.00025
Cl15 0.01112 -0.05643 0.00838
Cl16 -0.00059 -0.00019 -0.00564
Cl17 -0.00086 0.00396 -0.00096
Cl18 -0.00067 -0.00041 -0.00115
Cl19 -0.00014 0.00076 -0.00200
Cl20 -0.00055 0.00080 0.00070
Cl21 0.00013 0.00077 0.00029
Cl22 -0.00052 0.00299 -0.00002
Cl23 0.00005 0.00151 0.00107
Cl24 0.00135 0.00088 0.00023
Cl25 -0.00157 -0.00087 -0.00094
Cl26 0.00017 -0.00066 -0.00056
Cl27 0.00368 -0.00087 -0.00198
Cl28 0.00066 0.00058 0.00051
K1 -0.00012 0.00091 -0.00058
K2 0.00011 -0.00026 0.00094
Ca1 -0.00053 0.00032 -0.00259
Ca2 -0.00108 -0.00175 0.00133
Ca3 -0.00286 0.00586 0.00008
Ca4 0.00062 -0.00371 0.00075
Ca5 0.00055 0.00050 -0.00089
Ca6 -0.00034 -0.00170 -0.00080
Ca7 0.00094 0.03546 -0.00757
Ca8 0.00036 -0.00363 -0.00098
Ca9 -0.00396 0.00563 0.00081
Ca10 0.00106 -0.00010 -0.00021
Ag1 -0.00075 -0.00011 -0.00055
Ag2 0.00085 -0.00009 0.00039
Ag3 -0.00007 0.00044 0.00120
Hg1 0.00033 -0.00177 0.00013

Cl15 moved by 0.00252 -0.01479 0.00000; energy -91324.119640
Na1 0.00029 0.00029 0.00021
Na2 -0.00007 -0.00062 0.00157
Cl1 0.00082 -0.00080 0.00002
Cl2 -0.00056 -0.00055 -0.00282
Cl3 0.00083 0.00195 -0.00050
Cl4 0.00030 -0.00017 -0.00054
Cl5 0.00075 0.00015 -0.00418
Cl6 -0.00013 -0.00072 -0.00013
Cl7 0.00007 0.00020 -0.00008
Cl8 0.00540 -0.00539 -0.00024
Cl9 -0.00002 0.00071 0.00112
Cl10 -0.00056 -0.00335 -0.00132
Cl11 -0.00075 -0.00089 0.00146
Cl12 -0.00034 0.00062 -0.00019
Cl13 -0.00128 -0.00389 -0.00060
Cl14 -0.00052 -0.00046 0.00004
Cl15 -0.01163 0.05896 -0.00766
Cl16 0.00087 -0.00048 0.00247
Cl17 0.00005 -0.00495 -0.00050
Cl18 -0.00097 0.00035 -0.00056
Cl19 -0.00008 -0.00048 -0.00124
Cl20 -0.00052 0.00039 0.00099
Cl21 0.00021 -0.00014 -0.00060
Cl22 0.00216 -0.00168 0.00012
Cl23 -0.00029 0.00070 0.00067
Cl24 -0.00092 -0.00026 0.00276
Cl25 0.00150 0.00111 0.00117
Cl26 0.00015 -0.00137 -0.00083
Cl27 -0.00311 0.00124 0.00027
Cl28 0.00049 0.00112 0.00060
K1 0.00119 -0.00157 0.00100
K2 0.00052 0.00083 0.00018
Ca1 -0.00096 -0.00085 0.00054
Ca2 0.00005 0.00056 0.00213
Ca3 0.00218 -0.00523 -0.00340
Ca4 -0.00097 0.00353 -0.00020
Ca5 0.00043 -0.00034 0.00050
Ca6 -0.00045 -0.00136 -0.00230
Ca7 -0.00156 -0.03767 0.01018
Ca8 0.00092 0.00203 -0.00081
Ca9 0.00519 -0.00456 -0.00091
Ca10 0.00094 0.00047 -0.00024
Ag1 -0.00081 0.00032 -0.00004
Ag2 0.00089 0.00013 0.00099
Ag3 0.00056 0.00059 -0.00052
Hg1 -0.00027 0.00152 0.00147

Cl15 moved by -0.00134 -0.00457 0.01422; energy -91324.119778
Na1 -0.00032 0.00073 -0.00006
Na2 0.00011 0.00000 0.00195
Cl1 0.00079 -0.00016 -0.00027
Cl2 -0.00068 -0.00021 -0.00255
Cl3 -0.00023 0.00114 -0.00142
Cl4 0.00032 0.00046 0.00030
Cl5 -0.00229 0.00206 0.00156
Cl6 -0.00061 0.00024 0.00112
Cl7 -0.00028 -0.00008 0.00021
Cl8 0.00117 0.00029 -0.00217
Cl9 -0.00004 -0.00076 0.01247
Cl10 0.00029 0.00063 0.00016
Cl11 -0.00075 -0.00040 0.00138
Cl12 -0.00035 0.00042 0.00046
Cl13 -0.00063 -0.00018 -0.00047
Cl14 -0.00014 -0.00019 0.00055
Cl15 0.01571 0.02759 -0.03394
Cl16 0.00136 -0.00292 0.00311
Cl17 -0.00004 -0.00285 -0.00087
Cl18 -0.00055 -0.00033 0.00000
Cl19 -0.00012 -0.00021 -0.00137
Cl20 -0.00062 0.00031 0.00116
Cl21 0.00016 0.00071 0.00019
Cl22 0.00099 0.00063 -0.00049
Cl23 -0.00012 0.00094 0.00103
Cl24 -0.00142 -0.00179 0.00238
Cl25 -0.00079 0.00010 -0.00077
Cl26 -0.00001 -0.00076 0.00027
Cl27 -0.00346 -0.00184 0.00012
Cl28 0.00075 0.00064 0.00115
K1 0.00033 -0.00090 0.00231
K2 0.00043 0.00078 0.00006
Ca1 -0.00105 -0.00233 -0.00199
Ca2 -0.00011 -0.00008 0.00311
Ca3 -0.00170 -0.00042 0.00300
Ca4 -0.00052 0.00034 0.00079
Ca5 0.00063 0.00042 -0.00169
Ca6 -0.00020 -0.00091 -0.00303
Ca7 -0.00368 -0.02019 0.01046
Ca8 0.00075 -0.00050 -0.00021
Ca9 -0.00499 -0.00067 0.00497
Ca10 0.00104 0.00011 -0.00123
Ag1 -0.00080 -0.00014 -0.00052
Ag2 0.00088 -0.00017 0.00042
Ag3 0.00086 0.00141 -0.00224
Hg1 -0.00007 -0.00097 0.00063

Cl15 moved by 0.00134 0.00457 -0.01422; energy -91324.119753
Na1 0.00114 0.00033 0.00170
Na2 0.00040 0.00014 0.00251
Cl1 0.00075 0.00061 0.00021
Cl2 -0.00033 -0.00027 -0.00233
Cl3 0.00006 0.00015 0.00101
Cl4 0.00027 -0.00018 -0.00058
Cl5 0.00143 -0.00097 -0.00393
Cl6 -0.00011 -0.00164 -0.00036
Cl7 0.00008 0.00001 -0.00116
Cl8 -0.00065 -0.00096 0.00111
Cl9 0.00080 -0.00119 -0.01120
Cl10 -0.00010 -0.00151 0.00240
Cl11 -0.00091 -0.00022 0.00194
Cl12 -0.00050 0.00040 -0.00073
Cl13 -0.00120 0.00028 0.00052
Cl14 -0.00073 -0.00069 -0.00027
Cl15 -0.01675 -0.02691 0.03587
Cl16 -0.00107 0.00216 -0.00622
Cl17 -0.00077 0.00192 -0.00059
Cl18 -0.00110 0.00028 -0.00172
Cl19 -0.00011 0.00050 -0.00188
Cl20 -0.00045 0.00089 0.00053
Cl21 0.00018 -0.00008 -0.00050
Cl22 0.00068 0.00066 0.00059
Cl23 -0.00011 0.00128 0.00072
Cl24 0.00188 0.00244 0.00060
Cl25 0.00075 0.00014 0.00102
Cl26 0.00033 -0.00129 -0.00168
Cl27 0.00400 0.00216 -0.00183
Cl28 0.00040 0.00107 -0.00004
K1 0.00079 0.00030 -0.00174
K2 0.00020 -0.00021 0.00107
Ca1 -0.00043 0.00184 -0.00008
Ca2 -0.00092 -0.00113 0.00035
Ca3 0.00124 0.00097 -0.00645
Ca4 0.00019 -0.00053 -0.00024
Ca5 0.00034 -0.00027 0.00130
Ca6 -0.00059 -0.00216 -0.00008
Ca7 0.00327 0.01978 -0.00865
Ca8 0.00052 -0.00111 -0.00160
Ca9 0.00633 0.00181 -0.00517
Ca10 0.00096 0.00027 0.00079
Ag1 -0.00076 0.00035 -0.00007
Ag2 0.00086 0.00022 0.00097
Ag3 -0.00037 -0.00039 0.00294
Hg1 0.00012 0.00072 0.00099

Cl16 moved by 0.01500 0.00000 0.00000; energy -91324.119835
Na1 0.00015 0.00040 0.00117
Na2 0.00876 0.00069 0.00126
Cl1 0.00111 0.00034 -0.00014
Cl2 0.00002 -0.00002 -0.00243
Cl3 0.00091 0.00170 -0.00123
Cl4 -0.00001 0.00009 -0.00009
Cl5 0.00020 -0.00054 -0.00125
Cl6 -0.00055 -0.00081 0.00011
Cl7 0.00002 -0.00042 0.00093
Cl8 0.00054 -0.00128 -0.00439
Cl9 -0.00007 -0.00144 0.00162
Cl10 0.00027 0.00003 0.00266
Cl11 -0.00103 -0.00040 0.00152
Cl12 0.00208 0.00282 0.00231
Cl13 -0.00123 -0.00004 0.00001
Cl14 -0.00011 -0.00037 0.00026
Cl15 -0.00126 -0.00096 0.00172
Cl16 -0.03396 -0.00465 -0.00345
Cl17 -0.00111 0.00068 -0.00011
Cl18 0.00447 -0.00078 -0.00187
Cl19 0.00282 -0.00424 -0.00180
Cl20 -0.00027 0.00050 0.00090
Cl21 0.00041 0.00048 -0.00009
Cl22 0.00109 0.00076 0.00008
Cl23 -0.00016 0.00126 0.00112
Cl24 0.00013 0.00044 0.00149
Cl25 0.00038 0.00002 0.00031
Cl26 -0.00053 0.00142 -0.00117
Cl27 0.00424 -0.00045 0.00082
Cl28 -0.00001 -0.00096 -0.00085
K1 0.00170 -0.00064 0.00034
K2 -0.00136 -0.00125 0.00063
Ca1 -0.00063 -0.00015 -0.00095
Ca2 -0.00064 -0.00130 0.00181
Ca3 0.00013 -0.00010 -0.00115
Ca4 0.00045 0.00103 0.00127
Ca5 -0.00114 0.00121 0.00028
Ca6 0.00023 -0.00181 -0.00262
Ca7 0.00823 0.00338 0.01309
Ca8 0.00043 -0.00125 -0.00121
Ca9 -0.00060 0.00180 -0.00079
Ca10 0.00161 0.00108 -0.00118
Ag1 -0.00073 0.00035 -0.00022
Ag2 0.00084 -0.00054 0.00049
Ag3 0.00408 0.00408 -0.00977
Hg1 0.00010 -0.00018 0.00065

Cl16 moved by -0.01500 0.00000 0.00000; energy -91324.119836
Na1 0.00066 0.00066 0.00047
Na2 -0.00730 -0.00051 0.00307
Cl1 0.00043 0.00011 0.00007
Cl2 -0.00103 -0.00045 -0.00245
Cl3 -0.00106 -0.00039 0.00081
Cl4 0.00060 0.00018 -0.00019
Cl5 -0.00102 0.00163 -0.00115
Cl6 -0.00018 -0.00059 0.00065
Cl7 -0.00025 0.00035 -0.00185
Cl8 0.00000 0.00057 0.00330
Cl9 0.00081 -0.00050 0.00003
Cl10 -0.00008 -0.00092 -0.00010
Cl11 -0.00062 -0.00022 0.00180
Cl12 -0.00291 -0.00194 -0.00254
Cl13 -0.00060 0.00015 0.00003
Cl14 -0.00076 -0.00051 0.00003
Cl15 0.00059 0.00084 -0.00010
Cl16 0.03312 0.00415 0.00033
Cl17 0.00030 -0.00158 -0.00134
Cl18 -0.00617 0.00072 0.00020
Cl19 -0.00300 0.00443 -0.00146
Cl20 -0.00079 0.00069 0.00079
Cl21 -0.00006 0.00015 -0.00021
Cl22 0.00058 0.00055 0.00001
Cl23 -0.00009 0.00096 0.00063
Cl24 0.00029 0.00018 0.00151
Cl25 -0.00045 0.00022 -0.00008
Cl26 0.00086 -0.00343 -0.00024
Cl27 -0.00372 0.00079 -0.00257
Cl28 0.00117 0.00265 0.00195
K1 -0.00063 -0.00011 0.00007
K2 0.00198 0.00182 0.00049
Ca1 -0.00085 -0.00037 -0.00110
Ca2 -0.00038 0.00008 0.00166
Ca3 -0.00088 0.00070 -0.00212
Ca4 -0.00077 -0.00120 -0.00071
Ca5 0.00209 -0.00105 -0.00068
Ca6 -0.00100 -0.00126 -0.00050
Ca7 -0.00851 -0.00305 -0.01146
Ca8 0.00083 -0.00036 -0.00060
Ca9 0.00188 -0.00070 0.00068
Ca10 0.00040 -0.00070 0.00073
Ag1 -0.00083 -0.00015 -0.00037
Ag2 0.00090 0.00058 0.00089
Ag3 -0.00351 -0.00312 0.01070
Hg1 -0.00004 -0.00009 0.00097

Cl16 moved by -0.00252 0.01479 0.00000; energy -91324.119844
Na1 0.00060 0.00068 0.00103
Na2 -0.00190 0.00192 0.00250
Cl1 0.00075 0.00062 0.00019
Cl2 -0.00032 0.00039 -0.00239
Cl3 0.00068 0.00104 -0.00105
Cl4 0.00010 0.00121 0.00010
Cl5 -0.00139 0.00205 -0.00126
Cl6 -0.00043 -0.00061 0.00022
Cl7 -0.00127 -0.00061 -0.00207
Cl8 -0.00049 -0.00143 0.00131
Cl9 0.00036 -0.00146 0.00071
Cl10 0.00019 -0.00029 0.00180
Cl11 -0.00101 -0.00010 0.00225
Cl12 0.00132 0.00138 0.00142
Cl13 -0.00112 0.00132 -0.00028
Cl14 -0.00051 -0.00026 -0.00006
Cl15 -0.00089 0.00012 -0.00207
Cl16 0.00133 -0.03248 -0.00353
Cl17 0.00000 0.00177 0.00142
Cl18 -0.00040 -0.00113 -0.00112
Cl19 -0.00385 0.00395 -0.00147
Cl20 -0.00053 0.00055 0.00113
Cl21 0.00021 0.00101 0.00003
Cl22 0.00090 0.00136 -0.00006
Cl23 0.00003 0.00131 0.00119
Cl24 0.00028 0.00033 0.00141
Cl25 -0.00014 -0.00006 -0.00032
Cl26 0.00064 0.00362 -0.00208
Cl27 0.00028 -0.00106 -0.00093
Cl28 0.00009 0.00213 0.00309
K1 0.00141 0.01389 -0.00047
K2 -0.00052 -0.00020 0.00063
Ca1 -0.00098 -0.00041 -0.00031
Ca2 -0.00074 -0.00183 0.00189
Ca3 -0.00090 0.00124 -0.00078
Ca4 0.00051 -0.00137 -0.00122
Ca5 0.00081 0.00038 -0.00102
Ca6 -0.00085 -0.00075 -0.00245
Ca7 0.00179 0.00504 0.00647
Ca8 0.00034 -0.00149 -0.00193
Ca9 0.00129 0.00082 0.00076
Ca10 0.00158 -0.00099 0.00117
Ag1 -0.00070 -0.00036 -0.00064
Ag2 0.00078 -0.00061 0.00051
Ag3 0.00257 0.00160 -0.00419
Hg1 0.00009 -0.00223 0.00051

Cl16 moved by 0.00252 -0.01479 0.00000; energy -91324.119860
Na1 0.00022 0.00038 0.00061
Na2 0.00237 -0.00175 0.00196
Cl1 0.00079 -0.00017 -0.00025
Cl2 -0.00070 -0.00086 -0.00249
Cl3 -0.00083 0.00026 0.00065
Cl4 0.00049 -0.00093 -0.00037
Cl5 0.00055 -0.00096 -0.00114
Cl6 -0.00030 -0.00078 0.00054
Cl7 0.00105 0.00056 0.00111
Cl8 0.00102 0.00074 -0.00234
Cl9 0.00038 -0.00048 0.00095
Cl10 0.00000 -0.00060 0.00076
Cl11 -0.00065 -0.00052 0.00108
Cl12 -0.00216 -0.00055 -0.00168
Cl13 -0.00071 -0.00119 0.00031
Cl14 -0.00035 -0.00062 0.00034
Cl15 0.00021 -0.00023 0.00364
Cl16 -0.00127 0.03071 0.00022
Cl17 -0.00084 -0.00272 -0.00292
Cl18 -0.00121 0.00107 -0.00059
Cl19 0.00375 -0.00376 -0.00179
Cl20 -0.00053 0.00064 0.00056
Cl21 0.00013 -0.00038 -0.00033
Cl22 0.00077 -0.00005 0.00015
Cl23 -0.00027 0.00091 0.00056
Cl24 0.00014 0.00029 0.00159
Cl25 0.00007 0.00030 0.00054
Cl26 -0.00035 -0.00572 0.00072
Cl27 0.00031 0.00139 -0.00076
Cl28 0.00105 -0.00044 -0.00194
K1 -0.00026 -0.01358 0.00084
K2 0.00114 0.00076 0.00049
Ca1 -0.00050 -0.00010 -0.00175
Ca2 -0.00029 0.00062 0.00158
Ca3 0.00014 -0.00063 -0.00250
Ca4 -0.00084 0.00117 0.00179
Ca5 0.00017 -0.00021 0.00062
Ca6 0.00006 -0.00231 -0.00066
Ca7 -0.00213 -0.00455 -0.00450
Ca8 0.00093 -0.00013 0.00012
Ca9 0.00001 0.00031 -0.00087
Ca10 0.00042 0.00135 -0.00163
Ag1 -0.00086 0.00056 0.00004
Ag2 0.00096 0.00066 0.00087
Ag3 -0.00207 -0.00046 0.00481
Hg1 -0.00003 0.00197 0.00110

Cl16 moved by -0.00134 -0.00457 0.01422; energy -91324.119508
Na1 -0.00031 0.00095 -0.00052
Na2 -0.00115 -0.00058 0.00582
Cl1 0.00075 0.00054 -0.00004
Cl2 -0.00099 -0.00049 -0.00320
Cl3 -0.00098 -0.00082 0.00031
Cl4 0.00067 -0.00005 -0.00052
Cl5 -0.00017 -0.00015 -0.00278
Cl6 -0.00054 -0.00077 0.00182
Cl7 0.00535 -0.00169 0.00471
Cl8 -0.00345 0.00193 0.00521
Cl9 0.00074 -0.00035 0.00020
Cl10 0.00059 0.00102 0.00536
Cl11 -0.00112 0.00010 0.00281
Cl12 0.00009 0.00159 -0.00053
Cl13 -0.00055 -0.00014 -0.00041
Cl14 -0.00012 -0.00088 0.00048
Cl15 0.00106 -0.00366 0.00509
Cl16 0.00352 0.00843 -0.07704
Cl17 -0.00032 0.00233 -0.00114
Cl18 -0.00681 0.00081 -0.00057
Cl19 0.00062 -0.00033 -0.00383
Cl20 -0.00047 0.00109 0.00162
Cl21 -0.00011 0.00065 0.00030
Cl22 0.00084 0.00023 0.00006
Cl23 0.00037 0.00154 0.00162
Cl24 0.00000 -0.00025 0.00279
Cl25 0.00013 -0.00020 0.00155
Cl26 -0.00028 -0.00898 -0.00011
Cl27 0.00296 0.00013 -0.00168
Cl28 -0.00066 0.00753 0.00475
K1 0.00025 -0.00444 0.00243
K2 0.00076 0.00043 0.00212
Ca1 -0.00016 0.00019 -0.00409
Ca2 -0.00048 0.00040 0.00192
Ca3 0.00101 0.00202 -0.00540
Ca4 0.00050 -0.00264 0.00093
Ca5 0.00159 -0.00169 0.00040
Ca6 -0.00153 -0.00326 -0.00376
Ca7 0.00806 0.00354 0.03005
Ca8 0.00047 -0.00216 -0.00222
Ca9 -0.00081 0.00207 0.00001
Ca10 -0.00017 0.00233 -0.00024
Ag1 -0.00072 -0.00084 -0.00116
Ag2 0.00082 -0.00007 0.00069
Ag3 -0.00929 -0.00660 0.02364
Hg1 0.00004 0.00115 0.00260

Cl16 moved by 0.00134 0.00457 -0.01422; energy -91324.119554
Na1 0.00110 0.00011 0.00217
Na2 0.00170 0.00071 -0.00134
Cl1 0.00079 -0.00009 -0.00002
Cl2 -0.00004 0.00002 -0.00168
Cl3 0.00082 0.00212 -0.00071
Cl4 -0.00007 0.00032 0.00024
Cl5 -0.00064 0.00119 0.00039
Cl6 -0.00019 -0.00062 -0.00106
Cl7 -0.00542 0.00159 -0.00555
Cl8 0.00407 -0.00268 -0.00637
Cl9 -0.00001 -0.00154 0.00137
Cl10 -0.00040 -0.00192 -0.00285
Cl11 -0.00054 -0.00072 0.00052
Cl12 -0.00096 -0.00078 0.00023
Cl13 -0.00127 0.00025 0.00045
Cl14 -0.00074 0.00001 -0.00021
Cl15 -0.00178 0.00361 -0.00359
Cl16 -0.00164 -0.00807 0.07356
Cl17 -0.00049 -0.00324 -0.00030
Cl18 0.00508 -0.00085 -0.00114
Cl19 -0.00086 0.00065 0.00058
Cl20 -0.00059 0.00011 0.00006
Cl21 0.00045 -0.00002 -0.00061
Cl22 0.00083 0.00108 0.00004
Cl23 -0.00061 0.00067 0.00012
Cl24 0.00042 0.00087 0.00021
Cl25 -0.00020 0.00044 -0.00132
Cl26 0.00059 0.00681 -0.00130
Cl27 -0.00239 0.00020 0.00001
Cl28 0.00179 -0.00571 -0.00358
K1 0.00082 0.00385 -0.00200
K2 -0.00014 0.00012 -0.00099
Ca1 -0.00132 -0.00073 0.00204
Ca2 -0.00054 -0.00161 0.00155
Ca3 -0.00176 -0.00142 0.00213
Ca4 -0.00083 0.00246 -0.00040
Ca5 -0.00061 0.00186 -0.00078
Ca6 0.00074 0.00018 0.00066
Ca7 -0.00920 -0.00372 -0.02991
Ca8 0.00080 0.00056 0.00041
Ca9 0.00212 -0.00096 -0.00015
Ca10 0.00217 -0.00195 -0.00019
Ag1 -0.00084 0.00103 0.00056
Ag2 0.00092 0.00013 0.00070
Ag3 0.00887 0.00707 -0.02094
Hg1 0.00002 -0.00139 -0.00097

Cl17 moved by 0.01500 0.00000 0.00000; energy -91324.119658
Na1 0.00035 0.00051 0.00083
Na2 -0.00034 -0.00050 0.00200
Cl1 0.01409 0.00155 0.00131
Cl2 -0.00034 0.00025 -0.00267
Cl3 0.00034 0.00091 -0.00012
Cl4 0.00026 0.00002 -0.00007
Cl5 -0.00049 0.00033 -0.00135
Cl6 -0.00055 -0.00055 0.00014
Cl7 -0.00011 0.00012 -0.00035
Cl8 0.00209 0.00504 -0.00241
Cl9 0.00018 -0.00108 0.00077
Cl10 -0.00087 -0.00246 0.00448
Cl11 0.00026 -0.00161 -0.00425
Cl12 -0.00035 0.00048 -0.00010
Cl13 0.00121 -0.00305 0.00067
Cl14 -0.00007 -0.00049 0.00022
Cl15 -0.00072 -0.00060 0.00099
Cl16 -0.00058 -0.00005 -0.00149
Cl17 -0.05714 0.00075 0.00560
Cl18 -0.00078 -0.00023 -0.00105
Cl19 0.00296 0.00077 0.00146
Cl20 -0.00067 0.00090 0.00117
Cl21 -0.00021 0.00048 -0.00023
Cl22 0.00093 0.00323 0.00037
Cl23 0.00058 0.00109 0.00137
Cl24 0.00039 0.00050 0.00151
Cl25 0.00039 0.00025 0.00021
Cl26 -0.00039 -0.00097 -0.00085
Cl27 0.00151 -0.00178 -0.00080
Cl28 0.00059 0.00063 0.00037
K1 0.00056 -0.00015 0.00003
K2 0.00349 -0.00066 -0.00175
Ca1 -0.00016 -0.00016 -0.00150
Ca2 -0.00231 -0.00166 0.00210
Ca3 -0.00021 -0.00087 -0.00094
Ca4 0.02360 0.00094 -0.00557
Ca5 0.00070 0.00026 -0.00007
Ca6 -0.00070 -0.00171 -0.00163
Ca7 0.00469 -0.00012 0.00068
Ca8 0.00498 -0.00149 -0.00018
Ca9 0.00059 0.00088 -0.00017
Ca10 0.00128 0.00050 -0.00120
Ag1 -0.00132 -0.00021 0.00034
Ag2 0.00078 0.00000 0.00072
Ag3 0.00044 0.00069 0.00038
Hg1 0.00104 -0.00071 0.00108

Cl17 moved by -0.01500 0.00000 0.00000; energy -91324.119679
Na1 0.00046 0.00055 0.00082
Na2 0.00085 0.00062 0.00245
Cl1 -0.01277 -0.00118 -0.00148
Cl2 -0.00066 -0.00074 -0.00219
Cl3 -0.00049 0.00039 -0.00028
Cl4 0.00032 0.00025 -0.00021
Cl5 -0.00032 0.00075 -0.00104
Cl6 -0.00017 -0.00085 0.00062
Cl7 -0.00011 -0.00018 -0.00060
Cl8 -0.00154 -0.00566 0.00133
Cl9 0.00055 -0.00086 0.00087
Cl10 0.00109 0.00153 -0.00189
Cl11 -0.00195 0.00098 0.00752
Cl12 -0.00051 0.00034 -0.00017
Cl13 -0.00302 0.00310 -0.00061
Cl14 -0.00079 -0.00039 0.00006
Cl15 0.00004 0.00045 0.00063
Cl16 0.00083 -0.00066 -0.00173
Cl17 0.05454 -0.00134 -0.00656
Cl18 -0.00086 0.00018 -0.00065
Cl19 -0.00313 -0.00047 -0.00465
Cl20 -0.00039 0.00029 0.00052
Cl21 0.00055 0.00015 -0.00008
Cl22 0.00076 -0.00190 -0.00027
Cl23 -0.00082 0.00112 0.00037
Cl24 0.00003 0.00012 0.00149
Cl25 -0.00046 -0.00001 0.00002
Cl26 0.00070 -0.00106 -0.00058
Cl27 -0.00093 0.00214 -0.00090
Cl28 0.00055 0.00108 0.00074
K1 0.00051 -0.00052 0.00036
K2 -0.00312 0.00128 0.00311
Ca1 -0.00132 -0.00035 -0.00056
Ca2 0.00126 0.00049 0.00136
Ca3 -0.00055 0.00147 -0.00234
Ca4 -0.02178 -0.00124 0.00561
Ca5 0.00027 -0.00010 -0.00032
Ca6 -0.00009 -0.00136 -0.00148
Ca7 -0.00504 0.00034 0.00116
Ca8 -0.00375 -0.00018 -0.00174
Ca9 0.00070 0.00023 0.00005
Ca10 0.00074 -0.00012 0.00073
Ag1 -0.00024 0.00041 -0.00093
Ag2 0.00096 0.00005 0.00066
Ag3 0.00005 0.00035 0.00032
Hg1 -0.00098 0.00046 0.00051

Cl17 moved by -0.00252 0.01479 0.00000; energy -91324.119591
Na1 0.00047 0.00025 0.00084
Na2 0.00004 -0.00024 0.00145
Cl1 0.00015 -0.00110 -0.00003
Cl2 0.00048 -0.00032 -0.00249
Cl3 0.00008 0.00204 -0.00016
Cl4 -0.00031 -0.00010 -0.00109
Cl5 -0.00009 0.00285 -0.00069
Cl6 -0.00008 -0.00125 -0.00026
Cl7 -0.00001 0.00003 -0.00031
Cl8 0.00433 0.00156 -0.00226
Cl9 0.00046 -0.00065 0.00016
Cl10 -0.00100 0.00107 -0.00658
Cl11 -0.00303 -0.00107 0.00562
Cl12 -0.00026 0.00096 0.00019
Cl13 -0.00420 0.00244 0.00008
Cl14 -0.00069 -0.00084 -0.00022
Cl15 -0.00032 0.00452 -0.00030
Cl16 0.00138 0.00205 0.00219
Cl17 0.01006 -0.06538 0.00303
Cl18 -0.00094 0.00039 -0.00039
Cl19 -0.00028 -0.00095 -0.00179
Cl20 -0.00048 0.00104 0.00138
Cl21 0.00048 -0.00006 -0.00074
Cl22 0.00329 0.00850 0.00173
Cl23 -0.00009 0.00099 0.00095
Cl24 0.00044 0.00103 0.00182
Cl25 0.00002 0.00076 -0.00003
Cl26 0.00035 -0.00221 -0.00169
Cl27 -0.00266 0.00265 -0.00031
Cl28 0.00045 0.00154 0.00096
K1 0.00067 -0.00178 -0.00002
K2 -0.00054 0.00204 0.00106
Ca1 -0.00151 -0.00021 0.00121
Ca2 -0.00076 -0.00134 0.00121
Ca3 -0.00102 -0.00133 -0.00040
Ca4 -0.00499 0.00556 0.00207
Ca5 0.00043 -0.00078 -0.00032
Ca6 -0.00057 -0.00206 -0.00202
Ca7 -0.00216 0.03462 -0.00366
Ca8 -0.00053 0.00470 -0.00029
Ca9 0.00166 -0.00342 -0.00009
Ca10 0.00123 0.00110 0.00005
Ag1 -0.00052 0.00057 -0.00057
Ag2 0.00085 0.00003 0.00102
Ag3 0.00054 0.00054 -0.00056
Hg1 -0.00080 0.00124 0.00033

Cl17 moved by 0.00252 -0.01479 0.00000; energy -91324.119615
Na1 0.00035 0.00081 0.00081
Na2 0.00047 0.00038 0.00300
Cl1 0.00143 0.00157 -0.00002
Cl2 -0.00151 -0.00016 -0.00239
Cl3 -0.00025 -0.00074 -0.00024
Cl4 0.00091 0.00039 0.00082
Cl5 -0.00073 -0.00178 -0.00170
Cl6 -0.00064 -0.00015 0.00102
Cl7 -0.00020 -0.00010 -0.00064
Cl8 -0.00374 -0.00228 0.00119
Cl9 0.00027 -0.00130 0.00149
Cl10 0.00118 -0.00199 0.00905
Cl11 0.00135 0.00048 -0.00226
Cl12 -0.00060 -0.00014 -0.00045
Cl13 0.00247 -0.00236 -0.00005
Cl14 -0.00017 -0.00004 0.00050
Cl15 -0.00035 -0.00456 0.00187
Cl16 -0.00109 -0.00272 -0.00534
Cl17 -0.01076 0.06195 -0.00401
Cl18 -0.00071 -0.00045 -0.00132
Cl19 0.00004 0.00123 -0.00149
Cl20 -0.00058 0.00017 0.00032
Cl21 -0.00013 0.00069 0.00045
Cl22 -0.00171 -0.00739 -0.00173
Cl23 -0.00014 0.00122 0.00081
Cl24 -0.00002 -0.00040 0.00118
Cl25 -0.00010 -0.00052 0.00025
Cl26 -0.00003 0.00018 0.00028
Cl27 0.00319 -0.00230 -0.00137
Cl28 0.00069 0.00017 0.00017
K1 0.00039 0.00111 0.00041
K2 0.00115 -0.00148 0.00009
Ca1 0.00002 -0.00030 -0.00327
Ca2 -0.00027 0.00009 0.00227
Ca3 0.00025 0.00195 -0.00287
Ca4 0.00470 -0.00569 -0.00150
Ca5 0.00055 0.00094 -0.00008
Ca6 -0.00022 -0.00102 -0.00110
Ca7 0.00167 -0.03148 0.00510
Ca8 0.00175 -0.00635 -0.00164
Ca9 -0.00035 0.00452 -0.00003
Ca10 0.00077 -0.00074 -0.00048
Ag1 -0.00103 -0.00036 -0.00004
Ag2 0.00089 0.00002 0.00036
Ag3 -0.00004 0.00049 0.00125
Hg1 0.00087 -0.00161 0.00139

Cl17 moved by -0.00134 -0.00457 0.01422; energy -91324.119731
Na1 0.00041 0.00043 0.00038
Na2 0.00023 -0.00010 0.00287
Cl1 0.00137 0.00114 -0.00112
Cl2 -0.00183 -0.00071 -0.00286
Cl3 -0.00014 0.00016 -0.00061
Cl4 0.00111 0.00003 0.00106
Cl5 -0.00088 -0.00167 -0.00165
Cl6 -0.00054 -0.00098 0.00137
Cl7 0.00003 0.00031 -0.00004
Cl8 -0.00243 -0.00343 -0.00021
Cl9 0.00029 -0.00131 0.00174
Cl10 0.00192 -0.00661 0.01056
Cl11 -0.00565 0.00167 0.00796
Cl12 -0.00044 0.00029 0.00022
Cl13 0.00088 0.00005 -0.00127
Cl14 -0.00010 -0.00048 0.00100
Cl15 -0.00022 -0.00161 0.00091
Cl16 0.00043 0.00106 -0.00245
Cl17 0.01021 0.02334 -0.04097
Cl18 -0.00091 0.00037 -0.00049
Cl19 0.00113 0.00059 -0.00176
Cl20 -0.00050 0.00147 0.00179
Cl21 0.00021 0.00029 0.00117
Cl22 0.00069 0.00081 -0.00161
Cl23 0.00063 0.00106 0.00215
Cl24 0.00014 0.00029 0.00130
Cl25 -0.00005 -0.00016 0.00009
Cl26 0.00028 -0.00108 0.00377
Cl27 0.00094 0.00024 -0.00177
Cl28 0.00067 0.00125 0.00118
K1 0.00029 0.00011 0.00039
K2 -0.00259 0.00065 0.00386
Ca1 0.00042 0.00102 -0.00504
Ca2 -0.00069 -0.00059 0.00338
Ca3 -0.00025 0.00141 -0.00236
Ca4 -0.00687 -0.00181 0.00673
Ca5 0.00059 0.00010 -0.00158
Ca6 -0.00058 -0.00211 -0.00234
Ca7 -0.00046 -0.01445 0.00772
Ca8 0.00053 -0.00250 0.00689
Ca9 0.00046 0.00121 0.00105
Ca10 0.00006 0.00008 -0.00170
Ag1 -0.00041 0.00067 -0.00190
Ag2 0.00089 0.00029 -0.00027
Ag3 0.00020 -0.00002 -0.00034
Hg1 0.00049 -0.00077 0.00287

Cl17 moved by 0.00134 0.00457 -0.01422; energy -91324.119745
Na1 0.00041 0.00063 0.00127
Na2 0.00028 0.00025 0.00160
Cl1 0.00019 -0.00067 0.00106
Cl2 0.00078 0.00022 -0.00202
Cl3 -0.00002 0.00113 0.00021
Cl4 -0.00051 0.00025 -0.00133
Cl5 0.00006 0.00271 -0.00076
Cl6 -0.00018 -0.00041 -0.00060
Cl7 -0.00024 -0.00037 -0.00090
Cl8 0.00299 0.00272 -0.00082
Cl9 0.00045 -0.00062 -0.00008
Cl10 -0.00182 0.00587 -0.00821
Cl11 0.00408 -0.00234 -0.00472
Cl12 -0.00042 0.00052 -0.00049
Cl13 -0.00269 0.00009 0.00129
Cl14 -0.00077 -0.00039 -0.00072
Cl15 -0.00046 0.00147 0.00069
Cl16 -0.00017 -0.00176 -0.00078
Cl17 -0.01070 -0.02439 0.03991
Cl18 -0.00073 -0.00042 -0.00122
Cl19 -0.00135 -0.00029 -0.00152
Cl20 -0.00056 -0.00028 -0.00010
Cl21 0.00014 0.00033 -0.00147
Cl22 0.00099 0.00054 0.00169
Cl23 -0.00087 0.00115 -0.00040
Cl24 0.00028 0.00033 0.00170
Cl25 -0.00003 0.00039 0.00014
Cl26 0.00004 -0.00094 -0.00503
Cl27 -0.00034 0.00007 0.00007
Cl28 0.00048 0.00045 -0.00006
K1 0.00077 -0.00077 0.00002
K2 0.00304 -0.00005 -0.00260
Ca1 -0.00191 -0.00152 0.00297
Ca2 -0.00034 -0.00063 0.00011
Ca3 -0.00051 -0.00079 -0.00094
Ca4 0.00665 0.00155 -0.00609
Ca5 0.00038 0.00007 0.00119
Ca6 -0.00021 -0.00095 -0.00077
Ca7 0.00002 0.01526 -0.00579
Ca8 0.00047 0.00062 -0.00934
Ca9 0.00083 -0.00009 -0.00117
Ca10 0.00192 0.00028 0.00126
Ag1 -0.00115 -0.00046 0.00129
Ag2 0.00086 -0.00024 0.00165
Ag3 0.00029 0.00104 0.00104
Hg1 -0.00041 0.00040 -0.00117

Cl18 moved by 0.01500 0.00000 0.00000; energy -91324.119802
Na1 0.00271 0.00127 -0.00223
Na2 -0.00173 0.00034 -0.00019
Cl1 0.00072 0.00028 0.00002
Cl2 -0.00101 -0.00045 -0.00225
Cl3 0.00011 0.00057 0.00004
Cl4 0.00091 0.00043 -0.00026
Cl5 -0.00099 0.00072 -0.00136
Cl6 0.00006 -0.00069 0.00023
Cl7 0.00436 0.00076 -0.00260
Cl8 0.00062 -0.00063 -0.00065
Cl9 0.00198 -0.00422 0.00646
Cl10 -0.00009 -0.00076 0.00132
Cl11 -0.00106 -0.00033 0.00198
Cl12 0.00386 -0.00507 -0.00093
Cl13 -0.00071 0.00025 -0.00003
Cl14 -0.00129 0.00118 -0.00050
Cl15 -0.00063 0.00005 0.00110
Cl16 0.00551 0.00099 -0.00701
Cl17 -0.00037 -0.00057 -0.00086
Cl18 -0.03737 0.00057 0.00050
Cl19 0.00141 0.00187 -0.00024
Cl20 -0.00059 -0.00107 -0.00110
Cl21 -0.00015 -0.00007 -0.00026
Cl22 0.00077 0.00068 -0.00017
Cl23 0.00041 0.00097 0.00071
Cl24 0.00052 0.00041 0.00136
Cl25 0.00004 0.00020 -0.00018
Cl26 0.00197 -0.00444 -0.00115
Cl27 -0.00132 0.00010 -0.00026
Cl28 0.00445 0.00717 0.00322
K1 -0.00012 -0.00084 0.00017
K2 0.00161 -0.00151 -0.00046
Ca1 0.00015 0.00122 -0.00094
Ca2 -0.00060 -0.00061 0.00167
Ca3 -0.00190 0.00011 -0.00191
Ca4 -0.00059 -0.00020 -0.00058
Ca5 0.00437 0.00372 0.00097
Ca6 -0.00351 -0.00040 -0.00049
Ca7 0.00081 0.00064 0.00205
Ca8 0.00082 -0.00018 -0.00048
Ca9 0.00116 0.00087 -0.00011
Ca10 -0.00088 -0.00169 -0.00001
Ag1 -0.00084 -0.00051 -0.00058
Ag2 0.00083 0.00060 0.00088
Ag3 0.01538 -0.00224 0.00384
Hg1 0.00021 0.00047 0.00129

Cl18 moved by -0.01500 0.00000 0.00000; energy -91324.119834
Na1 -0.00185 -0.00023 0.00388
Na2 0.00214 -0.00020 0.00457
Cl1 0.00083 0.00017 -0.00009
Cl2 -0.00001 -0.00002 -0.00263
Cl3 -0.00026 0.00073 -0.00044
Cl4 -0.00032 -0.00015 -0.00002
Cl5 0.00016 0.00033 -0.00102
Cl6 -0.00078 -0.00071 0.00053
Cl7 -0.00474 -0.00084 0.00171
Cl8 -0.00008 -0.00008 -0.00041
Cl9 -0.00124 0.00223 -0.00472
Cl10 0.00027 -0.00014 0.00122
Cl11 -0.00060 -0.00029 0.00134
Cl12 -0.00477 0.00600 0.00067
Cl13 -0.00112 -0.00013 0.00008
Cl14 0.00044 -0.00203 0.00078
Cl15 -0.00006 -0.00016 0.00051
Cl16 -0.00513 -0.00165 0.00368
Cl17 -0.00045 -0.00035 -0.00060
Cl18 0.03436 -0.00028 -0.00259
Cl19 -0.00166 -0.00162 -0.00303
Cl20 -0.00045 0.00225 0.00277
Cl21 0.00049 0.00067 -0.00006
Cl22 0.00090 0.00063 0.00027
Cl23 -0.00064 0.00124 0.00104
Cl24 -0.00010 0.00021 0.00164
Cl25 -0.00011 0.00004 0.00040
Cl26 -0.00163 0.00234 -0.00026
Cl27 0.00189 0.00024 -0.00141
Cl28 -0.00325 -0.00533 -0.00206
K1 0.00119 0.00016 0.00022
K2 -0.00101 0.00211 0.00161
Ca1 -0.00163 -0.00172 -0.00111
Ca2 -0.00043 -0.00061 0.00179
Ca3 0.00113 0.00050 -0.00137
Ca4 0.00026 0.00002 0.00114
Ca5 -0.00344 -0.00375 -0.00142
Ca6 0.00271 -0.00266 -0.00263
Ca7 -0.00118 -0.00026 -0.00023
Ca8 0.00045 -0.00142 -0.00131
Ca9 0.00014 0.00024 -0.00001
Ca10 0.00288 0.00207 -0.00045
Ag1 -0.00071 0.00071 -0.00002
Ag2 0.00091 -0.00056 0.00050
Ag3 -0.01337 0.00301 -0.00273
Hg1 -0.00014 -0.00072 0.00032

Cl18 moved by -0.00252 0.01479 0.00000; energy -91324.119568
Na1 0.00088 0.00387 -0.00246
Na2 0.00027 0.00240 0.00272
Cl1 0.00065 0.00062 0.00049
Cl2 -0.00051 0.00086 -0.00253
Cl3 -0.00020 0.00052 -0.00066
Cl4 0.00039 0.00133 -0.00015
Cl5 0.00078 0.00408 -0.00492
Cl6 -0.00046 -0.00017 0.00022
Cl7 0.00052 -0.00176 -0.00087
Cl8 0.00025 -0.00043 -0.00036
Cl9 -0.00130 0.00041 -0.00290
Cl10 0.00013 0.00018 0.00125
Cl11 -0.00064 -0.00001 0.00235
Cl12 -0.00640 0.00490 0.00006
Cl13 -0.00086 0.00047 0.00001
Cl14 0.00059 0.00600 -0.00184
Cl15 -0.00008 -0.00042 0.00034
Cl16 -0.00151 -0.00180 -0.00028
Cl17 -0.00062 -0.00005 -0.00020
Cl18 0.00555 -0.06985 -0.01145
Cl19 0.00113 0.00101 -0.00038
Cl20 -0.00239 0.00207 0.00516
Cl21 -0.00031 0.00570 0.00143
Cl22 0.00069 0.00076 0.00034
Cl23 -0.00035 0.00185 0.00124
Cl24 -0.00008 -0.00025 0.00183
Cl25 0.00001 -0.00021 -0.00035
Cl26 -0.00165 0.00238 -0.00033
Cl27 0.00057 -0.00132 -0.00059
Cl28 0.00415 0.00083 0.00185
K1 0.00053 -0.00039 0.00091
K2 -0.00057 0.00584 0.00424
Ca1 0.00034 -0.00328 -0.00022
Ca2 -0.00030 -0.00113 0.00157
Ca3 0.00039 0.00078 -0.00079
Ca4 -0.00034 -0.00079 -0.00102
Ca5 0.00043 0.03971 0.00940
Ca6 0.00099 -0.00001 -0.00310
Ca7 -0.00017 0.00047 0.00026
Ca8 0.00079 -0.00234 -0.00251
Ca9 0.00071 0.00170 0.00148
Ca10 -0.00017 -0.00073 0.00035
Ag1 -0.00097 -0.00069 -0.00055
Ag2 0.00125 -0.00223 0.00045
Ag3 -0.00208 0.00187 0.00021
Hg1 -0.00005 -0.00277 0.00035

Cl18 moved by 0.00252 -0.01479 0.00000; energy -91324.119577
Na1 -0.00008 -0.00279 0.00415
Na2 0.00021 -0.00225 0.00170
Cl1 0.00089 -0.00016 -0.00056
Cl2 -0.00050 -0.00134 -0.00236
Cl3 0.00004 0.00078 0.00026
Cl4 0.00020 -0.00106 -0.00012
Cl5 -0.00158 -0.00296 0.00248
Cl6 -0.00026 -0.00122 0.00054
Cl7 -0.00070 0.00171 -0.00009
Cl8 0.00029 -0.00027 -0.00069
Cl9 0.00203 -0.00231 0.00455
Cl10 0.00005 -0.00107 0.00130
Cl11 -0.00102 -0.00061 0.00098
Cl12 0.00542 -0.00400 -0.00033
Cl13 -0.00096 -0.00035 0.00003
Cl14 -0.00150 -0.00702 0.00219
Cl15 -0.00060 0.00030 0.00126
Cl16 0.00175 0.00110 -0.00288
Cl17 -0.00019 -0.00086 -0.00127
Cl18 -0.00733 0.06726 0.00914
Cl19 -0.00136 -0.00071 -0.00287
Cl20 0.00131 -0.00090 -0.00344
Cl21 0.00065 -0.00499 -0.00171
Cl22 0.00098 0.00054 -0.00024
Cl23 0.00010 0.00036 0.00052
Cl24 0.00050 0.00086 0.00116
Cl25 -0.00007 0.00045 0.00057
Cl26 0.00199 -0.00443 -0.00107
Cl27 -0.00001 0.00164 -0.00105
Cl28 -0.00298 0.00083 -0.00074
K1 0.00053 -0.00027 -0.00051
K2 0.00126 -0.00567 -0.00344
Ca1 -0.00184 0.00274 -0.00185
Ca2 -0.00072 -0.00007 0.00191
Ca3 -0.00115 -0.00018 -0.00248
Ca4 0.00001 0.00060 0.00156
Ca5 0.00070 -0.03670 -0.00901
Ca6 -0.00178 -0.00302 -0.00001
Ca7 -0.00021 -0.00010 0.00153
Ca8 0.00048 0.00073 0.00070
Ca9 0.00059 -0.00056 -0.00159
Ca10 0.00217 0.00107 -0.00079
Ag1 -0.00059 0.00089 -0.00005
Ag2 0.00050 0.00228 0.00093
Ag3 0.00265 -0.00077 0.00050
Hg1 0.00010 0.00250 0.00127

Cl18 moved by -0.00134 -0.00457 0.01422; energy -91324.119773
Na1 -0.00367 -0.00451 0.01881
Na2 -0.00129 -0.00015 0.00216
Cl1 0.00066 0.00048 0.00029
Cl2 -0.00034 -0.00020 -0.00265
Cl3 0.00013 0.00030 0.00035
Cl4 0.00014 -0.00009 -0.00063
Cl5 -0.00112 -0.00276 -0.00010
Cl6 -0.00015 -0.00112 0.00036
Cl7 -0.00276 -0.00024 -0.00040
Cl8 0.00031 -0.00048 -0.00003
Cl9 0.00294 -0.00366 0.00502
Cl10 -0.00004 -0.00050 0.00209
Cl11 -0.00070 -0.00015 0.00207
Cl12 0.00120 -0.00108 -0.00187
Cl13 -0.00099 0.00008 0.00017
Cl14 -0.00119 -0.00460 0.00045
Cl15 -0.00085 -0.00033 0.00160
Cl16 -0.00109 -0.00051 -0.00117
Cl17 -0.00054 -0.00016 -0.00039
Cl18 0.00401 0.01180 -0.03938
Cl19 0.00060 0.00115 -0.00189
Cl20 -0.00217 0.00441 0.00367
Cl21 0.00027 -0.00048 -0.00052
Cl22 0.00086 0.00029 0.00064
Cl23 -0.00033 0.00133 0.00075
Cl24 0.00026 0.00046 0.00206
Cl25 -0.00014 -0.00016 0.00140
Cl26 0.00047 -0.00185 -0.00165
Cl27 -0.00132 -0.00069 0.00672
Cl28 0.00093 0.00226 -0.00004
K1 0.00069 -0.00002 0.00030
K2 0.00014 0.00209 0.00315
Ca1 -0.00128 0.00155 -0.00094
Ca2 -0.00050 -0.00058 0.00114
Ca3 -0.00117 0.00066 -0.00344
Ca4 -0.00033 -0.00043 -0.00044
Ca5 0.00056 -0.00293 0.00328
Ca6 0.00038 -0.00251 -0.00070
Ca7 0.00136 -0.00004 -0.00031
Ca8 0.00072 -0.00178 -0.00216
Ca9 0.00055 0.00214 -0.00213
Ca10 0.00158 0.00071 0.00115
Ag1 -0.00070 0.00012 -0.00022
Ag2 0.00080 0.00086 0.00125
Ag3 0.00290 0.00021 0.00106
Hg1 0.00016 0.00110 0.00118

Cl18 moved by 0.00134 0.00457 -0.01422; energy -91324.119802
Na1 0.00410 0.00515 -0.01583
Na2 0.00174 0.00030 0.00225
Cl1 0.00087 -0.00003 -0.00035
Cl2 -0.00067 -0.00028 -0.00223
Cl3 -0.00029 0.00101 -0.00074
Cl4 0.00045 0.00037 0.00035
Cl5 0.00031 0.00390 -0.00231
Cl6 -0.00057 -0.00028 0.00040
Cl7 0.00252 0.00017 -0.00055
Cl8 0.00023 -0.00022 -0.00102
Cl9 -0.00215 0.00169 -0.00333
Cl10 0.00023 -0.00040 0.00045
Cl11 -0.00096 -0.00047 0.00125
Cl12 -0.00205 0.00189 0.00161
Cl13 -0.00084 0.00004 -0.00013
Cl14 0.00031 0.00366 -0.00017
Cl15 0.00017 0.00021 0.00000
Cl16 0.00136 -0.00019 -0.00199
Cl17 -0.00028 -0.00076 -0.00106
Cl18 -0.00513 -0.01113 0.03663
Cl19 -0.00083 -0.00087 -0.00136
Cl20 0.00108 -0.00317 -0.00194
Cl21 0.00007 0.00108 0.00020
Cl22 0.00081 0.00103 -0.00054
Cl23 0.00009 0.00089 0.00100
Cl24 0.00016 0.00016 0.00093
Cl25 0.00007 0.00040 -0.00117
Cl26 -0.00016 -0.00017 0.00024
Cl27 0.00192 0.00103 -0.00868
Cl28 0.00019 -0.00058 0.00113
K1 0.00037 -0.00065 0.00009
K2 0.00048 -0.00156 -0.00202
Ca1 -0.00021 -0.00205 -0.00111
Ca2 -0.00053 -0.00063 0.00233
Ca3 0.00041 -0.00005 0.00016
Ca4 0.00000 0.00025 0.00099
Ca5 0.00040 0.00285 -0.00371
Ca6 -0.00115 -0.00056 -0.00240
Ca7 -0.00176 0.00042 0.00211
Ca8 0.00054 0.00016 0.00036
Ca9 0.00074 -0.00104 0.00201
Ca10 0.00043 -0.00034 -0.00159
Ag1 -0.00085 0.00009 -0.00037
Ag2 0.00094 -0.00080 0.00013
Ag3 -0.00246 0.00084 -0.00041
Hg1 -0.00010 -0.00137 0.00043

Cl19 moved by 0.01500 0.00000 0.00000; energy -91324.119801
Na1 0.00055 0.00043 0.00043
Na2 0.00166 0.00030 0.00219
Cl1 0.00192 -0.00092 -0.00219
Cl2 0.00043 -0.00120 -0.00233
Cl3 -0.00027 0.00065 -0.00027
Cl4 0.00001 0.00081 -0.00035
Cl5 -0.00018 0.00087 -0.00118
Cl6 0.00010 -0.00062 -0.00018
Cl7 -0.00042 -0.00071 -0.00110
Cl8 -0.00003 -0.00132 0.00033
Cl9 0.00060 -0.00111 0.00088
Cl10 0.00032 -0.00053 0.00134
Cl11 -0.00044 -0.00016 0.00224
Cl12 -0.00066 0.00045 -0.00007
Cl13 -0.00161 0.00096 0.00037
Cl14 0.00035 -0.00123 0.00214
Cl15 -0.00006 -0.00004 0.00082
Cl16 0.00302 -0.00366 -0.00162
Cl17 0.00261 -0.00011 0.00095
Cl18 0.00072 0.00150 0.00054
Cl19 -0.03820 -0.00328 -0.00002
Cl20 -0.00060 0.00072 0.00100
Cl21 0.00042 0.00048 -0.00005
Cl22 0.00103 0.00076 0.00006
Cl23 -0.00024 0.00113 0.00063
Cl24 0.00014 0.00019 0.00141
Cl25 -0.00024 0.00016 -0.00001
Cl26 0.00391 -0.00031 -0.00232
Cl27 0.00185 0.00162 -0.00188
Cl28 0.00079 0.00099 0.00057
K1 0.00066 -0.00023 0.00020
K2 0.01859 -0.00016 0.00051
Ca1 -0.00186 -0.00036 -0.00063
Ca2 -0.00003 0.00023 0.00199
Ca3 -0.00032 0.00068 -0.00151
Ca4 0.00344 0.00198 0.00657
Ca5 0.00034 -0.00077 -0.00041
Ca6 -0.00026 -0.00124 -0.00150
Ca7 -0.00192 0.00089 0.00031
Ca8 -0.00035 -0.00102 -0.00118
Ca9 0.00057 -0.00024 0.00015
Ca10 0.00521 0.00336 -0.00851
Ag1 -0.00067 -0.00002 -0.00028
Ag2 0.00104 0.00036 0.00051
Ag3 -0.00080 0.00092 0.00079
Hg1 -0.00116 -0.00121 0.00073

Cl19 moved by -0.01500 0.00000 0.00000; energy -91324.119812
Na1 0.00027 0.00063 0.00122
Na2 -0.00116 -0.00021 0.00227
Cl1 -0.00037 0.00136 0.00210
Cl2 -0.00144 0.00072 -0.00255
Cl3 0.00010 0.00064 -0.00013
Cl4 0.00058 -0.00053 0.00007
Cl5 -0.00064 0.00019 -0.00122
Cl6 -0.00081 -0.00078 0.00093
Cl7 0.00021 0.00063 0.00014
Cl8 0.00058 0.00060 -0.00137
Cl9 0.00014 -0.00082 0.00077
Cl10 -0.00013 -0.00037 0.00121
Cl11 -0.00121 -0.00046 0.00110
Cl12 -0.00020 0.00037 -0.00020
Cl13 -0.00021 -0.00083 -0.00032
Cl14 -0.00122 0.00035 -0.00184
Cl15 -0.00061 -0.00007 0.00078
Cl16 -0.00279 0.00305 -0.00157
Cl17 -0.00348 -0.00082 -0.00247
Cl18 -0.00235 -0.00154 -0.00223
Cl19 0.03662 0.00360 -0.00330
Cl20 -0.00047 0.00048 0.00069
Cl21 -0.00008 0.00015 -0.00025
Cl22 0.00064 0.00055 0.00004
Cl23 -0.00001 0.00109 0.00112
Cl24 0.00028 0.00043 0.00159
Cl25 0.00016 0.00008 0.00024
Cl26 -0.00366 -0.00176 0.00099
Cl27 -0.00126 -0.00127 0.00017
Cl28 0.00036 0.00072 0.00055
K1 0.00041 -0.00044 0.00019
K2 -0.01671 0.00066 0.00063
Ca1 0.00038 -0.00014 -0.00143
Ca2 -0.00098 -0.00143 0.00148
Ca3 -0.00044 -0.00007 -0.00177
Ca4 -0.00368 -0.00214 -0.00594
Ca5 0.00063 0.00093 0.00002
Ca6 -0.00053 -0.00183 -0.00161
Ca7 0.00151 -0.00053 0.00150
Ca8 0.00161 -0.00059 -0.00061
Ca9 0.00073 0.00135 -0.00027
Ca10 -0.00310 -0.00298 0.00803
Ag1 -0.00088 0.00022 -0.00032
Ag2 0.00070 -0.00031 0.00087
Ag3 0.00128 0.00011 -0.00010
Hg1 0.00121 0.00096 0.00088

Cl19 moved by -0.00252 0.01479 0.00000; energy -91324.119841
Na1 0.00028 0.00087 0.00053
Na2 0.00135 0.01117 0.00144
Cl1 -0.00042 0.00020 0.00128
Cl2 -0.00161 0.00065 -0.00248
Cl3 -0.00014 0.00158 -0.00035
Cl4 0.00074 0.00172 -0.00141
Cl5 -0.00033 0.00157 -0.00116
Cl6 0.00016 -0.00089 -0.00091
Cl7 -0.00055 -0.00004 0.00128
Cl8 -0.00096 0.00107 -0.00414
Cl9 0.00031 -0.00129 0.00076
Cl10 -0.00003 -0.00083 0.00077
Cl11 -0.00051 -0.00018 0.00242
Cl12 -0.00045 0.00130 0.00032
Cl13 -0.00033 0.00372 0.00205
Cl14 -0.00155 -0.00075 -0.00122
Cl15 -0.00035 0.00057 0.00063
Cl16 -0.00469 0.00340 -0.00150
Cl17 -0.00030 -0.00151 -0.00081
Cl18 0.00065 0.00087 0.00050
Cl19 0.00279 -0.03324 0.00146
Cl20 -0.00054 0.00094 0.00118
Cl21 0.00026 0.00059 -0.00018
Cl22 0.00079 0.00103 0.00022
Cl23 -0.00028 0.00141 0.00094
Cl24 0.00015 0.00077 0.00195
Cl25 0.00007 0.00019 -0.00002
Cl26 0.00060 -0.00191 -0.00098
Cl27 0.00168 0.00101 -0.00181
Cl28 0.00065 0.00168 0.00089
K1 0.00061 -0.00174 0.00023
K2 -0.00420 0.00175 0.00045
Ca1 -0.00047 -0.00002 -0.00042
Ca2 0.00057 -0.00206 0.00068
Ca3 -0.00034 -0.00037 -0.00107
Ca4 0.00100 0.00545 0.00749
Ca5 0.00037 -0.00130 -0.00051
Ca6 -0.00032 -0.00244 -0.00221
Ca7 0.00056 0.00105 0.00243
Ca8 0.00086 -0.00074 -0.00114
Ca9 0.00060 -0.00085 0.00005
Ca10 0.00302 0.00608 -0.00908
Ag1 -0.00081 -0.00007 0.00005
Ag2 0.00126 -0.00073 0.00114
Ag3 0.00047 0.00088 -0.00064
Hg1 -0.00062 -0.00058 0.00096

Cl19 moved by 0.00252 -0.01479 0.00000; energy -91324.119842
Na1 0.00053 0.00019 0.00112
Na2 -0.00071 -0.01005 0.00293
Cl1 0.00196 0.00026 -0.00135
Cl2 0.00062 -0.00113 -0.00240
Cl3 -0.00002 -0.00027 -0.00005
Cl4 -0.00016 -0.00147 0.00116
Cl5 -0.00048 -0.00049 -0.00123
Cl6 -0.00087 -0.00051 0.00165
Cl7 0.00033 -0.00003 -0.00221
Cl8 0.00149 -0.00176 0.00303
Cl9 0.00043 -0.00065 0.00089
Cl10 0.00021 -0.00008 0.00177
Cl11 -0.00114 -0.00044 0.00093
Cl12 -0.00041 -0.00047 -0.00059
Cl13 -0.00152 -0.00367 -0.00207
Cl14 0.00069 -0.00012 0.00150
Cl15 -0.00033 -0.00068 0.00097
Cl16 0.00483 -0.00399 -0.00169
Cl17 -0.00050 0.00059 -0.00064
Cl18 -0.00227 -0.00092 -0.00220
Cl19 -0.00299 0.03222 -0.00460
Cl20 -0.00053 0.00025 0.00051
Cl21 0.00008 0.00005 -0.00013
Cl22 0.00088 0.00029 -0.00013
Cl23 0.00004 0.00081 0.00081
Cl24 0.00027 -0.00015 0.00105
Cl25 -0.00014 0.00005 0.00025
Cl26 -0.00026 -0.00013 -0.00044
Cl27 -0.00109 -0.00068 0.00010
Cl28 0.00050 0.00003 0.00023
K1 0.00046 0.00106 0.00016
K2 0.00479 -0.00113 0.00068
Ca1 -0.00101 -0.00049 -0.00163
Ca2 -0.00160 0.00084 0.00279
Ca3 -0.00042 0.00098 -0.00220
Ca4 -0.00135 -0.00551 -0.00691
Ca5 0.00060 0.00145 0.00011
Ca6 -0.00047 -0.00064 -0.00091
Ca7 -0.00095 -0.00066 -0.00062
Ca8 0.00040 -0.00088 -0.00067
Ca9 0.00070 0.00196 -0.00017
Ca10 -0.00105 -0.00558 0.00865
Ag1 -0.00075 0.00028 -0.00065
Ag2 0.00049 0.00077 0.00024
Ag3 0.00002 0.00016 0.00133
Hg1 0.00068 0.00031 0.00066

Cl19 moved by -0.00134 -0.00457 0.01422; energy -91324.119458
Na1 -0.00005 -0.00029 -0.00010
Na2 -0.00037 -0.00348 0.00525
Cl1 -0.00284 0.00279 0.00281
Cl2 -0.00035 -0.00048 -0.00385
Cl3 -0.00016 0.00023 -0.00022
Cl4 -0.00014 -0.00349 0.00008
Cl5 -0.00046 0.00009 -0.00186
Cl6 -0.00243 -0.00155 0.00480
Cl7 -0.00127 0.00389 0.00266
Cl8 0.00301 -0.00602 0.00522
Cl9 0.00049 -0.00074 0.00171
Cl10 0.00011 -0.00098 0.00291
Cl11 0.00072 0.00053 0.00579
Cl12 -0.00038 0.00042 -0.00050
Cl13 -0.00033 0.00272 -0.00119
Cl14 0.00383 -0.00204 0.00362
Cl15 -0.00021 -0.00059 0.00102
Cl16 0.00106 -0.00091 -0.00380
Cl17 0.00203 0.00016 -0.00066
Cl18 -0.00017 0.00089 -0.00117
Cl19 0.00648 0.01455 -0.08174
Cl20 -0.00028 0.00110 0.00143
Cl21 0.00020 -0.00034 0.00008
Cl22 0.00062 0.00116 -0.00020
Cl23 0.00018 0.00089 0.00209
Cl24 0.00014 0.00063 0.00252
Cl25 -0.00007 0.00009 0.00127
Cl26 -0.00373 -0.00152 -0.00048
Cl27 -0.00130 -0.00145 -0.00024
Cl28 0.00043 0.00089 0.00067
K1 0.00050 0.00001 0.00103
K2 -0.00054 -0.00019 0.00326
Ca1 -0.00132 0.00081 -0.00332
Ca2 -0.00001 -0.00232 0.00247
Ca3 -0.00017 0.00156 -0.00476
Ca4 0.00202 0.00311 0.02198
Ca5 0.00053 -0.00011 -0.00013
Ca6 -0.00037 -0.00321 -0.00256
Ca7 -0.00152 0.00116 0.00106
Ca8 0.00082 -0.00119 -0.00301
Ca9 0.00055 0.00142 -0.00042
Ca10 -0.00601 -0.01070 0.03389
Ag1 -0.00039 0.00104 -0.00178
Ag2 0.00019 0.00133 0.00060
Ag3 0.00078 -0.00044 0.00086
Hg1 0.00018 0.00053 0.00292

Cl19 moved by 0.00134 0.00457 -0.01422; energy -91324.119513
Na1 0.00086 0.00134 0.00175
Na2 0.00088 0.00380 -0.00077
Cl1 0.00441 -0.00237 -0.00290
Cl2 -0.00067 0.00002 -0.00104
Cl3 0.00000 0.00107 -0.00017
Cl4 0.00072 0.00372 -0.00037
Cl5 -0.00036 0.00098 -0.00054
Cl6 0.00167 0.00014 -0.00398
Cl7 0.00104 -0.00390 -0.00358
Cl8 -0.00253 0.00542 -0.00639
Cl9 0.00024 -0.00119 -0.00007
Cl10 0.00007 0.00007 -0.00036
Cl11 -0.00240 -0.00116 -0.00250
Cl12 -0.00048 0.00039 0.00021
Cl13 -0.00149 -0.00258 0.00127
Cl14 -0.00462 0.00115 -0.00329
Cl15 -0.00048 0.00048 0.00059
Cl16 -0.00074 0.00018 0.00061
Cl17 -0.00285 -0.00108 -0.00077
Cl18 -0.00149 -0.00097 -0.00057
Cl19 -0.00549 -0.01297 0.07735
Cl20 -0.00078 0.00009 0.00026
Cl21 0.00014 0.00096 -0.00039
Cl22 0.00105 0.00015 0.00030
Cl23 -0.00042 0.00133 -0.00035
Cl24 0.00028 0.00000 0.00049
Cl25 0.00001 0.00016 -0.00104
Cl26 0.00400 -0.00051 -0.00094
Cl27 0.00188 0.00178 -0.00145
Cl28 0.00071 0.00080 0.00044
K1 0.00057 -0.00068 -0.00063
K2 0.00112 0.00074 -0.00212
Ca1 -0.00015 -0.00132 0.00127
Ca2 -0.00101 0.00110 0.00097
Ca3 -0.00059 -0.00099 0.00146
Ca4 -0.00276 -0.00387 -0.02298
Ca5 0.00045 0.00030 -0.00024
Ca6 -0.00042 0.00014 -0.00054
Ca7 0.00115 -0.00078 0.00070
Ca8 0.00045 -0.00041 0.00119
Ca9 0.00074 -0.00030 0.00028
Ca10 0.00727 0.01018 -0.03166
Ag1 -0.00117 -0.00082 0.00118
Ag2 0.00154 -0.00128 0.00079
Ag3 -0.00028 0.00146 -0.00015
Hg1 -0.00012 -0.00080 -0.00129

Cl20 moved by 0.01500 0.00000 0.00000; energy -91324.119676
Na1 0.00212 0.00094 0.00056
Na2 0.00058 -0.00025 0.00211
Cl1 0.00093 0.00004 -0.00030
Cl2 -0.00071 -0.00034 -0.00266
Cl3 -0.00026 0.00081 -0.00027
Cl4 0.00069 0.00010 0.00027
Cl5 0.00007 0.00128 -0.00324
Cl6 0.00002 -0.00059 0.00032
Cl7 0.00121 0.00324 0.00118
Cl8 0.00031 -0.00009 -0.00054
Cl9 0.00136 -0.00163 0.00094
Cl10 -0.00014 -0.00055 0.00132
Cl11 0.00262 0.00300 0.00423
Cl12 -0.00069 -0.00052 0.00407
Cl13 -0.00063 -0.00015 -0.00003
Cl14 -0.00079 -0.00066 0.00014
Cl15 -0.00011 -0.00004 0.00074
Cl16 0.00039 -0.00030 -0.00150
Cl17 -0.00055 -0.00043 -0.00070
Cl18 -0.00090 -0.00191 -0.00317
Cl19 -0.00018 0.00013 -0.00137
Cl20 -0.05387 0.00170 0.00136
Cl21 -0.00035 0.00295 -0.00081
Cl22 -0.00062 0.00089 -0.00060
Cl23 0.00499 -0.00618 0.00160
Cl24 0.00253 0.00184 -0.00109
Cl25 -0.00054 0.00036 -0.00013
Cl26 0.00046 -0.00092 -0.00073
Cl27 0.00029 0.00021 -0.00107
Cl28 0.00742 0.00034 0.00141
K1 0.00008 -0.00033 0.00013
K2 0.00033 0.00056 0.00074
Ca1 -0.00061 -0.00047 -0.00116
Ca2 -0.00023 -0.00025 0.00303
Ca3 -0.00101 -0.00103 -0.00153
Ca4 -0.00073 -0.00020 -0.00061
Ca5 0.00624 0.00167 -0.00697
Ca6 0.02535 -0.00202 0.00461
Ca7 -0.00025 0.00015 0.00092
Ca8 0.00512 -0.00226 -0.00195
Ca9 0.00118 0.00071 0.00023
Ca10 0.00101 -0.00060 -0.00063
Ag1 -0.00258 -0.00037 -0.00021
Ag2 0.00146 0.00077 0.00000
Ag3 -0.00096 0.00084 0.00050
Hg1 -0.00008 -0.00044 0.00091

Cl20 moved by -0.01500 0.00000 0.00000; energy -91324.119681
Na1 -0.00132 0.00015 0.00109
Na2 -0.00007 0.00039 0.00234
Cl1 0.00062 0.00041 0.00023
Cl2 -0.00030 -0.00014 -0.00222
Cl3 0.00010 0.00049 -0.00013
Cl4 -0.00010 0.00018 -0.00055
Cl5 -0.00089 -0.00021 0.00084
Cl6 -0.00074 -0.00081 0.00044
Cl7 -0.00143 -0.00334 -0.00214
Cl8 0.00023 -0.00061 -0.00051
Cl9 -0.00062 -0.00033 0.00070
Cl10 0.00033 -0.00037 0.00122
Cl11 -0.00423 -0.00355 -0.00085
Cl12 -0.00014 0.00134 -0.00436
Cl13 -0.00120 0.00027 0.00008
Cl14 -0.00007 -0.00022 0.00014
Cl15 -0.00057 -0.00008 0.00086
Cl16 -0.00013 -0.00039 -0.00170
Cl17 -0.00027 -0.00049 -0.00076
Cl18 -0.00075 0.00187 0.00147
Cl19 -0.00005 0.00016 -0.00188
Cl20 0.05512 -0.00076 0.00133
Cl21 0.00068 -0.00234 0.00051
Cl22 0.00230 0.00043 0.00063
Cl23 -0.00528 0.00852 0.00015
Cl24 -0.00216 -0.00124 0.00414
Cl25 0.00048 -0.00011 0.00036
Cl26 -0.00015 -0.00112 -0.00068
Cl27 0.00028 0.00012 -0.00063
Cl28 -0.00630 0.00139 -0.00035
K1 0.00099 -0.00034 0.00027
K2 0.00029 0.00000 0.00039
Ca1 -0.00087 -0.00003 -0.00089
Ca2 -0.00082 -0.00097 0.00043
Ca3 0.00024 0.00165 -0.00175
Ca4 0.00040 0.00002 0.00116
Ca5 -0.00526 -0.00145 0.00634
Ca6 -0.02839 -0.00103 -0.00846
Ca7 -0.00013 0.00023 0.00089
Ca8 -0.00383 0.00066 0.00014
Ca9 0.00012 0.00039 -0.00035
Ca10 0.00099 0.00098 0.00019
Ag1 0.00102 0.00056 -0.00039
Ag2 0.00027 -0.00072 0.00139
Ag3 0.00146 0.00021 0.00020
Hg1 0.00014 0.00018 0.00071

Cl20 moved by -0.00252 0.01479 0.00000; energy -91324.119773
Na1 -0.00015 0.00769 0.00284
Na2 -0.00008 0.00030 0.00185
Cl1 0.00005 0.00008 0.00075
Cl2 -0.00046 -0.00020 -0.00257
Cl3 0.00003 0.00040 -0.00054
Cl4 0.00015 0.00063 -0.00070
Cl5 -0.00044 0.00028 -0.00159
Cl6 -0.00036 0.00054 0.00054
Cl7 0.00283 0.00204 0.00124
Cl8 0.00036 0.00024 -0.00052
Cl9 -0.00066 0.00055 0.00066
Cl10 0.00038 0.00138 0.00137
Cl11 0.00173 0.00095 0.00339
Cl12 -0.00099 -0.00103 -0.00206
Cl13 -0.00085 -0.00025 0.00008
Cl14 -0.00065 0.00080 0.00028
Cl15 -0.00039 0.00015 0.00058
Cl16 0.00000 -0.00041 -0.00114
Cl17 -0.00008 0.00002 0.00036
Cl18 -0.00244 0.00150 0.00368
Cl19 0.00002 0.00051 -0.00102
Cl20 0.00985 -0.04139 0.00087
Cl21 0.00158 0.00492 -0.00276
Cl22 0.00121 -0.00139 -0.00050
Cl23 -0.00887 0.00765 -0.00055
Cl24 0.00055 -0.00060 0.00103
Cl25 0.00107 0.00168 -0.00153
Cl26 0.00027 -0.00008 -0.00042
Cl27 0.00006 0.00035 -0.00059
Cl28 -0.00011 -0.00024 0.00041
K1 0.00061 -0.00004 0.00037
K2 0.00042 -0.00040 0.00002
Ca1 -0.00075 -0.00313 -0.00116
Ca2 -0.00047 0.00040 0.00198
Ca3 -0.00104 -0.00031 -0.00081
Ca4 -0.00028 -0.00061 -0.00100
Ca5 0.00284 0.00723 -0.00721
Ca6 -0.00730 0.00434 -0.00273
Ca7 -0.00013 -0.00082 0.00018
Ca8 -0.00121 0.00760 0.00277
Ca9 0.00081 0.00108 0.00160
Ca10 0.00092 -0.00181 -0.00071
Ag1 -0.00010 -0.00017 0.00044
Ag2 0.00126 -0.00084 0.00205
Ag3 0.00078 0.00059 -0.00019
Hg1 0.00004 -0.00019 0.00102

Cl20 moved by 0.00252 -0.01479 0.00000; energy -91324.119751
Na1 0.00106 -0.00751 -0.00140
Na2 0.00058 -0.00017 0.00260
Cl1 0.00148 0.00037 -0.00081
Cl2 -0.00056 -0.00028 -0.00230
Cl3 -0.00019 0.00090 0.00015
Cl4 0.00044 -0.00036 0.00042
Cl5 -0.00039 0.00078 -0.00077
Cl6 -0.00036 -0.00194 0.00021
Cl7 -0.00308 -0.00211 -0.00221
Cl8 0.00018 -0.00094 -0.00053
Cl9 0.00141 -0.00250 0.00099
Cl10 -0.00019 -0.00227 0.00117
Cl11 -0.00337 -0.00157 -0.00005
Cl12 0.00016 0.00183 0.00183
Cl13 -0.00098 0.00036 -0.00003
Cl14 -0.00021 -0.00168 0.00000
Cl15 -0.00029 -0.00026 0.00103
Cl16 0.00027 -0.00027 -0.00206
Cl17 -0.00073 -0.00094 -0.00181
Cl18 0.00081 -0.00155 -0.00545
Cl19 -0.00024 -0.00022 -0.00223
Cl20 -0.01090 0.04293 0.00047
Cl21 -0.00119 -0.00421 0.00238
Cl22 0.00046 0.00271 0.00055
Cl23 0.00842 -0.00529 0.00228
Cl24 -0.00012 0.00124 0.00195
Cl25 -0.00116 -0.00148 0.00178
Cl26 0.00005 -0.00196 -0.00099
Cl27 0.00051 -0.00001 -0.00111
Cl28 0.00127 0.00194 0.00072
K1 0.00046 -0.00063 0.00002
K2 0.00021 0.00097 0.00110
Ca1 -0.00074 0.00262 -0.00089
Ca2 -0.00055 -0.00160 0.00149
Ca3 0.00028 0.00091 -0.00248
Ca4 -0.00006 0.00043 0.00155
Ca5 -0.00185 -0.00718 0.00686
Ca6 0.00655 -0.00750 -0.00034
Ca7 -0.00025 0.00120 0.00162
Ca8 0.00243 -0.00866 -0.00400
Ca9 0.00048 0.00003 -0.00175
Ca10 0.00108 0.00218 0.00027
Ag1 -0.00144 0.00038 -0.00103
Ag2 0.00049 0.00090 -0.00066
Ag3 -0.00030 0.00043 0.00089
Hg1 0.00002 -0.00006 0.00059

Cl20 moved by -0.00134 -0.00457 0.01422; energy -91324.119626
Na1 0.00003 -0.00016 0.00282
Na2 0.00007 -0.00046 0.00122
Cl1 0.00005 0.00060 0.00046
Cl2 -0.00068 -0.00043 -0.00122
Cl3 -0.00032 0.00018 0.00073
Cl4 0.00023 -0.00020 -0.00006
Cl5 -0.00110 -0.00106 0.00328
Cl6 -0.00047 -0.00087 -0.00004
Cl7 0.00005 0.00043 -0.00117
Cl8 0.00022 -0.00031 -0.00030
Cl9 0.00044 -0.00118 0.00008
Cl10 0.00031 0.00054 0.00073
Cl11 0.00105 0.00098 0.00137
Cl12 0.00425 -0.00116 0.00575
Cl13 -0.00122 -0.00005 0.00058
Cl14 -0.00034 -0.00043 -0.00010
Cl15 -0.00033 -0.00026 0.00115
Cl16 0.00019 -0.00005 -0.00088
Cl17 -0.00018 -0.00005 0.00008
Cl18 -0.00214 0.00357 0.00191
Cl19 0.00000 0.00038 -0.00114
Cl20 0.00353 0.01331 -0.06065
Cl21 -0.00049 -0.00455 0.00015
Cl22 -0.00007 -0.00094 0.01278
Cl23 0.00027 0.00108 -0.00164
Cl24 -0.00179 -0.00046 0.00181
Cl25 -0.00074 -0.00127 0.00081
Cl26 0.00003 -0.00097 -0.00061
Cl27 0.00017 0.00000 -0.00022
Cl28 -0.00159 0.00088 0.00000
K1 0.00029 0.00004 -0.00063
K2 0.00036 -0.00019 -0.00004
Ca1 -0.00079 0.00086 0.00015
Ca2 0.00108 -0.00052 -0.00017
Ca3 0.00029 0.00121 -0.00157
Ca4 -0.00017 -0.00044 -0.00052
Ca5 -0.00872 -0.00705 0.02750
Ca6 0.00664 -0.00280 0.00679
Ca7 -0.00015 -0.00014 0.00004
Ca8 -0.00020 -0.00242 0.00198
Ca9 0.00024 0.00231 -0.00252
Ca10 0.00097 0.00021 -0.00007
Ag1 -0.00050 0.00035 0.00067
Ag2 0.00028 0.00116 0.00084
Ag3 0.00100 -0.00012 0.00071
Hg1 -0.00006 0.00043 -0.00081

Cl20 moved by 0.00134 0.00457 -0.01422; energy -91324.119596
Na1 0.00079 0.00125 -0.00118
Na2 0.00044 0.00061 0.00323
Cl1 0.00149 -0.00015 -0.00053
Cl2 -0.00034 -0.00004 -0.00365
Cl3 0.00016 0.00112 -0.00113
Cl4 0.00036 0.00048 -0.00021
Cl5 0.00030 0.00215 -0.00573
Cl6 -0.00025 -0.00053 0.00080
Cl7 -0.00024 -0.00046 0.00024
Cl8 0.00032 -0.00039 -0.00075
Cl9 0.00029 -0.00076 0.00157
Cl10 -0.00012 -0.00144 0.00181
Cl11 -0.00272 -0.00161 0.00193
Cl12 -0.00521 0.00200 -0.00615
Cl13 -0.00060 0.00017 -0.00054
Cl14 -0.00052 -0.00045 0.00038
Cl15 -0.00035 0.00014 0.00045
Cl16 0.00008 -0.00065 -0.00232
Cl17 -0.00064 -0.00087 -0.00155
Cl18 0.00051 -0.00367 -0.00365
Cl19 -0.00023 -0.00009 -0.00211
Cl20 -0.00558 -0.01278 0.06408
Cl21 0.00084 0.00525 -0.00046
Cl22 0.00172 0.00225 -0.01227
Cl23 -0.00046 0.00107 0.00340
Cl24 0.00218 0.00108 0.00118
Cl25 0.00066 0.00149 -0.00059
Cl26 0.00029 -0.00107 -0.00079
Cl27 0.00041 0.00033 -0.00148
Cl28 0.00280 0.00082 0.00114
K1 0.00077 -0.00071 0.00102
K2 0.00027 0.00075 0.00117
Ca1 -0.00069 -0.00137 -0.00221
Ca2 -0.00209 -0.00069 0.00365
Ca3 -0.00105 -0.00061 -0.00170
Ca4 -0.00016 0.00025 0.00109
Ca5 0.01067 0.00776 -0.03000
Ca6 -0.00742 -0.00029 -0.00984
Ca7 -0.00023 0.00053 0.00177
Ca8 0.00147 0.00095 -0.00368
Ca9 0.00106 -0.00118 0.00243
Ca10 0.00103 0.00014 -0.00038
Ag1 -0.00107 -0.00015 -0.00128
Ag2 0.00147 -0.00112 0.00053
Ag3 -0.00052 0.00115 -0.00003
Hg1 0.00011 -0.00071 0.00241

Cl21 moved by 0.01500 0.00000 0.00000; energy -91324.119835
Na1 0.00049 0.00084 0.00101
Na2 0.00026 -0.00030 0.00189
Cl1 0.00113 0.00004 -0.00025
Cl2 -0.00053 -0.00182 0.00463
Cl3 -0.00007 0.00082 0.00000
Cl4 0.00498 0.00264 -0.00460
Cl5 -0.00067 0.00052 -0.00213
Cl6 0.00059 0.00294 0.00166
Cl7 0.00034 0.00036 -0.00047
Cl8 0.00021 -0.00021 -0.00036
Cl9 0.00010 -0.00129 0.00079
Cl10 -0.00037 -0.00120 -0.00013
Cl11 -0.00132 -0.00210 0.00837
Cl12 0.00095 0.00440 0.00137
Cl13 -0.00045 -0.00014 0.00007
Cl14 0.00160 -0.00464 -0.00001
Cl15 -0.00038 -0.00010 0.00078
Cl16 0.00037 -0.00027 -0.00185
Cl17 -0.00079 -0.00021 -0.00065
Cl18 -0.00114 -0.00056 -0.00095
Cl19 0.00014 0.00028 -0.00153
Cl20 -0.00104 0.00192 0.00051
Cl21 -0.03365 0.00423 -0.00593
Cl22 0.00048 0.00073 0.00009
Cl23 0.00701 0.00514 -0.00562
Cl24 0.00043 0.00067 0.00153
Cl25 0.00024 0.00023 0.00009
Cl26 -0.00024 -0.00020 -0.00124
Cl27 0.00027 0.00007 -0.00087
Cl28 0.00300 -0.00247 0.00010
K1 -0.00010 -0.00007 0.00042
K2 0.00055 0.00072 0.00044
Ca1 0.00154 -0.00232 -0.00161
Ca2 -0.00116 -0.00107 0.00081
Ca3 -0.00035 -0.00054 -0.00226
Ca4 -0.00108 -0.00051 -0.00088
Ca5 0.00235 -0.00015 -0.00021
Ca6 -0.00206 -0.00325 -0.00174
Ca7 0.00015 0.00020 0.00125
Ca8 0.00295 -0.00146 0.00096
Ca9 0.00087 0.00057 0.00013
Ca10 -0.00069 -0.00140 -0.00004
Ag1 0.00130 0.00011 0.00046
Ag2 0.01190 -0.00175 0.00414
Ag3 0.00033 0.00091 0.00050
Hg1 0.00159 -0.00034 0.00144

Cl21 moved by -0.01500 0.00000 0.00000; energy -91324.119826
Na1 0.00032 0.00022 0.00063
Na2 0.00025 0.00044 0.00256
Cl1 0.00041 0.00041 0.00019
Cl2 -0.00047 0.00137 -0.00961
Cl3 -0.00009 0.00048 -0.00040
Cl4 -0.00414 -0.00231 0.00419
Cl5 -0.00015 0.00054 -0.00025
Cl6 -0.00130 -0.00427 -0.00087
Cl7 -0.00055 -0.00042 -0.00047
Cl8 0.00033 -0.00049 -0.00069
Cl9 0.00063 -0.00067 0.00086
Cl10 0.00056 0.00030 0.00265
Cl11 -0.00038 0.00145 -0.00494
Cl12 -0.00182 -0.00366 -0.00167
Cl13 -0.00138 0.00025 -0.00003
Cl14 -0.00247 0.00385 0.00030
Cl15 -0.00030 -0.00001 0.00083
Cl16 -0.00010 -0.00043 -0.00136
Cl17 -0.00003 -0.00070 -0.00081
Cl18 -0.00050 0.00053 -0.00075
Cl19 -0.00036 0.00001 -0.00172
Cl20 -0.00001 -0.00071 0.00116
Cl21 0.03473 -0.00365 0.00584
Cl22 0.00119 0.00058 0.00001
Cl23 -0.00745 -0.00301 0.00754
Cl24 -0.00001 -0.00005 0.00146
Cl25 -0.00030 0.00001 0.00014
Cl26 0.00054 -0.00184 -0.00015
Cl27 0.00031 0.00026 -0.00082
Cl28 -0.00183 0.00410 0.00099
K1 0.00117 -0.00060 -0.00002
K2 0.00007 -0.00016 0.00068
Ca1 -0.00298 0.00165 -0.00050
Ca2 0.00014 -0.00014 0.00266
Ca3 -0.00041 0.00115 -0.00102
Ca4 0.00075 0.00033 0.00143
Ca5 -0.00139 0.00046 -0.00013
Ca6 0.00126 0.00019 -0.00136
Ca7 -0.00053 0.00018 0.00057
Ca8 -0.00169 -0.00017 -0.00273
Ca9 0.00043 0.00055 -0.00025
Ca10 0.00270 0.00177 -0.00040
Ag1 -0.00246 0.00006 -0.00087
Ag2 -0.01135 0.00195 -0.00318
Ag3 0.00017 0.00013 0.00020
Hg1 -0.00152 0.00009 0.00017

Cl21 moved by -0.00252 0.01479 0.00000; energy -91324.119458
Na1 0.00077 -0.00159 0.00084
Na2 0.00007 -0.00061 0.00156
Cl1 0.00069 0.00005 -0.00015
Cl2 -0.00079 -0.00067 -0.00549
Cl3 0.00004 0.00066 0.00022
Cl4 0.00015 -0.00186 0.00028
Cl5 -0.00120 -0.00030 0.00286
Cl6 0.00242 0.00044 0.00143
Cl7 0.00015 0.00172 -0.00026
Cl8 0.00041 -0.00047 -0.00014
Cl9 0.00102 0.00385 0.00145
Cl10 -0.00069 -0.00073 0.00598
Cl11 -0.00155 -0.00066 -0.00201
Cl12 0.00260 0.00145 0.00107
Cl13 -0.00086 -0.00007 -0.00017
Cl14 -0.00455 0.00328 -0.00084
Cl15 -0.00061 0.00036 0.00132
Cl16 0.00026 0.00036 -0.00097
Cl17 -0.00018 -0.00086 -0.00086
Cl18 -0.00113 0.00531 0.00001
Cl19 0.00001 0.00041 -0.00221
Cl20 0.00213 0.00534 -0.00230
Cl21 0.00983 -0.08372 -0.02089
Cl22 0.00101 0.00049 -0.00042
Cl23 -0.00026 -0.00117 0.00154
Cl24 0.00052 0.00086 0.00101
Cl25 0.00017 0.00079 0.00061
Cl26 0.00192 0.00246 -0.00355
Cl27 0.00000 0.00060 -0.00040
Cl28 -0.00350 0.00374 0.00026
K1 0.00077 0.00004 -0.00048
K2 0.00058 -0.00043 0.00108
Ca1 -0.00372 0.03106 0.00969
Ca2 -0.00052 -0.00010 0.00238
Ca3 -0.00094 -0.00104 -0.00296
Ca4 0.00002 0.00060 0.00119
Ca5 -0.00090 0.02553 0.00719
Ca6 -0.00136 -0.00211 -0.00025
Ca7 -0.00047 -0.00051 -0.00086
Ca8 -0.00044 0.00262 0.00131
Ca9 0.00050 -0.00021 -0.00153
Ca10 0.00083 -0.00008 0.00094
Ag1 -0.00134 0.00190 -0.00004
Ag2 -0.00217 0.00216 0.00038
Ag3 0.00071 -0.00159 0.00067
Hg1 -0.00039 0.00267 0.00157

Cl21 moved by 0.00252 -0.01479 0.00000; energy -91324.119450
Na1 0.00005 0.00265 0.00079
Na2 0.00044 0.00074 0.00290
Cl1 0.00085 0.00040 0.00009
Cl2 -0.00023 0.00017 0.00067
Cl3 -0.00020 0.00064 -0.00061
Cl4 0.00039 0.00212 -0.00053
Cl5 0.00039 0.00140 -0.00529
Cl6 -0.00311 -0.00186 -0.00067
Cl7 -0.00036 -0.00178 -0.00068
Cl8 0.00013 -0.00024 -0.00092
Cl9 -0.00026 -0.00571 0.00021
Cl10 0.00087 -0.00021 -0.00341
Cl11 -0.00011 0.00006 0.00529
Cl12 -0.00349 -0.00059 -0.00134
Cl13 -0.00097 0.00019 0.00022
Cl14 0.00361 -0.00413 0.00110
Cl15 -0.00007 -0.00047 0.00028
Cl16 0.00002 -0.00105 -0.00224
Cl17 -0.00063 -0.00008 -0.00060
Cl18 -0.00051 -0.00544 -0.00173
Cl19 -0.00023 -0.00014 -0.00105
Cl20 -0.00325 -0.00423 0.00406
Cl21 -0.00943 0.08424 0.02046
Cl22 0.00065 0.00083 0.00052
Cl23 0.00008 0.00343 0.00015
Cl24 -0.00010 -0.00023 0.00200
Cl25 -0.00024 -0.00055 -0.00037
Cl26 -0.00156 -0.00444 0.00209
Cl27 0.00058 -0.00026 -0.00130
Cl28 0.00472 -0.00206 0.00087
K1 0.00030 -0.00073 0.00088
K2 0.00005 0.00102 0.00006
Ca1 0.00214 -0.02917 -0.01082
Ca2 -0.00050 -0.00113 0.00107
Ca3 0.00016 0.00165 -0.00034
Ca4 -0.00035 -0.00077 -0.00061
Ca5 0.00195 -0.02758 -0.00841
Ca6 0.00057 -0.00100 -0.00287
Ca7 0.00008 0.00090 0.00267
Ca8 0.00170 -0.00426 -0.00305
Ca9 0.00080 0.00131 0.00140
Ca10 0.00117 0.00050 -0.00137
Ag1 -0.00019 -0.00168 -0.00055
Ag2 0.00386 -0.00216 0.00099
Ag3 -0.00023 0.00262 0.00003
Hg1 0.00046 -0.00292 0.00002

Cl21 moved by -0.00134 -0.00457 0.01422; energy -91324.119967
Na1 0.00035 0.00117 0.00123
Na2 0.00024 -0.00004 0.00206
Cl1 0.00068 -0.00011 0.00060
Cl2 0.00072 -0.00134 0.00300
Cl3 -0.00001 0.00086 0.00012
Cl4 -0.00169 0.00028 -0.00106
Cl5 -0.00070 0.00178 0.00055
Cl6 0.00004 0.00042 0.00004
Cl7 -0.00025 -0.00040 -0.00087
Cl8 0.00035 -0.00014 -0.00027
Cl9 0.00037 -0.00084 0.00059
Cl10 -0.00049 0.00218 0.00473
Cl11 0.00163 -0.00185 0.00833
Cl12 0.00007 0.00157 -0.00056
Cl13 -0.00139 -0.00032 0.00091
Cl14 0.00002 -0.00160 -0.00054
Cl15 -0.00047 0.00021 0.00109
Cl16 0.00012 -0.00039 -0.00124
Cl17 -0.00050 -0.00095 0.00042
Cl18 -0.00077 -0.00011 -0.00099
Cl19 -0.00009 0.00003 -0.00121
Cl20 -0.00193 -0.00369 0.00130
Cl21 -0.00356 0.00488 -0.01530
Cl22 0.00081 0.00026 0.00107
Cl23 -0.00343 0.00080 0.00054
Cl24 0.00021 0.00016 0.00193
Cl25 -0.00004 0.00014 0.00036
Cl26 -0.00066 -0.00348 -0.00066
Cl27 0.00012 0.00042 -0.00050
Cl28 0.00078 0.00007 -0.00024
K1 0.00068 -0.00059 0.00017
K2 0.00015 0.00082 0.00023
Ca1 -0.00078 -0.00095 0.00115
Ca2 -0.00078 -0.00073 -0.00002
Ca3 -0.00035 0.00002 -0.00194
Ca4 -0.00060 -0.00020 -0.00185
Ca5 0.00036 0.00018 0.00212
Ca6 0.00027 -0.00089 -0.00051
Ca7 -0.00040 -0.00017 -0.00053
Ca8 0.00306 0.00106 -0.00638
Ca9 0.00054 0.00022 -0.00129
Ca10 0.00132 0.00047 0.00057
Ag1 0.00067 -0.00014 0.00074
Ag2 0.00386 -0.00032 0.00162
Ag3 0.00028 0.00097 0.00070
Hg1 0.00120 0.00024 -0.00017

Cl21 moved by 0.00134 0.00457 -0.01422; energy -91324.119975
Na1 0.00047 -0.00011 0.00042
Na2 0.00026 0.00018 0.00239
Cl1 0.00086 0.00056 -0.00066
Cl2 -0.00181 0.00088 -0.00796
Cl3 -0.00015 0.00044 -0.00052
Cl4 0.00229 0.00000 0.00080
Cl5 -0.00011 -0.00075 -0.00297
Cl6 -0.00077 -0.00183 0.00071
Cl7 0.00004 0.00034 -0.00008
Cl8 0.00019 -0.00056 -0.00079
Cl9 0.00037 -0.00112 0.00105
Cl10 0.00066 -0.00302 -0.00213
Cl11 -0.00320 0.00120 -0.00487
Cl12 -0.00092 -0.00073 0.00030
Cl13 -0.00043 0.00043 -0.00086
Cl14 -0.00087 0.00071 0.00082
Cl15 -0.00021 -0.00033 0.00051
Cl16 0.00015 -0.00030 -0.00195
Cl17 -0.00032 0.00004 -0.00188
Cl18 -0.00087 0.00007 -0.00071
Cl19 -0.00014 0.00026 -0.00203
Cl20 0.00084 0.00480 0.00040
Cl21 0.00385 -0.00423 0.01499
Cl22 0.00086 0.00104 -0.00098
Cl23 0.00315 0.00143 0.00118
Cl24 0.00021 0.00046 0.00106
Cl25 -0.00003 0.00010 -0.00014
Cl26 0.00099 0.00150 -0.00075
Cl27 0.00045 -0.00009 -0.00119
Cl28 0.00036 0.00165 0.00136
K1 0.00039 -0.00008 0.00022
K2 0.00048 -0.00026 0.00089
Ca1 -0.00068 0.00024 -0.00327
Ca2 -0.00025 -0.00047 0.00349
Ca3 -0.00040 0.00059 -0.00133
Ca4 0.00026 0.00001 0.00240
Ca5 0.00061 0.00016 -0.00245
Ca6 -0.00106 -0.00219 -0.00259
Ca7 0.00001 0.00054 0.00233
Ca8 -0.00176 -0.00265 0.00453
Ca9 0.00076 0.00090 0.00117
Ca10 0.00067 -0.00009 -0.00103
Ag1 -0.00221 0.00035 -0.00136
Ag2 -0.00209 0.00034 -0.00019
Ag3 0.00021 0.00006 -0.00001
Hg1 -0.00113 -0.00049 0.00173

Cl22 moved by 0.01500 0.00000 0.00000; energy -91324.119686
Na1 0.00056 0.00080 0.00109
Na2 0.00037 -0.00028 0.00253
Cl1 0.00422 -0.00455 -0.00030
Cl2 -0.00104 -0.00090 -0.00630
Cl3 0.00151 0.00475 -0.00147
Cl4 0.00084 0.00009 0.00015
Cl5 -0.00068 -0.00017 0.00042
Cl6 -0.00033 -0.00050 0.00046
Cl7 -0.00014 0.00016 -0.00027
Cl8 0.00070 -0.00020 -0.00049
Cl9 0.00065 -0.00084 0.00096
Cl10 0.00001 -0.00044 0.00121
Cl11 0.00050 0.00076 0.00098
Cl12 -0.00067 0.00051 -0.00032
Cl13 0.00719 -0.00034 -0.00045
Cl14 -0.00044 -0.00057 0.00002
Cl15 0.00110 -0.00118 0.00074
Cl16 0.00039 -0.00024 -0.00153
Cl17 -0.00033 0.00209 -0.00007
Cl18 -0.00089 -0.00018 -0.00088
Cl19 0.00009 0.00013 -0.00184
Cl20 -0.00199 0.00073 -0.00015
Cl21 -0.00019 0.00043 -0.00017
Cl22 -0.05383 0.00253 0.01030
Cl23 -0.00019 0.00085 0.00126
Cl24 0.00325 0.00186 0.00470
Cl25 -0.00103 0.00025 -0.00001
Cl26 0.00009 -0.00062 -0.00040
Cl27 0.00005 -0.00070 -0.00058
Cl28 0.00089 0.00072 0.00073
K1 -0.00025 -0.00034 0.00027
K2 0.00066 0.00067 0.00089
Ca1 -0.00057 -0.00030 -0.00106
Ca2 0.03216 -0.00102 -0.00543
Ca3 -0.00119 -0.00135 -0.00213
Ca4 -0.00251 -0.00029 0.00013
Ca5 0.00064 0.00015 -0.00039
Ca6 0.00031 -0.00114 -0.00304
Ca7 -0.00030 0.00036 0.00090
Ca8 0.00473 -0.00277 -0.00034
Ca9 0.00440 0.00142 -0.00056
Ca10 0.00070 -0.00002 -0.00021
Ag1 -0.00108 0.00003 -0.00008
Ag2 0.00075 -0.00009 0.00112
Ag3 0.00017 0.00046 0.00028
Hg1 0.00073 -0.00078 -0.00063

Cl22 moved by -0.01500 0.00000 0.00000; energy -91324.119648
Na1 0.00026 0.00025 0.00055
Na2 0.00014 0.00041 0.00193
Cl1 -0.00271 0.00507 0.00023
Cl2 0.00005 0.00043 0.00144
Cl3 -0.00168 -0.00350 0.00109
Cl4 -0.00025 0.00019 -0.00042
Cl5 -0.00015 0.00123 -0.00283
Cl6 -0.00039 -0.00090 0.00030
Cl7 -0.00007 -0.00022 -0.00068
Cl8 -0.00016 -0.00050 -0.00056
Cl9 0.00008 -0.00110 0.00069
Cl10 0.00018 -0.00047 0.00133
Cl11 -0.00215 -0.00136 0.00233
Cl12 -0.00018 0.00031 0.00005
Cl13 -0.00899 0.00051 0.00055
Cl14 -0.00042 -0.00031 0.00026
Cl15 -0.00178 0.00105 0.00086
Cl16 -0.00012 -0.00045 -0.00166
Cl17 -0.00051 -0.00302 -0.00140
Cl18 -0.00075 0.00013 -0.00082
Cl19 -0.00031 0.00016 -0.00141
Cl20 0.00092 0.00046 0.00191
Cl21 0.00053 0.00019 -0.00013
Cl22 0.05817 -0.00147 -0.01111
Cl23 -0.00004 0.00136 0.00049
Cl24 -0.00289 -0.00127 -0.00176
Cl25 0.00098 0.00001 0.00024
Cl26 0.00023 -0.00141 -0.00100
Cl27 0.00053 0.00106 -0.00113
Cl28 0.00026 0.00098 0.00038
K1 0.00132 -0.00033 0.00012
K2 -0.00004 -0.00011 0.00023
Ca1 -0.00091 -0.00021 -0.00100
Ca2 -0.03583 -0.00007 0.00971
Ca3 0.00041 0.00197 -0.00115
Ca4 0.00220 0.00008 0.00043
Ca5 0.00034 0.00002 -0.00001
Ca6 -0.00112 -0.00193 -0.00007
Ca7 -0.00008 0.00003 0.00090
Ca8 -0.00343 0.00113 -0.00142
Ca9 -0.00310 -0.00019 0.00043
Ca10 0.00130 0.00039 -0.00024
Ag1 -0.00048 0.00017 -0.00051
Ag2 0.00099 0.00014 0.00026
Ag3 0.00033 0.00057 0.00042
Hg1 -0.00065 0.00052 0.00223

Cl22 moved by -0.00252 0.01479 0.00000; energy -91324.119635
Na1 0.00061 0.00090 -0.00027
Na2 -0.00004 -0.00078 0.00282
Cl1 -0.00649 0.00516 0.00139
Cl2 -0.00090 -0.00111 -0.00084
Cl3 0.00458 0.00239 -0.00172
Cl4 0.00014 0.00010 -0.00025
Cl5 -0.00137 0.00045 -0.00654
Cl6 -0.00012 0.00011 0.00077
Cl7 -0.00001 -0.00017 -0.00020
Cl8 0.00036 0.00157 -0.00072
Cl9 0.00032 -0.00074 0.00136
Cl10 0.00047 0.00263 0.00121
Cl11 0.00110 0.00026 0.00074
Cl12 -0.00029 0.00006 -0.00089
Cl13 -0.00205 -0.00107 0.00050
Cl14 -0.00053 0.00002 0.00039
Cl15 -0.00293 0.00206 0.00119
Cl16 0.00019 0.00036 -0.00180
Cl17 0.00215 0.00758 0.00227
Cl18 -0.00078 0.00012 -0.00119
Cl19 -0.00004 0.00053 -0.00093
Cl20 -0.00006 -0.00144 -0.00123
Cl21 0.00030 0.00013 -0.00060
Cl22 0.01215 -0.05934 0.00991
Cl23 -0.00110 0.00109 -0.00071
Cl24 0.00014 -0.00160 0.00171
Cl25 0.00192 0.00258 0.00319
Cl26 0.00018 -0.00083 -0.00047
Cl27 -0.00024 0.00498 -0.00238
Cl28 0.00032 0.00052 0.00003
K1 0.00079 0.00019 0.00107
K2 0.00049 -0.00057 -0.00026
Ca1 -0.00093 -0.00118 -0.00076
Ca2 -0.00764 0.00724 0.00199
Ca3 -0.00165 -0.00037 -0.00340
Ca4 0.00037 -0.00077 -0.00068
Ca5 -0.00005 0.00003 0.00210
Ca6 0.00010 -0.00037 -0.00083
Ca7 0.00070 -0.00408 0.00064
Ca8 -0.00158 0.00792 -0.00509
Ca9 -0.00009 0.02249 -0.00336
Ca10 0.00096 -0.00014 -0.00079
Ag1 -0.00071 -0.00024 0.00044
Ag2 0.00089 0.00003 0.00099
Ag3 0.00027 0.00048 0.00031
Hg1 0.00005 0.00284 0.00095

Cl22 moved by 0.00252 -0.01479 0.00000; energy -91324.119614
Na1 0.00021 0.00015 0.00193
Na2 0.00055 0.00092 0.00162
Cl1 0.00788 -0.00462 -0.00144
Cl2 -0.00010 0.00061 -0.00408
Cl3 -0.00479 -0.00107 0.00134
Cl4 0.00044 0.00017 -0.00004
Cl5 0.00056 0.00063 0.00421
Cl6 -0.00061 -0.00151 -0.00002
Cl7 -0.00021 0.00011 -0.00075
Cl8 0.00019 -0.00227 -0.00034
Cl9 0.00042 -0.00119 0.00028
Cl10 -0.00027 -0.00350 0.00132
Cl11 -0.00275 -0.00088 0.00259
Cl12 -0.00057 0.00077 0.00062
Cl13 0.00025 0.00118 -0.00047
Cl14 -0.00034 -0.00090 -0.00012
Cl15 0.00229 -0.00218 0.00041
Cl16 0.00008 -0.00105 -0.00138
Cl17 -0.00288 -0.00831 -0.00365
Cl18 -0.00086 -0.00017 -0.00051
Cl19 -0.00018 -0.00025 -0.00231
Cl20 -0.00101 0.00263 0.00299
Cl21 0.00004 0.00050 0.00029
Cl22 -0.01060 0.06185 -0.00980
Cl23 0.00085 0.00112 0.00244
Cl24 0.00031 0.00224 0.00132
Cl25 -0.00203 -0.00237 -0.00301
Cl26 0.00014 -0.00123 -0.00095
Cl27 0.00081 -0.00472 0.00071
Cl28 0.00083 0.00119 0.00109
K1 0.00027 -0.00087 -0.00068
K2 0.00013 0.00115 0.00138
Ca1 -0.00055 0.00067 -0.00127
Ca2 0.00660 -0.00852 0.00147
Ca3 0.00089 0.00095 0.00014
Ca4 -0.00070 0.00062 0.00123
Ca5 0.00103 0.00013 -0.00251
Ca6 -0.00089 -0.00269 -0.00229
Ca7 -0.00110 0.00447 0.00116
Ca8 0.00284 -0.00862 0.00262
Ca9 0.00154 -0.02360 0.00367
Ca10 0.00104 0.00053 0.00035
Ag1 -0.00085 0.00044 -0.00102
Ag2 0.00085 0.00001 0.00041
Ag3 0.00023 0.00055 0.00039
Hg1 0.00003 -0.00310 0.00072

Cl22 moved by -0.00134 -0.00457 0.01422; energy -91324.119750
Na1 0.00044 -0.00062 0.00045
Na2 0.00036 0.00059 0.00179
Cl1 0.00374 -0.00074 -0.00200
Cl2 -0.00281 0.00088 0.00113
Cl3 -0.00340 -0.00221 0.00001
Cl4 0.00073 0.00006 0.00090
Cl5 0.00046 -0.00163 0.00363
Cl6 -0.00043 -0.00096 0.00058
Cl7 0.00012 0.00054 -0.00011
Cl8 0.00018 -0.00116 -0.00074
Cl9 0.00028 -0.00080 0.00101
Cl10 -0.00027 -0.00300 0.00124
Cl11 -0.00318 -0.00149 0.00228
Cl12 -0.00025 0.00004 0.00114
Cl13 -0.00141 0.00124 -0.00036
Cl14 -0.00035 -0.00018 0.00054
Cl15 0.00052 -0.00057 0.00016
Cl16 0.00011 -0.00068 -0.00157
Cl17 -0.00090 -0.00158 -0.00281
Cl18 -0.00103 0.00019 -0.00010
Cl19 -0.00015 0.00019 -0.00201
Cl20 -0.00105 0.00060 0.01370
Cl21 0.00022 -0.00009 0.00087
Cl22 0.01545 0.03011 -0.03588
Cl23 0.00103 0.00053 0.00236
Cl24 0.00203 0.00166 0.00104
Cl25 -0.00013 0.00064 -0.00126
Cl26 0.00010 -0.00013 0.00018
Cl27 0.00060 -0.00192 -0.00036
Cl28 0.00080 0.00090 0.00129
K1 0.00036 -0.00015 -0.00030
K2 0.00028 -0.00002 0.00093
Ca1 -0.00063 0.00009 -0.00226
Ca2 -0.01285 -0.00416 0.00913
Ca3 -0.00020 0.00008 -0.00010
Ca4 -0.00004 -0.00002 0.00195
Ca5 0.00172 0.00118 -0.00431
Ca6 -0.00235 -0.00193 -0.00334
Ca7 -0.00050 0.00176 0.00170
Ca8 0.00120 -0.00532 0.00518
Ca9 0.00014 -0.01133 0.00506
Ca10 0.00082 -0.00041 -0.00077
Ag1 -0.00078 0.00056 -0.00146
Ag2 0.00105 0.00051 -0.00074
Ag3 0.00025 0.00033 -0.00004
Hg1 -0.00032 -0.00158 0.00228

Cl22 moved by 0.00134 0.00457 -0.01422; energy -91324.119753
Na1 0.00037 0.00169 0.00118
Na2 0.00014 -0.00046 0.00267
Cl1 -0.00219 0.00116 0.00195
Cl2 0.00172 -0.00134 -0.00595
Cl3 0.00321 0.00349 -0.00043
Cl4 -0.00014 0.00022 -0.00118
Cl5 -0.00125 0.00261 -0.00594
Cl6 -0.00029 -0.00043 0.00018
Cl7 -0.00033 -0.00061 -0.00083
Cl8 0.00036 0.00046 -0.00032
Cl9 0.00045 -0.00113 0.00064
Cl10 0.00047 0.00214 0.00131
Cl11 0.00156 0.00089 0.00104
Cl12 -0.00062 0.00078 -0.00142
Cl13 -0.00039 -0.00113 0.00039
Cl14 -0.00052 -0.00070 -0.00026
Cl15 -0.00121 0.00047 0.00144
Cl16 0.00016 -0.00002 -0.00164
Cl17 0.00007 0.00063 0.00135
Cl18 -0.00061 -0.00025 -0.00161
Cl19 -0.00007 0.00009 -0.00125
Cl20 0.00001 0.00059 -0.01244
Cl21 0.00012 0.00073 -0.00118
Cl22 -0.01367 -0.02915 0.03664
Cl23 -0.00128 0.00169 -0.00063
Cl24 -0.00161 -0.00104 0.00199
Cl25 0.00006 -0.00037 0.00150
Cl26 0.00022 -0.00190 -0.00158
Cl27 -0.00003 0.00227 -0.00134
Cl28 0.00035 0.00080 -0.00017
K1 0.00071 -0.00053 0.00070
K2 0.00034 0.00059 0.00021
Ca1 -0.00086 -0.00061 0.00021
Ca2 0.01163 0.00303 -0.00574
Ca3 -0.00058 0.00051 -0.00319
Ca4 -0.00030 -0.00015 -0.00141
Ca5 -0.00075 -0.00102 0.00393
Ca6 0.00159 -0.00113 0.00021
Ca7 0.00011 -0.00139 0.00010
Ca8 0.00005 0.00448 -0.00742
Ca9 0.00122 0.01199 -0.00520
Ca10 0.00118 0.00078 0.00033
Ag1 -0.00078 -0.00035 0.00086
Ag2 0.00069 -0.00046 0.00213
Ag3 0.00024 0.00070 0.00073
Hg1 0.00043 0.00136 -0.00053

Cl23 moved by 0.01500 0.00000 0.00000; energy -91324.119757
Na1 0.00046 0.00135 0.00113
Na2 0.00035 0.00021 0.00224
Cl1 -0.00103 0.00022 -0.00031
Cl2 -0.00084 -0.00035 -0.00183
Cl3 -0.00025 0.00068 -0.00026
Cl4 0.00165 -0.00270 0.00609
Cl5 -0.00015 0.00068 -0.00116
Cl6 0.00107 -0.00253 0.00021
Cl7 -0.00043 0.00035 -0.00040
Cl8 0.00052 -0.00039 -0.00056
Cl9 0.00086 -0.00083 0.00064
Cl10 0.00274 0.00323 0.00331
Cl11 0.00699 0.00093 -0.00255
Cl12 -0.00120 -0.00074 -0.00127
Cl13 -0.00109 0.00000 0.00027
Cl14 -0.00103 0.00021 -0.00019
Cl15 -0.00016 0.00015 0.00088
Cl16 0.00010 -0.00020 -0.00103
Cl17 0.00029 -0.00031 0.00019
Cl18 -0.00030 -0.00017 -0.00107
Cl19 -0.00023 -0.00004 -0.00138
Cl20 0.00464 -0.00738 -0.00083
Cl21 0.00747 0.00139 -0.00264
Cl22 0.00075 -0.00036 0.00094
Cl23 -0.04376 0.00217 -0.00449
Cl24 -0.00008 0.00120 0.00084
Cl25 -0.00045 -0.00003 0.00011
Cl26 0.00053 -0.00104 -0.00079
Cl27 0.00016 0.00024 -0.00069
Cl28 0.00377 0.00472 0.00339
K1 0.00072 -0.00064 -0.00030
K2 0.00034 0.00034 0.00042
Ca1 -0.00216 -0.00193 -0.00040
Ca2 0.00027 -0.00030 0.00161
Ca3 -0.00043 0.00032 -0.00113
Ca4 0.00013 0.00029 0.00118
Ca5 -0.00190 0.00093 0.00157
Ca6 0.00432 0.00104 0.00024
Ca7 -0.00069 -0.00028 -0.00029
Ca8 0.00702 -0.00248 0.00310
Ca9 0.00069 0.00080 -0.00036
Ca10 0.00143 0.00153 -0.00040
Ag1 0.00737 -0.00211 -0.00014
Ag2 0.00224 0.00213 -0.00438
Ag3 0.00010 -0.00013 0.00015
Hg1 -0.00085 -0.00019 0.00038

Cl23 moved by -0.01500 0.00000 0.00000; energy -91324.119759
Na1 0.00036 -0.00029 0.00052
Na2 0.00016 -0.00008 0.00220
Cl1 0.00258 0.00023 0.00021
Cl2 -0.00017 -0.00012 -0.00307
Cl3 0.00009 0.00062 -0.00014
Cl4 -0.00102 0.00301 -0.00647
Cl5 -0.00067 0.00039 -0.00123
Cl6 -0.00181 0.00117 0.00054
Cl7 0.00021 -0.00038 -0.00054
Cl8 0.00002 -0.00031 -0.00049
Cl9 -0.00013 -0.00111 0.00100
Cl10 -0.00252 -0.00406 -0.00074
Cl11 -0.00876 -0.00158 0.00597
Cl12 0.00031 0.00161 0.00104
Cl13 -0.00074 0.00012 -0.00023
Cl14 0.00016 -0.00111 0.00046
Cl15 -0.00052 -0.00026 0.00073
Cl16 0.00017 -0.00049 -0.00216
Cl17 -0.00111 -0.00060 -0.00162
Cl18 -0.00135 0.00011 -0.00064
Cl19 0.00000 0.00033 -0.00187
Cl20 -0.00564 0.00841 0.00250
Cl21 -0.00699 -0.00073 0.00225
Cl22 0.00091 0.00165 -0.00084
Cl23 0.04395 -0.00020 0.00601
Cl24 0.00051 -0.00057 0.00214
Cl25 0.00038 0.00027 0.00011
Cl26 -0.00021 -0.00100 -0.00062
Cl27 0.00041 0.00010 -0.00101
Cl28 -0.00266 -0.00310 -0.00234
K1 0.00034 -0.00003 0.00069
K2 0.00029 0.00023 0.00070
Ca1 0.00069 0.00142 -0.00163
Ca2 -0.00129 -0.00090 0.00186
Ca3 -0.00034 0.00028 -0.00215
Ca4 -0.00047 -0.00048 -0.00064
Ca5 0.00290 -0.00077 -0.00196
Ca6 -0.00508 -0.00398 -0.00329
Ca7 0.00030 0.00065 0.00208
Ca8 -0.00513 0.00076 -0.00430
Ca9 0.00061 0.00032 0.00023
Ca10 0.00056 -0.00117 -0.00005
Ag1 -0.01005 0.00258 -0.00071
Ag2 -0.00059 -0.00206 0.00573
Ag3 0.00039 0.00116 0.00054
Hg1 0.00092 -0.00007 0.00123

Cl23 moved by -0.00252 0.01479 0.00000; energy -91324.119684
Na1 0.00071 -0.00123 0.00046
Na2 0.00028 -0.00037 0.00179
Cl1 0.00127 -0.00136 -0.00043
Cl2 -0.00100 -0.00087 -0.00182
Cl3 -0.00016 0.00086 -0.00034
Cl4 -0.00337 0.00174 -0.00535
Cl5 -0.00067 -0.00013 -0.00099
Cl6 -0.00125 0.00159 0.00065
Cl7 -0.00033 0.00466 0.00098
Cl8 0.00035 -0.00008 -0.00032
Cl9 0.00042 0.00013 0.00096
Cl10 0.00273 0.00143 0.00368
Cl11 -0.00314 -0.00139 0.00286
Cl12 -0.00127 -0.00022 0.00286
Cl13 -0.00040 -0.00015 -0.00052
Cl14 -0.00034 0.00292 -0.00026
Cl15 -0.00024 0.00034 0.00076
Cl16 0.00028 -0.00015 -0.00116
Cl17 -0.00054 -0.00061 -0.00097
Cl18 -0.00104 0.00072 -0.00037
Cl19 -0.00007 0.00048 -0.00180
Cl20 -0.00855 0.00709 0.00212
Cl21 0.00295 -0.00148 -0.00020
Cl22 0.00060 0.00077 -0.00075
Cl23 0.00848 -0.05374 -0.00380
Cl24 0.00122 0.00331 -0.00121
Cl25 -0.00012 0.00073 0.00007
Cl26 0.00011 -0.00034 -0.00070
Cl27 0.00014 0.00036 -0.00072
Cl28 0.00290 -0.00006 0.00169
K1 0.00028 0.00034 0.00023
K2 0.00030 -0.00001 0.00081
Ca1 -0.00157 -0.00154 -0.00078
Ca2 -0.00061 0.00011 0.00380
Ca3 -0.00056 -0.00226 -0.00184
Ca4 -0.00036 0.00014 -0.00009
Ca5 0.00150 0.00199 -0.00215
Ca6 0.00071 0.03093 0.00620
Ca7 -0.00029 -0.00036 -0.00024
Ca8 -0.00190 0.00491 -0.00261
Ca9 0.00087 0.00004 0.00023
Ca10 0.00163 -0.00271 0.00005
Ag1 -0.00291 0.00128 0.00029
Ag2 0.00208 0.00203 -0.00290
Ag3 0.00001 0.00000 0.00007
Hg1 0.00084 0.00014 0.00181

Cl23 moved by 0.00252 -0.01479 0.00000; energy -91324.119639
Na1 0.00011 0.00229 0.00118
Na2 0.00023 0.00051 0.00266
Cl1 0.00029 0.00182 0.00030
Cl2 -0.00002 0.00039 -0.00307
Cl3 0.00000 0.00044 -0.00005
Cl4 0.00396 -0.00149 0.00505
Cl5 -0.00015 0.00120 -0.00141
Cl6 0.00051 -0.00297 0.00010
Cl7 0.00012 -0.00478 -0.00195
Cl8 0.00019 -0.00063 -0.00073
Cl9 0.00031 -0.00208 0.00068
Cl10 -0.00250 -0.00232 -0.00111
Cl11 0.00148 0.00077 0.00046
Cl12 0.00041 0.00109 -0.00314
Cl13 -0.00143 0.00028 0.00057
Cl14 -0.00051 -0.00376 0.00052
Cl15 -0.00044 -0.00045 0.00084
Cl16 -0.00002 -0.00054 -0.00204
Cl17 -0.00028 -0.00032 -0.00050
Cl18 -0.00060 -0.00077 -0.00134
Cl19 -0.00015 -0.00019 -0.00146
Cl20 0.00767 -0.00604 -0.00044
Cl21 -0.00266 0.00210 -0.00009
Cl22 0.00107 0.00055 0.00084
Cl23 -0.00858 0.05845 0.00649
Cl24 -0.00081 -0.00273 0.00425
Cl25 0.00005 -0.00049 0.00016
Cl26 0.00021 -0.00170 -0.00071
Cl27 0.00043 -0.00003 -0.00097
Cl28 -0.00177 0.00179 -0.00057
K1 0.00079 -0.00102 0.00016
K2 0.00032 0.00058 0.00033
Ca1 0.00008 0.00106 -0.00127
Ca2 -0.00042 -0.00134 -0.00034
Ca3 -0.00020 0.00288 -0.00146
Ca4 0.00002 -0.00032 0.00066
Ca5 -0.00052 -0.00186 0.00176
Ca6 -0.00183 -0.03630 -0.01014
Ca7 -0.00009 0.00075 0.00204
Ca8 0.00323 -0.00650 0.00087
Ca9 0.00043 0.00107 -0.00036
Ca10 0.00037 0.00310 -0.00048
Ag1 0.00129 -0.00112 -0.00090
Ag2 -0.00032 -0.00201 0.00421
Ag3 0.00048 0.00103 0.00063
Hg1 -0.00078 -0.00040 -0.00020

Cl23 moved by -0.00134 -0.00457 0.01422; energy -91324.119732
Na1 0.00036 0.00136 0.00145
Na2 0.00034 -0.00051 0.00140
Cl1 -0.00133 0.00007 0.01211
Cl2 0.00073 0.00010 -0.00381
Cl3 -0.00008 0.00021 0.00047
Cl4 0.00733 -0.00352 0.00625
Cl5 -0.00032 0.00092 -0.00049
Cl6 -0.00008 -0.00148 -0.00047
Cl7 -0.00006 -0.00081 -0.00095
Cl8 0.00023 -0.00004 -0.00044
Cl9 0.00019 -0.00126 0.00016
Cl10 0.00130 0.00165 0.00071
Cl11 -0.00006 -0.00018 0.00112
Cl12 -0.00194 0.00640 0.00350
Cl13 -0.00192 -0.00048 0.00114
Cl14 -0.00071 -0.00388 0.00015
Cl15 -0.00041 -0.00002 0.00102
Cl16 0.00032 -0.00008 -0.00093
Cl17 0.00001 -0.00029 0.00058
Cl18 -0.00098 0.00008 -0.00101
Cl19 -0.00034 0.00009 -0.00040
Cl20 0.00191 -0.00154 -0.00218
Cl21 -0.00789 0.00032 -0.00082
Cl22 0.00128 -0.00069 0.00123
Cl23 -0.00194 0.01206 -0.04646
Cl24 -0.00051 -0.00294 0.00212
Cl25 0.00001 -0.00009 -0.00007
Cl26 0.00042 -0.00165 -0.00078
Cl27 0.00021 0.00050 -0.00055
Cl28 0.00093 0.00234 0.00040
K1 0.00029 -0.00067 -0.00080
K2 0.00010 0.00016 -0.00067
Ca1 -0.00040 0.00075 0.00103
Ca2 -0.00008 0.00154 -0.00071
Ca3 -0.00036 0.00154 -0.00118
Ca4 0.00166 -0.00039 -0.00100
Ca5 0.00118 -0.00153 0.00114
Ca6 0.00060 -0.00030 0.00391
Ca7 -0.00042 -0.00043 -0.00002
Ca8 0.00247 -0.00327 0.00438
Ca9 0.00056 0.00093 -0.00086
Ca10 0.00051 0.00234 -0.00023
Ag1 0.00235 -0.00033 0.00022
Ag2 -0.00464 -0.00755 0.02109
Ag3 0.00034 0.00043 0.00047
Hg1 -0.00115 0.00011 -0.00115

Cl23 moved by 0.00134 0.00457 -0.01422; energy -91324.119710
Na1 0.00046 -0.00031 0.00019
Na2 0.00017 0.00065 0.00305
Cl1 0.00284 0.00040 -0.01177
Cl2 -0.00179 -0.00060 -0.00096
Cl3 -0.00008 0.00109 -0.00087
Cl4 -0.00691 0.00385 -0.00664
Cl5 -0.00050 0.00014 -0.00191
Cl6 -0.00063 0.00008 0.00124
Cl7 -0.00016 0.00078 0.00002
Cl8 0.00032 -0.00066 -0.00061
Cl9 0.00055 -0.00068 0.00149
Cl10 -0.00112 -0.00255 0.00182
Cl11 -0.00156 -0.00043 0.00217
Cl12 0.00111 -0.00570 -0.00384
Cl13 0.00010 0.00059 -0.00110
Cl14 -0.00015 0.00307 0.00013
Cl15 -0.00027 -0.00009 0.00059
Cl16 -0.00005 -0.00061 -0.00226
Cl17 -0.00082 -0.00063 -0.00204
Cl18 -0.00065 -0.00013 -0.00070
Cl19 0.00011 0.00020 -0.00285
Cl20 -0.00301 0.00277 0.00386
Cl21 0.00837 0.00031 0.00053
Cl22 0.00039 0.00200 -0.00113
Cl23 0.00083 -0.01068 0.04936
Cl24 0.00092 0.00351 0.00088
Cl25 -0.00008 0.00033 0.00029
Cl26 -0.00010 -0.00038 -0.00061
Cl27 0.00037 -0.00016 -0.00114
Cl28 0.00024 -0.00063 0.00074
K1 0.00077 0.00000 0.00120
K2 0.00052 0.00041 0.00179
Ca1 -0.00108 -0.00126 -0.00309
Ca2 -0.00095 -0.00273 0.00416
Ca3 -0.00041 -0.00093 -0.00210
Ca4 -0.00198 0.00020 0.00157
Ca5 -0.00021 0.00170 -0.00155
Ca6 -0.00137 -0.00259 -0.00695
Ca7 0.00004 0.00080 0.00183
Ca8 -0.00084 0.00163 -0.00594
Ca9 0.00074 0.00018 0.00074
Ca10 0.00149 -0.00198 -0.00023
Ag1 -0.00389 0.00051 -0.00079
Ag2 0.00689 0.00827 -0.02149
Ag3 0.00015 0.00059 0.00022
Hg1 0.00125 -0.00037 0.00278

Cl24 moved by 0.01500 0.00000 0.00000; energy -91324.119925
Na1 -0.00049 0.00101 0.00110
Na2 0.00027 0.00025 0.00234
Cl1 0.00024 0.00082 0.00029
Cl2 -0.00018 -0.00008 -0.00173
Cl3 -0.00091 -0.00043 0.00095
Cl4 0.00016 0.00016 -0.00024
Cl5 -0.00020 0.00050 -0.00121
Cl6 -0.00062 -0.00042 0.00068
Cl7 -0.00057 -0.00105 -0.00165
Cl8 0.00017 0.00000 -0.00078
Cl9 0.00282 0.00230 0.00334
Cl10 0.00031 -0.00014 0.00124
Cl11 0.00007 -0.00094 0.00168
Cl12 -0.00005 0.00059 -0.00089
Cl13 -0.00009 -0.00086 -0.00202
Cl14 -0.00017 -0.00029 0.00025
Cl15 0.00128 0.00136 -0.00032
Cl16 0.00005 -0.00029 -0.00181
Cl17 -0.00023 -0.00020 -0.00070
Cl18 -0.00051 -0.00027 -0.00085
Cl19 -0.00018 0.00007 -0.00173
Cl20 0.00184 0.00134 -0.00081
Cl21 0.00039 0.00067 -0.00002
Cl22 0.00394 0.00110 0.00243
Cl23 -0.00041 0.00209 0.00040
Cl24 -0.02171 -0.00728 0.00355
Cl25 0.00131 -0.00240 0.00035
Cl26 0.00006 -0.00085 -0.00045
Cl27 0.00054 0.00017 -0.00085
Cl28 0.00063 0.00039 0.00156
K1 0.00076 -0.00037 0.00047
K2 0.00027 0.00019 0.00048
Ca1 -0.00090 -0.00135 -0.00140
Ca2 0.00450 0.00286 0.01180
Ca3 0.00253 -0.00174 -0.00137
Ca4 0.00012 0.00038 0.00053
Ca5 -0.00045 -0.00003 0.00046
Ca6 0.00591 0.00363 -0.01454
Ca7 -0.00036 -0.00059 0.00114
Ca8 -0.00069 -0.00267 -0.00107
Ca9 -0.00079 0.00156 -0.00081
Ca10 0.00112 0.00048 -0.00021
Ag1 -0.00054 0.00030 -0.00047
Ag2 0.00092 -0.00017 0.00075
Ag3 0.00039 0.00054 -0.00036
Hg1 -0.00058 -0.00034 0.00055

Cl24 moved by -0.01500 0.00000 0.00000; energy -91324.119918
Na1 0.00131 0.00006 0.00055
Na2 0.00024 -0.00012 0.00212
Cl1 0.00129 -0.00037 -0.00035
Cl2 -0.00084 -0.00040 -0.00316
Cl3 0.00073 0.00175 -0.00137
Cl4 0.00043 0.00012 -0.00004
Cl5 -0.00062 0.00057 -0.00119
Cl6 -0.00010 -0.00097 0.00009
Cl7 0.00035 0.00100 0.00071
Cl8 0.00037 -0.00069 -0.00028
Cl9 -0.00211 -0.00431 -0.00174
Cl10 -0.00012 -0.00075 0.00130
Cl11 -0.00174 0.00034 0.00164
Cl12 -0.00081 0.00023 0.00063
Cl13 -0.00174 0.00099 0.00209
Cl14 -0.00070 -0.00059 0.00003
Cl15 -0.00198 -0.00150 0.00194
Cl16 0.00022 -0.00040 -0.00138
Cl17 -0.00059 -0.00072 -0.00076
Cl18 -0.00113 0.00021 -0.00086
Cl19 -0.00005 0.00022 -0.00152
Cl20 -0.00285 -0.00013 0.00246
Cl21 -0.00005 -0.00003 -0.00028
Cl22 -0.00220 0.00023 -0.00227
Cl23 0.00017 0.00013 0.00134
Cl24 0.02240 0.00771 -0.00044
Cl25 -0.00137 0.00260 -0.00013
Cl26 0.00026 -0.00118 -0.00096
Cl27 0.00003 0.00017 -0.00085
Cl28 0.00052 0.00132 -0.00046
K1 0.00030 -0.00030 -0.00007
K2 0.00036 0.00038 0.00065
Ca1 -0.00059 0.00085 -0.00065
Ca2 -0.00566 -0.00405 -0.00832
Ca3 -0.00332 0.00253 -0.00193
Ca4 -0.00045 -0.00057 0.00002
Ca5 0.00143 0.00019 -0.00084
Ca6 -0.00685 -0.00665 0.01132
Ca7 -0.00003 0.00097 0.00067
Ca8 0.00196 0.00105 -0.00073
Ca9 0.00210 -0.00044 0.00069
Ca10 0.00088 -0.00012 -0.00024
Ag1 -0.00102 -0.00010 -0.00013
Ag2 0.00083 0.00022 0.00064
Ag3 0.00010 0.00049 0.00105
Hg1 0.00065 0.00008 0.00106

Cl24 moved by -0.00252 0.01479 0.00000; energy -91324.119729
Na1 0.00053 0.00132 0.00000
Na2 0.00033 -0.00019 0.00281
Cl1 0.00123 0.00289 0.00195
Cl2 -0.00008 -0.00006 -0.00106
Cl3 -0.00162 0.00167 -0.00571
Cl4 -0.00002 0.00068 -0.00006
Cl5 -0.00054 0.00006 -0.00202
Cl6 -0.00046 0.00140 0.00213
Cl7 -0.00092 -0.00001 0.00265
Cl8 0.00032 0.00255 -0.00209
Cl9 0.00345 0.00105 0.00386
Cl10 0.00034 0.00081 0.00134
Cl11 -0.00203 0.00096 0.00178
Cl12 0.00018 0.00039 -0.00190
Cl13 -0.00246 0.00005 0.00204
Cl14 -0.00035 0.00035 0.00060
Cl15 0.00164 0.00066 -0.00068
Cl16 0.00028 -0.00031 -0.00211
Cl17 -0.00025 0.00024 -0.00050
Cl18 -0.00078 -0.00052 -0.00086
Cl19 -0.00022 0.00059 -0.00115
Cl20 0.00058 -0.00020 0.00026
Cl21 0.00049 0.00086 -0.00011
Cl22 0.00184 -0.00108 0.00066
Cl23 0.00081 0.00413 -0.00132
Cl24 -0.00342 -0.04892 0.00571
Cl25 -0.00436 0.00234 -0.00022
Cl26 0.00022 -0.00049 -0.00005
Cl27 0.00022 0.00090 -0.00123
Cl28 -0.00059 0.00055 -0.00099
K1 0.00034 0.00019 0.00093
K2 0.00022 -0.00017 0.00010
Ca1 -0.00123 -0.00219 -0.00182
Ca2 0.00115 0.00534 0.00611
Ca3 -0.00033 0.02514 -0.00372
Ca4 0.00106 -0.00265 -0.00091
Ca5 0.00063 0.00044 0.00068
Ca6 0.00222 0.00434 -0.00723
Ca7 -0.00072 -0.00145 0.00133
Ca8 -0.00128 -0.00225 -0.00134
Ca9 0.00155 0.00215 0.00191
Ca10 0.00117 -0.00088 -0.00131
Ag1 -0.00015 -0.00130 0.00021
Ag2 0.00078 -0.00045 0.00129
Ag3 -0.00001 0.00126 -0.00028
Hg1 0.00021 -0.00019 0.00037

Cl24 moved by 0.00252 -0.01479 0.00000; energy -91324.119709
Na1 0.00029 -0.00027 0.00165
Na2 0.00017 0.00032 0.00164
Cl1 0.00033 -0.00240 -0.00198
Cl2 -0.00094 -0.00042 -0.00384
Cl3 0.00147 -0.00037 0.00538
Cl4 0.00061 -0.00041 -0.00023
Cl5 -0.00028 0.00102 -0.00037
Cl6 -0.00026 -0.00281 -0.00141
Cl7 0.00071 -0.00003 -0.00362
Cl8 0.00022 -0.00329 0.00107
Cl9 -0.00275 -0.00299 -0.00225
Cl10 -0.00015 -0.00172 0.00120
Cl11 0.00035 -0.00156 0.00155
Cl12 -0.00105 0.00043 0.00165
Cl13 0.00065 0.00005 -0.00200
Cl14 -0.00052 -0.00123 -0.00033
Cl15 -0.00235 -0.00077 0.00230
Cl16 -0.00001 -0.00038 -0.00108
Cl17 -0.00057 -0.00117 -0.00096
Cl18 -0.00086 0.00047 -0.00085
Cl19 -0.00001 -0.00031 -0.00210
Cl20 -0.00167 0.00138 0.00145
Cl21 -0.00015 -0.00024 -0.00020
Cl22 -0.00021 0.00238 -0.00058
Cl23 -0.00103 -0.00188 0.00303
Cl24 0.00395 0.05199 -0.00291
Cl25 0.00438 -0.00215 0.00044
Cl26 0.00009 -0.00154 -0.00136
Cl27 0.00035 -0.00057 -0.00046
Cl28 0.00175 0.00116 0.00211
K1 0.00072 -0.00087 -0.00053
K2 0.00041 0.00074 0.00102
Ca1 -0.00025 0.00169 -0.00022
Ca2 -0.00217 -0.00662 -0.00261
Ca3 -0.00059 -0.02677 0.00065
Ca4 -0.00138 0.00250 0.00146
Ca5 0.00035 -0.00027 -0.00108
Ca6 -0.00299 -0.00749 0.00406
Ca7 0.00035 0.00184 0.00046
Ca8 0.00254 0.00067 -0.00046
Ca9 -0.00025 -0.00107 -0.00204
Ca10 0.00083 0.00125 0.00087
Ag1 -0.00140 0.00151 -0.00080
Ag2 0.00096 0.00050 0.00011
Ag3 0.00050 -0.00023 0.00098
Hg1 -0.00015 -0.00007 0.00126

Cl24 moved by -0.00134 -0.00457 0.01422; energy -91324.119468
Na1 0.00097 -0.00039 0.00138
Na2 0.00034 0.00073 0.00058
Cl1 0.00113 0.00182 -0.00096
Cl2 0.00063 0.00038 0.00151
Cl3 0.00315 -0.00542 0.00767
Cl4 0.00054 -0.00012 0.00081
Cl5 -0.00032 0.00021 0.00050
Cl6 -0.00023 -0.00125 -0.00076
Cl7 -0.00118 0.00487 0.00373
Cl8 0.00012 -0.00148 -0.00019
Cl9 0.00096 0.00081 0.00008
Cl10 -0.00002 -0.00087 0.00055
Cl11 -0.00048 -0.00072 0.00044
Cl12 -0.00223 -0.00082 0.00441
Cl13 -0.00427 0.00234 0.00310
Cl14 -0.00064 -0.00023 0.00027
Cl15 -0.00226 -0.00189 0.00176
Cl16 0.00009 -0.00046 -0.00015
Cl17 -0.00047 -0.00040 -0.00091
Cl18 -0.00101 0.00045 -0.00020
Cl19 -0.00016 0.00044 -0.00062
Cl20 -0.00368 -0.00013 0.00107
Cl21 0.00008 -0.00037 0.00010
Cl22 0.00314 0.00184 -0.00045
Cl23 -0.00098 -0.00267 0.00130
Cl24 0.00562 0.02084 -0.08094
Cl25 0.00120 -0.00022 -0.00160
Cl26 0.00040 -0.00057 -0.00014
Cl27 0.00050 -0.00048 -0.00051
Cl28 0.00367 -0.00025 0.00352
K1 0.00093 0.00015 -0.00180
K2 0.00027 -0.00007 0.00000
Ca1 -0.00053 -0.00025 -0.00078
Ca2 0.00563 0.00309 0.02538
Ca3 -0.00065 -0.00865 0.00519
Ca4 0.00022 -0.00091 0.00109
Ca5 0.00030 0.00084 -0.00235
Ca6 -0.01123 -0.01214 0.02892
Ca7 -0.00013 0.00128 0.00043
Ca8 0.00122 -0.00022 0.00210
Ca9 -0.00087 0.00108 -0.00007
Ca10 0.00088 -0.00166 -0.00109
Ag1 -0.00152 0.00132 -0.00030
Ag2 0.00119 0.00089 -0.00070
Ag3 -0.00040 -0.00036 -0.00073
Hg1 0.00006 -0.00039 -0.00062

Cl24 moved by 0.00134 0.00457 -0.01422; energy -91324.119421
Na1 -0.00016 0.00146 0.00025
Na2 0.00017 -0.00058 0.00388
Cl1 0.00040 -0.00139 0.00088
Cl2 -0.00164 -0.00085 -0.00636
Cl3 -0.00323 0.00658 -0.00790
Cl4 0.00005 0.00040 -0.00109
Cl5 -0.00049 0.00087 -0.00292
Cl6 -0.00049 -0.00014 0.00153
Cl7 0.00099 -0.00500 -0.00472
Cl8 0.00042 0.00080 -0.00088
Cl9 -0.00019 -0.00272 0.00162
Cl10 0.00021 -0.00003 0.00199
Cl11 -0.00117 0.00009 0.00290
Cl12 0.00140 0.00166 -0.00475
Cl13 0.00241 -0.00219 -0.00303
Cl14 -0.00022 -0.00064 0.00001
Cl15 0.00157 0.00176 -0.00016
Cl16 0.00018 -0.00024 -0.00306
Cl17 -0.00034 -0.00051 -0.00056
Cl18 -0.00063 -0.00052 -0.00150
Cl19 -0.00007 -0.00015 -0.00264
Cl20 0.00264 0.00132 0.00064
Cl21 0.00027 0.00101 -0.00040
Cl22 -0.00149 -0.00053 0.00051
Cl23 0.00075 0.00493 0.00045
Cl24 -0.00675 -0.02135 0.08501
Cl25 -0.00132 0.00049 0.00182
Cl26 -0.00008 -0.00147 -0.00126
Cl27 0.00007 0.00081 -0.00119
Cl28 -0.00258 0.00198 -0.00246
K1 0.00015 -0.00083 0.00221
K2 0.00035 0.00064 0.00114
Ca1 -0.00095 -0.00028 -0.00128
Ca2 -0.00616 -0.00371 -0.02052
Ca3 -0.00012 0.00890 -0.00852
Ca4 -0.00056 0.00073 -0.00052
Ca5 0.00067 -0.00068 0.00195
Ca6 0.01145 0.01002 -0.03455
Ca7 -0.00026 -0.00091 0.00139
Ca8 0.00005 -0.00138 -0.00392
Ca9 0.00216 0.00003 0.00000
Ca10 0.00113 0.00204 0.00064
Ag1 -0.00003 -0.00112 -0.00031
Ag2 0.00055 -0.00085 0.00208
Ag3 0.00089 0.00141 0.00142
Hg1 0.00000 0.00013 0.00224

Cl25 moved by 0.01500 0.00000 0.00000; energy -91324.119627
Na1 0.00563 0.00475 -0.00681
Na2 0.00081 -0.00015 0.00249
Cl1 0.00037 0.00006 -0.00006
Cl2 -0.00077 -0.00045 -0.00265
Cl3 0.00072 -0.00137 -0.00567
Cl4 0.00015 0.00032 0.00025
Cl5 0.00005 0.00122 0.00115
Cl6 0.00311 0.00308 0.00400
Cl7 0.00060 -0.00113 0.00291
Cl8 0.00182 0.00200 -0.00228
Cl9 0.00467 -0.00125 0.00169
Cl10 0.00118 -0.00173 0.00119
Cl11 -0.00026 -0.00015 0.00159
Cl12 -0.00074 0.00029 -0.00030
Cl13 -0.00056 0.00010 -0.00019
Cl14 -0.00061 -0.00124 -0.00109
Cl15 0.00536 -0.00063 0.00037
Cl16 0.00054 -0.00039 -0.00140
Cl17 0.00001 -0.00033 -0.00066
Cl18 -0.00075 0.00003 -0.00094
Cl19 -0.00031 0.00021 -0.00166
Cl20 -0.00104 0.00163 0.00040
Cl21 0.00044 0.00057 -0.00005
Cl22 -0.00017 0.00247 0.00043
Cl23 -0.00053 0.00095 0.00083
Cl24 0.00155 -0.00387 0.00160
Cl25 -0.06083 -0.00768 -0.00267
Cl26 0.00050 -0.00103 -0.00045
Cl27 0.00004 -0.00153 0.00106
Cl28 0.00097 0.00081 0.00078
K1 -0.00001 -0.00036 0.00017
K2 0.00029 0.00050 0.00055
Ca1 -0.00326 0.00027 -0.00049
Ca2 0.00057 0.00084 0.00271
Ca3 0.03042 -0.00044 -0.00527
Ca4 -0.00016 -0.00105 0.00055
Ca5 0.00050 -0.00009 -0.00027
Ca6 0.00058 -0.00043 -0.00250
Ca7 -0.00269 0.00109 0.00024
Ca8 0.00074 -0.00093 -0.00087
Ca9 0.00932 0.00566 0.01161
Ca10 0.00196 -0.00014 -0.00136
Ag1 -0.00072 -0.00062 -0.00052
Ag2 0.00099 0.00030 0.00075
Ag3 -0.00030 0.00049 0.00038
Hg1 -0.00017 -0.00067 0.00051

Cl25 moved by -0.01500 0.00000 0.00000; energy -91324.119613
Na1 -0.00477 -0.00356 0.00815
Na2 -0.00031 0.00028 0.00196
Cl1 0.00118 0.00039 0.00000
Cl2 -0.00024 -0.00002 -0.00223
Cl3 -0.00086 0.00268 0.00532
Cl4 0.00044 -0.00004 -0.00053
Cl5 -0.00087 -0.00016 -0.00357
Cl6 -0.00388 -0.00455 -0.00330
Cl7 -0.00079 0.00108 -0.00387
Cl8 -0.00129 -0.00274 0.00125
Cl9 -0.00394 -0.00069 -0.00010
Cl10 -0.00098 0.00080 0.00136
Cl11 -0.00140 -0.00047 0.00174
Cl12 -0.00012 0.00053 0.00003
Cl13 -0.00126 0.00002 0.00024
Cl14 -0.00027 0.00037 0.00138
Cl15 -0.00607 0.00053 0.00130
Cl16 -0.00028 -0.00031 -0.00179
Cl17 -0.00083 -0.00059 -0.00080
Cl18 -0.00090 -0.00008 -0.00077
Cl19 0.00009 0.00007 -0.00158
Cl20 -0.00003 -0.00045 0.00130
Cl21 -0.00010 0.00006 -0.00025
Cl22 0.00183 -0.00119 -0.00035
Cl23 0.00029 0.00127 0.00091
Cl24 -0.00113 0.00455 0.00139
Cl25 0.06368 0.00763 0.00258
Cl26 -0.00018 -0.00101 -0.00096
Cl27 0.00051 0.00188 -0.00277
Cl28 0.00018 0.00090 0.00034
K1 0.00108 -0.00032 0.00022
K2 0.00034 0.00007 0.00058
Ca1 0.00180 -0.00076 -0.00155
Ca2 -0.00161 -0.00204 0.00076
Ca3 -0.03402 0.00112 0.00232
Ca4 -0.00018 0.00088 0.00001
Ca5 0.00048 0.00026 -0.00013
Ca6 -0.00138 -0.00263 -0.00060
Ca7 0.00233 -0.00069 0.00155
Ca8 0.00054 -0.00067 -0.00094
Ca9 -0.00805 -0.00444 -0.01140
Ca10 0.00003 0.00050 0.00091
Ag1 -0.00084 0.00083 -0.00008
Ag2 0.00076 -0.00025 0.00064
Ag3 0.00079 0.00053 0.00032
Hg1 0.00023 0.00042 0.00111

Cl25 moved by -0.00252 0.01479 0.00000; energy -91324.119939
Na1 0.00437 0.00403 -0.00606
Na2 0.00001 0.00052 0.00257
Cl1 0.00063 0.00088 0.00002
Cl2 -0.00054 0.00002 -0.00192
Cl3 -0.00170 0.00007 0.00279
Cl4 0.00033 0.00040 0.00017
Cl5 -0.00029 0.00076 -0.00045
Cl6 0.00257 0.00088 0.00232
Cl7 -0.00113 -0.00066 -0.00295
Cl8 0.00141 0.00011 -0.00125
Cl9 -0.00010 -0.00167 0.00077
Cl10 -0.00074 0.00093 0.00118
Cl11 -0.00076 0.00017 0.00165
Cl12 -0.00044 0.00051 -0.00021
Cl13 -0.00113 0.00039 0.00021
Cl14 -0.00078 0.00022 0.00174
Cl15 -0.00064 -0.00083 0.00064
Cl16 -0.00004 -0.00054 -0.00203
Cl17 -0.00035 0.00018 -0.00080
Cl18 -0.00075 -0.00035 -0.00122
Cl19 -0.00004 0.00021 -0.00163
Cl20 -0.00021 0.00205 0.00002
Cl21 0.00024 0.00096 0.00008
Cl22 0.00113 0.00286 0.00133
Cl23 -0.00019 0.00172 0.00083
Cl24 -0.00251 0.00287 0.00147
Cl25 0.00285 -0.01965 -0.00802
Cl26 0.00012 -0.00109 -0.00035
Cl27 -0.00051 0.00071 -0.00359
Cl28 0.00047 0.00093 0.00042
K1 0.00067 -0.00033 0.00008
K2 0.00039 0.00004 0.00054
Ca1 -0.00044 -0.00020 -0.00194
Ca2 0.00013 -0.00186 0.00031
Ca3 -0.00951 0.00411 -0.00011
Ca4 -0.00015 -0.00123 0.00036
Ca5 0.00026 -0.00005 0.00028
Ca6 0.00005 -0.00254 -0.00016
Ca7 0.00050 0.00040 0.00177
Ca8 0.00058 -0.00304 -0.00082
Ca9 0.00521 0.00724 0.01251
Ca10 0.00055 0.00075 -0.00125
Ag1 -0.00077 -0.00059 -0.00043
Ag2 0.00093 -0.00043 0.00047
Ag3 0.00043 0.00069 0.00046
Hg1 -0.00009 -0.00056 0.00024

Cl25 moved by 0.00252 -0.01479 0.00000; energy -91324.119933
Na1 -0.00352 -0.00307 0.00768
Na2 0.00050 -0.00038 0.00188
Cl1 0.00090 -0.00044 -0.00009
Cl2 -0.00047 -0.00049 -0.00296
Cl3 0.00154 0.00120 -0.00319
Cl4 0.00026 -0.00013 -0.00045
Cl5 -0.00053 0.00031 -0.00197
Cl6 -0.00333 -0.00228 -0.00158
Cl7 0.00091 0.00059 0.00200
Cl8 -0.00088 -0.00081 0.00020
Cl9 0.00085 -0.00026 0.00088
Cl10 0.00096 -0.00186 0.00136
Cl11 -0.00090 -0.00079 0.00167
Cl12 -0.00042 0.00030 -0.00007
Cl13 -0.00070 -0.00028 -0.00017
Cl14 -0.00008 -0.00110 -0.00148
Cl15 -0.00004 0.00073 0.00096
Cl16 0.00031 -0.00015 -0.00116
Cl17 -0.00046 -0.00110 -0.00066
Cl18 -0.00088 0.00030 -0.00049
Cl19 -0.00019 0.00008 -0.00162
Cl20 -0.00085 -0.00084 0.00165
Cl21 0.00011 -0.00034 -0.00039
Cl22 0.00055 -0.00152 -0.00121
Cl23 -0.00005 0.00050 0.00091
Cl24 0.00286 -0.00220 0.00153
Cl25 -0.00299 0.02029 0.00834
Cl26 0.00020 -0.00095 -0.00106
Cl27 0.00109 -0.00038 0.00194
Cl28 0.00068 0.00077 0.00070
K1 0.00040 -0.00034 0.00032
K2 0.00024 0.00052 0.00059
Ca1 -0.00105 -0.00031 -0.00010
Ca2 -0.00116 0.00067 0.00315
Ca3 0.00885 -0.00363 -0.00319
Ca4 -0.00018 0.00105 0.00019
Ca5 0.00071 0.00021 -0.00066
Ca6 -0.00084 -0.00052 -0.00295
Ca7 -0.00089 -0.00003 0.00003
Ca8 0.00069 0.00144 -0.00098
Ca9 -0.00390 -0.00633 -0.01268
Ca10 0.00145 -0.00039 0.00081
Ag1 -0.00079 0.00080 -0.00016
Ag2 0.00082 0.00048 0.00092
Ag3 0.00006 0.00034 0.00023
Hg1 0.00015 0.00031 0.00137

Cl25 moved by -0.00134 -0.00457 0.01422; energy -91324.119543
Na1 -0.00913 -0.00761 0.01833
Na2 0.00073 0.00078 0.00068
Cl1 0.00078 0.00024 -0.00026
Cl2 -0.00052 0.00019 -0.00165
Cl3 -0.00517 0.00429 0.00607
Cl4 0.00048 0.00061 0.00042
Cl5 0.00006 0.00156 0.00265
Cl6 0.00130 0.00083 0.00044
Cl7 0.00415 -0.00231 0.00591
Cl8 -0.00104 -0.00180 -0.00004
Cl9 -0.00122 -0.00065 0.00017
Cl10 0.00014 -0.00044 0.00018
Cl11 -0.00082 -0.00040 0.00108
Cl12 -0.00048 0.00011 0.00088
Cl13 -0.00111 0.00040 0.00003
Cl14 -0.00136 0.00150 0.00250
Cl15 0.00132 -0.00035 0.00004
Cl16 0.00031 -0.00066 -0.00017
Cl17 -0.00039 -0.00080 -0.00077
Cl18 -0.00112 -0.00042 0.00037
Cl19 -0.00023 -0.00004 -0.00052
Cl20 -0.00079 -0.00162 0.00131
Cl21 0.00009 0.00055 0.00016
Cl22 0.00077 0.00268 -0.00084
Cl23 -0.00004 0.00090 0.00070
Cl24 0.00108 -0.00017 -0.00028
Cl25 0.00464 -0.00163 -0.07662
Cl26 0.00033 -0.00065 0.00000
Cl27 0.00224 -0.00344 0.00340
Cl28 0.00089 0.00045 0.00089
K1 0.00073 -0.00052 -0.00070
K2 0.00037 0.00076 -0.00038
Ca1 -0.00005 -0.00130 -0.00083
Ca2 -0.00002 -0.00272 0.00257
Ca3 -0.00764 0.00001 0.00518
Ca4 -0.00016 0.00067 0.00031
Ca5 0.00089 0.00081 -0.00226
Ca6 -0.00136 0.00078 -0.00177
Ca7 -0.00129 0.00122 0.00106
Ca8 0.00054 -0.00058 0.00060
Ca9 0.01254 0.01151 0.03432
Ca10 0.00004 -0.00161 -0.00243
Ag1 -0.00083 -0.00020 -0.00028
Ag2 0.00093 -0.00056 0.00020
Ag3 -0.00047 0.00085 -0.00065
Hg1 -0.00012 -0.00121 0.00008

Cl25 moved by 0.00134 0.00457 -0.01422; energy -91324.119538
Na1 0.01075 0.00925 -0.01793
Na2 -0.00022 -0.00064 0.00378
Cl1 0.00076 0.00022 0.00019
Cl2 -0.00049 -0.00066 -0.00324
Cl3 0.00492 -0.00291 -0.00635
Cl4 0.00011 -0.00033 -0.00070
Cl5 -0.00088 -0.00049 -0.00503
Cl6 -0.00201 -0.00221 0.00035
Cl7 -0.00448 0.00231 -0.00702
Cl8 0.00156 0.00110 -0.00101
Cl9 0.00198 -0.00129 0.00149
Cl10 0.00004 -0.00045 0.00236
Cl11 -0.00083 -0.00022 0.00225
Cl12 -0.00038 0.00072 -0.00115
Cl13 -0.00071 -0.00029 0.00001
Cl14 0.00052 -0.00241 -0.00226
Cl15 -0.00198 0.00023 0.00154
Cl16 -0.00004 -0.00003 -0.00304
Cl17 -0.00042 -0.00012 -0.00069
Cl18 -0.00052 0.00037 -0.00208
Cl19 0.00000 0.00032 -0.00273
Cl20 -0.00027 0.00284 0.00037
Cl21 0.00025 0.00009 -0.00046
Cl22 0.00089 -0.00138 0.00092
Cl23 -0.00020 0.00132 0.00105
Cl24 -0.00065 0.00076 0.00329
Cl25 -0.00625 0.00048 0.07672
Cl26 -0.00001 -0.00139 -0.00140
Cl27 -0.00162 0.00371 -0.00499
Cl28 0.00026 0.00126 0.00023
K1 0.00034 -0.00015 0.00110
K2 0.00026 -0.00019 0.00151
Ca1 -0.00145 0.00079 -0.00124
Ca2 -0.00100 0.00151 0.00092
Ca3 0.00692 0.00062 -0.00854
Ca4 -0.00018 -0.00086 0.00026
Ca5 0.00008 -0.00065 0.00187
Ca6 0.00058 -0.00386 -0.00136
Ca7 0.00089 -0.00084 0.00076
Ca8 0.00073 -0.00103 -0.00241
Ca9 -0.01045 -0.00964 -0.03305
Ca10 0.00197 0.00200 0.00199
Ag1 -0.00073 0.00040 -0.00032
Ag2 0.00082 0.00061 0.00119
Ag3 0.00097 0.00018 0.00134
Hg1 0.00017 0.00094 0.00154

Cl26 moved by 0.01500 0.00000 0.00000; energy -91324.119588
Na1 -0.00049 0.00083 0.00105
Na2 -0.00013 -0.00046 0.00224
Cl1 0.00110 0.00022 0.00008
Cl2 0.00025 0.00087 -0.00170
Cl3 -0.00002 0.00075 -0.00012
Cl4 0.00227 -0.00353 -0.00009
Cl5 -0.00046 0.00032 -0.00111
Cl6 -0.00048 -0.00168 0.00529
Cl7 0.00160 0.00357 0.00160
Cl8 0.00001 -0.00023 -0.00037
Cl9 -0.00053 -0.00205 -0.00180
Cl10 0.00049 0.00020 -0.00031
Cl11 -0.00110 -0.00038 0.00162
Cl12 -0.00006 0.00043 -0.00027
Cl13 -0.00102 -0.00008 0.00011
Cl14 0.01009 -0.00034 -0.00040
Cl15 -0.00041 -0.00006 0.00062
Cl16 -0.00057 0.00003 -0.00199
Cl17 -0.00095 -0.00037 -0.00061
Cl18 0.00099 -0.00156 -0.00084
Cl19 0.00371 0.00123 -0.00504
Cl20 -0.00023 0.00076 0.00079
Cl21 -0.00021 0.00202 -0.00052
Cl22 0.00077 0.00067 -0.00001
Cl23 0.00025 0.00112 0.00119
Cl24 0.00011 0.00036 0.00176
Cl25 0.00031 0.00014 0.00033
Cl26 -0.06699 0.00102 -0.00713
Cl27 0.00043 -0.00018 -0.00069
Cl28 0.00021 0.00074 0.00053
K1 0.00051 -0.00017 0.00046
K2 0.00914 -0.00168 0.00713
Ca1 0.00642 0.00253 -0.00898
Ca2 -0.00076 -0.00074 0.00119
Ca3 0.00039 -0.00050 -0.00218
Ca4 0.00017 0.00041 0.00130
Ca5 0.00064 0.00029 -0.00012
Ca6 -0.00031 -0.00249 -0.00180
Ca7 0.00049 0.00048 0.00113
Ca8 0.00059 -0.00124 -0.00098
Ca9 0.00054 0.00067 -0.00020
Ca10 0.03202 -0.00163 0.00840
Ag1 -0.00055 0.00088 -0.00072
Ag2 -0.00030 -0.00051 0.00074
Ag3 0.00090 0.00059 0.00048
Hg1 0.00119 -0.00124 -0.00002

Cl26 moved by -0.01500 0.00000 0.00000; energy -91324.119593
Na1 0.00130 0.00022 0.00059
Na2 0.00065 0.00059 0.00222
Cl1 0.00045 0.00022 -0.00015
Cl2 -0.00125 -0.00136 -0.00320
Cl3 -0.00014 0.00055 -0.00028
Cl4 -0.00167 0.00374 -0.00020
Cl5 -0.00035 0.00078 -0.00129
Cl6 -0.00027 0.00028 -0.00449
Cl7 -0.00182 -0.00356 -0.00252
Cl8 0.00053 -0.00047 -0.00068
Cl9 0.00129 0.00011 0.00341
Cl10 -0.00030 -0.00110 0.00285
Cl11 -0.00056 -0.00024 0.00170
Cl12 -0.00080 0.00040 -0.00001
Cl13 -0.00083 0.00019 -0.00006
Cl14 -0.01102 -0.00057 0.00077
Cl15 -0.00027 -0.00005 0.00099
Cl16 0.00082 -0.00074 -0.00118
Cl17 0.00013 -0.00056 -0.00083
Cl18 -0.00262 0.00152 -0.00086
Cl19 -0.00386 -0.00092 0.00171
Cl20 -0.00084 0.00044 0.00091
Cl21 0.00056 -0.00137 0.00021
Cl22 0.00090 0.00064 0.00012
Cl23 -0.00049 0.00110 0.00056
Cl24 0.00031 0.00026 0.00124
Cl25 -0.00038 0.00010 -0.00010
Cl26 0.06533 -0.00292 0.00515
Cl27 0.00015 0.00052 -0.00102
Cl28 0.00094 0.00098 0.00059
K1 0.00056 -0.00050 -0.00006
K2 -0.00901 0.00238 -0.00643
Ca1 -0.00791 -0.00311 0.00716
Ca2 -0.00027 -0.00046 0.00227
Ca3 -0.00114 0.00111 -0.00110
Ca4 -0.00048 -0.00057 -0.00073
Ca5 0.00033 -0.00014 -0.00026
Ca6 -0.00048 -0.00059 -0.00131
Ca7 -0.00087 -0.00010 0.00067
Ca8 0.00067 -0.00036 -0.00084
Ca9 0.00075 0.00043 0.00007
Ca10 -0.02758 0.00185 -0.00812
Ag1 -0.00100 -0.00067 0.00012
Ag2 0.00204 0.00058 0.00065
Ag3 -0.00040 0.00042 0.00020
Hg1 -0.00115 0.00098 0.00164

Cl26 moved by -0.00252 0.01479 0.00000; energy -91324.119783
Na1 0.00075 0.00071 0.00031
Na2 -0.00018 -0.00020 0.00270
Cl1 0.00075 -0.00014 -0.00015
Cl2 0.00117 -0.00016 -0.00155
Cl3 0.00009 0.00123 -0.00010
Cl4 -0.00261 0.00228 -0.00114
Cl5 0.00000 0.00305 -0.00149
Cl6 -0.00128 -0.00208 -0.00270
Cl7 0.00403 0.00122 0.00182
Cl8 0.00051 -0.00069 -0.00105
Cl9 -0.00084 -0.00167 0.00887
Cl10 0.00021 -0.00059 0.00023
Cl11 -0.00083 -0.00031 0.00144
Cl12 -0.00048 0.00169 0.00006
Cl13 -0.00219 -0.00026 0.00096
Cl14 -0.00167 -0.00188 0.00009
Cl15 -0.00063 0.00025 0.00117
Cl16 0.00267 0.00472 -0.00794
Cl17 -0.00027 -0.00165 -0.00120
Cl18 -0.00450 0.00309 -0.00113
Cl19 -0.00004 -0.00081 -0.00175
Cl20 -0.00048 0.00152 0.00122
Cl21 0.00103 0.00358 -0.00142
Cl22 0.00123 0.00092 0.00109
Cl23 -0.00020 0.00178 0.00038
Cl24 0.00039 0.00085 0.00211
Cl25 -0.00010 0.00004 0.00044
Cl26 0.01326 -0.03795 0.00475
Cl27 0.00013 0.00061 -0.00116
Cl28 0.00044 0.00118 0.00054
K1 0.00077 -0.00192 -0.00008
K2 -0.00289 0.00154 -0.00174
Ca1 0.00132 0.00593 -0.00782
Ca2 -0.00060 -0.00118 0.00042
Ca3 -0.00158 0.00108 -0.00233
Ca4 -0.00023 0.00109 0.00073
Ca5 0.00044 -0.00312 -0.00034
Ca6 -0.00046 -0.00366 -0.00211
Ca7 0.00033 0.00115 0.00308
Ca8 0.00068 -0.00081 -0.00059
Ca9 0.00083 -0.00066 -0.00087
Ca10 -0.00701 0.00421 -0.00312
Ag1 -0.00053 -0.00059 0.00041
Ag2 0.00079 -0.00019 0.00105
Ag3 -0.00114 0.01041 0.00239
Hg1 -0.00107 0.00633 0.00555

Cl26 moved by 0.00252 -0.01479 0.00000; energy -91324.119818
Na1 0.00006 0.00036 0.00134
Na2 0.00068 0.00034 0.00175
Cl1 0.00078 0.00060 0.00009
Cl2 -0.00226 -0.00033 -0.00333
Cl3 -0.00025 0.00007 -0.00031
Cl4 0.00331 -0.00205 0.00091
Cl5 -0.00082 -0.00201 -0.00090
Cl6 0.00054 0.00071 0.00343
Cl7 -0.00418 -0.00128 -0.00274
Cl8 0.00003 -0.00002 -0.00001
Cl9 0.00155 -0.00030 -0.00711
Cl10 -0.00001 -0.00030 0.00228
Cl11 -0.00082 -0.00030 0.00187
Cl12 -0.00039 -0.00087 -0.00032
Cl13 0.00039 0.00039 -0.00094
Cl14 0.00082 0.00101 0.00018
Cl15 -0.00004 -0.00036 0.00042
Cl16 -0.00235 -0.00531 0.00462
Cl17 -0.00054 0.00076 -0.00027
Cl18 0.00278 -0.00310 -0.00058
Cl19 -0.00020 0.00109 -0.00147
Cl20 -0.00058 -0.00034 0.00046
Cl21 -0.00071 -0.00302 0.00118
Cl22 0.00043 0.00039 -0.00102
Cl23 -0.00004 0.00043 0.00137
Cl24 0.00003 -0.00024 0.00088
Cl25 0.00003 0.00019 -0.00022
Cl26 -0.01284 0.03506 -0.00620
Cl27 0.00045 -0.00028 -0.00054
Cl28 0.00071 0.00045 0.00057
K1 0.00030 0.00126 0.00047
K2 0.00349 -0.00102 0.00283
Ca1 -0.00286 -0.00639 0.00583
Ca2 -0.00043 -0.00003 0.00307
Ca3 0.00082 -0.00046 -0.00093
Ca4 -0.00010 -0.00130 -0.00018
Ca5 0.00051 0.00329 -0.00007
Ca6 -0.00031 0.00061 -0.00099
Ca7 -0.00071 -0.00077 -0.00126
Ca8 0.00059 -0.00082 -0.00121
Ca9 0.00047 0.00179 0.00076
Ca10 0.00903 -0.00376 0.00265
Ag1 -0.00103 0.00079 -0.00101
Ag2 0.00095 0.00023 0.00032
Ag3 0.00155 -0.00833 -0.00141
Hg1 0.00116 -0.00686 -0.00420

Cl26 moved by -0.00134 -0.00457 0.01422; energy -91324.119637
Na1 0.00090 -0.00005 0.00111
Na2 0.00047 0.00042 0.00220
Cl1 0.00063 0.00019 0.00058
Cl2 0.00152 0.00039 -0.00259
Cl3 -0.00005 0.00089 0.00026
Cl4 0.00037 -0.00071 -0.00215
Cl5 0.00000 0.00234 -0.00154
Cl6 0.00429 -0.00225 0.00699
Cl7 0.00014 0.00079 -0.00097
Cl8 0.00013 -0.00093 0.00058
Cl9 -0.00041 0.00261 0.00495
Cl10 -0.00084 -0.00236 0.00578
Cl11 -0.00103 -0.00057 0.00273
Cl12 -0.00052 0.00038 -0.00060
Cl13 -0.00180 0.00008 0.00074
Cl14 -0.00354 -0.00061 -0.00061
Cl15 -0.00060 -0.00008 0.00168
Cl16 -0.00098 -0.00335 0.00051
Cl17 -0.00050 -0.00107 0.00341
Cl18 -0.00036 -0.00049 -0.00166
Cl19 -0.00222 -0.00024 -0.00119
Cl20 -0.00062 0.00055 0.00091
Cl21 -0.00057 -0.00377 -0.00061
Cl22 0.00100 0.00085 0.00073
Cl23 -0.00023 0.00089 0.00088
Cl24 0.00041 0.00080 0.00207
Cl25 0.00018 0.00052 0.00082
Cl26 0.00031 0.01460 -0.05852
Cl27 0.00025 -0.00018 -0.00032
Cl28 0.00059 0.00119 0.00034
K1 0.00072 -0.00043 0.00041
K2 0.00682 -0.00101 0.00575
Ca1 -0.01054 -0.00951 0.02753
Ca2 -0.00048 -0.00115 0.00051
Ca3 -0.00105 -0.00102 -0.00401
Ca4 0.00033 0.00039 -0.00150
Ca5 0.00047 0.00104 0.00127
Ca6 -0.00046 -0.00174 -0.00132
Ca7 -0.00037 0.00104 -0.00164
Ca8 0.00060 0.00009 -0.00278
Ca9 0.00063 0.00009 -0.00141
Ca10 0.00678 -0.00119 0.00618
Ag1 -0.00117 0.00143 -0.00016
Ag2 0.00114 0.00046 0.00171
Ag3 0.00025 0.00144 0.00112
Hg1 -0.00061 -0.00079 0.00189

Cl26 moved by 0.00134 0.00457 -0.01422; energy -91324.119659
Na1 -0.00007 0.00111 0.00054
Na2 0.00004 -0.00028 0.00225
Cl1 0.00090 0.00026 -0.00064
Cl2 -0.00253 -0.00087 -0.00228
Cl3 -0.00011 0.00042 -0.00066
Cl4 0.00021 0.00102 0.00186
Cl5 -0.00082 -0.00126 -0.00086
Cl6 -0.00489 0.00082 -0.00609
Cl7 -0.00039 -0.00089 -0.00001
Cl8 0.00041 0.00023 -0.00162
Cl9 0.00114 -0.00448 -0.00327
Cl10 0.00102 0.00143 -0.00317
Cl11 -0.00063 -0.00006 0.00059
Cl12 -0.00034 0.00044 0.00033
Cl13 -0.00003 0.00003 -0.00069
Cl14 0.00262 -0.00026 0.00087
Cl15 -0.00008 -0.00003 -0.00007
Cl16 0.00126 0.00270 -0.00368
Cl17 -0.00031 0.00015 -0.00500
Cl18 -0.00126 0.00042 -0.00004
Cl19 0.00204 0.00053 -0.00206
Cl20 -0.00045 0.00064 0.00078
Cl21 0.00090 0.00435 0.00029
Cl22 0.00066 0.00045 -0.00063
Cl23 -0.00001 0.00132 0.00085
Cl24 0.00001 -0.00018 0.00093
Cl25 -0.00025 -0.00028 -0.00060
Cl26 0.00123 -0.01596 0.05523
Cl27 0.00032 0.00051 -0.00138
Cl28 0.00056 0.00053 0.00077
K1 0.00035 -0.00024 -0.00002
K2 -0.00643 0.00160 -0.00471
Ca1 0.00809 0.00828 -0.02756
Ca2 -0.00055 -0.00006 0.00295
Ca3 0.00028 0.00161 0.00073
Ca4 -0.00067 -0.00056 0.00205
Ca5 0.00050 -0.00086 -0.00165
Ca6 -0.00033 -0.00131 -0.00178
Ca7 -0.00002 -0.00069 0.00342
Ca8 0.00068 -0.00167 0.00098
Ca9 0.00066 0.00102 0.00128
Ca10 -0.00485 0.00158 -0.00671
Ag1 -0.00039 -0.00121 -0.00043
Ag2 0.00061 -0.00041 -0.00032
Ag3 0.00024 -0.00044 -0.00046
Hg1 0.00066 0.00052 -0.00027

Cl27 moved by 0.01500 0.00000 0.00000; energy -91324.119630
Na1 0.00056 0.00047 0.00095
Na2 0.00119 -0.00047 0.00147
Cl1 0.00030 0.00080 0.00039
Cl2 -0.00075 -0.00038 -0.00263
Cl3 0.00307 -0.00344 0.00099
Cl4 0.00040 0.00025 -0.00017
Cl5 -0.00149 0.00075 -0.00089
Cl6 -0.00008 -0.00059 0.00033
Cl7 0.00032 -0.00015 -0.00031
Cl8 0.00891 -0.00020 0.00005
Cl9 0.00035 -0.00070 0.00029
Cl10 0.00081 -0.00171 -0.00197
Cl11 -0.00050 -0.00037 0.00157
Cl12 -0.00010 0.00017 -0.00058
Cl13 -0.00050 0.00008 0.00006
Cl14 -0.00072 -0.00023 -0.00007
Cl15 0.00330 0.00403 -0.00150
Cl16 0.00414 0.00033 0.00184
Cl17 0.00081 -0.00324 -0.00083
Cl18 -0.00242 -0.00001 -0.00273
Cl19 0.00143 0.00180 -0.00261
Cl20 -0.00053 0.00037 0.00064
Cl21 0.00015 0.00002 -0.00043
Cl22 0.00060 0.00006 0.00017
Cl23 -0.00025 0.00094 0.00072
Cl24 0.00046 0.00029 0.00174
Cl25 -0.00025 -0.00074 0.00187
Cl26 0.00030 -0.00116 -0.00077
Cl27 -0.06160 0.00403 0.01186
Cl28 0.00044 0.00094 0.00063
K1 -0.00012 -0.00095 -0.00003
K2 0.00214 -0.00112 0.00096
Ca1 -0.00102 -0.00064 0.00007
Ca2 -0.00066 0.00057 0.00157
Ca3 -0.00278 0.00036 -0.00199
Ca4 -0.00216 -0.00096 -0.00046
Ca5 0.00092 0.00089 0.00030
Ca6 -0.00064 -0.00148 -0.00146
Ca7 0.03626 -0.00379 -0.00773
Ca8 0.00122 0.00064 -0.00047
Ca9 0.00688 0.00343 -0.00215
Ca10 0.00058 -0.00005 0.00051
Ag1 -0.00086 0.00005 -0.00021
Ag2 0.00092 0.00011 0.00086
Ag3 0.00088 0.00060 -0.00041
Hg1 0.00010 0.00038 0.00061

Cl27 moved by -0.01500 0.00000 0.00000; energy -91324.119633
Na1 0.00026 0.00059 0.00070
Na2 -0.00108 0.00066 0.00325
Cl1 0.00125 -0.00034 -0.00046
Cl2 -0.00026 -0.00009 -0.00224
Cl3 -0.00326 0.00482 -0.00141
Cl4 0.00019 0.00003 -0.00011
Cl5 0.00065 0.00026 -0.00154
Cl6 -0.00064 -0.00080 0.00043
Cl7 -0.00053 0.00008 -0.00063
Cl8 -0.00842 -0.00051 -0.00117
Cl9 0.00039 -0.00124 0.00136
Cl10 -0.00064 0.00080 0.00449
Cl11 -0.00116 -0.00025 0.00175
Cl12 -0.00075 0.00066 0.00032
Cl13 -0.00132 0.00003 -0.00002
Cl14 -0.00014 -0.00064 0.00035
Cl15 -0.00397 -0.00408 0.00307
Cl16 -0.00383 -0.00101 -0.00498
Cl17 -0.00163 0.00228 -0.00063
Cl18 0.00079 -0.00004 0.00097
Cl19 -0.00167 -0.00155 -0.00062
Cl20 -0.00054 0.00082 0.00104
Cl21 0.00019 0.00061 0.00012
Cl22 0.00108 0.00121 -0.00007
Cl23 0.00001 0.00128 0.00102
Cl24 -0.00004 0.00033 0.00125
Cl25 0.00022 0.00097 -0.00162
Cl26 0.00002 -0.00088 -0.00064
Cl27 0.05987 -0.00321 -0.01299
Cl28 0.00070 0.00077 0.00049
K1 0.00119 0.00027 0.00042
K2 -0.00153 0.00170 0.00015
Ca1 -0.00046 0.00012 -0.00211
Ca2 -0.00037 -0.00179 0.00190
Ca3 0.00200 0.00023 -0.00126
Ca4 0.00181 0.00082 0.00102
Ca5 0.00005 -0.00072 -0.00067
Ca6 -0.00015 -0.00159 -0.00166
Ca7 -0.03385 0.00370 0.00877
Ca8 0.00006 -0.00224 -0.00133
Ca9 -0.00563 -0.00240 0.00206
Ca10 0.00142 0.00042 -0.00096
Ag1 -0.00070 0.00016 -0.00039
Ag2 0.00083 -0.00006 0.00053
Ag3 -0.00037 0.00043 0.00109
Hg1 -0.00004 -0.00061 0.00101

Cl27 moved by -0.00252 0.01479 0.00000; energy -91324.119668
Na1 0.00009 0.00039 0.00179
Na2 -0.00110 0.00274 0.00266
Cl1 0.00111 0.00420 0.00102
Cl2 -0.00082 0.00089 -0.00226
Cl3 -0.00418 0.00427 -0.00068
Cl4 0.00046 0.00051 0.00008
Cl5 0.00116 0.00660 0.00350
Cl6 -0.00063 -0.00104 0.00011
Cl7 -0.00026 -0.00022 -0.00108
Cl8 -0.00130 -0.00172 0.00030
Cl9 0.00027 -0.00122 0.00028
Cl10 -0.00089 -0.00036 0.00387
Cl11 -0.00088 -0.00003 0.00218
Cl12 -0.00061 0.00039 0.00028
Cl13 -0.00091 0.00127 -0.00021
Cl14 -0.00032 -0.00040 -0.00027
Cl15 0.00374 -0.00101 -0.00054
Cl16 -0.00116 -0.00179 -0.00270
Cl17 -0.00253 0.00214 -0.00013
Cl18 -0.00062 -0.00152 -0.00195
Cl19 0.00105 0.00095 -0.00265
Cl20 -0.00049 0.00082 0.00076
Cl21 0.00008 0.00078 0.00029
Cl22 0.00000 0.00548 -0.00073
Cl23 -0.00003 0.00134 0.00131
Cl24 0.00017 0.00105 0.00102
Cl25 -0.00168 0.00052 -0.00399
Cl26 -0.00021 -0.00061 -0.00096
Cl27 0.01394 -0.05477 0.01035
Cl28 0.00068 0.00070 0.00068
K1 0.00032 -0.00033 -0.00050
K2 -0.00055 0.00431 -0.00161
Ca1 -0.00042 0.00016 -0.00143
Ca2 0.00021 -0.00429 0.00184
Ca3 0.00069 0.00172 -0.00016
Ca4 -0.00066 -0.00124 -0.00042
Ca5 0.00066 0.00101 -0.00174
Ca6 -0.00030 -0.00182 -0.00138
Ca7 -0.00816 0.00711 0.00150
Ca8 0.00108 -0.00321 -0.00192
Ca9 0.00157 0.02882 -0.00914
Ca10 0.00090 -0.00015 0.00091
Ag1 -0.00079 0.00011 -0.00055
Ag2 0.00089 -0.00022 0.00049
Ag3 0.00042 0.00067 0.00111
Hg1 0.00000 -0.00303 0.00069

Cl27 moved by 0.00252 -0.01479 0.00000; energy -91324.119674
Na1 0.00072 0.00067 -0.00013
Na2 0.00157 -0.00262 0.00181
Cl1 0.00041 -0.00382 -0.00112
Cl2 -0.00020 -0.00137 -0.00262
Cl3 0.00394 -0.00291 0.00027
Cl4 0.00014 -0.00023 -0.00035
Cl5 -0.00194 -0.00543 -0.00582
Cl6 -0.00010 -0.00035 0.00065
Cl7 0.00005 0.00016 0.00013
Cl8 0.00185 0.00102 -0.00134
Cl9 0.00047 -0.00072 0.00136
Cl10 0.00108 -0.00052 -0.00132
Cl11 -0.00078 -0.00059 0.00114
Cl12 -0.00025 0.00043 -0.00055
Cl13 -0.00092 -0.00115 0.00025
Cl14 -0.00055 -0.00047 0.00056
Cl15 -0.00442 0.00086 0.00214
Cl16 0.00140 0.00110 -0.00052
Cl17 0.00175 -0.00307 -0.00134
Cl18 -0.00102 0.00147 0.00018
Cl19 -0.00128 -0.00066 -0.00060
Cl20 -0.00057 0.00037 0.00092
Cl21 0.00026 -0.00015 -0.00059
Cl22 0.00166 -0.00411 0.00081
Cl23 -0.00021 0.00088 0.00043
Cl24 0.00025 -0.00043 0.00197
Cl25 0.00160 -0.00029 0.00418
Cl26 0.00053 -0.00142 -0.00044
Cl27 -0.01358 0.05315 -0.01143
Cl28 0.00047 0.00100 0.00043
K1 0.00074 -0.00033 0.00089
K2 0.00121 -0.00413 0.00302
Ca1 -0.00106 -0.00067 -0.00064
Ca2 -0.00122 0.00308 0.00162
Ca3 -0.00144 -0.00109 -0.00312
Ca4 0.00033 0.00103 0.00097
Ca5 0.00032 -0.00082 0.00135
Ca6 -0.00049 -0.00125 -0.00172
Ca7 0.00791 -0.00667 0.00027
Ca8 0.00019 0.00158 0.00014
Ca9 -0.00016 -0.02553 0.00818
Ca10 0.00110 0.00052 -0.00136
Ag1 -0.00077 0.00009 -0.00005
Ag2 0.00085 0.00027 0.00089
Ag3 0.00008 0.00035 -0.00040
Hg1 0.00006 0.00276 0.00092

Cl27 moved by -0.00134 -0.00457 0.01422; energy -91324.119761
Na1 0.00093 0.00110 -0.00093
Na2 -0.00121 -0.00084 0.00453
Cl1 0.00105 -0.00057 -0.00071
Cl2 -0.00056 -0.00092 -0.00277
Cl3 0.00103 0.00020 -0.00125
Cl4 0.00026 -0.00001 0.00000
Cl5 -0.00010 0.00174 -0.00274
Cl6 -0.00035 -0.00047 0.00102
Cl7 -0.00015 -0.00004 0.00031
Cl8 -0.00064 0.00058 -0.00097
Cl9 0.00057 -0.00136 0.00198
Cl10 -0.00142 0.00114 0.00384
Cl11 -0.00104 -0.00026 0.00154
Cl12 -0.00066 0.00084 0.00014
Cl13 -0.00078 -0.00050 -0.00023
Cl14 -0.00029 -0.00072 0.00088
Cl15 -0.00472 -0.00187 0.00178
Cl16 0.00157 0.00020 -0.00238
Cl17 0.00012 -0.00035 -0.00166
Cl18 -0.00011 0.00076 0.00772
Cl19 -0.00167 -0.00144 -0.00100
Cl20 -0.00076 0.00078 0.00158
Cl21 0.00018 0.00064 0.00023
Cl22 0.00138 -0.00218 0.00032
Cl23 0.00002 0.00121 0.00111
Cl24 0.00019 -0.00029 0.00183
Cl25 0.00230 -0.00220 0.00469
Cl26 0.00041 -0.00140 -0.00016
Cl27 0.01645 0.02852 -0.03423
Cl28 0.00087 0.00116 0.00081
K1 0.00062 -0.00041 0.00095
K2 0.00038 -0.00361 0.00411
Ca1 -0.00058 0.00014 -0.00281
Ca2 -0.00095 0.00070 0.00238
Ca3 -0.00102 0.00008 -0.00269
Ca4 0.00049 0.00020 0.00173
Ca5 0.00033 -0.00210 -0.00076
Ca6 -0.00037 -0.00144 -0.00248
Ca7 -0.01027 -0.00194 0.00719
Ca8 0.00040 -0.00125 -0.00084
Ca9 -0.00228 -0.01535 0.00925
Ca10 0.00119 0.00063 -0.00180
Ag1 -0.00075 -0.00009 -0.00057
Ag2 0.00085 0.00001 0.00045
Ag3 -0.00087 0.00068 -0.00066
Hg1 -0.00007 0.00026 0.00129

Cl27 moved by 0.00134 0.00457 -0.01422; energy -91324.119788
Na1 -0.00012 -0.00004 0.00257
Na2 0.00156 0.00100 0.00000
Cl1 0.00049 0.00103 0.00065
Cl2 -0.00045 0.00044 -0.00211
Cl3 -0.00118 0.00108 0.00086
Cl4 0.00033 0.00029 -0.00028
Cl5 -0.00072 -0.00070 0.00032
Cl6 -0.00037 -0.00093 -0.00026
Cl7 -0.00007 -0.00002 -0.00126
Cl8 0.00117 -0.00128 -0.00007
Cl9 0.00017 -0.00059 -0.00032
Cl10 0.00164 -0.00206 -0.00132
Cl11 -0.00061 -0.00036 0.00179
Cl12 -0.00020 -0.00001 -0.00041
Cl13 -0.00105 0.00062 0.00027
Cl14 -0.00057 -0.00016 -0.00060
Cl15 0.00408 0.00177 -0.00017
Cl16 -0.00131 -0.00089 -0.00083
Cl17 -0.00094 -0.00055 0.00019
Cl18 -0.00152 -0.00080 -0.00917
Cl19 0.00142 0.00170 -0.00225
Cl20 -0.00031 0.00042 0.00011
Cl21 0.00017 -0.00001 -0.00054
Cl22 0.00028 0.00351 -0.00023
Cl23 -0.00026 0.00101 0.00063
Cl24 0.00023 0.00091 0.00117
Cl25 -0.00242 0.00251 -0.00457
Cl26 -0.00009 -0.00064 -0.00125
Cl27 -0.01578 -0.02873 0.03216
Cl28 0.00028 0.00055 0.00031
K1 0.00045 -0.00026 -0.00055
K2 0.00027 0.00385 -0.00279
Ca1 -0.00090 -0.00065 0.00075
Ca2 -0.00007 -0.00191 0.00109
Ca3 0.00026 0.00054 -0.00061
Ca4 -0.00082 -0.00040 -0.00117
Ca5 0.00064 0.00224 0.00038
Ca6 -0.00042 -0.00164 -0.00063
Ca7 0.00992 0.00229 -0.00528
Ca8 0.00087 -0.00037 -0.00098
Ca9 0.00358 0.01731 -0.00949
Ca10 0.00082 -0.00025 0.00135
Ag1 -0.00081 0.00030 -0.00003
Ag2 0.00090 0.00004 0.00093
Ag3 0.00135 0.00035 0.00135
Hg1 0.00012 -0.00051 0.00032

Cl28 moved by 0.01500 0.00000 0.00000; energy -91324.119449
Na1 -0.00052 -0.00002 0.00136
Na2 -0.00044 0.00040 0.00220
Cl1 0.00072 0.00033 0.00028
Cl2 -0.00016 -0.00019 -0.00208
Cl3 0.00028 0.00050 0.00005
Cl4 -0.00051 0.00129 -0.00083
Cl5 0.00042 -0.00095 0.00296
Cl6 -0.00065 -0.00093 0.00037
Cl7 0.00181 -0.00372 -0.00099
Cl8 0.00028 -0.00048 -0.00049
Cl9 -0.00026 -0.00082 0.00035
Cl10 0.00031 -0.00033 0.00117
Cl11 -0.00098 -0.00061 0.00046
Cl12 0.00989 0.00109 -0.00196
Cl13 -0.00125 0.00018 0.00021
Cl14 0.00000 -0.00040 0.00002
Cl15 -0.00068 -0.00004 0.00096
Cl16 -0.00047 -0.00093 -0.00310
Cl17 -0.00038 -0.00058 -0.00067
Cl18 0.00304 0.00421 0.00126
Cl19 0.00010 0.00026 -0.00171
Cl20 0.00634 0.00107 -0.00065
Cl21 0.00258 -0.00341 -0.00090
Cl22 0.00115 0.00045 0.00025
Cl23 0.00310 0.00405 0.00249
Cl24 0.00025 -0.00087 0.00443
Cl25 0.00036 0.00008 0.00047
Cl26 -0.00021 -0.00122 -0.00079
Cl27 0.00016 0.00025 -0.00052
Cl28 -0.08560 0.00894 -0.02448
K1 0.00232 -0.00041 0.00022
K2 0.00039 -0.00011 0.00026
Ca1 -0.00066 0.00069 -0.00052
Ca2 -0.00098 -0.00095 0.00053
Ca3 -0.00004 0.00144 -0.00198
Ca4 0.00015 -0.00005 0.00034
Ca5 0.02810 -0.00267 0.00761
Ca6 0.02960 -0.00779 0.01167
Ca7 0.00019 0.00023 0.00098
Ca8 -0.00072 -0.00044 -0.00113
Ca9 0.00020 0.00027 -0.00140
Ca10 0.00095 0.00109 0.00032
Ag1 0.00038 0.00016 0.00032
Ag2 -0.00024 -0.00092 0.00116
Ag3 0.00138 0.00082 0.00094
Hg1 0.00032 0.00102 0.00061

Cl28 moved by -0.01500 0.00000 0.00000; energy -91324.119431
Na1 0.00133 0.00110 0.00028
Na2 0.00096 -0.00025 0.00226
Cl1 0.00081 0.00012 -0.00034
Cl2 -0.00085 -0.00028 -0.00280
Cl3 -0.00044 0.00080 -0.00045
Cl4 0.00107 -0.00107 0.00059
Cl5 -0.00121 0.00204 -0.00540
Cl6 -0.00007 -0.00046 0.00039
Cl7 -0.00205 0.00361 0.00002
Cl8 0.00026 -0.00022 -0.00056
Cl9 0.00101 -0.00108 0.00127
Cl10 -0.00012 -0.00056 0.00138
Cl11 -0.00065 -0.00001 0.00282
Cl12 -0.01070 -0.00026 0.00162
Cl13 -0.00058 -0.00007 -0.00016
Cl14 -0.00087 -0.00048 0.00026
Cl15 0.00001 -0.00008 0.00064
Cl16 0.00071 0.00025 -0.00003
Cl17 -0.00043 -0.00034 -0.00079
Cl18 -0.00466 -0.00434 -0.00299
Cl19 -0.00033 0.00003 -0.00154
Cl20 -0.00739 0.00013 0.00238
Cl21 -0.00224 0.00411 0.00061
Cl22 0.00052 0.00086 -0.00015
Cl23 -0.00334 -0.00179 -0.00072
Cl24 0.00014 0.00148 -0.00141
Cl25 -0.00043 0.00016 -0.00024
Cl26 0.00053 -0.00083 -0.00062
Cl27 0.00042 0.00008 -0.00118
Cl28 0.08701 -0.00702 0.02532
K1 -0.00123 -0.00025 0.00013
K2 0.00023 0.00068 0.00087
Ca1 -0.00083 -0.00122 -0.00154
Ca2 -0.00004 -0.00027 0.00293
Ca3 -0.00071 -0.00082 -0.00130
Ca4 -0.00047 -0.00014 0.00023
Ca5 -0.02970 0.00310 -0.00873
Ca6 -0.02812 0.00426 -0.01371
Ca7 -0.00059 0.00014 0.00081
Ca8 0.00197 -0.00120 -0.00071
Ca9 0.00110 0.00085 0.00129
Ca10 0.00105 -0.00069 -0.00075
Ag1 -0.00194 0.00007 -0.00090
Ag2 0.00201 0.00094 0.00023
Ag3 -0.00089 0.00021 -0.00025
Hg1 -0.00028 -0.00130 0.00100

Cl28 moved by -0.00252 0.01479 0.00000; energy -91324.119818
Na1 0.00033 0.00038 0.00134
Na2 0.00057 0.00033 0.00170
Cl1 0.00077 0.00019 0.00021
Cl2 -0.00020 -0.00007 -0.00296
Cl3 -0.00022 0.00039 -0.00047
Cl4 0.00261 0.00856 -0.00528
Cl5 -0.00125 0.00042 -0.00347
Cl6 -0.00058 0.00039 0.00076
Cl7 -0.00433 0.00345 -0.00119
Cl8 0.00002 0.00022 -0.00008
Cl9 0.00106 0.00332 -0.00220
Cl10 0.00019 0.00046 0.00172
Cl11 -0.00318 0.00001 0.00691
Cl12 -0.00221 -0.00107 -0.00011
Cl13 -0.00068 -0.00006 -0.00017
Cl14 -0.00044 0.00082 0.00036
Cl15 -0.00008 -0.00030 0.00050
Cl16 -0.00154 0.00073 0.00564
Cl17 -0.00064 0.00021 -0.00014
Cl18 0.00466 0.00031 0.00117
Cl19 -0.00002 0.00097 -0.00128
Cl20 -0.00220 -0.00066 0.00069
Cl21 -0.00351 0.00332 -0.00040
Cl22 0.00065 0.00033 -0.00006
Cl23 0.00321 0.00034 0.00243
Cl24 -0.00026 0.00013 -0.00032
Cl25 -0.00015 0.00020 -0.00035
Cl26 0.00009 -0.00061 -0.00024
Cl27 0.00039 0.00002 -0.00063
Cl28 0.02288 -0.03322 0.00151
K1 0.00001 0.00120 0.00068
K2 0.00025 -0.00052 0.00018
Ca1 -0.00064 -0.00353 -0.00182
Ca2 -0.00044 0.00010 0.00267
Ca3 0.00031 -0.00065 -0.00072
Ca4 -0.00063 -0.00111 -0.00127
Ca5 -0.00594 0.00370 -0.00186
Ca6 -0.01074 0.00370 -0.00582
Ca7 -0.00080 -0.00076 -0.00081
Ca8 0.00142 -0.00046 -0.00173
Ca9 0.00066 0.00133 0.00091
Ca10 0.00106 -0.00383 -0.00104
Ag1 -0.00106 0.00351 0.00175
Ag2 0.00034 -0.00007 0.00111
Ag3 -0.00032 0.00911 0.00098
Hg1 0.00056 -0.00125 0.00126

Cl28 moved by 0.00252 -0.01479 0.00000; energy -91324.119793
Na1 0.00048 0.00067 0.00031
Na2 -0.00006 -0.00019 0.00275
Cl1 0.00077 0.00026 -0.00027
Cl2 -0.00082 -0.00041 -0.00193
Cl3 0.00006 0.00091 0.00007
Cl4 -0.00194 -0.00807 0.00486
Cl5 0.00043 0.00063 0.00108
Cl6 -0.00014 -0.00181 0.00000
Cl7 0.00422 -0.00357 0.00027
Cl8 0.00052 -0.00092 -0.00097
Cl9 -0.00035 -0.00534 0.00392
Cl10 0.00000 -0.00136 0.00082
Cl11 0.00149 -0.00064 -0.00351
Cl12 0.00134 0.00189 -0.00015
Cl13 -0.00114 0.00017 0.00021
Cl14 -0.00042 -0.00169 -0.00008
Cl15 -0.00060 0.00018 0.00111
Cl16 0.00183 -0.00143 -0.00894
Cl17 -0.00018 -0.00112 -0.00132
Cl18 -0.00637 -0.00036 -0.00291
Cl19 -0.00021 -0.00068 -0.00197
Cl20 0.00115 0.00185 0.00098
Cl21 0.00377 -0.00264 0.00008
Cl22 0.00102 0.00098 0.00016
Cl23 -0.00341 0.00186 -0.00067
Cl24 0.00068 0.00050 0.00331
Cl25 0.00008 0.00004 0.00058
Cl26 0.00021 -0.00136 -0.00116
Cl27 0.00018 0.00032 -0.00107
Cl28 -0.02185 0.03531 -0.00034
K1 0.00107 -0.00186 -0.00031
K2 0.00037 0.00108 0.00094
Ca1 -0.00086 0.00302 -0.00022
Ca2 -0.00059 -0.00130 0.00081
Ca3 -0.00108 0.00126 -0.00257
Ca4 0.00029 0.00092 0.00182
Ca5 0.00691 -0.00362 0.00147
Ca6 0.01008 -0.00666 0.00278
Ca7 0.00042 0.00114 0.00262
Ca8 -0.00015 -0.00114 -0.00007
Ca9 0.00064 -0.00022 -0.00104
Ca10 0.00095 0.00420 0.00059
Ag1 -0.00049 -0.00288 -0.00209
Ag2 0.00140 0.00013 0.00028
Ag3 0.00078 -0.00906 -0.00054
Hg1 -0.00049 0.00100 0.00036

Cl28 moved by -0.00134 -0.00457 0.01422; energy -91324.119945
Na1 0.00056 0.00091 0.00114
Na2 0.00047 -0.00017 0.00209
Cl1 0.00075 0.00031 0.00027
Cl2 -0.00041 -0.00040 -0.00209
Cl3 -0.00002 0.00043 0.00056
Cl4 -0.00057 -0.00371 -0.00003
Cl5 0.00159 -0.00071 0.00232
Cl6 -0.00024 -0.00097 0.00013
Cl7 0.00078 -0.00150 -0.00117
Cl8 0.00016 -0.00027 -0.00016
Cl9 0.00001 -0.00281 0.00164
Cl10 0.00012 -0.00029 0.00147
Cl11 -0.00203 0.00064 0.00436
Cl12 -0.00189 0.00059 -0.00070
Cl13 -0.00117 -0.00034 0.00061
Cl14 -0.00057 -0.00062 -0.00013
Cl15 -0.00058 -0.00007 0.00142
Cl16 -0.00059 0.00158 0.00111
Cl17 -0.00051 -0.00030 -0.00020
Cl18 -0.00055 0.00095 -0.00159
Cl19 -0.00016 0.00019 -0.00150
Cl20 -0.00016 0.00091 0.00061
Cl21 0.00054 -0.00044 -0.00092
Cl22 0.00101 0.00030 0.00064
Cl23 0.00111 0.00248 0.00074
Cl24 0.00132 -0.00080 0.00433
Cl25 0.00015 0.00000 0.00052
Cl26 0.00020 -0.00113 -0.00105
Cl27 0.00034 0.00033 -0.00066
Cl28 -0.01789 0.00711 -0.01960
K1 0.00090 -0.00037 0.00055
K2 0.00028 0.00023 0.00050
Ca1 -0.00068 0.00051 -0.00033
Ca2 -0.00069 -0.00066 0.00002
Ca3 -0.00058 0.00149 -0.00251
Ca4 -0.00033 -0.00034 -0.00085
Ca5 0.00513 -0.00110 0.00338
Ca6 0.01079 -0.00443 0.00522
Ca7 -0.00037 -0.00017 -0.00023
Ca8 0.00101 -0.00120 -0.00159
Ca9 0.00039 0.00044 -0.00174
Ca10 0.00099 0.00132 0.00053
Ag1 -0.00036 0.00073 0.00048
Ag2 0.00119 0.00024 0.00138
Ag3 0.00065 0.00002 0.00061
Hg1 -0.00010 0.00108 0.00046

Cl28 moved by 0.00134 0.00457 -0.01422; energy -91324.119937
Na1 0.00025 0.00015 0.00051
Na2 0.00003 0.00031 0.00236
Cl1 0.00079 0.00014 -0.00033
Cl2 -0.00060 -0.00007 -0.00278
Cl3 -0.00013 0.00086 -0.00096
Cl4 0.00117 0.00404 -0.00024
Cl5 -0.00246 0.00180 -0.00478
Cl6 -0.00049 -0.00042 0.00063
Cl7 -0.00101 0.00145 0.00022
Cl8 0.00038 -0.00043 -0.00089
Cl9 0.00072 0.00086 0.00000
Cl10 0.00007 -0.00061 0.00107
Cl11 0.00036 -0.00124 -0.00102
Cl12 0.00107 0.00023 0.00043
Cl13 -0.00066 0.00046 -0.00056
Cl14 -0.00030 -0.00025 0.00041
Cl15 -0.00010 -0.00005 0.00018
Cl16 0.00086 -0.00231 -0.00432
Cl17 -0.00030 -0.00062 -0.00126
Cl18 -0.00106 -0.00099 -0.00010
Cl19 -0.00006 0.00009 -0.00175
Cl20 -0.00092 0.00028 0.00108
Cl21 -0.00018 0.00106 0.00062
Cl22 0.00065 0.00101 -0.00055
Cl23 -0.00136 -0.00026 0.00099
Cl24 -0.00087 0.00140 -0.00128
Cl25 -0.00022 0.00024 -0.00030
Cl26 0.00012 -0.00091 -0.00035
Cl27 0.00023 0.00000 -0.00103
Cl28 0.01868 -0.00554 0.02092
K1 0.00025 -0.00022 -0.00041
K2 0.00035 0.00034 0.00063
Ca1 -0.00081 -0.00101 -0.00172
Ca2 -0.00034 -0.00056 0.00344
Ca3 -0.00018 -0.00087 -0.00076
Ca4 0.00000 0.00015 0.00141
Ca5 -0.00402 0.00123 -0.00369
Ca6 -0.01145 0.00139 -0.00843
Ca7 -0.00001 0.00055 0.00204
Ca8 0.00026 -0.00041 -0.00021
Ca9 0.00091 0.00068 0.00163
Ca10 0.00101 -0.00095 -0.00098
Ag1 -0.00119 -0.00055 -0.00111
Ag2 0.00055 -0.00019 0.00000
Ag3 -0.00015 0.00108 0.00008
Hg1 0.00016 -0.00135 0.00115

K1 moved by 0.01500 0.00000 0.00000; energy -91324.119787
Na1 0.00058 0.00050 0.00079
Na2 0.00152 -0.00249 0.00202
Cl1 0.00083 -0.00003 0.00000
Cl2 -0.00315 -0.00177 -0.00270
Cl3 0.00305 -0.00046 -0.00224
Cl4 0.00086 -0.00080 -0.00071
Cl5 0.01692 0.00249 -0.00082
Cl6 -0.00033 -0.00059 0.00049
Cl7 0.00015 0.00041 -0.00045
Cl8 0.00061 0.00004 -0.00047
Cl9 0.00043 -0.00101 0.00077
Cl10 0.00005 -0.00056 0.00117
Cl11 -0.00085 -0.00027 0.00170
Cl12 0.00799 -0.00306 0.00523
Cl13 0.00032 -0.00088 0.00037
Cl14 -0.00038 -0.00052 0.00013
Cl15 0.00133 -0.00044 0.00060
Cl16 0.00130 0.00074 -0.00145
Cl17 -0.00039 -0.00032 -0.00093
Cl18 -0.00147 -0.00013 -0.00079
Cl19 0.00001 0.00024 -0.00162
Cl20 -0.00099 0.00060 0.00055
Cl21 -0.00047 0.00044 -0.00002
Cl22 0.00005 0.00078 -0.00017
Cl23 0.00007 0.00088 0.00057
Cl24 0.00044 0.00016 0.00189
Cl25 -0.00058 0.00016 0.00028
Cl26 0.00013 -0.00079 -0.00043
Cl27 -0.00037 -0.00015 -0.00093
Cl28 0.00234 0.00062 0.00099
K1 -0.04037 0.00433 -0.00250
K2 0.00045 0.00045 0.00054
Ca1 -0.00057 -0.00012 -0.00100
Ca2 0.00066 0.00324 -0.00116
Ca3 -0.00179 -0.00025 -0.00284
Ca4 -0.00029 -0.00044 0.00040
Ca5 0.00531 0.00094 -0.00269
Ca6 -0.00205 -0.00211 0.00027
Ca7 -0.00061 0.00133 0.00119
Ca8 0.00087 -0.00070 -0.00066
Ca9 0.00506 0.00126 0.00271
Ca10 0.00080 -0.00019 -0.00041
Ag1 -0.00092 -0.00017 -0.00063
Ag2 0.00115 0.00165 0.00201
Ag3 0.00013 0.00093 0.00034
Hg1 0.00216 -0.00396 0.00069

K1 moved by -0.01500 0.00000 0.00000; energy -91324.119769
Na1 0.00023 0.00056 0.00086
Na2 -0.00101 0.00260 0.00243
Cl1 0.00071 0.00048 -0.00006
Cl2 0.00214 0.00128 -0.00218
Cl3 -0.00296 0.00169 0.00162
Cl4 -0.00025 0.00104 0.00041
Cl5 -0.01900 -0.00148 -0.00160
Cl6 -0.00040 -0.00080 0.00027
Cl7 -0.00036 -0.00047 -0.00049
Cl8 -0.00006 -0.00074 -0.00058
Cl9 0.00030 -0.00093 0.00088
Cl10 0.00014 -0.00034 0.00137
Cl11 -0.00081 -0.00035 0.00163
Cl12 -0.00838 0.00370 -0.00511
Cl13 -0.00214 0.00097 -0.00030
Cl14 -0.00048 -0.00036 0.00015
Cl15 -0.00202 0.00032 0.00100
Cl16 -0.00102 -0.00135 -0.00174
Cl17 -0.00043 -0.00061 -0.00053
Cl18 -0.00017 0.00009 -0.00093
Cl19 -0.00023 0.00005 -0.00163
Cl20 -0.00008 0.00060 0.00114
Cl21 0.00081 0.00018 -0.00029
Cl22 0.00162 0.00052 0.00027
Cl23 -0.00031 0.00133 0.00118
Cl24 -0.00002 0.00046 0.00111
Cl25 0.00051 0.00008 -0.00006
Cl26 0.00019 -0.00125 -0.00097
Cl27 0.00094 0.00049 -0.00077
Cl28 -0.00121 0.00109 0.00012
K1 0.04203 -0.00473 0.00276
K2 0.00018 0.00012 0.00058
Ca1 -0.00091 -0.00038 -0.00105
Ca2 -0.00171 -0.00442 0.00459
Ca3 0.00102 0.00086 -0.00044
Ca4 -0.00004 0.00025 0.00016
Ca5 -0.00436 -0.00079 0.00234
Ca6 0.00125 -0.00096 -0.00338
Ca7 0.00024 -0.00094 0.00063
Ca8 0.00040 -0.00091 -0.00115
Ca9 -0.00378 -0.00016 -0.00287
Ca10 0.00120 0.00056 -0.00004
Ag1 -0.00063 0.00037 0.00002
Ag2 0.00059 -0.00158 -0.00061
Ag3 0.00036 0.00011 0.00035
Hg1 -0.00209 0.00375 0.00093

K1 moved by -0.00252 0.01479 0.00000; energy -91324.119798
Na1 0.00037 0.00076 0.00075
Na2 -0.00246 0.00212 0.00252
Cl1 0.00034 -0.00025 0.00023
Cl2 -0.00157 -0.00052 -0.00257
Cl3 -0.00142 0.00280 0.00049
Cl4 -0.00051 0.00677 0.00463
Cl5 -0.00280 0.00124 -0.00130
Cl6 -0.00010 -0.00154 -0.00033
Cl7 0.00022 -0.00082 -0.00013
Cl8 0.00066 -0.00129 -0.00112
Cl9 0.00041 -0.00125 0.00041
Cl10 0.00001 -0.00094 0.00073
Cl11 -0.00079 -0.00053 0.00221
Cl12 -0.00408 0.00287 -0.00209
Cl13 -0.00155 0.00540 -0.00429
Cl14 -0.00072 -0.00116 -0.00017
Cl15 -0.00069 0.00123 0.00059
Cl16 -0.00036 0.01266 -0.00155
Cl17 -0.00023 -0.00190 -0.00067
Cl18 -0.00120 -0.00015 -0.00063
Cl19 -0.00003 -0.00125 -0.00170
Cl20 -0.00045 0.00089 0.00138
Cl21 0.00054 0.00073 -0.00028
Cl22 0.00096 0.00117 0.00045
Cl23 -0.00045 0.00178 0.00075
Cl24 0.00014 0.00086 0.00211
Cl25 0.00004 0.00011 -0.00011
Cl26 0.00033 -0.00262 -0.00134
Cl27 -0.00020 0.00011 -0.00100
Cl28 0.00020 0.00240 0.00089
K1 0.01191 -0.03652 0.00142
K2 0.00050 0.00141 0.00060
Ca1 -0.00078 0.00032 -0.00041
Ca2 0.00298 -0.00167 -0.00126
Ca3 -0.00064 0.00041 -0.00048
Ca4 -0.00040 0.00318 -0.00027
Ca5 -0.00007 -0.00141 -0.00013
Ca6 -0.00061 -0.00198 -0.00367
Ca7 0.00112 0.00316 0.00463
Ca8 0.00073 -0.00068 -0.00117
Ca9 0.00047 -0.00090 -0.00050
Ca10 0.00088 0.00315 0.00030
Ag1 -0.00096 -0.00060 0.00079
Ag2 0.00224 -0.00073 0.00173
Ag3 0.00103 0.00160 -0.00158
Hg1 -0.00300 0.00159 0.00119

K1 moved by 0.00252 -0.01479 0.00000; energy -91324.119809
Na1 0.00045 0.00031 0.00090
Na2 0.00301 -0.00200 0.00193
Cl1 0.00119 0.00071 -0.00029
Cl2 0.00056 0.00006 -0.00231
Cl3 0.00128 -0.00150 -0.00091
Cl4 0.00106 -0.00614 -0.00457
Cl5 0.00205 -0.00019 -0.00109
Cl6 -0.00062 0.00015 0.00109
Cl7 -0.00043 0.00075 -0.00083
Cl8 -0.00012 0.00059 0.00007
Cl9 0.00032 -0.00069 0.00123
Cl10 0.00018 0.00004 0.00182
Cl11 -0.00087 -0.00009 0.00112
Cl12 0.00329 -0.00203 0.00187
Cl13 -0.00030 -0.00489 0.00402
Cl14 -0.00014 0.00028 0.00045
Cl15 0.00001 -0.00136 0.00100
Cl16 0.00056 -0.01436 -0.00162
Cl17 -0.00058 0.00098 -0.00079
Cl18 -0.00043 0.00009 -0.00108
Cl19 -0.00019 0.00154 -0.00155
Cl20 -0.00061 0.00030 0.00031
Cl21 -0.00020 -0.00009 -0.00003
Cl22 0.00071 0.00015 -0.00036
Cl23 0.00021 0.00044 0.00099
Cl24 0.00028 -0.00024 0.00089
Cl25 -0.00011 0.00012 0.00033
Cl26 -0.00001 0.00058 -0.00007
Cl27 0.00078 0.00021 -0.00069
Cl28 0.00095 -0.00071 0.00024
K1 -0.01086 0.03617 -0.00111
K2 0.00012 -0.00084 0.00052
Ca1 -0.00071 -0.00083 -0.00164
Ca2 -0.00400 0.00043 0.00472
Ca3 -0.00012 0.00021 -0.00279
Ca4 0.00007 -0.00336 0.00082
Ca5 0.00105 0.00158 -0.00027
Ca6 -0.00018 -0.00108 0.00055
Ca7 -0.00152 -0.00279 -0.00286
Ca8 0.00054 -0.00093 -0.00064
Ca9 0.00083 0.00202 0.00040
Ca10 0.00112 -0.00278 -0.00073
Ag1 -0.00060 0.00080 -0.00138
Ag2 -0.00049 0.00077 -0.00034
Ag3 -0.00055 -0.00057 0.00229
Hg1 0.00301 -0.00184 0.00042

K1 moved by -0.00134 -0.00457 0.01422; energy -91324.119894
Na1 0.00044 0.00022 0.00146
Na2 0.00081 -0.00002 0.00056
Cl1 0.00124 0.00080 -0.00046
Cl2 0.00025 0.00015 -0.00085
Cl3 -0.00207 0.00077 0.00238
Cl4 0.00001 0.00283 0.00309
Cl5 -0.00205 0.00011 0.00114
Cl6 -0.00026 -0.00106 -0.00017
Cl7 -0.00027 0.00065 -0.00085
Cl8 0.00028 -0.00094 -0.00036
Cl9 0.00025 -0.00063 -0.00024
Cl10 0.00006 -0.00081 0.00073
Cl11 -0.00074 -0.00030 0.00046
Cl12 0.00513 -0.00188 0.00411
Cl13 -0.00124 -0.00403 0.00473
Cl14 -0.00061 -0.00056 0.00004
Cl15 -0.00012 -0.00113 0.00264
Cl16 0.00024 -0.00531 0.00038
Cl17 -0.00062 -0.00027 -0.00062
Cl18 -0.00063 0.00071 -0.00061
Cl19 -0.00015 0.00059 -0.00076
Cl20 -0.00056 0.00066 -0.00006
Cl21 0.00035 -0.00045 -0.00034
Cl22 0.00098 0.00134 -0.00027
Cl23 -0.00052 0.00088 -0.00011
Cl24 0.00045 0.00091 -0.00048
Cl25 -0.00001 0.00000 -0.00079
Cl26 0.00036 -0.00078 -0.00038
Cl27 0.00032 -0.00048 -0.00029
Cl28 0.00047 0.00087 0.00111
K1 0.00020 0.01094 -0.02387
K2 0.00020 -0.00003 0.00007
Ca1 -0.00075 0.00019 -0.00039
Ca2 -0.00498 -0.00427 0.00455
Ca3 -0.00116 0.00104 0.00124
Ca4 0.00005 -0.00200 0.00101
Ca5 -0.00129 0.00025 -0.00018
Ca6 0.00132 -0.00293 0.00248
Ca7 -0.00029 0.00238 -0.00091
Ca8 0.00067 -0.00088 0.00047
Ca9 0.00169 0.00089 -0.00031
Ca10 0.00099 0.00071 -0.00042
Ag1 -0.00106 0.00112 0.00101
Ag2 0.00174 0.00128 0.00065
Ag3 0.00005 -0.00121 0.00070
Hg1 0.00088 -0.00031 -0.00132

K1 moved by 0.00134 0.00457 -0.01422; energy -91324.119885
Na1 0.00038 0.00084 0.00018
Na2 -0.00031 0.00017 0.00389
Cl1 0.00030 -0.00036 0.00039
Cl2 -0.00126 -0.00062 -0.00403
Cl3 0.00207 0.00050 -0.00289
Cl4 0.00058 -0.00247 -0.00335
Cl5 0.00132 0.00097 -0.00355
Cl6 -0.00046 -0.00034 0.00094
Cl7 0.00005 -0.00070 -0.00010
Cl8 0.00027 0.00024 -0.00070
Cl9 0.00049 -0.00130 0.00189
Cl10 0.00013 -0.00009 0.00181
Cl11 -0.00092 -0.00032 0.00286
Cl12 -0.00577 0.00266 -0.00428
Cl13 -0.00062 0.00454 -0.00492
Cl14 -0.00025 -0.00031 0.00024
Cl15 -0.00060 0.00096 -0.00121
Cl16 0.00003 0.00455 -0.00362
Cl17 -0.00019 -0.00065 -0.00084
Cl18 -0.00100 -0.00076 -0.00109
Cl19 -0.00007 -0.00031 -0.00249
Cl20 -0.00051 0.00053 0.00175
Cl21 -0.00001 0.00108 0.00003
Cl22 0.00069 -0.00003 0.00036
Cl23 0.00027 0.00133 0.00185
Cl24 -0.00004 -0.00029 0.00348
Cl25 -0.00006 0.00024 0.00101
Cl26 -0.00004 -0.00126 -0.00102
Cl27 0.00025 0.00081 -0.00141
Cl28 0.00064 0.00079 0.00016
K1 0.00054 -0.01181 0.02442
K2 0.00043 0.00060 0.00106
Ca1 -0.00074 -0.00070 -0.00167
Ca2 0.00402 0.00311 -0.00110
Ca3 0.00041 -0.00044 -0.00453
Ca4 -0.00038 0.00183 -0.00045
Ca5 0.00222 -0.00008 -0.00023
Ca6 -0.00207 -0.00015 -0.00556
Ca7 -0.00009 -0.00200 0.00274
Ca8 0.00060 -0.00073 -0.00228
Ca9 -0.00041 0.00022 0.00021
Ca10 0.00101 -0.00035 -0.00003
Ag1 -0.00050 -0.00090 -0.00161
Ag2 0.00000 -0.00123 0.00072
Ag3 0.00045 0.00223 -0.00002
Hg1 -0.00081 0.00003 0.00295

K2 moved by 0.01500 0.00000 0.00000; energy -91324.119770
Na1 0.00029 0.00025 0.00045
Na2 0.00172 -0.00272 0.00240
Cl1 0.00259 -0.00023 -0.00012
Cl2 0.00052 0.00119 -0.00213
Cl3 -0.00010 0.00062 -0.00019
Cl4 -0.00045 -0.00022 -0.00029
Cl5 -0.00012 0.00110 -0.00118
Cl6 -0.00079 -0.00071 0.00018
Cl7 -0.00081 0.00031 -0.00026
Cl8 -0.00057 -0.00001 -0.00084
Cl9 0.00052 -0.00108 0.00053
Cl10 0.00031 -0.00060 0.00164
Cl11 -0.00134 -0.00033 0.00172
Cl12 -0.00053 0.00043 -0.00015
Cl13 -0.00184 -0.00057 0.00015
Cl14 0.00144 -0.00087 0.00064
Cl15 -0.00027 -0.00025 0.00087
Cl16 -0.00154 -0.00148 -0.00164
Cl17 0.00302 -0.00078 -0.00360
Cl18 0.00050 -0.00074 -0.00114
Cl19 0.01689 -0.00138 -0.00134
Cl20 -0.00052 0.00070 0.00093
Cl21 0.00041 0.00062 -0.00020
Cl22 0.00119 0.00090 0.00013
Cl23 -0.00010 0.00110 0.00065
Cl24 0.00017 0.00020 0.00142
Cl25 -0.00006 0.00019 0.00019
Cl26 0.00948 -0.00278 0.00682
Cl27 0.00212 -0.00042 -0.00080
Cl28 0.00066 0.00080 0.00051
K1 0.00067 -0.00012 0.00016
K2 -0.04253 0.00461 -0.00321
Ca1 -0.00230 -0.00072 0.00049
Ca2 -0.00085 0.00072 0.00200
Ca3 -0.00014 0.00029 -0.00149
Ca4 0.00439 0.00089 0.00379
Ca5 0.00035 -0.00046 -0.00021
Ca6 -0.00024 -0.00153 -0.00141
Ca7 0.00087 0.00377 -0.00217
Ca8 -0.00075 -0.00126 -0.00192
Ca9 0.00056 0.00005 -0.00012
Ca10 0.00591 0.00131 -0.00351
Ag1 -0.00063 0.00013 -0.00032
Ag2 0.00077 0.00055 0.00060
Ag3 0.00027 0.00193 0.00156
Hg1 0.00087 -0.00342 0.00042

K2 moved by -0.01500 0.00000 0.00000; energy -91324.119757
Na1 0.00053 0.00082 0.00119
Na2 -0.00121 0.00290 0.00204
Cl1 -0.00106 0.00067 0.00005
Cl2 -0.00151 -0.00161 -0.00275
Cl3 -0.00006 0.00068 -0.00022
Cl4 0.00104 0.00050 0.00001
Cl5 -0.00069 -0.00002 -0.00122
Cl6 0.00007 -0.00069 0.00058
Cl7 0.00060 -0.00038 -0.00069
Cl8 0.00111 -0.00070 -0.00021
Cl9 0.00022 -0.00086 0.00112
Cl10 -0.00012 -0.00030 0.00090
Cl11 -0.00032 -0.00029 0.00161
Cl12 -0.00033 0.00038 -0.00012
Cl13 0.00001 0.00070 -0.00010
Cl14 -0.00232 -0.00001 -0.00035
Cl15 -0.00041 0.00014 0.00073
Cl16 0.00181 0.00077 -0.00155
Cl17 -0.00359 -0.00019 0.00191
Cl18 -0.00212 0.00066 -0.00059
Cl19 -0.01841 0.00173 -0.00193
Cl20 -0.00055 0.00049 0.00076
Cl21 -0.00006 0.00001 -0.00010
Cl22 0.00048 0.00041 -0.00004
Cl23 -0.00014 0.00111 0.00109
Cl24 0.00025 0.00041 0.00158
Cl25 -0.00001 0.00005 0.00003
Cl26 -0.00867 0.00061 -0.00779
Cl27 -0.00154 0.00074 -0.00089
Cl28 0.00050 0.00090 0.00060
K1 0.00040 -0.00055 0.00024
K2 0.04375 -0.00394 0.00417
Ca1 0.00081 0.00021 -0.00254
Ca2 -0.00016 -0.00192 0.00147
Ca3 -0.00062 0.00033 -0.00179
Ca4 -0.00475 -0.00108 -0.00328
Ca5 0.00062 0.00061 -0.00019
Ca6 -0.00055 -0.00153 -0.00169
Ca7 -0.00127 -0.00336 0.00395
Ca8 0.00201 -0.00035 0.00012
Ca9 0.00073 0.00105 0.00000
Ca10 -0.00394 -0.00095 0.00311
Ag1 -0.00093 0.00008 -0.00027
Ag2 0.00098 -0.00050 0.00077
Ag3 0.00021 -0.00089 -0.00086
Hg1 -0.00082 0.00312 0.00119

K2 moved by -0.00252 0.01479 0.00000; energy -91324.119822
Na1 0.00015 -0.00010 0.00178
Na2 -0.00239 0.00206 0.00206
Cl1 0.00049 0.00162 0.00006
Cl2 0.00207 0.01243 -0.00267
Cl3 0.00018 -0.00058 -0.00029
Cl4 0.00013 0.00009 0.00041
Cl5 -0.00064 -0.00172 -0.00128
Cl6 -0.00031 -0.00034 0.00083
Cl7 0.00027 0.00027 -0.00065
Cl8 0.00039 0.00001 -0.00012
Cl9 0.00013 -0.00037 0.00076
Cl10 0.00000 0.00011 0.00194
Cl11 -0.00076 -0.00026 0.00152
Cl12 -0.00009 -0.00090 -0.00033
Cl13 -0.00101 0.00011 -0.00039
Cl14 -0.00080 0.00109 0.00025
Cl15 -0.00081 -0.00065 0.00106
Cl16 -0.00110 -0.00089 -0.00181
Cl17 -0.00191 0.00120 0.00051
Cl18 -0.00286 0.00574 0.00283
Cl19 -0.00346 0.00176 -0.00176
Cl20 -0.00026 -0.00006 0.00016
Cl21 0.00056 -0.00039 0.00025
Cl22 0.00116 -0.00018 -0.00050
Cl23 -0.00007 0.00082 0.00069
Cl24 0.00013 -0.00014 0.00098
Cl25 0.00018 -0.00010 0.00054
Cl26 -0.00335 0.00022 -0.00316
Cl27 -0.00143 0.00444 -0.00372
Cl28 0.00017 0.00000 0.00019
K1 0.00068 0.00078 0.00026
K2 0.01185 -0.03402 0.00208
Ca1 -0.00102 -0.00070 -0.00288
Ca2 0.00050 0.00201 0.00491
Ca3 -0.00032 0.00051 -0.00190
Ca4 -0.00029 -0.00181 -0.00039
Ca5 0.00032 0.00366 0.00028
Ca6 -0.00038 -0.00085 -0.00106
Ca7 0.00372 -0.00045 -0.00222
Ca8 0.00030 -0.00084 0.00000
Ca9 0.00043 0.00413 -0.00050
Ca10 0.00058 -0.00146 0.00012
Ag1 -0.00079 0.00031 -0.00046
Ag2 0.00137 0.00096 -0.00087
Ag3 0.00200 0.00006 0.00157
Hg1 -0.00374 0.00241 0.00094

K2 moved by 0.00252 -0.01479 0.00000; energy -91324.119814
Na1 0.00066 0.00116 -0.00013
Na2 0.00286 -0.00190 0.00238
Cl1 0.00105 -0.00119 -0.00013
Cl2 -0.00323 -0.01383 -0.00217
Cl3 -0.00034 0.00188 -0.00011
Cl4 0.00046 0.00018 -0.00070
Cl5 -0.00018 0.00279 -0.00112
Cl6 -0.00041 -0.00106 -0.00006
Cl7 -0.00048 -0.00033 -0.00030
Cl8 0.00015 -0.00070 -0.00093
Cl9 0.00060 -0.00156 0.00089
Cl10 0.00019 -0.00101 0.00061
Cl11 -0.00090 -0.00036 0.00180
Cl12 -0.00077 0.00172 0.00006
Cl13 -0.00082 0.00000 0.00044
Cl14 -0.00007 -0.00197 0.00004
Cl15 0.00013 0.00053 0.00054
Cl16 0.00136 0.00020 -0.00139
Cl17 0.00111 -0.00210 -0.00198
Cl18 0.00115 -0.00540 -0.00422
Cl19 0.00327 -0.00150 -0.00149
Cl20 -0.00080 0.00125 0.00153
Cl21 -0.00022 0.00102 -0.00056
Cl22 0.00051 0.00149 0.00060
Cl23 -0.00017 0.00139 0.00105
Cl24 0.00029 0.00076 0.00202
Cl25 -0.00025 0.00034 -0.00032
Cl26 0.00370 -0.00222 0.00178
Cl27 0.00196 -0.00372 0.00175
Cl28 0.00097 0.00171 0.00092
K1 0.00039 -0.00145 0.00013
K2 -0.01107 0.03477 -0.00103
Ca1 -0.00047 0.00020 0.00082
Ca2 -0.00154 -0.00323 -0.00147
Ca3 -0.00044 0.00009 -0.00138
Ca4 -0.00003 0.00164 0.00096
Ca5 0.00065 -0.00349 -0.00066
Ca6 -0.00041 -0.00222 -0.00205
Ca7 -0.00408 0.00080 0.00401
Ca8 0.00097 -0.00076 -0.00180
Ca9 0.00086 -0.00301 0.00037
Ca10 0.00143 0.00184 -0.00058
Ag1 -0.00077 -0.00010 -0.00013
Ag2 0.00037 -0.00091 0.00226
Ag3 -0.00150 0.00096 -0.00087
Hg1 0.00386 -0.00269 0.00067

K2 moved by -0.00134 -0.00457 0.01422; energy -91324.119895
Na1 0.00017 0.00154 0.00204
Na2 0.00114 -0.00033 0.00078
Cl1 0.00116 -0.00071 0.00233
Cl2 -0.00133 -0.00527 -0.00066
Cl3 -0.00034 0.00105 -0.00010
Cl4 0.00060 0.00083 0.00001
Cl5 -0.00036 0.00128 -0.00035
Cl6 -0.00039 -0.00059 -0.00049
Cl7 0.00015 -0.00078 -0.00081
Cl8 0.00030 0.00022 -0.00093
Cl9 -0.00012 -0.00117 -0.00019
Cl10 0.00036 0.00008 -0.00072
Cl11 -0.00068 -0.00039 0.00067
Cl12 -0.00022 0.00047 0.00002
Cl13 -0.00134 -0.00059 0.00078
Cl14 -0.00056 -0.00010 0.00088
Cl15 0.00015 0.00058 0.00038
Cl16 0.00082 0.00006 0.00005
Cl17 -0.00263 -0.00087 0.00225
Cl18 -0.00137 0.00190 0.00173
Cl19 -0.00158 -0.00026 0.00102
Cl20 -0.00046 0.00029 0.00030
Cl21 -0.00010 0.00096 -0.00046
Cl22 0.00100 0.00015 0.00036
Cl23 -0.00027 0.00140 -0.00022
Cl24 0.00016 0.00001 0.00095
Cl25 -0.00011 0.00015 -0.00099
Cl26 0.00651 -0.00227 0.00456
Cl27 0.00092 -0.00300 0.00268
Cl28 0.00040 0.00071 0.00045
K1 0.00045 -0.00067 -0.00030
K2 -0.00080 0.01113 -0.02383
Ca1 0.00122 -0.00165 0.00286
Ca2 -0.00041 0.00160 0.00011
Ca3 -0.00023 0.00014 -0.00020
Ca4 0.00105 0.00045 -0.00002
Ca5 0.00053 0.00066 -0.00017
Ca6 -0.00039 -0.00112 -0.00083
Ca7 -0.00482 -0.00342 0.00361
Ca8 -0.00026 -0.00002 0.00197
Ca9 0.00076 -0.00171 0.00058
Ca10 -0.00123 0.00029 -0.00024
Ag1 -0.00079 -0.00022 0.00040
Ag2 0.00071 -0.00170 0.00104
Ag3 0.00106 0.00171 0.00018
Hg1 0.00115 -0.00088 -0.00137

K2 moved by 0.00134 0.00457 -0.01422; energy -91324.119881
Na1 0.00064 -0.00047 -0.00039
Na2 -0.00063 0.00045 0.00369
Cl1 0.00032 0.00109 -0.00259
Cl2 0.00032 0.00472 -0.00426
Cl3 0.00018 0.00025 -0.00030
Cl4 -0.00001 -0.00055 -0.00028
Cl5 -0.00046 -0.00022 -0.00205
Cl6 -0.00033 -0.00081 0.00125
Cl7 -0.00036 0.00071 -0.00013
Cl8 0.00024 -0.00092 -0.00012
Cl9 0.00085 -0.00077 0.00184
Cl10 -0.00017 -0.00098 0.00326
Cl11 -0.00098 -0.00023 0.00265
Cl12 -0.00064 0.00035 -0.00029
Cl13 -0.00049 0.00071 -0.00074
Cl14 -0.00037 -0.00084 -0.00035
Cl15 -0.00083 -0.00070 0.00122
Cl16 -0.00055 -0.00075 -0.00326
Cl17 0.00199 -0.00009 -0.00384
Cl18 -0.00027 -0.00190 -0.00343
Cl19 0.00144 0.00054 -0.00428
Cl20 -0.00061 0.00090 0.00139
Cl21 0.00044 -0.00032 0.00016
Cl22 0.00067 0.00117 -0.00027
Cl23 0.00003 0.00081 0.00196
Cl24 0.00026 0.00061 0.00205
Cl25 0.00004 0.00009 0.00121
Cl26 -0.00595 0.00021 -0.00586
Cl27 -0.00038 0.00368 -0.00458
Cl28 0.00075 0.00100 0.00067
K1 0.00062 0.00000 0.00070
K2 0.00104 -0.01072 0.02522
Ca1 -0.00267 0.00113 -0.00489
Ca2 -0.00061 -0.00282 0.00337
Ca3 -0.00053 0.00047 -0.00308
Ca4 -0.00140 -0.00064 0.00060
Ca5 0.00044 -0.00051 -0.00022
Ca6 -0.00040 -0.00195 -0.00228
Ca7 0.00450 0.00385 -0.00182
Ca8 0.00154 -0.00160 -0.00379
Ca9 0.00054 0.00283 -0.00070
Ca10 0.00320 0.00009 -0.00022
Ag1 -0.00077 0.00042 -0.00100
Ag2 0.00104 0.00173 0.00033
Ag3 -0.00058 -0.00068 0.00050
Hg1 -0.00111 0.00063 0.00298

Ca1 moved by 0.01500 0.00000 0.00000; energy -91324.119411
Na1 0.00141 -0.00448 -0.00049
Na2 0.00066 0.00002 0.00252
Cl1 0.00028 0.00011 0.00007
Cl2 0.00045 -0.00076 -0.00360
Cl3 -0.00035 0.00043 -0.00042
Cl4 -0.00238 0.00054 0.00097
Cl5 -0.00023 0.00080 -0.00126
Cl6 0.03124 -0.00096 0.01132
Cl7 -0.00169 -0.00083 -0.00018
Cl8 0.00100 0.00025 -0.00212
Cl9 0.00551 0.00112 0.00300
Cl10 0.00672 0.00327 -0.00926
Cl11 0.00042 0.00033 0.00065
Cl12 -0.00043 0.00020 -0.00012
Cl13 -0.00124 0.00007 0.00008
Cl14 0.02424 -0.00736 0.01027
Cl15 0.00032 0.00028 0.00064
Cl16 0.00025 -0.00057 -0.00105
Cl17 0.00017 -0.00114 0.00034
Cl18 0.00007 0.00122 -0.00093
Cl19 -0.00123 0.00023 -0.00231
Cl20 -0.00041 0.00061 0.00081
Cl21 0.00240 -0.00218 -0.00079
Cl22 0.00100 0.00049 0.00013
Cl23 -0.00156 0.00004 0.00075
Cl24 0.00006 -0.00021 0.00154
Cl25 -0.00256 -0.00001 0.00056
Cl26 0.00733 0.00234 -0.00883
Cl27 0.00000 0.00044 -0.00061
Cl28 0.00066 0.00099 0.00068
K1 0.00070 -0.00034 0.00020
K2 -0.00124 -0.00026 0.00229
Ca1 -0.08952 -0.00404 -0.00118
Ca2 -0.00013 -0.00025 0.00223
Ca3 0.00061 0.00688 0.00369
Ca4 0.00019 -0.00055 0.00146
Ca5 0.00021 -0.00047 -0.00052
Ca6 0.00004 -0.00065 -0.00145
Ca7 -0.00221 -0.00087 -0.00182
Ca8 -0.00049 0.00247 -0.00141
Ca9 0.00059 0.00011 -0.00029
Ca10 0.01786 0.00239 -0.00619
Ag1 0.00079 -0.00471 -0.00134
Ag2 0.00185 0.00475 0.00252
Ag3 -0.00055 0.00214 0.00020
Hg1 -0.00080 -0.00188 -0.00068

Ca1 moved by -0.01500 0.00000 0.00000; energy -91324.119435
Na1 -0.00058 0.00560 0.00214
Na2 -0.00015 0.00012 0.00193
Cl1 0.00125 0.00034 -0.00013
Cl2 -0.00147 0.00029 -0.00127
Cl3 0.00020 0.00086 0.00001
Cl4 0.00298 -0.00024 -0.00122
Cl5 -0.00059 0.00027 -0.00115
Cl6 -0.02947 -0.00041 -0.00981
Cl7 0.00149 0.00074 -0.00076
Cl8 -0.00044 -0.00094 0.00105
Cl9 -0.00480 -0.00329 -0.00144
Cl10 -0.00643 -0.00424 0.01198
Cl11 -0.00205 -0.00094 0.00267
Cl12 -0.00044 0.00062 -0.00015
Cl13 -0.00058 0.00005 -0.00003
Cl14 -0.02730 0.00699 -0.01103
Cl15 -0.00100 -0.00039 0.00096
Cl16 0.00003 -0.00012 -0.00215
Cl17 -0.00098 0.00021 -0.00179
Cl18 -0.00172 -0.00129 -0.00078
Cl19 0.00101 0.00006 -0.00092
Cl20 -0.00066 0.00057 0.00088
Cl21 -0.00211 0.00300 0.00055
Cl22 0.00066 0.00082 -0.00004
Cl23 0.00130 0.00220 0.00099
Cl24 0.00037 0.00083 0.00146
Cl25 0.00250 0.00023 -0.00036
Cl26 -0.00700 -0.00433 0.00728
Cl27 0.00056 -0.00011 -0.00108
Cl28 0.00049 0.00073 0.00044
K1 0.00037 -0.00033 0.00019
K2 0.00188 0.00083 -0.00117
Ca1 0.08766 0.00293 -0.00049
Ca2 -0.00090 -0.00096 0.00123
Ca3 -0.00142 -0.00620 -0.00693
Ca4 -0.00052 0.00036 -0.00090
Ca5 0.00076 0.00068 0.00015
Ca6 -0.00083 -0.00242 -0.00166
Ca7 0.00181 0.00123 0.00359
Ca8 0.00177 -0.00403 -0.00040
Ca9 0.00072 0.00101 0.00019
Ca10 -0.01581 -0.00196 0.00561
Ag1 -0.00237 0.00487 0.00073
Ag2 -0.00007 -0.00475 -0.00115
Ag3 0.00103 -0.00113 0.00052
Hg1 0.00085 0.00163 0.00231

Ca1 moved by -0.00252 0.01479 0.00000; energy -91324.119394
Na1 -0.00483 0.00476 0.00060
Na2 0.00013 0.00053 0.00192
Cl1 0.00047 -0.00003 0.00054
Cl2 -0.00020 0.00054 -0.00366
Cl3 -0.00022 0.00033 -0.00095
Cl4 0.00158 0.00170 -0.00114
Cl5 -0.00009 0.00020 -0.00291
Cl6 -0.00645 0.00468 -0.00097
Cl7 -0.00148 -0.00077 -0.00037
Cl8 0.00048 0.00075 -0.00030
Cl9 -0.00044 0.03439 0.01242
Cl10 0.00418 0.00576 -0.00601
Cl11 -0.00018 -0.00113 0.00395
Cl12 -0.00120 -0.00152 -0.00080
Cl13 -0.00074 -0.00032 0.00003
Cl14 -0.01012 0.00581 -0.00340
Cl15 0.00034 0.00061 -0.00104
Cl16 0.00022 -0.00044 -0.00124
Cl17 -0.00041 -0.00029 0.00044
Cl18 0.00049 -0.00300 0.00029
Cl19 -0.00003 0.00035 -0.00035
Cl20 -0.00076 -0.00232 0.00105
Cl21 -0.00213 0.02930 0.00826
Cl22 0.00076 -0.00026 0.00009
Cl23 -0.00153 -0.00029 0.00126
Cl24 -0.00085 -0.00173 0.00072
Cl25 0.00090 0.00029 -0.00096
Cl26 0.00173 0.00502 -0.00618
Cl27 -0.00004 0.00048 -0.00040
Cl28 0.00150 -0.00228 0.00042
K1 0.00063 0.00026 0.00086
K2 0.00012 -0.00016 -0.00138
Ca1 0.01069 -0.09177 0.00022
Ca2 -0.00022 0.00054 0.00287
Ca3 0.00588 -0.00204 0.00333
Ca4 -0.00068 -0.00079 -0.00204
Ca5 -0.00047 0.01009 0.00245
Ca6 0.00072 0.00254 -0.00194
Ca7 -0.00100 -0.00220 -0.00170
Ca8 0.00228 0.00303 -0.00506
Ca9 0.00014 0.00122 0.00195
Ca10 -0.00061 -0.00298 0.00014
Ag1 -0.00426 0.00099 -0.00078
Ag2 0.00504 -0.00167 0.00251
Ag3 0.00142 0.00437 -0.00453
Hg1 -0.00077 -0.00256 0.00183

Ca1 moved by 0.00252 -0.01479 0.00000; energy -91324.119398
Na1 0.00557 -0.00366 0.00104
Na2 0.00037 -0.00040 0.00253
Cl1 0.00107 0.00047 -0.00060
Cl2 -0.00082 -0.00103 -0.00120
Cl3 0.00006 0.00097 0.00055
Cl4 -0.00099 -0.00145 0.00087
Cl5 -0.00073 0.00086 0.00052
Cl6 0.00559 -0.00602 0.00169
Cl7 0.00125 0.00073 -0.00057
Cl8 0.00007 -0.00145 -0.00074
Cl9 0.00143 -0.03383 -0.00997
Cl10 -0.00400 -0.00659 0.00855
Cl11 -0.00148 0.00051 -0.00066
Cl12 0.00034 0.00235 0.00053
Cl13 -0.00109 0.00043 0.00001
Cl14 0.00913 -0.00678 0.00362
Cl15 -0.00101 -0.00071 0.00262
Cl16 0.00005 -0.00025 -0.00195
Cl17 -0.00040 -0.00064 -0.00190
Cl18 -0.00211 0.00295 -0.00198
Cl19 -0.00019 -0.00006 -0.00291
Cl20 -0.00029 0.00351 0.00063
Cl21 0.00256 -0.03113 -0.00949
Cl22 0.00091 0.00156 0.00001
Cl23 0.00129 0.00251 0.00047
Cl24 0.00127 0.00235 0.00227
Cl25 -0.00096 -0.00004 0.00119
Cl26 -0.00143 -0.00713 0.00481
Cl27 0.00061 -0.00014 -0.00130
Cl28 -0.00036 0.00399 0.00070
K1 0.00043 -0.00093 -0.00047
K2 0.00051 0.00071 0.00252
Ca1 -0.01219 0.09125 -0.00212
Ca2 -0.00081 -0.00175 0.00060
Ca3 -0.00660 0.00259 -0.00659
Ca4 0.00035 0.00062 0.00261
Ca5 0.00144 -0.00997 -0.00287
Ca6 -0.00150 -0.00561 -0.00117
Ca7 0.00060 0.00255 0.00346
Ca8 -0.00104 -0.00461 0.00331
Ca9 0.00115 -0.00011 -0.00207
Ca10 0.00260 0.00334 -0.00055
Ag1 0.00273 -0.00075 0.00019
Ag2 -0.00333 0.00175 -0.00113
Ag3 -0.00092 -0.00335 0.00518
Hg1 0.00084 0.00234 -0.00021

Ca1 moved by -0.00134 -0.00457 0.01422; energy -91324.119387
Na1 0.00070 -0.00037 -0.00141
Na2 0.00009 -0.00025 0.00345
Cl1 0.00172 0.00122 -0.00132
Cl2 -0.00141 -0.00119 -0.00410
Cl3 -0.00005 0.00008 -0.00081
Cl4 0.00078 -0.00148 0.00101
Cl5 -0.00063 -0.00062 -0.00172
Cl6 0.00379 -0.00170 0.00799
Cl7 0.00016 0.00143 0.00093
Cl8 -0.00117 -0.00016 -0.00204
Cl9 0.00097 -0.00455 0.00473
Cl10 -0.01548 -0.01103 0.03606
Cl11 -0.00223 0.00097 0.00137
Cl12 -0.00049 0.00049 0.00015
Cl13 -0.00015 0.00041 -0.00116
Cl14 0.00993 -0.00386 0.00689
Cl15 -0.00037 -0.00178 -0.00001
Cl16 0.00015 0.00041 -0.00462
Cl17 -0.00093 0.00166 -0.00463
Cl18 -0.00127 0.00151 -0.00085
Cl19 0.00040 0.00071 -0.00398
Cl20 -0.00061 0.00134 0.00191
Cl21 0.00004 0.00123 0.00255
Cl22 0.00081 0.00120 -0.00113
Cl23 0.00110 0.00204 0.00300
Cl24 0.00021 0.00019 0.00169
Cl25 0.00054 -0.00071 0.00038
Cl26 -0.00854 -0.01087 0.02538
Cl27 0.00146 -0.00017 -0.00277
Cl28 0.00076 0.00112 0.00111
K1 0.00050 0.00008 0.00083
K2 0.00202 -0.00103 0.00443
Ca1 0.00818 0.02972 -0.08743
Ca2 -0.00051 -0.00070 0.00369
Ca3 0.00144 0.00428 -0.00161
Ca4 0.00039 -0.00138 0.00359
Ca5 0.00051 -0.00091 -0.00101
Ca6 -0.00052 -0.00317 -0.00300
Ca7 0.00198 0.00231 0.01190
Ca8 -0.00033 -0.01126 0.00078
Ca9 0.00009 0.00212 0.00161
Ca10 -0.00437 0.00054 -0.00310
Ag1 -0.00030 -0.00046 -0.00252
Ag2 0.00098 0.00213 -0.00078
Ag3 0.00018 -0.00407 -0.00068
Hg1 -0.00055 0.00453 0.00529

Ca1 moved by 0.00134 0.00457 -0.01422; energy -91324.119415
Na1 0.00014 0.00141 0.00306
Na2 0.00041 0.00039 0.00101
Cl1 -0.00018 -0.00076 0.00125
Cl2 0.00041 0.00072 -0.00079
Cl3 -0.00011 0.00121 0.00041
Cl4 -0.00019 0.00176 -0.00131
Cl5 -0.00018 0.00169 -0.00069
Cl6 -0.00461 0.00032 -0.00732
Cl7 -0.00038 -0.00149 -0.00189
Cl8 0.00169 -0.00055 0.00099
Cl9 -0.00025 0.00239 -0.00314
Cl10 0.01457 0.00915 -0.03083
Cl11 0.00055 -0.00158 0.00197
Cl12 -0.00037 0.00032 -0.00043
Cl13 -0.00168 -0.00029 0.00120
Cl14 -0.01097 0.00297 -0.00655
Cl15 -0.00031 0.00165 0.00161
Cl16 0.00010 -0.00111 0.00142
Cl17 0.00012 -0.00257 0.00316
Cl18 -0.00037 -0.00157 -0.00087
Cl19 -0.00063 -0.00043 0.00072
Cl20 -0.00046 -0.00015 -0.00021
Cl21 0.00028 -0.00038 -0.00276
Cl22 0.00086 0.00012 0.00123
Cl23 -0.00133 0.00019 -0.00123
Cl24 0.00022 0.00044 0.00132
Cl25 -0.00060 0.00095 -0.00014
Cl26 0.00982 0.00958 -0.02888
Cl27 -0.00088 0.00050 0.00107
Cl28 0.00039 0.00059 0.00001
K1 0.00056 -0.00074 -0.00042
K2 -0.00142 0.00161 -0.00332
Ca1 -0.00929 -0.02997 0.08471
Ca2 -0.00052 -0.00052 -0.00023
Ca3 -0.00220 -0.00366 -0.00173
Ca4 -0.00072 0.00119 -0.00303
Ca5 0.00046 0.00111 0.00064
Ca6 -0.00027 0.00010 -0.00011
Ca7 -0.00236 -0.00192 -0.01002
Ca8 0.00158 0.00956 -0.00258
Ca9 0.00120 -0.00099 -0.00174
Ca10 0.00647 -0.00018 0.00271
Ag1 -0.00128 0.00069 0.00191
Ag2 0.00078 -0.00207 0.00218
Ag3 0.00031 0.00512 0.00142
Hg1 0.00062 -0.00482 -0.00370

Ca2 moved by 0.01500 0.00000 0.00000; energy -91324.119321
Na1 0.00049 0.00025 0.00039
Na2 0.00012 -0.00043 0.00236
Cl1 0.00778 0.00242 -0.00212
Cl2 0.00351 0.00223 0.00633
Cl3 0.00468 0.00001 -0.00039
Cl4 0.00071 0.00018 0.00103
Cl5 -0.00172 0.00040 -0.00257
Cl6 -0.00038 -0.00062 0.00044
Cl7 0.00022 -0.00027 -0.00074
Cl8 0.00019 0.00049 -0.00057
Cl9 -0.00005 -0.00116 0.00055
Cl10 -0.00009 -0.00105 0.00121
Cl11 -0.00278 -0.00006 0.00048
Cl12 0.00019 0.00082 -0.00017
Cl13 0.03353 -0.00339 -0.00684
Cl14 -0.00018 -0.00086 -0.00006
Cl15 -0.00192 -0.00089 0.00082
Cl16 0.00000 -0.00060 -0.00166
Cl17 -0.00219 -0.00102 -0.00127
Cl18 -0.00090 0.00018 -0.00078
Cl19 0.00036 0.00132 -0.00068
Cl20 -0.00023 0.00069 0.00258
Cl21 -0.00047 0.00019 -0.00053
Cl22 0.03619 -0.00084 -0.01053
Cl23 0.00066 0.00114 0.00141
Cl24 0.00534 0.00286 0.00901
Cl25 0.00107 0.00097 0.00100
Cl26 -0.00008 -0.00114 -0.00073
Cl27 0.00015 0.00088 -0.00110
Cl28 0.00010 0.00086 0.00033
K1 0.00173 0.00339 -0.00322
K2 -0.00004 0.00126 0.00095
Ca1 -0.00036 0.00011 -0.00087
Ca2 -0.10162 0.00362 0.00634
Ca3 -0.00177 0.00296 -0.00172
Ca4 0.00208 -0.01146 0.00291
Ca5 0.00102 -0.00005 -0.00028
Ca6 -0.00240 -0.00268 0.00017
Ca7 0.00017 0.00093 0.00081
Ca8 0.00258 0.00720 -0.00571
Ca9 0.00509 -0.01041 0.00105
Ca10 0.00090 0.00016 -0.00105
Ag1 -0.00087 0.00001 -0.00031
Ag2 0.00000 -0.00038 0.00191
Ag3 0.00044 0.00059 0.00046
Hg1 0.00873 0.00121 0.00140

Ca2 moved by -0.01500 0.00000 0.00000; energy -91324.119334
Na1 0.00033 0.00081 0.00126
Na2 0.00039 0.00058 0.00208
Cl1 -0.00631 -0.00222 0.00212
Cl2 -0.00462 -0.00269 -0.01117
Cl3 -0.00484 0.00149 -0.00006
Cl4 -0.00012 0.00010 -0.00132
Cl5 0.00090 0.00066 0.00015
Cl6 -0.00034 -0.00078 0.00031
Cl7 -0.00043 0.00021 -0.00021
Cl8 0.00034 -0.00122 -0.00048
Cl9 0.00078 -0.00078 0.00109
Cl10 0.00028 0.00015 0.00134
Cl11 0.00112 -0.00057 0.00287
Cl12 -0.00105 -0.00001 -0.00010
Cl13 -0.03838 0.00406 0.00771
Cl14 -0.00069 -0.00001 0.00034
Cl15 0.00123 0.00080 0.00079
Cl16 0.00026 -0.00009 -0.00154
Cl17 0.00138 0.00009 -0.00021
Cl18 -0.00074 -0.00023 -0.00093
Cl19 -0.00059 -0.00105 -0.00258
Cl20 -0.00083 0.00051 -0.00087
Cl21 0.00083 0.00043 0.00023
Cl22 -0.03180 0.00202 0.00981
Cl23 -0.00090 0.00108 0.00033
Cl24 -0.00482 -0.00225 -0.00603
Cl25 -0.00112 -0.00072 -0.00078
Cl26 0.00041 -0.00089 -0.00067
Cl27 0.00044 -0.00053 -0.00060
Cl28 0.00104 0.00086 0.00078
K1 -0.00064 -0.00410 0.00365
K2 0.00066 -0.00070 0.00018
Ca1 -0.00113 -0.00062 -0.00119
Ca2 0.10092 -0.00529 -0.00292
Ca3 0.00104 -0.00232 -0.00154
Ca4 -0.00240 0.01143 -0.00238
Ca5 -0.00005 0.00022 -0.00011
Ca6 0.00159 -0.00039 -0.00325
Ca7 -0.00056 -0.00055 0.00100
Ca8 -0.00134 -0.00872 0.00385
Ca9 -0.00380 0.01138 -0.00116
Ca10 0.00110 0.00022 0.00062
Ag1 -0.00068 0.00020 -0.00029
Ag2 0.00176 0.00043 -0.00055
Ag3 0.00005 0.00044 0.00024
Hg1 -0.00867 -0.00145 0.00024

Ca2 moved by -0.00252 0.01479 0.00000; energy -91324.119299
Na1 0.00017 0.00053 0.00174
Na2 -0.00003 0.00394 0.00029
Cl1 0.00185 0.03791 -0.00794
Cl2 0.00040 0.00392 0.00174
Cl3 -0.00064 0.03083 -0.00622
Cl4 0.00061 0.00048 -0.00049
Cl5 0.00078 0.00234 0.00063
Cl6 -0.00041 -0.00187 -0.00048
Cl7 -0.00009 -0.00079 -0.00127
Cl8 0.00036 -0.00497 -0.00029
Cl9 -0.00007 -0.00154 -0.00026
Cl10 -0.00063 -0.00212 0.00168
Cl11 0.00015 -0.00013 0.00319
Cl12 -0.00023 0.00147 0.00158
Cl13 -0.01182 0.00711 0.00091
Cl14 -0.00049 -0.00103 -0.00044
Cl15 -0.00155 -0.00132 0.00076
Cl16 -0.00052 -0.00164 -0.00105
Cl17 -0.00118 -0.00125 -0.00101
Cl18 -0.00081 -0.00059 -0.00101
Cl19 0.00063 -0.00137 -0.00392
Cl20 -0.00023 0.00164 0.00101
Cl21 -0.00018 0.00077 -0.00012
Cl22 -0.00541 0.00871 0.00050
Cl23 0.00004 0.00188 0.00329
Cl24 0.00277 0.00648 0.00622
Cl25 0.00119 -0.00104 -0.00241
Cl26 0.00006 -0.00159 -0.00147
Cl27 0.00147 -0.00344 -0.00047
Cl28 0.00032 0.00150 0.00072
K1 0.00410 -0.00135 -0.00283
K2 0.00168 0.00297 0.00385
Ca1 -0.00046 0.00089 -0.00073
Ca2 0.02086 -0.10252 -0.00034
Ca3 0.00283 0.00622 0.00600
Ca4 -0.01233 0.00852 0.00027
Ca5 0.00010 -0.00049 -0.00116
Ca6 -0.00105 -0.00384 -0.00040
Ca7 0.00054 0.00423 0.00135
Ca8 0.00793 -0.00363 -0.00543
Ca9 -0.01071 0.00492 0.00059
Ca10 0.00071 0.00082 0.00168
Ag1 -0.00101 0.00021 -0.00091
Ag2 0.00072 -0.00052 0.00085
Ag3 0.00040 0.00082 0.00051
Hg1 -0.00084 -0.00204 0.00134

Ca2 moved by 0.00252 -0.01479 0.00000; energy -91324.119314
Na1 0.00065 0.00054 -0.00010
Na2 0.00054 -0.00381 0.00418
Cl1 -0.00011 -0.03477 0.00716
Cl2 -0.00144 -0.00447 -0.00679
Cl3 0.00059 -0.03218 0.00629
Cl4 -0.00002 -0.00020 0.00023
Cl5 -0.00162 -0.00129 -0.00304
Cl6 -0.00031 0.00048 0.00125
Cl7 -0.00012 0.00072 0.00032
Cl8 0.00018 0.00428 -0.00076
Cl9 0.00081 -0.00041 0.00191
Cl10 0.00081 0.00122 0.00087
Cl11 -0.00179 -0.00048 0.00014
Cl12 -0.00063 -0.00065 -0.00187
Cl13 0.00990 -0.00705 -0.00084
Cl14 -0.00037 0.00017 0.00072
Cl15 0.00088 0.00121 0.00085
Cl16 0.00080 0.00095 -0.00216
Cl17 0.00035 0.00035 -0.00045
Cl18 -0.00083 0.00054 -0.00070
Cl19 -0.00084 0.00165 0.00064
Cl20 -0.00084 -0.00045 0.00067
Cl21 0.00052 -0.00014 -0.00018
Cl22 0.00693 -0.00738 -0.00036
Cl23 -0.00028 0.00034 -0.00152
Cl24 -0.00233 -0.00579 -0.00315
Cl25 -0.00128 0.00128 0.00267
Cl26 0.00026 -0.00044 0.00007
Cl27 -0.00090 0.00377 -0.00123
Cl28 0.00083 0.00021 0.00040
K1 -0.00305 0.00072 0.00324
K2 -0.00103 -0.00239 -0.00269
Ca1 -0.00103 -0.00140 -0.00133
Ca2 -0.02193 0.10131 0.00418
Ca3 -0.00363 -0.00563 -0.00938
Ca4 0.01182 -0.00862 0.00028
Ca5 0.00088 0.00066 0.00078
Ca6 0.00025 0.00075 -0.00268
Ca7 -0.00092 -0.00385 0.00046
Ca8 -0.00662 0.00197 0.00360
Ca9 0.01217 -0.00384 -0.00073
Ca10 0.00129 -0.00046 -0.00212
Ag1 -0.00055 -0.00001 0.00031
Ag2 0.00104 0.00058 0.00050
Ag3 0.00009 0.00021 0.00019
Hg1 0.00088 0.00178 0.00024

Ca2 moved by -0.00134 -0.00457 0.01422; energy -91324.119437
Na1 0.00025 0.00129 0.00161
Na2 0.00042 -0.00123 0.00268
Cl1 -0.00249 -0.01866 0.00851
Cl2 0.00405 0.00487 0.02890
Cl3 -0.00080 -0.01443 0.00735
Cl4 0.00079 -0.00013 -0.00185
Cl5 -0.00086 0.00197 -0.00117
Cl6 -0.00033 -0.00116 -0.00047
Cl7 0.00009 -0.00154 -0.00225
Cl8 0.00023 0.00065 0.00013
Cl9 -0.00045 -0.00215 -0.00044
Cl10 0.00057 0.00051 0.00094
Cl11 -0.00132 0.00026 0.00154
Cl12 -0.00030 0.00173 -0.00267
Cl13 -0.01201 -0.00193 0.00603
Cl14 -0.00040 -0.00148 -0.00107
Cl15 -0.00031 -0.00003 0.00198
Cl16 0.00043 0.00025 -0.00151
Cl17 0.00043 -0.00058 0.00095
Cl18 -0.00087 -0.00005 -0.00147
Cl19 -0.00017 -0.00053 -0.00059
Cl20 0.00056 0.00071 -0.00110
Cl21 -0.00050 0.00067 -0.00179
Cl22 -0.00919 -0.00260 0.00784
Cl23 -0.00040 0.00283 -0.00175
Cl24 0.00800 0.00361 0.02401
Cl25 0.00035 -0.00085 0.00129
Cl26 -0.00029 -0.00218 -0.00217
Cl27 -0.00022 0.00126 -0.00027
Cl28 -0.00042 0.00135 -0.00105
K1 -0.00350 -0.00391 0.00312
K2 0.00019 0.00243 -0.00112
Ca1 -0.00041 0.00052 0.00125
Ca2 0.01141 0.02862 -0.08317
Ca3 -0.00085 0.00714 -0.00578
Ca4 0.00565 -0.00018 -0.00419
Ca5 0.00111 -0.00132 0.00294
Ca6 -0.00232 -0.00368 0.00778
Ca7 -0.00060 -0.00061 -0.00022
Ca8 -0.00586 -0.00543 0.00275
Ca9 0.00388 0.00241 -0.00477
Ca10 0.00084 0.00198 0.00115
Ag1 -0.00029 -0.00061 0.00141
Ag2 -0.00022 -0.00108 0.00572
Ag3 0.00047 0.00075 0.00146
Hg1 0.00562 0.00051 -0.00042

Ca2 moved by 0.00134 0.00457 -0.01422; energy -91324.119382
Na1 0.00056 -0.00023 0.00003
Na2 0.00009 0.00137 0.00175
Cl1 0.00409 0.01982 -0.00857
Cl2 -0.00445 -0.00481 -0.03197
Cl3 0.00067 0.01532 -0.00781
Cl4 -0.00019 0.00040 0.00158
Cl5 0.00004 -0.00091 -0.00121
Cl6 -0.00039 -0.00024 0.00122
Cl7 -0.00031 0.00148 0.00130
Cl8 0.00030 -0.00135 -0.00119
Cl9 0.00119 0.00021 0.00209
Cl10 -0.00038 -0.00141 0.00159
Cl11 -0.00033 -0.00088 0.00177
Cl12 -0.00056 -0.00090 0.00240
Cl13 0.01018 0.00208 -0.00607
Cl14 -0.00047 0.00060 0.00135
Cl15 -0.00037 -0.00009 -0.00038
Cl16 -0.00016 -0.00094 -0.00168
Cl17 -0.00125 -0.00033 -0.00241
Cl18 -0.00077 0.00000 -0.00023
Cl19 -0.00006 0.00082 -0.00265
Cl20 -0.00164 0.00048 0.00279
Cl21 0.00085 -0.00005 0.00149
Cl22 0.01095 0.00390 -0.00766
Cl23 0.00015 -0.00063 0.00351
Cl24 -0.00806 -0.00354 -0.02241
Cl25 -0.00043 0.00109 -0.00107
Cl26 0.00061 0.00015 0.00077
Cl27 0.00080 -0.00093 -0.00142
Cl28 0.00157 0.00035 0.00217
K1 0.00450 0.00319 -0.00272
K2 0.00043 -0.00186 0.00223
Ca1 -0.00107 -0.00102 -0.00329
Ca2 -0.01279 -0.03013 0.08629
Ca3 0.00009 -0.00655 0.00254
Ca4 -0.00596 -0.00005 0.00478
Ca5 -0.00013 0.00148 -0.00334
Ca6 0.00152 0.00059 -0.01093
Ca7 0.00021 0.00099 0.00202
Ca8 0.00721 0.00387 -0.00455
Ca9 -0.00262 -0.00125 0.00464
Ca10 0.00115 -0.00160 -0.00159
Ag1 -0.00127 0.00082 -0.00201
Ag2 0.00198 0.00114 -0.00432
Ag3 0.00002 0.00028 -0.00077
Hg1 -0.00551 -0.00077 0.00199

Ca3 moved by 0.01500 0.00000 0.00000; energy -91324.119549
Na1 0.00554 0.00160 -0.00249
Na2 0.00016 -0.00079 0.00285
Cl1 0.00079 -0.00001 0.00000
Cl2 -0.00092 -0.00064 -0.00287
Cl3 0.00404 -0.00050 -0.00109
Cl4 0.00044 0.00032 0.00002
Cl5 -0.00142 0.00051 -0.00140
Cl6 0.00436 -0.00198 -0.00056
Cl7 0.00210 -0.00088 0.00247
Cl8 0.00448 -0.00165 0.00001
Cl9 0.00753 -0.00292 0.00241
Cl10 -0.00136 -0.00271 0.00122
Cl11 -0.00069 -0.00029 0.00159
Cl12 -0.00051 0.00027 -0.00043
Cl13 -0.00033 0.00058 -0.00002
Cl14 -0.00206 -0.00026 0.00046
Cl15 0.00166 -0.00215 -0.00097
Cl16 0.00064 -0.00079 -0.00024
Cl17 -0.00024 -0.00107 -0.00077
Cl18 -0.00233 0.00050 -0.00166
Cl19 -0.00005 0.00020 -0.00137
Cl20 -0.00115 -0.00019 0.00124
Cl21 0.00020 -0.00024 -0.00030
Cl22 0.00004 -0.00078 -0.00029
Cl23 -0.00016 0.00092 0.00083
Cl24 0.00314 0.00085 0.00170
Cl25 0.03364 -0.00376 -0.00592
Cl26 0.00092 -0.00210 -0.00168
Cl27 -0.00210 0.00085 -0.00155
Cl28 0.00091 0.00161 0.00062
K1 -0.00086 -0.00084 -0.00091
K2 0.00055 0.00038 0.00078
Ca1 0.00029 0.00622 0.00305
Ca2 -0.00193 0.00242 0.00207
Ca3 -0.07166 -0.00126 -0.00235
Ca4 -0.00029 -0.00049 0.00054
Ca5 0.00131 -0.00028 -0.00050
Ca6 -0.00160 0.00007 -0.00208
Ca7 0.00176 0.00763 -0.00328
Ca8 0.00073 0.00062 -0.00101
Ca9 0.01473 0.00281 0.00920
Ca10 0.00035 -0.00100 -0.00197
Ag1 -0.00079 -0.00036 -0.00048
Ag2 0.00087 0.00004 0.00076
Ag3 -0.00114 -0.00072 0.00324
Hg1 0.00045 0.00023 0.00117

Ca3 moved by -0.01500 0.00000 0.00000; energy -91324.119569
Na1 -0.00470 -0.00052 0.00408
Na2 0.00034 0.00093 0.00159
Cl1 0.00076 0.00047 -0.00006
Cl2 -0.00009 0.00017 -0.00200
Cl3 -0.00413 0.00181 0.00073
Cl4 0.00016 -0.00005 -0.00031
Cl5 0.00060 0.00056 -0.00101
Cl6 -0.00511 0.00063 0.00134
Cl7 -0.00229 0.00081 -0.00341
Cl8 -0.00396 0.00099 -0.00109
Cl9 -0.00743 0.00112 -0.00133
Cl10 0.00155 0.00185 0.00132
Cl11 -0.00098 -0.00033 0.00174
Cl12 -0.00034 0.00055 0.00017
Cl13 -0.00150 -0.00047 0.00008
Cl14 0.00120 -0.00061 -0.00017
Cl15 -0.00308 0.00216 0.00307
Cl16 -0.00038 0.00010 -0.00296
Cl17 -0.00059 0.00016 -0.00069
Cl18 0.00070 -0.00055 -0.00004
Cl19 -0.00017 0.00009 -0.00186
Cl20 0.00009 0.00136 0.00045
Cl21 0.00014 0.00087 0.00000
Cl22 0.00164 0.00207 0.00038
Cl23 -0.00007 0.00130 0.00091
Cl24 -0.00271 -0.00040 0.00130
Cl25 -0.03080 0.00389 0.00582
Cl26 -0.00061 0.00008 0.00028
Cl27 0.00268 -0.00050 -0.00017
Cl28 0.00024 0.00009 0.00049
K1 0.00194 0.00017 0.00132
K2 0.00008 0.00018 0.00035
Ca1 -0.00174 -0.00678 -0.00515
Ca2 0.00088 -0.00365 0.00137
Ca3 0.06924 0.00180 -0.00065
Ca4 -0.00004 0.00034 0.00001
Ca5 -0.00033 0.00045 0.00011
Ca6 0.00078 -0.00315 -0.00099
Ca7 -0.00210 -0.00733 0.00514
Ca8 0.00054 -0.00224 -0.00080
Ca9 -0.01340 -0.00165 -0.00918
Ca10 0.00163 0.00136 0.00154
Ag1 -0.00077 0.00059 -0.00011
Ag2 0.00087 0.00000 0.00062
Ag3 0.00164 0.00175 -0.00255
Hg1 -0.00038 -0.00049 0.00044

Ca3 moved by -0.00252 0.01479 0.00000; energy -91324.119582
Na1 -0.00027 -0.00042 0.00118
Na2 -0.00050 -0.00189 0.00003
Cl1 0.00126 -0.00246 -0.00057
Cl2 -0.00086 -0.00085 -0.00397
Cl3 -0.00180 0.00591 -0.00099
Cl4 0.00086 -0.00115 -0.00188
Cl5 -0.00053 0.00034 -0.00143
Cl6 -0.00262 0.00747 0.00203
Cl7 -0.00115 0.00368 0.00223
Cl8 -0.00263 0.00719 -0.00376
Cl9 -0.00256 0.00520 -0.00051
Cl10 -0.00155 -0.00190 0.00107
Cl11 -0.00121 -0.00249 0.00145
Cl12 -0.00080 -0.00004 0.00037
Cl13 0.00069 -0.00226 -0.00115
Cl14 0.00022 -0.00008 -0.00017
Cl15 -0.00219 0.00559 0.00199
Cl16 -0.00034 0.00059 0.00020
Cl17 -0.00158 -0.00219 -0.00028
Cl18 -0.00076 0.00033 -0.00023
Cl19 0.00024 -0.00047 -0.00050
Cl20 -0.00176 -0.00010 0.00133
Cl21 -0.00067 -0.00108 -0.00098
Cl22 -0.00067 -0.00003 -0.00058
Cl23 -0.00010 -0.00142 0.00134
Cl24 -0.00233 0.02695 0.00025
Cl25 -0.00627 0.00454 0.00191
Cl26 -0.00076 -0.00021 -0.00177
Cl27 0.00075 0.00146 -0.00051
Cl28 0.00164 -0.00004 0.00165
K1 0.00022 -0.00025 0.00110
K2 0.00025 0.00047 0.00043
Ca1 0.00551 -0.00254 0.00263
Ca2 0.00234 0.00526 0.01113
Ca3 0.00990 -0.06710 -0.00216
Ca4 -0.00137 0.00885 -0.00076
Ca5 0.00048 0.00096 -0.00055
Ca6 0.00266 0.00278 -0.01034
Ca7 0.00726 -0.00268 -0.00292
Ca8 0.00205 0.00292 -0.00050
Ca9 0.00004 -0.00224 -0.00173
Ca10 -0.00079 -0.00279 0.00419
Ag1 -0.00135 0.00428 0.00059
Ag2 0.00067 0.00068 0.00096
Ag3 0.00024 0.00033 -0.00155
Hg1 0.00012 0.00089 0.00175

Ca3 moved by 0.00252 -0.01479 0.00000; energy -91324.119576
Na1 0.00109 0.00147 0.00049
Na2 0.00101 0.00204 0.00443
Cl1 0.00027 0.00291 0.00050
Cl2 -0.00016 0.00038 -0.00092
Cl3 0.00164 -0.00455 0.00061
Cl4 -0.00026 0.00143 0.00159
Cl5 -0.00028 0.00074 -0.00095
Cl6 0.00199 -0.00953 -0.00185
Cl7 0.00093 -0.00371 -0.00318
Cl8 0.00321 -0.00879 0.00333
Cl9 0.00327 -0.00715 0.00210
Cl10 0.00176 0.00099 0.00147
Cl11 -0.00044 0.00187 0.00188
Cl12 -0.00006 0.00086 -0.00063
Cl13 -0.00251 0.00238 0.00117
Cl14 -0.00109 -0.00081 0.00044
Cl15 0.00148 -0.00573 -0.00036
Cl16 0.00062 -0.00129 -0.00341
Cl17 0.00077 0.00127 -0.00118
Cl18 -0.00088 -0.00038 -0.00149
Cl19 -0.00047 0.00076 -0.00275
Cl20 0.00068 0.00130 0.00036
Cl21 0.00101 0.00171 0.00068
Cl22 0.00232 0.00136 0.00067
Cl23 -0.00015 0.00364 0.00041
Cl24 0.00286 -0.02403 0.00254
Cl25 0.00610 -0.00422 -0.00168
Cl26 0.00109 -0.00184 0.00037
Cl27 -0.00018 -0.00114 -0.00118
Cl28 -0.00048 0.00175 -0.00051
K1 0.00085 -0.00043 -0.00071
K2 0.00037 0.00010 0.00071
Ca1 -0.00703 0.00208 -0.00469
Ca2 -0.00333 -0.00645 -0.00756
Ca3 -0.01075 0.06675 -0.00098
Ca4 0.00104 -0.00905 0.00134
Ca5 0.00049 -0.00080 0.00015
Ca6 -0.00341 -0.00583 0.00715
Ca7 -0.00768 0.00312 0.00474
Ca8 -0.00078 -0.00453 -0.00131
Ca9 0.00124 0.00333 0.00157
Ca10 0.00280 0.00318 -0.00465
Ag1 -0.00021 -0.00407 -0.00119
Ag2 0.00107 -0.00063 0.00042
Ag3 0.00025 0.00069 0.00226
Hg1 -0.00007 -0.00116 -0.00013

Ca3 moved by -0.00134 -0.00457 0.01422; energy -91324.119709
Na1 0.00051 0.00011 0.00104
Na2 0.00095 -0.00116 0.00675
Cl1 0.00018 0.00098 0.00071
Cl2 -0.00084 -0.00104 -0.00358
Cl3 -0.00054 -0.00211 0.00611
Cl4 0.00046 -0.00071 -0.00174
Cl5 -0.00069 -0.00029 -0.00339
Cl6 -0.00126 0.00035 0.00488
Cl7 0.00146 0.00129 -0.00620
Cl8 0.00150 -0.00620 0.00643
Cl9 0.00446 -0.00410 0.00645
Cl10 0.00065 0.00002 0.00427
Cl11 -0.00109 0.00026 0.00375
Cl12 -0.00033 0.00099 -0.00231
Cl13 -0.00068 -0.00021 -0.00001
Cl14 -0.00061 -0.00150 -0.00077
Cl15 -0.00215 -0.00013 0.00579
Cl16 0.00068 0.00033 -0.00579
Cl17 0.00060 0.00147 -0.00109
Cl18 -0.00088 0.00056 -0.00251
Cl19 -0.00010 0.00090 -0.00492
Cl20 0.00003 0.00174 0.00097
Cl21 -0.00017 -0.00054 -0.00068
Cl22 0.00094 -0.00071 0.00122
Cl23 0.00036 0.00182 0.00120
Cl24 0.00087 -0.00956 0.00806
Cl25 -0.00629 0.00018 0.00723
Cl26 -0.00017 -0.00187 -0.00290
Cl27 0.00013 0.00103 -0.00148
Cl28 -0.00012 0.00185 -0.00042
K1 -0.00031 0.00063 0.00315
K2 0.00044 -0.00002 0.00196
Ca1 0.00222 0.00517 -0.00037
Ca2 -0.00127 0.00454 -0.00303
Ca3 0.00594 0.02074 -0.04436
Ca4 0.00050 -0.00684 0.00078
Ca5 0.00086 -0.00080 0.00205
Ca6 -0.00162 -0.00731 0.00124
Ca7 -0.00749 -0.00524 0.00463
Ca8 0.00025 -0.00190 -0.00318
Ca9 0.00134 0.00168 -0.00343
Ca10 -0.00005 0.00314 0.00513
Ag1 -0.00068 0.00183 -0.00026
Ag2 0.00067 0.00048 0.00152
Ag3 0.00103 -0.00094 0.00477
Hg1 0.00030 0.00106 0.00238

Ca3 moved by 0.00134 0.00457 -0.01422; energy -91324.119764
Na1 0.00033 0.00094 0.00063
Na2 -0.00043 0.00130 -0.00228
Cl1 0.00135 -0.00052 -0.00076
Cl2 -0.00018 0.00056 -0.00130
Cl3 0.00054 0.00355 -0.00598
Cl4 0.00014 0.00099 0.00145
Cl5 -0.00013 0.00136 0.00099
Cl6 0.00055 -0.00192 -0.00424
Cl7 -0.00170 -0.00137 0.00533
Cl8 -0.00092 0.00470 -0.00702
Cl9 -0.00416 0.00222 -0.00512
Cl10 -0.00046 -0.00092 -0.00171
Cl11 -0.00057 -0.00087 -0.00042
Cl12 -0.00053 -0.00018 0.00203
Cl13 -0.00115 0.00033 0.00006
Cl14 -0.00026 0.00062 0.00104
Cl15 0.00117 0.00005 -0.00401
Cl16 -0.00040 -0.00102 0.00258
Cl17 -0.00141 -0.00238 -0.00037
Cl18 -0.00076 -0.00061 0.00080
Cl19 -0.00012 -0.00060 0.00167
Cl20 -0.00110 -0.00055 0.00071
Cl21 0.00051 0.00117 0.00037
Cl22 0.00072 0.00202 -0.00111
Cl23 -0.00060 0.00040 0.00053
Cl24 -0.00043 0.01047 -0.00502
Cl25 0.00619 0.00006 -0.00692
Cl26 0.00049 -0.00015 0.00149
Cl27 0.00043 -0.00071 -0.00021
Cl28 0.00127 -0.00015 0.00153
K1 0.00137 -0.00129 -0.00275
K2 0.00018 0.00058 -0.00083
Ca1 -0.00368 -0.00568 -0.00165
Ca2 0.00024 -0.00574 0.00644
Ca3 -0.00602 -0.01961 0.04010
Ca4 -0.00083 0.00661 -0.00022
Ca5 0.00012 0.00097 -0.00244
Ca6 0.00083 0.00431 -0.00429
Ca7 0.00701 0.00557 -0.00282
Ca8 0.00101 0.00028 0.00137
Ca9 -0.00005 -0.00057 0.00324
Ca10 0.00205 -0.00284 -0.00557
Ag1 -0.00088 -0.00161 -0.00033
Ag2 0.00107 -0.00043 -0.00013
Ag3 -0.00057 0.00197 -0.00407
Hg1 -0.00024 -0.00132 -0.00076

Ca4 moved by 0.01500 0.00000 0.00000; energy -91324.119468
Na1 0.00054 0.00063 0.00093
Na2 -0.00032 0.00133 0.00234
Cl1 0.02553 -0.00043 -0.00380
Cl2 -0.00193 0.00046 -0.00432
Cl3 -0.00009 0.00173 -0.00023
Cl4 0.00090 0.00038 0.00015
Cl5 -0.00059 0.00001 -0.00149
Cl6 0.00006 -0.00014 0.00010
Cl7 0.00017 -0.00023 -0.00065
Cl8 0.00389 -0.00105 -0.00060
Cl9 0.00042 -0.00078 0.00088
Cl10 -0.00123 0.00006 -0.00006
Cl11 0.00688 0.00454 0.01242
Cl12 -0.00048 0.00058 -0.00003
Cl13 0.00448 0.00287 -0.00184
Cl14 -0.00091 -0.00036 -0.00024
Cl15 -0.00042 0.00073 0.00068
Cl16 0.00073 0.00043 -0.00059
Cl17 0.02116 -0.00144 -0.00581
Cl18 -0.00124 -0.00028 -0.00115
Cl19 0.00342 0.00193 0.00178
Cl20 -0.00110 0.00039 0.00072
Cl21 -0.00075 0.00035 -0.00069
Cl22 -0.00152 0.00081 0.00001
Cl23 0.00018 0.00097 0.00279
Cl24 0.00050 0.00160 0.00235
Cl25 -0.00002 0.00013 0.00013
Cl26 0.00048 -0.00103 -0.00016
Cl27 -0.00170 -0.00069 -0.00062
Cl28 0.00089 0.00044 0.00028
K1 0.00041 -0.00059 0.00032
K2 0.00488 0.00094 0.00252
Ca1 -0.00038 -0.00071 -0.00056
Ca2 0.00171 -0.01255 0.00427
Ca3 -0.00050 -0.00095 -0.00134
Ca4 -0.08240 0.00667 -0.01087
Ca5 0.00093 0.00049 0.00020
Ca6 -0.00055 -0.00185 -0.00243
Ca7 0.00405 -0.00970 0.00135
Ca8 0.01380 0.00110 0.00123
Ca9 0.00086 0.00106 -0.00020
Ca10 -0.00029 -0.00084 0.00190
Ag1 -0.00263 -0.00079 0.00094
Ag2 0.00109 0.00008 0.00062
Ag3 0.00033 0.00058 0.00008
Hg1 0.00076 0.00310 -0.00126

Ca4 moved by -0.01500 0.00000 0.00000; energy -91324.119474
Na1 0.00027 0.00043 0.00072
Na2 0.00081 -0.00121 0.00211
Cl1 -0.02158 0.00050 0.00328
Cl2 0.00092 -0.00092 -0.00058
Cl3 -0.00006 -0.00041 -0.00017
Cl4 -0.00031 -0.00011 -0.00042
Cl5 -0.00023 0.00106 -0.00091
Cl6 -0.00079 -0.00126 0.00065
Cl7 -0.00039 0.00017 -0.00029
Cl8 -0.00337 0.00020 -0.00043
Cl9 0.00032 -0.00116 0.00076
Cl10 0.00141 -0.00099 0.00263
Cl11 -0.00850 -0.00520 -0.00925
Cl12 -0.00037 0.00025 -0.00023
Cl13 -0.00624 -0.00255 0.00182
Cl14 0.00006 -0.00052 0.00052
Cl15 -0.00028 -0.00086 0.00093
Cl16 -0.00048 -0.00114 -0.00261
Cl17 -0.02423 0.00065 0.00484
Cl18 -0.00039 0.00023 -0.00056
Cl19 -0.00370 -0.00167 -0.00510
Cl20 0.00003 0.00081 0.00097
Cl21 0.00108 0.00029 0.00037
Cl22 0.00319 0.00053 0.00008
Cl23 -0.00042 0.00125 -0.00101
Cl24 -0.00007 -0.00097 0.00065
Cl25 -0.00004 0.00011 0.00010
Cl26 -0.00017 -0.00101 -0.00126
Cl27 0.00227 0.00099 -0.00108
Cl28 0.00026 0.00127 0.00084
K1 0.00066 -0.00007 0.00007
K2 -0.00426 -0.00036 -0.00134
Ca1 -0.00109 0.00021 -0.00150
Ca2 -0.00277 0.01119 -0.00077
Ca3 -0.00026 0.00152 -0.00192
Ca4 0.08189 -0.00649 0.01168
Ca5 0.00005 -0.00033 -0.00059
Ca6 -0.00024 -0.00124 -0.00069
Ca7 -0.00442 0.01022 0.00045
Ca8 -0.01252 -0.00276 -0.00315
Ca9 0.00043 0.00005 0.00008
Ca10 0.00231 0.00122 -0.00238
Ag1 0.00105 0.00099 -0.00152
Ag2 0.00066 -0.00003 0.00076
Ag3 0.00016 0.00046 0.00061
Hg1 -0.00067 -0.00338 0.00288

Ca4 moved by -0.00252 0.01479 0.00000; energy -91324.119432
Na1 0.00049 0.00102 0.00073
Na2 0.00157 0.00280 0.00593
Cl1 -0.00506 0.00500 0.00080
Cl2 0.00053 -0.00004 -0.00083
Cl3 0.00012 -0.00355 -0.00075
Cl4 0.00030 0.00102 0.00166
Cl5 -0.00092 -0.00111 -0.00132
Cl6 -0.00037 0.00052 0.00267
Cl7 -0.00005 -0.00090 -0.00095
Cl8 0.00107 0.02403 -0.00431
Cl9 0.00062 -0.00156 0.00147
Cl10 0.00135 0.00124 0.00292
Cl11 0.00218 0.00535 0.01012
Cl12 -0.00039 -0.00037 -0.00052
Cl13 -0.00162 0.02817 -0.00573
Cl14 -0.00077 0.00034 0.00022
Cl15 0.00128 -0.00354 0.00035
Cl16 0.00114 -0.00156 -0.00468
Cl17 -0.00310 0.00553 0.00038
Cl18 -0.00086 -0.00070 -0.00140
Cl19 0.00131 0.00562 0.00345
Cl20 -0.00055 0.00009 0.00032
Cl21 -0.00009 0.00093 -0.00002
Cl22 0.00105 -0.00011 -0.00012
Cl23 0.00021 0.00142 0.00037
Cl24 0.00063 -0.00240 -0.00024
Cl25 -0.00099 -0.00119 0.00040
Cl26 0.00059 0.00026 0.00016
Cl27 -0.00026 -0.00098 -0.00108
Cl28 0.00057 -0.00009 0.00003
K1 0.00021 0.00291 -0.00081
K2 0.00051 -0.00139 0.00039
Ca1 -0.00125 -0.00096 -0.00274
Ca2 -0.01208 0.00800 0.00231
Ca3 -0.00077 0.00941 -0.00588
Ca4 0.02016 -0.08509 -0.00494
Ca5 0.00060 0.00119 -0.00002
Ca6 -0.00065 -0.00069 -0.00014
Ca7 -0.01177 0.00434 0.00269
Ca8 -0.00015 -0.00351 -0.00112
Ca9 0.00116 0.00449 0.00089
Ca10 0.00044 -0.00172 0.00060
Ag1 -0.00133 -0.00130 0.00001
Ag2 0.00086 -0.00017 0.00015
Ag3 -0.00007 0.00067 0.00120
Hg1 0.00416 -0.00144 -0.00253

Ca4 moved by 0.00252 -0.01479 0.00000; energy -91324.119434
Na1 0.00033 0.00004 0.00091
Na2 -0.00104 -0.00266 -0.00142
Cl1 0.00666 -0.00454 -0.00087
Cl2 -0.00156 -0.00044 -0.00406
Cl3 -0.00029 0.00485 0.00035
Cl4 0.00029 -0.00075 -0.00195
Cl5 0.00011 0.00218 -0.00109
Cl6 -0.00035 -0.00191 -0.00188
Cl7 -0.00017 0.00084 0.00002
Cl8 -0.00070 -0.02241 0.00277
Cl9 0.00012 -0.00038 0.00019
Cl10 -0.00114 -0.00212 -0.00037
Cl11 -0.00384 -0.00584 -0.00675
Cl12 -0.00047 0.00119 0.00024
Cl13 -0.00028 -0.03042 0.00658
Cl14 -0.00009 -0.00121 0.00007
Cl15 -0.00195 0.00342 0.00125
Cl16 -0.00086 0.00087 0.00145
Cl17 0.00236 -0.00644 -0.00185
Cl18 -0.00078 0.00065 -0.00030
Cl19 -0.00154 -0.00542 -0.00675
Cl20 -0.00052 0.00110 0.00136
Cl21 0.00043 -0.00029 -0.00030
Cl22 0.00062 0.00139 0.00023
Cl23 -0.00045 0.00079 0.00136
Cl24 -0.00022 0.00302 0.00327
Cl25 0.00091 0.00142 -0.00017
Cl26 -0.00027 -0.00230 -0.00156
Cl27 0.00082 0.00132 -0.00063
Cl28 0.00058 0.00179 0.00108
K1 0.00085 -0.00359 0.00122
K2 0.00010 0.00195 0.00072
Ca1 -0.00024 0.00044 0.00068
Ca2 0.01124 -0.00928 0.00116
Ca3 0.00001 -0.00876 0.00257
Ca4 -0.02040 0.08492 0.00513
Ca5 0.00038 -0.00103 -0.00035
Ca6 -0.00014 -0.00237 -0.00297
Ca7 0.01123 -0.00394 -0.00087
Ca8 0.00144 0.00191 -0.00066
Ca9 0.00014 -0.00337 -0.00100
Ca10 0.00157 0.00211 -0.00109
Ag1 -0.00024 0.00149 -0.00057
Ag2 0.00088 0.00022 0.00125
Ag3 0.00056 0.00035 -0.00050
Hg1 -0.00411 0.00121 0.00415

Ca4 moved by -0.00134 -0.00457 0.01422; energy -91324.119503
Na1 0.00050 0.00099 0.00174
Na2 0.00023 0.00343 0.00026
Cl1 -0.00591 -0.00102 0.00486
Cl2 -0.00109 0.00041 -0.00259
Cl3 -0.00018 0.00220 0.00065
Cl4 0.00023 0.00139 -0.00227
Cl5 -0.00002 0.00175 -0.00138
Cl6 -0.00016 0.00076 -0.00205
Cl7 0.00023 -0.00134 -0.00210
Cl8 -0.00091 -0.01148 0.00460
Cl9 0.00002 -0.00066 -0.00011
Cl10 -0.00076 0.00048 0.00143
Cl11 0.00624 0.00849 0.02802
Cl12 -0.00049 0.00017 -0.00100
Cl13 -0.00239 -0.01840 0.00755
Cl14 -0.00169 0.00021 -0.00155
Cl15 -0.00128 0.00129 0.00155
Cl16 0.00068 -0.00137 -0.00045
Cl17 -0.00808 -0.00133 0.00581
Cl18 -0.00157 -0.00116 -0.00188
Cl19 0.00507 0.00641 0.02268
Cl20 -0.00129 -0.00059 -0.00030
Cl21 -0.00071 0.00080 -0.00213
Cl22 0.00096 -0.00009 0.00147
Cl23 0.00059 0.00082 -0.00052
Cl24 0.00028 -0.00013 0.00239
Cl25 0.00051 0.00065 0.00011
Cl26 0.00095 -0.00081 -0.00253
Cl27 0.00004 -0.00014 0.00032
Cl28 0.00058 -0.00027 -0.00084
K1 0.00076 -0.00181 0.00106
K2 0.00296 0.00063 0.00031
Ca1 0.00047 -0.00202 0.00219
Ca2 0.00528 -0.00115 -0.00293
Ca3 0.00001 -0.00330 -0.00015
Ca4 -0.00531 0.01875 -0.07705
Ca5 0.00079 0.00108 0.00237
Ca6 -0.00054 0.00037 0.00002
Ca7 0.00371 0.00127 -0.00372
Ca8 0.00634 -0.00020 -0.00403
Ca9 0.00013 -0.00011 -0.00150
Ca10 -0.00109 -0.00234 0.00956
Ag1 -0.00242 -0.00107 0.00518
Ag2 0.00118 -0.00082 0.00248
Ag3 0.00018 0.00122 0.00125
Hg1 -0.00306 -0.00197 0.00324

Ca4 moved by 0.00134 0.00457 -0.01422; energy -91324.119496
Na1 0.00032 0.00007 -0.00010
Na2 0.00028 -0.00328 0.00417
Cl1 0.00741 0.00144 -0.00486
Cl2 0.00007 -0.00088 -0.00228
Cl3 0.00002 -0.00090 -0.00104
Cl4 0.00036 -0.00111 0.00199
Cl5 -0.00080 -0.00067 -0.00101
Cl6 -0.00056 -0.00218 0.00280
Cl7 -0.00044 0.00127 0.00115
Cl8 0.00139 0.01122 -0.00563
Cl9 0.00072 -0.00128 0.00175
Cl10 0.00095 -0.00138 0.00110
Cl11 -0.00856 -0.00973 -0.02606
Cl12 -0.00037 0.00065 0.00074
Cl13 0.00056 0.01770 -0.00741
Cl14 0.00083 -0.00109 0.00182
Cl15 0.00060 -0.00140 0.00005
Cl16 -0.00040 0.00068 -0.00274
Cl17 0.00724 0.00044 -0.00735
Cl18 -0.00007 0.00111 0.00017
Cl19 -0.00490 -0.00556 -0.02437
Cl20 0.00022 0.00178 0.00199
Cl21 0.00106 -0.00016 0.00182
Cl22 0.00071 0.00138 -0.00137
Cl23 -0.00085 0.00141 0.00226
Cl24 0.00014 0.00075 0.00060
Cl25 -0.00058 -0.00041 0.00011
Cl26 -0.00062 -0.00123 0.00113
Cl27 0.00054 0.00049 -0.00201
Cl28 0.00057 0.00198 0.00196
K1 0.00031 0.00114 -0.00068
K2 -0.00232 -0.00006 0.00079
Ca1 -0.00197 0.00151 -0.00424
Ca2 -0.00631 -0.00001 0.00637
Ca3 -0.00077 0.00390 -0.00310
Ca4 0.00537 -0.01848 0.07731
Ca5 0.00018 -0.00092 -0.00277
Ca6 -0.00025 -0.00345 -0.00312
Ca7 -0.00406 -0.00094 0.00553
Ca8 -0.00511 -0.00141 0.00229
Ca9 0.00117 0.00123 0.00138
Ca10 0.00309 0.00273 -0.00997
Ag1 0.00085 0.00126 -0.00580
Ag2 0.00057 0.00086 -0.00110
Ag3 0.00031 -0.00019 -0.00056
Hg1 0.00311 0.00170 -0.00164

Ca5 moved by 0.01500 0.00000 0.00000; energy -91324.119422
Na1 -0.00055 0.00231 0.00078
Na2 0.00065 0.00304 0.00479
Cl1 0.00048 0.00034 0.00009
Cl2 0.00070 0.00074 -0.00331
Cl3 0.00019 0.00093 -0.00136
Cl4 -0.00120 -0.00097 0.00004
Cl5 0.00329 0.00190 -0.00799
Cl6 -0.00034 -0.00077 0.00040
Cl7 -0.00199 -0.00108 -0.00057
Cl8 0.00011 -0.00048 -0.00050
Cl9 0.00058 -0.00006 0.00038
Cl10 0.00026 -0.00016 0.00135
Cl11 0.00029 -0.00044 0.00065
Cl12 0.02662 0.00148 0.01042
Cl13 -0.00134 0.00011 0.00013
Cl14 -0.00048 -0.00029 0.00015
Cl15 -0.00055 -0.00003 0.00094
Cl16 -0.00148 -0.00029 -0.00056
Cl17 -0.00019 -0.00048 -0.00061
Cl18 0.00311 0.00064 -0.00019
Cl19 -0.00026 0.00000 -0.00164
Cl20 0.00521 0.00393 -0.00765
Cl21 0.00205 -0.00090 -0.00050
Cl22 0.00098 0.00013 0.00119
Cl23 -0.00253 0.00172 0.00157
Cl24 -0.00073 0.00030 0.00120
Cl25 -0.00003 -0.00011 0.00047
Cl26 0.00032 -0.00102 -0.00071
Cl27 0.00073 0.00041 -0.00089
Cl28 0.03080 -0.00087 0.00798
K1 0.00537 -0.00007 -0.00114
K2 0.00018 0.00010 0.00055
Ca1 -0.00102 -0.00129 -0.00136
Ca2 0.00003 -0.00090 0.00235
Ca3 0.00044 0.00043 -0.00113
Ca4 0.00027 0.00009 0.00070
Ca5 -0.08923 -0.00332 0.00447
Ca6 0.01698 0.00015 -0.00646
Ca7 -0.00038 -0.00007 0.00043
Ca8 -0.00012 -0.00307 -0.00314
Ca9 -0.00055 0.00024 -0.00208
Ca10 0.00139 0.00089 0.00001
Ag1 0.00007 0.00364 0.00159
Ag2 0.00227 -0.00457 -0.00037
Ag3 0.00053 -0.00409 -0.00087
Hg1 -0.00093 0.00179 0.00044

Ca5 moved by -0.01500 0.00000 0.00000; energy -91324.119407
Na1 0.00138 -0.00123 0.00084
Na2 -0.00012 -0.00293 -0.00036
Cl1 0.00105 0.00011 -0.00016
Cl2 -0.00173 -0.00123 -0.00157
Cl3 -0.00036 0.00037 0.00098
Cl4 0.00181 0.00122 -0.00031
Cl5 -0.00419 -0.00082 0.00562
Cl6 -0.00038 -0.00063 0.00036
Cl7 0.00176 0.00104 -0.00039
Cl8 0.00043 -0.00021 -0.00055
Cl9 0.00017 -0.00187 0.00127
Cl10 -0.00007 -0.00074 0.00120
Cl11 -0.00193 -0.00018 0.00267
Cl12 -0.02998 -0.00065 -0.01147
Cl13 -0.00048 0.00000 -0.00009
Cl14 -0.00040 -0.00059 0.00013
Cl15 -0.00012 -0.00008 0.00066
Cl16 0.00176 -0.00038 -0.00261
Cl17 -0.00062 -0.00043 -0.00086
Cl18 -0.00471 -0.00042 -0.00145
Cl19 0.00003 0.00029 -0.00161
Cl20 -0.00630 -0.00278 0.00951
Cl21 -0.00169 0.00135 0.00013
Cl22 0.00068 0.00118 -0.00109
Cl23 0.00227 0.00048 0.00015
Cl24 0.00114 0.00033 0.00178
Cl25 -0.00005 0.00035 -0.00025
Cl26 0.00001 -0.00100 -0.00070
Cl27 -0.00015 -0.00008 -0.00081
Cl28 -0.02700 0.00232 -0.00612
K1 -0.00430 -0.00058 0.00148
K2 0.00044 0.00048 0.00059
Ca1 -0.00047 0.00074 -0.00071
Ca2 -0.00105 -0.00030 0.00112
Ca3 -0.00120 0.00017 -0.00215
Ca4 -0.00060 -0.00028 -0.00014
Ca5 0.09015 0.00376 -0.00509
Ca6 -0.01781 -0.00327 0.00349
Ca7 -0.00001 0.00045 0.00136
Ca8 0.00141 0.00145 0.00132
Ca9 0.00186 0.00088 0.00199
Ca10 0.00061 -0.00051 -0.00046
Ag1 -0.00165 -0.00341 -0.00217
Ag2 -0.00050 0.00466 0.00176
Ag3 -0.00008 0.00508 0.00155
Hg1 0.00098 -0.00210 0.00118

Ca5 moved by -0.00252 0.01479 0.00000; energy -91324.119411
Na1 0.00226 0.00472 -0.00392
Na2 0.00279 -0.00094 0.00449
Cl1 0.00083 -0.00008 -0.00028
Cl2 -0.00062 -0.00126 -0.00041
Cl3 0.00008 0.00123 0.00026
Cl4 -0.00057 -0.00049 0.00017
Cl5 0.00177 0.00409 -0.00842
Cl6 -0.00094 -0.00271 -0.00019
Cl7 -0.00127 -0.00068 -0.00017
Cl8 0.00026 -0.00061 -0.00105
Cl9 0.00145 -0.00402 0.00246
Cl10 0.00034 -0.00144 -0.00075
Cl11 -0.00106 0.00026 0.00016
Cl12 -0.00588 0.00433 -0.00204
Cl13 -0.00129 -0.00009 0.00040
Cl14 0.00043 -0.00414 0.00051
Cl15 -0.00063 0.00030 0.00122
Cl16 0.00152 0.00012 -0.00336
Cl17 -0.00026 -0.00128 -0.00098
Cl18 0.00213 0.03725 0.00845
Cl19 -0.00093 -0.00135 -0.00240
Cl20 0.00006 0.00754 -0.00292
Cl21 -0.00048 0.02816 0.00883
Cl22 0.00087 0.00071 0.00100
Cl23 0.00113 0.00309 -0.00018
Cl24 0.00026 0.00064 0.00244
Cl25 -0.00021 0.00000 0.00074
Cl26 0.00034 -0.00418 -0.00071
Cl27 0.00101 0.00117 -0.00268
Cl28 -0.00714 0.00433 -0.00108
K1 0.00057 -0.00173 0.00025
K2 -0.00019 0.00379 0.00224
Ca1 -0.00126 0.00987 0.00112
Ca2 -0.00073 -0.00116 -0.00004
Ca3 -0.00087 0.00111 -0.00240
Ca4 0.00016 0.00105 0.00166
Ca5 0.01211 -0.08922 -0.00116
Ca6 -0.00122 -0.00476 -0.00142
Ca7 -0.00054 0.00101 0.00318
Ca8 -0.00023 -0.00354 0.00100
Ca9 0.00022 -0.00124 -0.00211
Ca10 0.00157 0.00383 -0.00075
Ag1 0.00204 -0.00100 0.00085
Ag2 -0.00364 0.00151 0.00010
Ag3 -0.00565 0.00295 -0.00046
Hg1 0.00141 0.00286 -0.00159

Ca5 moved by 0.00252 -0.01479 0.00000; energy -91324.119408
Na1 -0.00148 -0.00370 0.00563
Na2 -0.00230 0.00111 -0.00004
Cl1 0.00071 0.00053 0.00022
Cl2 -0.00040 0.00079 -0.00444
Cl3 -0.00024 0.00007 -0.00067
Cl4 0.00115 0.00078 -0.00043
Cl5 -0.00258 -0.00312 0.00606
Cl6 0.00021 0.00131 0.00095
Cl7 0.00106 0.00059 -0.00079
Cl8 0.00028 -0.00009 0.00000
Cl9 -0.00073 0.00209 -0.00083
Cl10 -0.00015 0.00054 0.00328
Cl11 -0.00060 -0.00087 0.00316
Cl12 0.00515 -0.00355 0.00181
Cl13 -0.00053 0.00022 -0.00035
Cl14 -0.00129 0.00326 -0.00023
Cl15 -0.00004 -0.00042 0.00038
Cl16 -0.00126 -0.00083 0.00017
Cl17 -0.00055 0.00037 -0.00048
Cl18 -0.00392 -0.04025 -0.01097
Cl19 0.00071 0.00164 -0.00084
Cl20 -0.00109 -0.00627 0.00450
Cl21 0.00075 -0.02523 -0.00827
Cl22 0.00080 0.00061 -0.00089
Cl23 -0.00136 -0.00084 0.00193
Cl24 0.00015 -0.00003 0.00057
Cl25 0.00014 0.00024 -0.00052
Cl26 -0.00003 0.00216 -0.00069
Cl27 -0.00044 -0.00085 0.00100
Cl28 0.00825 -0.00256 0.00220
K1 0.00049 0.00105 0.00016
K2 0.00082 -0.00324 -0.00113
Ca1 -0.00022 -0.01034 -0.00315
Ca2 -0.00029 -0.00007 0.00349
Ca3 0.00012 -0.00049 -0.00086
Ca4 -0.00049 -0.00124 -0.00111
Ca5 -0.01103 0.09009 0.00069
Ca6 0.00046 0.00172 -0.00173
Ca7 0.00016 -0.00062 -0.00138
Ca8 0.00150 0.00188 -0.00281
Ca9 0.00109 0.00238 0.00203
Ca10 0.00043 -0.00346 0.00030
Ag1 -0.00358 0.00117 -0.00145
Ag2 0.00535 -0.00148 0.00127
Ag3 0.00618 -0.00191 0.00116
Hg1 -0.00134 -0.00316 0.00318

Ca5 moved by -0.00134 -0.00457 0.01422; energy -91324.119422
Na1 -0.00008 -0.00572 0.00089
Na2 0.00118 0.00178 0.00219
Cl1 0.00119 0.00035 -0.00097
Cl2 -0.00188 0.00076 -0.00288
Cl3 -0.00107 0.00080 -0.00182
Cl4 0.00090 0.00061 0.00176
Cl5 -0.00905 -0.00499 0.03228
Cl6 -0.00043 -0.00061 0.00061
Cl7 0.00086 0.00170 0.00073
Cl8 0.00037 -0.00073 -0.00096
Cl9 -0.00030 0.00032 0.00069
Cl10 0.00000 -0.00124 0.00080
Cl11 -0.00197 -0.00161 -0.00015
Cl12 0.00542 -0.00070 0.00772
Cl13 0.00006 0.00103 -0.00129
Cl14 -0.00030 0.00004 0.00067
Cl15 0.00089 -0.00064 -0.00089
Cl16 0.00039 -0.00121 -0.00081
Cl17 -0.00037 -0.00030 -0.00208
Cl18 -0.00117 -0.00290 0.00259
Cl19 -0.00004 0.00029 -0.00146
Cl20 -0.00836 -0.01016 0.02994
Cl21 0.00006 -0.00038 0.00191
Cl22 0.00063 0.00290 -0.00384
Cl23 0.00152 -0.00119 0.00210
Cl24 0.00094 0.00116 -0.00053
Cl25 -0.00004 0.00064 -0.00206
Cl26 0.00015 -0.00016 0.00072
Cl27 0.00046 -0.00157 -0.00125
Cl28 0.00656 -0.00026 0.00420
K1 -0.00253 -0.00029 0.00007
K2 0.00047 -0.00031 0.00022
Ca1 -0.00086 -0.00075 -0.00170
Ca2 -0.00060 -0.00134 0.00502
Ca3 -0.00063 -0.00035 0.00061
Ca4 0.00005 -0.00024 0.00247
Ca5 0.01432 0.02806 -0.08281
Ca6 -0.00896 -0.00137 -0.00517
Ca7 -0.00095 0.00136 0.00203
Ca8 -0.00057 0.00502 0.00581
Ca9 0.00246 0.00163 0.00962
Ca10 0.00080 -0.00142 -0.00151
Ag1 -0.00060 0.00155 -0.00153
Ag2 0.00122 -0.00023 -0.00165
Ag3 0.00082 -0.00024 -0.00138
Hg1 -0.00096 -0.00911 0.00113

Ca5 moved by 0.00134 0.00457 -0.01422; energy -91324.119425
Na1 0.00089 0.00671 0.00074
Na2 -0.00068 -0.00165 0.00229
Cl1 0.00035 0.00010 0.00091
Cl2 0.00088 -0.00124 -0.00201
Cl3 0.00093 0.00050 0.00143
Cl4 -0.00031 -0.00033 -0.00205
Cl5 0.00902 0.00680 -0.03755
Cl6 -0.00029 -0.00078 0.00016
Cl7 -0.00106 -0.00176 -0.00166
Cl8 0.00017 0.00003 -0.00010
Cl9 0.00103 -0.00225 0.00098
Cl10 0.00018 0.00033 0.00175
Cl11 0.00029 0.00098 0.00348
Cl12 -0.00616 0.00150 -0.00788
Cl13 -0.00188 -0.00092 0.00134
Cl14 -0.00057 -0.00092 -0.00039
Cl15 -0.00158 0.00054 0.00249
Cl16 -0.00012 0.00052 -0.00241
Cl17 -0.00045 -0.00062 0.00061
Cl18 -0.00045 0.00309 -0.00425
Cl19 -0.00019 -0.00001 -0.00180
Cl20 0.00628 0.01075 -0.02605
Cl21 0.00029 0.00080 -0.00228
Cl22 0.00105 -0.00159 0.00394
Cl23 -0.00174 0.00339 -0.00034
Cl24 -0.00052 -0.00054 0.00354
Cl25 -0.00002 -0.00039 0.00229
Cl26 0.00017 -0.00188 -0.00214
Cl27 0.00011 0.00193 -0.00044
Cl28 -0.00550 0.00199 -0.00317
K1 0.00363 -0.00039 0.00034
K2 0.00015 0.00089 0.00092
Ca1 -0.00063 0.00020 -0.00037
Ca2 -0.00043 0.00014 -0.00156
Ca3 -0.00013 0.00095 -0.00391
Ca4 -0.00037 0.00007 -0.00191
Ca5 -0.01310 -0.02811 0.08317
Ca6 0.00806 -0.00168 0.00199
Ca7 0.00057 -0.00099 -0.00022
Ca8 0.00182 -0.00658 -0.00758
Ca9 -0.00117 -0.00053 -0.00982
Ca10 0.00120 0.00180 0.00106
Ag1 -0.00097 -0.00135 0.00090
Ag2 0.00054 0.00026 0.00304
Ag3 -0.00036 0.00130 0.00207
Hg1 0.00104 0.00892 0.00050

Ca6 moved by 0.01500 0.00000 0.00000; energy -91324.119412
Na1 0.00284 -0.00455 0.00012
Na2 0.00001 -0.00091 0.00114
Cl1 0.00146 0.00049 -0.00027
Cl2 -0.00068 -0.00058 -0.00192
Cl3 0.00043 0.00008 0.00098
Cl4 0.00115 0.00127 -0.00044
Cl5 -0.00155 0.00058 -0.00158
Cl6 -0.00017 -0.00064 0.00028
Cl7 0.00308 -0.00245 -0.00080
Cl8 0.00040 -0.00053 -0.00053
Cl9 -0.00059 -0.00217 0.00091
Cl10 -0.00011 -0.00109 0.00128
Cl11 -0.00326 -0.00060 0.00227
Cl12 0.00696 0.00243 -0.00931
Cl13 -0.00120 0.00027 0.00029
Cl14 -0.00045 -0.00046 0.00017
Cl15 -0.00085 -0.00009 0.00095
Cl16 0.00074 -0.00070 -0.00285
Cl17 -0.00072 -0.00069 -0.00103
Cl18 -0.00393 0.00086 -0.00005
Cl19 0.00002 0.00024 -0.00156
Cl20 0.02750 -0.00185 0.01038
Cl21 -0.00148 -0.00096 -0.00001
Cl22 0.00156 0.00128 -0.00177
Cl23 0.00456 0.00308 0.00299
Cl24 0.00664 0.00401 -0.00856
Cl25 0.00095 0.00075 -0.00062
Cl26 0.00024 -0.00108 -0.00078
Cl27 0.00005 0.00022 -0.00083
Cl28 0.02827 -0.00455 0.01266
K1 -0.00111 -0.00083 0.00167
K2 0.00047 0.00032 0.00059
Ca1 -0.00031 0.00094 -0.00074
Ca2 -0.00252 -0.00161 -0.00082
Ca3 -0.00156 0.00320 -0.00212
Ca4 -0.00031 -0.00037 0.00003
Ca5 0.01792 0.00223 -0.00692
Ca6 -0.08960 -0.00420 -0.00183
Ca7 0.00027 0.00058 0.00150
Ca8 0.00171 0.00587 0.00470
Ca9 0.00098 -0.00014 0.00089
Ca10 0.00087 -0.00084 -0.00057
Ag1 -0.00081 -0.00375 -0.00197
Ag2 0.00011 0.00205 0.00054
Ag3 0.00130 0.00486 0.00234
Hg1 0.00073 0.00001 0.00126

Ca6 moved by -0.01500 0.00000 0.00000; energy -91324.119425
Na1 -0.00202 0.00554 0.00152
Na2 0.00049 0.00105 0.00331
Cl1 0.00008 -0.00004 0.00022
Cl2 -0.00033 0.00010 -0.00295
Cl3 -0.00058 0.00121 -0.00137
Cl4 -0.00057 -0.00100 0.00016
Cl5 0.00074 0.00048 -0.00080
Cl6 -0.00056 -0.00077 0.00049
Cl7 -0.00336 0.00256 -0.00010
Cl8 0.00014 -0.00017 -0.00053
Cl9 0.00132 0.00026 0.00073
Cl10 0.00030 0.00019 0.00126
Cl11 0.00160 -0.00003 0.00104
Cl12 -0.00781 -0.00155 0.00887
Cl13 -0.00064 -0.00015 -0.00024
Cl14 -0.00040 -0.00041 0.00012
Cl15 0.00016 -0.00003 0.00066
Cl16 -0.00049 0.00001 -0.00034
Cl17 -0.00010 -0.00023 -0.00044
Cl18 0.00230 -0.00089 -0.00163
Cl19 -0.00024 0.00005 -0.00170
Cl20 -0.02624 0.00303 -0.00798
Cl21 0.00184 0.00156 -0.00029
Cl22 0.00012 0.00003 0.00185
Cl23 -0.00484 -0.00109 -0.00132
Cl24 -0.00612 -0.00345 0.01171
Cl25 -0.00101 -0.00050 0.00084
Cl26 0.00007 -0.00096 -0.00063
Cl27 0.00053 0.00011 -0.00087
Cl28 -0.02945 0.00674 -0.01265
K1 0.00219 0.00016 -0.00128
K2 0.00015 0.00024 0.00053
Ca1 -0.00117 -0.00145 -0.00132
Ca2 0.00147 0.00039 0.00425
Ca3 0.00082 -0.00255 -0.00116
Ca4 0.00000 0.00019 0.00054
Ca5 -0.01688 -0.00201 0.00639
Ca6 0.08872 0.00063 -0.00074
Ca7 -0.00065 -0.00020 0.00030
Ca8 -0.00049 -0.00741 -0.00646
Ca9 0.00031 0.00124 -0.00101
Ca10 0.00113 0.00126 0.00014
Ag1 -0.00072 0.00399 0.00138
Ag2 0.00162 -0.00203 0.00086
Ag3 -0.00078 -0.00387 -0.00166
Hg1 -0.00068 -0.00027 0.00035

Ca6 moved by -0.00252 0.01479 0.00000; energy -91324.119380
Na1 -0.00446 0.00230 0.00026
Na2 -0.00018 -0.00119 0.00308
Cl1 0.00141 0.00085 -0.00180
Cl2 -0.00064 -0.00030 -0.00207
Cl3 -0.00006 0.00066 0.00098
Cl4 0.00171 -0.00286 0.00165
Cl5 -0.00035 0.00078 -0.00009
Cl6 -0.00069 -0.00428 0.00048
Cl7 -0.00481 0.02898 0.00655
Cl8 0.00022 -0.00121 -0.00054
Cl9 -0.00097 -0.00255 0.00109
Cl10 -0.00085 -0.00241 0.00052
Cl11 0.00044 -0.00003 0.00027
Cl12 0.00048 0.00555 -0.00462
Cl13 -0.00140 0.00041 0.00054
Cl14 0.00086 -0.00354 0.00006
Cl15 -0.00063 -0.00029 0.00132
Cl16 -0.00024 0.00044 -0.00297
Cl17 -0.00053 -0.00097 -0.00148
Cl18 0.00082 0.00151 -0.00135
Cl19 0.00015 -0.00072 -0.00362
Cl20 -0.00560 0.00687 -0.00019
Cl21 -0.00125 -0.00030 0.00007
Cl22 0.00111 0.00178 0.00037
Cl23 0.00172 0.03600 0.01329
Cl24 0.00420 0.00650 -0.00565
Cl25 0.00088 -0.00081 0.00247
Cl26 -0.00079 -0.00330 -0.00174
Cl27 0.00038 -0.00012 -0.00083
Cl28 -0.01027 0.00591 -0.00384
K1 0.00025 -0.00081 -0.00172
K2 0.00029 0.00096 0.00120
Ca1 0.00006 0.00376 -0.00134
Ca2 -0.00131 -0.00294 -0.00099
Ca3 0.00140 0.00441 -0.00595
Ca4 -0.00044 0.00074 0.00253
Ca5 -0.00077 -0.00324 0.00032
Ca6 0.01207 -0.09206 -0.00030
Ca7 0.00013 0.00141 0.00219
Ca8 0.00601 -0.00313 0.00350
Ca9 0.00018 -0.00014 -0.00232
Ca10 0.00040 0.01113 0.00264
Ag1 -0.00561 0.00323 -0.00061
Ag2 0.00240 0.00357 -0.00387
Ag3 0.00448 -0.00133 0.00218
Hg1 -0.00020 0.00073 0.00036

Ca6 moved by 0.00252 -0.01479 0.00000; energy -91324.119422
Na1 0.00535 -0.00124 0.00139
Na2 0.00069 0.00135 0.00137
Cl1 0.00013 -0.00038 0.00173
Cl2 -0.00038 -0.00017 -0.00280
Cl3 -0.00009 0.00063 -0.00138
Cl4 -0.00111 0.00313 -0.00191
Cl5 -0.00046 0.00030 -0.00233
Cl6 -0.00002 0.00289 0.00027
Cl7 0.00479 -0.03164 -0.00834
Cl8 0.00032 0.00051 -0.00052
Cl9 0.00172 0.00060 0.00054
Cl10 0.00104 0.00151 0.00201
Cl11 -0.00208 -0.00057 0.00305
Cl12 -0.00137 -0.00479 0.00445
Cl13 -0.00044 -0.00029 -0.00049
Cl14 -0.00173 0.00266 0.00022
Cl15 -0.00005 0.00017 0.00029
Cl16 0.00051 -0.00114 -0.00022
Cl17 -0.00029 0.00005 0.00001
Cl18 -0.00247 -0.00159 -0.00035
Cl19 -0.00038 0.00101 0.00038
Cl20 0.00441 -0.00563 0.00185
Cl21 0.00158 0.00096 -0.00037
Cl22 0.00057 -0.00047 -0.00027
Cl23 -0.00165 -0.03138 -0.01070
Cl24 -0.00379 -0.00581 0.00866
Cl25 -0.00095 0.00105 -0.00228
Cl26 0.00112 0.00127 0.00034
Cl27 0.00019 0.00045 -0.00087
Cl28 0.01130 -0.00433 0.00490
K1 0.00082 0.00012 0.00213
K2 0.00034 -0.00039 -0.00008
Ca1 -0.00154 -0.00428 -0.00071
Ca2 0.00028 0.00170 0.00442
Ca3 -0.00218 -0.00378 0.00273
Ca4 0.00011 -0.00093 -0.00197
Ca5 0.00171 0.00338 -0.00067
Ca6 -0.01311 0.08930 -0.00284
Ca7 -0.00052 -0.00103 -0.00038
Ca8 -0.00472 0.00147 -0.00529
Ca9 0.00112 0.00127 0.00222
Ca10 0.00160 -0.01081 -0.00311
Ag1 0.00402 -0.00303 0.00001
Ag2 -0.00064 -0.00353 0.00522
Ag3 -0.00402 0.00240 -0.00150
Hg1 0.00026 -0.00100 0.00125

Ca6 moved by -0.00134 -0.00457 0.01422; energy -91324.119389
Na1 0.00123 -0.00011 -0.00131
Na2 -0.00023 0.00245 0.00540
Cl1 0.00070 -0.00137 -0.00076
Cl2 -0.00029 0.00061 -0.00533
Cl3 -0.00052 0.00248 -0.00410
Cl4 -0.00027 0.00177 -0.00019
Cl5 0.00027 0.00136 -0.00358
Cl6 -0.00045 0.00017 0.00149
Cl7 -0.00013 -0.00047 0.00210
Cl8 0.00047 0.00029 -0.00138
Cl9 0.00155 0.00006 0.00294
Cl10 0.00009 -0.00044 0.00150
Cl11 -0.00064 -0.00106 0.00242
Cl12 -0.00912 -0.00590 0.02858
Cl13 0.00074 -0.00023 -0.00211
Cl14 -0.00033 -0.00003 0.00070
Cl15 0.00060 0.00088 -0.00050
Cl16 -0.00083 -0.00157 -0.00364
Cl17 -0.00040 -0.00072 -0.00140
Cl18 0.00012 -0.00194 -0.00030
Cl19 -0.00016 -0.00022 -0.00223
Cl20 0.00336 -0.00107 0.00869
Cl21 0.00066 0.00192 0.00117
Cl22 -0.00077 0.00068 -0.00156
Cl23 0.00035 -0.00156 0.00502
Cl24 -0.01473 -0.01013 0.03461
Cl25 -0.00137 0.00151 -0.00042
Cl26 0.00021 -0.00088 -0.00036
Cl27 0.00039 0.00043 -0.00172
Cl28 0.01176 -0.00202 0.00744
K1 0.00257 -0.00185 0.00420
K2 0.00043 0.00057 0.00126
Ca1 -0.00095 -0.00202 -0.00252
Ca2 0.00164 0.00164 0.01292
Ca3 -0.00129 -0.00992 -0.00025
Ca4 -0.00089 0.00091 0.00150
Ca5 -0.00626 0.00014 -0.00361
Ca6 0.00802 0.02814 -0.08747
Ca7 -0.00004 -0.00005 0.00292
Ca8 0.00238 0.00279 -0.00080
Ca9 0.00122 -0.00028 0.00329
Ca10 0.00106 -0.00110 -0.00077
Ag1 -0.00056 -0.00080 -0.00246
Ag2 0.00065 -0.00494 -0.00067
Ag3 0.00020 0.00273 -0.00114
Hg1 -0.00043 -0.00085 0.00242

Ca6 moved by 0.00134 0.00457 -0.01422; energy -91324.119421
Na1 -0.00043 0.00120 0.00294
Na2 0.00074 -0.00234 -0.00096
Cl1 0.00083 0.00180 0.00069
Cl2 -0.00074 -0.00109 0.00044
Cl3 0.00036 -0.00118 0.00370
Cl4 0.00087 -0.00150 -0.00011
Cl5 -0.00109 -0.00029 0.00117
Cl6 -0.00028 -0.00156 -0.00072
Cl7 -0.00012 0.00064 -0.00298
Cl8 0.00007 -0.00098 0.00032
Cl9 -0.00080 -0.00200 -0.00127
Cl10 0.00010 -0.00045 0.00105
Cl11 -0.00101 0.00044 0.00093
Cl12 0.00927 0.00731 -0.03106
Cl13 -0.00255 0.00034 0.00215
Cl14 -0.00053 -0.00085 -0.00042
Cl15 -0.00127 -0.00098 0.00211
Cl16 0.00112 0.00089 0.00044
Cl17 -0.00042 -0.00020 -0.00006
Cl18 -0.00177 0.00189 -0.00143
Cl19 -0.00006 0.00050 -0.00103
Cl20 -0.00451 0.00228 -0.00708
Cl21 -0.00032 -0.00128 -0.00149
Cl22 0.00242 0.00063 0.00165
Cl23 -0.00062 0.00356 -0.00336
Cl24 0.01411 0.00979 -0.02901
Cl25 0.00128 -0.00126 0.00066
Cl26 0.00010 -0.00116 -0.00106
Cl27 0.00019 -0.00009 0.00002
Cl28 -0.01078 0.00371 -0.00626
K1 -0.00153 0.00119 -0.00383
K2 0.00020 0.00000 -0.00013
Ca1 -0.00053 0.00151 0.00047
Ca2 -0.00266 -0.00283 -0.00937
Ca3 0.00051 0.01043 -0.00303
Ca4 0.00055 -0.00109 -0.00095
Ca5 0.00733 0.00001 0.00328
Ca6 -0.00853 -0.03085 0.08386
Ca7 -0.00034 0.00042 -0.00112
Ca8 -0.00111 -0.00439 -0.00107
Ca9 0.00009 0.00138 -0.00341
Ca10 0.00094 0.00151 0.00035
Ag1 -0.00097 0.00098 0.00187
Ag2 0.00109 0.00501 0.00210
Ag3 0.00031 -0.00168 0.00186
Hg1 0.00049 0.00060 -0.00080

Ca7 moved by 0.01500 0.00000 0.00000; energy -91324.119346
Na1 0.00046 0.00045 0.00084
Na2 0.00666 0.00084 0.00336
Cl1 -0.00071 -0.00066 -0.00004
Cl2 -0.00068 -0.00053 -0.00244
Cl3 -0.00222 -0.00007 -0.00050
Cl4 0.00022 0.00031 -0.00003
Cl5 0.00019 0.00233 -0.00003
Cl6 -0.00010 -0.00049 0.00210
Cl7 -0.00078 -0.00009 -0.00100
Cl8 0.03329 -0.00149 -0.00953
Cl9 0.00110 -0.00088 0.00131
Cl10 0.00491 0.00143 0.00659
Cl11 0.00019 0.00042 0.00251
Cl12 -0.00100 0.00026 -0.00024
Cl13 -0.00099 0.00081 -0.00020
Cl14 -0.00095 -0.00044 -0.00011
Cl15 0.00685 0.00231 -0.00134
Cl16 0.00847 0.00309 0.00947
Cl17 0.00445 -0.00147 -0.00090
Cl18 0.00017 0.00016 0.00094
Cl19 -0.00183 0.00063 -0.00306
Cl20 -0.00059 0.00064 0.00090
Cl21 0.00051 0.00009 -0.00041
Cl22 0.00072 0.00154 0.00000
Cl23 -0.00062 0.00092 0.00052
Cl24 0.00005 -0.00026 0.00137
Cl25 -0.00255 0.00039 -0.00118
Cl26 0.00084 -0.00038 -0.00061
Cl27 0.03390 -0.00178 -0.00851
Cl28 0.00096 0.00030 0.00023
K1 0.00011 0.00093 0.00046
K2 0.00139 0.00441 -0.00290
Ca1 -0.00276 -0.00141 0.00072
Ca2 -0.00015 0.00020 0.00160
Ca3 0.00153 0.00825 -0.00659
Ca4 0.00407 -0.01111 0.00126
Ca5 0.00030 -0.00030 -0.00113
Ca6 0.00006 -0.00112 -0.00123
Ca7 -0.09854 0.00367 0.00292
Ca8 -0.00065 0.00179 -0.00094
Ca9 0.00336 -0.01225 0.00296
Ca10 0.00149 -0.00010 -0.00009
Ag1 -0.00063 -0.00017 -0.00067
Ag2 0.00108 0.00012 0.00079
Ag3 -0.00132 -0.00003 0.00205
Hg1 -0.00028 -0.00125 0.00084

Ca7 moved by -0.01500 0.00000 0.00000; energy -91324.119350
Na1 0.00036 0.00061 0.00081
Na2 -0.00615 -0.00068 0.00114
Cl1 0.00224 0.00113 -0.00001
Cl2 -0.00034 0.00006 -0.00245
Cl3 0.00206 0.00135 0.00010
Cl4 0.00038 -0.00002 -0.00025
Cl5 -0.00102 -0.00128 -0.00238
Cl6 -0.00061 -0.00091 -0.00132
Cl7 0.00058 0.00002 0.00006
Cl8 -0.03017 0.00065 0.00771
Cl9 -0.00036 -0.00105 0.00033
Cl10 -0.00464 -0.00233 -0.00405
Cl11 -0.00183 -0.00103 0.00082
Cl12 0.00015 0.00057 -0.00003
Cl13 -0.00083 -0.00068 0.00024
Cl14 0.00008 -0.00043 0.00038
Cl15 -0.00759 -0.00268 0.00301
Cl16 -0.00828 -0.00375 -0.01251
Cl17 -0.00527 0.00076 -0.00060
Cl18 -0.00182 -0.00022 -0.00267
Cl19 0.00161 -0.00032 -0.00022
Cl20 -0.00047 0.00054 0.00079
Cl21 -0.00017 0.00053 0.00010
Cl22 0.00094 -0.00025 0.00009
Cl23 0.00037 0.00129 0.00122
Cl24 0.00037 0.00088 0.00163
Cl25 0.00248 -0.00017 0.00142
Cl26 -0.00052 -0.00166 -0.00079
Cl27 -0.03621 0.00259 0.00758
Cl28 0.00019 0.00141 0.00089
K1 0.00095 -0.00161 -0.00006
K2 -0.00075 -0.00387 0.00406
Ca1 0.00126 0.00090 -0.00275
Ca2 -0.00088 -0.00141 0.00187
Ca3 -0.00233 -0.00756 0.00325
Ca4 -0.00440 0.01078 -0.00071
Ca5 0.00067 0.00047 0.00075
Ca6 -0.00085 -0.00194 -0.00189
Ca7 0.09849 -0.00369 -0.00130
Ca8 0.00195 -0.00337 -0.00085
Ca9 -0.00205 0.01352 -0.00310
Ca10 0.00050 0.00047 -0.00035
Ag1 -0.00093 0.00037 0.00007
Ag2 0.00067 -0.00008 0.00059
Ag3 0.00182 0.00107 -0.00137
Hg1 0.00034 0.00101 0.00076

Ca7 moved by -0.00252 0.01479 0.00000; energy -91324.119289
Na1 0.00014 0.00053 0.00008
Na2 -0.00041 -0.00108 0.00244
Cl1 -0.00038 -0.00101 -0.00010
Cl2 -0.00089 -0.00117 -0.00240
Cl3 -0.00081 -0.00020 -0.00042
Cl4 0.00042 -0.00030 -0.00007
Cl5 0.00012 -0.00229 -0.00380
Cl6 -0.00010 0.00046 0.00066
Cl7 -0.00044 0.00047 -0.00032
Cl8 -0.00605 0.00756 -0.00015
Cl9 0.00041 -0.00017 0.00343
Cl10 0.00229 0.00554 0.00543
Cl11 0.00045 -0.00114 -0.00085
Cl12 -0.00052 -0.00017 -0.00087
Cl13 0.00007 -0.00332 0.00025
Cl14 -0.00060 0.00012 0.00031
Cl15 0.00065 0.03779 -0.00796
Cl16 0.00186 0.00437 0.00225
Cl17 -0.00139 0.03133 -0.00539
Cl18 -0.00054 0.00030 -0.00124
Cl19 0.00087 0.00103 0.00000
Cl20 -0.00056 -0.00043 0.00016
Cl21 0.00013 -0.00035 -0.00071
Cl22 0.00102 -0.00374 0.00034
Cl23 -0.00050 0.00050 0.00005
Cl24 -0.00053 -0.00137 0.00202
Cl25 0.00127 0.00044 0.00160
Cl26 0.00033 -0.00012 0.00053
Cl27 -0.00932 0.00677 -0.00003
Cl28 0.00055 0.00001 -0.00005
K1 0.00173 0.00262 0.00358
K2 0.00364 -0.00042 -0.00230
Ca1 -0.00144 -0.00262 -0.00003
Ca2 0.00015 0.00342 0.00233
Ca3 0.00670 -0.00269 -0.00628
Ca4 -0.01062 0.00420 0.00111
Ca5 0.00026 0.00091 0.00141
Ca6 -0.00009 -0.00032 -0.00142
Ca7 0.01993 -0.10472 0.00091
Ca8 0.00347 0.00478 0.00609
Ca9 -0.01195 0.00959 0.00008
Ca10 0.00084 -0.00044 -0.00134
Ag1 -0.00109 0.00002 0.00058
Ag2 0.00097 0.00038 0.00094
Ag3 -0.00006 0.00004 0.00068
Hg1 0.00001 0.00488 -0.00147

Ca7 moved by 0.00252 -0.01479 0.00000; energy -91324.119282
Na1 0.00067 0.00053 0.00155
Na2 0.00091 0.00121 0.00199
Cl1 0.00194 0.00146 0.00004
Cl2 -0.00013 0.00070 -0.00248
Cl3 0.00064 0.00151 0.00002
Cl4 0.00017 0.00057 -0.00021
Cl5 -0.00092 0.00336 0.00137
Cl6 -0.00062 -0.00186 0.00009
Cl7 0.00024 -0.00053 -0.00062
Cl8 0.00646 -0.00824 -0.00087
Cl9 0.00033 -0.00176 -0.00176
Cl10 -0.00209 -0.00640 -0.00282
Cl11 -0.00212 0.00052 0.00421
Cl12 -0.00034 0.00100 0.00060
Cl13 -0.00190 0.00344 -0.00021
Cl14 -0.00026 -0.00099 -0.00003
Cl15 -0.00112 -0.03522 0.00878
Cl16 -0.00165 -0.00514 -0.00560
Cl17 0.00070 -0.03507 0.00431
Cl18 -0.00110 -0.00035 -0.00046
Cl19 -0.00111 -0.00076 -0.00326
Cl20 -0.00050 0.00162 0.00153
Cl21 0.00022 0.00097 0.00040
Cl22 0.00065 0.00505 -0.00025
Cl23 0.00026 0.00171 0.00170
Cl24 0.00095 0.00199 0.00099
Cl25 -0.00133 -0.00019 -0.00137
Cl26 -0.00001 -0.00192 -0.00194
Cl27 0.00983 -0.00649 -0.00166
Cl28 0.00059 0.00171 0.00118
K1 -0.00065 -0.00328 -0.00314
K2 -0.00303 0.00102 0.00344
Ca1 -0.00005 0.00209 -0.00200
Ca2 -0.00118 -0.00464 0.00113
Ca3 -0.00741 0.00325 0.00298
Ca4 0.01045 -0.00441 -0.00058
Ca5 0.00071 -0.00076 -0.00179
Ca6 -0.00070 -0.00275 -0.00171
Ca7 -0.02040 0.10529 0.00146
Ca8 -0.00224 -0.00641 -0.00799
Ca9 0.01307 -0.00840 -0.00021
Ca10 0.00116 0.00082 0.00091
Ag1 -0.00047 0.00019 -0.00118
Ag2 0.00078 -0.00034 0.00044
Ag3 0.00056 0.00100 -0.00002
Hg1 0.00005 -0.00513 0.00309

Ca7 moved by -0.00134 -0.00457 0.01422; energy -91324.119434
Na1 0.00086 -0.00021 0.00243
Na2 0.00256 0.00054 0.00066
Cl1 0.00081 0.00028 0.00112
Cl2 -0.00009 0.00027 -0.00227
Cl3 0.00064 0.00079 0.00135
Cl4 0.00009 0.00005 -0.00098
Cl5 -0.00028 -0.00004 -0.00005
Cl6 0.00077 -0.00088 -0.00168
Cl7 -0.00071 0.00038 -0.00215
Cl8 -0.00946 -0.00365 0.00716
Cl9 0.00038 0.00072 -0.00186
Cl10 0.00656 0.00170 0.02021
Cl11 -0.00046 -0.00124 0.00259
Cl12 -0.00106 -0.00071 -0.00123
Cl13 -0.00149 0.00094 0.00069
Cl14 -0.00143 0.00006 -0.00154
Cl15 -0.00357 -0.02016 0.01020
Cl16 0.01042 0.00526 0.02991
Cl17 -0.00099 -0.01497 0.00612
Cl18 0.00004 -0.00058 -0.00223
Cl19 -0.00074 0.00117 -0.00135
Cl20 -0.00050 0.00021 -0.00004
Cl21 0.00046 -0.00109 -0.00187
Cl22 0.00079 0.00163 0.00068
Cl23 -0.00106 0.00003 -0.00026
Cl24 0.00068 0.00137 0.00104
Cl25 -0.00069 0.00071 0.00016
Cl26 0.00023 0.00075 -0.00293
Cl27 -0.00953 -0.00229 0.00526
Cl28 0.00061 -0.00044 -0.00086
K1 0.00049 0.00222 -0.00151
K2 -0.00380 -0.00359 0.00326
Ca1 -0.00281 -0.00229 0.00819
Ca2 -0.00086 -0.00155 0.00057
Ca3 -0.00678 -0.00424 0.00243
Ca4 0.00290 0.00193 -0.00414
Ca5 0.00014 0.00200 0.00120
Ca6 0.00001 -0.00064 0.00085
Ca7 0.00923 0.03188 -0.08153
Ca8 0.00011 0.00576 -0.00502
Ca9 0.00659 0.00013 -0.00487
Ca10 0.00176 -0.00135 0.00271
Ag1 -0.00084 0.00098 0.00063
Ag2 0.00104 0.00041 0.00175
Ag3 -0.00123 -0.00069 0.00607
Hg1 0.00020 -0.00157 0.00117

Ca7 moved by 0.00134 0.00457 -0.01422; energy -91324.119411
Na1 -0.00005 0.00128 -0.00078
Na2 -0.00203 -0.00040 0.00376
Cl1 0.00073 0.00017 -0.00118
Cl2 -0.00092 -0.00074 -0.00260
Cl3 -0.00080 0.00052 -0.00175
Cl4 0.00050 0.00023 0.00070
Cl5 -0.00053 0.00111 -0.00234
Cl6 -0.00150 -0.00051 0.00244
Cl7 0.00049 -0.00045 0.00120
Cl8 0.01009 0.00294 -0.00815
Cl9 0.00035 -0.00268 0.00352
Cl10 -0.00678 -0.00309 -0.01891
Cl11 -0.00121 0.00063 0.00073
Cl12 0.00020 0.00153 0.00096
Cl13 -0.00034 -0.00083 -0.00064
Cl14 0.00057 -0.00093 0.00182
Cl15 0.00295 0.02082 -0.00863
Cl16 -0.00940 -0.00538 -0.03138
Cl17 0.00020 0.01370 -0.00766
Cl18 -0.00167 0.00052 0.00053
Cl19 0.00051 -0.00088 -0.00188
Cl20 -0.00056 0.00098 0.00173
Cl21 -0.00012 0.00173 0.00157
Cl22 0.00087 -0.00032 -0.00058
Cl23 0.00082 0.00218 0.00201
Cl24 -0.00026 -0.00075 0.00195
Cl25 0.00063 -0.00047 0.00006
Cl26 0.00008 -0.00277 0.00152
Cl27 0.01010 0.00267 -0.00704
Cl28 0.00054 0.00215 0.00197
K1 0.00058 -0.00289 0.00189
K2 0.00437 0.00411 -0.00213
Ca1 0.00132 0.00176 -0.01028
Ca2 -0.00017 0.00034 0.00289
Ca3 0.00611 0.00490 -0.00571
Ca4 -0.00326 -0.00207 0.00468
Ca5 0.00083 -0.00183 -0.00160
Ca6 -0.00080 -0.00243 -0.00396
Ca7 -0.01016 -0.03201 0.08299
Ca8 0.00116 -0.00739 0.00325
Ca9 -0.00528 0.00093 0.00479
Ca10 0.00024 0.00172 -0.00316
Ag1 -0.00072 -0.00078 -0.00122
Ag2 0.00071 -0.00037 -0.00037
Ag3 0.00173 0.00173 -0.00537
Hg1 -0.00014 0.00131 0.00043

Ca8 moved by 0.01500 0.00000 0.00000; energy -91324.119604
Na1 0.00041 0.00021 0.00066
Na2 0.00050 0.00015 0.00237
Cl1 0.00361 -0.00186 -0.00221
Cl2 0.00006 -0.00073 -0.00083
Cl3 0.00005 -0.00003 -0.00018
Cl4 -0.00112 0.00083 -0.00160
Cl5 -0.00032 0.00060 -0.00089
Cl6 -0.00077 -0.00199 0.00067
Cl7 -0.00009 -0.00054 -0.00060
Cl8 -0.00047 -0.00143 -0.00083
Cl9 0.00031 -0.00113 0.00075
Cl10 0.00292 0.00010 0.00126
Cl11 0.02675 -0.00380 -0.00174
Cl12 0.00019 -0.00047 -0.00083
Cl13 -0.00314 0.00041 -0.00041
Cl14 -0.00016 0.00011 0.00022
Cl15 -0.00031 -0.00033 0.00083
Cl16 -0.00006 -0.00068 -0.00190
Cl17 0.00399 -0.00086 -0.00038
Cl18 -0.00063 0.00016 -0.00069
Cl19 -0.00109 0.00021 -0.00151
Cl20 0.00393 -0.00047 0.00004
Cl21 0.00250 -0.00037 0.00238
Cl22 0.00489 -0.00087 0.00053
Cl23 0.00563 -0.00039 0.00241
Cl24 -0.00111 -0.00183 0.00130
Cl25 0.00006 0.00008 0.00001
Cl26 0.00012 -0.00098 -0.00073
Cl27 0.00086 0.00071 -0.00086
Cl28 -0.00077 0.00142 0.00101
K1 0.00077 -0.00020 0.00030
K2 -0.00106 -0.00029 -0.00069
Ca1 -0.00189 0.00123 -0.00165
Ca2 0.00147 0.00707 -0.00247
Ca3 -0.00028 0.00175 -0.00156
Ca4 0.01301 0.00137 0.00808
Ca5 -0.00029 -0.00093 -0.00184
Ca6 0.00072 0.00407 0.00218
Ca7 -0.00150 0.00285 0.00107
Ca8 -0.06520 -0.00336 -0.00181
Ca9 0.00054 0.00035 0.00016
Ca10 0.00174 0.00006 -0.00073
Ag1 0.00576 0.00155 -0.00428
Ag2 -0.00054 -0.00109 0.00331
Ag3 0.00019 0.00041 0.00039
Hg1 -0.00020 -0.00110 0.00135

Ca8 moved by -0.01500 0.00000 0.00000; energy -91324.119592
Na1 0.00041 0.00086 0.00099
Na2 0.00001 -0.00001 0.00209
Cl1 -0.00285 0.00244 0.00267
Cl2 -0.00109 0.00026 -0.00405
Cl3 -0.00022 0.00133 -0.00022
Cl4 0.00172 -0.00055 0.00131
Cl5 -0.00050 0.00047 -0.00150
Cl6 0.00006 0.00057 0.00009
Cl7 -0.00013 0.00048 -0.00034
Cl8 0.00102 0.00071 -0.00023
Cl9 0.00044 -0.00080 0.00090
Cl10 -0.00272 -0.00116 0.00128
Cl11 -0.02584 0.00314 0.00473
Cl12 -0.00106 0.00130 0.00057
Cl13 0.00132 -0.00027 0.00043
Cl14 -0.00071 -0.00100 0.00005
Cl15 -0.00036 0.00022 0.00077
Cl16 0.00033 -0.00001 -0.00129
Cl17 -0.00474 -0.00004 -0.00101
Cl18 -0.00101 -0.00022 -0.00103
Cl19 0.00087 0.00007 -0.00175
Cl20 -0.00502 0.00170 0.00165
Cl21 -0.00214 0.00100 -0.00269
Cl22 -0.00326 0.00222 -0.00046
Cl23 -0.00653 0.00274 -0.00122
Cl24 0.00154 0.00249 0.00170
Cl25 -0.00014 0.00015 0.00021
Cl26 0.00020 -0.00106 -0.00067
Cl27 -0.00030 -0.00039 -0.00083
Cl28 0.00192 0.00029 0.00012
K1 0.00030 -0.00047 0.00010
K2 0.00170 0.00086 0.00183
Ca1 0.00038 -0.00175 -0.00037
Ca2 -0.00246 -0.00836 0.00599
Ca3 -0.00048 -0.00115 -0.00171
Ca4 -0.01331 -0.00151 -0.00739
Ca5 0.00124 0.00108 0.00147
Ca6 -0.00148 -0.00719 -0.00533
Ca7 0.00110 -0.00250 0.00070
Ca8 0.06523 0.00162 0.00026
Ca9 0.00076 0.00080 -0.00029
Ca10 0.00026 0.00032 0.00028
Ag1 -0.00728 -0.00133 0.00365
Ag2 0.00229 0.00114 -0.00194
Ag3 0.00029 0.00061 0.00030
Hg1 0.00025 0.00084 0.00024

Ca8 moved by -0.00252 0.01479 0.00000; energy -91324.119584
Na1 -0.00012 0.00414 0.00148
Na2 0.00024 0.00086 0.00291
Cl1 -0.00148 0.00586 0.00138
Cl2 -0.00081 0.00057 -0.00104
Cl3 -0.00113 -0.00098 0.00012
Cl4 0.00051 0.00034 0.00073
Cl5 0.00001 0.00051 -0.00054
Cl6 -0.00169 -0.00086 0.00101
Cl7 -0.00091 -0.00166 -0.00129
Cl8 -0.00111 -0.00107 -0.00109
Cl9 0.00014 -0.00357 0.00136
Cl10 -0.00240 0.02557 0.00011
Cl11 -0.00555 0.00369 0.00264
Cl12 -0.00134 0.00131 -0.00115
Cl13 -0.00079 0.00136 0.00040
Cl14 0.00066 -0.00106 0.00133
Cl15 0.00014 -0.00275 0.00028
Cl16 -0.00027 -0.00104 -0.00325
Cl17 -0.00178 0.00505 -0.00071
Cl18 -0.00024 -0.00149 -0.00229
Cl19 -0.00016 0.00017 -0.00205
Cl20 -0.00269 0.00836 0.00137
Cl21 -0.00086 0.00377 0.00236
Cl22 -0.00175 0.00839 -0.00245
Cl23 -0.00275 0.00679 -0.00041
Cl24 -0.00139 -0.00110 0.00139
Cl25 -0.00017 -0.00213 -0.00038
Cl26 -0.00027 -0.00109 0.00016
Cl27 0.00162 -0.00208 -0.00187
Cl28 0.00117 0.00115 0.00023
K1 0.00060 -0.00021 0.00016
K2 0.00010 0.00026 0.00151
Ca1 0.00267 0.00387 -0.01008
Ca2 0.00698 -0.00334 -0.00211
Ca3 0.00102 0.00402 -0.00138
Ca4 -0.00048 -0.00273 -0.00100
Ca5 -0.00161 -0.00283 0.00490
Ca6 0.00595 -0.00364 0.00178
Ca7 0.00259 0.00577 0.00993
Ca8 0.00910 -0.06577 -0.00085
Ca9 -0.00057 0.00940 -0.00104
Ca10 0.00065 0.00091 -0.00050
Ag1 -0.00183 -0.00090 0.00027
Ag2 0.00083 -0.00038 -0.00102
Ag3 0.00003 0.00112 0.00058
Hg1 -0.00085 -0.00258 -0.00188

Ca8 moved by 0.00252 -0.01479 0.00000; energy -91324.119615
Na1 0.00094 -0.00308 0.00016
Na2 0.00026 -0.00073 0.00154
Cl1 0.00298 -0.00544 -0.00142
Cl2 -0.00020 -0.00105 -0.00385
Cl3 0.00098 0.00228 -0.00053
Cl4 0.00007 -0.00006 -0.00102
Cl5 -0.00083 0.00056 -0.00186
Cl6 0.00095 -0.00052 -0.00024
Cl7 0.00070 0.00159 0.00035
Cl8 0.00164 0.00039 0.00002
Cl9 0.00059 0.00163 0.00029
Cl10 0.00272 -0.02420 0.00223
Cl11 0.00380 -0.00424 0.00068
Cl12 0.00049 -0.00050 0.00088
Cl13 -0.00104 -0.00126 -0.00035
Cl14 -0.00151 0.00019 -0.00103
Cl15 -0.00083 0.00264 0.00132
Cl16 0.00054 0.00036 0.00004
Cl17 0.00097 -0.00593 -0.00072
Cl18 -0.00140 0.00144 0.00059
Cl19 -0.00006 0.00012 -0.00118
Cl20 0.00169 -0.00776 -0.00019
Cl21 0.00120 -0.00311 -0.00267
Cl22 0.00346 -0.00800 0.00317
Cl23 0.00248 -0.00460 0.00211
Cl24 0.00183 0.00171 0.00161
Cl25 0.00011 0.00238 0.00060
Cl26 0.00058 -0.00094 -0.00155
Cl27 -0.00103 0.00242 0.00015
Cl28 -0.00003 0.00054 0.00088
K1 0.00047 -0.00046 0.00024
K2 0.00053 0.00029 -0.00040
Ca1 -0.00412 -0.00436 0.00794
Ca2 -0.00806 0.00218 0.00559
Ca3 -0.00178 -0.00342 -0.00190
Ca4 0.00014 0.00253 0.00152
Ca5 0.00259 0.00301 -0.00530
Ca6 -0.00677 0.00062 -0.00490
Ca7 -0.00293 -0.00538 -0.00802
Ca8 -0.00790 0.06324 -0.00089
Ca9 0.00187 -0.00831 0.00095
Ca10 0.00134 -0.00055 0.00004
Ag1 0.00028 0.00109 -0.00084
Ag2 0.00091 0.00042 0.00243
Ag3 0.00046 -0.00009 0.00011
Hg1 0.00092 0.00234 0.00349

Ca8 moved by -0.00134 -0.00457 0.01422; energy -91324.119709
Na1 0.00039 0.00174 0.00071
Na2 0.00028 0.00051 0.00319
Cl1 -0.00142 0.00023 0.00516
Cl2 -0.00019 0.00029 -0.00575
Cl3 0.00085 0.00219 -0.00056
Cl4 -0.00025 0.00096 -0.00267
Cl5 -0.00032 0.00132 -0.00394
Cl6 0.00015 0.00043 0.00044
Cl7 -0.00050 -0.00104 -0.00098
Cl8 0.00049 -0.00155 0.00080
Cl9 0.00081 -0.00026 0.00100
Cl10 0.00067 -0.00970 0.00764
Cl11 -0.00688 -0.00040 0.00907
Cl12 -0.00073 -0.00018 -0.00206
Cl13 -0.00023 0.00089 -0.00083
Cl14 -0.00114 0.00041 -0.00087
Cl15 -0.00094 0.00066 0.00157
Cl16 0.00000 -0.00112 -0.00272
Cl17 0.00025 -0.00122 0.00796
Cl18 -0.00063 -0.00108 -0.00214
Cl19 -0.00023 -0.00015 -0.00372
Cl20 -0.00148 0.00127 0.00438
Cl21 0.00189 0.00173 -0.00577
Cl22 0.00158 -0.00567 0.00625
Cl23 0.00312 -0.00148 0.00600
Cl24 0.00073 0.00060 0.00442
Cl25 0.00003 0.00091 0.00181
Cl26 0.00023 -0.00072 -0.00276
Cl27 0.00020 -0.00014 -0.00072
Cl28 0.00038 -0.00016 -0.00039
K1 0.00071 -0.00061 0.00152
K2 -0.00040 0.00108 0.00347
Ca1 -0.00211 -0.00581 0.00219
Ca2 -0.00769 -0.00599 0.00510
Ca3 -0.00093 -0.00068 -0.00390
Ca4 0.00015 0.00065 -0.00338
Ca5 -0.00087 0.00256 0.00543
Ca6 0.00279 0.00346 -0.00082
Ca7 -0.00091 0.00486 -0.00389
Ca8 0.00656 0.01952 -0.04577
Ca9 0.00137 -0.00546 0.00028
Ca10 0.00143 -0.00063 0.00219
Ag1 0.00034 -0.00053 0.00046
Ag2 0.00164 -0.00126 0.00482
Ag3 0.00007 0.00098 0.00128
Hg1 0.00072 -0.00147 0.00651

Ca8 moved by 0.00134 0.00457 -0.01422; energy -91324.119735
Na1 0.00042 -0.00067 0.00093
Na2 0.00022 -0.00038 0.00126
Cl1 0.00264 0.00026 -0.00505
Cl2 -0.00082 -0.00076 0.00087
Cl3 -0.00100 -0.00088 0.00016
Cl4 0.00083 -0.00069 0.00238
Cl5 -0.00050 -0.00025 0.00155
Cl6 -0.00087 -0.00182 0.00031
Cl7 0.00028 0.00097 0.00003
Cl8 0.00005 0.00085 -0.00184
Cl9 -0.00007 -0.00168 0.00064
Cl10 -0.00046 0.00910 -0.00506
Cl11 0.00523 -0.00022 -0.00568
Cl12 -0.00013 0.00101 0.00178
Cl13 -0.00160 -0.00078 0.00088
Cl14 0.00028 -0.00130 0.00114
Cl15 0.00026 -0.00077 0.00004
Cl16 0.00027 0.00042 -0.00047
Cl17 -0.00085 0.00050 -0.00881
Cl18 -0.00100 0.00102 0.00042
Cl19 0.00000 0.00043 0.00047
Cl20 0.00042 -0.00022 -0.00281
Cl21 -0.00158 -0.00112 0.00554
Cl22 0.00011 0.00620 -0.00572
Cl23 -0.00378 0.00375 -0.00456
Cl24 -0.00031 0.00002 -0.00140
Cl25 -0.00010 -0.00066 -0.00158
Cl26 0.00009 -0.00133 0.00135
Cl27 0.00037 0.00047 -0.00097
Cl28 0.00076 0.00186 0.00149
K1 0.00036 -0.00007 -0.00113
K2 0.00102 -0.00050 -0.00233
Ca1 0.00062 0.00537 -0.00419
Ca2 0.00658 0.00473 -0.00162
Ca3 0.00016 0.00128 0.00062
Ca4 -0.00047 -0.00083 0.00388
Ca5 0.00185 -0.00247 -0.00582
Ca6 -0.00356 -0.00653 -0.00226
Ca7 0.00052 -0.00447 0.00565
Ca8 -0.00469 -0.02071 0.04291
Ca9 -0.00007 0.00654 -0.00040
Ca10 0.00057 0.00101 -0.00263
Ag1 -0.00188 0.00072 -0.00101
Ag2 0.00007 0.00131 -0.00344
Ag3 0.00042 0.00006 -0.00058
Hg1 -0.00064 0.00121 -0.00488

Ca9 moved by 0.01500 0.00000 0.00000; energy -91324.119463
Na1 -0.00114 -0.00014 0.00157
Na2 0.00082 0.00332 0.00000
Cl1 0.00071 0.00105 -0.00012
Cl2 0.00050 0.00073 -0.00122
Cl3 0.01957 0.00137 -0.00631
Cl4 0.00000 0.00001 -0.00041
Cl5 0.00247 0.00096 0.00267
Cl6 -0.00102 -0.00096 0.00011
Cl7 -0.00085 -0.00001 -0.00120
Cl8 -0.00225 -0.00057 -0.00064
Cl9 0.00002 -0.00089 0.00258
Cl10 0.00039 0.00089 0.00212
Cl11 -0.00087 -0.00032 0.00168
Cl12 -0.00015 0.00060 0.00091
Cl13 -0.00269 -0.00053 0.00021
Cl14 -0.00006 -0.00065 -0.00013
Cl15 0.02595 -0.00062 -0.00316
Cl16 -0.00111 0.00010 -0.00314
Cl17 -0.00046 0.00056 -0.00060
Cl18 -0.00031 0.00012 -0.00085
Cl19 -0.00020 0.00008 -0.00176
Cl20 0.00000 0.00086 0.00054
Cl21 0.00039 0.00020 -0.00029
Cl22 0.00458 0.00039 -0.00021
Cl23 -0.00008 0.00134 0.00086
Cl24 -0.00124 0.00096 0.00000
Cl25 0.00867 0.00619 0.01491
Cl26 0.00006 -0.00085 -0.00067
Cl27 0.00657 0.00220 -0.00276
Cl28 0.00013 0.00079 0.00022
K1 0.00495 0.00025 0.00193
K2 0.00023 0.00005 0.00059
Ca1 -0.00081 -0.00079 -0.00179
Ca2 0.00394 -0.01138 0.00210
Ca3 0.01369 0.00207 0.00094
Ca4 0.00005 0.00046 -0.00007
Ca5 -0.00071 -0.00056 0.00139
Ca6 -0.00006 -0.00196 -0.00106
Ca7 0.00250 -0.01212 0.00351
Ca8 0.00052 -0.00208 -0.00054
Ca9 -0.08394 0.00588 -0.01357
Ca10 0.00142 0.00048 0.00041
Ag1 -0.00066 0.00025 -0.00017
Ag2 0.00089 -0.00005 0.00043
Ag3 0.00040 0.00062 0.00024
Hg1 -0.00084 0.00166 0.00085

Ca9 moved by -0.01500 0.00000 0.00000; energy -91324.119445
Na1 0.00194 0.00120 0.00009
Na2 -0.00029 -0.00321 0.00448
Cl1 0.00081 -0.00061 0.00006
Cl2 -0.00154 -0.00122 -0.00367
Cl3 -0.02187 0.00003 0.00645
Cl4 0.00059 0.00027 0.00013
Cl5 -0.00335 0.00010 -0.00517
Cl6 0.00029 -0.00044 0.00066
Cl7 0.00063 -0.00005 0.00025
Cl8 0.00278 -0.00009 -0.00041
Cl9 0.00072 -0.00104 -0.00089
Cl10 -0.00019 -0.00177 0.00043
Cl11 -0.00078 -0.00030 0.00165
Cl12 -0.00072 0.00022 -0.00119
Cl13 0.00087 0.00062 -0.00017
Cl14 -0.00080 -0.00022 0.00041
Cl15 -0.02412 0.00014 0.00430
Cl16 0.00138 -0.00077 -0.00009
Cl17 -0.00035 -0.00146 -0.00086
Cl18 -0.00133 -0.00018 -0.00085
Cl19 -0.00003 0.00021 -0.00149
Cl20 -0.00107 0.00034 0.00114
Cl21 -0.00005 0.00044 -0.00001
Cl22 -0.00292 0.00077 0.00033
Cl23 -0.00017 0.00088 0.00088
Cl24 0.00165 -0.00037 0.00303
Cl25 -0.00870 -0.00603 -0.01490
Cl26 0.00026 -0.00118 -0.00073
Cl27 -0.00594 -0.00167 0.00099
Cl28 0.00103 0.00092 0.00090
K1 -0.00389 -0.00090 -0.00148
K2 0.00040 0.00052 0.00053
Ca1 -0.00068 0.00026 -0.00027
Ca2 -0.00495 0.01032 0.00137
Ca3 -0.01444 -0.00151 -0.00433
Ca4 -0.00038 -0.00064 0.00063
Ca5 0.00170 0.00073 -0.00180
Ca6 -0.00072 -0.00111 -0.00205
Ca7 -0.00291 0.01234 -0.00167
Ca8 0.00074 0.00043 -0.00124
Ca9 0.08484 -0.00435 0.01374
Ca10 0.00059 -0.00011 -0.00085
Ag1 -0.00090 -0.00004 -0.00043
Ag2 0.00086 0.00010 0.00096
Ag3 0.00009 0.00041 0.00046
Hg1 0.00088 -0.00196 0.00076

Ca9 moved by -0.00252 0.01479 0.00000; energy -91324.119452
Na1 0.00013 -0.00075 0.00098
Na2 0.00366 -0.00111 -0.00013
Cl1 0.00238 -0.00329 -0.00055
Cl2 -0.00007 -0.00128 -0.00466
Cl3 -0.00299 0.00670 0.00094
Cl4 0.00016 -0.00030 -0.00085
Cl5 0.00078 0.00377 0.00376
Cl6 -0.00037 -0.00147 -0.00038
Cl7 -0.00036 0.00069 -0.00059
Cl8 0.00032 -0.00105 -0.00078
Cl9 0.00059 -0.00048 -0.00006
Cl10 0.00062 -0.00327 -0.00079
Cl11 -0.00172 -0.00147 0.00195
Cl12 -0.00017 0.00116 0.00012
Cl13 -0.00087 -0.00090 -0.00026
Cl14 -0.00047 -0.00127 -0.00036
Cl15 -0.00610 0.00484 0.00154
Cl16 0.00157 0.00004 0.00049
Cl17 -0.00008 -0.00454 -0.00131
Cl18 -0.00060 0.00113 0.00120
Cl19 -0.00088 -0.00138 -0.00128
Cl20 -0.00047 0.00111 0.00292
Cl21 0.00014 -0.00042 -0.00073
Cl22 0.00092 0.02502 -0.00476
Cl23 0.00011 0.00059 0.00114
Cl24 0.00144 0.00199 0.00297
Cl25 0.00346 0.00681 0.01152
Cl26 0.00030 -0.00225 -0.00157
Cl27 0.00207 0.02638 -0.00794
Cl28 0.00037 0.00159 0.00070
K1 0.00048 -0.00178 -0.00012
K2 -0.00016 0.00381 -0.00072
Ca1 -0.00117 0.00043 0.00086
Ca2 -0.01208 0.00378 0.00339
Ca3 -0.00053 -0.00240 -0.00147
Ca4 0.00029 0.00384 0.00098
Ca5 0.00038 -0.00166 0.00001
Ca6 -0.00113 -0.00228 -0.00283
Ca7 -0.01326 0.00904 0.00105
Ca8 0.00043 0.00824 -0.00440
Ca9 0.01993 -0.08300 -0.00615
Ca10 0.00137 0.00134 0.00004
Ag1 -0.00072 0.00064 -0.00029
Ag2 0.00069 0.00023 0.00138
Ag3 0.00009 0.00037 -0.00023
Hg1 0.00151 0.00286 0.00528

Ca9 moved by 0.00252 -0.01479 0.00000; energy -91324.119439
Na1 0.00068 0.00180 0.00069
Na2 -0.00318 0.00127 0.00459
Cl1 -0.00083 0.00374 0.00049
Cl2 -0.00095 0.00081 -0.00024
Cl3 0.00291 -0.00539 -0.00136
Cl4 0.00043 0.00058 0.00057
Cl5 -0.00161 -0.00279 -0.00627
Cl6 -0.00036 0.00006 0.00113
Cl7 0.00014 -0.00075 -0.00037
Cl8 0.00023 0.00032 -0.00027
Cl9 0.00014 -0.00146 0.00169
Cl10 -0.00045 0.00238 0.00336
Cl11 0.00006 0.00085 0.00138
Cl12 -0.00069 -0.00034 -0.00038
Cl13 -0.00096 0.00103 0.00030
Cl14 -0.00039 0.00039 0.00063
Cl15 0.00547 -0.00494 0.00006
Cl16 -0.00132 -0.00074 -0.00370
Cl17 -0.00074 0.00363 -0.00016
Cl18 -0.00105 -0.00119 -0.00293
Cl19 0.00066 0.00167 -0.00197
Cl20 -0.00060 0.00009 -0.00120
Cl21 0.00020 0.00106 0.00043
Cl22 0.00059 -0.02140 0.00438
Cl23 -0.00034 0.00162 0.00062
Cl24 -0.00101 -0.00134 0.00003
Cl25 -0.00355 -0.00640 -0.01125
Cl26 0.00002 0.00021 0.00015
Cl27 -0.00158 -0.02830 0.00709
Cl28 0.00078 0.00011 0.00043
K1 0.00057 0.00110 0.00049
K2 0.00079 -0.00325 0.00186
Ca1 -0.00030 -0.00092 -0.00292
Ca2 0.01089 -0.00496 0.00010
Ca3 -0.00020 0.00303 -0.00178
Ca4 -0.00063 -0.00401 -0.00042
Ca5 0.00060 0.00184 -0.00044
Ca6 0.00034 -0.00079 -0.00029
Ca7 0.01306 -0.00873 0.00076
Ca8 0.00084 -0.00981 0.00257
Ca9 -0.01850 0.08397 0.00568
Ca10 0.00063 -0.00097 -0.00047
Ag1 -0.00084 -0.00043 -0.00031
Ag2 0.00106 -0.00018 0.00001
Ag3 0.00041 0.00066 0.00093
Hg1 -0.00144 -0.00314 -0.00363

Ca9 moved by -0.00134 -0.00457 0.01422; energy -91324.119431
Na1 -0.00063 -0.00027 0.00644
Na2 -0.00294 -0.00182 0.00399
Cl1 -0.00017 0.00157 0.00076
Cl2 0.00049 -0.00092 -0.00151
Cl3 -0.00758 -0.00122 0.00755
Cl4 -0.00016 -0.00068 -0.00127
Cl5 0.00459 0.00243 0.02552
Cl6 -0.00120 -0.00213 -0.00097
Cl7 -0.00084 0.00038 -0.00240
Cl8 0.00032 -0.00125 0.00105
Cl9 0.00109 -0.00129 -0.00101
Cl10 0.00017 -0.00103 0.00227
Cl11 -0.00034 0.00009 0.00167
Cl12 0.00051 0.00048 -0.00212
Cl13 -0.00159 -0.00008 0.00133
Cl14 -0.00036 -0.00124 -0.00128
Cl15 -0.00707 -0.00155 0.00573
Cl16 -0.00084 0.00014 -0.00180
Cl17 -0.00061 0.00061 0.00052
Cl18 -0.00101 0.00107 -0.00310
Cl19 0.00034 0.00076 -0.00200
Cl20 -0.00035 0.00205 -0.00167
Cl21 0.00033 -0.00082 -0.00161
Cl22 -0.00024 -0.00972 0.00549
Cl23 -0.00048 0.00147 0.00004
Cl24 -0.00067 0.00148 0.00172
Cl25 0.00816 0.01084 0.03294
Cl26 0.00000 -0.00147 -0.00206
Cl27 -0.00318 -0.01763 0.00821
Cl28 -0.00058 0.00135 -0.00101
K1 0.00258 0.00005 0.00003
K2 0.00041 -0.00120 0.00146
Ca1 -0.00082 0.00150 0.00076
Ca2 0.00348 0.00037 -0.00317
Ca3 0.00638 0.00078 -0.00458
Ca4 -0.00047 -0.00050 -0.00106
Ca5 -0.00124 -0.00160 0.00832
Ca6 0.00068 -0.00327 0.00155
Ca7 0.00636 -0.00017 -0.00388
Ca8 0.00093 -0.00434 0.00020
Ca9 -0.00601 0.01801 -0.08683
Ca10 0.00141 0.00117 0.00233
Ag1 -0.00072 0.00066 0.00069
Ag2 0.00069 0.00065 0.00162
Ag3 0.00088 -0.00029 0.00216
Hg1 0.00029 0.00655 -0.00099

Ca9 moved by 0.00134 0.00457 -0.01422; energy -91324.119443
Na1 0.00144 0.00132 -0.00484
Na2 0.00341 0.00193 0.00046
Cl1 0.00171 -0.00112 -0.00082
Cl2 -0.00150 0.00045 -0.00335
Cl3 0.00738 0.00254 -0.00800
Cl4 0.00075 0.00095 0.00100
Cl5 -0.00500 -0.00086 -0.02624
Cl6 0.00047 0.00074 0.00173
Cl7 0.00062 -0.00044 0.00145
Cl8 0.00023 0.00054 -0.00210
Cl9 -0.00038 -0.00064 0.00265
Cl10 0.00001 0.00013 0.00026
Cl11 -0.00131 -0.00071 0.00164
Cl12 -0.00136 0.00034 0.00184
Cl13 -0.00025 0.00021 -0.00128
Cl14 -0.00051 0.00037 0.00156
Cl15 0.00636 0.00140 -0.00406
Cl16 0.00110 -0.00083 -0.00139
Cl17 -0.00021 -0.00153 -0.00197
Cl18 -0.00063 -0.00111 0.00138
Cl19 -0.00056 -0.00048 -0.00124
Cl20 -0.00071 -0.00088 0.00336
Cl21 0.00001 0.00144 0.00130
Cl22 0.00186 0.01146 -0.00537
Cl23 0.00024 0.00074 0.00170
Cl24 0.00110 -0.00086 0.00126
Cl25 -0.00902 -0.01135 -0.03421
Cl26 0.00032 -0.00057 0.00065
Cl27 0.00372 0.01713 -0.00976
Cl28 0.00172 0.00035 0.00212
K1 -0.00150 -0.00072 0.00034
K2 0.00021 0.00177 -0.00034
Ca1 -0.00066 -0.00202 -0.00281
Ca2 -0.00447 -0.00163 0.00664
Ca3 -0.00717 -0.00018 0.00136
Ca4 0.00014 0.00032 0.00161
Ca5 0.00222 0.00177 -0.00867
Ca6 -0.00148 0.00021 -0.00466
Ca7 -0.00675 0.00060 0.00565
Ca8 0.00034 0.00272 -0.00198
Ca9 0.00788 -0.01622 0.08634
Ca10 0.00059 -0.00080 -0.00278
Ag1 -0.00084 -0.00045 -0.00128
Ag2 0.00105 -0.00060 -0.00023
Ag3 -0.00038 0.00132 -0.00147
Hg1 -0.00022 -0.00678 0.00258

Ca10 moved by 0.01500 0.00000 0.00000; energy -91324.119431
Na1 0.00167 0.00495 0.00326
Na2 -0.00015 0.00131 0.00185
Cl1 0.00050 0.00042 0.00018
Cl2 -0.00285 0.00025 -0.00134
Cl3 0.00010 0.00067 -0.00022
Cl4 0.00320 0.00158 0.00047
Cl5 -0.00069 -0.00027 -0.00106
Cl6 0.00464 0.00147 -0.00713
Cl7 0.00237 -0.00218 -0.00106
Cl8 0.00048 -0.00100 0.00057
Cl9 -0.00182 -0.00086 0.00130
Cl10 -0.00079 -0.00031 0.00073
Cl11 -0.00091 -0.00049 0.00215
Cl12 -0.00028 0.00054 -0.00009
Cl13 -0.00014 0.00056 -0.00020
Cl14 0.02832 -0.00015 0.00807
Cl15 -0.00056 -0.00004 0.00083
Cl16 0.00073 0.00034 -0.00255
Cl17 -0.00014 -0.00018 -0.00159
Cl18 -0.00270 -0.00155 -0.00091
Cl19 0.00401 0.00291 -0.00732
Cl20 -0.00052 0.00052 0.00079
Cl21 -0.00154 -0.00014 -0.00012
Cl22 0.00053 0.00056 -0.00020
Cl23 0.00032 0.00183 0.00063
Cl24 0.00033 0.00050 0.00144
Cl25 0.00094 -0.00018 -0.00091
Cl26 0.02869 -0.00399 0.00693
Cl27 -0.00013 -0.00001 -0.00075
Cl28 0.00052 0.00089 0.00056
K1 0.00033 -0.00049 0.00012
K2 0.00524 0.00070 -0.00120
Ca1 0.01608 0.00096 -0.00469
Ca2 -0.00062 -0.00092 0.00145
Ca3 -0.00101 -0.00164 -0.00344
Ca4 -0.00146 -0.00088 -0.00228
Ca5 0.00087 0.00073 -0.00016
Ca6 -0.00053 -0.00219 -0.00171
Ca7 0.00031 0.00011 0.00172
Ca8 0.00138 -0.00103 -0.00045
Ca9 0.00106 0.00100 0.00056
Ca10 -0.08847 -0.00258 0.00238
Ag1 -0.00150 0.00177 0.00002
Ag2 0.00134 -0.00487 -0.00038
Ag3 0.00172 -0.00351 -0.00049
Hg1 0.00110 0.00484 0.00428

Ca10 moved by -0.01500 0.00000 0.00000; energy -91324.119401
Na1 -0.00087 -0.00384 -0.00159
Na2 0.00065 -0.00119 0.00260
Cl1 0.00105 0.00003 -0.00025
Cl2 0.00184 -0.00071 -0.00351
Cl3 -0.00025 0.00063 -0.00018
Cl4 -0.00257 -0.00107 -0.00069
Cl5 -0.00013 0.00135 -0.00133
Cl6 -0.00540 -0.00291 0.00804
Cl7 -0.00257 0.00193 0.00004
Cl8 0.00006 0.00031 -0.00163
Cl9 0.00254 -0.00109 0.00032
Cl10 0.00097 -0.00058 0.00179
Cl11 -0.00076 -0.00013 0.00117
Cl12 -0.00057 0.00029 -0.00018
Cl13 -0.00169 -0.00045 0.00024
Cl14 -0.02658 -0.00095 -0.00702
Cl15 -0.00013 -0.00008 0.00077
Cl16 -0.00048 -0.00104 -0.00064
Cl17 -0.00068 -0.00074 0.00014
Cl18 0.00107 0.00146 -0.00080
Cl19 -0.00431 -0.00263 0.00408
Cl20 -0.00054 0.00068 0.00090
Cl21 0.00186 0.00079 -0.00019
Cl22 0.00113 0.00075 0.00030
Cl23 -0.00055 0.00040 0.00112
Cl24 0.00009 0.00012 0.00156
Cl25 -0.00099 0.00041 0.00113
Cl26 -0.03092 0.00212 -0.00902
Cl27 0.00071 0.00034 -0.00095
Cl28 0.00062 0.00080 0.00056
K1 0.00073 -0.00018 0.00028
K2 -0.00461 -0.00012 0.00227
Ca1 -0.01759 -0.00152 0.00277
Ca2 -0.00042 -0.00029 0.00200
Ca3 0.00027 0.00223 0.00014
Ca4 0.00114 0.00071 0.00288
Ca5 0.00010 -0.00056 -0.00023
Ca6 -0.00026 -0.00093 -0.00140
Ca7 -0.00068 0.00027 0.00008
Ca8 -0.00011 -0.00058 -0.00135
Ca9 0.00023 0.00011 -0.00068
Ca10 0.09049 0.00306 -0.00313
Ag1 -0.00006 -0.00154 -0.00064
Ag2 0.00037 0.00489 0.00176
Ag3 -0.00120 0.00457 0.00119
Hg1 -0.00101 -0.00514 -0.00269

Ca10 moved by -0.00252 0.01479 0.00000; energy -91324.119440
Na1 0.00430 -0.00017 0.00246
Na2 0.00103 0.00204 0.00022
Cl1 0.00036 0.00064 0.00049
Cl2 0.00060 0.00002 -0.00399
Cl3 -0.00002 0.00014 -0.00058
Cl4 0.00033 0.03497 0.00734
Cl5 -0.00094 -0.00101 -0.00163
Cl6 0.00029 0.00538 -0.00338
Cl7 0.00096 0.02741 0.00958
Cl8 0.00030 -0.00042 0.00041
Cl9 0.00154 0.00101 0.00000
Cl10 0.00013 -0.00007 0.00213
Cl11 -0.00078 -0.00019 0.00212
Cl12 -0.00047 -0.00281 0.00023
Cl13 -0.00028 0.00086 -0.00124
Cl14 -0.00809 0.00295 -0.00167
Cl15 -0.00025 -0.00033 0.00063
Cl16 0.00091 -0.00148 0.00056
Cl17 -0.00015 0.00046 -0.00036
Cl18 -0.00236 -0.00098 -0.00086
Cl19 0.00233 0.00600 -0.00920
Cl20 -0.00132 -0.00152 0.00013
Cl21 -0.00110 -0.00018 -0.00020
Cl22 0.00068 0.00030 -0.00066
Cl23 0.00113 -0.00169 0.00241
Cl24 0.00049 -0.00074 -0.00072
Cl25 -0.00051 0.00069 -0.00146
Cl26 -0.00652 0.00315 -0.00246
Cl27 0.00013 -0.00017 -0.00055
Cl28 0.00146 -0.00302 0.00058
K1 0.00020 0.00259 0.00165
K2 0.00059 -0.00124 0.00061
Ca1 -0.00142 -0.00324 -0.00074
Ca2 -0.00053 0.00008 0.00384
Ca3 -0.00144 -0.00257 0.00064
Ca4 -0.00096 -0.00203 -0.00267
Ca5 0.00112 0.00374 -0.00060
Ca6 -0.00141 0.00938 0.00050
Ca7 -0.00056 -0.00048 -0.00109
Ca8 0.00039 -0.00005 -0.00160
Ca9 0.00087 0.00168 0.00127
Ca10 0.01329 -0.08518 -0.00042
Ag1 0.00041 0.00287 -0.00486
Ag2 -0.00393 0.00260 0.00022
Ag3 -0.00408 0.00233 -0.00021
Hg1 0.00327 -0.00173 0.00317

Ca10 moved by 0.00252 -0.01479 0.00000; energy -91324.119437
Na1 -0.00346 0.00120 -0.00080
Na2 -0.00051 -0.00191 0.00420
Cl1 0.00119 -0.00019 -0.00057
Cl2 -0.00163 -0.00051 -0.00088
Cl3 -0.00014 0.00117 0.00018
Cl4 0.00014 -0.03749 -0.00818
Cl5 0.00012 0.00207 -0.00076
Cl6 -0.00098 -0.00672 0.00405
Cl7 -0.00123 -0.02521 -0.00956
Cl8 0.00023 -0.00027 -0.00146
Cl9 -0.00079 -0.00292 0.00165
Cl10 0.00006 -0.00084 0.00043
Cl11 -0.00088 -0.00044 0.00120
Cl12 -0.00040 0.00363 -0.00050
Cl13 -0.00155 -0.00076 0.00129
Cl14 0.00719 -0.00377 0.00195
Cl15 -0.00043 0.00022 0.00097
Cl16 -0.00063 0.00079 -0.00372
Cl17 -0.00067 -0.00139 -0.00111
Cl18 0.00071 0.00094 -0.00084
Cl19 -0.00253 -0.00580 0.00590
Cl20 0.00024 0.00271 0.00155
Cl21 0.00145 0.00078 -0.00011
Cl22 0.00098 0.00101 0.00076
Cl23 -0.00138 0.00391 -0.00069
Cl24 -0.00006 0.00136 0.00370
Cl25 0.00044 -0.00044 0.00168
Cl26 0.00692 -0.00526 0.00106
Cl27 0.00045 0.00051 -0.00115
Cl28 -0.00031 0.00473 0.00054
K1 0.00087 -0.00327 -0.00127
K2 0.00002 0.00180 0.00054
Ca1 -0.00005 0.00276 -0.00135
Ca2 -0.00049 -0.00128 -0.00037
Ca3 0.00068 0.00314 -0.00392
Ca4 0.00064 0.00188 0.00327
Ca5 -0.00014 -0.00357 0.00021
Ca6 0.00061 -0.01242 -0.00358
Ca7 0.00017 0.00084 0.00287
Ca8 0.00089 -0.00155 -0.00018
Ca9 0.00042 -0.00058 -0.00140
Ca10 -0.01121 0.08610 -0.00036
Ag1 -0.00199 -0.00265 0.00430
Ag2 0.00571 -0.00253 0.00117
Ag3 0.00454 -0.00132 0.00090
Hg1 -0.00322 0.00152 -0.00155

Ca10 moved by -0.00134 -0.00457 0.01422; energy -91324.119475
Na1 0.00102 0.00215 -0.00019
Na2 -0.00029 -0.00485 0.00308
Cl1 0.00222 -0.00060 -0.00192
Cl2 -0.00029 -0.00123 -0.00160
Cl3 -0.00001 0.00047 -0.00107
Cl4 -0.00012 -0.00536 0.00209
Cl5 -0.00043 0.00026 -0.00105
Cl6 -0.00710 -0.00805 0.02633
Cl7 -0.00022 0.00117 0.00250
Cl8 -0.00011 0.00222 -0.00441
Cl9 0.00165 -0.00297 0.00190
Cl10 0.00079 0.00035 -0.00067
Cl11 -0.00051 0.00027 -0.00110
Cl12 -0.00053 0.00090 0.00065
Cl13 -0.00111 -0.00190 -0.00036
Cl14 0.00594 -0.00129 0.00450
Cl15 0.00002 0.00010 -0.00010
Cl16 -0.00109 0.00109 -0.00186
Cl17 -0.00143 -0.00068 -0.00226
Cl18 0.00012 0.00106 0.00073
Cl19 -0.00892 -0.01147 0.02899
Cl20 -0.00068 0.00073 0.00102
Cl21 0.00098 0.00167 0.00104
Cl22 0.00094 0.00023 -0.00042
Cl23 -0.00073 0.00210 0.00050
Cl24 0.00012 -0.00044 0.00100
Cl25 -0.00110 -0.00120 -0.00195
Cl26 0.00591 -0.00334 0.00549
Cl27 0.00109 0.00150 -0.00208
Cl28 0.00081 0.00134 0.00113
K1 0.00049 -0.00075 -0.00030
K2 -0.00359 0.00049 0.00044
Ca1 -0.00856 -0.00012 -0.00426
Ca2 -0.00128 0.00092 0.00296
Ca3 -0.00164 0.00546 0.00439
Ca4 0.00229 0.00178 0.01185
Ca5 0.00046 -0.00160 -0.00149
Ca6 -0.00040 -0.00213 -0.00189
Ca7 -0.00003 -0.00065 0.00400
Ca8 0.00013 -0.00135 0.00150
Ca9 0.00112 0.00050 0.00217
Ca10 0.01259 0.02725 -0.07562
Ag1 -0.00097 -0.00535 -0.00084
Ag2 0.00168 -0.00072 -0.00095
Ag3 0.00041 0.00021 -0.00198
Hg1 0.00036 0.00180 0.00017

Ca10 moved by 0.00134 0.00457 -0.01422; energy -91324.119480
Na1 -0.00022 -0.00110 0.00181
Na2 0.00081 0.00504 0.00136
Cl1 -0.00069 0.00105 0.00187
Cl2 -0.00073 0.00076 -0.00330
Cl3 -0.00015 0.00082 0.00067
Cl4 0.00072 0.00581 -0.00238
Cl5 -0.00040 0.00080 -0.00135
Cl6 0.00547 0.00613 -0.02360
Cl7 0.00001 -0.00141 -0.00355
Cl8 0.00066 -0.00292 0.00336
Cl9 -0.00090 0.00102 -0.00023
Cl10 -0.00060 -0.00125 0.00322
Cl11 -0.00114 -0.00088 0.00443
Cl12 -0.00032 -0.00008 -0.00092
Cl13 -0.00071 0.00205 0.00040
Cl14 -0.00687 0.00043 -0.00432
Cl15 -0.00069 -0.00022 0.00170
Cl16 0.00138 -0.00180 -0.00135
Cl17 0.00063 -0.00023 0.00080
Cl18 -0.00177 -0.00112 -0.00245
Cl19 0.00948 0.01269 -0.03502
Cl20 -0.00038 0.00047 0.00067
Cl21 -0.00063 -0.00104 -0.00134
Cl22 0.00073 0.00108 0.00051
Cl23 0.00049 0.00012 0.00127
Cl24 0.00029 0.00106 0.00201
Cl25 0.00102 0.00142 0.00217
Cl26 -0.00545 0.00128 -0.00679
Cl27 -0.00052 -0.00118 0.00038
Cl28 0.00033 0.00036 -0.00001
K1 0.00058 0.00009 0.00071
K2 0.00426 0.00006 0.00071
Ca1 0.00697 -0.00038 0.00214
Ca2 0.00026 -0.00214 0.00051
Ca3 0.00086 -0.00480 -0.00765
Ca4 -0.00263 -0.00197 -0.01137
Ca5 0.00051 0.00177 0.00110
Ca6 -0.00039 -0.00099 -0.00124
Ca7 -0.00036 0.00104 -0.00221
Ca8 0.00114 -0.00027 -0.00332
Ca9 0.00018 0.00063 -0.00228
Ca10 -0.01050 -0.02731 0.07620
Ag1 -0.00059 0.00553 0.00020
Ag2 0.00004 0.00079 0.00233
Ag3 0.00009 0.00080 0.00269
Hg1 -0.00029 -0.00205 0.00149

Ag1 moved by 0.01500 0.00000 0.00000; energy -91324.119864
Na1 0.00046 0.00054 0.00088
Na2 0.00023 -0.00005 0.00207
Cl1 0.00116 0.00039 -0.00097
Cl2 -0.00061 -0.00005 -0.00331
Cl3 -0.00012 0.00071 -0.00018
Cl4 0.00238 0.00255 -0.00881
Cl5 -0.00035 0.00051 -0.00155
Cl6 -0.00017 -0.00262 0.00020
Cl7 -0.00003 0.00046 -0.00037
Cl8 0.00038 0.00003 -0.00040
Cl9 0.00043 -0.00073 0.00085
Cl10 -0.00106 -0.00050 0.00159
Cl11 0.00637 0.00786 -0.01226
Cl12 -0.00125 0.00078 0.00054
Cl13 -0.00059 -0.00038 0.00052
Cl14 -0.00120 -0.00078 0.00021
Cl15 -0.00032 -0.00002 0.00080
Cl16 0.00019 -0.00025 -0.00150
Cl17 -0.00095 -0.00029 -0.00034
Cl18 -0.00089 -0.00023 -0.00085
Cl19 -0.00001 0.00013 -0.00121
Cl20 -0.00234 0.00098 0.00109
Cl21 0.00188 0.00007 0.00137
Cl22 0.00054 0.00068 0.00003
Cl23 0.00911 0.00035 0.00494
Cl24 0.00046 0.00099 0.00095
Cl25 0.00003 0.00014 0.00007
Cl26 0.00038 -0.00073 -0.00099
Cl27 0.00021 0.00014 -0.00083
Cl28 0.00173 0.00077 0.00108
K1 0.00038 -0.00054 -0.00017
K2 0.00047 0.00030 0.00057
Ca1 0.00085 -0.00350 -0.00141
Ca2 -0.00061 -0.00085 0.00216
Ca3 -0.00039 -0.00029 -0.00173
Ca4 -0.00201 -0.00096 -0.00191
Ca5 0.00136 0.00305 0.00103
Ca6 -0.00046 -0.00645 -0.00292
Ca7 -0.00003 -0.00010 0.00077
Ca8 0.00718 -0.00077 0.00093
Ca9 0.00077 0.00064 0.00004
Ca10 0.00027 0.00126 -0.00014
Ag1 -0.02903 -0.00460 0.02034
Ag2 0.00542 0.00108 -0.00238
Ag3 0.00020 0.00043 0.00031
Hg1 -0.00042 -0.00018 0.00095

Ag1 moved by -0.01500 0.00000 0.00000; energy -91324.119890
Na1 0.00036 0.00052 0.00077
Na2 0.00027 0.00018 0.00238
Cl1 0.00039 0.00006 0.00089
Cl2 -0.00040 -0.00043 -0.00156
Cl3 -0.00004 0.00059 -0.00022
Cl4 -0.00192 -0.00219 0.00836
Cl5 -0.00047 0.00055 -0.00084
Cl6 -0.00054 0.00115 0.00053
Cl7 -0.00018 -0.00051 -0.00057
Cl8 0.00016 -0.00072 -0.00065
Cl9 0.00030 -0.00121 0.00080
Cl10 0.00124 -0.00041 0.00093
Cl11 -0.00817 -0.00874 0.01619
Cl12 0.00039 0.00006 -0.00079
Cl13 -0.00123 0.00049 -0.00048
Cl14 0.00034 -0.00011 0.00007
Cl15 -0.00036 -0.00009 0.00081
Cl16 0.00008 -0.00044 -0.00170
Cl17 0.00013 -0.00062 -0.00112
Cl18 -0.00076 0.00018 -0.00086
Cl19 -0.00022 0.00016 -0.00204
Cl20 0.00126 0.00024 0.00059
Cl21 -0.00188 0.00059 -0.00185
Cl22 0.00113 0.00063 0.00006
Cl23 -0.00830 0.00165 -0.00289
Cl24 -0.00003 -0.00036 0.00204
Cl25 -0.00009 0.00010 0.00015
Cl26 -0.00007 -0.00131 -0.00040
Cl27 0.00037 0.00019 -0.00087
Cl28 -0.00059 0.00095 0.00004
K1 0.00068 -0.00012 0.00058
K2 0.00016 0.00027 0.00055
Ca1 -0.00231 0.00306 -0.00063
Ca2 -0.00042 -0.00036 0.00130
Ca3 -0.00037 0.00088 -0.00156
Ca4 0.00166 0.00077 0.00243
Ca5 -0.00035 -0.00295 -0.00145
Ca6 -0.00037 0.00333 -0.00020
Ca7 -0.00034 0.00048 0.00105
Ca8 -0.00585 -0.00086 -0.00267
Ca9 0.00053 0.00047 -0.00016
Ca10 0.00171 -0.00092 -0.00030
Ag1 0.02698 0.00528 -0.02143
Ag2 -0.00369 -0.00101 0.00370
Ag3 0.00029 0.00061 0.00038
Hg1 0.00051 -0.00008 0.00066

Ag1 moved by -0.00252 0.01479 0.00000; energy -91324.119913
Na1 0.00049 0.00138 0.00058
Na2 0.00027 0.00036 0.00262
Cl1 0.00072 0.00041 0.00050
Cl2 -0.00066 -0.00017 -0.00183
Cl3 -0.00008 0.00033 -0.00047
Cl4 0.00203 0.00282 -0.00691
Cl5 -0.00052 0.00097 -0.00199
Cl6 0.00039 0.00867 0.00362
Cl7 0.00014 -0.00238 -0.00034
Cl8 0.00059 0.00012 -0.00174
Cl9 0.00136 -0.00292 0.00141
Cl10 0.00085 0.00060 0.00050
Cl11 0.00491 0.00359 -0.00737
Cl12 0.00002 0.00054 -0.00074
Cl13 -0.00103 -0.00008 0.00051
Cl14 -0.00086 -0.00056 0.00049
Cl15 -0.00012 -0.00024 0.00051
Cl16 0.00037 -0.00078 -0.00269
Cl17 -0.00063 -0.00007 -0.00010
Cl18 -0.00141 -0.00088 -0.00118
Cl19 -0.00025 -0.00004 -0.00080
Cl20 -0.00069 0.00017 0.00090
Cl21 -0.00012 0.00215 -0.00010
Cl22 0.00081 0.00030 0.00040
Cl23 -0.00386 0.00204 -0.00018
Cl24 0.00036 -0.00118 0.00243
Cl25 -0.00076 -0.00071 -0.00052
Cl26 0.00089 -0.00162 0.00062
Cl27 0.00025 0.00017 -0.00106
Cl28 0.00042 0.00391 0.00207
K1 0.00029 -0.00103 0.00105
K2 0.00031 0.00049 0.00030
Ca1 -0.00576 0.00035 -0.00199
Ca2 -0.00059 -0.00046 0.00094
Ca3 -0.00085 0.00452 0.00146
Ca4 -0.00074 -0.00150 -0.00117
Ca5 0.00379 -0.00090 0.00127
Ca6 -0.00417 0.00177 -0.00181
Ca7 -0.00048 0.00010 0.00177
Ca8 0.00098 -0.00157 -0.00197
Ca9 0.00077 0.00111 0.00070
Ca10 0.00277 0.00302 -0.00479
Ag1 -0.00091 -0.02406 0.01280
Ag2 0.00085 -0.00129 0.00171
Ag3 0.00009 0.00319 0.00062
Hg1 -0.00024 -0.00062 0.00001

Ag1 moved by 0.00252 -0.01479 0.00000; energy -91324.119909
Na1 0.00033 -0.00031 0.00107
Na2 0.00024 -0.00023 0.00183
Cl1 0.00082 0.00004 -0.00056
Cl2 -0.00035 -0.00030 -0.00305
Cl3 -0.00008 0.00096 0.00007
Cl4 -0.00137 -0.00260 0.00646
Cl5 -0.00029 0.00009 -0.00040
Cl6 -0.00118 -0.00914 -0.00262
Cl7 -0.00037 0.00232 -0.00060
Cl8 -0.00005 -0.00080 0.00067
Cl9 -0.00061 0.00098 0.00024
Cl10 -0.00066 -0.00148 0.00204
Cl11 -0.00670 -0.00411 0.01084
Cl12 -0.00088 0.00027 0.00048
Cl13 -0.00080 0.00019 -0.00047
Cl14 -0.00001 -0.00030 -0.00020
Cl15 -0.00055 0.00012 0.00109
Cl16 -0.00011 0.00009 -0.00049
Cl17 -0.00020 -0.00084 -0.00135
Cl18 -0.00022 0.00083 -0.00052
Cl19 0.00002 0.00034 -0.00244
Cl20 -0.00037 0.00101 0.00078
Cl21 0.00046 -0.00153 -0.00021
Cl22 0.00085 0.00100 -0.00031
Cl23 0.00368 0.00021 0.00193
Cl24 0.00005 0.00179 0.00055
Cl25 0.00068 0.00094 0.00074
Cl26 -0.00057 -0.00041 -0.00201
Cl27 0.00033 0.00016 -0.00064
Cl28 0.00072 -0.00253 -0.00116
K1 0.00077 0.00038 -0.00066
K2 0.00031 0.00007 0.00082
Ca1 0.00422 -0.00088 -0.00008
Ca2 -0.00044 -0.00073 0.00254
Ca3 0.00009 -0.00388 -0.00470
Ca4 0.00039 0.00129 0.00168
Ca5 -0.00286 0.00109 -0.00167
Ca6 0.00345 -0.00483 -0.00128
Ca7 0.00009 0.00026 0.00003
Ca8 0.00033 -0.00005 0.00016
Ca9 0.00053 0.00002 -0.00081
Ca10 -0.00075 -0.00269 0.00429
Ag1 -0.00057 0.02365 -0.01336
Ag2 0.00087 0.00134 -0.00032
Ag3 0.00040 -0.00219 0.00006
Hg1 0.00031 0.00036 0.00161

Ag1 moved by -0.00134 -0.00457 0.01422; energy -91324.119610
Na1 0.00043 0.00002 0.00041
Na2 0.00026 0.00014 0.00266
Cl1 0.00029 0.00064 -0.00101
Cl2 -0.00002 -0.00006 -0.00383
Cl3 -0.00005 0.00064 -0.00060
Cl4 -0.00577 -0.00618 0.02583
Cl5 -0.00072 0.00013 -0.00186
Cl6 0.00006 -0.00326 -0.00031
Cl7 -0.00008 0.00075 0.00004
Cl8 0.00043 -0.00151 -0.00094
Cl9 0.00045 -0.00082 0.00134
Cl10 0.00037 -0.00169 0.00172
Cl11 -0.01748 -0.01616 0.03148
Cl12 -0.00018 -0.00014 0.00024
Cl13 -0.00069 0.00122 -0.00191
Cl14 0.00043 0.00027 0.00067
Cl15 -0.00025 -0.00022 0.00061
Cl16 0.00012 -0.00054 -0.00223
Cl17 0.00034 -0.00076 -0.00257
Cl18 -0.00090 -0.00002 -0.00080
Cl19 -0.00007 0.00054 -0.00331
Cl20 -0.00014 0.00139 0.00201
Cl21 0.00059 0.00014 0.00082
Cl22 0.00108 0.00150 -0.00096
Cl23 0.00006 0.00154 0.00135
Cl24 -0.00003 0.00113 0.00143
Cl25 -0.00003 0.00021 0.00026
Cl26 -0.00049 -0.00026 -0.00077
Cl27 0.00040 -0.00006 -0.00112
Cl28 0.00104 0.00180 0.00147
K1 0.00032 0.00090 0.00158
K2 0.00027 0.00005 0.00129
Ca1 -0.00040 -0.00062 -0.00318
Ca2 -0.00049 -0.00120 0.00344
Ca3 -0.00041 -0.00009 -0.00230
Ca4 0.00143 0.00094 0.00679
Ca5 0.00113 0.00138 -0.00141
Ca6 -0.00081 -0.00243 -0.00378
Ca7 -0.00048 0.00104 0.00180
Ca8 -0.00416 -0.00069 -0.00049
Ca9 0.00072 0.00040 0.00070
Ca10 0.00087 -0.00519 -0.00071
Ag1 0.02351 0.02432 -0.05677
Ag2 -0.00244 0.00082 -0.00037
Ag3 0.00023 0.00051 0.00029
Hg1 0.00125 -0.00056 0.00308

Ag1 moved by 0.00134 0.00457 -0.01422; energy -91324.119619
Na1 0.00039 0.00104 0.00123
Na2 0.00024 -0.00001 0.00179
Cl1 0.00124 -0.00019 0.00095
Cl2 -0.00101 -0.00041 -0.00105
Cl3 -0.00011 0.00067 0.00021
Cl4 0.00702 0.00710 -0.02820
Cl5 -0.00010 0.00094 -0.00053
Cl6 -0.00079 0.00187 0.00112
Cl7 -0.00013 -0.00081 -0.00099
Cl8 0.00012 0.00080 -0.00011
Cl9 0.00028 -0.00112 0.00030
Cl10 -0.00018 0.00078 0.00082
Cl11 0.01442 0.01456 -0.02610
Cl12 -0.00069 0.00096 -0.00051
Cl13 -0.00114 -0.00110 0.00196
Cl14 -0.00130 -0.00115 -0.00040
Cl15 -0.00043 0.00011 0.00099
Cl16 0.00014 -0.00015 -0.00098
Cl17 -0.00115 -0.00016 0.00111
Cl18 -0.00075 -0.00003 -0.00091
Cl19 -0.00016 -0.00026 0.00006
Cl20 -0.00092 -0.00020 -0.00031
Cl21 -0.00031 0.00049 -0.00113
Cl22 0.00058 -0.00019 0.00106
Cl23 -0.00034 0.00070 0.00036
Cl24 0.00045 -0.00051 0.00158
Cl25 -0.00004 0.00003 -0.00003
Cl26 0.00081 -0.00178 -0.00063
Cl27 0.00018 0.00039 -0.00058
Cl28 0.00011 -0.00013 -0.00035
K1 0.00075 -0.00158 -0.00119
K2 0.00036 0.00052 -0.00016
Ca1 -0.00107 0.00010 0.00114
Ca2 -0.00054 -0.00001 0.00003
Ca3 -0.00035 0.00068 -0.00099
Ca4 -0.00176 -0.00112 -0.00621
Ca5 -0.00014 -0.00121 0.00103
Ca6 0.00001 -0.00064 0.00067
Ca7 0.00009 -0.00066 0.00001
Ca8 0.00541 -0.00092 -0.00132
Ca9 0.00058 0.00071 -0.00082
Ca10 0.00113 0.00559 0.00029
Ag1 -0.02422 -0.02376 0.05616
Ag2 0.00424 -0.00078 0.00177
Ag3 0.00026 0.00053 0.00041
Hg1 -0.00119 0.00031 -0.00147

Ag2 moved by 0.01500 0.00000 0.00000; energy -91324.119824
Na1 0.00041 0.00039 0.00077
Na2 0.00020 -0.00012 0.00221
Cl1 0.00084 0.00000 0.00053
Cl2 0.00017 0.00258 -0.01103
Cl3 0.00008 0.00082 -0.00009
Cl4 0.01620 -0.00125 0.00565
Cl5 -0.00107 0.00069 -0.00061
Cl6 -0.00149 -0.00017 0.00108
Cl7 -0.00004 0.00034 -0.00035
Cl8 0.00019 -0.00033 -0.00050
Cl9 0.00025 -0.00127 0.00081
Cl10 0.00027 -0.00064 0.00050
Cl11 -0.00115 -0.00001 0.00054
Cl12 0.00009 -0.00050 -0.00044
Cl13 -0.00085 0.00025 -0.00041
Cl14 0.00044 -0.00055 0.00049
Cl15 -0.00045 -0.00010 0.00079
Cl16 0.00010 -0.00044 -0.00168
Cl17 -0.00049 -0.00050 -0.00074
Cl18 -0.00086 0.00035 -0.00081
Cl19 0.00006 0.00056 -0.00218
Cl20 0.00007 0.00109 0.00043
Cl21 0.01231 -0.00082 0.00393
Cl22 0.00072 0.00066 0.00023
Cl23 0.00134 0.00253 -0.00452
Cl24 0.00025 0.00022 0.00181
Cl25 0.00008 0.00019 0.00021
Cl26 -0.00101 -0.00131 -0.00062
Cl27 0.00033 0.00020 -0.00086
Cl28 -0.00055 0.00013 0.00055
K1 0.00081 0.00109 0.00159
K2 0.00020 0.00077 0.00054
Ca1 0.00020 0.00419 0.00059
Ca2 -0.00138 -0.00091 0.00040
Ca3 -0.00038 0.00011 -0.00191
Ca4 0.00005 -0.00006 0.00063
Ca5 0.00186 -0.00427 -0.00110
Ca6 -0.00114 -0.00011 -0.00140
Ca7 0.00001 0.00032 0.00114
Ca8 -0.00080 -0.00109 -0.00029
Ca9 0.00066 0.00037 -0.00031
Ca10 0.00150 -0.00459 -0.00085
Ag1 0.00378 0.00086 -0.00311
Ag2 -0.03579 -0.00050 0.00685
Ag3 0.00034 0.00071 0.00042
Hg1 0.00363 0.00012 0.00120

Ag2 moved by -0.01500 0.00000 0.00000; energy -91324.119795
Na1 0.00040 0.00066 0.00087
Na2 0.00031 0.00027 0.00225
Cl1 0.00070 0.00045 -0.00059
Cl2 -0.00126 -0.00300 0.00594
Cl3 -0.00024 0.00047 -0.00031
Cl4 -0.01717 0.00178 -0.00635
Cl5 0.00025 0.00038 -0.00177
Cl6 0.00078 -0.00125 -0.00033
Cl7 -0.00018 -0.00041 -0.00060
Cl8 0.00035 -0.00037 -0.00056
Cl9 0.00049 -0.00067 0.00084
Cl10 -0.00007 -0.00026 0.00203
Cl11 -0.00051 -0.00060 0.00277
Cl12 -0.00095 0.00136 0.00019
Cl13 -0.00099 -0.00013 0.00046
Cl14 -0.00131 -0.00034 -0.00021
Cl15 -0.00023 -0.00002 0.00082
Cl16 0.00016 -0.00025 -0.00151
Cl17 -0.00032 -0.00042 -0.00072
Cl18 -0.00077 -0.00040 -0.00089
Cl19 -0.00029 -0.00028 -0.00106
Cl20 -0.00112 0.00011 0.00125
Cl21 -0.01094 0.00134 -0.00385
Cl22 0.00096 0.00065 -0.00013
Cl23 -0.00149 -0.00039 0.00640
Cl24 0.00017 0.00039 0.00119
Cl25 -0.00015 0.00005 0.00002
Cl26 0.00133 -0.00074 -0.00077
Cl27 0.00024 0.00014 -0.00084
Cl28 0.00169 0.00160 0.00056
K1 0.00026 -0.00178 -0.00121
K2 0.00042 -0.00021 0.00059
Ca1 -0.00172 -0.00463 -0.00263
Ca2 0.00037 -0.00029 0.00308
Ca3 -0.00038 0.00051 -0.00136
Ca4 -0.00038 -0.00012 -0.00007
Ca5 -0.00091 0.00437 0.00069
Ca6 0.00037 -0.00293 -0.00171
Ca7 -0.00040 0.00006 0.00067
Ca8 0.00203 -0.00053 -0.00150
Ca9 0.00063 0.00074 0.00019
Ca10 0.00053 0.00502 0.00041
Ag1 -0.00534 -0.00067 0.00258
Ag2 0.03811 0.00038 -0.00543
Ag3 0.00015 0.00032 0.00027
Hg1 -0.00359 -0.00037 0.00039

Ag2 moved by -0.00252 0.01479 0.00000; energy -91324.119936
Na1 0.00026 0.00311 0.00164
Na2 0.00005 0.00189 0.00355
Cl1 0.00057 0.00021 0.00074
Cl2 0.00214 0.00122 -0.00799
Cl3 0.00006 0.00088 -0.00096
Cl4 -0.00543 0.00172 -0.00169
Cl5 0.00020 0.00119 -0.00212
Cl6 0.00005 -0.00065 -0.00030
Cl7 0.00022 -0.00238 -0.00061
Cl8 0.00031 -0.00046 -0.00063
Cl9 -0.00031 -0.00167 0.00046
Cl10 0.00007 0.00030 0.00061
Cl11 -0.00090 -0.00021 0.00231
Cl12 0.00015 0.00514 0.00271
Cl13 -0.00093 0.00025 0.00035
Cl14 -0.00031 0.00488 0.00127
Cl15 -0.00034 -0.00016 0.00056
Cl16 -0.00041 -0.00106 -0.00197
Cl17 -0.00042 -0.00045 -0.00046
Cl18 -0.00025 -0.00225 -0.00063
Cl19 0.00019 -0.00062 -0.00036
Cl20 0.00010 -0.00024 0.00192
Cl21 -0.00359 0.00237 -0.00073
Cl22 0.00075 0.00064 0.00050
Cl23 0.00169 0.00324 -0.00541
Cl24 0.00001 -0.00019 0.00217
Cl25 0.00022 -0.00031 -0.00062
Cl26 -0.00019 -0.00127 -0.00041
Cl27 0.00037 -0.00007 -0.00093
Cl28 -0.00015 0.00071 0.00061
K1 0.00207 -0.00104 0.00126
K2 0.00085 0.00122 -0.00085
Ca1 0.00380 -0.00194 0.00104
Ca2 -0.00076 -0.00115 0.00059
Ca3 -0.00036 0.00099 -0.00091
Ca4 -0.00015 -0.00029 -0.00072
Ca5 -0.00426 0.00155 -0.00048
Ca6 0.00173 0.00214 -0.00528
Ca7 -0.00013 0.00054 0.00139
Ca8 -0.00024 -0.00134 -0.00264
Ca9 0.00057 0.00078 0.00068
Ca10 -0.00392 0.00272 -0.00080
Ag1 -0.00050 -0.00117 0.00074
Ag2 0.00665 -0.01916 0.01206
Ag3 0.00034 0.00139 0.00007
Hg1 0.00011 -0.00103 0.00029

Ag2 moved by 0.00252 -0.01479 0.00000; energy -91324.119939
Na1 0.00055 -0.00203 0.00002
Na2 0.00046 -0.00176 0.00088
Cl1 0.00096 0.00025 -0.00080
Cl2 -0.00311 -0.00178 0.00306
Cl3 -0.00022 0.00041 0.00057
Cl4 0.00592 -0.00149 0.00140
Cl5 -0.00102 -0.00013 -0.00028
Cl6 -0.00077 -0.00073 0.00106
Cl7 -0.00042 0.00231 -0.00034
Cl8 0.00024 -0.00023 -0.00042
Cl9 0.00103 -0.00027 0.00119
Cl10 0.00012 -0.00119 0.00193
Cl11 -0.00076 -0.00041 0.00103
Cl12 -0.00101 -0.00485 -0.00320
Cl13 -0.00090 -0.00013 -0.00031
Cl14 -0.00052 -0.00520 -0.00084
Cl15 -0.00035 0.00005 0.00104
Cl16 0.00069 0.00037 -0.00122
Cl17 -0.00040 -0.00047 -0.00100
Cl18 -0.00140 0.00219 -0.00107
Cl19 -0.00041 0.00091 -0.00287
Cl20 -0.00117 0.00142 -0.00025
Cl21 0.00396 -0.00169 0.00042
Cl22 0.00093 0.00066 -0.00041
Cl23 -0.00198 -0.00101 0.00729
Cl24 0.00041 0.00080 0.00082
Cl25 -0.00029 0.00054 0.00084
Cl26 0.00050 -0.00076 -0.00100
Cl27 0.00021 0.00040 -0.00077
Cl28 0.00130 0.00097 0.00050
K1 -0.00102 0.00039 -0.00087
K2 -0.00022 -0.00067 0.00195
Ca1 -0.00523 0.00138 -0.00308
Ca2 -0.00026 -0.00003 0.00291
Ca3 -0.00040 -0.00038 -0.00237
Ca4 -0.00018 0.00009 0.00126
Ca5 0.00530 -0.00135 0.00012
Ca6 -0.00255 -0.00518 0.00224
Ca7 -0.00026 -0.00017 0.00040
Ca8 0.00148 -0.00026 0.00082
Ca9 0.00073 0.00034 -0.00080
Ca10 0.00586 -0.00238 0.00034
Ag1 -0.00103 0.00137 -0.00135
Ag2 -0.00487 0.01925 -0.01073
Ag3 0.00015 -0.00035 0.00062
Hg1 -0.00008 0.00076 0.00132

Ag2 moved by -0.00134 -0.00457 0.01422; energy -91324.119711
Na1 0.00044 -0.00004 0.00062
Na2 0.00027 -0.00007 0.00206
Cl1 0.00111 0.00106 -0.00252
Cl2 -0.00802 -0.00728 0.02135
Cl3 -0.00010 -0.00013 -0.00089
Cl4 0.00325 -0.00009 0.00071
Cl5 -0.00020 -0.00051 -0.00081
Cl6 -0.00022 -0.00125 0.00072
Cl7 -0.00010 0.00084 0.00000
Cl8 0.00022 -0.00042 -0.00086
Cl9 0.00043 -0.00103 0.00106
Cl10 -0.00058 -0.00141 0.00028
Cl11 -0.00040 -0.00019 0.00050
Cl12 -0.00049 0.00007 0.00047
Cl13 -0.00131 0.00055 -0.00099
Cl14 -0.00017 -0.00214 0.00015
Cl15 -0.00024 -0.00030 0.00052
Cl16 0.00012 -0.00032 -0.00156
Cl17 -0.00037 -0.00013 -0.00167
Cl18 -0.00081 0.00040 -0.00042
Cl19 -0.00040 0.00072 -0.00192
Cl20 -0.00148 0.00198 0.00105
Cl21 0.00320 0.00014 0.00079
Cl22 0.00128 0.00101 -0.00140
Cl23 -0.00594 -0.00431 0.02395
Cl24 0.00032 0.00105 0.00005
Cl25 -0.00008 0.00003 -0.00023
Cl26 0.00047 -0.00054 0.00033
Cl27 0.00042 0.00007 -0.00110
Cl28 0.00140 0.00147 0.00143
K1 0.00126 0.00088 0.00015
K2 0.00008 -0.00159 0.00086
Ca1 -0.00053 0.00167 -0.00256
Ca2 0.00085 -0.00002 0.00752
Ca3 -0.00032 0.00039 -0.00091
Ca4 -0.00027 -0.00057 0.00214
Ca5 0.00075 -0.00048 -0.00265
Ca6 -0.00110 -0.00728 -0.00325
Ca7 -0.00014 0.00032 0.00187
Ca8 0.00360 -0.00184 0.00353
Ca9 0.00042 0.00113 0.00085
Ca10 0.00143 -0.00057 -0.00189
Ag1 -0.00442 0.00088 -0.00142
Ag2 0.01000 0.01804 -0.04674
Ag3 0.00021 0.00008 -0.00003
Hg1 -0.00385 -0.00032 0.00092

Ag2 moved by 0.00134 0.00457 -0.01422; energy -91324.119692
Na1 0.00038 0.00109 0.00101
Na2 0.00024 0.00022 0.00240
Cl1 0.00043 -0.00061 0.00245
Cl2 0.00781 0.00735 -0.02828
Cl3 -0.00006 0.00144 0.00049
Cl4 -0.00267 0.00036 -0.00092
Cl5 -0.00063 0.00158 -0.00159
Cl6 -0.00050 -0.00015 0.00005
Cl7 -0.00011 -0.00090 -0.00095
Cl8 0.00033 -0.00028 -0.00019
Cl9 0.00031 -0.00090 0.00060
Cl10 0.00076 0.00050 0.00227
Cl11 -0.00125 -0.00043 0.00283
Cl12 -0.00037 0.00074 -0.00073
Cl13 -0.00050 -0.00043 0.00104
Cl14 -0.00069 0.00124 0.00015
Cl15 -0.00044 0.00018 0.00108
Cl16 0.00015 -0.00038 -0.00164
Cl17 -0.00045 -0.00078 0.00021
Cl18 -0.00082 -0.00046 -0.00129
Cl19 0.00018 -0.00044 -0.00134
Cl20 0.00040 -0.00078 0.00065
Cl21 -0.00277 0.00050 -0.00112
Cl22 0.00038 0.00030 0.00149
Cl23 0.00520 0.00590 -0.02047
Cl24 0.00010 -0.00043 0.00295
Cl25 0.00001 0.00021 0.00046
Cl26 -0.00016 -0.00150 -0.00174
Cl27 0.00016 0.00027 -0.00060
Cl28 -0.00024 0.00023 -0.00030
K1 -0.00019 -0.00156 0.00026
K2 0.00055 0.00217 0.00027
Ca1 -0.00096 -0.00220 0.00049
Ca2 -0.00188 -0.00120 -0.00408
Ca3 -0.00044 0.00021 -0.00237
Ca4 -0.00007 0.00040 -0.00159
Ca5 0.00020 0.00066 0.00226
Ca6 0.00031 0.00417 0.00010
Ca7 -0.00024 0.00006 -0.00006
Ca8 -0.00230 0.00022 -0.00531
Ca9 0.00088 -0.00002 -0.00097
Ca10 0.00058 0.00092 0.00145
Ag1 0.00280 -0.00066 0.00079
Ag2 -0.00862 -0.01788 0.04844
Ag3 0.00028 0.00095 0.00072
Hg1 0.00393 0.00006 0.00069

Ag3 moved by 0.01500 0.00000 0.00000; energy -91324.119882
Na1 0.00414 0.00137 -0.00130
Na2 0.00298 0.00010 0.00299
Cl1 0.00066 0.00018 -0.00008
Cl2 -0.00067 -0.00038 -0.00255
Cl3 -0.00029 0.00059 -0.00026
Cl4 0.00024 0.00051 -0.00009
Cl5 -0.00011 0.00127 -0.00194
Cl6 0.00019 -0.00016 0.00004
Cl7 0.00483 -0.00065 0.00186
Cl8 0.00006 -0.00025 -0.00021
Cl9 0.00251 -0.00013 -0.00283
Cl10 0.00017 -0.00047 0.00159
Cl11 -0.00072 -0.00023 0.00172
Cl12 -0.00220 0.00044 0.00012
Cl13 -0.00082 0.00005 -0.00004
Cl14 -0.00160 -0.00113 0.00029
Cl15 -0.00016 -0.00034 0.00138
Cl16 0.00392 0.00269 -0.00997
Cl17 -0.00021 -0.00014 -0.00065
Cl18 0.01287 0.00011 0.00316
Cl19 -0.00115 0.00020 -0.00114
Cl20 -0.00175 0.00093 0.00164
Cl21 0.00025 0.00080 0.00004
Cl22 0.00075 0.00066 0.00005
Cl23 -0.00026 0.00084 0.00087
Cl24 0.00036 0.00008 0.00075
Cl25 -0.00058 0.00022 -0.00067
Cl26 0.00081 -0.00225 -0.00102
Cl27 0.00091 0.00044 -0.00186
Cl28 0.00172 0.00048 0.00097
K1 0.00042 0.00044 0.00023
K2 0.00035 0.00206 0.00200
Ca1 -0.00152 0.00081 -0.00083
Ca2 -0.00031 -0.00042 0.00205
Ca3 -0.00179 0.00006 -0.00099
Ca4 -0.00008 -0.00039 0.00012
Ca5 0.00081 -0.00584 -0.00145
Ca6 0.00063 0.00299 -0.00006
Ca7 -0.00175 -0.00039 -0.00098
Ca8 0.00059 -0.00103 -0.00116
Ca9 0.00081 0.00042 0.00058
Ca10 0.00245 -0.00398 -0.00125
Ag1 -0.00083 -0.00007 -0.00037
Ag2 0.00097 0.00013 0.00070
Ag3 -0.02743 -0.00007 0.00784
Hg1 -0.00014 -0.00057 0.00080

Ag3 moved by -0.01500 0.00000 0.00000; energy -91324.119871
Na1 -0.00330 -0.00032 0.00299
Na2 -0.00250 0.00004 0.00143
Cl1 0.00088 0.00028 0.00002
Cl2 -0.00033 -0.00010 -0.00232
Cl3 0.00013 0.00071 -0.00014
Cl4 0.00035 -0.00022 -0.00020
Cl5 -0.00071 -0.00020 -0.00046
Cl6 -0.00089 -0.00123 0.00071
Cl7 -0.00453 0.00052 -0.00258
Cl8 0.00049 -0.00045 -0.00085
Cl9 -0.00169 -0.00187 0.00456
Cl10 0.00001 -0.00044 0.00095
Cl11 -0.00094 -0.00039 0.00161
Cl12 0.00135 0.00036 -0.00038
Cl13 -0.00101 0.00007 0.00009
Cl14 0.00072 0.00027 -0.00002
Cl15 -0.00053 0.00023 0.00023
Cl16 -0.00368 -0.00331 0.00649
Cl17 -0.00061 -0.00079 -0.00081
Cl18 -0.01588 0.00002 -0.00525
Cl19 0.00093 0.00010 -0.00209
Cl20 0.00068 0.00025 0.00004
Cl21 0.00009 -0.00018 -0.00036
Cl22 0.00091 0.00065 0.00005
Cl23 0.00003 0.00137 0.00087
Cl24 0.00007 0.00054 0.00224
Cl25 0.00050 0.00003 0.00088
Cl26 -0.00049 0.00025 -0.00035
Cl27 -0.00034 -0.00011 0.00018
Cl28 -0.00056 0.00121 0.00015
K1 0.00064 -0.00112 0.00017
K2 0.00029 -0.00150 -0.00088
Ca1 0.00006 -0.00128 -0.00122
Ca2 -0.00071 -0.00080 0.00141
Ca3 0.00099 0.00054 -0.00227
Ca4 -0.00025 0.00022 0.00043
Ca5 0.00020 0.00605 0.00108
Ca6 -0.00145 -0.00598 -0.00302
Ca7 0.00139 0.00078 0.00281
Ca8 0.00069 -0.00057 -0.00064
Ca9 0.00050 0.00069 -0.00070
Ca10 -0.00048 0.00428 0.00079
Ag1 -0.00073 0.00027 -0.00023
Ag2 0.00078 -0.00009 0.00069
Ag3 0.02873 0.00091 -0.00686
Hg1 0.00020 0.00031 0.00081

Ag3 moved by -0.00252 0.01479 0.00000; energy -91324.119883
Na1 0.00041 -0.00061 0.00147
Na2 0.00013 -0.00031 0.00176
Cl1 0.00078 0.00014 -0.00026
Cl2 -0.00066 -0.00069 -0.00265
Cl3 -0.00010 0.00063 0.00014
Cl4 0.00037 -0.00195 0.00035
Cl5 -0.00021 -0.00078 0.00022
Cl6 0.00032 -0.00179 0.00133
Cl7 -0.00208 0.00166 -0.00092
Cl8 0.00015 -0.00039 -0.00007
Cl9 0.00193 0.00052 -0.00422
Cl10 -0.00010 -0.00102 0.00196
Cl11 -0.00044 -0.00065 0.00070
Cl12 -0.00079 0.00005 -0.00002
Cl13 -0.00074 -0.00009 -0.00008
Cl14 -0.00121 -0.00081 0.00008
Cl15 -0.00053 -0.00011 0.00159
Cl16 0.00306 0.00074 -0.00647
Cl17 -0.00027 -0.00047 -0.00126
Cl18 -0.00585 0.00082 -0.00185
Cl19 0.00046 0.00056 -0.00251
Cl20 -0.00002 0.00068 0.00012
Cl21 0.00054 -0.00181 -0.00033
Cl22 0.00079 0.00061 -0.00016
Cl23 -0.00074 0.00053 0.00053
Cl24 0.00021 0.00110 0.00095
Cl25 0.00004 0.00027 0.00065
Cl26 0.00015 0.00810 0.00320
Cl27 0.00027 0.00029 -0.00044
Cl28 0.00071 0.01047 0.00303
K1 0.00096 0.00068 -0.00120
K2 0.00169 -0.00022 0.00162
Ca1 0.00099 0.00371 -0.00432
Ca2 -0.00047 -0.00032 0.00203
Ca3 -0.00138 -0.00004 -0.00351
Ca4 -0.00012 0.00014 0.00110
Ca5 -0.00411 0.00273 -0.00069
Ca6 0.00375 -0.00344 0.00054
Ca7 -0.00047 -0.00028 -0.00026
Ca8 0.00054 -0.00018 -0.00020
Ca9 0.00073 0.00045 -0.00104
Ca10 -0.00320 0.00204 -0.00035
Ag1 -0.00086 0.00281 0.00056
Ag2 0.00105 0.00091 0.00055
Ag3 0.00445 -0.02732 0.00630
Hg1 -0.00017 0.00262 0.00208

Ag3 moved by 0.00252 -0.01479 0.00000; energy -91324.119868
Na1 0.00042 0.00167 0.00016
Na2 0.00037 0.00045 0.00269
Cl1 0.00075 0.00031 0.00019
Cl2 -0.00036 0.00021 -0.00223
Cl3 -0.00006 0.00068 -0.00054
Cl4 0.00021 0.00222 -0.00062
Cl5 -0.00060 0.00185 -0.00260
Cl6 -0.00105 0.00039 -0.00059
Cl7 0.00191 -0.00170 -0.00001
Cl8 0.00040 -0.00032 -0.00100
Cl9 -0.00124 -0.00246 0.00603
Cl10 0.00029 0.00011 0.00057
Cl11 -0.00121 0.00003 0.00262
Cl12 -0.00008 0.00078 -0.00025
Cl13 -0.00109 0.00021 0.00012
Cl14 0.00036 -0.00008 0.00019
Cl15 -0.00016 0.00000 0.00001
Cl16 -0.00278 -0.00152 0.00324
Cl17 -0.00054 -0.00046 -0.00020
Cl18 0.00415 -0.00093 0.00013
Cl19 -0.00069 -0.00028 -0.00073
Cl20 -0.00104 0.00052 0.00157
Cl21 -0.00019 0.00244 0.00002
Cl22 0.00087 0.00071 0.00026
Cl23 0.00049 0.00169 0.00121
Cl24 0.00021 -0.00047 0.00205
Cl25 -0.00011 -0.00003 -0.00042
Cl26 0.00021 -0.01109 -0.00491
Cl27 0.00031 0.00004 -0.00126
Cl28 0.00049 -0.00792 -0.00165
K1 0.00011 -0.00137 0.00158
K2 -0.00108 0.00081 -0.00050
Ca1 -0.00250 -0.00420 0.00233
Ca2 -0.00055 -0.00089 0.00143
Ca3 0.00060 0.00065 0.00022
Ca4 -0.00021 -0.00031 -0.00054
Ca5 0.00503 -0.00259 0.00028
Ca6 -0.00450 0.00033 -0.00364
Ca7 0.00009 0.00068 0.00210
Ca8 0.00072 -0.00143 -0.00160
Ca9 0.00057 0.00066 0.00091
Ca10 0.00525 -0.00164 -0.00008
Ag1 -0.00069 -0.00259 -0.00114
Ag2 0.00070 -0.00086 0.00084
Ag3 -0.00400 0.02857 -0.00572
Hg1 0.00022 -0.00289 -0.00048

Ag3 moved by -0.00134 -0.00457 0.01422; energy -91324.119772
Na1 -0.00198 0.00111 0.00009
Na2 -0.00195 -0.00003 0.00238
Cl1 0.00088 -0.00003 -0.00033
Cl2 -0.00065 -0.00022 -0.00236
Cl3 0.00010 0.00114 -0.00119
Cl4 0.00035 0.00054 0.00046
Cl5 -0.00073 0.00141 -0.00149
Cl6 -0.00138 0.00084 0.00055
Cl7 0.00142 -0.00027 0.00066
Cl8 0.00083 -0.00013 -0.00230
Cl9 -0.00466 -0.00361 0.01705
Cl10 0.00021 0.00032 -0.00031
Cl11 -0.00081 -0.00037 0.00123
Cl12 0.00005 0.00101 0.00093
Cl13 -0.00079 0.00000 -0.00024
Cl14 0.00052 0.00024 0.00109
Cl15 -0.00005 0.00087 -0.00181
Cl16 -0.01058 -0.00686 0.01959
Cl17 -0.00045 -0.00137 -0.00154
Cl18 0.00182 0.00009 0.00004
Cl19 0.00027 -0.00086 -0.00116
Cl20 -0.00038 0.00003 0.00119
Cl21 0.00019 0.00124 0.00035
Cl22 0.00079 0.00062 -0.00029
Cl23 -0.00009 0.00102 0.00099
Cl24 -0.00048 -0.00063 0.00041
Cl25 0.00005 0.00018 -0.00089
Cl26 0.00021 -0.00197 -0.00051
Cl27 -0.00050 0.00069 -0.00171
Cl28 0.00094 -0.00112 0.00037
K1 0.00041 -0.00262 0.00038
K2 0.00103 0.00156 0.00043
Ca1 -0.00132 -0.00634 -0.00262
Ca2 -0.00045 -0.00055 0.00278
Ca3 0.00288 -0.00092 0.00310
Ca4 -0.00044 0.00066 0.00118
Ca5 0.00071 -0.00089 -0.00202
Ca6 0.00007 0.00050 -0.00307
Ca7 0.00173 0.00103 0.00760
Ca8 0.00071 -0.00074 -0.00007
Ca9 0.00050 0.00003 0.00178
Ca10 0.00129 -0.00046 -0.00266
Ag1 -0.00078 -0.00045 -0.00053
Ag2 0.00088 -0.00052 0.00029
Ag3 0.00961 0.01624 -0.03832
Hg1 0.00001 -0.00042 0.00055

Ag3 moved by 0.00134 0.00457 -0.01422; energy -91324.119765
Na1 0.00276 -0.00004 0.00153
Na2 0.00248 0.00016 0.00208
Cl1 0.00066 0.00048 0.00027
Cl2 -0.00036 -0.00025 -0.00253
Cl3 -0.00027 0.00015 0.00079
Cl4 0.00024 -0.00026 -0.00074
Cl5 -0.00008 -0.00034 -0.00092
Cl6 0.00064 -0.00222 0.00022
Cl7 -0.00154 0.00021 -0.00161
Cl8 -0.00029 -0.00056 0.00125
Cl9 0.00501 0.00118 -0.01406
Cl10 -0.00002 -0.00121 0.00285
Cl11 -0.00085 -0.00025 0.00210
Cl12 -0.00092 -0.00019 -0.00121
Cl13 -0.00104 0.00012 0.00028
Cl14 -0.00138 -0.00111 -0.00080
Cl15 -0.00062 -0.00098 0.00341
Cl16 0.01174 0.00666 -0.02464
Cl17 -0.00036 0.00045 0.00008
Cl18 -0.00343 -0.00015 -0.00169
Cl19 -0.00050 0.00116 -0.00210
Cl20 -0.00069 0.00117 0.00051
Cl21 0.00015 -0.00060 -0.00065
Cl22 0.00088 0.00069 0.00039
Cl23 -0.00014 0.00120 0.00076
Cl24 0.00089 0.00123 0.00259
Cl25 -0.00012 0.00006 0.00112
Cl26 0.00011 -0.00010 -0.00089
Cl27 0.00109 -0.00036 0.00001
Cl28 0.00020 0.00281 0.00077
K1 0.00066 0.00196 0.00002
K2 -0.00040 -0.00099 0.00072
Ca1 -0.00016 0.00579 0.00052
Ca2 -0.00057 -0.00066 0.00069
Ca3 -0.00361 0.00152 -0.00636
Ca4 0.00011 -0.00085 -0.00062
Ca5 0.00028 0.00102 0.00163
Ca6 -0.00087 -0.00358 -0.00007
Ca7 -0.00212 -0.00066 -0.00581
Ca8 0.00056 -0.00088 -0.00174
Ca9 0.00079 0.00109 -0.00189
Ca10 0.00068 0.00086 0.00221
Ag1 -0.00078 0.00064 -0.00007
Ag2 0.00087 0.00056 0.00110
Ag3 -0.00974 -0.01513 0.03948
Hg1 0.00004 0.00017 0.00107

Hg1 moved by 0.01500 0.00000 0.00000; energy -91324.119915
Na1 0.00037 0.00048 0.00080
Na2 0.00039 0.00050 0.00227
Cl1 -0.00078 0.00055 -0.00069
Cl2 0.00949 -0.00077 -0.00420
Cl3 -0.00082 -0.00001 -0.00080
Cl4 0.00014 -0.00087 -0.00054
Cl5 0.00044 0.00316 -0.00129
Cl6 0.00013 -0.00137 -0.00008
Cl7 -0.00024 -0.00035 -0.00056
Cl8 0.00033 -0.00083 -0.00052
Cl9 0.00055 -0.00089 0.00081
Cl10 0.00015 -0.00040 0.00150
Cl11 -0.00034 -0.00059 0.00249
Cl12 -0.00100 -0.00043 0.00029
Cl13 -0.00276 -0.00118 -0.00214
Cl14 -0.00145 -0.00004 0.00071
Cl15 -0.00005 0.00030 0.00084
Cl16 0.00021 -0.00026 -0.00157
Cl17 0.00061 -0.00113 -0.00039
Cl18 -0.00065 -0.00007 -0.00071
Cl19 -0.00129 -0.00073 -0.00186
Cl20 -0.00065 0.00059 0.00074
Cl21 0.00172 0.00015 0.00117
Cl22 0.00150 0.00079 -0.00026
Cl23 -0.00101 0.00179 -0.00026
Cl24 -0.00041 0.00039 0.00151
Cl25 -0.00024 -0.00003 -0.00011
Cl26 0.00134 -0.00194 -0.00153
Cl27 0.00035 0.00014 -0.00095
Cl28 0.00088 0.00144 0.00064
K1 0.00265 -0.00306 0.00043
K2 0.00117 -0.00340 0.00065
Ca1 -0.00155 -0.00120 -0.00205
Ca2 0.00821 -0.00002 0.00856
Ca3 0.00003 0.00047 -0.00126
Ca4 0.00053 0.00427 -0.00153
Ca5 -0.00045 0.00131 -0.00098
Ca6 0.00031 -0.00166 -0.00201
Ca7 -0.00050 0.00011 0.00104
Ca8 0.00042 -0.00174 -0.00050
Ca9 -0.00020 0.00191 0.00059
Ca10 0.00202 0.00369 0.00135
Ag1 -0.00124 -0.00026 0.00084
Ag2 0.00448 0.00073 -0.00280
Ag3 0.00007 0.00028 0.00024
Hg1 -0.02289 0.00017 0.00215

Hg1 moved by -0.01500 0.00000 0.00000; energy -91324.119910
Na1 0.00045 0.00058 0.00084
Na2 0.00012 -0.00036 0.00218
Cl1 0.00230 -0.00012 0.00065
Cl2 -0.01167 0.00024 -0.00062
Cl3 0.00065 0.00134 0.00041
Cl4 0.00065 0.00110 0.00038
Cl5 -0.00125 -0.00211 -0.00110
Cl6 -0.00084 -0.00004 0.00083
Cl7 0.00004 0.00029 -0.00038
Cl8 0.00022 0.00012 -0.00054
Cl9 0.00018 -0.00105 0.00086
Cl10 0.00003 -0.00050 0.00103
Cl11 -0.00130 -0.00004 0.00084
Cl12 0.00012 0.00128 -0.00056
Cl13 0.00118 0.00125 0.00199
Cl14 0.00057 -0.00086 -0.00045
Cl15 -0.00061 -0.00040 0.00076
Cl16 0.00007 -0.00042 -0.00165
Cl17 -0.00141 0.00022 -0.00110
Cl18 -0.00100 0.00001 -0.00099
Cl19 0.00108 0.00099 -0.00140
Cl20 -0.00043 0.00060 0.00095
Cl21 -0.00139 0.00048 -0.00147
Cl22 0.00012 0.00053 0.00032
Cl23 0.00076 0.00044 0.00200
Cl24 0.00082 0.00024 0.00151
Cl25 0.00016 0.00027 0.00033
Cl26 -0.00100 -0.00008 0.00019
Cl27 0.00022 0.00018 -0.00075
Cl28 0.00028 0.00029 0.00048
K1 -0.00160 0.00231 -0.00003
K2 -0.00052 0.00403 0.00049
Ca1 0.00010 0.00072 -0.00004
Ca2 -0.00919 -0.00124 -0.00522
Ca3 -0.00080 0.00013 -0.00202
Ca4 -0.00090 -0.00437 0.00206
Ca5 0.00146 -0.00115 0.00052
Ca6 -0.00110 -0.00143 -0.00111
Ca7 0.00011 0.00025 0.00078
Ca8 0.00087 0.00013 -0.00129
Ca9 0.00152 -0.00079 -0.00065
Ca10 -0.00009 -0.00325 -0.00177
Ag1 -0.00032 0.00046 -0.00141
Ag2 -0.00274 -0.00070 0.00426
Ag3 0.00041 0.00073 0.00045
Hg1 0.02365 -0.00033 -0.00052

Hg1 moved by -0.00252 0.01479 0.00000; energy -91324.119834
Na1 0.00026 0.00101 0.00108
Na2 0.00099 0.00151 0.00217
Cl1 0.00127 0.00098 0.00037
Cl2 -0.00056 0.00148 -0.00168
Cl3 -0.00103 0.00055 -0.00099
Cl4 -0.00045 0.00261 -0.00020
Cl5 0.00029 0.01512 -0.00059
Cl6 -0.00097 -0.00017 -0.00056
Cl7 -0.00085 -0.00130 -0.00120
Cl8 -0.00011 -0.00145 -0.00029
Cl9 0.00053 -0.00151 -0.00093
Cl10 0.00038 -0.00066 0.00171
Cl11 -0.00114 0.00015 0.00251
Cl12 -0.00142 0.00033 0.00073
Cl13 -0.00171 0.00216 0.00074
Cl14 0.00023 -0.00008 -0.00019
Cl15 0.00088 -0.00155 -0.00042
Cl16 0.00007 -0.00247 -0.00097
Cl17 -0.00116 0.00106 -0.00109
Cl18 -0.00026 -0.00255 -0.00036
Cl19 -0.00099 -0.00033 -0.00120
Cl20 -0.00082 0.00048 0.00138
Cl21 -0.00030 0.00310 0.00088
Cl22 0.00007 0.00348 -0.00059
Cl23 -0.00003 0.00125 0.00140
Cl24 0.00010 0.00019 0.00117
Cl25 -0.00053 -0.00038 -0.00118
Cl26 -0.00114 0.00573 0.00087
Cl27 0.00077 -0.00263 -0.00128
Cl28 0.00166 -0.00018 0.00161
K1 -0.00359 0.00119 -0.00003
K2 -0.00309 0.00291 0.00011
Ca1 -0.00234 -0.00285 0.00297
Ca2 -0.00067 -0.00238 0.00086
Ca3 -0.00009 0.00136 -0.00009
Ca4 0.00293 -0.00163 -0.00128
Ca5 0.00255 0.00321 -0.00813
Ca6 -0.00037 -0.00062 -0.00193
Ca7 -0.00125 0.00503 0.00081
Ca8 -0.00029 -0.00329 -0.00331
Ca9 0.00256 0.00364 0.00794
Ca10 0.00576 -0.00121 0.00173
Ag1 -0.00075 -0.00033 -0.00111
Ag2 0.00051 -0.00094 0.00082
Ag3 -0.00016 0.00324 0.00088
Hg1 0.00425 -0.03327 -0.00310

Hg1 moved by 0.00252 -0.01479 0.00000; energy -91324.119835
Na1 0.00056 0.00005 0.00057
Na2 -0.00049 -0.00137 0.00228
Cl1 0.00028 -0.00050 -0.00044
Cl2 -0.00048 -0.00197 -0.00322
Cl3 0.00089 0.00073 0.00060
Cl4 0.00107 -0.00231 -0.00002
Cl5 -0.00126 -0.01520 -0.00182
Cl6 0.00024 -0.00121 0.00131
Cl7 0.00063 0.00123 0.00025
Cl8 0.00064 0.00075 -0.00076
Cl9 0.00021 -0.00043 0.00257
Cl10 -0.00018 -0.00023 0.00084
Cl11 -0.00053 -0.00076 0.00082
Cl12 0.00058 0.00047 -0.00101
Cl13 -0.00006 -0.00201 -0.00074
Cl14 -0.00108 -0.00077 0.00048
Cl15 -0.00158 0.00143 0.00203
Cl16 0.00019 0.00177 -0.00223
Cl17 0.00033 -0.00182 -0.00050
Cl18 -0.00137 0.00250 -0.00136
Cl19 0.00075 0.00064 -0.00205
Cl20 -0.00024 0.00071 0.00029
Cl21 0.00065 -0.00248 -0.00117
Cl22 0.00159 -0.00219 0.00066
Cl23 -0.00021 0.00095 0.00036
Cl24 0.00032 0.00041 0.00181
Cl25 0.00047 0.00062 0.00142
Cl26 0.00144 -0.00740 -0.00198
Cl27 -0.00019 0.00298 -0.00041
Cl28 -0.00053 0.00188 -0.00051
K1 0.00473 -0.00185 0.00043
K2 0.00364 -0.00234 0.00102
Ca1 0.00084 0.00231 -0.00500
Ca2 -0.00036 0.00120 0.00268
Ca3 -0.00066 -0.00075 -0.00320
Ca4 -0.00322 0.00138 0.00183
Ca5 -0.00161 -0.00305 0.00785
Ca6 -0.00041 -0.00244 -0.00116
Ca7 0.00087 -0.00463 0.00097
Ca8 0.00154 0.00165 0.00148
Ca9 -0.00130 -0.00252 -0.00817
Ca10 -0.00371 0.00153 -0.00217
Ag1 -0.00081 0.00054 0.00050
Ag2 0.00124 0.00100 0.00053
Ag3 0.00065 -0.00219 -0.00017
Hg1 -0.00406 0.03366 0.00455

Hg1 moved by -0.00134 -0.00457 0.01422; energy -91324.119982
Na1 0.00030 0.00083 0.00144
Na2 0.00010 -0.00031 0.00154
Cl1 0.00065 0.00088 -0.00044
Cl2 -0.00314 -0.00058 0.00101
Cl3 0.00004 -0.00019 0.00043
Cl4 0.00155 -0.00101 0.00149
Cl5 -0.00093 -0.00493 0.00098
Cl6 -0.00043 -0.00126 -0.00079
Cl7 -0.00033 -0.00052 -0.00091
Cl8 0.00060 0.00076 -0.00096
Cl9 0.00029 -0.00130 -0.00019
Cl10 0.00017 0.00034 -0.00091
Cl11 -0.00038 0.00004 -0.00080
Cl12 -0.00002 0.00098 -0.00018
Cl13 -0.00073 0.00036 0.00237
Cl14 -0.00035 -0.00113 -0.00012
Cl15 -0.00038 -0.00023 0.00084
Cl16 -0.00001 -0.00001 -0.00014
Cl17 -0.00006 -0.00119 0.00114
Cl18 -0.00056 0.00040 -0.00072
Cl19 0.00025 0.00055 0.00041
Cl20 -0.00033 0.00086 -0.00083
Cl21 0.00070 0.00032 -0.00124
Cl22 -0.00039 -0.00036 0.00145
Cl23 -0.00042 0.00186 -0.00084
Cl24 0.00009 -0.00013 0.00000
Cl25 -0.00013 -0.00030 -0.00040
Cl26 -0.00039 0.00169 0.00148
Cl27 -0.00006 0.00089 -0.00028
Cl28 0.00001 0.00149 -0.00001
K1 0.00139 -0.00007 -0.00179
K2 0.00087 0.00005 -0.00148
Ca1 -0.00155 0.00145 0.00247
Ca2 -0.00115 0.00048 0.00012
Ca3 -0.00018 0.00092 -0.00026
Ca4 -0.00315 -0.00377 0.00212
Ca5 -0.00037 -0.00343 0.00188
Ca6 -0.00007 -0.00216 0.00015
Ca7 0.00022 -0.00345 0.00059
Ca8 0.00146 -0.00240 0.00469
Ca9 0.00022 0.00369 -0.00300
Ca10 0.00268 0.00295 -0.00050
Ag1 -0.00058 -0.00046 0.00184
Ag2 0.00086 -0.00020 0.00114
Ag3 0.00039 0.00094 0.00033
Hg1 0.00323 0.00665 -0.01306

Hg1 moved by 0.00134 0.00457 -0.01422; energy -91324.119957
Na1 0.00052 0.00023 0.00019
Na2 0.00041 0.00046 0.00292
Cl1 0.00090 -0.00043 0.00037
Cl2 0.00207 0.00010 -0.00593
Cl3 -0.00020 0.00149 -0.00085
Cl4 -0.00083 0.00127 -0.00168
Cl5 0.00009 0.00587 -0.00343
Cl6 -0.00029 -0.00014 0.00156
Cl7 0.00012 0.00047 -0.00003
Cl8 -0.00007 -0.00148 -0.00009
Cl9 0.00044 -0.00065 0.00186
Cl10 0.00002 -0.00125 0.00347
Cl11 -0.00130 -0.00066 0.00414
Cl12 -0.00084 -0.00017 -0.00008
Cl13 -0.00096 -0.00025 -0.00241
Cl14 -0.00051 0.00025 0.00041
Cl15 -0.00030 0.00011 0.00076
Cl16 0.00028 -0.00068 -0.00308
Cl17 -0.00078 0.00044 -0.00274
Cl18 -0.00109 -0.00045 -0.00098
Cl19 -0.00048 -0.00026 -0.00368
Cl20 -0.00073 0.00034 0.00254
Cl21 -0.00036 0.00029 0.00101
Cl22 0.00205 0.00167 -0.00149
Cl23 0.00019 0.00035 0.00260
Cl24 0.00033 0.00076 0.00301
Cl25 0.00006 0.00054 0.00063
Cl26 0.00071 -0.00363 -0.00283
Cl27 0.00064 -0.00057 -0.00143
Cl28 0.00114 0.00022 0.00114
K1 -0.00034 -0.00059 0.00219
K2 -0.00024 0.00049 0.00263
Ca1 0.00007 -0.00190 -0.00455
Ca2 0.00011 -0.00170 0.00342
Ca3 -0.00058 -0.00031 -0.00302
Ca4 0.00288 0.00362 -0.00157
Ca5 0.00135 0.00355 -0.00233
Ca6 -0.00072 -0.00092 -0.00328
Ca7 -0.00061 0.00389 0.00123
Ca8 -0.00022 0.00080 -0.00656
Ca9 0.00108 -0.00261 0.00295
Ca10 -0.00070 -0.00258 0.00004
Ag1 -0.00097 0.00066 -0.00244
Ag2 0.00088 0.00026 0.00020
Ag3 0.00010 0.00009 0.00035
Hg1 -0.00333 -0.00701 0.01489
```

The force constants are Φ(iα, jβ) = −ΔF(jβ)/Δu(iα), with the forces at rest taken off. In the first cell the force on Na1 changes by -0.03220 eV/Å along its shift, so its spring that way is 0.03220/0.015 = 2.147 eV/Å² from this one sense. The two senses are averaged, and symmetry supplies the other atoms.

An exact Φ is symmetric, and each row sums to zero over the atoms, since moving the whole crystal costs nothing. The raw one is asymmetric by 0.00016 eV/Å² in root mean square and 0.0029 at most, and its sums miss zero by up to 0.002. Both faults were taken out. That repair, weighted by the masses and applied to a mode's eigenvector, measures the mode's noise, which is taken as no less than the root-mean-square asymmetry divided by the mode's mean mass, weighted by the squared displacements. For the lowest mode its size is 8.6e-06 eV/Å²/amu, which is worth 521.47 × √8.6e-06 = 1.5 cm⁻¹. A mode whose frequency is under its own noise can't be told from zero.

Each site's own block of Φ gives the springs that hold it when all other atoms stand still, and the frequencies at which it would rattle alone:

| Site | Atoms | Principal springs (eV/Å²) | Lone frequencies (cm⁻¹) |
| --- | --- | --- | --- |
| Na1 | 1 | 1.55 2.08 3.47 | 136 157 203 |
| Na2 | 1 | 0.58 1.52 1.79 | 83 134 145 |
| Cl1 | 1 | 1.73 3.98 4.41 | 115 175 184 |
| Cl2 | 1 | 1.67 2.24 5.29 | 113 131 201 |
| Cl3 | 1 | 2.33 3.87 4.30 | 134 172 182 |
| Cl4 | 1 | 2.47 2.99 4.52 | 138 151 186 |
| Cl5 | 1 | 1.92 2.61 5.75 | 121 141 210 |
| Cl6 | 1 | 3.03 3.74 4.24 | 152 169 180 |
| Cl7 | 1 | 1.03 2.19 6.30 | 89 130 220 |
| Cl8 | 1 | 1.74 3.88 4.53 | 115 173 186 |
| Cl9 | 1 | 2.43 3.32 4.18 | 137 160 179 |
| Cl10 | 1 | 1.34 3.41 5.69 | 102 162 209 |
| Cl11 | 1 | 1.35 4.00 5.73 | 102 175 210 |
| Cl12 | 1 | 1.92 3.89 4.80 | 121 173 192 |
| Cl13 | 1 | 1.10 3.97 4.26 | 92 175 181 |
| Cl14 | 1 | 1.00 2.23 6.20 | 88 131 218 |
| Cl15 | 1 | 1.68 4.02 4.41 | 114 176 184 |
| Cl16 | 1 | 1.92 2.49 5.37 | 121 138 203 |
| Cl17 | 1 | 2.51 3.86 4.35 | 139 172 183 |
| Cl18 | 1 | 2.36 2.68 4.87 | 135 143 193 |
| Cl19 | 1 | 2.11 2.62 5.53 | 127 142 206 |
| Cl20 | 1 | 2.83 3.64 4.38 | 147 167 183 |
| Cl21 | 1 | 0.94 2.43 6.11 | 85 137 217 |
| Cl22 | 1 | 1.69 3.95 4.40 | 114 174 184 |
| Cl23 | 1 | 2.71 3.43 4.10 | 144 162 177 |
| Cl24 | 1 | 1.35 3.56 5.77 | 102 165 210 |
| Cl25 | 1 | 1.28 4.19 5.71 | 99 179 209 |
| Cl26 | 1 | 2.39 3.73 4.68 | 135 169 189 |
| Cl27 | 1 | 1.32 3.96 4.35 | 101 174 183 |
| Cl28 | 1 | 0.95 2.30 6.38 | 85 133 221 |
| K1 | 1 | 1.67 2.23 2.95 | 108 125 143 |
| K2 | 1 | 1.68 2.17 3.04 | 108 123 145 |
| Ca1 | 1 | 5.77 6.03 6.36 | 198 202 208 |
| Ca2 | 1 | 5.85 6.54 7.16 | 199 211 220 |
| Ca3 | 1 | 2.99 4.49 4.75 | 142 175 180 |
| Ca4 | 1 | 4.47 6.00 6.33 | 174 202 207 |
| Ca5 | 1 | 5.52 6.00 6.37 | 193 202 208 |
| Ca6 | 1 | 5.83 6.02 6.26 | 199 202 206 |
| Ca7 | 1 | 5.74 6.49 7.16 | 197 210 220 |
| Ca8 | 1 | 3.12 4.20 4.54 | 146 169 175 |
| Ca9 | 1 | 4.63 5.91 7.03 | 177 200 218 |
| Ca10 | 1 | 5.26 5.71 6.13 | 189 197 204 |
| Ag1 | 1 | 0.88 1.43 4.71 | 47 60 109 |
| Ag2 | 1 | 0.95 2.33 3.52 | 49 77 94 |
| Ag3 | 1 | 1.46 1.85 2.98 | 61 68 87 |
| Hg1 | 1 | 0.99 1.56 2.31 | 37 46 56 |

### The modes

Dividing Φ by the square roots of the two masses gives the dynamical matrix, whose eigenvalues are the squared frequencies. Three are the crystal's rigid translations, which leaves 135 optical modes. The matrix was first split by the point group's representations, so that each mode has a label however close two frequencies lie. By symmetry the optical modes are 135A, allowed in both Raman and infrared spectra.

For the highest mode the eigenvalue is 0.2917 eV/Å²/amu, and 521.47 × √0.2917 = 281.6 cm⁻¹. These are transverse frequencies, without the field of a long polar wave. The number of atoms that take part is the inverse of the sum of the squares of their shares of the kinetic energy.

| Mode | cm⁻¹ | THz | Symmetry | Allowed in | Atoms taking part | Kinetic energy and motion |
| --- | --- | --- | --- | --- | --- | --- |
| 1 | 29.3 | 0.88 | A | Raman and infrared | 2.1 | Hg 69%, Cl 16% |
| 2 | 30.6 | 0.92 | A | Raman and infrared | 2.6 | Hg 61%, Ag 16%, Cl 16% |
| 3 | 33.9 | 1.01 | A | Raman and infrared | 9.8 | Ag 43%, Cl 31% |
| 4 | 36.3 | 1.09 | A | Raman and infrared | 2.9 | Ag 56%, Hg 26% |
| 5 | 39.1 | 1.17 | A | Raman and infrared | 7.3 | Ag 56%, Cl 21% |
| 6 | 41.1 | 1.23 | A | Raman and infrared | 9.4 | Ag 51%, Cl 33% |
| 7 | 41.9 | 1.26 | A | Raman and infrared | 6.0 | Ag 55%, Hg 20%, Cl 19% |
| 8 | 43.2 | 1.30 | A | Raman and infrared | 12.0 | Ag 40%, Cl 35% |
| 9 | 46.4 | 1.39 | A | Raman and infrared | 8.0 | Ag 48%, Cl 30% |
| 10 | 51.6 | 1.55 | A | Raman and infrared | 23.4 | Cl 48%, Ca 19% |
| 11 | 52.4 | 1.57 | A | Raman and infrared | 7.0 | Ag 55%, Cl 29% |
| 12 | 53.2 | 1.59 | A | Raman and infrared | 8.8 | Ag 45%, Cl 28% |
| 13 | 54.1 | 1.62 | A | Raman and infrared | 17.9 | Cl 51%, Ag 25%, Ca 15% |
| 14 | 55.4 | 1.66 | A | Raman and infrared | 18.2 | Cl 45%, Ag 28%, Ca 17% |
| 15 | 57.7 | 1.73 | A | Raman and infrared | 7.4 | Ag 40%, Cl 34%, Ca 16% |
| 16 | 60.2 | 1.80 | A | Raman and infrared | 19.2 | Cl 50%, Ag 25%, Ca 16% |
| 17 | 60.5 | 1.81 | A | Raman and infrared | 24.7 | Cl 48%, Ag 17%, Ca 16% |
| 18 | 63.4 | 1.90 | A | Raman and infrared | 20.1 | Cl 62%, Ca 16% |
| 19 | 64.4 | 1.93 | A | Raman and infrared | 25.6 | Cl 59%, Ca 19% |
| 20 | 66.1 | 1.98 | A | Raman and infrared | 20.7 | Cl 55%, Ca 16% |
| 21 | 68.5 | 2.05 | A | Raman and infrared | 18.4 | Cl 52%, Ca 17%, Na 16% |
| 22 | 70.6 | 2.12 | A | Raman and infrared | 9.1 | Cl 76% |
| 23 | 71.0 | 2.13 | A | Raman and infrared | 10.7 | Cl 84% |
| 24 | 75.6 | 2.27 | A | Raman and infrared | 27.3 | Cl 58%, Ca 27% |
| 25 | 76.2 | 2.29 | A | Raman and infrared | 23.8 | Cl 58%, Ca 18% |
| 26 | 79.3 | 2.38 | A | Raman and infrared | 22.4 | Cl 58%, Ca 27% |
| 27 | 81.0 | 2.43 | A | Raman and infrared | 13.3 | Cl 78% |
| 28 | 82.0 | 2.46 | A | Raman and infrared | 27.0 | Cl 63%, Ca 16% |
| 29 | 82.7 | 2.48 | A | Raman and infrared | 21.9 | Cl 61%, Ca 18% |
| 30 | 85.8 | 2.57 | A | Raman and infrared | 29.7 | Cl 68%, Ca 20% |
| 31 | 86.9 | 2.61 | A | Raman and infrared | 18.4 | Cl 74%, Ca 15% |
| 32 | 87.8 | 2.63 | A | Raman and infrared | 22.4 | Cl 66%, K 18% |
| 33 | 90.1 | 2.70 | A | Raman and infrared | 25.3 | Cl 71%, Ca 16% |
| 34 | 90.8 | 2.72 | A | Raman and infrared | 27.4 | Cl 70%, Ca 21% |
| 35 | 91.4 | 2.74 | A | Raman and infrared | 23.6 | Cl 75% |
| 36 | 93.0 | 2.79 | A | Raman and infrared | 24.5 | Cl 71%, Ca 20% |
| 37 | 93.5 | 2.80 | A | Raman and infrared | 25.3 | Cl 76%, Ca 16% |
| 38 | 98.0 | 2.94 | A | Raman and infrared | 24.6 | Cl 68%, Ca 17% |
| 39 | 98.7 | 2.96 | A | Raman and infrared | 26.0 | Cl 71% |
| 40 | 100.2 | 3.00 | A | Raman and infrared | 22.2 | Cl 76% |
| 41 | 101.4 | 3.04 | A | Raman and infrared | 21.6 | Cl 68% |
| 42 | 102.2 | 3.06 | A | Raman and infrared | 27.7 | Cl 66% |
| 43 | 104.1 | 3.12 | A | Raman and infrared | 23.6 | Cl 79% |
| 44 | 105.1 | 3.15 | A | Raman and infrared | 24.8 | Cl 61%, K 15% |
| 45 | 107.4 | 3.22 | A | Raman and infrared | 26.2 | Cl 71% |
| 46 | 109.0 | 3.27 | A | Raman and infrared | 21.5 | Cl 59%, K 20% |
| 47 | 110.4 | 3.31 | A | Raman and infrared | 18.6 | Cl 56%, K 21%, Ca 21% |
| 48 | 111.5 | 3.34 | A | Raman and infrared | 20.5 | Cl 72%, Ca 21% |
| 49 | 112.6 | 3.38 | A | Raman and infrared | 19.4 | Cl 71% |
| 50 | 116.2 | 3.48 | A | Raman and infrared | 20.6 | Cl 59%, K 20%, Ca 18% |
| 51 | 117.1 | 3.51 | A | Raman and infrared | 22.6 | Cl 73% |
| 52 | 118.6 | 3.56 | A | Raman and infrared | 20.1 | Cl 76%, Ca 16% |
| 53 | 121.1 | 3.63 | A | Raman and infrared | 19.1 | Cl 72%, Ca 16% |
| 54 | 121.5 | 3.64 | A | Raman and infrared | 19.3 | Cl 60% |
| 55 | 123.5 | 3.70 | A | Raman and infrared | 22.2 | Cl 72%, Ca 16% |
| 56 | 124.4 | 3.73 | A | Raman and infrared | 23.8 | Cl 74% |
| 57 | 124.9 | 3.75 | A | Raman and infrared | 20.2 | Cl 79% |
| 58 | 128.0 | 3.84 | A | Raman and infrared | 22.6 | Cl 70% |
| 59 | 129.3 | 3.88 | A | Raman and infrared | 26.1 | Cl 75% |
| 60 | 129.6 | 3.89 | A | Raman and infrared | 24.9 | Cl 69%, Ca 22% |
| 61 | 132.4 | 3.97 | A | Raman and infrared | 14.4 | Cl 62%, Ca 24% |
| 62 | 134.0 | 4.02 | A | Raman and infrared | 24.2 | Cl 73%, Ca 18% |
| 63 | 136.5 | 4.09 | A | Raman and infrared | 19.2 | Cl 69% |
| 64 | 138.3 | 4.15 | A | Raman and infrared | 22.5 | Cl 72% |
| 65 | 138.8 | 4.16 | A | Raman and infrared | 28.2 | Cl 77% |
| 66 | 141.4 | 4.24 | A | Raman and infrared | 20.9 | Cl 64%, Na 15%; stretches Ag–Cl |
| 67 | 143.6 | 4.31 | A | Raman and infrared | 24.2 | Cl 65%, Ca 18% |
| 68 | 144.4 | 4.33 | A | Raman and infrared | 24.4 | Cl 63%, Ca 24% |
| 69 | 147.8 | 4.43 | A | Raman and infrared | 22.0 | Cl 60%, Ca 20% |
| 70 | 149.5 | 4.48 | A | Raman and infrared | 17.8 | Cl 70%, Ca 16% |
| 71 | 150.5 | 4.51 | A | Raman and infrared | 18.5 | Cl 52%, Ca 20%, K 20% |
| 72 | 151.7 | 4.55 | A | Raman and infrared | 21.7 | Cl 65%, Na 17%, Ca 17% |
| 73 | 153.1 | 4.59 | A | Raman and infrared | 21.0 | Cl 74% |
| 74 | 155.7 | 4.67 | A | Raman and infrared | 21.6 | Cl 67%, Ca 20% |
| 75 | 157.1 | 4.71 | A | Raman and infrared | 13.9 | Cl 55%, Na 25% |
| 76 | 158.6 | 4.75 | A | Raman and infrared | 8.0 | Cl 57%, Na 31% |
| 77 | 160.2 | 4.80 | A | Raman and infrared | 21.8 | Cl 71% |
| 78 | 161.4 | 4.84 | A | Raman and infrared | 18.2 | Cl 64%, Ca 16%, Na 15% |
| 79 | 164.1 | 4.92 | A | Raman and infrared | 22.7 | Cl 78% |
| 80 | 165.0 | 4.95 | A | Raman and infrared | 17.9 | Cl 76% |
| 81 | 166.6 | 4.99 | A | Raman and infrared | 18.3 | Cl 77% |
| 82 | 167.8 | 5.03 | A | Raman and infrared | 19.5 | Cl 84% |
| 83 | 169.4 | 5.08 | A | Raman and infrared | 19.0 | Cl 86% |
| 84 | 171.1 | 5.13 | A | Raman and infrared | 12.3 | Cl 63%, K 22% |
| 85 | 172.7 | 5.18 | A | Raman and infrared | 9.7 | Cl 71%, K 17% |
| 86 | 174.6 | 5.23 | A | Raman and infrared | 23.4 | Cl 77%, Ca 15% |
| 87 | 175.4 | 5.26 | A | Raman and infrared | 21.7 | Cl 79% |
| 88 | 176.9 | 5.30 | A | Raman and infrared | 15.2 | Cl 84% |
| 89 | 178.5 | 5.35 | A | Raman and infrared | 26.5 | Cl 76% |
| 90 | 179.4 | 5.38 | A | Raman and infrared | 20.5 | Cl 74% |
| 91 | 182.8 | 5.48 | A | Raman and infrared | 20.8 | Cl 84% |
| 92 | 183.2 | 5.49 | A | Raman and infrared | 16.6 | Cl 86% |
| 93 | 187.2 | 5.61 | A | Raman and infrared | 18.2 | Cl 82% |
| 94 | 189.1 | 5.67 | A | Raman and infrared | 16.7 | Cl 88%; stretches Ca–Cl |
| 95 | 190.7 | 5.72 | A | Raman and infrared | 14.8 | Cl 78%; stretches Ca–Cl |
| 96 | 191.2 | 5.73 | A | Raman and infrared | 20.0 | Cl 86%; stretches Ca–Cl |
| 97 | 191.5 | 5.74 | A | Raman and infrared | 15.7 | Cl 75%; stretches Ca–Cl |
| 98 | 194.4 | 5.83 | A | Raman and infrared | 21.4 | Cl 78%, Ca 16%; stretches Ca–Cl |
| 99 | 198.8 | 5.96 | A | Raman and infrared | 19.3 | Cl 73%, Ca 22%; stretches Ca–Cl |
| 100 | 200.8 | 6.02 | A | Raman and infrared | 13.4 | Cl 64%, Ca 35%; stretches Ca–Cl |
| 101 | 202.5 | 6.07 | A | Raman and infrared | 18.2 | Cl 77%, Ca 21%; stretches Ca–Cl |
| 102 | 205.5 | 6.16 | A | Raman and infrared | 20.1 | Cl 72%, Ca 25%; stretches Ca–Cl |
| 103 | 207.4 | 6.22 | A | Raman and infrared | 17.1 | Cl 69%, Ca 26%; stretches Ca–Cl |
| 104 | 208.8 | 6.26 | A | Raman and infrared | 21.1 | Cl 72%, Ca 27%; stretches Ca–Cl |
| 105 | 211.2 | 6.33 | A | Raman and infrared | 19.5 | Cl 69%, Ca 30%; stretches Ca–Cl |
| 106 | 211.6 | 6.34 | A | Raman and infrared | 18.7 | Cl 76%, Ca 21%; stretches Ca–Cl |
| 107 | 213.7 | 6.41 | A | Raman and infrared | 9.3 | Cl 67%, Ca 29%; stretches Ca–Cl |
| 108 | 214.6 | 6.43 | A | Raman and infrared | 10.2 | Ca 54%, Cl 46%; stretches Ca–Cl |
| 109 | 217.3 | 6.52 | A | Raman and infrared | 23.6 | Cl 59%, Ca 40%; stretches Ca–Cl |
| 110 | 219.9 | 6.59 | A | Raman and infrared | 16.9 | Cl 64%, Ca 34%; stretches Ca–Cl |
| 111 | 220.7 | 6.62 | A | Raman and infrared | 10.2 | Cl 53%, Ca 47%; stretches Ca–Cl |
| 112 | 222.0 | 6.66 | A | Raman and infrared | 14.3 | Cl 59%, Ca 35%; stretches Ca–Cl |
| 113 | 225.5 | 6.76 | A | Raman and infrared | 16.1 | Cl 78%, Ca 22%; stretches Ca–Cl |
| 114 | 229.0 | 6.87 | A | Raman and infrared | 10.8 | Cl 47%, Ca 30%, Na 22%; stretches Ca–Cl |
| 115 | 233.7 | 7.01 | A | Raman and infrared | 20.3 | Cl 46%, Ca 44%; stretches Ca–Cl |
| 116 | 239.7 | 7.19 | A | Raman and infrared | 11.9 | Ca 49%, Cl 35%; stretches Ca–Cl |
| 117 | 241.8 | 7.25 | A | Raman and infrared | 15.1 | Cl 52%, Ca 46%; stretches Ca–Cl |
| 118 | 246.1 | 7.38 | A | Raman and infrared | 9.6 | Cl 51%, Ca 48%; stretches Ca–Cl |
| 119 | 246.7 | 7.40 | A | Raman and infrared | 17.6 | Cl 49%, Ca 49%; stretches Ca–Cl |
| 120 | 248.7 | 7.46 | A | Raman and infrared | 12.6 | Cl 51%, Ca 48%; stretches Ca–Cl |
| 121 | 249.1 | 7.47 | A | Raman and infrared | 17.2 | Cl 50%, Ca 50%; stretches Ca–Cl |
| 122 | 250.0 | 7.50 | A | Raman and infrared | 12.7 | Cl 55%, Ca 45%; stretches Ca–Cl |
| 123 | 251.7 | 7.55 | A | Raman and infrared | 11.2 | Cl 51%, Ca 49%; stretches Ca–Cl |
| 124 | 253.2 | 7.59 | A | Raman and infrared | 12.9 | Ca 54%, Cl 45%; stretches Ca–Cl |
| 125 | 255.7 | 7.67 | A | Raman and infrared | 15.2 | Ca 53%, Cl 47%; stretches Ca–Cl |
| 126 | 256.5 | 7.69 | A | Raman and infrared | 12.1 | Ca 57%, Cl 43%; stretches Ca–Cl |
| 127 | 257.5 | 7.72 | A | Raman and infrared | 13.7 | Cl 52%, Ca 47%; stretches Ca–Cl |
| 128 | 259.7 | 7.79 | A | Raman and infrared | 17.1 | Ca 55%, Cl 44%; stretches Ca–Cl |
| 129 | 261.9 | 7.85 | A | Raman and infrared | 11.8 | Ca 50%, Cl 48%; stretches Ca–Cl |
| 130 | 264.8 | 7.94 | A | Raman and infrared | 16.1 | Ca 51%, Cl 47%; stretches Ca–Cl |
| 131 | 268.4 | 8.05 | A | Raman and infrared | 9.6 | Ca 67%, Cl 32%; stretches Ca–Cl |
| 132 | 270.3 | 8.10 | A | Raman and infrared | 17.6 | Ca 52%, Cl 46%; stretches Ca–Cl |
| 133 | 271.8 | 8.15 | A | Raman and infrared | 8.2 | Ca 57%, Cl 41%; stretches Ca–Cl |
| 134 | 276.7 | 8.30 | A | Raman and infrared | 17.0 | Ca 54%, Cl 45%; stretches Ca–Cl |
| 135 | 281.6 | 8.44 | A | Raman and infrared | 9.2 | Ca 56%, Cl 44%; stretches Ca–Cl |

The eigenvectors of the lowest and highest modes follow, weighted by mass and of unit length, with one partner of any degenerate set:

| Atom | 29 cm⁻¹ (A) | 31 cm⁻¹ (A) | 34 cm⁻¹ (A) | 277 cm⁻¹ (A) | 282 cm⁻¹ (A) |
| --- | --- | --- | --- | --- | --- |
| Na1 | 0.040 -0.001 -0.038 | 0.068 -0.010 0.014 | -0.023 0.064 -0.025 | -0.003 0.012 0.081 | -0.001 0.007 0.055 |
| Na2 | 0.012 0.026 -0.057 | 0.053 0.025 0.039 | 0.108 0.013 0.039 | -0.002 0.032 -0.025 | -0.011 -0.002 -0.024 |
| Cl1 | -0.061 0.010 -0.035 | 0.027 0.017 0.055 | 0.097 -0.078 0.062 | -0.052 -0.051 0.063 | -0.017 0.028 0.021 |
| Cl2 | -0.120 0.000 -0.047 | -0.171 -0.026 0.039 | 0.021 -0.064 0.099 | 0.002 0.011 -0.019 | 0.023 0.008 0.129 |
| Cl3 | -0.016 0.006 -0.054 | 0.039 0.015 0.015 | 0.092 -0.085 0.004 | -0.007 -0.053 0.020 | 0.022 0.026 0.045 |
| Cl4 | 0.032 0.001 0.019 | -0.058 -0.010 0.000 | -0.064 0.063 -0.030 | 0.005 0.103 -0.017 | 0.005 -0.064 -0.042 |
| Cl5 | 0.014 -0.064 -0.029 | 0.054 0.006 0.031 | 0.027 -0.113 -0.026 | 0.005 -0.005 -0.160 | 0.028 0.020 0.190 |
| Cl6 | 0.036 0.019 -0.044 | 0.067 -0.014 0.013 | -0.021 0.050 -0.052 | 0.028 0.082 -0.067 | -0.041 -0.032 -0.106 |
| Cl7 | 0.057 0.017 -0.081 | 0.089 -0.020 0.002 | -0.036 0.062 0.003 | 0.019 -0.210 -0.073 | -0.015 -0.081 -0.086 |
| Cl8 | -0.016 -0.009 -0.058 | 0.042 0.025 0.015 | 0.106 -0.065 -0.066 | -0.014 0.029 0.027 | -0.038 -0.081 0.066 |
| Cl9 | 0.045 0.005 -0.064 | 0.080 -0.015 -0.001 | -0.006 0.085 -0.046 | 0.006 0.102 0.010 | -0.019 -0.066 -0.072 |
| Cl10 | 0.012 -0.012 -0.058 | 0.033 0.035 0.012 | 0.087 -0.027 -0.008 | 0.048 0.076 0.013 | 0.010 -0.001 0.009 |
| Cl11 | -0.022 0.025 -0.022 | 0.021 0.032 0.029 | 0.034 -0.083 -0.019 | 0.050 0.032 0.189 | 0.015 0.010 0.046 |
| Cl12 | 0.054 0.001 -0.035 | 0.074 -0.003 0.032 | -0.048 0.102 0.052 | -0.040 -0.029 -0.040 | 0.030 0.041 -0.104 |
| Cl13 | -0.074 0.009 0.014 | -0.038 0.033 0.004 | 0.089 -0.048 0.012 | -0.017 -0.014 0.016 | -0.090 -0.018 0.050 |
| Cl14 | 0.039 0.000 -0.044 | 0.053 -0.014 0.020 | -0.038 0.078 -0.013 | -0.231 0.087 -0.088 | -0.083 -0.017 -0.069 |
| Cl15 | -0.012 0.013 -0.066 | 0.039 0.042 0.005 | 0.095 -0.057 -0.025 | -0.003 0.052 -0.007 | -0.035 -0.024 0.057 |
| Cl16 | 0.024 0.048 -0.077 | 0.068 0.047 0.004 | 0.112 -0.002 -0.011 | 0.032 0.004 0.155 | 0.007 0.012 0.056 |
| Cl17 | -0.041 0.012 0.007 | 0.022 0.051 0.008 | 0.090 -0.058 0.000 | 0.017 0.057 0.046 | 0.006 -0.036 0.039 |
| Cl18 | 0.074 -0.003 -0.035 | 0.111 -0.006 0.032 | -0.084 0.055 -0.065 | -0.007 -0.183 -0.074 | 0.007 0.031 -0.038 |
| Cl19 | 0.014 0.045 -0.028 | 0.043 0.038 0.022 | 0.038 0.000 -0.043 | 0.025 0.042 0.153 | 0.014 0.011 -0.018 |
| Cl20 | 0.043 0.004 -0.010 | 0.064 -0.006 0.044 | -0.051 0.041 0.000 | -0.030 -0.044 -0.083 | 0.010 0.044 -0.107 |
| Cl21 | 0.073 0.033 -0.144 | -0.045 -0.019 0.032 | -0.055 0.054 0.024 | -0.010 -0.043 -0.049 | -0.002 -0.168 -0.087 |
| Cl22 | -0.068 0.022 0.014 | -0.020 0.035 0.044 | 0.090 -0.068 0.023 | -0.034 -0.098 0.060 | -0.031 -0.003 0.057 |
| Cl23 | 0.059 -0.008 -0.016 | -0.012 -0.037 0.079 | -0.088 0.045 0.082 | -0.023 -0.136 -0.084 | -0.001 0.033 -0.025 |
| Cl24 | -0.030 0.004 -0.069 | 0.018 -0.015 -0.004 | 0.082 -0.014 0.053 | -0.016 -0.035 0.008 | 0.038 0.063 0.038 |
| Cl25 | 0.000 0.040 -0.056 | 0.061 0.026 0.022 | 0.052 -0.050 -0.048 | -0.022 -0.024 -0.145 | 0.105 0.092 0.334 |
| Cl26 | 0.030 0.048 -0.038 | 0.051 -0.046 -0.014 | -0.034 0.031 -0.029 | 0.046 0.078 -0.079 | -0.012 0.004 -0.072 |
| Cl27 | -0.013 0.018 -0.066 | 0.046 0.028 0.032 | 0.119 -0.079 -0.052 | -0.075 -0.018 0.053 | -0.044 -0.022 0.040 |
| Cl28 | 0.057 0.034 -0.028 | 0.072 -0.027 0.025 | -0.061 0.031 -0.020 | 0.014 -0.059 -0.026 | -0.227 0.045 -0.103 |
| K1 | 0.026 0.041 -0.016 | 0.070 0.055 0.036 | 0.030 -0.006 -0.005 | -0.002 0.013 0.011 | 0.017 -0.008 -0.009 |
| K2 | 0.004 0.007 -0.051 | 0.034 0.000 0.028 | 0.023 -0.047 -0.048 | 0.018 -0.017 -0.017 | 0.006 0.004 0.003 |
| Ca1 | 0.040 0.004 -0.044 | 0.076 -0.013 0.004 | -0.032 0.090 -0.014 | 0.060 -0.222 0.182 | 0.075 0.148 0.174 |
| Ca2 | -0.100 0.007 -0.069 | -0.055 0.007 -0.013 | 0.109 -0.082 0.080 | 0.073 0.116 -0.038 | 0.081 -0.109 -0.226 |
| Ca3 | -0.001 0.001 -0.033 | 0.062 -0.014 0.006 | 0.054 -0.010 -0.035 | -0.022 -0.043 0.006 | 0.046 0.019 -0.046 |
| Ca4 | -0.063 -0.010 0.012 | 0.030 0.036 0.032 | 0.084 -0.073 -0.041 | -0.074 -0.075 -0.289 | -0.020 0.075 -0.103 |
| Ca5 | 0.052 -0.022 -0.003 | 0.077 -0.013 0.042 | -0.068 0.064 -0.001 | -0.014 0.226 0.194 | 0.063 0.001 0.137 |
| Ca6 | 0.058 -0.003 -0.042 | 0.081 -0.025 0.018 | -0.077 0.067 0.025 | 0.055 0.312 0.104 | 0.090 -0.087 0.214 |
| Ca7 | -0.014 0.013 -0.061 | 0.046 0.053 0.015 | 0.143 -0.064 -0.006 | 0.039 -0.160 -0.207 | 0.075 0.039 -0.132 |
| Ca8 | -0.014 -0.010 0.055 | 0.022 0.041 0.014 | 0.033 -0.026 0.018 | 0.011 0.035 -0.059 | 0.001 -0.015 -0.028 |
| Ca9 | -0.007 0.033 -0.055 | 0.041 0.025 0.030 | 0.091 -0.092 -0.057 | 0.061 0.143 0.129 | -0.162 -0.089 -0.477 |
| Ca10 | 0.042 0.007 -0.049 | 0.052 -0.034 0.000 | -0.046 0.094 -0.054 | 0.047 -0.105 0.087 | 0.024 0.102 0.164 |
| Ag1 | 0.159 0.062 0.101 | -0.090 -0.107 -0.083 | -0.266 0.113 -0.107 | 0.006 -0.001 0.006 | 0.003 0.012 0.020 |
| Ag2 | 0.080 -0.024 0.004 | -0.140 0.025 0.205 | -0.199 0.350 0.318 | 0.008 -0.015 0.029 | 0.001 0.007 0.008 |
| Ag3 | 0.160 0.095 -0.106 | 0.251 -0.094 -0.009 | -0.159 0.098 -0.179 | 0.002 0.013 -0.004 | 0.010 -0.007 0.023 |
| Hg1 | -0.399 -0.268 0.674 | -0.645 -0.001 -0.446 | 0.003 -0.318 0.091 | -0.003 -0.009 -0.004 | 0.001 0.016 -0.006 |

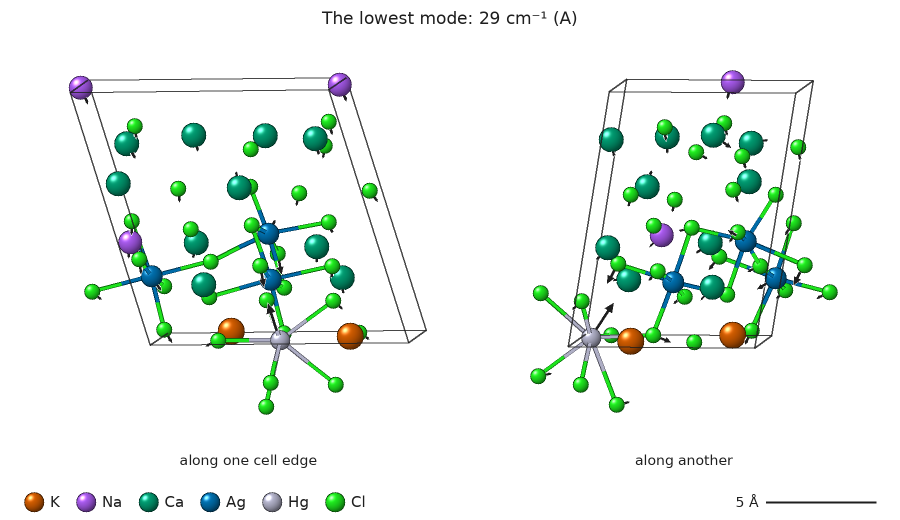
The lowest mode of polymorph F1 of K2Na2Ca10Ag3HgCl28, at 29 cm⁻¹ (A). Its kinetic energy and motion: Hg 69%, Cl 16%. The arrows give the atoms' displacements, much enlarged and seen along two edges of the cell. Those under 15% of the largest are left out.

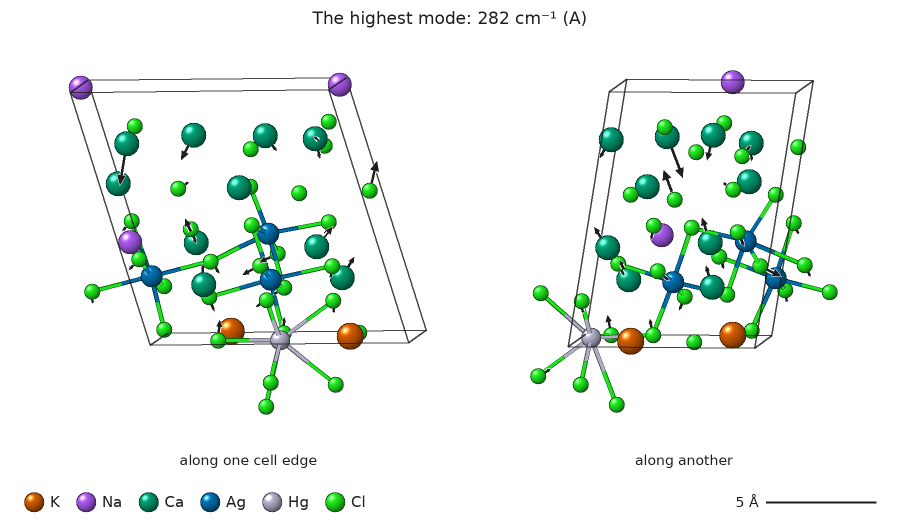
The highest mode of polymorph F1 of K2Na2Ca10Ag3HgCl28, at 282 cm⁻¹ (A). Its kinetic energy and motion: Ca 56%, Cl 44%; stretches Ca–Cl. The arrows give the atoms' displacements, much enlarged and seen along two edges of the cell. Those under 15% of the largest are left out.

### Convergence and error bars

To test the settings, a mode was frozen in, by 0.03 Å for the atom that moves most, in both senses. The table has its normal coordinate Q in Å √amu, and the returned forces projected on it, in eV/(Å √amu). The frequency is 521.47 times the root of (F₋ − F₊)/2Q.

| Mode | k-mesh | Cutoff (eV) | Q | F₊ | F₋ | cm⁻¹ |
| --- | --- | --- | --- | --- | --- | --- |
| 29 cm⁻¹ (A) | 4×3×3 | 500 | 0.51292 | -0.001583 | 0.001659 | 29.31 |
| 29 cm⁻¹ (A) | 6×5×5 | 500 | 0.51292 | -0.001583 | 0.001659 | 29.31 |
| 29 cm⁻¹ (A) | 4×3×3 | 650 | 0.51292 | -0.001568 | 0.001673 | 29.31 |
| 282 cm⁻¹ (A) | 4×3×3 | 500 | 0.37130 | -0.110542 | 0.106613 | 281.99 |
| 282 cm⁻¹ (A) | 6×5×5 | 500 | 0.37130 | -0.110542 | 0.106613 | 281.99 |
| 282 cm⁻¹ (A) | 4×3×3 | 650 | 0.37130 | -0.110552 | 0.106660 | 282.03 |

So the mode at 29 cm⁻¹ (A) moves by 0.00 for the finer mesh, 0.00 for the higher cutoff, 0.01 for freezing the mode in place of single atoms and 0.04 for the noise in the force constants, which add in quadrature to ±0.1 cm⁻¹.

So the mode at 282 cm⁻¹ (A) moves by 0.00 for the finer mesh, 0.04 for the higher cutoff, 0.35 for freezing the mode in place of single atoms and 0.02 for the noise in the force constants, which add in quadrature to ±0.4 cm⁻¹.

The error bars are numerical, and rounded up. They leave out the functional's own error, which is usually the larger, and all effects of temperature.

### Against the learned potential

The search for structures calculated the same modes in its learned interatomic potential, which is neither PET-MAD nor PET-OMat, and returned the frequencies in the last column.

| Place | DFT (cm⁻¹) | Potential (cm⁻¹) |
| --- | --- | --- |
| 1 | 29 | 29 |
| 2 | 31 | 31 |
| 3 | 34 | 33 |
| 4 | 36 | 34 |
| 5 | 39 | 39 |
| 6 | 41 | 40 |
| 7 | 42 | 42 |
| 8 | 43 | 44 |
| 9 | 46 | 46 |
| 10 | 52 | 50 |
| 11 | 52 | 52 |
| 12 | 53 | 53 |
| 13 | 54 | 53 |
| 14 | 55 | 56 |
| 15 | 58 | 58 |
| 16 | 60 | 60 |
| 17 | 61 | 60 |
| 18 | 63 | 64 |
| 19 | 64 | 65 |
| 20 | 66 | 66 |
| 21 | 69 | 68 |
| 22 | 71 | 71 |
| 23 | 71 | 71 |
| 24 | 76 | 76 |
| 25 | 76 | 76 |
| 26 | 79 | 80 |
| 27 | 81 | 80 |
| 28 | 82 | 82 |
| 29 | 83 | 84 |
| 30 | 86 | 84 |
| 31 | 87 | 87 |
| 32 | 88 | 88 |
| 33 | 90 | 89 |
| 34 | 91 | 90 |
| 35 | 91 | 90 |
| 36 | 93 | 93 |
| 37 | 94 | 93 |
| 38 | 98 | 96 |
| 39 | 99 | 98 |
| 40 | 100 | 99 |
| 41 | 101 | 100 |
| 42 | 102 | 102 |
| 43 | 104 | 104 |
| 44 | 105 | 105 |
| 45 | 107 | 108 |
| 46 | 109 | 108 |
| 47 | 110 | 110 |
| 48 | 111 | 112 |
| 49 | 113 | 113 |
| 50 | 116 | 116 |
| 51 | 117 | 116 |
| 52 | 119 | 118 |
| 53 | 121 | 120 |
| 54 | 121 | 121 |
| 55 | 124 | 123 |
| 56 | 124 | 125 |
| 57 | 125 | 125 |
| 58 | 128 | 128 |
| 59 | 129 | 130 |
| 60 | 130 | 130 |
| 61 | 132 | 131 |
| 62 | 134 | 135 |
| 63 | 136 | 137 |
| 64 | 138 | 139 |
| 65 | 139 | 140 |
| 66 | 141 | 142 |
| 67 | 144 | 144 |
| 68 | 144 | 145 |
| 69 | 148 | 148 |
| 70 | 149 | 150 |
| 71 | 151 | 151 |
| 72 | 152 | 153 |
| 73 | 153 | 155 |
| 74 | 156 | 157 |
| 75 | 157 | 158 |
| 76 | 159 | 159 |
| 77 | 160 | 160 |
| 78 | 161 | 162 |
| 79 | 164 | 164 |
| 80 | 165 | 166 |
| 81 | 167 | 167 |
| 82 | 168 | 168 |
| 83 | 169 | 170 |
| 84 | 171 | 171 |
| 85 | 173 | 173 |
| 86 | 175 | 175 |
| 87 | 175 | 177 |
| 88 | 177 | 178 |
| 89 | 178 | 179 |
| 90 | 179 | 180 |
| 91 | 183 | 184 |
| 92 | 183 | 185 |
| 93 | 187 | 189 |
| 94 | 189 | 190 |
| 95 | 191 | 191 |
| 96 | 191 | 192 |
| 97 | 191 | 194 |
| 98 | 194 | 197 |
| 99 | 199 | 200 |
| 100 | 201 | 203 |
| 101 | 203 | 206 |
| 102 | 205 | 208 |
| 103 | 207 | 209 |
| 104 | 209 | 211 |
| 105 | 211 | 213 |
| 106 | 212 | 214 |
| 107 | 214 | 217 |
| 108 | 215 | 218 |
| 109 | 217 | 220 |
| 110 | 220 | 222 |
| 111 | 221 | 224 |
| 112 | 222 | 225 |
| 113 | 226 | 228 |
| 114 | 229 | 230 |
| 115 | 234 | 236 |
| 116 | 240 | 243 |
| 117 | 242 | 244 |
| 118 | 246 | 250 |
| 119 | 247 | 251 |
| 120 | 249 | 253 |
| 121 | 249 | 254 |
| 122 | 250 | 254 |
| 123 | 252 | 256 |
| 124 | 253 | 259 |
| 125 | 256 | 261 |
| 126 | 257 | 262 |
| 127 | 257 | 263 |
| 128 | 260 | 264 |
| 129 | 262 | 267 |
| 130 | 265 | 270 |
| 131 | 268 | 273 |
| 132 | 270 | 276 |
| 133 | 272 | 278 |
| 134 | 277 | 283 |
| 135 | 282 | 288 |

Paired in order of frequency, the learned potential's 135 optical modes differ from DFT's by 2 cm⁻¹ in root mean square, and by 6 at most. Above 100 cm⁻¹ the potential is 0.7% higher at the median. Its lowest is 29 cm⁻¹ and its highest 288. Each method is on its own relaxed cell.

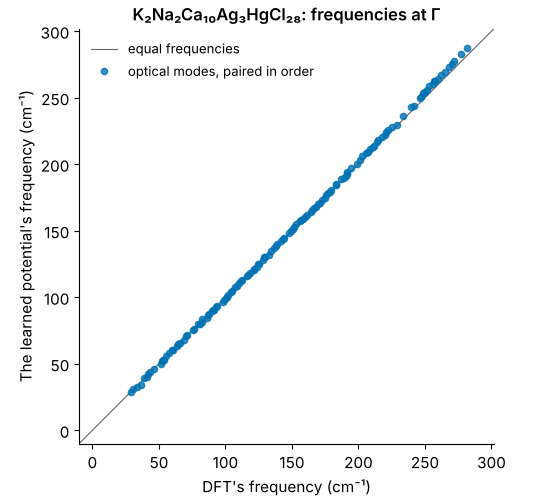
The optical frequencies at Γ of polymorph F1 of K2Na2Ca10Ag3HgCl28, in the learned potential against DFT, paired in order of frequency and not by symmetry. An imaginary frequency is drawn as negative.

```
Our DFT code, r²SCAN+rVV10 with spin, a relaxation of the cell and the atoms: 46 atoms (P1 at rest), 4×3×3 k-points, 500 eV, 17 s on one NVIDIA H100 GPU
Our DFT code, r²SCAN+rVV10 with spin, the forces and stress at rest: 46 atoms (P1 at rest), 4×3×3 k-points, 500 eV, 9 s on one NVIDIA H100 GPU
Our DFT code, r²SCAN+rVV10 with spin, the forces of a displaced cell: 46 atoms (P1 at rest), 4×3×3 k-points, 500 eV, 8 s (median of 276 runs) on one NVIDIA H100 GPU
Our DFT code, r²SCAN+rVV10 with spin, the forces of a frozen mode: 46 atoms (P1 at rest), 4×3×3 k-points, 500 eV, 8 s (median of 4 runs) on one NVIDIA H100 GPU
Our DFT code, r²SCAN+rVV10 with spin, the forces of a frozen mode: 46 atoms (P1 at rest), 6×5×5 k-points, 500 eV, 22 s (median of 4 runs) on one NVIDIA H100 GPU
Our DFT code, r²SCAN+rVV10 with spin, the forces of a frozen mode: 46 atoms (P1 at rest), 4×3×3 k-points, 650 eV, 11 s (median of 4 runs) on one NVIDIA H100 GPU
```

### Limits

Only Γ was calculated, so these modes say nothing of distortions that enlarge the cell. They are harmonic, at 0 K.

## Permittivity and Born charges: polymorph F1 of K2Na2Ca10Ag3HgCl28

The state of this polymorph that was run is F1-1.

### The electrons' response

A steady field polarises the electrons while the nuclei stay where they are. Density-functional perturbation theory gives that response, local fields included, here in HSE06 in our DFT code, starting from a mesh of 3×2×2 k-points. The cell is the one that was relaxed for the vibrations, in r²SCAN+rVV10, and the axes are its Cartesian ones. The gap in this run is 1.17 eV.

It printed the following, with the sites numbered from 0 in the order Na1, Na2, Cl1, Cl2, Cl3, Cl4, Cl5, Cl6, Cl7, Cl8, Cl9, Cl10, Cl11, Cl12, Cl13, Cl14, Cl15, Cl16, Cl17, Cl18, Cl19, Cl20, Cl21, Cl22, Cl23, Cl24, Cl25, Cl26, Cl27, Cl28, K1, K2, Ca1, Ca2, Ca3, Ca4, Ca5, Ca6, Ca7, Ca8, Ca9, Ca10, Ag1, Ag2, Ag3, Hg1.

```
  ε∞ (high-frequency dielectric tensor):
        2.944954    -0.004969     0.005959
       -0.004969     2.923851     0.008643
        0.005959     0.008643     2.894574
  Born effective charges Z* (e; rows j = field, columns β = displacement):
    site 0:
         1.20798   -0.04514   -0.09559
        -0.07000    1.17496   -0.00425
        -0.07780   -0.01949    1.07400
    site 1:
         1.27769    0.03681    0.03776
         0.06835    1.24030    0.01801
        -0.00072    0.02011    1.18881
    site 2:
        -1.51912    0.09867    0.23997
         0.08913   -1.07688    0.02922
         0.28622    0.06005   -0.98976
    site 3:
        -1.66369   -0.18329   -0.08456
        -0.11354   -0.79877   -0.03266
        -0.04511   -0.03010   -1.39275
    site 4:
        -1.20551    0.00519   -0.00725
        -0.00314   -1.25092   -0.03766
         0.01699   -0.00798   -1.07973
    site 5:
        -1.43946    0.10659   -0.22303
         0.11569   -1.24385    0.07366
        -0.21596   -0.01167   -1.10964
    site 6:
        -0.81982   -0.08538   -0.00753
        -0.17294   -1.48944    0.00687
         0.00412   -0.02693   -1.51079
    site 7:
        -1.06358   -0.02332    0.11501
         0.00485   -1.25076   -0.21279
         0.09201   -0.21684   -1.22145
    site 8:
        -1.12178    0.05076   -0.07335
         0.01600   -1.73337   -0.28530
        -0.11283   -0.26254   -0.94616
    site 9:
        -1.06384    0.04650    0.04289
         0.04896   -1.51947    0.26082
         0.05606    0.28709   -1.00036
    site 10:
        -1.10597   -0.01900   -0.17207
         0.01445   -1.21607    0.01037
        -0.21827    0.07592   -1.24514
    site 11:
        -0.69504   -0.17110    0.02484
        -0.14915   -1.26581    0.06737
         0.04058    0.07537   -1.63765
    site 12:
        -1.32892   -0.08720    0.00775
        -0.07923   -0.65298   -0.01555
         0.06678   -0.03767   -1.50839
    site 13:
        -1.31060    0.00012    0.03483
        -0.00894   -1.11279   -0.00404
        -0.00326   -0.01591   -1.13881
    site 14:
        -1.70131    0.16257    0.37192
         0.15666   -1.22058    0.18459
         0.48298    0.22033   -0.99759
    site 15:
        -1.70059    0.11625   -0.28719
         0.13892   -1.15716   -0.06444
        -0.27229   -0.09851   -0.83735
    site 16:
        -1.48909    0.10263    0.26929
         0.13021   -1.12955   -0.01631
         0.29456    0.01423   -0.97575
    site 17:
        -0.96815   -0.09756   -0.01394
        -0.09475   -1.00613   -0.01545
        -0.05272   -0.04718   -1.54147
    site 18:
        -1.16389    0.01633    0.00194
         0.01551   -1.38107    0.12859
         0.03040    0.16670   -1.22858
    site 19:
        -1.20685    0.12533   -0.06820
         0.11932   -1.47166   -0.06451
        -0.07522   -0.13879   -0.92851
    site 20:
        -0.95456   -0.08868   -0.00183
        -0.09824   -0.94712    0.05748
         0.01508    0.05157   -1.60615
    site 21:
        -1.14181   -0.01423    0.12669
        -0.03342   -1.08876   -0.13387
         0.09678   -0.14186   -1.24745
    site 22:
        -1.25256    0.02068   -0.07371
         0.03728   -1.52240   -0.19022
        -0.11506   -0.18803   -0.99732
    site 23:
        -1.08856    0.03492   -0.00806
         0.02666   -1.46597    0.23086
        -0.03644    0.25147   -1.15109
    site 24:
        -1.35965    0.06376   -0.26724
         0.02861   -1.10675    0.10295
        -0.28787    0.12960   -1.19734
    site 25:
        -0.69027   -0.14400    0.01304
        -0.17214   -1.29836    0.04716
         0.01162    0.05440   -1.63286
    site 26:
        -1.36280   -0.08083   -0.12547
        -0.07813   -0.74510   -0.14354
        -0.12412   -0.11497   -1.34364
    site 27:
        -1.17978    0.02034   -0.00000
         0.03829   -1.36260   -0.31466
        -0.01277   -0.20408   -1.24865
    site 28:
        -1.31754    0.15564    0.16248
         0.16007   -1.38181    0.15750
         0.19304    0.18235   -0.83735
    site 29:
        -1.60213    0.13473   -0.28182
         0.13874   -1.36093   -0.12755
        -0.27737   -0.16101   -0.84117
    site 30:
         1.21633   -0.01072    0.01488
        -0.05232    1.24333    0.02352
         0.01407    0.03404    1.16168
    site 31:
         1.18133   -0.04492    0.02279
        -0.04039    1.26522    0.00055
         0.01585    0.00131    1.15255
    site 32:
         2.27836    0.12471    0.04052
         0.07835    2.27551    0.00646
        -0.05003   -0.10440    2.27216
    site 33:
         2.36398   -0.06700    0.19642
        -0.06353    2.18470    0.14767
         0.04855    0.17779    2.33195
    site 34:
         2.38557    0.11571    0.03262
         0.12082    2.47690    0.12250
         0.14926    0.06267    2.56680
    site 35:
         2.34279   -0.12805    0.15049
        -0.15013    2.30224   -0.04552
         0.15110   -0.02516    2.42082
    site 36:
         2.41048   -0.09905   -0.15965
        -0.05771    2.42489   -0.12660
        -0.11011   -0.01081    2.13622
    site 37:
         2.28647    0.07294    0.01579
         0.15540    2.46802   -0.08368
        -0.01274   -0.10330    2.20526
    site 38:
         2.15925   -0.08309   -0.00488
        -0.13391    2.33766    0.16304
         0.08868    0.12919    2.32073
    site 39:
         2.49937    0.12724    0.10455
         0.11721    2.31472   -0.05503
         0.05397   -0.02076    2.64798
    site 40:
         2.34797   -0.16999    0.25656
        -0.15896    2.38856    0.25969
         0.16366    0.13935    2.29516
    site 41:
         2.44352   -0.02693   -0.10865
         0.01275    2.38927    0.02200
        -0.04075   -0.02717    2.15606
    site 42:
         1.31521   -0.05072   -0.10708
        -0.06267    1.25061   -0.04007
        -0.13377   -0.07476    1.27462
    site 43:
         1.41141   -0.02560   -0.13641
        -0.04174    1.18892   -0.12446
        -0.05282   -0.12396    1.22840
    site 44:
         1.23690   -0.06738   -0.01290
        -0.08569    1.38420   -0.12741
        -0.04717   -0.08332    1.28848
    site 45:
         2.15225    0.07475    0.03738
         0.08846    1.94704    0.14469
         0.00284    0.16369    1.67120
  Z* charge neutrality: 9.711e-4 e pre-enforcement
```

The principal values of the electronic permittivity ε∞ are 2.891, 2.926 and 2.946, with a mean of 2.921. Their square roots, 1.700, 1.710 and 1.717, are the refractive indices well below the gap and above the vibrations.

The log of the vibrations tells of the spins.

With spin, this code has no perturbation theory for an electric field in r²SCAN, so that is in the hybrid HSE06, without a U, on the same structure and in the same spin order.

### Born charges

A Born charge Z*(αβ) is the dipole along α that appears for each Å that the atom moves along β, which is also the force along β in a field along α. The charges have to sum to zero over the cell. Our DFT code's raw ones missed that by 0.00097 e, which it took off itself. The printed tensors come to the following in e, for one atom of each site:

| Site | Atoms | Mean | Principal values of the symmetric part |
| --- | --- | --- | --- |
| Na1 | 1 | 1.152 | 1.02 1.16 1.27 |
| Na2 | 1 | 1.236 | 1.18 1.20 1.32 |
| Cl1 | 1 | -1.195 | -1.64 -1.10 -0.85 |
| Cl2 | 1 | -1.285 | -1.70 -1.38 -0.77 |
| Cl3 | 1 | -1.179 | -1.25 -1.21 -1.08 |
| Cl4 | 1 | -1.264 | -1.59 -1.21 -1.00 |
| Cl5 | 1 | -1.273 | -1.52 -1.50 -0.80 |
| Cl6 | 1 | -1.179 | -1.46 -1.12 -0.95 |
| Cl7 | 1 | -1.267 | -1.82 -1.15 -0.83 |
| Cl8 | 1 | -1.195 | -1.64 -1.08 -0.86 |
| Cl9 | 1 | -1.189 | -1.39 -1.21 -0.97 |
| Cl10 | 1 | -1.199 | -1.66 -1.29 -0.65 |
| Cl11 | 1 | -1.163 | -1.52 -1.33 -0.64 |
| Cl12 | 1 | -1.187 | -1.31 -1.14 -1.11 |
| Cl13 | 1 | -1.306 | -1.91 -1.33 -0.68 |
| Cl14 | 1 | -1.232 | -1.80 -1.17 -0.72 |
| Cl15 | 1 | -1.198 | -1.64 -1.11 -0.84 |
| Cl16 | 1 | -1.172 | -1.55 -1.08 -0.89 |
| Cl17 | 1 | -1.258 | -1.47 -1.18 -1.13 |
| Cl18 | 1 | -1.202 | -1.53 -1.20 -0.88 |
| Cl19 | 1 | -1.169 | -1.61 -1.04 -0.86 |
| Cl20 | 1 | -1.159 | -1.36 -1.15 -0.97 |
| Cl21 | 1 | -1.257 | -1.58 -1.28 -0.91 |
| Cl22 | 1 | -1.235 | -1.60 -1.09 -1.02 |
| Cl23 | 1 | -1.221 | -1.59 -1.12 -0.96 |
| Cl24 | 1 | -1.207 | -1.64 -1.33 -0.65 |
| Cl25 | 1 | -1.151 | -1.51 -1.23 -0.71 |
| Cl26 | 1 | -1.264 | -1.57 -1.18 -1.04 |
| Cl27 | 1 | -1.179 | -1.51 -1.31 -0.71 |
| Cl28 | 1 | -1.268 | -1.72 -1.39 -0.70 |
| K1 | 1 | 1.207 | 1.14 1.21 1.27 |
| K2 | 1 | 1.200 | 1.14 1.18 1.28 |
| Ca1 | 1 | 2.275 | 2.17 2.27 2.39 |
| Ca2 | 1 | 2.294 | 2.03 2.36 2.49 |
| Ca3 | 1 | 2.476 | 2.30 2.44 2.69 |
| Ca4 | 1 | 2.355 | 2.16 2.32 2.59 |
| Ca5 | 1 | 2.324 | 2.06 2.41 2.50 |
| Ca6 | 1 | 2.320 | 2.16 2.25 2.54 |
| Ca7 | 1 | 2.273 | 2.06 2.27 2.48 |
| Ca8 | 1 | 2.487 | 2.24 2.54 2.68 |
| Ca9 | 1 | 2.344 | 1.96 2.53 2.55 |
| Ca10 | 1 | 2.330 | 2.14 2.39 2.46 |
| Ag1 | 1 | 1.280 | 1.12 1.30 1.42 |
| Ag2 | 1 | 1.276 | 1.06 1.31 1.45 |
| Ag3 | 1 | 1.303 | 1.16 1.29 1.46 |
| Hg1 | 1 | 1.923 | 1.60 1.98 2.19 |

The mean Born charges are +1.19 on Na (nominally +1), -1.22 on Cl (nominally -1), +1.20 on K (nominally +1), +2.35 on Ca (nominally +2), +1.29 on Ag (nominally +1) and +1.92 on Hg (nominally +1). A Born charge differs from the ion's own charge because electrons shift along the bonds as their lengths change. The nominal charges are only those assumed for the formula, and needn't be the ions' own.

### The lattice's part

In a slow field the ions move too, along the modes that were calculated for the vibrations at Γ. A mode with the mass-weighted eigenvector e has the dipole p(α) = Σ Z*(αβ) e(β)/√m, summed over the atoms, and adds 4π(e²/4πε₀) p(α) p(β)/(V ω²) to the permittivity, where e²/4πε₀ = 14.400 eV Å.

For the mode that adds most, at 29 cm⁻¹ (A), |p|² is 0.02059 e²/amu, ω² is 0.00316 eV/Å²/amu and V is 1174.05 Å³. So it adds 4π × 14.400 × 0.02059/(1174.05 × 0.00316) = 1.005 to the trace, or 0.335 to the mean. All the real modes that carry a dipole follow.

| cm⁻¹ | Symmetry | Dipole p (e/√amu) | Δε xx | yy | zz | yz | xz | xy | Mean |
| --- | --- | --- | --- | --- | --- | --- | --- | --- | --- |
| 29.3 | A | -0.0229 -0.0410 0.1356 | 0.025 | 0.082 | 0.898 | -0.271 | -0.151 | 0.046 | 0.335 |
| 30.6 | A | -0.0410 -0.0205 -0.0665 | 0.075 | 0.019 | 0.198 | 0.061 | 0.122 | 0.038 | 0.097 |
| 33.9 | A | -0.0513 0.0438 0.0095 | 0.096 | 0.070 | 0.003 | 0.015 | -0.018 | -0.082 | 0.056 |
| 36.3 | A | 0.0058 0.0223 0.0253 | 0.001 | 0.016 | 0.020 | 0.018 | 0.005 | 0.004 | 0.012 |
| 39.1 | A | -0.0263 0.0448 -0.0295 | 0.019 | 0.055 | 0.024 | -0.036 | 0.021 | -0.032 | 0.033 |
| 41.1 | A | -0.0252 0.0079 0.1254 | 0.016 | 0.002 | 0.391 | 0.025 | -0.078 | -0.005 | 0.136 |
| 41.9 | A | -0.0009 -0.0517 0.0651 | 0.000 | 0.064 | 0.101 | -0.080 | -0.001 | 0.001 | 0.055 |
| 43.2 | A | -0.0314 -0.0642 -0.1317 | 0.022 | 0.092 | 0.389 | 0.190 | 0.093 | 0.045 | 0.168 |
| 46.4 | A | -0.0274 -0.0148 0.0693 | 0.015 | 0.004 | 0.094 | -0.020 | -0.037 | 0.008 | 0.037 |
| 51.6 | A | -0.0284 0.0454 -0.0611 | 0.013 | 0.032 | 0.059 | -0.044 | 0.027 | -0.020 | 0.035 |
| 52.4 | A | -0.0485 -0.0487 0.0958 | 0.036 | 0.036 | 0.140 | -0.071 | -0.071 | 0.036 | 0.071 |
| 53.2 | A | 0.0561 -0.0498 0.1378 | 0.047 | 0.037 | 0.282 | -0.102 | 0.115 | -0.041 | 0.122 |
| 54.1 | A | -0.0941 -0.1230 0.1178 | 0.127 | 0.216 | 0.199 | -0.207 | -0.159 | 0.166 | 0.181 |
| 55.4 | A | -0.0512 0.0000 -0.0193 | 0.036 | 0.000 | 0.005 | 0.000 | 0.013 | 0.000 | 0.014 |
| 57.7 | A | -0.0050 -0.0244 -0.0593 | 0.000 | 0.007 | 0.044 | 0.018 | 0.004 | 0.002 | 0.017 |
| 60.2 | A | 0.0956 -0.1202 0.0364 | 0.106 | 0.167 | 0.015 | -0.051 | 0.040 | -0.133 | 0.096 |
| 60.5 | A | 0.0205 -0.0089 0.0007 | 0.005 | 0.001 | 0.000 | 0.000 | 0.000 | -0.002 | 0.002 |
| 63.4 | A | -0.0924 0.0108 -0.0651 | 0.089 | 0.001 | 0.044 | -0.007 | 0.063 | -0.010 | 0.045 |
| 64.4 | A | -0.0818 -0.0504 0.0826 | 0.068 | 0.026 | 0.069 | -0.042 | -0.068 | 0.042 | 0.054 |
| 66.1 | A | -0.0270 -0.0019 -0.0884 | 0.007 | 0.000 | 0.075 | 0.002 | 0.023 | 0.000 | 0.027 |
| 68.5 | A | 0.0461 0.0353 0.1150 | 0.019 | 0.011 | 0.118 | 0.036 | 0.047 | 0.015 | 0.049 |
| 70.6 | A | 0.0185 -0.0152 -0.0087 | 0.003 | 0.002 | 0.001 | 0.001 | -0.001 | -0.002 | 0.002 |
| 71.0 | A | 0.0456 0.0269 0.0024 | 0.017 | 0.006 | 0.000 | 0.001 | 0.001 | 0.010 | 0.008 |
| 75.6 | A | -0.0131 -0.0687 0.0127 | 0.001 | 0.035 | 0.001 | -0.006 | -0.001 | 0.007 | 0.012 |
| 76.2 | A | 0.0205 0.0092 0.0727 | 0.003 | 0.001 | 0.038 | 0.005 | 0.011 | 0.001 | 0.014 |
| 79.3 | A | -0.0861 -0.0388 -0.0403 | 0.049 | 0.010 | 0.011 | 0.010 | 0.023 | 0.022 | 0.023 |
| 81.0 | A | -0.0471 -0.0539 0.0732 | 0.014 | 0.019 | 0.034 | -0.025 | -0.022 | 0.016 | 0.022 |
| 82.0 | A | -0.1418 0.0521 -0.0845 | 0.125 | 0.017 | 0.044 | -0.027 | 0.075 | -0.046 | 0.062 |
| 82.7 | A | 0.0479 0.0072 -0.0391 | 0.014 | 0.000 | 0.009 | -0.002 | -0.011 | 0.002 | 0.008 |
| 85.8 | A | -0.0272 -0.0370 -0.0757 | 0.004 | 0.008 | 0.033 | 0.016 | 0.012 | 0.006 | 0.015 |
| 86.9 | A | -0.1255 -0.1491 0.0991 | 0.087 | 0.123 | 0.055 | -0.082 | -0.069 | 0.104 | 0.088 |
| 87.8 | A | 0.0340 -0.0221 0.0939 | 0.006 | 0.003 | 0.048 | -0.011 | 0.017 | -0.004 | 0.019 |
| 90.1 | A | -0.0131 -0.0244 0.0073 | 0.001 | 0.003 | 0.000 | -0.001 | 0.000 | 0.002 | 0.001 |
| 90.8 | A | -0.1742 0.0284 0.0349 | 0.154 | 0.004 | 0.006 | 0.005 | -0.031 | -0.025 | 0.055 |
| 91.4 | A | 0.1932 -0.0280 0.0429 | 0.187 | 0.004 | 0.009 | -0.006 | 0.042 | -0.027 | 0.067 |
| 93.0 | A | -0.0146 0.0956 -0.0106 | 0.001 | 0.044 | 0.001 | -0.005 | 0.001 | -0.007 | 0.015 |
| 93.5 | A | -0.0525 -0.0457 0.0414 | 0.013 | 0.010 | 0.008 | -0.009 | -0.010 | 0.011 | 0.010 |
| 98.0 | A | -0.0594 -0.0161 0.0806 | 0.015 | 0.001 | 0.028 | -0.006 | -0.021 | 0.004 | 0.015 |
| 98.7 | A | 0.0091 0.0185 -0.0175 | 0.000 | 0.001 | 0.001 | -0.001 | -0.001 | 0.001 | 0.001 |
| 100.2 | A | -0.0597 -0.0402 -0.1218 | 0.015 | 0.007 | 0.062 | 0.020 | 0.030 | 0.010 | 0.028 |
| 101.4 | A | -0.0371 0.0640 -0.0036 | 0.006 | 0.017 | 0.000 | -0.001 | 0.001 | -0.010 | 0.007 |
| 102.2 | A | 0.0717 -0.0085 0.0223 | 0.021 | 0.000 | 0.002 | -0.001 | 0.006 | -0.002 | 0.008 |
| 104.1 | A | 0.1204 -0.0136 -0.0596 | 0.056 | 0.001 | 0.014 | 0.003 | -0.028 | -0.006 | 0.023 |
| 105.1 | A | 0.0238 0.1614 0.3054 | 0.002 | 0.099 | 0.354 | 0.187 | 0.028 | 0.015 | 0.152 |
| 107.4 | A | -0.1736 -0.0485 -0.1010 | 0.109 | 0.009 | 0.037 | 0.018 | 0.064 | 0.031 | 0.052 |
| 109.0 | A | 0.0001 0.0734 0.1773 | 0.000 | 0.019 | 0.111 | 0.046 | 0.000 | 0.000 | 0.043 |
| 110.4 | A | -0.0568 0.0298 0.1427 | 0.011 | 0.003 | 0.070 | 0.015 | -0.028 | -0.006 | 0.028 |
| 111.5 | A | -0.0747 -0.0290 0.1369 | 0.019 | 0.003 | 0.063 | -0.013 | -0.034 | 0.007 | 0.028 |
| 112.6 | A | -0.2171 0.0576 -0.0719 | 0.156 | 0.011 | 0.017 | -0.014 | 0.052 | -0.041 | 0.061 |
| 116.2 | A | 0.0002 -0.0042 0.0478 | 0.000 | 0.000 | 0.007 | -0.001 | 0.000 | 0.000 | 0.002 |
| 117.1 | A | 0.0418 -0.1943 -0.0872 | 0.005 | 0.115 | 0.023 | 0.052 | -0.011 | -0.025 | 0.048 |
| 118.6 | A | -0.1010 -0.2309 -0.0963 | 0.030 | 0.159 | 0.028 | 0.066 | 0.029 | 0.070 | 0.072 |
| 121.1 | A | 0.0286 0.1134 -0.0911 | 0.002 | 0.037 | 0.024 | -0.029 | -0.007 | 0.009 | 0.021 |
| 121.5 | A | -0.0774 0.0518 -0.0837 | 0.017 | 0.008 | 0.020 | -0.012 | 0.018 | -0.011 | 0.015 |
| 123.5 | A | 0.1153 -0.0181 -0.0621 | 0.037 | 0.001 | 0.011 | 0.003 | -0.020 | -0.006 | 0.016 |
| 124.4 | A | -0.1758 -0.1003 -0.0332 | 0.084 | 0.027 | 0.003 | 0.009 | 0.016 | 0.048 | 0.038 |
| 124.9 | A | -0.0526 -0.0680 -0.0062 | 0.007 | 0.012 | 0.000 | 0.001 | 0.001 | 0.010 | 0.007 |
| 128.0 | A | -0.1787 0.1965 -0.0429 | 0.082 | 0.099 | 0.005 | -0.022 | 0.020 | -0.090 | 0.062 |
| 129.3 | A | 0.1192 -0.1460 0.1090 | 0.036 | 0.053 | 0.030 | -0.040 | 0.033 | -0.044 | 0.040 |
| 129.6 | A | 0.0338 0.1005 0.0233 | 0.003 | 0.025 | 0.001 | 0.006 | 0.002 | 0.008 | 0.010 |
| 132.4 | A | -0.0214 -0.2951 -0.2118 | 0.001 | 0.208 | 0.107 | 0.149 | 0.011 | 0.015 | 0.105 |
| 134.0 | A | -0.0684 0.1775 0.1226 | 0.011 | 0.073 | 0.035 | 0.051 | -0.020 | -0.028 | 0.040 |
| 136.5 | A | -0.1752 -0.0796 -0.2171 | 0.069 | 0.014 | 0.106 | 0.039 | 0.086 | 0.031 | 0.063 |
| 138.3 | A | -0.1245 0.0427 0.0117 | 0.034 | 0.004 | 0.000 | 0.001 | -0.003 | -0.012 | 0.013 |
| 138.8 | A | -0.0815 0.0070 0.0728 | 0.014 | 0.000 | 0.012 | 0.001 | -0.013 | -0.001 | 0.009 |
| 141.4 | A | 0.3106 -0.0446 0.1587 | 0.202 | 0.004 | 0.053 | -0.015 | 0.103 | -0.029 | 0.086 |
| 143.6 | A | -0.0762 -0.0873 -0.0333 | 0.012 | 0.015 | 0.002 | 0.006 | 0.005 | 0.014 | 0.010 |
| 144.4 | A | -0.0433 0.1074 0.1532 | 0.004 | 0.023 | 0.047 | 0.033 | -0.013 | -0.009 | 0.025 |
| 147.8 | A | -0.0119 0.0114 0.2052 | 0.000 | 0.000 | 0.081 | 0.005 | -0.005 | 0.000 | 0.027 |
| 149.5 | A | -0.1106 -0.0334 0.2414 | 0.023 | 0.002 | 0.109 | -0.015 | -0.050 | 0.007 | 0.045 |
| 150.5 | A | 0.0190 0.1496 -0.0512 | 0.001 | 0.041 | 0.005 | -0.014 | -0.002 | 0.005 | 0.016 |
| 151.7 | A | -0.1121 -0.1644 0.1484 | 0.023 | 0.049 | 0.040 | -0.044 | -0.030 | 0.034 | 0.037 |
| 153.1 | A | -0.0854 0.2120 0.0345 | 0.013 | 0.080 | 0.002 | 0.013 | -0.005 | -0.032 | 0.032 |
| 155.7 | A | -0.0210 0.0271 -0.3538 | 0.001 | 0.001 | 0.216 | -0.017 | 0.013 | -0.001 | 0.073 |
| 157.1 | A | -0.1434 -0.1172 0.1568 | 0.035 | 0.023 | 0.042 | -0.031 | -0.038 | 0.029 | 0.033 |
| 158.6 | A | 0.1945 -0.2647 0.0727 | 0.063 | 0.117 | 0.009 | -0.032 | 0.024 | -0.086 | 0.063 |
| 160.2 | A | 0.1260 0.0622 -0.0949 | 0.026 | 0.006 | 0.015 | -0.010 | -0.020 | 0.013 | 0.016 |
| 161.4 | A | -0.0441 -0.0311 0.0144 | 0.003 | 0.002 | 0.000 | -0.001 | -0.001 | 0.002 | 0.002 |
| 164.1 | A | -0.2586 -0.1970 -0.1551 | 0.104 | 0.060 | 0.037 | 0.048 | 0.062 | 0.079 | 0.067 |
| 165.0 | A | 0.0953 -0.1677 -0.0389 | 0.014 | 0.043 | 0.002 | 0.010 | -0.006 | -0.025 | 0.020 |
| 166.6 | A | -0.1056 -0.0984 -0.2897 | 0.017 | 0.015 | 0.127 | 0.043 | 0.046 | 0.016 | 0.053 |
| 167.8 | A | -0.1811 0.1147 0.1243 | 0.049 | 0.020 | 0.023 | 0.021 | -0.034 | -0.031 | 0.030 |
| 169.4 | A | 0.1794 0.2183 0.0716 | 0.047 | 0.070 | 0.007 | 0.023 | 0.019 | 0.057 | 0.041 |
| 171.1 | A | 0.0296 0.0424 -0.1115 | 0.001 | 0.003 | 0.018 | -0.007 | -0.005 | 0.002 | 0.007 |
| 172.7 | A | 0.0048 0.1278 -0.0066 | 0.000 | 0.023 | 0.000 | -0.001 | 0.000 | 0.001 | 0.008 |
| 174.6 | A | 0.0083 0.1354 -0.0622 | 0.000 | 0.025 | 0.005 | -0.012 | -0.001 | 0.002 | 0.010 |
| 175.4 | A | -0.2419 -0.2236 0.1065 | 0.080 | 0.068 | 0.015 | -0.032 | -0.035 | 0.074 | 0.054 |
| 176.9 | A | 0.0757 -0.0125 0.0012 | 0.008 | 0.000 | 0.000 | 0.000 | 0.000 | -0.001 | 0.003 |
| 178.5 | A | 0.0429 0.0404 -0.0617 | 0.002 | 0.002 | 0.005 | -0.003 | -0.003 | 0.002 | 0.003 |
| 179.4 | A | -0.0351 0.0465 -0.0072 | 0.002 | 0.003 | 0.000 | 0.000 | 0.000 | -0.002 | 0.001 |
| 182.8 | A | -0.0413 -0.0073 0.1798 | 0.002 | 0.000 | 0.041 | -0.002 | -0.009 | 0.000 | 0.014 |
| 183.2 | A | -0.1847 -0.0913 -0.1500 | 0.043 | 0.010 | 0.028 | 0.017 | 0.035 | 0.021 | 0.027 |
| 187.2 | A | 0.0706 -0.1154 -0.0453 | 0.006 | 0.016 | 0.002 | 0.006 | -0.004 | -0.010 | 0.008 |
| 189.1 | A | 0.0423 0.0055 -0.0699 | 0.002 | 0.000 | 0.006 | 0.000 | -0.003 | 0.000 | 0.003 |
| 190.7 | A | 0.1826 0.1534 0.0008 | 0.038 | 0.027 | 0.000 | 0.000 | 0.000 | 0.032 | 0.022 |
| 191.2 | A | 0.0642 0.1600 0.0019 | 0.005 | 0.029 | 0.000 | 0.000 | 0.000 | 0.012 | 0.011 |
| 191.5 | A | -0.1421 0.0033 -0.0011 | 0.023 | 0.000 | 0.000 | 0.000 | 0.000 | -0.001 | 0.008 |
| 194.4 | A | 0.0556 0.1481 0.0288 | 0.003 | 0.024 | 0.001 | 0.005 | 0.002 | 0.009 | 0.010 |
| 198.8 | A | -0.1393 0.1547 0.0498 | 0.021 | 0.025 | 0.003 | 0.008 | -0.007 | -0.023 | 0.016 |
| 200.8 | A | -0.1433 -0.4083 -0.1317 | 0.021 | 0.173 | 0.018 | 0.056 | 0.020 | 0.061 | 0.071 |
| 202.5 | A | 0.2184 -0.0288 0.1453 | 0.049 | 0.001 | 0.022 | -0.004 | 0.032 | -0.006 | 0.024 |
| 205.5 | A | -0.1629 -0.0274 -0.0192 | 0.026 | 0.001 | 0.000 | 0.001 | 0.003 | 0.004 | 0.009 |
| 207.4 | A | 0.0373 0.2171 -0.0184 | 0.001 | 0.046 | 0.000 | -0.004 | -0.001 | 0.008 | 0.016 |
| 208.8 | A | -0.2122 -0.2308 0.1763 | 0.043 | 0.051 | 0.030 | -0.039 | -0.036 | 0.047 | 0.041 |
| 211.2 | A | 0.3305 0.0162 -0.0359 | 0.103 | 0.000 | 0.001 | -0.001 | -0.011 | 0.005 | 0.035 |
| 211.6 | A | 0.1206 0.1087 -0.0629 | 0.014 | 0.011 | 0.004 | -0.006 | -0.007 | 0.012 | 0.009 |
| 213.7 | A | 0.2164 0.2596 -0.2300 | 0.043 | 0.062 | 0.049 | -0.055 | -0.046 | 0.052 | 0.051 |
| 214.6 | A | -0.6681 0.6875 0.0081 | 0.406 | 0.430 | 0.000 | 0.005 | -0.005 | -0.418 | 0.279 |
| 217.3 | A | -0.0693 0.0977 -0.0236 | 0.004 | 0.008 | 0.000 | -0.002 | 0.001 | -0.006 | 0.004 |
| 219.9 | A | 0.0654 -0.0183 0.1939 | 0.004 | 0.000 | 0.033 | -0.003 | 0.011 | -0.001 | 0.012 |
| 220.7 | A | 0.0097 0.3009 -0.0455 | 0.000 | 0.078 | 0.002 | -0.012 | 0.000 | 0.003 | 0.027 |
| 222.0 | A | 0.1207 -0.2435 0.1528 | 0.012 | 0.050 | 0.020 | -0.032 | 0.016 | -0.025 | 0.028 |
| 225.5 | A | -0.3127 -0.0957 -0.0067 | 0.081 | 0.008 | 0.000 | 0.001 | 0.002 | 0.025 | 0.029 |
| 229.0 | A | -0.1843 -0.1044 0.0909 | 0.027 | 0.009 | 0.007 | -0.008 | -0.013 | 0.015 | 0.014 |
| 233.7 | A | -0.1573 -0.0804 0.0892 | 0.019 | 0.005 | 0.006 | -0.006 | -0.011 | 0.010 | 0.010 |
| 239.7 | A | -0.2505 -0.0060 0.1118 | 0.046 | 0.000 | 0.009 | 0.000 | -0.020 | 0.001 | 0.018 |
| 241.8 | A | 0.0972 0.0035 -0.0874 | 0.007 | 0.000 | 0.005 | 0.000 | -0.006 | 0.000 | 0.004 |
| 246.1 | A | 0.4761 0.1059 -0.6408 | 0.157 | 0.008 | 0.284 | -0.047 | -0.211 | 0.035 | 0.150 |
| 246.7 | A | -0.0074 -0.1600 -0.3539 | 0.000 | 0.018 | 0.086 | 0.039 | 0.002 | 0.001 | 0.035 |
| 248.7 | A | 0.0946 0.1175 0.1841 | 0.006 | 0.009 | 0.023 | 0.015 | 0.012 | 0.008 | 0.013 |
| 249.1 | A | -0.0802 0.0163 0.6352 | 0.004 | 0.000 | 0.272 | 0.007 | -0.034 | -0.001 | 0.092 |
| 250.0 | A | -0.4678 -0.1224 -0.2594 | 0.147 | 0.010 | 0.045 | 0.021 | 0.081 | 0.038 | 0.067 |
| 251.7 | A | -0.4041 0.1316 -0.1965 | 0.108 | 0.011 | 0.026 | -0.017 | 0.053 | -0.035 | 0.048 |
| 253.2 | A | 0.1403 0.2782 0.1194 | 0.013 | 0.051 | 0.009 | 0.022 | 0.011 | 0.026 | 0.024 |
| 255.7 | A | 0.0315 -0.3115 0.2716 | 0.001 | 0.062 | 0.047 | -0.054 | 0.005 | -0.006 | 0.037 |
| 256.5 | A | 0.0491 -0.2811 0.1133 | 0.002 | 0.050 | 0.008 | -0.020 | 0.004 | -0.009 | 0.020 |
| 257.5 | A | 0.2751 -0.3942 0.1386 | 0.048 | 0.098 | 0.012 | -0.035 | 0.024 | -0.069 | 0.053 |
| 259.7 | A | 0.1240 0.4171 0.1961 | 0.010 | 0.108 | 0.024 | 0.051 | 0.015 | 0.032 | 0.047 |
| 261.9 | A | -0.1500 0.1921 -0.1246 | 0.014 | 0.023 | 0.009 | -0.015 | 0.011 | -0.018 | 0.015 |
| 264.8 | A | -0.2784 -0.0687 -0.3069 | 0.046 | 0.003 | 0.056 | 0.013 | 0.051 | 0.011 | 0.035 |
| 268.4 | A | 0.0393 -0.2950 -0.1765 | 0.001 | 0.051 | 0.018 | 0.030 | -0.004 | -0.007 | 0.023 |
| 270.3 | A | 0.1412 -0.0015 0.1002 | 0.011 | 0.000 | 0.006 | 0.000 | 0.008 | 0.000 | 0.006 |
| 271.8 | A | 0.0803 0.2375 0.1237 | 0.004 | 0.032 | 0.009 | 0.017 | 0.006 | 0.011 | 0.015 |
| 276.7 | A | 0.1696 0.1933 0.0629 | 0.016 | 0.020 | 0.002 | 0.007 | 0.006 | 0.018 | 0.013 |
| 281.6 | A | 0.1720 0.0680 -0.2205 | 0.016 | 0.002 | 0.026 | -0.008 | -0.020 | 0.006 | 0.015 |

With ε∞, the static permittivity is:

```
 7.670   0.104   0.224
 0.104   7.478  -0.252
 0.224  -0.252   9.643
```

Its principal values are 7.39, 7.71 and 9.69, with a mean of 8.26, of which the lattice gives 65%. It is the value at fixed cell shape, harmonic and at 0 K.

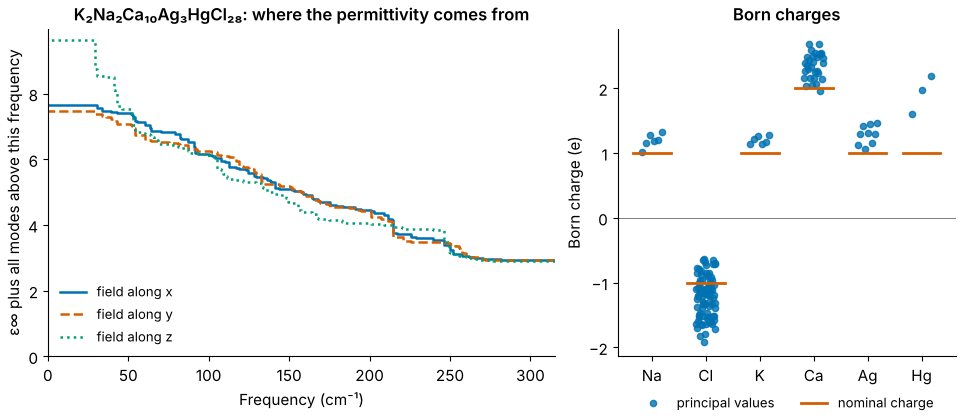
Left: the diagonal entries of the permittivity of polymorph F1 of K2Na2Ca10Ag3HgCl28, as ε∞ plus what each real polar mode adds, summed from the highest mode down, so that they reach the static values at zero frequency. Right: the three principal values of the Born charge of each site, by element.

### Longitudinal modes

A long longitudinal wave of polarisation carries its own field, which stiffens it. For a wave along the unit vector q, the dynamical matrix gains 4π(e²/4πε₀) (q·p)(q·p)′/(V q·ε∞·q) between any two polar modes. The table has the polar modes' frequencies in cm⁻¹, in order, without that field and for waves along each axis. A row needn't be one mode throughout, since the field mixes them.

| No field | q along x | q along y | q along z |
| --- | --- | --- | --- |
| 29.3 | 29.3 | 29.4 | 30.1 |
| 30.6 | 30.7 | 30.6 | 31.3 |
| 33.9 | 34.1 | 34.0 | 33.9 |
| 36.3 | 36.3 | 36.3 | 36.3 |
| 39.1 | 39.1 | 39.2 | 39.1 |
| 41.1 | 41.1 | 41.1 | 41.5 |
| 41.9 | 41.9 | 42.0 | 42.1 |
| 43.2 | 43.3 | 43.5 | 44.4 |
| 46.4 | 46.4 | 46.4 | 46.7 |
| 51.6 | 51.6 | 51.7 | 51.7 |
| 52.4 | 52.5 | 52.5 | 52.6 |
| 53.2 | 53.3 | 53.2 | 53.7 |
| 54.1 | 54.5 | 55.0 | 55.3 |
| 55.4 | 55.6 | 55.4 | 55.9 |
| 57.7 | 57.7 | 57.8 | 58.1 |
| 60.2 | 60.5 | 60.5 | 60.3 |
| 60.5 | 60.6 | 61.0 | 60.5 |
| 63.4 | 63.7 | 63.4 | 63.6 |
| 64.4 | 64.8 | 64.5 | 64.7 |
| 66.1 | 66.1 | 66.1 | 66.5 |
| 68.5 | 68.6 | 68.6 | 69.4 |
| 70.6 | 70.6 | 70.6 | 70.6 |
| 71.0 | 71.1 | 71.0 | 71.0 |
| 75.6 | 75.6 | 75.8 | 75.6 |
| 76.2 | 76.2 | 76.2 | 76.4 |
| 79.3 | 79.5 | 79.4 | 79.4 |
| 81.0 | 81.1 | 81.1 | 81.2 |
| 82.0 | 82.5 | 82.1 | 82.3 |
| 82.7 | 82.9 | 82.7 | 82.8 |
| 85.8 | 85.8 | 85.8 | 86.0 |
| 86.9 | 87.3 | 87.6 | 87.2 |
| 87.8 | 87.9 | 87.9 | 88.2 |
| 90.1 | 90.1 | 90.1 | 90.1 |
| 90.8 | 91.0 | 90.8 | 90.8 |
| 91.4 | 92.9 | 91.4 | 91.5 |
| 93.0 | 93.1 | 93.2 | 93.0 |
| 93.5 | 93.9 | 93.6 | 93.6 |
| 98.0 | 98.1 | 98.0 | 98.1 |
| 98.7 | 98.7 | 98.7 | 98.7 |
| 100.2 | 100.2 | 100.2 | 100.4 |
| 101.4 | 101.4 | 101.5 | 101.4 |
| 102.2 | 102.4 | 102.2 | 102.2 |
| 104.1 | 104.5 | 104.1 | 104.1 |
| 105.1 | 105.1 | 105.7 | 106.6 |
| 107.4 | 108.2 | 107.5 | 107.7 |
| 109.0 | 109.0 | 109.1 | 109.7 |
| 110.4 | 110.5 | 110.5 | 111.0 |
| 111.5 | 111.6 | 111.5 | 112.4 |
| 112.6 | 114.0 | 112.7 | 113.6 |
| 116.2 | 116.2 | 116.2 | 116.3 |
| 117.1 | 117.1 | 117.5 | 117.4 |
| 118.6 | 118.8 | 119.7 | 119.0 |
| 121.1 | 121.1 | 121.4 | 121.3 |
| 121.5 | 121.6 | 121.7 | 121.9 |
| 123.5 | 123.7 | 123.5 | 123.6 |
| 124.4 | 124.9 | 124.6 | 124.5 |
| 124.9 | 125.3 | 125.1 | 124.9 |
| 128.0 | 128.6 | 128.5 | 128.0 |
| 129.3 | 129.6 | 129.5 | 129.5 |
| 129.6 | 130.0 | 130.0 | 129.6 |
| 132.4 | 132.5 | 133.5 | 133.1 |
| 134.0 | 134.1 | 135.9 | 134.4 |
| 136.5 | 136.9 | 137.2 | 137.6 |
| 138.3 | 138.5 | 138.4 | 138.3 |
| 138.8 | 138.9 | 138.8 | 138.9 |
| 141.4 | 143.3 | 141.5 | 142.0 |
| 143.6 | 144.2 | 143.8 | 143.7 |
| 144.4 | 144.8 | 144.7 | 144.8 |
| 147.8 | 147.8 | 147.8 | 148.3 |
| 149.5 | 149.8 | 149.5 | 150.4 |
| 150.5 | 150.5 | 150.8 | 150.7 |
| 151.7 | 151.9 | 152.0 | 152.3 |
| 153.1 | 153.2 | 154.1 | 153.1 |
| 155.7 | 155.7 | 155.7 | 156.9 |
| 157.1 | 157.4 | 157.3 | 158.4 |
| 158.6 | 159.2 | 159.8 | 159.6 |
| 160.2 | 160.6 | 160.5 | 161.1 |
| 161.4 | 161.5 | 161.5 | 161.5 |
| 164.1 | 164.8 | 164.5 | 164.6 |
| 165.0 | 165.5 | 165.8 | 165.1 |
| 166.6 | 166.8 | 166.8 | 167.6 |
| 167.8 | 168.5 | 168.1 | 169.2 |
| 169.4 | 170.6 | 170.6 | 170.4 |
| 171.1 | 171.2 | 171.2 | 172.7 |
| 172.7 | 172.7 | 173.1 | 172.9 |
| 174.6 | 174.6 | 174.8 | 174.7 |
| 175.4 | 176.5 | 176.8 | 176.3 |
| 176.9 | 177.4 | 177.3 | 176.9 |
| 178.5 | 178.6 | 178.6 | 178.7 |
| 179.4 | 179.5 | 179.5 | 179.4 |
| 182.8 | 182.8 | 182.8 | 183.0 |
| 183.2 | 184.0 | 183.4 | 185.3 |
| 187.2 | 187.3 | 187.4 | 187.3 |
| 189.1 | 189.1 | 189.1 | 189.3 |
| 190.7 | 191.0 | 190.9 | 190.7 |
| 191.2 | 191.2 | 191.5 | 191.2 |
| 191.5 | 192.1 | 191.7 | 191.5 |
| 194.4 | 194.5 | 194.7 | 194.4 |
| 198.8 | 199.0 | 198.9 | 198.8 |
| 200.8 | 201.0 | 202.5 | 201.1 |
| 202.5 | 203.1 | 202.9 | 203.1 |
| 205.5 | 205.7 | 205.5 | 205.5 |
| 207.4 | 207.4 | 207.7 | 207.4 |
| 208.8 | 209.0 | 209.3 | 209.3 |
| 211.2 | 211.5 | 211.2 | 211.2 |
| 211.6 | 211.9 | 211.7 | 211.7 |
| 213.7 | 213.8 | 213.8 | 214.6 |
| 214.6 | 217.3 | 217.3 | 214.8 |
| 217.3 | 219.8 | 219.5 | 217.3 |
| 219.9 | 220.7 | 219.9 | 220.5 |
| 220.7 | 221.4 | 221.7 | 220.8 |
| 222.0 | 223.1 | 225.4 | 222.6 |
| 225.5 | 228.0 | 228.7 | 225.5 |
| 229.0 | 231.2 | 232.9 | 229.1 |
| 233.7 | 234.6 | 235.3 | 233.8 |
| 239.7 | 240.5 | 239.7 | 239.8 |
| 241.8 | 242.0 | 241.8 | 241.9 |
| 246.1 | 246.7 | 246.2 | 246.5 |
| 246.7 | 247.6 | 247.1 | 247.7 |
| 248.7 | 248.8 | 248.9 | 248.7 |
| 249.1 | 249.1 | 249.1 | 249.9 |
| 250.0 | 251.0 | 250.2 | 251.6 |
| 251.7 | 253.1 | 251.8 | 253.1 |
| 253.2 | 255.7 | 253.8 | 255.0 |
| 255.7 | 256.4 | 256.0 | 256.5 |
| 256.5 | 256.7 | 256.9 | 257.3 |
| 257.5 | 259.5 | 258.8 | 259.3 |
| 259.7 | 261.5 | 261.7 | 261.7 |
| 261.9 | 263.7 | 264.7 | 263.6 |
| 264.8 | 268.4 | 266.9 | 268.0 |
| 268.4 | 269.8 | 270.3 | 270.1 |
| 270.3 | 271.7 | 271.0 | 271.6 |
| 271.8 | 275.8 | 276.0 | 276.6 |
| 276.7 | 280.7 | 281.5 | 280.2 |
| 281.6 | 305.2 | 306.4 | 307.1 |

The Lyddane–Sachs–Teller relation checks the bookkeeping: the product of the squared frequencies with the field, over that without it, has to equal ε(0)/ε∞ along q. Along x the product is 2.604, and 7.670/2.945 = 2.604. Along y the product is 2.558, and 7.478/2.924 = 2.558. Along z the product is 3.331, and 9.643/2.895 = 3.331.

Over all directions the highest polar vibration reaches 308 cm⁻¹, against 282 without the field.

### Error bars

The response was calculated again on the same structure on a mesh of 4×3×3, to see how much rests on the k-points. That run printed:

```
  ε∞ (high-frequency dielectric tensor):
        2.946137    -0.005328     0.005648
       -0.005328     2.926283     0.008653
        0.005648     0.008653     2.895807
  Born effective charges Z* (e; rows j = field, columns β = displacement):
    site 0:
         1.20799   -0.04514   -0.09561
        -0.07005    1.17494   -0.00422
        -0.07783   -0.01950    1.07404
    site 1:
         1.27770    0.03681    0.03778
         0.06844    1.24032    0.01794
        -0.00071    0.02011    1.18877
    site 2:
        -1.51912    0.09865    0.23996
         0.08914   -1.07684    0.02917
         0.28622    0.06006   -0.98980
    site 3:
        -1.66370   -0.18332   -0.08464
        -0.11434   -0.79889   -0.03272
        -0.04532   -0.03015   -1.39255
    site 4:
        -1.20551    0.00522   -0.00725
        -0.00318   -1.25102   -0.03771
         0.01697   -0.00801   -1.07972
    site 5:
        -1.43934    0.10656   -0.22320
         0.11601   -1.24401    0.07419
        -0.21582   -0.01178   -1.10939
    site 6:
        -0.81985   -0.08548   -0.00754
        -0.17297   -1.48964    0.00688
         0.00411   -0.02708   -1.51075
    site 7:
        -1.06356   -0.02334    0.11503
         0.00481   -1.25071   -0.21278
         0.09202   -0.21688   -1.22145
    site 8:
        -1.12172    0.05079   -0.07330
         0.01569   -1.73332   -0.28541
        -0.11292   -0.26253   -0.94620
    site 9:
        -1.06383    0.04649    0.04290
         0.04892   -1.51941    0.26084
         0.05607    0.28712   -1.00038
    site 10:
        -1.10598   -0.01902   -0.17203
         0.01453   -1.21584    0.00998
        -0.21825    0.07599   -1.24524
    site 11:
        -0.69505   -0.17113    0.02485
        -0.14913   -1.26573    0.06741
         0.04059    0.07539   -1.63775
    site 12:
        -1.32892   -0.08720    0.00772
        -0.07913   -0.65294   -0.01575
         0.06683   -0.03767   -1.50850
    site 13:
        -1.31061    0.00020    0.03486
        -0.00895   -1.11294   -0.00401
        -0.00327   -0.01593   -1.13879
    site 14:
        -1.70116    0.16255    0.37182
         0.15698   -1.22061    0.18434
         0.48301    0.22037   -0.99762
    site 15:
        -1.70061    0.11616   -0.28722
         0.13899   -1.15704   -0.06431
        -0.27230   -0.09849   -0.83735
    site 16:
        -1.48909    0.10264    0.26930
         0.13031   -1.12964   -0.01636
         0.29459    0.01425   -0.97582
    site 17:
        -0.96814   -0.09755   -0.01400
        -0.09489   -1.00623   -0.01494
        -0.05277   -0.04722   -1.54125
    site 18:
        -1.16390    0.01632    0.00192
         0.01549   -1.38065    0.12828
         0.03044    0.16673   -1.22860
    site 19:
        -1.20690    0.12537   -0.06821
         0.11965   -1.47180   -0.06433
        -0.07512   -0.13882   -0.92848
    site 20:
        -0.95456   -0.08868   -0.00185
        -0.09825   -0.94702    0.05755
         0.01510    0.05159   -1.60611
    site 21:
        -1.14182   -0.01422    0.12673
        -0.03343   -1.08883   -0.13395
         0.09679   -0.14186   -1.24748
    site 22:
        -1.25261    0.02067   -0.07371
         0.03731   -1.52243   -0.19003
        -0.11507   -0.18805   -0.99725
    site 23:
        -1.08862    0.03495   -0.00803
         0.02663   -1.46602    0.23069
        -0.03645    0.25146   -1.15111
    site 24:
        -1.35962    0.06384   -0.26734
         0.02855   -1.10683    0.10297
        -0.28792    0.12965   -1.19737
    site 25:
        -0.69026   -0.14397    0.01308
        -0.17220   -1.29846    0.04698
         0.01162    0.05440   -1.63294
    site 26:
        -1.36281   -0.08083   -0.12547
        -0.07815   -0.74512   -0.14362
        -0.12413   -0.11498   -1.34369
    site 27:
        -1.17978    0.02029    0.00012
         0.03809   -1.36155   -0.31489
        -0.01282   -0.20380   -1.24867
    site 28:
        -1.31754    0.15564    0.16247
         0.16014   -1.38188    0.15746
         0.19304    0.18233   -0.83734
    site 29:
        -1.60210    0.13479   -0.28181
         0.13870   -1.36125   -0.12754
        -0.27737   -0.16111   -0.84114
    site 30:
         1.21631   -0.01073    0.01488
        -0.05236    1.24358    0.02348
         0.01406    0.03409    1.16163
    site 31:
         1.18135   -0.04490    0.02282
        -0.04039    1.26504    0.00046
         0.01587    0.00126    1.15249
    site 32:
         2.27841    0.12478    0.04048
         0.07826    2.27524    0.00635
        -0.05008   -0.10448    2.27221
    site 33:
         2.36393   -0.06700    0.19643
        -0.06353    2.18482    0.14800
         0.04856    0.17781    2.33198
    site 34:
         2.38553    0.11570    0.03259
         0.12100    2.47693    0.12268
         0.14932    0.06267    2.56691
    site 35:
         2.34277   -0.12804    0.15053
        -0.15012    2.30199   -0.04540
         0.15106   -0.02522    2.42087
    site 36:
         2.41053   -0.09910   -0.15970
        -0.05789    2.42517   -0.12682
        -0.11019   -0.01073    2.13616
    site 37:
         2.28643    0.07287    0.01573
         0.15564    2.46820   -0.08353
        -0.01268   -0.10332    2.20532
    site 38:
         2.15924   -0.08309   -0.00486
        -0.13408    2.33750    0.16295
         0.08865    0.12909    2.32065
    site 39:
         2.49941    0.12729    0.10455
         0.11715    2.31459   -0.05490
         0.05399   -0.02076    2.64813
    site 40:
         2.34799   -0.17006    0.25661
        -0.15904    2.38871    0.25992
         0.16367    0.13943    2.29519
    site 41:
         2.44344   -0.02689   -0.10867
         0.01288    2.38897    0.02183
        -0.04074   -0.02720    2.15597
    site 42:
         1.31517   -0.05072   -0.10707
        -0.06270    1.25052   -0.04029
        -0.13380   -0.07477    1.27456
    site 43:
         1.41136   -0.02558   -0.13625
        -0.04174    1.18895   -0.12464
        -0.05284   -0.12393    1.22826
    site 44:
         1.23689   -0.06735   -0.01292
        -0.08553    1.38391   -0.12726
        -0.04710   -0.08338    1.28847
    site 45:
         2.15228    0.07474    0.03756
         0.08872    1.94724    0.14506
         0.00292    0.16382    1.67115
  Z* charge neutrality: 9.694e-4 e pre-enforcement
```

Its mean ε∞ is 2.9227, and its Born charges differ from the first run's by at most 0.002 e.

The mean of ε∞ is 2.92 ± 0.01. Worked out again, it changes by 0.002 with the field's response from the other k-mesh.

The mean static permittivity is 8.26 ± 0.01. Worked out again, it changes by 0.009 with every frequency raised by 0.05%, as the tests moved the first frozen mode, with its noise added in quadrature; by 0.002 with the field's response from the other k-mesh. In quadrature those give 0.009.

The error bars are numerical, and rounded up. They leave out the functional's own error, which is usually the larger, and all effects of temperature.

```
Our DFT code, HSE06 with spin, ε∞ and the Born charges: 46 atoms (P1 at rest), 3×2×2 k-points, 500 eV, 7.3 min on one NVIDIA H100 GPU
Our DFT code, HSE06 with spin, ε∞ and the Born charges on the finer mesh: 46 atoms (P1 at rest), 4×3×3 k-points, 500 eV, 25.0 min on one NVIDIA H100 GPU
```

### Limits

The static value is harmonic, at 0 K and fixed cell shape, and leaves out any conduction by ions or electrons.

## Raman spectrum: polymorph F1 of K2Na2Ca10Ag3HgCl28

The state of this polymorph that was run is F1-1.

### The Raman tensors

A vibration scatters light if it changes the polarisability. The modes are from r²SCAN+rVV10. Each allowed mode was frozen in, by 0.03 Å for the atom that moves most and in both senses, and ε∞ was calculated for both in HSE06, in our DFT code, on a mesh of 3×2×2 k-points. The slope of the polarisability is V/4π times that of ε∞, and was averaged over the symmetry. This took the place of third-order perturbation theory, which was used only without spin.

The log of the vibrations tells of the spins.

Our DFT code returned these values of ε∞, as xx, yy, zz, yz, xz and xy, with the normal coordinate Q in Å √amu:

| cm⁻¹ | Symmetry | Q | At +Q | At −Q |
| --- | --- | --- | --- | --- |
| 29.3 | A | 0.5129 | 2.944531 2.924943 2.893221 0.009610 0.006680 -0.004988 | 2.945289 2.922708 2.895897 0.007623 0.005207 -0.004936 |
| 30.6 | A | 0.5418 | 2.943050 2.923726 2.894452 0.008632 0.005270 -0.004240 | 2.946854 2.923891 2.894713 0.008622 0.006657 -0.005714 |
| 33.9 | A | 0.6067 | 2.946820 2.923300 2.894725 0.008150 0.007065 -0.005041 | 2.943078 2.924374 2.894419 0.009145 0.004878 -0.004879 |
| 36.3 | A | 0.4303 | 2.944387 2.922456 2.894052 0.008021 0.005200 -0.004808 | 2.945518 2.925248 2.895070 0.009250 0.006719 -0.005160 |
| 39.1 | A | 0.5983 | 2.944681 2.924466 2.894832 0.008010 0.006412 -0.005158 | 2.945205 2.923245 2.894294 0.009243 0.005497 -0.004768 |
| 41.1 | A | 0.6719 | 2.944845 2.923894 2.894522 0.008457 0.006701 -0.004920 | 2.945020 2.923763 2.894631 0.008781 0.005192 -0.004993 |
| 41.9 | A | 0.6223 | 2.946717 2.922099 2.894692 0.008223 0.006757 -0.004839 | 2.943165 2.925519 2.894437 0.009042 0.005164 -0.005053 |
| 43.2 | A | 0.6867 | 2.945391 2.922851 2.894395 0.008385 0.006560 -0.005109 | 2.944446 2.924822 2.894762 0.008881 0.005339 -0.004824 |
| 46.4 | A | 0.5682 | 2.944765 2.924294 2.894695 0.008687 0.005598 -0.004532 | 2.945098 2.923391 2.894477 0.008606 0.006259 -0.005357 |
| 51.6 | A | 0.6135 | 2.945378 2.923563 2.894157 0.008751 0.006125 -0.004582 | 2.944567 2.924126 2.895015 0.008501 0.005795 -0.005349 |
| 52.4 | A | 0.5453 | 2.943642 2.924045 2.894122 0.009130 0.005205 -0.004979 | 2.946296 2.923633 2.895054 0.008137 0.006748 -0.004961 |
| 53.2 | A | 0.3944 | 2.945492 2.923815 2.894856 0.008395 0.006402 -0.005156 | 2.944446 2.923863 2.894291 0.008869 0.005524 -0.004786 |
| 54.1 | A | 0.5493 | 2.944544 2.923571 2.893986 0.008503 0.005200 -0.004364 | 2.945311 2.924100 2.895187 0.008755 0.006715 -0.005569 |
| 55.4 | A | 0.7218 | 2.944836 2.922286 2.893830 0.008051 0.004851 -0.004516 | 2.945056 2.925406 2.895386 0.009205 0.007016 -0.005419 |
| 57.7 | A | 0.5288 | 2.944501 2.923840 2.894561 0.008908 0.005949 -0.005047 | 2.945431 2.923793 2.894596 0.008335 0.005997 -0.004841 |
| 60.2 | A | 0.6219 | 2.945561 2.923503 2.895175 0.008980 0.006221 -0.005486 | 2.944370 2.924247 2.894043 0.008286 0.005736 -0.004435 |
| 60.5 | A | 0.4744 | 2.945069 2.924396 2.894075 0.008748 0.005632 -0.004890 | 2.944871 2.923324 2.895106 0.008528 0.006295 -0.005054 |
| 63.4 | A | 0.4784 | 2.944844 2.923269 2.893593 0.008565 0.006363 -0.005273 | 2.945002 2.924446 2.895602 0.008719 0.005534 -0.004677 |
| 64.4 | A | 0.6039 | 2.944291 2.924678 2.894754 0.008699 0.005567 -0.005225 | 2.945602 2.923031 2.894490 0.008586 0.006331 -0.004717 |
| 66.1 | A | 0.4596 | 2.944920 2.921817 2.894292 0.008088 0.005491 -0.005078 | 2.945012 2.925910 2.894878 0.009196 0.006423 -0.004855 |
| 68.5 | A | 0.3675 | 2.945641 2.923211 2.894677 0.008425 0.005260 -0.005029 | 2.944250 2.924496 2.894476 0.008848 0.006637 -0.004902 |
| 70.6 | A | 0.3331 | 2.945169 2.923716 2.894889 0.008559 0.006008 -0.005002 | 2.944721 2.923951 2.894286 0.008707 0.005897 -0.004930 |
| 71.0 | A | 0.3736 | 2.945418 2.923840 2.894118 0.008589 0.005690 -0.004862 | 2.944477 2.923869 2.895067 0.008684 0.006204 -0.005068 |
| 75.6 | A | 0.6478 | 2.945359 2.923345 2.894170 0.007868 0.006539 -0.004862 | 2.944562 2.924444 2.895089 0.009424 0.005352 -0.005062 |
| 76.2 | A | 0.4432 | 2.944637 2.924135 2.894905 0.008730 0.005460 -0.005040 | 2.945289 2.923605 2.894274 0.008567 0.006453 -0.004893 |
| 79.3 | A | 0.5767 | 2.945744 2.924005 2.893054 0.009559 0.005867 -0.004928 | 2.944162 2.923740 2.896127 0.007707 0.006049 -0.004987 |
| 81.0 | A | 0.4474 | 2.945626 2.922886 2.893153 0.008028 0.005563 -0.004986 | 2.944292 2.924841 2.896075 0.009248 0.006359 -0.004954 |
| 82.0 | A | 0.6069 | 2.946552 2.922496 2.895250 0.008068 0.006146 -0.004553 | 2.943359 2.925226 2.893947 0.009210 0.005758 -0.005382 |
| 82.7 | A | 0.5415 | 2.943791 2.925252 2.893170 0.008099 0.005823 -0.005758 | 2.946133 2.922555 2.896074 0.009204 0.006103 -0.004175 |
| 85.8 | A | 0.6319 | 2.944932 2.924032 2.893695 0.008706 0.005601 -0.005253 | 2.944823 2.923612 2.895467 0.008565 0.006276 -0.004649 |
| 86.9 | A | 0.4884 | 2.942782 2.924214 2.894727 0.008334 0.005868 -0.004393 | 2.947170 2.923519 2.894511 0.008932 0.006017 -0.005545 |
| 87.8 | A | 0.5411 | 2.945257 2.924472 2.894460 0.008273 0.005882 -0.004870 | 2.944707 2.923313 2.894791 0.009019 0.006017 -0.005060 |
| 90.1 | A | 0.6214 | 2.943951 2.924178 2.893561 0.008806 0.004353 -0.004625 | 2.946025 2.923562 2.895659 0.008492 0.007587 -0.005319 |
| 90.8 | A | 0.6269 | 2.945272 2.922323 2.892674 0.008442 0.006509 -0.004761 | 2.944592 2.925523 2.896567 0.008859 0.005412 -0.005192 |
| 91.4 | A | 0.5161 | 2.944088 2.926097 2.896629 0.008666 0.007330 -0.004942 | 2.945797 2.921581 2.892564 0.008605 0.004580 -0.004974 |
| 93.0 | A | 0.5374 | 2.945464 2.925317 2.895035 0.009451 0.006296 -0.004711 | 2.944490 2.922472 2.894187 0.007854 0.005632 -0.005203 |
| 93.5 | A | 0.5703 | 2.943281 2.923565 2.894442 0.008559 0.005938 -0.005141 | 2.946652 2.924172 2.894817 0.008720 0.006000 -0.004795 |
| 98.0 | A | 0.5271 | 2.944033 2.924172 2.895331 0.008043 0.005728 -0.004989 | 2.945887 2.923623 2.893891 0.009270 0.006171 -0.004920 |
| 98.7 | A | 0.6088 | 2.942670 2.923426 2.894655 0.008644 0.004801 -0.004540 | 2.947189 2.924275 2.894506 0.008607 0.007101 -0.005408 |
| 100.2 | A | 0.5190 | 2.944364 2.922686 2.892369 0.008501 0.005087 -0.004622 | 2.945474 2.924993 2.896821 0.008774 0.006886 -0.005322 |
| 101.4 | A | 0.5163 | 2.947219 2.922955 2.893715 0.008779 0.006249 -0.005503 | 2.942555 2.924708 2.895426 0.008502 0.005673 -0.004435 |
| 102.2 | A | 0.4514 | 2.942812 2.923980 2.895515 0.008943 0.005503 -0.004530 | 2.947116 2.923701 2.893652 0.008335 0.006427 -0.005423 |
| 104.1 | A | 0.6048 | 2.942957 2.925775 2.894230 0.008876 0.005766 -0.004936 | 2.946920 2.921842 2.894903 0.008381 0.006112 -0.005002 |
| 105.1 | A | 0.6651 | 2.946944 2.924970 2.895905 0.009314 0.005505 -0.004960 | 2.943001 2.922820 2.893342 0.007991 0.006390 -0.004976 |
| 107.4 | A | 0.6049 | 2.945677 2.924172 2.894041 0.008072 0.006499 -0.005228 | 2.944216 2.923417 2.895138 0.009207 0.005355 -0.004686 |
| 109.0 | A | 0.5103 | 2.945299 2.922545 2.893878 0.007244 0.005775 -0.005012 | 2.944586 2.925200 2.895296 0.010065 0.006146 -0.004917 |
| 110.4 | A | 0.4479 | 2.944757 2.923711 2.893887 0.008248 0.005765 -0.004766 | 2.945163 2.924025 2.895297 0.009036 0.006149 -0.005178 |
| 111.5 | A | 0.4979 | 2.942470 2.924165 2.894475 0.008261 0.004679 -0.004948 | 2.947397 2.923560 2.894766 0.009029 0.007269 -0.004978 |
| 112.6 | A | 0.4819 | 2.945155 2.922986 2.894469 0.008784 0.004397 -0.004535 | 2.944675 2.924670 2.894674 0.008475 0.007466 -0.005381 |
| 116.2 | A | 0.5538 | 2.945884 2.923617 2.893659 0.007603 0.004937 -0.004774 | 2.944124 2.924164 2.895589 0.009698 0.006985 -0.005165 |
| 117.1 | A | 0.5811 | 2.944890 2.925116 2.894391 0.008620 0.007000 -0.005020 | 2.944904 2.922564 2.894743 0.008678 0.004904 -0.004904 |
| 118.6 | A | 0.4452 | 2.944366 2.924753 2.893409 0.008859 0.006620 -0.005636 | 2.945572 2.922990 2.895788 0.008430 0.005293 -0.004306 |
| 121.1 | A | 0.5538 | 2.945793 2.924093 2.896005 0.010246 0.006667 -0.005069 | 2.944049 2.923596 2.893229 0.007035 0.005269 -0.004852 |
| 121.5 | A | 0.4849 | 2.945138 2.924117 2.894388 0.009112 0.006632 -0.005035 | 2.944784 2.923653 2.894805 0.008170 0.005294 -0.004890 |
| 123.5 | A | 0.5708 | 2.942792 2.924477 2.896202 0.009784 0.006395 -0.004342 | 2.946968 2.923172 2.892952 0.007460 0.005497 -0.005647 |
| 124.4 | A | 0.5870 | 2.944976 2.922758 2.894097 0.007855 0.006102 -0.004875 | 2.944995 2.925080 2.895236 0.009412 0.005827 -0.005058 |
| 124.9 | A | 0.5190 | 2.947206 2.925218 2.893375 0.008562 0.005444 -0.005078 | 2.942647 2.922437 2.895851 0.008696 0.006452 -0.004874 |
| 128.0 | A | 0.6064 | 2.940725 2.922967 2.893295 0.009135 0.004732 -0.003823 | 2.949293 2.924794 2.896024 0.008175 0.007258 -0.006140 |
| 129.3 | A | 0.6071 | 2.946626 2.923725 2.895356 0.007065 0.006582 -0.005069 | 2.943391 2.924021 2.893900 0.010177 0.005368 -0.004850 |
| 129.6 | A | 0.6073 | 2.945074 2.925931 2.895261 0.008667 0.006163 -0.005061 | 2.944876 2.921905 2.893958 0.008659 0.005770 -0.004868 |
| 132.4 | A | 0.4405 | 2.944348 2.924319 2.893537 0.008147 0.005838 -0.004727 | 2.945434 2.923315 2.895575 0.009118 0.006067 -0.005198 |
| 134.0 | A | 0.6503 | 2.944991 2.927276 2.896757 0.008604 0.005863 -0.005069 | 2.944972 2.920792 2.892561 0.008812 0.006064 -0.004888 |
| 136.5 | A | 0.4504 | 2.946667 2.923715 2.896884 0.007990 0.005671 -0.005250 | 2.943219 2.924019 2.892334 0.009280 0.006267 -0.004690 |
| 138.3 | A | 0.5452 | 2.941365 2.924456 2.892598 0.008567 0.004462 -0.004970 | 2.948677 2.923234 2.896589 0.008693 0.007467 -0.004926 |
| 138.8 | A | 0.6790 | 2.943894 2.921173 2.892328 0.009095 0.006020 -0.005205 | 2.945894 2.926617 2.897008 0.008147 0.005954 -0.004722 |
| 141.4 | A | 0.4700 | 2.943852 2.923435 2.895665 0.008315 0.006667 -0.004817 | 2.945988 2.924243 2.893537 0.008954 0.005272 -0.005113 |
| 143.6 | A | 0.4458 | 2.946058 2.924670 2.895564 0.009204 0.005788 -0.004791 | 2.943867 2.923132 2.893661 0.008080 0.006153 -0.005136 |
| 144.4 | A | 0.5645 | 2.945261 2.923769 2.895797 0.008421 0.007372 -0.004670 | 2.944686 2.924056 2.893414 0.008881 0.004526 -0.005263 |
| 147.8 | A | 0.5397 | 2.945575 2.922770 2.894895 0.008528 0.006730 -0.005551 | 2.944340 2.925008 2.894333 0.008799 0.005199 -0.004376 |
| 149.5 | A | 0.4396 | 2.945730 2.923771 2.894962 0.009087 0.005935 -0.005614 | 2.944237 2.923994 2.894254 0.008220 0.006002 -0.004333 |
| 150.5 | A | 0.5519 | 2.943179 2.922668 2.894029 0.007694 0.005745 -0.005222 | 2.946781 2.925141 2.895207 0.009618 0.006185 -0.004744 |
| 151.7 | A | 0.4181 | 2.943950 2.922685 2.893261 0.009041 0.005605 -0.004377 | 2.945986 2.925150 2.895933 0.008232 0.006301 -0.005548 |
| 153.1 | A | 0.5248 | 2.947543 2.926771 2.895006 0.009863 0.005413 -0.005309 | 2.942657 2.920996 2.894329 0.007389 0.006608 -0.004648 |
| 155.7 | A | 0.5970 | 2.946417 2.926766 2.896700 0.008663 0.004404 -0.004760 | 2.943674 2.921197 2.892590 0.008685 0.007531 -0.005183 |
| 157.1 | A | 0.3085 | 2.943698 2.924352 2.893322 0.008539 0.005922 -0.004913 | 2.946220 2.923326 2.895825 0.008736 0.006008 -0.005033 |
| 158.6 | A | 0.2655 | 2.945006 2.923369 2.894131 0.008821 0.005798 -0.004937 | 2.944902 2.924328 2.895025 0.008467 0.006126 -0.004995 |
| 160.2 | A | 0.5447 | 2.944697 2.922086 2.894288 0.008396 0.005780 -0.004681 | 2.945319 2.925719 2.894955 0.008908 0.006136 -0.005293 |
| 161.4 | A | 0.3914 | 2.944745 2.926365 2.895042 0.009557 0.005987 -0.005213 | 2.945162 2.921455 2.894159 0.007767 0.005916 -0.004747 |
| 164.1 | A | 0.5660 | 2.945924 2.926185 2.894549 0.008870 0.006925 -0.004968 | 2.943957 2.921707 2.894730 0.008442 0.004981 -0.004959 |
| 165.0 | A | 0.5186 | 2.944646 2.924025 2.895271 0.008290 0.005191 -0.005079 | 2.945314 2.923736 2.893957 0.009004 0.006703 -0.004881 |
| 166.6 | A | 0.5167 | 2.943613 2.923427 2.893587 0.007659 0.005534 -0.005348 | 2.946343 2.924344 2.895572 0.009594 0.006379 -0.004650 |
| 167.8 | A | 0.5538 | 2.945315 2.923063 2.893949 0.008599 0.006678 -0.005208 | 2.944627 2.924640 2.895185 0.008691 0.005234 -0.004704 |
| 169.4 | A | 0.5508 | 2.946612 2.924582 2.895814 0.008933 0.006476 -0.005365 | 2.943323 2.923175 2.893419 0.008324 0.005462 -0.004565 |
| 171.1 | A | 0.4014 | 2.944563 2.922360 2.894291 0.008306 0.006113 -0.004432 | 2.945367 2.925395 2.894898 0.009021 0.005804 -0.005511 |
| 172.7 | A | 0.3811 | 2.945838 2.924803 2.894856 0.008309 0.006711 -0.005217 | 2.944079 2.922954 2.894323 0.009009 0.005198 -0.004728 |
| 174.6 | A | 0.5726 | 2.941006 2.922637 2.892888 0.008345 0.006088 -0.005355 | 2.949910 2.925225 2.896700 0.008849 0.006090 -0.004698 |
| 175.4 | A | 0.5448 | 2.945308 2.924438 2.894167 0.008795 0.007118 -0.004803 | 2.944788 2.923429 2.895147 0.008499 0.004832 -0.005169 |
| 176.9 | A | 0.4882 | 2.944042 2.923104 2.893889 0.007513 0.006410 -0.005026 | 2.945861 2.924739 2.895297 0.009739 0.005529 -0.004921 |
| 178.5 | A | 0.6364 | 2.945177 2.922074 2.893495 0.008736 0.006889 -0.005395 | 2.944743 2.925670 2.895658 0.008557 0.004981 -0.004532 |
| 179.4 | A | 0.5570 | 2.946923 2.926037 2.896700 0.008422 0.005417 -0.004765 | 2.943192 2.921957 2.892644 0.008933 0.006470 -0.005195 |
| 182.8 | A | 0.4966 | 2.945844 2.924166 2.894055 0.008361 0.006141 -0.005016 | 2.944281 2.923728 2.895383 0.008898 0.005807 -0.004947 |
| 183.2 | A | 0.4398 | 2.942188 2.919632 2.893391 0.007276 0.005655 -0.004487 | 2.948108 2.928747 2.896042 0.010249 0.006301 -0.005510 |
| 187.2 | A | 0.5225 | 2.945156 2.921928 2.893585 0.008231 0.006634 -0.005061 | 2.945140 2.925837 2.895713 0.009002 0.005337 -0.004887 |
| 189.1 | A | 0.4689 | 2.945761 2.922872 2.894720 0.008681 0.005076 -0.004784 | 2.944283 2.924817 2.894501 0.008581 0.006842 -0.005121 |
| 190.7 | A | 0.4029 | 2.943856 2.924656 2.894776 0.008660 0.005653 -0.004817 | 2.946133 2.923013 2.894386 0.008621 0.006272 -0.005111 |
| 191.2 | A | 0.5407 | 2.944994 2.924870 2.893910 0.008760 0.007491 -0.005294 | 2.945120 2.923009 2.895244 0.008574 0.004436 -0.004679 |
| 191.5 | A | 0.4124 | 2.945240 2.922341 2.894334 0.008577 0.006334 -0.004860 | 2.944691 2.925378 2.894838 0.008706 0.005559 -0.005075 |
| 194.4 | A | 0.5862 | 2.947564 2.923438 2.892725 0.009193 0.006344 -0.004764 | 2.942798 2.924278 2.896555 0.008063 0.005640 -0.005230 |
| 198.8 | A | 0.5316 | 2.942284 2.923558 2.894062 0.008613 0.005204 -0.004229 | 2.947958 2.924282 2.895182 0.008644 0.006794 -0.005690 |
| 200.8 | A | 0.4683 | 2.945417 2.924515 2.897802 0.008922 0.005361 -0.005559 | 2.944504 2.923270 2.891362 0.008339 0.006509 -0.004420 |
| 202.5 | A | 0.5292 | 2.947391 2.925536 2.892904 0.008442 0.004072 -0.005972 | 2.942921 2.922411 2.896545 0.008895 0.007915 -0.004009 |
| 205.5 | A | 0.5676 | 2.944194 2.924845 2.894899 0.010017 0.005525 -0.005021 | 2.945799 2.922881 2.894253 0.007216 0.006392 -0.004904 |
| 207.4 | A | 0.4498 | 2.943518 2.924230 2.893106 0.009887 0.005832 -0.005333 | 2.946404 2.923489 2.896074 0.007380 0.006101 -0.004612 |
| 208.8 | A | 0.6047 | 2.944064 2.924038 2.893124 0.010013 0.007225 -0.005136 | 2.946101 2.923696 2.896072 0.007277 0.004681 -0.004843 |
| 211.2 | A | 0.5112 | 2.945180 2.924752 2.893745 0.009239 0.004817 -0.003974 | 2.944862 2.923000 2.895429 0.008043 0.007094 -0.005967 |
| 211.6 | A | 0.5353 | 2.945623 2.922862 2.893690 0.007834 0.006151 -0.004858 | 2.944564 2.924778 2.895550 0.009363 0.005825 -0.005094 |
| 213.7 | A | 0.3393 | 2.945049 2.924264 2.893412 0.009191 0.006139 -0.005198 | 2.944883 2.923457 2.895748 0.008100 0.005773 -0.004755 |
| 214.6 | A | 0.4190 | 2.945870 2.923913 2.895305 0.008400 0.005509 -0.004594 | 2.943960 2.923631 2.893681 0.008842 0.006336 -0.005192 |
| 217.3 | A | 0.5835 | 2.942829 2.923926 2.895160 0.008786 0.005744 -0.005211 | 2.947189 2.923839 2.893961 0.008523 0.006153 -0.004749 |
| 219.9 | A | 0.5019 | 2.944412 2.924794 2.894071 0.008529 0.005956 -0.003548 | 2.945573 2.922987 2.895107 0.008789 0.005923 -0.006385 |
| 220.7 | A | 0.4152 | 2.944511 2.923705 2.893394 0.008867 0.006142 -0.005312 | 2.945384 2.924015 2.895716 0.008403 0.005815 -0.004619 |
| 222.0 | A | 0.4453 | 2.944079 2.922744 2.894748 0.007981 0.005093 -0.004059 | 2.945916 2.924932 2.894358 0.009308 0.006838 -0.005872 |
| 225.5 | A | 0.5045 | 2.944232 2.923646 2.894499 0.008767 0.006150 -0.005148 | 2.945891 2.924169 2.894701 0.008495 0.005822 -0.004813 |
| 229.0 | A | 0.3038 | 2.942882 2.924584 2.894273 0.009161 0.006595 -0.005244 | 2.947059 2.923112 2.894847 0.008148 0.005315 -0.004679 |
| 233.7 | A | 0.4683 | 2.943771 2.923285 2.893859 0.009101 0.004695 -0.005496 | 2.946145 2.924456 2.895216 0.008179 0.007299 -0.004424 |
| 239.7 | A | 0.3736 | 2.946791 2.923682 2.895496 0.007878 0.006759 -0.005216 | 2.943198 2.924065 2.893662 0.009426 0.005190 -0.004706 |
| 241.8 | A | 0.4734 | 2.945911 2.921775 2.894052 0.007940 0.004784 -0.004369 | 2.944039 2.926027 2.895067 0.009301 0.007139 -0.005595 |
| 246.1 | A | 0.3865 | 2.945952 2.923854 2.895831 0.008639 0.006023 -0.004978 | 2.943878 2.923779 2.893276 0.008598 0.005919 -0.004976 |
| 246.7 | A | 0.5535 | 2.943783 2.926074 2.892934 0.008506 0.004584 -0.004780 | 2.946081 2.921879 2.896298 0.008814 0.007222 -0.005136 |
| 248.7 | A | 0.4658 | 2.942738 2.922239 2.893704 0.008129 0.007210 -0.005402 | 2.947038 2.925480 2.895428 0.009225 0.004661 -0.004546 |
| 249.1 | A | 0.5821 | 2.943396 2.926911 2.895590 0.009967 0.006672 -0.005395 | 2.946662 2.920715 2.893549 0.007314 0.005225 -0.004534 |
| 250.0 | A | 0.4815 | 2.946181 2.923878 2.894540 0.008944 0.005701 -0.005087 | 2.943657 2.923653 2.894554 0.008357 0.006251 -0.004874 |
| 251.7 | A | 0.4403 | 2.943937 2.925108 2.895319 0.008962 0.006581 -0.004392 | 2.945825 2.922495 2.893740 0.008289 0.005345 -0.005527 |
| 253.2 | A | 0.4590 | 2.941993 2.925052 2.894609 0.008572 0.007032 -0.005140 | 2.948072 2.922674 2.894537 0.008684 0.004877 -0.004854 |
| 255.7 | A | 0.5365 | 2.945245 2.925833 2.894744 0.010976 0.006172 -0.005470 | 2.944679 2.921815 2.894433 0.006247 0.005740 -0.004455 |
| 256.5 | A | 0.4498 | 2.946940 2.923586 2.895890 0.008811 0.007073 -0.005201 | 2.943172 2.924041 2.893346 0.008508 0.004807 -0.004677 |
| 257.5 | A | 0.4466 | 2.941731 2.924252 2.893515 0.008894 0.006143 -0.004708 | 2.948244 2.923379 2.895674 0.008462 0.005773 -0.005220 |
| 259.7 | A | 0.5551 | 2.945710 2.922180 2.893243 0.009021 0.005648 -0.005417 | 2.944197 2.925764 2.895970 0.008374 0.006257 -0.004513 |
| 261.9 | A | 0.4492 | 2.944474 2.922893 2.893464 0.008366 0.007869 -0.005068 | 2.945488 2.924930 2.895945 0.008909 0.003998 -0.004905 |
| 264.8 | A | 0.5688 | 2.941952 2.922841 2.893775 0.008283 0.006610 -0.005260 | 2.948002 2.924870 2.895416 0.009021 0.005288 -0.004710 |
| 268.4 | A | 0.3718 | 2.945319 2.923388 2.894041 0.009498 0.005028 -0.004734 | 2.944706 2.924340 2.895174 0.007766 0.006836 -0.005202 |
| 270.3 | A | 0.5287 | 2.947371 2.921336 2.893761 0.008887 0.004668 -0.005040 | 2.942635 2.926698 2.895781 0.008511 0.007261 -0.004861 |
| 271.8 | A | 0.3659 | 2.945676 2.922507 2.895121 0.007259 0.005394 -0.004985 | 2.944237 2.925454 2.894147 0.010027 0.006524 -0.004921 |
| 276.7 | A | 0.5697 | 2.943710 2.928767 2.894086 0.011930 0.005045 -0.005006 | 2.946536 2.919968 2.895699 0.005571 0.006985 -0.004930 |
| 281.6 | A | 0.3713 | 2.944964 2.923053 2.892994 0.007429 0.004980 -0.004926 | 2.945043 2.924829 2.896535 0.009919 0.006967 -0.005027 |

So the Raman tensors, in Å²/√amu, are as follows, with one for each partner of a degenerate mode.

| cm⁻¹ | Symmetry | xx | yy | zz | yz | xz | xy |
| --- | --- | --- | --- | --- | --- | --- | --- |
| 29.3 | A | -0.069 | 0.204 | -0.244 | 0.181 | 0.134 | -0.005 |
| 30.6 | A | -0.328 | -0.014 | -0.023 | 0.001 | -0.120 | 0.127 |
| 33.9 | A | 0.288 | -0.083 | 0.024 | -0.077 | 0.168 | -0.012 |
| 36.3 | A | -0.123 | -0.303 | -0.111 | -0.133 | -0.165 | 0.038 |
| 39.1 | A | -0.041 | 0.095 | 0.042 | -0.096 | 0.071 | -0.030 |
| 41.1 | A | -0.012 | 0.009 | -0.008 | -0.022 | 0.105 | 0.005 |
| 41.9 | A | 0.267 | -0.257 | 0.019 | -0.061 | 0.120 | 0.016 |
| 43.2 | A | 0.064 | -0.134 | -0.025 | -0.034 | 0.083 | -0.019 |
| 46.4 | A | -0.027 | 0.074 | 0.018 | 0.007 | -0.054 | 0.068 |
| 51.6 | A | 0.062 | -0.043 | -0.065 | 0.019 | 0.025 | 0.058 |
| 52.4 | A | -0.227 | 0.035 | -0.080 | 0.085 | -0.132 | -0.002 |
| 53.2 | A | 0.124 | -0.006 | 0.067 | -0.056 | 0.104 | -0.044 |
| 54.1 | A | -0.065 | -0.045 | -0.102 | -0.021 | -0.129 | 0.102 |
| 55.4 | A | -0.014 | -0.202 | -0.101 | -0.075 | -0.140 | 0.058 |
| 57.7 | A | -0.082 | 0.004 | -0.003 | 0.051 | -0.004 | -0.018 |
| 60.2 | A | 0.089 | -0.056 | 0.085 | 0.052 | 0.036 | -0.079 |
| 60.5 | A | 0.019 | 0.106 | -0.102 | 0.022 | -0.065 | 0.016 |
| 63.4 | A | -0.015 | -0.115 | -0.196 | -0.015 | 0.081 | -0.058 |
| 64.4 | A | -0.101 | 0.127 | 0.020 | 0.009 | -0.059 | -0.039 |
| 66.1 | A | -0.009 | -0.416 | -0.060 | -0.113 | -0.095 | -0.023 |
| 68.5 | A | 0.177 | -0.163 | 0.026 | -0.054 | -0.175 | -0.016 |
| 70.6 | A | 0.063 | -0.033 | 0.085 | -0.021 | 0.015 | -0.010 |
| 71.0 | A | 0.118 | -0.004 | -0.119 | -0.012 | -0.064 | 0.026 |
| 75.6 | A | 0.057 | -0.079 | -0.066 | -0.112 | 0.086 | 0.014 |
| 76.2 | A | -0.069 | 0.056 | 0.067 | 0.017 | -0.105 | -0.015 |
| 79.3 | A | 0.128 | 0.021 | -0.249 | 0.150 | -0.015 | 0.005 |
| 81.0 | A | 0.139 | -0.204 | -0.305 | -0.127 | -0.083 | -0.003 |
| 82.0 | A | 0.246 | -0.210 | 0.100 | -0.088 | 0.030 | 0.064 |
| 82.7 | A | -0.202 | 0.233 | -0.251 | -0.095 | -0.024 | -0.137 |
| 85.8 | A | 0.008 | 0.031 | -0.131 | 0.010 | -0.050 | -0.045 |
| 86.9 | A | -0.420 | 0.066 | 0.021 | -0.057 | -0.014 | 0.110 |
| 87.8 | A | 0.047 | 0.100 | -0.029 | -0.064 | -0.012 | 0.016 |
| 90.1 | A | -0.156 | 0.046 | -0.158 | 0.024 | -0.243 | 0.052 |
| 90.8 | A | 0.051 | -0.238 | -0.290 | -0.031 | 0.082 | 0.032 |
| 91.4 | A | -0.155 | 0.409 | 0.368 | 0.006 | 0.249 | 0.003 |
| 93.0 | A | 0.085 | 0.247 | 0.074 | 0.139 | 0.058 | 0.043 |
| 93.5 | A | -0.276 | -0.050 | -0.031 | -0.013 | -0.005 | -0.028 |
| 98.0 | A | -0.164 | 0.049 | 0.128 | -0.109 | -0.039 | -0.006 |
| 98.7 | A | -0.347 | -0.065 | 0.011 | 0.003 | -0.176 | 0.067 |
| 100.2 | A | -0.100 | -0.208 | -0.401 | -0.025 | -0.162 | 0.063 |
| 101.4 | A | 0.422 | -0.159 | -0.155 | 0.025 | 0.052 | -0.097 |
| 102.2 | A | -0.445 | 0.029 | 0.193 | 0.063 | -0.096 | 0.092 |
| 104.1 | A | -0.306 | 0.304 | -0.052 | 0.038 | -0.027 | 0.005 |
| 105.1 | A | 0.277 | 0.151 | 0.180 | 0.093 | -0.062 | 0.001 |
| 107.4 | A | 0.113 | 0.058 | -0.085 | -0.088 | 0.088 | -0.042 |
| 109.0 | A | 0.065 | -0.243 | -0.130 | -0.258 | -0.034 | -0.009 |
| 110.4 | A | -0.042 | -0.033 | -0.147 | -0.082 | -0.040 | 0.043 |
| 111.5 | A | -0.462 | 0.057 | -0.027 | -0.072 | -0.243 | 0.003 |
| 112.6 | A | 0.047 | -0.163 | -0.020 | 0.030 | -0.298 | 0.082 |
| 116.2 | A | 0.148 | -0.046 | -0.163 | -0.177 | -0.173 | 0.033 |
| 117.1 | A | -0.001 | 0.205 | -0.028 | -0.005 | 0.168 | -0.009 |
| 118.6 | A | -0.127 | 0.185 | -0.250 | 0.045 | 0.139 | -0.140 |
| 121.1 | A | 0.147 | 0.042 | 0.234 | 0.271 | 0.118 | -0.018 |
| 121.5 | A | 0.034 | 0.045 | -0.040 | 0.091 | 0.129 | -0.014 |
| 123.5 | A | -0.342 | 0.107 | 0.266 | 0.190 | 0.073 | 0.107 |
| 124.4 | A | -0.002 | -0.185 | -0.091 | -0.124 | 0.022 | 0.015 |
| 124.9 | A | 0.410 | 0.250 | -0.223 | -0.012 | -0.091 | -0.018 |
| 128.0 | A | -0.660 | -0.141 | -0.210 | 0.074 | -0.195 | 0.179 |
| 129.3 | A | 0.249 | -0.023 | 0.112 | -0.239 | 0.093 | -0.017 |
| 129.6 | A | 0.015 | 0.310 | 0.100 | 0.001 | 0.030 | -0.015 |
| 132.4 | A | -0.115 | 0.106 | -0.216 | -0.103 | -0.024 | 0.050 |
| 134.0 | A | 0.001 | 0.466 | 0.301 | -0.015 | -0.014 | -0.013 |
| 136.5 | A | 0.358 | -0.032 | 0.472 | -0.134 | -0.062 | -0.058 |
| 138.3 | A | -0.627 | 0.105 | -0.342 | -0.011 | -0.257 | -0.004 |
| 138.8 | A | -0.138 | -0.375 | -0.322 | 0.065 | 0.005 | -0.033 |
| 141.4 | A | -0.212 | -0.080 | 0.212 | -0.064 | 0.139 | 0.029 |
| 143.6 | A | 0.230 | 0.161 | 0.199 | 0.118 | -0.038 | 0.036 |
| 144.4 | A | 0.048 | -0.024 | 0.197 | -0.038 | 0.236 | 0.049 |
| 147.8 | A | 0.107 | -0.194 | 0.049 | -0.023 | 0.133 | -0.102 |
| 149.5 | A | 0.159 | -0.024 | 0.075 | 0.092 | -0.007 | -0.136 |
| 150.5 | A | -0.305 | -0.209 | -0.100 | -0.163 | -0.037 | -0.040 |
| 151.7 | A | -0.227 | -0.275 | -0.299 | 0.090 | -0.078 | 0.131 |
| 153.1 | A | 0.435 | 0.514 | 0.060 | 0.220 | -0.106 | -0.059 |
| 155.7 | A | 0.215 | 0.436 | 0.322 | -0.002 | -0.245 | 0.033 |
| 157.1 | A | -0.382 | 0.155 | -0.379 | -0.030 | -0.013 | 0.018 |
| 158.6 | A | 0.018 | -0.169 | -0.157 | 0.062 | -0.058 | 0.010 |
| 160.2 | A | -0.053 | -0.312 | -0.057 | -0.044 | -0.031 | 0.052 |
| 161.4 | A | -0.050 | 0.586 | 0.105 | 0.214 | 0.008 | -0.056 |
| 164.1 | A | 0.162 | 0.370 | -0.015 | 0.035 | 0.160 | -0.001 |
| 165.0 | A | -0.060 | 0.026 | 0.118 | -0.064 | -0.136 | -0.018 |
| 166.6 | A | -0.247 | -0.083 | -0.179 | -0.175 | -0.076 | -0.063 |
| 167.8 | A | 0.058 | -0.133 | -0.104 | -0.008 | 0.122 | -0.043 |
| 169.4 | A | 0.279 | 0.119 | 0.203 | 0.052 | 0.086 | -0.068 |
| 171.1 | A | -0.094 | -0.353 | -0.071 | -0.083 | 0.036 | 0.126 |
| 172.7 | A | 0.216 | 0.227 | 0.065 | -0.086 | 0.185 | -0.060 |
| 174.6 | A | -0.726 | -0.211 | -0.311 | -0.041 | 0.000 | -0.054 |
| 175.4 | A | 0.045 | 0.087 | -0.084 | 0.025 | 0.196 | 0.031 |
| 176.9 | A | -0.174 | -0.156 | -0.135 | -0.213 | 0.084 | -0.010 |
| 178.5 | A | 0.032 | -0.264 | -0.159 | 0.013 | 0.140 | -0.063 |
| 179.4 | A | 0.313 | 0.342 | 0.340 | -0.043 | -0.088 | 0.036 |
| 182.8 | A | 0.147 | 0.041 | -0.125 | -0.051 | 0.031 | -0.006 |
| 183.2 | A | -0.629 | -0.968 | -0.282 | -0.316 | -0.069 | 0.109 |
| 187.2 | A | 0.001 | -0.350 | -0.190 | -0.069 | 0.116 | -0.016 |
| 189.1 | A | 0.147 | -0.194 | 0.022 | 0.010 | -0.176 | 0.034 |
| 190.7 | A | -0.264 | 0.191 | 0.045 | 0.005 | -0.072 | 0.034 |
| 191.2 | A | -0.011 | 0.161 | -0.115 | 0.016 | 0.264 | -0.053 |
| 191.5 | A | 0.062 | -0.344 | -0.057 | -0.015 | 0.088 | 0.024 |
| 194.4 | A | 0.380 | -0.067 | -0.305 | 0.090 | 0.056 | 0.037 |
| 198.8 | A | -0.499 | -0.064 | -0.098 | -0.003 | -0.140 | 0.128 |
| 200.8 | A | 0.091 | 0.124 | 0.642 | 0.058 | -0.115 | -0.114 |
| 202.5 | A | 0.395 | 0.276 | -0.321 | -0.040 | -0.339 | -0.173 |
| 205.5 | A | -0.132 | 0.162 | 0.053 | 0.231 | -0.071 | -0.010 |
| 207.4 | A | -0.300 | 0.077 | -0.308 | 0.260 | -0.028 | -0.075 |
| 208.8 | A | -0.157 | 0.026 | -0.228 | 0.211 | 0.197 | -0.023 |
| 211.2 | A | 0.029 | 0.160 | -0.154 | 0.109 | -0.208 | 0.182 |
| 211.6 | A | 0.092 | -0.167 | -0.162 | -0.133 | 0.028 | 0.021 |
| 213.7 | A | 0.023 | 0.111 | -0.322 | 0.150 | 0.050 | -0.061 |
| 214.6 | A | 0.213 | 0.031 | 0.181 | -0.049 | -0.092 | 0.067 |
| 217.3 | A | -0.349 | 0.007 | 0.096 | 0.021 | -0.033 | -0.037 |
| 219.9 | A | -0.108 | 0.168 | -0.096 | -0.024 | 0.003 | 0.264 |
| 220.7 | A | -0.098 | -0.035 | -0.261 | 0.052 | 0.037 | -0.078 |
| 222.0 | A | -0.193 | -0.230 | 0.041 | -0.139 | -0.183 | 0.190 |
| 225.5 | A | -0.154 | -0.048 | -0.019 | 0.025 | 0.030 | -0.031 |
| 229.0 | A | -0.642 | 0.226 | -0.088 | 0.156 | 0.197 | -0.087 |
| 233.7 | A | -0.237 | -0.117 | -0.135 | 0.092 | -0.260 | -0.107 |
| 239.7 | A | 0.449 | -0.048 | 0.229 | -0.194 | 0.196 | -0.064 |
| 241.8 | A | 0.185 | -0.420 | -0.100 | -0.134 | -0.232 | 0.121 |
| 246.1 | A | 0.251 | 0.009 | 0.309 | 0.005 | 0.013 | 0.000 |
| 246.7 | A | -0.194 | 0.354 | -0.284 | -0.026 | -0.223 | 0.030 |
| 248.7 | A | -0.431 | -0.325 | -0.173 | -0.110 | 0.256 | -0.086 |
| 249.1 | A | -0.262 | 0.497 | 0.164 | 0.213 | 0.116 | -0.069 |
| 250.0 | A | 0.245 | 0.022 | -0.001 | 0.057 | -0.053 | -0.021 |
| 251.7 | A | -0.200 | 0.277 | 0.168 | 0.071 | 0.131 | 0.120 |
| 253.2 | A | -0.619 | 0.242 | 0.007 | -0.011 | 0.219 | -0.029 |
| 255.7 | A | 0.049 | 0.350 | 0.027 | 0.412 | 0.038 | -0.088 |
| 256.5 | A | 0.391 | -0.047 | 0.264 | 0.031 | 0.235 | -0.054 |
| 257.5 | A | -0.681 | 0.091 | -0.226 | 0.045 | 0.039 | 0.054 |
| 259.7 | A | 0.127 | -0.302 | -0.229 | 0.054 | -0.051 | -0.076 |
| 261.9 | A | -0.105 | -0.212 | -0.258 | -0.056 | 0.403 | -0.017 |
| 264.8 | A | -0.497 | -0.167 | -0.135 | -0.061 | 0.109 | -0.045 |
| 268.4 | A | 0.077 | -0.120 | -0.142 | 0.218 | -0.227 | 0.059 |
| 270.3 | A | 0.418 | -0.474 | -0.178 | 0.033 | -0.229 | -0.016 |
| 271.8 | A | 0.184 | -0.376 | 0.124 | -0.353 | -0.144 | -0.008 |
| 276.7 | A | -0.232 | 0.722 | -0.132 | 0.521 | -0.159 | -0.006 |
| 281.6 | A | -0.010 | -0.223 | -0.446 | -0.313 | -0.250 | 0.013 |

### The lines of a powder

A powder sees only a tensor's mean a and its anisotropy γ, summed in squares over any partners. The activity, here for each primitive cell, is 45a² + 7γ², and the depolarisation ratio is 3γ²/(45a² + 4γ²), which is 0.75 unless the mode keeps the whole symmetry. For the strongest line, at 29 cm⁻¹ (A), a² = 0.0013 and γ² = 0.3047 Å⁴/amu, so 45a² + 7γ² = 2.19. A line's area is the activity times (ν₀ − ν)⁴ (n + 1)/ν, where ν₀ is the laser's 18,797 cm⁻¹ and n is the mode's occupation, here 6.628 at 300 K. These modes include polar ones. Light that is sent straight back makes a wave along its own path, whose field mixes those modes and moves some of their scattering to other frequencies. So the waves were found for 300 directions, and each one's scattering was shared among the modes that it is made of, with a weight of 1/(1 + (Δ/15 cm⁻¹)⁴) for its distance Δ from each. That usually lowers a polar line's activity, and mixing can raise it. The depolarisation ratios are those of the plain tensors. For this line the activity that is seen becomes 2.35. As the share of the light that is sent straight back, this line's is 37.7 × 10⁻⁹ per cm and steradian.

| cm⁻¹ | Symmetry | a² | γ² | Activity (Å⁴/amu) | Activity seen | Depolarisation | Area (strongest = 100) | Kinetic energy and motion |
| --- | --- | --- | --- | --- | --- | --- | --- | --- |
| 29.3 | A | 0.0013 | 0.305 | 2.19 | 2.35 | 0.72 | 100.0 | Hg 69%, Cl 16% |
| 30.6 | A | 0.0148 | 0.187 | 1.98 | 1.78 | 0.40 | 69.8 | Hg 61%, Ag 16%, Cl 16% |
| 33.9 | A | 0.0058 | 0.213 | 1.75 | 1.84 | 0.57 | 59.2 | Ag 43%, Cl 31% |
| 36.3 | A | 0.0320 | 0.174 | 2.66 | 2.58 | 0.24 | 72.9 | Ag 56%, Hg 26% |
| 39.1 | A | 0.0010 | 0.0600 | 0.467 | 0.482 | 0.63 | 11.8 | Ag 56%, Cl 21% |
| 41.1 | A | 0 | 0.0350 | 0.245 | 0.454 | 0.75 | 10.1 | Ag 51%, Cl 33% |
| 41.9 | A | 0.0001 | 0.261 | 1.83 | 1.75 | 0.75 | 37.6 | Ag 55%, Hg 20%, Cl 19% |
| 43.2 | A | 0.0010 | 0.0548 | 0.429 | 0.355 | 0.62 | 7.2 | Ag 40%, Cl 35% |
| 46.4 | A | 0.0005 | 0.0306 | 0.235 | 0.218 | 0.64 | 3.9 | Ag 48%, Cl 30% |
| 51.6 | A | 0.0002 | 0.0270 | 0.200 | 0.174 | 0.68 | 2.5 | Cl 48%, Ca 19% |
| 52.4 | A | 0.0082 | 0.126 | 1.25 | 1.15 | 0.43 | 16.1 | Ag 55%, Cl 29% |
| 53.2 | A | 0.0038 | 0.0603 | 0.594 | 0.668 | 0.44 | 9.1 | Ag 45%, Cl 28% |
| 54.1 | A | 0.0050 | 0.0852 | 0.822 | 0.768 | 0.45 | 10.1 | Cl 51%, Ag 25%, Ca 15% |
| 55.4 | A | 0.0112 | 0.112 | 1.29 | 1.17 | 0.35 | 14.7 | Cl 45%, Ag 28%, Ca 17% |
| 57.7 | A | 0.0007 | 0.0156 | 0.142 | 0.148 | 0.49 | 1.7 | Ag 40%, Cl 34%, Ca 16% |
| 60.2 | A | 0.0016 | 0.0513 | 0.430 | 0.404 | 0.56 | 4.4 | Cl 50%, Ag 25%, Ca 16% |
| 60.5 | A | 0.0001 | 0.0474 | 0.335 | 0.369 | 0.74 | 3.9 | Cl 48%, Ag 17%, Ca 16% |
| 63.4 | A | 0.0118 | 0.0550 | 0.918 | 0.793 | 0.22 | 7.8 | Cl 62%, Ca 16% |
| 64.4 | A | 0.0002 | 0.0547 | 0.393 | 0.439 | 0.71 | 4.2 | Cl 59%, Ca 19% |
| 66.1 | A | 0.0261 | 0.214 | 2.67 | 2.82 | 0.32 | 25.5 | Cl 55%, Ca 16% |
| 68.5 | A | 0.0002 | 0.189 | 1.33 | 1.18 | 0.74 | 10.0 | Cl 52%, Ca 17%, Na 16% |
| 70.6 | A | 0.0015 | 0.0140 | 0.164 | 0.175 | 0.35 | 1.4 | Cl 76% |
| 71.0 | A | 0 | 0.0567 | 0.397 | 0.433 | 0.75 | 3.4 | Cl 84% |
| 75.6 | A | 0.0009 | 0.0775 | 0.581 | 0.572 | 0.67 | 4.0 | Cl 58%, Ca 27% |
| 76.2 | A | 0.0003 | 0.0514 | 0.374 | 0.372 | 0.70 | 2.6 | Cl 58%, Ca 18% |
| 79.3 | A | 0.0011 | 0.182 | 1.32 | 1.32 | 0.70 | 8.5 | Cl 58%, Ca 27% |
| 81.0 | A | 0.0152 | 0.232 | 2.31 | 2.43 | 0.43 | 15.1 | Cl 78% |
| 82.0 | A | 0.0021 | 0.201 | 1.50 | 1.35 | 0.67 | 8.2 | Cl 63%, Ca 16% |
| 82.7 | A | 0.0054 | 0.297 | 2.32 | 2.12 | 0.62 | 12.7 | Cl 61%, Ca 18% |
| 85.8 | A | 0.0009 | 0.0368 | 0.300 | 0.384 | 0.58 | 2.1 | Cl 68%, Ca 20% |
| 86.9 | A | 0.0123 | 0.263 | 2.39 | 1.82 | 0.49 | 9.9 | Cl 74%, Ca 15% |
| 87.8 | A | 0.0016 | 0.0262 | 0.254 | 0.610 | 0.45 | 3.3 | Cl 66%, K 18% |
| 90.1 | A | 0.0079 | 0.228 | 1.96 | 1.95 | 0.54 | 10.0 | Cl 71%, Ca 16% |
| 90.8 | A | 0.0254 | 0.127 | 2.03 | 1.63 | 0.23 | 8.2 | Cl 70%, Ca 21% |
| 91.4 | A | 0.0430 | 0.482 | 5.31 | 4.46 | 0.37 | 22.2 | Cl 75% |
| 93.0 | A | 0.0183 | 0.102 | 1.53 | 1.66 | 0.25 | 8.0 | Cl 71%, Ca 20% |
| 93.5 | A | 0.0141 | 0.0589 | 1.05 | 1.75 | 0.20 | 8.4 | Cl 76%, Ca 16% |
| 98.0 | A | 0 | 0.109 | 0.761 | 0.935 | 0.75 | 4.1 | Cl 68%, Ca 17% |
| 98.7 | A | 0.0178 | 0.213 | 2.30 | 2.14 | 0.39 | 9.3 | Cl 71% |
| 100.2 | A | 0.0557 | 0.162 | 3.64 | 3.54 | 0.15 | 14.9 | Cl 76% |
| 101.4 | A | 0.0013 | 0.373 | 2.67 | 2.66 | 0.72 | 11.0 | Cl 68% |
| 102.2 | A | 0.0056 | 0.395 | 3.01 | 3.12 | 0.65 | 12.7 | Cl 66% |
| 104.1 | A | 0.0003 | 0.288 | 2.03 | 2.01 | 0.74 | 7.9 | Cl 79% |
| 105.1 | A | 0.0411 | 0.0506 | 2.20 | 2.62 | 0.07 | 10.1 | Cl 61%, K 15% |
| 107.4 | A | 0.0008 | 0.0829 | 0.618 | 1.09 | 0.67 | 4.1 | Cl 71% |
| 109.0 | A | 0.0105 | 0.277 | 2.41 | 2.17 | 0.53 | 7.9 | Cl 59%, K 20% |
| 110.4 | A | 0.0055 | 0.0427 | 0.546 | 0.991 | 0.31 | 3.5 | Cl 56%, K 21%, Ca 21% |
| 111.5 | A | 0.0208 | 0.426 | 3.92 | 2.78 | 0.48 | 9.7 | Cl 72%, Ca 21% |
| 112.6 | A | 0.0021 | 0.323 | 2.35 | 2.58 | 0.70 | 8.8 | Cl 71% |
| 116.2 | A | 0.0004 | 0.261 | 1.84 | 1.75 | 0.74 | 5.7 | Cl 59%, K 20%, Ca 18% |
| 117.1 | A | 0.0034 | 0.134 | 1.10 | 1.04 | 0.58 | 3.3 | Cl 73% |
| 118.6 | A | 0.0041 | 0.273 | 2.10 | 2.00 | 0.64 | 6.3 | Cl 76%, Ca 16% |
| 121.1 | A | 0.0199 | 0.291 | 2.93 | 2.36 | 0.42 | 7.1 | Cl 72%, Ca 16% |
| 121.5 | A | 0.0002 | 0.0816 | 0.578 | 1.39 | 0.73 | 4.2 | Cl 60% |
| 123.5 | A | 0.0001 | 0.457 | 3.20 | 2.91 | 0.75 | 8.5 | Cl 72%, Ca 16% |
| 124.4 | A | 0.0085 | 0.0733 | 0.897 | 1.89 | 0.33 | 5.4 | Cl 74% |
| 124.9 | A | 0.0213 | 0.351 | 3.42 | 2.91 | 0.45 | 8.3 | Cl 79% |
| 128.0 | A | 0.114 | 0.464 | 8.36 | 7.20 | 0.20 | 19.7 | Cl 70% |
| 129.3 | A | 0.0127 | 0.254 | 2.35 | 3.27 | 0.48 | 8.8 | Cl 75% |
| 129.6 | A | 0.0201 | 0.0723 | 1.41 | 2.10 | 0.18 | 5.6 | Cl 69%, Ca 22% |
| 132.4 | A | 0.0056 | 0.123 | 1.11 | 2.24 | 0.50 | 5.8 | Cl 62%, Ca 24% |
| 134.0 | A | 0.0656 | 0.168 | 4.13 | 4.14 | 0.14 | 10.4 | Cl 73%, Ca 18% |
| 136.5 | A | 0.0707 | 0.284 | 5.17 | 4.57 | 0.20 | 11.2 | Cl 69% |
| 138.3 | A | 0.0829 | 0.607 | 7.98 | 6.25 | 0.30 | 14.9 | Cl 72% |
| 138.8 | A | 0.0773 | 0.0626 | 3.92 | 4.63 | 0.05 | 11.0 | Cl 77% |
| 141.4 | A | 0.0007 | 0.214 | 1.53 | 2.10 | 0.72 | 4.8 | Cl 64%, Na 15%; stretches Ag–Cl |
| 143.6 | A | 0.0387 | 0.0535 | 2.12 | 2.06 | 0.08 | 4.6 | Cl 65%, Ca 18% |
| 144.4 | A | 0.0054 | 0.216 | 1.76 | 1.49 | 0.58 | 3.3 | Cl 63%, Ca 24% |
| 147.8 | A | 0.0002 | 0.162 | 1.14 | 0.949 | 0.74 | 2.0 | Cl 60%, Ca 20% |
| 149.5 | A | 0.0049 | 0.106 | 0.964 | 1.36 | 0.49 | 2.8 | Cl 70%, Ca 16% |
| 150.5 | A | 0.0419 | 0.120 | 2.73 | 3.90 | 0.15 | 8.0 | Cl 52%, Ca 20%, K 20% |
| 151.7 | A | 0.0714 | 0.0979 | 3.90 | 3.36 | 0.08 | 6.8 | Cl 65%, Na 17%, Ca 17% |
| 153.1 | A | 0.113 | 0.366 | 7.66 | 5.89 | 0.17 | 11.8 | Cl 74% |
| 155.7 | A | 0.105 | 0.220 | 6.26 | 5.13 | 0.12 | 10.0 | Cl 67%, Ca 20% |
| 157.1 | A | 0.0407 | 0.291 | 3.87 | 4.17 | 0.29 | 8.0 | Cl 55%, Na 25% |
| 158.6 | A | 0.0105 | 0.0549 | 0.858 | 2.37 | 0.24 | 4.5 | Cl 57%, Na 31% |
| 160.2 | A | 0.0198 | 0.0825 | 1.47 | 2.02 | 0.20 | 3.7 | Cl 71% |
| 161.4 | A | 0.0458 | 0.476 | 5.39 | 4.97 | 0.36 | 9.1 | Cl 64%, Ca 16%, Na 15% |
| 164.1 | A | 0.0297 | 0.192 | 2.68 | 2.86 | 0.27 | 5.1 | Cl 78% |
| 165.0 | A | 0.0008 | 0.0929 | 0.686 | 1.50 | 0.68 | 2.7 | Cl 76% |
| 166.6 | A | 0.0288 | 0.142 | 2.29 | 2.14 | 0.23 | 3.7 | Cl 77% |
| 167.8 | A | 0.0036 | 0.0819 | 0.734 | 1.04 | 0.50 | 1.8 | Cl 84% |
| 169.4 | A | 0.0402 | 0.0632 | 2.25 | 2.54 | 0.09 | 4.3 | Cl 86% |
| 171.1 | A | 0.0297 | 0.146 | 2.36 | 1.97 | 0.23 | 3.3 | Cl 63%, K 22% |
| 172.7 | A | 0.0286 | 0.160 | 2.41 | 3.24 | 0.25 | 5.3 | Cl 71%, K 17% |
| 174.6 | A | 0.173 | 0.238 | 9.46 | 7.00 | 0.08 | 11.2 | Cl 77%, Ca 15% |
| 175.4 | A | 0.0002 | 0.144 | 1.02 | 2.69 | 0.74 | 4.3 | Cl 79% |
| 176.9 | A | 0.0240 | 0.159 | 2.19 | 2.25 | 0.28 | 3.5 | Cl 84% |
| 178.5 | A | 0.0170 | 0.139 | 1.74 | 1.91 | 0.32 | 2.9 | Cl 76% |
| 179.4 | A | 0.110 | 0.0336 | 5.19 | 5.28 | 0.02 | 8.1 | Cl 74% |
| 182.8 | A | 0.0004 | 0.0671 | 0.490 | 4.78 | 0.70 | 7.1 | Cl 84% |
| 183.2 | A | 0.392 | 0.702 | 22.6 | 15.6 | 0.10 | 23.0 | Cl 86% |
| 187.2 | A | 0.0322 | 0.148 | 2.48 | 2.94 | 0.22 | 4.2 | Cl 82% |
| 189.1 | A | 0.0001 | 0.186 | 1.30 | 1.44 | 0.75 | 2.0 | Cl 88%; stretches Ca–Cl |
| 190.7 | A | 0.0001 | 0.181 | 1.27 | 1.95 | 0.75 | 2.7 | Cl 78%; stretches Ca–Cl |
| 191.2 | A | 0.0001 | 0.277 | 1.94 | 1.75 | 0.75 | 2.4 | Cl 86%; stretches Ca–Cl |
| 191.5 | A | 0.0128 | 0.156 | 1.67 | 1.96 | 0.39 | 2.7 | Cl 75%; stretches Ca–Cl |
| 194.4 | A | 0 | 0.401 | 2.81 | 2.54 | 0.75 | 3.4 | Cl 78%, Ca 16%; stretches Ca–Cl |
| 198.8 | A | 0.0485 | 0.283 | 4.16 | 3.93 | 0.26 | 5.1 | Cl 73%, Ca 22%; stretches Ca–Cl |
| 200.8 | A | 0.0817 | 0.375 | 6.30 | 5.38 | 0.22 | 6.8 | Cl 64%, Ca 35%; stretches Ca–Cl |
| 202.5 | A | 0.0135 | 0.882 | 6.78 | 6.22 | 0.64 | 7.8 | Cl 77%, Ca 21%; stretches Ca–Cl |
| 205.5 | A | 0.0008 | 0.241 | 1.72 | 1.90 | 0.72 | 2.3 | Cl 72%, Ca 25%; stretches Ca–Cl |
| 207.4 | A | 0.0313 | 0.368 | 3.98 | 4.54 | 0.38 | 5.5 | Cl 69%, Ca 26%; stretches Ca–Cl |
| 208.8 | A | 0.0143 | 0.303 | 2.76 | 2.55 | 0.49 | 3.0 | Cl 72%, Ca 27%; stretches Ca–Cl |
| 211.2 | A | 0.0001 | 0.340 | 2.38 | 2.14 | 0.75 | 2.5 | Cl 69%, Ca 30%; stretches Ca–Cl |
| 211.6 | A | 0.0062 | 0.123 | 1.14 | 1.26 | 0.48 | 1.5 | Cl 76%, Ca 21%; stretches Ca–Cl |
| 213.7 | A | 0.0039 | 0.243 | 1.88 | 1.77 | 0.64 | 2.0 | Cl 67%, Ca 29%; stretches Ca–Cl |
| 214.6 | A | 0.0201 | 0.0743 | 1.42 | 1.32 | 0.19 | 1.5 | Ca 54%, Cl 46%; stretches Ca–Cl |
| 217.3 | A | 0.0067 | 0.175 | 1.53 | 1.64 | 0.52 | 1.8 | Cl 59%, Ca 40%; stretches Ca–Cl |
| 219.9 | A | 0.0001 | 0.284 | 2.00 | 1.67 | 0.75 | 1.8 | Cl 64%, Ca 34%; stretches Ca–Cl |
| 220.7 | A | 0.0173 | 0.0714 | 1.28 | 1.94 | 0.20 | 2.1 | Cl 53%, Ca 47%; stretches Ca–Cl |
| 222.0 | A | 0.0162 | 0.332 | 3.05 | 2.68 | 0.48 | 2.9 | Cl 59%, Ca 35%; stretches Ca–Cl |
| 225.5 | A | 0.0054 | 0.0226 | 0.402 | 1.09 | 0.20 | 1.1 | Cl 78%, Ca 22%; stretches Ca–Cl |
| 229.0 | A | 0.0283 | 0.792 | 6.82 | 5.72 | 0.54 | 5.9 | Cl 47%, Ca 30%, Na 22%; stretches Ca–Cl |
| 233.7 | A | 0.0266 | 0.275 | 3.12 | 3.23 | 0.36 | 3.2 | Cl 46%, Ca 44%; stretches Ca–Cl |
| 239.7 | A | 0.0442 | 0.426 | 4.97 | 4.65 | 0.35 | 4.4 | Ca 49%, Cl 35%; stretches Ca–Cl |
| 241.8 | A | 0.0125 | 0.534 | 4.30 | 4.15 | 0.59 | 3.9 | Cl 52%, Ca 46%; stretches Ca–Cl |
| 246.1 | A | 0.0359 | 0.0764 | 2.15 | 2.87 | 0.12 | 2.6 | Cl 51%, Ca 48%; stretches Ca–Cl |
| 246.7 | A | 0.0017 | 0.511 | 3.66 | 3.82 | 0.72 | 3.5 | Cl 49%, Ca 49%; stretches Ca–Cl |
| 248.7 | A | 0.0959 | 0.305 | 6.45 | 5.44 | 0.17 | 4.9 | Cl 51%, Ca 48%; stretches Ca–Cl |
| 249.1 | A | 0.0177 | 0.625 | 5.17 | 3.66 | 0.57 | 3.3 | Cl 50%, Ca 50%; stretches Ca–Cl |
| 250.0 | A | 0.0078 | 0.0750 | 0.877 | 1.71 | 0.35 | 1.5 | Cl 55%, Ca 45%; stretches Ca–Cl |
| 251.7 | A | 0.0066 | 0.298 | 2.39 | 2.63 | 0.60 | 2.3 | Cl 51%, Ca 49%; stretches Ca–Cl |
| 253.2 | A | 0.0152 | 0.741 | 5.87 | 4.75 | 0.61 | 4.2 | Ca 54%, Cl 45%; stretches Ca–Cl |
| 255.7 | A | 0.0202 | 0.634 | 5.35 | 4.13 | 0.55 | 3.6 | Ca 53%, Cl 47%; stretches Ca–Cl |
| 256.5 | A | 0.0411 | 0.331 | 4.17 | 5.20 | 0.31 | 4.5 | Ca 57%, Cl 43%; stretches Ca–Cl |
| 257.5 | A | 0.0739 | 0.472 | 6.63 | 5.71 | 0.27 | 4.9 | Cl 52%, Ca 47%; stretches Ca–Cl |
| 259.7 | A | 0.0181 | 0.192 | 2.16 | 3.12 | 0.36 | 2.6 | Ca 55%, Cl 44%; stretches Ca–Cl |
| 261.9 | A | 0.0368 | 0.515 | 5.26 | 5.82 | 0.42 | 4.8 | Ca 50%, Cl 48%; stretches Ca–Cl |
| 264.8 | A | 0.0708 | 0.173 | 4.40 | 3.99 | 0.13 | 3.3 | Ca 51%, Cl 47%; stretches Ca–Cl |
| 268.4 | A | 0.0038 | 0.351 | 2.63 | 2.28 | 0.67 | 1.8 | Ca 67%, Cl 32%; stretches Ca–Cl |
| 270.3 | A | 0.0061 | 0.781 | 5.74 | 5.92 | 0.69 | 4.7 | Ca 52%, Cl 46%; stretches Ca–Cl |
| 271.8 | A | 0.0005 | 0.721 | 5.07 | 4.51 | 0.74 | 3.5 | Ca 57%, Cl 41%; stretches Ca–Cl |
| 276.7 | A | 0.0142 | 1.72 | 12.6 | 11.8 | 0.69 | 9.0 | Ca 54%, Cl 45%; stretches Ca–Cl |
| 281.6 | A | 0.0512 | 0.625 | 6.68 | 6.10 | 0.39 | 4.5 | Ca 56%, Cl 44%; stretches Ca–Cl |

The Raman tensors are static ones, which hold for a laser well below the crystal's electronic transitions. On its k-mesh, r²SCAN+rVV10 gives a gap of 0.53 eV and a smallest direct gap of 1.39 eV. The HSE06 run for the field gives a gap of 1.17 eV on its own mesh. The laser's 2.33 eV is above every gap calculated here, so the crystal is likely to absorb the light and scatter it resonantly.

These gaps are only a guide to where absorption starts, since semilocal functionals tend to make gaps too small, a k-mesh can miss the band edges, and excitons are left out. The modes' frequencies and symmetries don't depend on the laser, but the strengths are those of scattering far from resonance, and a spectrum measured with this laser may have different ones.

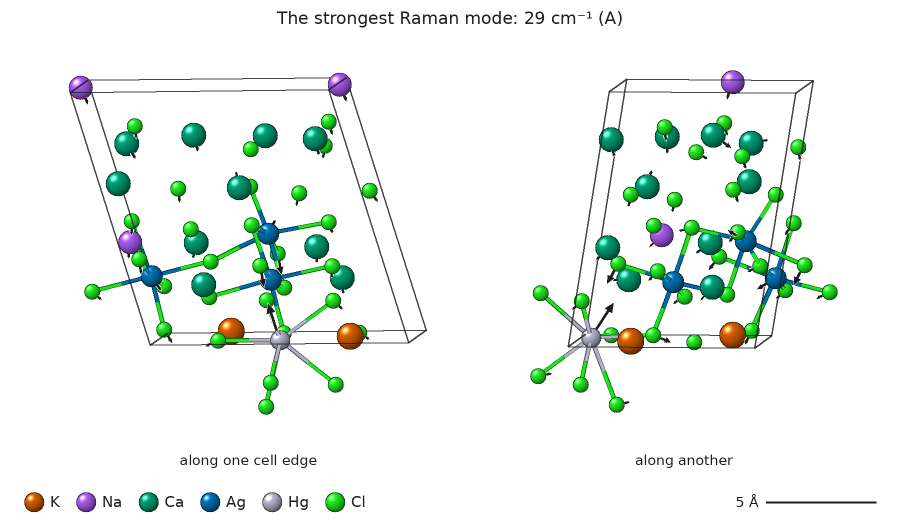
The strongest Raman mode of polymorph F1 of K2Na2Ca10Ag3HgCl28, at 29 cm⁻¹ (A). Its kinetic energy and motion: Hg 69%, Cl 16%. The arrows give the atoms' displacements, much enlarged and seen along two edges of the cell. Those under 15% of the largest are left out.

With each line a Lorentzian of 6 cm⁻¹, an assumed width, the spectrum's peaks are as follows, in % of the tallest.

| cm⁻¹ | Height |
| --- | --- |
| 30 | 100.0 |
| 54 | 30.5 |
| 66 | 25.9 |
| 82 | 27.5 |
| 91 | 34.0 |
| 101 | 31.7 |
| 111 | 21.7 |
| 128 | 27.1 |
| 138 | 25.6 |
| 153 | 20.4 |
| 175 | 17.6 |
| 183 | 21.3 |
| 202 | 11.4 |
| 221 | 5.8 |
| 229 | 5.5 |
| 233 | 4.6 |
| 242 | 6.5 |
| 249 | 10.0 |
| 256 | 10.3 |
| 271 | 6.8 |
| 276 | 6.7 |

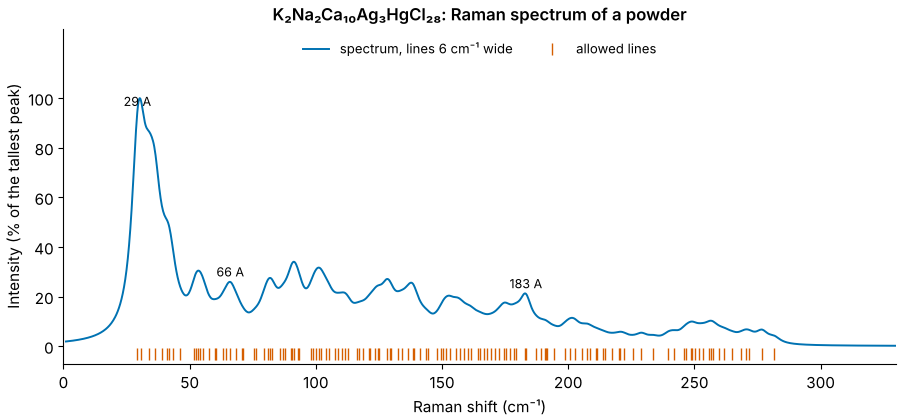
The Stokes Raman spectrum of a powder of polymorph F1 of K2Na2Ca10Ag3HgCl28, for a laser at 532 nm and 300 K, with resonance left out, with an assumed width of 6 cm⁻¹. The ticks mark every real line that symmetry allows.

### Error bars

Strong modes were repeated from a mesh of 4×3×3, which returned:

| cm⁻¹ | Symmetry | Q | At +Q | At −Q |
| --- | --- | --- | --- | --- |
| 183.2 | A | 0.4398 | 2.943326 2.921886 2.894594 0.007232 0.005346 -0.004828 | 2.949345 2.931396 2.897314 0.010325 0.005986 -0.005892 |
| 29.3 | A | 0.5129 | 2.945713 2.927406 2.894448 0.009632 0.006374 -0.005347 | 2.946472 2.925105 2.897137 0.007620 0.004890 -0.005295 |

For the mode at 183 cm⁻¹ (A), the tensor above, which is averaged over the symmetry, has a summed square of 1.645 Å⁴/amu. Times (8πQ/V)², with V = 1174.05 Å³, that is 0.0001458 for the change in ε∞. The repeat gives 0.0001563, which differs by 8%, rounded up. For the mode at 29 cm⁻¹ (A), the tensor above, which is averaged over the symmetry, has a summed square of 0.2071 Å⁴/amu. Times (8πQ/V)², with V = 1174.05 Å³, that is 2.497e-05 for the change in ε∞. The repeat gives 2.561e-05, which differs by 3%, rounded up. The areas are uncertain by about as much.

The error bars are numerical, and rounded up. They leave out the functional's own error, which is usually the larger, and all effects of temperature.

```
Our DFT code, HSE06 with spin, ε∞ of a frozen mode: 46 atoms (P1 at rest), 3×2×2 k-points, 500 eV, 7.3 min (median of 270 runs) on one NVIDIA H100 GPU
Our DFT code, HSE06 with spin, ε∞ of a frozen mode, from a finer mesh: 46 atoms (P1 at rest), 4×3×3 k-points, 500 eV, 24.9 min (median of 4 runs) on one NVIDIA H100 GPU
```

### Limits

The polarisability is the static one. Widths are assumed, and overtones and longitudinal lines are left out.

## The vibrations under pressure: polymorph F1 of K2Na2Ca10Ag3HgCl28

The state of this polymorph that was run is F1-1.

The modes are from r²SCAN+rVV10, in our DFT code. The log of the vibrations tells of the spins.

Pressure shortens bonds and usually raises their frequencies, and a mode that falls instead may point to a coming distortion. The elastic constants and the atoms' shifts under strain, from strained cells, gave the cell and the atoms for a small pressure of each sign. Each of those cells then had its force constants calculated as the relaxed one had, by displacements of 0.015 Å in r²SCAN+rVV10, in our DFT code.

### The squeezed cell

Its vectors, as rows in Å, are:

```
 8.7180  -0.0007   0.0086
-1.9839  11.6209  -0.0039
-1.0735  -3.6734  11.4498
```

It returned this stress in GPa, positive in tension:

```
-0.3794   0.0008   0.0012
 0.0008  -0.3806   0.0010
 0.0012   0.0010  -0.3800
```

So its pressure is +0.3796 GPa from the relaxed cell's 0.0004, at a volume -1.20% from it. The largest force left on an atom is 2.5 meV/Å. Its displaced cells returned these forces in eV/Å, with the shifts in Å:

```
at rest
Na1 0.00060 0.00037 0.00073
Na2 -0.00069 -0.00009 0.00184
Cl1 0.00053 -0.00027 -0.00006
Cl2 -0.00034 -0.00039 -0.00241
Cl3 0.00012 0.00095 -0.00051
Cl4 0.00110 0.00038 0.00067
Cl5 -0.00042 0.00044 -0.00143
Cl6 -0.00053 -0.00054 0.00005
Cl7 -0.00063 -0.00007 -0.00036
Cl8 -0.00003 -0.00026 -0.00041
Cl9 0.00028 -0.00114 0.00137
Cl10 0.00010 -0.00050 0.00145
Cl11 -0.00053 -0.00046 0.00172
Cl12 -0.00030 0.00043 0.00022
Cl13 -0.00006 0.00061 -0.00056
Cl14 -0.00043 -0.00034 -0.00005
Cl15 -0.00066 -0.00053 0.00072
Cl16 0.00025 -0.00056 -0.00157
Cl17 -0.00016 -0.00001 -0.00133
Cl18 0.00000 0.00029 0.00012
Cl19 -0.00016 0.00002 -0.00206
Cl20 -0.00073 0.00065 0.00054
Cl21 -0.00033 0.00033 -0.00010
Cl22 0.00046 0.00063 0.00016
Cl23 -0.00021 0.00097 0.00136
Cl24 0.00019 0.00033 0.00173
Cl25 -0.00010 -0.00012 0.00058
Cl26 0.00034 -0.00121 -0.00045
Cl27 0.00079 0.00066 -0.00130
Cl28 0.00078 0.00121 0.00043
K1 0.00045 -0.00069 0.00054
K2 0.00024 0.00006 0.00103
Ca1 -0.00040 0.00016 -0.00092
Ca2 -0.00030 -0.00050 0.00140
Ca3 0.00028 0.00094 -0.00219
Ca4 -0.00041 -0.00057 -0.00026
Ca5 0.00018 -0.00017 -0.00009
Ca6 -0.00012 -0.00107 -0.00153
Ca7 -0.00004 0.00046 0.00093
Ca8 0.00120 -0.00022 -0.00136
Ca9 0.00040 0.00010 -0.00058
Ca10 0.00069 0.00005 0.00004
Ag1 -0.00063 -0.00026 0.00011
Ag2 0.00062 -0.00015 0.00078
Ag3 -0.00008 0.00041 0.00004
Hg1 -0.00132 -0.00036 0.00096

Na1 moved by 0.01500 0.00000 0.00001
Na1 -0.03332 -0.00030 0.01061
Na2 -0.00115 -0.00014 0.00198
Cl1 0.00057 -0.00024 -0.00006
Cl2 -0.00021 -0.00031 -0.00237
Cl3 -0.00019 0.00103 -0.00027
Cl4 0.00107 0.00010 0.00066
Cl5 -0.00035 0.00040 -0.00113
Cl6 -0.00197 -0.00046 0.00034
Cl7 0.00297 -0.00022 0.00102
Cl8 -0.00027 -0.00022 -0.00043
Cl9 0.01129 -0.00247 0.00485
Cl10 0.00027 0.00010 0.00103
Cl11 -0.00047 -0.00044 0.00172
Cl12 0.00004 0.00082 -0.00011
Cl13 -0.00019 0.00056 -0.00051
Cl14 0.00234 -0.00047 0.00055
Cl15 -0.00043 -0.00037 0.00003
Cl16 0.00001 -0.00041 -0.00229
Cl17 -0.00021 0.00004 -0.00132
Cl18 0.00221 0.00120 -0.00355
Cl19 -0.00003 -0.00008 -0.00255
Cl20 0.00091 0.00021 0.00017
Cl21 -0.00025 0.00072 -0.00004
Cl22 0.00061 0.00085 0.00028
Cl23 -0.00016 0.00128 0.00141
Cl24 -0.00070 0.00030 0.00223
Cl25 0.00515 0.00500 -0.00813
Cl26 -0.00055 -0.00100 0.00004
Cl27 0.00093 0.00038 -0.00084
Cl28 -0.00014 0.00097 0.00043
K1 0.00062 -0.00069 0.00058
K2 0.00012 -0.00021 0.00069
Ca1 0.00064 -0.00504 -0.00217
Ca2 -0.00022 -0.00072 0.00117
Ca3 0.00541 0.00112 -0.00163
Ca4 -0.00028 -0.00046 -0.00012
Ca5 -0.00080 0.00154 -0.00016
Ca6 0.00232 -0.00564 -0.00189
Ca7 0.00001 0.00020 0.00133
Ca8 0.00120 -0.00076 -0.00155
Ca9 -0.00113 -0.00044 -0.00196
Ca10 0.00198 0.00422 0.00218
Ag1 -0.00058 -0.00017 0.00016
Ag2 0.00063 -0.00029 0.00076
Ag3 0.00366 0.00105 -0.00196
Hg1 -0.00136 -0.00052 0.00079

Na1 moved by -0.01500 0.00000 -0.00001
Na1 0.03419 0.00138 -0.00941
Na2 -0.00023 -0.00004 0.00170
Cl1 0.00050 -0.00030 -0.00007
Cl2 -0.00046 -0.00047 -0.00245
Cl3 0.00043 0.00087 -0.00075
Cl4 0.00112 0.00065 0.00068
Cl5 -0.00049 0.00049 -0.00173
Cl6 0.00091 -0.00061 -0.00024
Cl7 -0.00487 0.00012 -0.00197
Cl8 0.00021 -0.00030 -0.00038
Cl9 -0.00968 -0.00001 -0.00184
Cl10 -0.00007 -0.00110 0.00187
Cl11 -0.00058 -0.00048 0.00172
Cl12 -0.00065 0.00003 0.00056
Cl13 0.00006 0.00066 -0.00062
Cl14 -0.00319 -0.00016 -0.00063
Cl15 -0.00089 -0.00069 0.00141
Cl16 0.00050 -0.00071 -0.00084
Cl17 -0.00010 -0.00006 -0.00135
Cl18 -0.00225 -0.00062 0.00382
Cl19 -0.00030 0.00011 -0.00156
Cl20 -0.00237 0.00105 0.00090
Cl21 -0.00041 -0.00005 -0.00017
Cl22 0.00030 0.00041 0.00003
Cl23 -0.00026 0.00065 0.00131
Cl24 0.00109 0.00035 0.00121
Cl25 -0.00537 -0.00535 0.00955
Cl26 0.00124 -0.00141 -0.00094
Cl27 0.00065 0.00095 -0.00178
Cl28 0.00170 0.00145 0.00043
K1 0.00027 -0.00068 0.00049
K2 0.00036 0.00034 0.00138
Ca1 -0.00146 0.00531 0.00031
Ca2 -0.00038 -0.00027 0.00164
Ca3 -0.00483 0.00075 -0.00272
Ca4 -0.00054 -0.00067 -0.00040
Ca5 0.00115 -0.00191 -0.00002
Ca6 -0.00257 0.00357 -0.00116
Ca7 -0.00010 0.00072 0.00053
Ca8 0.00119 0.00031 -0.00118
Ca9 0.00192 0.00065 0.00079
Ca10 -0.00059 -0.00417 -0.00213
Ag1 -0.00067 -0.00035 0.00005
Ag2 0.00061 0.00000 0.00079
Ag3 -0.00381 -0.00022 0.00200
Hg1 -0.00128 -0.00020 0.00112

Na1 moved by -0.00252 0.01479 0.00000
Na1 0.00546 -0.03339 0.00846
Na2 -0.00088 -0.00032 0.00121
Cl1 0.00073 -0.00047 -0.00031
Cl2 -0.00009 -0.00081 -0.00326
Cl3 -0.00003 0.00126 -0.00002
Cl4 0.00054 -0.00047 0.00044
Cl5 -0.00058 0.00006 -0.00061
Cl6 -0.00056 -0.00089 0.00010
Cl7 -0.00144 0.00326 -0.00014
Cl8 -0.00007 -0.00051 -0.00016
Cl9 -0.00248 0.00116 0.00026
Cl10 0.00024 -0.00182 0.00235
Cl11 -0.00112 -0.00114 0.00129
Cl12 0.00030 -0.00029 0.00124
Cl13 -0.00001 0.00057 -0.00077
Cl14 -0.00111 0.00476 0.00173
Cl15 -0.00070 -0.00033 0.00113
Cl16 0.00017 -0.00045 -0.00099
Cl17 -0.00017 -0.00031 -0.00154
Cl18 0.00041 0.00355 -0.00326
Cl19 -0.00028 0.00035 -0.00272
Cl20 -0.00076 0.00999 0.00277
Cl21 -0.00005 -0.00181 -0.00008
Cl22 0.00070 0.00102 -0.00092
Cl23 0.00058 -0.00071 0.00179
Cl24 0.00083 0.00120 0.00100
Cl25 0.00338 0.00360 -0.00557
Cl26 0.00080 -0.00102 -0.00103
Cl27 0.00071 0.00056 -0.00084
Cl28 0.00038 0.00103 0.00069
K1 0.00039 -0.00047 0.00027
K2 -0.00002 -0.00057 0.00189
Ca1 -0.00558 0.00442 -0.00105
Ca2 -0.00060 -0.00051 0.00220
Ca3 0.00050 0.00012 -0.00284
Ca4 -0.00033 -0.00006 0.00038
Ca5 0.00213 0.00413 -0.00502
Ca6 -0.00558 0.00068 -0.00232
Ca7 -0.00013 0.00050 0.00009
Ca8 0.00087 0.00345 0.00104
Ca9 -0.00001 -0.00123 -0.00171
Ca10 0.00482 -0.00058 0.00180
Ag1 -0.00061 0.00057 -0.00015
Ag2 0.00049 0.00244 0.00100
Ag3 0.00012 -0.00070 0.00071
Hg1 -0.00135 0.00014 0.00145

Na1 moved by 0.00252 -0.01479 0.00000
Na1 -0.00421 0.03368 -0.00690
Na2 -0.00051 0.00014 0.00247
Cl1 0.00033 -0.00008 0.00018
Cl2 -0.00059 0.00003 -0.00156
Cl3 0.00028 0.00065 -0.00099
Cl4 0.00166 0.00122 0.00090
Cl5 -0.00025 0.00082 -0.00224
Cl6 -0.00051 -0.00020 -0.00001
Cl7 0.00018 -0.00340 -0.00058
Cl8 0.00000 -0.00001 -0.00065
Cl9 0.00309 -0.00343 0.00249
Cl10 -0.00004 0.00082 0.00054
Cl11 0.00005 0.00022 0.00214
Cl12 -0.00089 0.00115 -0.00078
Cl13 -0.00012 0.00065 -0.00036
Cl14 0.00027 -0.00603 -0.00213
Cl15 -0.00062 -0.00074 0.00033
Cl16 0.00034 -0.00066 -0.00215
Cl17 -0.00015 0.00029 -0.00113
Cl18 -0.00040 -0.00301 0.00353
Cl19 -0.00004 -0.00033 -0.00139
Cl20 -0.00079 -0.00773 -0.00147
Cl21 -0.00062 0.00248 -0.00012
Cl22 0.00022 0.00025 0.00122
Cl23 -0.00099 0.00264 0.00095
Cl24 -0.00043 -0.00054 0.00245
Cl25 -0.00361 -0.00376 0.00678
Cl26 -0.00011 -0.00141 0.00013
Cl27 0.00087 0.00076 -0.00177
Cl28 0.00117 0.00141 0.00016
K1 0.00050 -0.00090 0.00080
K2 0.00050 0.00070 0.00017
Ca1 0.00486 -0.00414 -0.00080
Ca2 -0.00001 -0.00049 0.00060
Ca3 0.00007 0.00176 -0.00155
Ca4 -0.00049 -0.00106 -0.00089
Ca5 -0.00173 -0.00444 0.00477
Ca6 0.00527 -0.00280 -0.00074
Ca7 0.00005 0.00044 0.00178
Ca8 0.00152 -0.00388 -0.00375
Ca9 0.00081 0.00142 0.00053
Ca10 -0.00347 0.00069 -0.00173
Ag1 -0.00064 -0.00109 0.00037
Ag2 0.00075 -0.00273 0.00055
Ag3 -0.00029 0.00152 -0.00063
Hg1 -0.00128 -0.00085 0.00047

Na1 moved by -0.00133 -0.00456 0.01423
Na1 0.01365 0.01993 -0.04506
Na2 0.00010 -0.00050 0.00353
Cl1 0.00062 -0.00042 -0.00022
Cl2 -0.00040 -0.00054 -0.00290
Cl3 0.00066 0.00060 -0.00182
Cl4 0.00099 0.00038 0.00069
Cl5 -0.00034 0.00086 -0.00301
Cl6 -0.00021 0.00009 0.00105
Cl7 0.00011 -0.00057 0.00171
Cl8 0.00022 0.00053 -0.00107
Cl9 0.00219 -0.00217 0.00403
Cl10 -0.00011 0.00031 0.00140
Cl11 -0.00055 -0.00037 0.00191
Cl12 -0.00097 0.00130 0.00018
Cl13 0.00015 0.00040 -0.00086
Cl14 -0.00002 -0.00014 0.00194
Cl15 -0.00118 -0.00013 -0.00005
Cl16 0.00064 -0.00036 -0.00285
Cl17 -0.00014 0.00009 -0.00172
Cl18 -0.00328 -0.00450 0.01756
Cl19 -0.00052 -0.00043 -0.00285
Cl20 -0.00124 0.00025 0.00255
Cl21 -0.00025 0.00099 0.00033
Cl22 0.00062 -0.00054 -0.00020
Cl23 -0.00018 0.00114 0.00179
Cl24 0.00039 -0.00068 0.00222
Cl25 -0.00988 -0.01077 0.02023
Cl26 0.00055 -0.00174 -0.00017
Cl27 0.00092 0.00168 -0.00296
Cl28 0.00154 0.00187 0.00089
K1 0.00040 -0.00083 0.00122
K2 -0.00002 0.00116 0.00227
Ca1 -0.00018 -0.00086 -0.00324
Ca2 -0.00064 0.00034 0.00221
Ca3 -0.00363 0.00100 -0.00222
Ca4 -0.00035 -0.00080 0.00044
Ca5 -0.00033 -0.00636 0.00001
Ca6 0.00054 -0.00161 -0.00362
Ca7 -0.00001 -0.00020 0.00252
Ca8 0.00114 -0.00067 -0.00200
Ca9 0.00143 0.00084 0.00580
Ca10 0.00156 0.00163 -0.00095
Ag1 -0.00058 -0.00076 -0.00030
Ag2 0.00062 -0.00014 0.00076
Ag3 -0.00273 0.00093 -0.00073
Hg1 -0.00132 -0.00025 0.00154

Na1 moved by 0.00133 0.00456 -0.01423
Na1 -0.01198 -0.01903 0.04658
Na2 -0.00149 0.00033 0.00015
Cl1 0.00045 -0.00012 0.00009
Cl2 -0.00027 -0.00025 -0.00193
Cl3 -0.00041 0.00130 0.00080
Cl4 0.00121 0.00037 0.00064
Cl5 -0.00050 0.00002 0.00015
Cl6 -0.00085 -0.00117 -0.00094
Cl7 -0.00138 0.00042 -0.00242
Cl8 -0.00029 -0.00105 0.00026
Cl9 -0.00166 -0.00010 -0.00133
Cl10 0.00031 -0.00130 0.00151
Cl11 -0.00051 -0.00055 0.00154
Cl12 0.00038 -0.00046 0.00026
Cl13 -0.00028 0.00082 -0.00027
Cl14 -0.00083 -0.00050 -0.00202
Cl15 -0.00016 -0.00093 0.00150
Cl16 -0.00014 -0.00076 -0.00028
Cl17 -0.00018 -0.00011 -0.00095
Cl18 0.00366 0.00552 -0.01870
Cl19 0.00020 0.00046 -0.00126
Cl20 -0.00021 0.00099 -0.00148
Cl21 -0.00041 -0.00033 -0.00054
Cl22 0.00030 0.00179 0.00051
Cl23 -0.00024 0.00080 0.00094
Cl24 0.00000 0.00133 0.00124
Cl25 0.00885 0.00990 -0.01775
Cl26 0.00013 -0.00067 -0.00073
Cl27 0.00066 -0.00035 0.00034
Cl28 0.00001 0.00055 -0.00004
K1 0.00049 -0.00054 -0.00014
K2 0.00050 -0.00104 -0.00021
Ca1 -0.00064 0.00120 0.00138
Ca2 0.00003 -0.00133 0.00060
Ca3 0.00417 0.00089 -0.00217
Ca4 -0.00047 -0.00033 -0.00096
Ca5 0.00071 0.00606 -0.00019
Ca6 -0.00078 -0.00054 0.00058
Ca7 -0.00007 0.00112 -0.00065
Ca8 0.00125 0.00022 -0.00074
Ca9 -0.00064 -0.00064 -0.00691
Ca10 -0.00017 -0.00153 0.00104
Ag1 -0.00067 0.00024 0.00052
Ag2 0.00062 -0.00015 0.00080
Ag3 0.00259 -0.00011 0.00082
Hg1 -0.00131 -0.00046 0.00039

Na2 moved by 0.01500 0.00000 0.00001
Na1 0.00014 0.00011 0.00144
Na2 -0.02352 0.00084 0.00596
Cl1 0.00075 0.00004 0.00001
Cl2 -0.00015 -0.00024 -0.00244
Cl3 0.00185 0.00067 -0.00054
Cl4 0.00110 0.00036 0.00069
Cl5 -0.00148 -0.00096 -0.00160
Cl6 -0.00060 -0.00057 -0.00015
Cl7 -0.00003 -0.00024 0.00050
Cl8 0.00039 -0.00048 -0.00139
Cl9 -0.00013 -0.00083 0.00079
Cl10 -0.00032 -0.00045 0.00158
Cl11 -0.00068 -0.00058 0.00161
Cl12 0.00159 0.00028 0.00030
Cl13 -0.00012 0.00056 -0.00059
Cl14 -0.00022 -0.00001 -0.00007
Cl15 -0.00180 -0.00040 0.00050
Cl16 0.00812 -0.00134 -0.00255
Cl17 -0.00075 -0.00033 -0.00151
Cl18 -0.00150 -0.00011 -0.00140
Cl19 0.00120 0.00144 -0.00217
Cl20 -0.00039 0.00036 0.00028
Cl21 -0.00032 0.00014 -0.00017
Cl22 0.00058 0.00035 0.00019
Cl23 -0.00011 0.00101 0.00148
Cl24 0.00021 0.00041 0.00184
Cl25 0.00048 -0.00028 0.00109
Cl26 -0.00006 -0.00171 -0.00042
Cl27 0.00272 -0.00065 -0.00364
Cl28 0.00006 0.00142 0.00065
K1 0.00175 -0.00325 0.00043
K2 0.00171 -0.00241 0.00132
Ca1 0.00001 0.00010 -0.00107
Ca2 -0.00044 -0.00083 0.00147
Ca3 0.00021 0.00017 -0.00171
Ca4 -0.00095 0.00068 0.00009
Ca5 0.00056 0.00256 0.00185
Ca6 -0.00035 -0.00154 -0.00223
Ca7 0.00638 0.00090 0.00408
Ca8 0.00144 -0.00019 -0.00130
Ca9 0.00095 0.00369 -0.00277
Ca10 0.00030 0.00077 -0.00039
Ag1 -0.00064 -0.00024 0.00012
Ag2 0.00057 -0.00039 0.00071
Ag3 0.00269 0.00075 -0.00189
Hg1 -0.00117 0.00043 0.00105

Na2 moved by -0.01500 0.00000 -0.00001
Na1 0.00106 0.00064 0.00003
Na2 0.02262 -0.00095 -0.00215
Cl1 0.00032 -0.00058 -0.00014
Cl2 -0.00052 -0.00054 -0.00238
Cl3 -0.00159 0.00123 -0.00047
Cl4 0.00111 0.00039 0.00065
Cl5 0.00064 0.00182 -0.00125
Cl6 -0.00047 -0.00051 0.00025
Cl7 -0.00124 0.00010 -0.00122
Cl8 -0.00048 -0.00003 0.00057
Cl9 0.00068 -0.00145 0.00195
Cl10 0.00052 -0.00055 0.00133
Cl11 -0.00038 -0.00034 0.00183
Cl12 -0.00219 0.00056 0.00014
Cl13 -0.00001 0.00065 -0.00054
Cl14 -0.00063 -0.00067 -0.00003
Cl15 0.00047 -0.00067 0.00095
Cl16 -0.00860 0.00019 -0.00047
Cl17 0.00044 0.00031 -0.00115
Cl18 0.00161 0.00066 0.00172
Cl19 -0.00151 -0.00135 -0.00194
Cl20 -0.00106 0.00094 0.00080
Cl21 -0.00034 0.00053 -0.00003
Cl22 0.00034 0.00092 0.00012
Cl23 -0.00030 0.00092 0.00125
Cl24 0.00018 0.00024 0.00161
Cl25 -0.00066 0.00004 0.00008
Cl26 0.00074 -0.00070 -0.00048
Cl27 -0.00073 0.00191 0.00074
Cl28 0.00149 0.00101 0.00020
K1 -0.00086 0.00191 0.00064
K2 -0.00123 0.00250 0.00074
Ca1 -0.00081 0.00021 -0.00077
Ca2 -0.00017 -0.00018 0.00134
Ca3 0.00036 0.00172 -0.00266
Ca4 0.00015 -0.00180 -0.00059
Ca5 -0.00021 -0.00289 -0.00202
Ca6 0.00012 -0.00059 -0.00083
Ca7 -0.00647 0.00002 -0.00226
Ca8 0.00095 -0.00025 -0.00143
Ca9 -0.00016 -0.00346 0.00160
Ca10 0.00110 -0.00068 0.00045
Ag1 -0.00061 -0.00027 0.00009
Ag2 0.00067 0.00008 0.00084
Ag3 -0.00286 0.00007 0.00197
Hg1 -0.00146 -0.00114 0.00087

Na2 moved by -0.00252 0.01479 0.00000
Na1 0.00063 0.00018 0.00010
Na2 0.00413 -0.02738 0.00039
Cl1 0.00120 -0.00141 -0.00070
Cl2 -0.00048 -0.00164 -0.00249
Cl3 -0.00067 0.00207 0.00000
Cl4 0.00124 -0.00083 0.00075
Cl5 -0.00134 -0.00040 -0.00143
Cl6 -0.00066 -0.00062 0.00031
Cl7 -0.00109 0.00142 0.00067
Cl8 -0.00089 0.00217 -0.00132
Cl9 0.00041 -0.00107 0.00179
Cl10 0.00004 -0.00062 0.00123
Cl11 -0.00073 -0.00074 0.00103
Cl12 -0.00110 0.00295 0.00010
Cl13 0.00022 -0.00097 -0.00063
Cl14 0.00019 -0.00090 0.00057
Cl15 -0.00020 0.00018 0.00095
Cl16 -0.00051 0.00145 -0.00139
Cl17 -0.00060 -0.00037 -0.00166
Cl18 0.00047 0.00276 0.00090
Cl19 -0.00009 0.01047 -0.00236
Cl20 -0.00110 0.00089 0.00006
Cl21 -0.00069 -0.00037 -0.00048
Cl22 0.00010 -0.00023 0.00037
Cl23 -0.00008 0.00055 0.00062
Cl24 0.00038 0.00009 0.00233
Cl25 -0.00041 0.00033 0.00135
Cl26 -0.00010 -0.00148 -0.00026
Cl27 -0.00014 0.00344 -0.00106
Cl28 0.00122 0.00151 0.00028
K1 -0.00232 0.00139 0.00074
K2 -0.00279 0.00202 0.00080
Ca1 -0.00052 0.00062 -0.00109
Ca2 -0.00077 0.00336 0.00121
Ca3 -0.00055 -0.00104 -0.00433
Ca4 0.00092 0.00216 0.00421
Ca5 0.00310 -0.00118 0.00153
Ca6 -0.00105 -0.00241 0.00055
Ca7 -0.00039 -0.00063 0.00066
Ca8 0.00123 0.00058 -0.00065
Ca9 0.00356 -0.00117 -0.00210
Ca10 0.00200 0.00213 -0.00422
Ag1 -0.00074 0.00001 0.00026
Ag2 0.00044 0.00169 0.00121
Ag3 -0.00054 -0.00002 0.00013
Hg1 -0.00091 0.00105 0.00107

Na2 moved by 0.00252 -0.01479 0.00000
Na1 0.00058 0.00057 0.00136
Na2 -0.00539 0.02782 0.00319
Cl1 -0.00014 0.00087 0.00058
Cl2 -0.00020 0.00085 -0.00234
Cl3 0.00089 0.00006 -0.00118
Cl4 0.00096 0.00159 0.00059
Cl5 0.00049 0.00128 -0.00143
Cl6 -0.00041 -0.00046 -0.00022
Cl7 -0.00017 -0.00156 -0.00139
Cl8 0.00082 -0.00270 0.00051
Cl9 0.00015 -0.00121 0.00095
Cl10 0.00017 -0.00039 0.00167
Cl11 -0.00032 -0.00018 0.00241
Cl12 0.00048 -0.00186 0.00056
Cl13 -0.00035 0.00219 -0.00050
Cl14 -0.00105 0.00022 -0.00068
Cl15 -0.00112 -0.00124 0.00050
Cl16 0.00106 -0.00258 -0.00175
Cl17 0.00029 0.00035 -0.00100
Cl18 -0.00046 -0.00219 -0.00064
Cl19 -0.00037 -0.01147 -0.00168
Cl20 -0.00036 0.00042 0.00102
Cl21 0.00003 0.00103 0.00027
Cl22 0.00082 0.00149 -0.00006
Cl23 -0.00033 0.00138 0.00211
Cl24 0.00001 0.00057 0.00113
Cl25 0.00021 -0.00057 -0.00017
Cl26 0.00079 -0.00094 -0.00064
Cl27 0.00173 -0.00210 -0.00156
Cl28 0.00034 0.00093 0.00058
K1 0.00317 -0.00274 0.00034
K2 0.00331 -0.00192 0.00126
Ca1 -0.00028 -0.00030 -0.00075
Ca2 0.00016 -0.00435 0.00159
Ca3 0.00110 0.00291 -0.00006
Ca4 -0.00175 -0.00330 -0.00476
Ca5 -0.00272 0.00081 -0.00171
Ca6 0.00080 0.00027 -0.00360
Ca7 0.00031 0.00156 0.00122
Ca8 0.00117 -0.00102 -0.00208
Ca9 -0.00274 0.00135 0.00094
Ca10 -0.00062 -0.00204 0.00431
Ag1 -0.00051 -0.00053 -0.00004
Ag2 0.00080 -0.00198 0.00035
Ag3 0.00037 0.00084 -0.00007
Hg1 -0.00172 -0.00175 0.00085

Na2 moved by -0.00133 -0.00456 0.01423
Na1 0.00080 -0.00011 0.00234
Na2 0.00482 0.00753 -0.00844
Cl1 0.00052 -0.00029 -0.00002
Cl2 -0.00035 -0.00009 -0.00137
Cl3 0.00021 0.00114 0.00034
Cl4 0.00133 0.00057 0.00081
Cl5 -0.00006 0.00088 0.00023
Cl6 -0.00039 -0.00044 -0.00116
Cl7 0.00041 0.00034 -0.00253
Cl8 -0.00146 -0.00151 -0.00029
Cl9 0.00002 -0.00056 0.00011
Cl10 -0.00004 -0.00083 0.00049
Cl11 -0.00053 -0.00074 0.00125
Cl12 -0.00050 0.00037 0.00153
Cl13 -0.00052 0.00111 -0.00013
Cl14 -0.00082 0.00024 -0.00049
Cl15 -0.00091 -0.00018 0.00057
Cl16 -0.00160 -0.00096 0.00201
Cl17 -0.00014 -0.00064 -0.00084
Cl18 -0.00184 -0.00039 0.00018
Cl19 -0.00046 -0.00434 0.00077
Cl20 -0.00077 0.00023 -0.00041
Cl21 -0.00053 -0.00013 -0.00041
Cl22 0.00084 0.00157 -0.00013
Cl23 -0.00023 0.00067 0.00062
Cl24 0.00023 0.00096 0.00007
Cl25 0.00016 0.00013 -0.00113
Cl26 0.00054 -0.00059 -0.00038
Cl27 -0.00032 0.00031 0.00139
Cl28 0.00070 0.00058 0.00014
K1 0.00093 -0.00073 -0.00112
K2 0.00113 -0.00032 -0.00044
Ca1 -0.00014 -0.00023 0.00032
Ca2 -0.00001 -0.00349 0.00133
Ca3 0.00114 -0.00034 0.00234
Ca4 -0.00062 0.00197 -0.00246
Ca5 0.00170 0.00243 0.00018
Ca6 -0.00084 0.00008 0.00123
Ca7 0.00018 0.00113 -0.00074
Ca8 0.00128 0.00021 -0.00038
Ca9 -0.00280 -0.00267 0.00096
Ca10 -0.00002 -0.00269 0.00159
Ag1 -0.00073 0.00001 0.00059
Ag2 0.00066 0.00060 0.00090
Ag3 0.00045 0.00018 0.00041
Hg1 -0.00142 -0.00094 0.00020

Na2 moved by 0.00133 0.00456 -0.01423
Na1 0.00042 0.00086 -0.00087
Na2 -0.00643 -0.00787 0.01246
Cl1 0.00054 -0.00026 -0.00011
Cl2 -0.00033 -0.00070 -0.00345
Cl3 0.00003 0.00098 -0.00151
Cl4 0.00087 0.00019 0.00054
Cl5 -0.00078 0.00000 -0.00309
Cl6 -0.00067 -0.00063 0.00126
Cl7 -0.00165 -0.00048 0.00178
Cl8 0.00137 0.00099 -0.00064
Cl9 0.00054 -0.00171 0.00263
Cl10 0.00025 -0.00017 0.00241
Cl11 -0.00052 -0.00018 0.00219
Cl12 -0.00010 0.00055 -0.00103
Cl13 0.00039 0.00011 -0.00100
Cl14 -0.00003 -0.00091 0.00039
Cl15 -0.00041 -0.00088 0.00088
Cl16 0.00210 -0.00015 -0.00517
Cl17 -0.00017 0.00062 -0.00183
Cl18 0.00191 0.00095 0.00014
Cl19 0.00012 0.00427 -0.00490
Cl20 -0.00070 0.00107 0.00150
Cl21 -0.00012 0.00080 0.00021
Cl22 0.00007 -0.00031 0.00044
Cl23 -0.00018 0.00126 0.00211
Cl24 0.00015 -0.00032 0.00338
Cl25 -0.00036 -0.00037 0.00230
Cl26 0.00015 -0.00182 -0.00051
Cl27 0.00208 0.00100 -0.00409
Cl28 0.00086 0.00184 0.00072
K1 -0.00003 -0.00066 0.00220
K2 -0.00066 0.00046 0.00250
Ca1 -0.00066 0.00055 -0.00217
Ca2 -0.00060 0.00252 0.00148
Ca3 -0.00059 0.00223 -0.00673
Ca4 -0.00019 -0.00310 0.00197
Ca5 -0.00134 -0.00277 -0.00038
Ca6 0.00059 -0.00217 -0.00429
Ca7 -0.00028 -0.00021 0.00263
Ca8 0.00111 -0.00065 -0.00234
Ca9 0.00364 0.00289 -0.00211
Ca10 0.00140 0.00275 -0.00154
Ag1 -0.00052 -0.00053 -0.00038
Ag2 0.00058 -0.00090 0.00065
Ag3 -0.00062 0.00065 -0.00035
Hg1 -0.00121 0.00023 0.00172

Cl1 moved by 0.01500 0.00000 0.00001
Na1 0.00064 0.00058 0.00090
Na2 -0.00048 0.00062 0.00208
Cl1 -0.06260 0.00059 0.01260
Cl2 -0.00100 -0.00087 -0.00152
Cl3 -0.00024 0.00093 -0.00048
Cl4 0.00093 0.00066 0.00021
Cl5 -0.00022 0.00053 -0.00127
Cl6 -0.00032 -0.00052 0.00005
Cl7 -0.00065 -0.00040 -0.00061
Cl8 0.00143 -0.00255 -0.00003
Cl9 0.00046 -0.00102 0.00133
Cl10 0.00168 0.00180 0.00038
Cl11 0.00460 0.00010 0.00415
Cl12 -0.00038 0.00024 -0.00003
Cl13 0.00436 0.00585 -0.00371
Cl14 -0.00078 -0.00015 -0.00031
Cl15 -0.00017 -0.00050 0.00080
Cl16 0.00060 -0.00052 -0.00154
Cl17 0.01384 0.00171 0.00124
Cl18 -0.00006 0.00015 -0.00004
Cl19 0.00105 -0.00101 -0.00614
Cl20 -0.00059 -0.00006 -0.00044
Cl21 0.00002 0.00031 -0.00018
Cl22 0.00396 -0.00613 0.00145
Cl23 -0.00206 0.00116 -0.00084
Cl24 -0.00032 0.00074 0.00220
Cl25 -0.00050 -0.00032 0.00049
Cl26 0.00067 -0.00117 -0.00055
Cl27 0.00030 0.00096 -0.00095
Cl28 0.00074 0.00120 0.00039
K1 0.00051 -0.00110 0.00090
K2 0.00211 0.00015 0.00186
Ca1 -0.00088 -0.00023 -0.00007
Ca2 0.00667 0.00181 -0.00072
Ca3 0.00029 0.00143 -0.00265
Ca4 0.02371 -0.00250 -0.00569
Ca5 -0.00010 -0.00016 0.00033
Ca6 0.00058 -0.00031 -0.00129
Ca7 -0.00151 -0.00097 0.00036
Ca8 0.00559 -0.00209 -0.00466
Ca9 0.00036 0.00172 -0.00105
Ca10 0.00041 -0.00043 0.00140
Ag1 -0.00027 -0.00024 -0.00034
Ag2 0.00069 -0.00032 0.00108
Ag3 -0.00019 0.00041 0.00014
Hg1 -0.00285 -0.00010 0.00075

Cl1 moved by -0.01500 0.00000 -0.00001
Na1 0.00057 0.00016 0.00057
Na2 -0.00091 -0.00081 0.00160
Cl1 0.06502 -0.00152 -0.01279
Cl2 0.00030 0.00011 -0.00335
Cl3 0.00048 0.00102 -0.00054
Cl4 0.00129 0.00009 0.00113
Cl5 -0.00062 0.00034 -0.00158
Cl6 -0.00075 -0.00055 0.00005
Cl7 -0.00061 0.00026 -0.00011
Cl8 -0.00150 0.00208 -0.00079
Cl9 0.00010 -0.00125 0.00140
Cl10 -0.00146 -0.00277 0.00251
Cl11 -0.00567 -0.00103 -0.00075
Cl12 -0.00022 0.00062 0.00048
Cl13 -0.00452 -0.00472 0.00263
Cl14 -0.00007 -0.00053 0.00020
Cl15 -0.00115 -0.00056 0.00065
Cl16 -0.00009 -0.00059 -0.00159
Cl17 -0.01392 -0.00166 -0.00379
Cl18 0.00006 0.00042 0.00028
Cl19 -0.00136 0.00105 0.00207
Cl20 -0.00088 0.00136 0.00151
Cl21 -0.00069 0.00036 -0.00003
Cl22 -0.00302 0.00729 -0.00112
Cl23 0.00163 0.00076 0.00365
Cl24 0.00072 -0.00006 0.00128
Cl25 0.00031 0.00008 0.00068
Cl26 0.00002 -0.00125 -0.00035
Cl27 0.00127 0.00035 -0.00166
Cl28 0.00082 0.00122 0.00046
K1 0.00038 -0.00027 0.00017
K2 -0.00162 0.00000 0.00025
Ca1 0.00008 0.00055 -0.00176
Ca2 -0.00725 -0.00271 0.00350
Ca3 0.00027 0.00043 -0.00173
Ca4 -0.02696 0.00177 0.00563
Ca5 0.00047 -0.00019 -0.00051
Ca6 -0.00082 -0.00183 -0.00177
Ca7 0.00145 0.00187 0.00149
Ca8 -0.00240 0.00154 0.00136
Ca9 0.00045 -0.00150 -0.00010
Ca10 0.00097 0.00052 -0.00133
Ag1 -0.00100 -0.00028 0.00057
Ag2 0.00055 0.00003 0.00047
Ag3 0.00003 0.00042 -0.00007
Hg1 0.00025 -0.00060 0.00115

Cl1 moved by -0.00252 0.01479 0.00000
Na1 0.00063 0.00015 0.00050
Na2 -0.00043 -0.00129 0.00146
Cl1 0.01239 -0.05763 0.00570
Cl2 -0.00117 -0.00015 -0.00628
Cl3 -0.00035 0.00518 -0.00088
Cl4 0.00117 0.00006 0.00035
Cl5 -0.00046 0.00101 -0.00167
Cl6 -0.00053 -0.00043 -0.00009
Cl7 -0.00072 0.00045 0.00011
Cl8 -0.00140 0.00209 -0.00060
Cl9 0.00044 -0.00071 0.00150
Cl10 0.00125 0.00005 0.00017
Cl11 -0.00193 -0.00129 0.00063
Cl12 -0.00030 0.00062 0.00017
Cl13 0.00367 -0.00033 -0.00190
Cl14 -0.00032 -0.00063 -0.00004
Cl15 -0.00070 0.00049 0.00065
Cl16 0.00031 -0.00016 -0.00111
Cl17 -0.00114 -0.00143 -0.00102
Cl18 0.00007 0.00071 0.00056
Cl19 -0.00151 -0.00003 0.00115
Cl20 -0.00093 0.00060 0.00102
Cl21 -0.00056 0.00013 -0.00052
Cl22 -0.00483 0.00584 -0.00018
Cl23 0.00011 -0.00070 0.00105
Cl24 0.00089 0.00303 0.00425
Cl25 -0.00019 0.00054 0.00079
Cl26 0.00030 -0.00158 -0.00059
Cl27 0.00151 0.00500 -0.00073
Cl28 0.00089 0.00120 0.00053
K1 0.00018 -0.00114 0.00088
K2 -0.00046 0.00142 0.00054
Ca1 -0.00043 -0.00004 -0.00013
Ca2 0.00076 0.03531 -0.00608
Ca3 0.00005 -0.00186 -0.00223
Ca4 -0.00535 0.00433 0.00092
Ca5 0.00035 -0.00047 -0.00012
Ca6 0.00002 -0.00054 -0.00297
Ca7 -0.00068 -0.00065 0.00055
Ca8 -0.00173 0.00533 0.00071
Ca9 0.00122 -0.00356 -0.00010
Ca10 0.00093 0.00058 -0.00089
Ag1 -0.00052 -0.00005 0.00068
Ag2 0.00039 -0.00017 0.00155
Ag3 -0.00011 0.00032 -0.00028
Hg1 -0.00074 0.00040 0.00196

Cl1 moved by 0.00252 -0.01479 0.00000
Na1 0.00058 0.00060 0.00097
Na2 -0.00096 0.00112 0.00221
Cl1 -0.01111 0.05979 -0.00666
Cl2 0.00050 -0.00062 0.00148
Cl3 0.00061 -0.00334 -0.00013
Cl4 0.00104 0.00069 0.00099
Cl5 -0.00037 -0.00013 -0.00117
Cl6 -0.00054 -0.00065 0.00018
Cl7 -0.00055 -0.00059 -0.00083
Cl8 0.00131 -0.00260 -0.00020
Cl9 0.00011 -0.00157 0.00123
Cl10 -0.00104 -0.00106 0.00273
Cl11 0.00087 0.00037 0.00281
Cl12 -0.00029 0.00024 0.00029
Cl13 -0.00380 0.00158 0.00077
Cl14 -0.00053 -0.00005 -0.00006
Cl15 -0.00063 -0.00155 0.00080
Cl16 0.00020 -0.00096 -0.00203
Cl17 0.00077 0.00140 -0.00166
Cl18 -0.00007 -0.00014 -0.00031
Cl19 0.00118 0.00005 -0.00526
Cl20 -0.00053 0.00071 0.00006
Cl21 -0.00010 0.00054 0.00032
Cl22 0.00586 -0.00467 0.00049
Cl23 -0.00052 0.00262 0.00176
Cl24 -0.00051 -0.00241 -0.00083
Cl25 0.00000 -0.00078 0.00037
Cl26 0.00039 -0.00083 -0.00032
Cl27 0.00010 -0.00359 -0.00185
Cl28 0.00067 0.00123 0.00033
K1 0.00072 -0.00023 0.00019
K2 0.00095 -0.00129 0.00154
Ca1 -0.00037 0.00036 -0.00171
Ca2 -0.00162 -0.03894 0.00963
Ca3 0.00051 0.00375 -0.00213
Ca4 0.00445 -0.00550 -0.00142
Ca5 0.00002 0.00012 -0.00007
Ca6 -0.00027 -0.00162 -0.00007
Ca7 0.00059 0.00160 0.00131
Ca8 0.00418 -0.00574 -0.00348
Ca9 -0.00043 0.00377 -0.00105
Ca10 0.00046 -0.00048 0.00096
Ag1 -0.00074 -0.00046 -0.00047
Ag2 0.00086 -0.00012 -0.00001
Ag3 -0.00005 0.00050 0.00035
Hg1 -0.00190 -0.00113 -0.00004

Cl1 moved by -0.00133 -0.00456 0.01423
Na1 0.00060 0.00017 0.00055
Na2 -0.00074 -0.00042 0.00178
Cl1 0.01775 0.02605 -0.03594
Cl2 0.00107 -0.00294 0.00220
Cl3 0.00047 -0.00119 -0.00049
Cl4 0.00149 -0.00003 0.00172
Cl5 -0.00044 0.00004 -0.00121
Cl6 -0.00063 -0.00084 0.00035
Cl7 -0.00064 0.00036 0.00000
Cl8 0.00010 -0.00024 -0.00096
Cl9 0.00026 -0.00130 0.00156
Cl10 -0.00150 -0.00258 0.00231
Cl11 -0.00122 -0.00053 0.00103
Cl12 -0.00045 0.00064 0.00108
Cl13 -0.00426 -0.00173 0.00058
Cl14 -0.00023 -0.00057 0.00054
Cl15 -0.00065 -0.00089 0.00049
Cl16 0.00008 -0.00049 -0.00167
Cl17 -0.00037 0.00043 -0.00266
Cl18 0.00004 0.00070 0.00051
Cl19 -0.00203 0.00112 0.00057
Cl20 -0.00094 0.00148 0.00123
Cl21 -0.00053 0.00025 0.00060
Cl22 0.00135 0.00129 -0.00150
Cl23 -0.00028 0.00102 0.01389
Cl24 0.00036 0.00142 0.00063
Cl25 -0.00004 -0.00025 0.00032
Cl26 0.00043 -0.00120 0.00020
Cl27 0.00106 0.00047 -0.00180
Cl28 0.00104 0.00150 0.00082
K1 0.00055 -0.00024 0.00004
K2 0.00029 -0.00010 0.00418
Ca1 -0.00023 0.00084 -0.00238
Ca2 -0.00369 -0.02040 0.01000
Ca3 0.00039 0.00123 -0.00154
Ca4 -0.00598 -0.00152 0.00463
Ca5 0.00029 -0.00032 -0.00115
Ca6 -0.00050 -0.00307 -0.00242
Ca7 0.00034 0.00094 0.00226
Ca8 -0.00118 -0.00066 0.00388
Ca9 0.00006 0.00049 -0.00003
Ca10 0.00086 0.00049 -0.00158
Ag1 -0.00159 0.00003 -0.00095
Ag2 0.00122 0.00071 -0.00169
Ag3 -0.00011 0.00021 -0.00026
Hg1 -0.00191 -0.00034 0.00030

Cl1 moved by 0.00133 0.00456 -0.01423
Na1 0.00061 0.00057 0.00091
Na2 -0.00065 0.00025 0.00191
Cl1 -0.01709 -0.02586 0.03618
Cl2 -0.00173 0.00209 -0.00692
Cl3 -0.00022 0.00309 -0.00053
Cl4 0.00071 0.00079 -0.00039
Cl5 -0.00040 0.00083 -0.00165
Cl6 -0.00044 -0.00024 -0.00024
Cl7 -0.00062 -0.00050 -0.00072
Cl8 -0.00016 -0.00028 0.00015
Cl9 0.00029 -0.00097 0.00118
Cl10 0.00174 0.00161 0.00058
Cl11 0.00019 -0.00039 0.00242
Cl12 -0.00014 0.00021 -0.00064
Cl13 0.00410 0.00294 -0.00172
Cl14 -0.00062 -0.00010 -0.00064
Cl15 -0.00068 -0.00017 0.00096
Cl16 0.00042 -0.00063 -0.00147
Cl17 0.00003 -0.00045 -0.00002
Cl18 -0.00004 -0.00012 -0.00026
Cl19 0.00167 -0.00107 -0.00465
Cl20 -0.00052 -0.00018 -0.00015
Cl21 -0.00012 0.00042 -0.00080
Cl22 -0.00046 0.00000 0.00181
Cl23 -0.00011 0.00090 -0.01157
Cl24 0.00003 -0.00075 0.00283
Cl25 -0.00016 0.00001 0.00085
Cl26 0.00026 -0.00121 -0.00110
Cl27 0.00051 0.00085 -0.00081
Cl28 0.00051 0.00093 0.00004
K1 0.00034 -0.00113 0.00104
K2 0.00026 0.00030 -0.00190
Ca1 -0.00058 -0.00053 0.00054
Ca2 0.00305 0.01868 -0.00722
Ca3 0.00017 0.00066 -0.00285
Ca4 0.00521 0.00041 -0.00522
Ca5 0.00007 -0.00003 0.00096
Ca6 0.00026 0.00096 -0.00064
Ca7 -0.00043 0.00000 -0.00040
Ca8 0.00390 0.00016 -0.00678
Ca9 0.00074 -0.00028 -0.00111
Ca10 0.00052 -0.00041 0.00166
Ag1 0.00035 -0.00055 0.00116
Ag2 0.00002 -0.00102 0.00325
Ag3 -0.00006 0.00061 0.00034
Hg1 -0.00073 -0.00037 0.00163

Cl2 moved by 0.01500 0.00000 0.00001
Na1 0.00073 0.00065 0.00076
Na2 -0.00051 -0.00020 0.00181
Cl1 -0.00011 -0.00124 0.00106
Cl2 -0.03115 -0.00500 -0.00315
Cl3 -0.00059 0.00249 0.00037
Cl4 0.00957 -0.00050 0.00105
Cl5 0.00066 -0.00516 -0.00141
Cl6 -0.00033 -0.00074 0.00009
Cl7 -0.00023 0.00011 -0.00022
Cl8 0.00024 -0.00018 -0.00040
Cl9 0.00020 -0.00119 0.00203
Cl10 -0.00001 -0.00045 0.00128
Cl11 -0.00032 -0.00054 0.00189
Cl12 -0.00099 0.00301 -0.00040
Cl13 0.00791 -0.00018 0.00016
Cl14 -0.00088 -0.00214 -0.00150
Cl15 -0.00031 -0.00041 0.00061
Cl16 0.00079 -0.00027 -0.00193
Cl17 -0.00001 0.00107 -0.00239
Cl18 -0.00051 0.00020 0.00022
Cl19 0.00079 -0.00095 -0.00210
Cl20 -0.00094 0.00067 0.00034
Cl21 -0.00035 0.00004 0.00114
Cl22 -0.00008 0.00013 -0.00244
Cl23 -0.00054 0.00038 0.00255
Cl24 0.00055 0.00081 0.00312
Cl25 -0.00036 -0.00020 0.00051
Cl26 0.00110 0.00070 0.00238
Cl27 0.00054 0.00031 -0.00150
Cl28 0.00112 0.00158 0.00067
K1 -0.00221 -0.00221 0.00059
K2 0.00118 0.00301 0.00116
Ca1 0.00056 0.00063 -0.00162
Ca2 0.00373 0.00123 0.00732
Ca3 -0.00014 0.00052 -0.00271
Ca4 -0.00184 0.00022 -0.00074
Ca5 0.00141 -0.00009 -0.00139
Ca6 -0.00031 -0.00121 -0.00134
Ca7 -0.00021 0.00004 0.00121
Ca8 0.00177 -0.00042 -0.00105
Ca9 0.00142 0.00072 0.00076
Ca10 -0.00165 0.00075 0.00026
Ag1 -0.00073 -0.00043 0.00056
Ag2 0.00140 0.00278 -0.00721
Ag3 -0.00025 0.00024 -0.00019
Hg1 0.00988 0.00147 -0.00027

Cl2 moved by -0.01500 0.00000 -0.00001
Na1 0.00048 0.00010 0.00070
Na2 -0.00088 0.00002 0.00187
Cl1 0.00119 0.00068 -0.00116
Cl2 0.02935 0.00432 -0.00169
Cl3 0.00084 -0.00056 -0.00138
Cl4 -0.00740 0.00124 0.00037
Cl5 -0.00148 0.00588 -0.00145
Cl6 -0.00074 -0.00034 0.00002
Cl7 -0.00103 -0.00025 -0.00050
Cl8 -0.00030 -0.00033 -0.00042
Cl9 0.00036 -0.00109 0.00071
Cl10 0.00021 -0.00055 0.00161
Cl11 -0.00074 -0.00037 0.00153
Cl12 0.00040 -0.00212 0.00084
Cl13 -0.00807 0.00140 -0.00141
Cl14 0.00004 0.00144 0.00137
Cl15 -0.00101 -0.00065 0.00083
Cl16 -0.00028 -0.00084 -0.00121
Cl17 -0.00032 -0.00106 -0.00030
Cl18 0.00050 0.00037 0.00003
Cl19 -0.00111 0.00100 -0.00201
Cl20 -0.00053 0.00064 0.00074
Cl21 -0.00036 0.00062 -0.00133
Cl22 0.00098 0.00113 0.00271
Cl23 0.00013 0.00155 0.00020
Cl24 -0.00015 -0.00015 0.00036
Cl25 0.00016 -0.00004 0.00065
Cl26 -0.00041 -0.00305 -0.00322
Cl27 0.00103 0.00100 -0.00111
Cl28 0.00044 0.00085 0.00018
K1 0.00308 0.00086 0.00049
K2 -0.00072 -0.00292 0.00091
Ca1 -0.00135 -0.00030 -0.00023
Ca2 -0.00426 -0.00225 -0.00459
Ca3 0.00069 0.00137 -0.00167
Ca4 0.00100 -0.00137 0.00024
Ca5 -0.00102 -0.00027 0.00118
Ca6 0.00005 -0.00092 -0.00170
Ca7 0.00013 0.00089 0.00065
Ca8 0.00064 -0.00002 -0.00167
Ca9 -0.00060 -0.00051 -0.00189
Ca10 0.00300 -0.00066 -0.00021
Ag1 -0.00052 -0.00009 -0.00035
Ag2 -0.00006 -0.00312 0.00893
Ag3 0.00009 0.00058 0.00025
Hg1 -0.01146 -0.00209 0.00212

Cl2 moved by -0.00252 0.01479 0.00000
Na1 0.00066 -0.00008 0.00045
Na2 -0.00058 -0.00129 0.00179
Cl1 0.00016 0.00004 -0.00289
Cl2 0.00007 -0.02963 -0.00265
Cl3 0.00048 0.00328 0.00194
Cl4 0.00151 -0.00065 0.00062
Cl5 -0.00315 0.00261 -0.00132
Cl6 -0.00055 -0.00060 0.00028
Cl7 -0.00066 0.00060 -0.00018
Cl8 -0.00002 0.00045 -0.00054
Cl9 0.00047 -0.00096 0.00163
Cl10 0.00019 -0.00049 0.00143
Cl11 -0.00060 -0.00056 0.00131
Cl12 0.00010 0.00461 -0.00151
Cl13 -0.00034 -0.00053 -0.00078
Cl14 -0.00080 0.00106 0.00255
Cl15 -0.00063 -0.00023 0.00089
Cl16 0.00038 0.00007 -0.00154
Cl17 0.00030 -0.00019 -0.00159
Cl18 -0.00014 0.00138 0.00048
Cl19 -0.00129 0.00094 -0.00216
Cl20 -0.00079 0.00067 0.00037
Cl21 -0.00192 -0.00029 -0.00185
Cl22 -0.00011 -0.00024 0.00136
Cl23 -0.00027 0.00039 0.00134
Cl24 0.00030 0.00046 0.00223
Cl25 -0.00027 0.00012 0.00109
Cl26 0.00134 -0.00124 -0.00007
Cl27 0.00069 0.00185 -0.00165
Cl28 0.00077 0.00133 0.00027
K1 -0.00063 -0.00098 0.00061
K2 0.00164 0.01431 0.00011
Ca1 -0.00109 0.00078 -0.00162
Ca2 0.00155 0.00378 0.00760
Ca3 -0.00005 0.00033 -0.00319
Ca4 0.00052 -0.00037 0.00067
Ca5 0.00096 -0.00106 0.00099
Ca6 -0.00043 -0.00115 -0.00073
Ca7 -0.00032 -0.00046 0.00107
Ca8 0.00060 0.00054 -0.00068
Ca9 0.00119 -0.00089 -0.00171
Ca10 0.00158 0.00027 -0.00089
Ag1 -0.00041 -0.00013 0.00027
Ag2 0.00339 0.00126 -0.00504
Ag3 -0.00020 -0.00004 -0.00008
Hg1 -0.00361 0.00092 0.00129

Cl2 moved by 0.00252 -0.01479 0.00000
Na1 0.00055 0.00082 0.00101
Na2 -0.00081 0.00111 0.00190
Cl1 0.00091 -0.00058 0.00272
Cl2 -0.00091 0.02780 -0.00226
Cl3 -0.00025 -0.00142 -0.00302
Cl4 0.00071 0.00140 0.00070
Cl5 0.00240 -0.00179 -0.00155
Cl6 -0.00052 -0.00048 -0.00018
Cl7 -0.00061 -0.00074 -0.00054
Cl8 -0.00005 -0.00096 -0.00028
Cl9 0.00009 -0.00131 0.00111
Cl10 0.00002 -0.00051 0.00147
Cl11 -0.00046 -0.00036 0.00213
Cl12 -0.00072 -0.00383 0.00201
Cl13 0.00021 0.00174 -0.00033
Cl14 -0.00006 -0.00174 -0.00261
Cl15 -0.00069 -0.00084 0.00055
Cl16 0.00013 -0.00118 -0.00160
Cl17 -0.00061 0.00017 -0.00108
Cl18 0.00014 -0.00080 -0.00022
Cl19 0.00094 -0.00089 -0.00195
Cl20 -0.00067 0.00063 0.00072
Cl21 0.00124 0.00097 0.00164
Cl22 0.00102 0.00151 -0.00103
Cl23 -0.00015 0.00153 0.00140
Cl24 0.00009 0.00020 0.00125
Cl25 0.00008 -0.00036 0.00008
Cl26 -0.00063 -0.00118 -0.00084
Cl27 0.00089 -0.00051 -0.00097
Cl28 0.00079 0.00110 0.00058
K1 0.00152 -0.00040 0.00047
K2 -0.00102 -0.01326 0.00190
Ca1 0.00028 -0.00046 -0.00022
Ca2 -0.00212 -0.00466 -0.00460
Ca3 0.00061 0.00155 -0.00119
Ca4 -0.00133 -0.00074 -0.00118
Ca5 -0.00060 0.00070 -0.00118
Ca6 0.00019 -0.00098 -0.00233
Ca7 0.00023 0.00138 0.00080
Ca8 0.00178 -0.00098 -0.00204
Ca9 -0.00039 0.00108 0.00056
Ca10 -0.00018 -0.00017 0.00095
Ag1 -0.00084 -0.00039 -0.00004
Ag2 -0.00213 -0.00143 0.00650
Ag3 0.00003 0.00086 0.00015
Hg1 0.00089 -0.00159 0.00064

Cl2 moved by -0.00133 -0.00456 0.01423
Na1 0.00060 -0.00034 0.00007
Na2 -0.00079 0.00022 0.00288
Cl1 0.00159 -0.00378 0.00408
Cl2 0.00391 0.00936 -0.08100
Cl3 0.00019 0.00334 -0.00075
Cl4 -0.00686 0.00144 0.00042
Cl5 0.00016 -0.00012 -0.00296
Cl6 -0.00044 0.00005 0.00078
Cl7 -0.00092 0.00022 0.00011
Cl8 0.00015 -0.00039 -0.00025
Cl9 0.00069 -0.00067 0.00202
Cl10 -0.00012 -0.00086 0.00254
Cl11 -0.00050 -0.00079 0.00326
Cl12 -0.00066 -0.00664 0.00113
Cl13 0.00371 0.00049 -0.00127
Cl14 -0.00139 0.00544 0.00356
Cl15 -0.00065 -0.00026 0.00070
Cl16 0.00015 -0.00074 -0.00228
Cl17 -0.00054 -0.00017 -0.00160
Cl18 0.00031 -0.00009 -0.00022
Cl19 0.00016 -0.00016 -0.00343
Cl20 -0.00089 0.00048 0.00176
Cl21 0.00703 -0.00126 0.00594
Cl22 -0.00292 0.00187 0.00355
Cl23 0.00047 0.00200 -0.00009
Cl24 0.00083 0.00168 0.00591
Cl25 -0.00022 0.00028 0.00137
Cl26 0.00066 -0.00047 -0.00073
Cl27 0.00067 0.00049 -0.00147
Cl28 0.00108 0.00069 0.00068
K1 0.00089 -0.00057 0.00204
K2 0.00000 -0.00484 0.00305
Ca1 -0.00145 -0.00146 -0.00281
Ca2 0.00700 0.00355 0.03255
Ca3 0.00004 -0.00035 -0.00350
Ca4 -0.00228 0.00051 -0.00041
Ca5 -0.00108 0.00188 -0.00017
Ca6 0.00050 -0.00061 -0.00454
Ca7 0.00007 0.00084 0.00103
Ca8 0.00285 0.00117 -0.00426
Ca9 0.00118 -0.00160 -0.00002
Ca10 0.00180 -0.00143 0.00083
Ag1 -0.00153 0.00017 -0.00132
Ag2 -0.00938 -0.00839 0.02826
Ag3 -0.00013 0.00035 0.00010
Hg1 -0.00391 -0.00056 0.00448

Cl2 moved by 0.00133 0.00456 -0.01423
Na1 0.00060 0.00109 0.00139
Na2 -0.00060 -0.00040 0.00081
Cl1 -0.00056 0.00331 -0.00432
Cl2 -0.00309 -0.00904 0.07581
Cl3 0.00006 -0.00144 -0.00024
Cl4 0.00897 -0.00067 0.00090
Cl5 -0.00100 0.00101 0.00011
Cl6 -0.00062 -0.00113 -0.00068
Cl7 -0.00035 -0.00037 -0.00084
Cl8 -0.00022 -0.00012 -0.00055
Cl9 -0.00013 -0.00161 0.00072
Cl10 0.00033 -0.00014 0.00036
Cl11 -0.00056 -0.00013 0.00019
Cl12 0.00005 0.00736 -0.00067
Cl13 -0.00386 0.00073 0.00018
Cl14 0.00052 -0.00601 -0.00361
Cl15 -0.00068 -0.00080 0.00075
Cl16 0.00036 -0.00038 -0.00085
Cl17 0.00023 0.00016 -0.00107
Cl18 -0.00030 0.00066 0.00046
Cl19 -0.00047 0.00018 -0.00068
Cl20 -0.00057 0.00083 -0.00069
Cl21 -0.00752 0.00189 -0.00600
Cl22 0.00390 -0.00065 -0.00333
Cl23 -0.00087 -0.00001 0.00272
Cl24 -0.00045 -0.00103 -0.00251
Cl25 0.00002 -0.00053 -0.00021
Cl26 0.00003 -0.00193 -0.00017
Cl27 0.00091 0.00084 -0.00113
Cl28 0.00048 0.00173 0.00017
K1 -0.00001 -0.00082 -0.00096
K2 0.00049 0.00502 -0.00094
Ca1 0.00065 0.00178 0.00097
Ca2 -0.00826 -0.00511 -0.03158
Ca3 0.00052 0.00225 -0.00089
Ca4 0.00147 -0.00164 -0.00013
Ca5 0.00144 -0.00222 0.00000
Ca6 -0.00075 -0.00156 0.00150
Ca7 -0.00015 0.00008 0.00083
Ca8 -0.00045 -0.00163 0.00156
Ca9 -0.00038 0.00182 -0.00114
Ca10 -0.00042 0.00153 -0.00074
Ag1 0.00025 -0.00069 0.00154
Ag2 0.00974 0.00748 -0.02445
Ag3 -0.00003 0.00047 -0.00003
Hg1 0.00125 -0.00015 -0.00254

Cl3 moved by 0.01500 0.00000 0.00001
Na1 0.00029 0.00016 0.00120
Na2 0.00102 -0.00059 0.00194
Cl1 0.00017 -0.00084 0.00009
Cl2 -0.00106 -0.00015 -0.00234
Cl3 -0.05756 0.00241 0.00793
Cl4 0.00120 0.00015 0.00055
Cl5 0.00336 0.00169 0.00206
Cl6 -0.00070 -0.00026 0.00033
Cl7 -0.00095 0.00013 -0.00047
Cl8 0.00004 0.00287 0.00024
Cl9 0.00077 -0.00111 0.00181
Cl10 0.00031 -0.00034 0.00143
Cl11 -0.00017 -0.00035 0.00180
Cl12 -0.00106 0.00041 -0.00005
Cl13 0.00125 -0.00130 -0.00062
Cl14 -0.00039 -0.00046 -0.00020
Cl15 0.01269 0.00075 0.00231
Cl16 0.00125 0.00038 -0.00213
Cl17 0.00026 0.00023 -0.00128
Cl18 0.00018 0.00020 0.00034
Cl19 -0.00035 -0.00007 -0.00219
Cl20 -0.00091 0.00073 0.00030
Cl21 -0.00032 0.00046 0.00001
Cl22 0.00208 0.00569 -0.00157
Cl23 -0.00037 0.00085 0.00131
Cl24 -0.00059 -0.00140 0.00447
Cl25 0.00068 -0.00165 -0.00511
Cl26 0.00040 -0.00103 -0.00036
Cl27 0.00402 -0.00300 -0.00098
Cl28 0.00114 0.00113 0.00050
K1 0.00369 -0.00161 -0.00184
K2 0.00022 0.00033 0.00084
Ca1 -0.00068 -0.00003 -0.00098
Ca2 0.00434 -0.00044 0.00115
Ca3 0.00436 -0.00008 -0.00259
Ca4 -0.00043 -0.00037 -0.00029
Ca5 0.00048 0.00003 -0.00107
Ca6 0.00038 -0.00097 -0.00190
Ca7 -0.00220 -0.00062 0.00113
Ca8 0.00133 -0.00126 -0.00071
Ca9 0.02323 0.00054 -0.00701
Ca10 0.00087 0.00013 0.00016
Ag1 -0.00067 -0.00027 0.00013
Ag2 0.00078 0.00003 0.00083
Ag3 -0.00030 0.00036 0.00019
Hg1 -0.00207 -0.00145 0.00067

Cl3 moved by -0.01500 0.00000 -0.00001
Na1 0.00092 0.00059 0.00027
Na2 -0.00241 0.00041 0.00175
Cl1 0.00089 0.00026 -0.00021
Cl2 0.00037 -0.00065 -0.00250
Cl3 0.05611 -0.00021 -0.00841
Cl4 0.00101 0.00060 0.00079
Cl5 -0.00413 -0.00078 -0.00483
Cl6 -0.00037 -0.00081 -0.00023
Cl7 -0.00032 -0.00027 -0.00025
Cl8 -0.00007 -0.00335 -0.00105
Cl9 -0.00021 -0.00116 0.00093
Cl10 -0.00010 -0.00067 0.00147
Cl11 -0.00088 -0.00057 0.00164
Cl12 0.00046 0.00045 0.00047
Cl13 -0.00138 0.00255 -0.00051
Cl14 -0.00046 -0.00021 0.00010
Cl15 -0.01423 -0.00189 -0.00096
Cl16 -0.00074 -0.00150 -0.00100
Cl17 -0.00057 -0.00024 -0.00139
Cl18 -0.00018 0.00038 -0.00009
Cl19 0.00002 0.00010 -0.00193
Cl20 -0.00055 0.00057 0.00078
Cl21 -0.00034 0.00021 -0.00021
Cl22 -0.00116 -0.00436 0.00186
Cl23 -0.00004 0.00108 0.00142
Cl24 0.00100 0.00203 -0.00098
Cl25 -0.00091 0.00139 0.00623
Cl26 0.00029 -0.00139 -0.00054
Cl27 -0.00242 0.00426 -0.00162
Cl28 0.00042 0.00129 0.00036
K1 -0.00307 0.00030 0.00316
K2 0.00026 -0.00020 0.00123
Ca1 -0.00012 0.00035 -0.00087
Ca2 -0.00492 -0.00070 0.00168
Ca3 -0.00385 0.00192 -0.00191
Ca4 -0.00039 -0.00077 -0.00022
Ca5 -0.00010 -0.00038 0.00087
Ca6 -0.00062 -0.00117 -0.00116
Ca7 0.00209 0.00158 0.00073
Ca8 0.00106 0.00082 -0.00201
Ca9 -0.02033 -0.00044 0.00528
Ca10 0.00051 -0.00004 -0.00008
Ag1 -0.00059 -0.00025 0.00009
Ag2 0.00046 -0.00032 0.00073
Ag3 0.00013 0.00047 -0.00012
Hg1 -0.00056 0.00073 0.00125

Cl3 moved by -0.00252 0.01479 0.00000
Na1 0.00073 0.00073 0.00039
Na2 -0.00125 0.00084 0.00229
Cl1 0.00056 0.00411 -0.00097
Cl2 0.00130 0.00220 0.00107
Cl3 0.01102 -0.06523 0.00321
Cl4 0.00097 0.00058 0.00111
Cl5 -0.00091 -0.00106 -0.00205
Cl6 -0.00049 -0.00003 0.00075
Cl7 -0.00049 -0.00046 -0.00051
Cl8 0.00312 0.00955 0.00225
Cl9 0.00041 -0.00141 0.00178
Cl10 0.00033 0.00021 0.00195
Cl11 -0.00041 0.00014 0.00165
Cl12 -0.00009 -0.00056 -0.00117
Cl13 -0.00308 0.00283 0.00002
Cl14 -0.00049 0.00017 0.00035
Cl15 -0.00144 -0.00183 0.00079
Cl16 0.00113 -0.00014 -0.00273
Cl17 0.00003 0.00139 -0.00137
Cl18 -0.00011 0.00016 -0.00034
Cl19 -0.00013 0.00095 -0.00217
Cl20 -0.00054 0.00042 0.00004
Cl21 -0.00016 0.00035 0.00013
Cl22 0.00428 0.00220 -0.00136
Cl23 -0.00015 0.00121 0.00098
Cl24 -0.00079 0.00150 -0.00484
Cl25 -0.00222 -0.00072 0.00480
Cl26 0.00043 -0.00064 -0.00002
Cl27 -0.00386 0.00423 -0.00127
Cl28 0.00057 0.00094 0.00008
K1 -0.00130 0.00143 0.00172
K2 0.00021 -0.00122 0.00107
Ca1 -0.00057 -0.00016 -0.00164
Ca2 -0.00186 0.03349 -0.00446
Ca3 -0.00152 0.00616 -0.00348
Ca4 0.00066 -0.00463 0.00017
Ca5 0.00041 0.00041 0.00046
Ca6 -0.00076 -0.00116 0.00038
Ca7 -0.00039 -0.00032 0.00067
Ca8 0.00050 -0.00179 -0.00049
Ca9 -0.00262 0.00611 0.00054
Ca10 0.00068 -0.00048 -0.00033
Ag1 -0.00056 -0.00057 0.00000
Ag2 0.00077 0.00008 0.00005
Ag3 -0.00010 0.00039 0.00051
Hg1 -0.00183 -0.00038 0.00000

Cl3 moved by 0.00252 -0.01479 0.00000
Na1 0.00047 0.00002 0.00106
Na2 -0.00012 -0.00125 0.00159
Cl1 0.00052 -0.00458 0.00082
Cl2 -0.00195 -0.00294 -0.00584
Cl3 -0.01066 0.06488 -0.00376
Cl4 0.00123 0.00017 0.00024
Cl5 0.00005 0.00192 -0.00083
Cl6 -0.00058 -0.00103 -0.00064
Cl7 -0.00077 0.00032 -0.00021
Cl8 -0.00329 -0.01030 -0.00317
Cl9 0.00015 -0.00087 0.00097
Cl10 -0.00013 -0.00121 0.00095
Cl11 -0.00065 -0.00106 0.00178
Cl12 -0.00051 0.00141 0.00159
Cl13 0.00291 -0.00159 -0.00114
Cl14 -0.00036 -0.00084 -0.00044
Cl15 0.00016 0.00078 0.00067
Cl16 -0.00063 -0.00097 -0.00040
Cl17 -0.00035 -0.00141 -0.00130
Cl18 0.00011 0.00041 0.00059
Cl19 -0.00020 -0.00092 -0.00193
Cl20 -0.00092 0.00088 0.00104
Cl21 -0.00050 0.00031 -0.00033
Cl22 -0.00332 -0.00095 0.00166
Cl23 -0.00026 0.00072 0.00174
Cl24 0.00117 -0.00086 0.00823
Cl25 0.00202 0.00051 -0.00361
Cl26 0.00026 -0.00177 -0.00087
Cl27 0.00554 -0.00296 -0.00134
Cl28 0.00099 0.00149 0.00077
K1 0.00217 -0.00281 -0.00062
K2 0.00027 0.00134 0.00098
Ca1 -0.00024 0.00047 -0.00021
Ca2 0.00116 -0.03186 0.00681
Ca3 0.00204 -0.00430 -0.00099
Ca4 -0.00146 0.00350 -0.00069
Ca5 -0.00004 -0.00076 -0.00064
Ca6 0.00051 -0.00097 -0.00342
Ca7 0.00030 0.00121 0.00120
Ca8 0.00188 0.00135 -0.00222
Ca9 0.00343 -0.00586 -0.00166
Ca10 0.00070 0.00057 0.00039
Ag1 -0.00069 0.00005 0.00022
Ag2 0.00047 -0.00037 0.00150
Ag3 -0.00006 0.00043 -0.00044
Hg1 -0.00080 -0.00032 0.00191

Cl3 moved by -0.00133 -0.00456 0.01423
Na1 0.00083 0.00080 -0.00035
Na2 -0.00079 0.00012 0.00289
Cl1 0.00061 -0.00190 0.00010
Cl2 0.00009 0.00131 -0.00286
Cl3 0.01266 0.02544 -0.04069
Cl4 0.00100 0.00086 0.00108
Cl5 0.00148 0.00139 -0.00114
Cl6 -0.00049 0.00037 0.00084
Cl7 -0.00058 -0.00020 0.00053
Cl8 -0.00027 -0.00060 -0.00224
Cl9 0.00095 -0.00109 0.00232
Cl10 0.00000 -0.00049 0.00120
Cl11 -0.00055 -0.00068 0.00175
Cl12 -0.00023 0.00071 0.00721
Cl13 0.00079 0.00084 -0.00149
Cl14 -0.00041 -0.00008 0.00045
Cl15 -0.00020 0.00034 -0.00033
Cl16 -0.00116 -0.00182 -0.00101
Cl17 -0.00020 -0.00042 -0.00173
Cl18 0.00024 -0.00007 0.00067
Cl19 -0.00022 -0.00042 -0.00209
Cl20 -0.00083 0.00037 0.00155
Cl21 -0.00019 0.00075 0.00029
Cl22 -0.00217 -0.00227 0.00045
Cl23 -0.00026 0.00077 0.00211
Cl24 0.00171 -0.00489 0.00949
Cl25 -0.00469 0.00228 0.00637
Cl26 0.00038 -0.00130 -0.00010
Cl27 0.00294 -0.00019 -0.00241
Cl28 0.00103 0.00109 0.00123
K1 -0.00169 -0.00077 0.00337
K2 0.00027 0.00034 0.00112
Ca1 -0.00051 -0.00047 -0.00158
Ca2 -0.00069 -0.01657 0.00880
Ca3 -0.00062 -0.00147 0.00395
Ca4 -0.00076 0.00013 0.00029
Ca5 -0.00105 -0.00013 -0.00179
Ca6 0.00112 0.00027 -0.00544
Ca7 0.00009 0.00060 0.00245
Ca8 0.00140 0.00073 -0.00199
Ca9 -0.00801 -0.00177 0.00725
Ca10 0.00065 -0.00017 -0.00086
Ag1 -0.00062 -0.00042 -0.00035
Ag2 0.00065 -0.00097 0.00008
Ag3 -0.00010 0.00074 -0.00103
Hg1 -0.00162 -0.00106 0.00163

Cl3 moved by 0.00133 0.00456 -0.01423
Na1 0.00038 -0.00005 0.00182
Na2 -0.00059 -0.00051 0.00093
Cl1 0.00046 0.00134 -0.00023
Cl2 -0.00077 -0.00209 -0.00198
Cl3 -0.01220 -0.02366 0.03987
Cl4 0.00120 -0.00010 0.00026
Cl5 -0.00231 -0.00050 -0.00174
Cl6 -0.00058 -0.00145 -0.00074
Cl7 -0.00069 0.00005 -0.00125
Cl8 0.00021 0.00013 0.00143
Cl9 -0.00040 -0.00119 0.00042
Cl10 0.00021 -0.00051 0.00171
Cl11 -0.00051 -0.00024 0.00169
Cl12 -0.00037 0.00016 -0.00655
Cl13 -0.00091 0.00036 0.00036
Cl14 -0.00044 -0.00060 -0.00055
Cl15 -0.00111 -0.00139 0.00179
Cl16 0.00164 0.00069 -0.00212
Cl17 -0.00011 0.00040 -0.00094
Cl18 -0.00024 0.00064 -0.00042
Cl19 -0.00011 0.00045 -0.00203
Cl20 -0.00063 0.00094 -0.00046
Cl21 -0.00046 -0.00007 -0.00049
Cl22 0.00310 0.00354 -0.00012
Cl23 -0.00015 0.00117 0.00063
Cl24 -0.00139 0.00569 -0.00621
Cl25 0.00459 -0.00259 -0.00530
Cl26 0.00031 -0.00111 -0.00081
Cl27 -0.00136 0.00154 -0.00022
Cl28 0.00052 0.00134 -0.00038
K1 0.00243 -0.00057 -0.00218
K2 0.00021 -0.00021 0.00094
Ca1 -0.00029 0.00079 -0.00027
Ca2 0.00002 0.01603 -0.00590
Ca3 0.00096 0.00316 -0.00887
Ca4 -0.00005 -0.00125 -0.00081
Ca5 0.00140 -0.00023 0.00160
Ca6 -0.00136 -0.00240 0.00238
Ca7 -0.00016 0.00033 -0.00057
Ca8 0.00099 -0.00117 -0.00074
Ca9 0.00894 0.00192 -0.00832
Ca10 0.00073 0.00027 0.00094
Ag1 -0.00063 -0.00010 0.00057
Ag2 0.00059 0.00067 0.00147
Ag3 -0.00006 0.00008 0.00110
Hg1 -0.00101 0.00035 0.00031

Cl4 moved by 0.01500 0.00000 0.00001
Na1 0.00058 -0.00020 0.00043
Na2 -0.00070 0.00006 0.00213
Cl1 0.00035 -0.00023 0.00034
Cl2 0.00821 0.00147 -0.00943
Cl3 0.00022 0.00084 -0.00064
Cl4 -0.03807 0.00159 0.00202
Cl5 0.00023 0.00157 -0.00110
Cl6 -0.00050 -0.00328 -0.00220
Cl7 -0.00099 -0.00017 -0.00037
Cl8 -0.00012 -0.00019 -0.00052
Cl9 0.00074 -0.00107 0.00112
Cl10 0.00039 -0.00040 0.00155
Cl11 -0.00119 -0.00065 0.00204
Cl12 0.00126 -0.00241 -0.00017
Cl13 -0.00134 0.00065 -0.00037
Cl14 0.00331 0.00553 0.00223
Cl15 -0.00072 -0.00054 0.00074
Cl16 -0.00006 -0.00082 -0.00128
Cl17 -0.00020 -0.00068 -0.00065
Cl18 0.00062 0.00049 0.00009
Cl19 -0.00044 0.00044 -0.00242
Cl20 -0.00034 0.00058 0.00049
Cl21 0.00426 0.00100 -0.00161
Cl22 0.00102 0.00059 0.00068
Cl23 0.00117 -0.00250 0.00792
Cl24 0.00006 -0.00001 0.00187
Cl25 -0.00024 -0.00010 0.00078
Cl26 0.00230 -0.00388 -0.00108
Cl27 0.00089 0.00085 -0.00127
Cl28 -0.00002 0.00341 0.00011
K1 0.00092 -0.00147 0.00001
K2 -0.00052 -0.00023 0.00119
Ca1 -0.00305 0.00099 -0.00040
Ca2 0.00011 -0.00011 0.00209
Ca3 0.00042 0.00152 -0.00184
Ca4 0.00020 -0.00044 -0.00025
Ca5 -0.00132 -0.00128 0.00004
Ca6 0.00073 0.00051 -0.00155
Ca7 -0.00012 0.00059 0.00074
Ca8 -0.00022 -0.00023 -0.00207
Ca9 0.00011 -0.00009 -0.00115
Ca10 0.00341 0.00053 0.00005
Ag1 0.00131 0.00186 -0.00584
Ag2 0.01852 -0.00327 0.00507
Ag3 -0.00013 0.00047 0.00012
Hg1 -0.00107 -0.00127 0.00237

Cl4 moved by -0.01500 0.00000 -0.00001
Na1 0.00063 0.00094 0.00104
Na2 -0.00069 -0.00023 0.00156
Cl1 0.00071 -0.00031 -0.00048
Cl2 -0.00877 -0.00223 0.00449
Cl3 0.00003 0.00106 -0.00038
Cl4 0.03869 -0.00047 -0.00106
Cl5 -0.00110 -0.00077 -0.00176
Cl6 -0.00053 0.00214 0.00226
Cl7 -0.00027 0.00000 -0.00036
Cl8 0.00006 -0.00032 -0.00030
Cl9 -0.00018 -0.00122 0.00163
Cl10 -0.00019 -0.00060 0.00134
Cl11 0.00013 -0.00028 0.00141
Cl12 -0.00184 0.00322 0.00062
Cl13 0.00124 0.00057 -0.00077
Cl14 -0.00412 -0.00608 -0.00229
Cl15 -0.00060 -0.00052 0.00071
Cl16 0.00057 -0.00029 -0.00186
Cl17 -0.00011 0.00069 -0.00204
Cl18 -0.00062 0.00009 0.00017
Cl19 0.00011 -0.00042 -0.00167
Cl20 -0.00112 0.00073 0.00059
Cl21 -0.00513 -0.00036 0.00146
Cl22 -0.00011 0.00067 -0.00039
Cl23 -0.00164 0.00440 -0.00509
Cl24 0.00033 0.00067 0.00157
Cl25 0.00004 -0.00014 0.00038
Cl26 -0.00164 0.00158 0.00023
Cl27 0.00068 0.00047 -0.00134
Cl28 0.00159 -0.00093 0.00076
K1 -0.00005 0.00014 0.00109
K2 0.00101 0.00034 0.00087
Ca1 0.00223 -0.00065 -0.00146
Ca2 -0.00071 -0.00088 0.00073
Ca3 0.00013 0.00039 -0.00252
Ca4 -0.00103 -0.00070 -0.00026
Ca5 0.00168 0.00092 -0.00026
Ca6 -0.00097 -0.00265 -0.00149
Ca7 0.00003 0.00033 0.00113
Ca8 0.00261 -0.00022 -0.00063
Ca9 0.00070 0.00032 0.00002
Ca10 -0.00207 -0.00061 -0.00003
Ag1 -0.00245 -0.00240 0.00609
Ag2 -0.01559 0.00267 -0.00309
Ag3 -0.00004 0.00034 -0.00005
Hg1 -0.00168 0.00060 -0.00057

Cl4 moved by -0.00252 0.01479 0.00000
Na1 0.00033 -0.00042 0.00048
Na2 -0.00071 -0.00133 0.00160
Cl1 0.00085 -0.00055 -0.00062
Cl2 -0.00263 -0.00188 -0.00058
Cl3 -0.00011 0.00114 0.00004
Cl4 0.00849 -0.06754 -0.00705
Cl5 0.00026 0.00027 -0.00039
Cl6 -0.00251 0.00079 0.00463
Cl7 -0.00130 0.00502 0.00144
Cl8 -0.00021 -0.00010 -0.00023
Cl9 0.00019 -0.00042 0.00161
Cl10 -0.00018 -0.00105 0.00169
Cl11 -0.00104 -0.00130 0.00192
Cl12 -0.00182 0.00310 0.00040
Cl13 0.00017 -0.00033 -0.00059
Cl14 0.00331 -0.00016 0.00130
Cl15 -0.00073 -0.00024 0.00115
Cl16 0.00026 0.00056 -0.00148
Cl17 -0.00026 -0.00017 -0.00164
Cl18 0.00018 0.00150 0.00032
Cl19 0.00056 0.00169 -0.00517
Cl20 -0.00083 0.00115 0.00035
Cl21 0.00138 -0.00134 0.00000
Cl22 0.00031 0.00059 -0.00004
Cl23 -0.00319 0.00265 -0.00340
Cl24 0.00023 0.00093 0.00162
Cl25 0.00010 0.00017 0.00115
Cl26 -0.00364 0.00089 -0.00107
Cl27 0.00088 0.00103 -0.00133
Cl28 0.00211 0.00953 -0.00076
K1 -0.00064 0.00615 0.00568
K2 0.00001 0.00001 0.00166
Ca1 0.00043 0.00166 -0.00215
Ca2 -0.00032 -0.00021 0.00111
Ca3 0.00045 -0.00039 -0.00352
Ca4 -0.00027 0.00036 0.00136
Ca5 -0.00065 -0.00083 0.00002
Ca6 0.00085 -0.00412 -0.00061
Ca7 0.00013 0.00003 0.00076
Ca8 0.00210 0.00008 -0.00023
Ca9 0.00032 -0.00033 -0.00150
Ca10 0.00171 0.03901 0.00671
Ag1 0.00136 0.00236 -0.00464
Ag2 -0.00374 0.00161 0.00015
Ag3 0.00028 -0.00163 -0.00019
Hg1 -0.00250 0.00207 0.00003

Cl4 moved by 0.00252 -0.01479 0.00000
Na1 0.00087 0.00117 0.00098
Na2 -0.00068 0.00114 0.00209
Cl1 0.00022 0.00000 0.00049
Cl2 0.00194 0.00109 -0.00420
Cl3 0.00036 0.00077 -0.00106
Cl4 -0.00644 0.06591 0.00800
Cl5 -0.00110 0.00063 -0.00247
Cl6 0.00143 -0.00192 -0.00449
Cl7 0.00003 -0.00508 -0.00213
Cl8 0.00014 -0.00041 -0.00058
Cl9 0.00037 -0.00187 0.00113
Cl10 0.00038 0.00004 0.00121
Cl11 -0.00004 0.00038 0.00154
Cl12 0.00125 -0.00227 0.00005
Cl13 -0.00031 0.00154 -0.00051
Cl14 -0.00411 -0.00055 -0.00139
Cl15 -0.00060 -0.00083 0.00029
Cl16 0.00024 -0.00167 -0.00166
Cl17 -0.00006 0.00014 -0.00102
Cl18 -0.00018 -0.00092 -0.00007
Cl19 -0.00087 -0.00164 0.00101
Cl20 -0.00063 0.00016 0.00074
Cl21 -0.00197 0.00202 -0.00020
Cl22 0.00061 0.00068 0.00036
Cl23 0.00277 -0.00068 0.00612
Cl24 0.00016 -0.00027 0.00184
Cl25 -0.00030 -0.00041 0.00002
Cl26 0.00424 -0.00325 0.00016
Cl27 0.00070 0.00031 -0.00128
Cl28 -0.00061 -0.00727 0.00168
K1 0.00158 -0.00789 -0.00497
K2 0.00046 0.00012 0.00041
Ca1 -0.00124 -0.00131 0.00030
Ca2 -0.00029 -0.00080 0.00168
Ca3 0.00011 0.00228 -0.00086
Ca4 -0.00054 -0.00146 -0.00186
Ca5 0.00102 0.00045 -0.00021
Ca6 -0.00111 0.00195 -0.00247
Ca7 -0.00021 0.00091 0.00111
Ca8 0.00030 -0.00053 -0.00248
Ca9 0.00048 0.00052 0.00034
Ca10 -0.00018 -0.03618 -0.00608
Ag1 -0.00262 -0.00281 0.00488
Ag2 0.00506 -0.00184 0.00141
Ag3 -0.00044 0.00245 0.00026
Hg1 -0.00016 -0.00279 0.00187

Cl4 moved by -0.00133 -0.00456 0.01423
Na1 0.00068 0.00048 0.00081
Na2 -0.00067 0.00035 0.00204
Cl1 0.00002 -0.00057 0.00094
Cl2 -0.00051 -0.00018 -0.00217
Cl3 0.00007 0.00131 -0.00013
Cl4 0.00609 0.01430 -0.04376
Cl5 0.00008 0.00219 -0.00199
Cl6 -0.00327 0.00851 0.00475
Cl7 -0.00044 -0.00138 -0.00101
Cl8 -0.00003 -0.00073 0.00030
Cl9 -0.00011 -0.00086 0.00105
Cl10 0.00019 -0.00032 0.00223
Cl11 0.00140 0.00067 0.00020
Cl12 -0.00008 -0.00027 -0.00079
Cl13 -0.00132 -0.00003 0.00420
Cl14 -0.00067 0.00088 -0.00094
Cl15 -0.00086 -0.00027 0.00113
Cl16 0.00035 -0.00063 -0.00195
Cl17 -0.00006 -0.00082 -0.00039
Cl18 -0.00026 -0.00015 -0.00045
Cl19 -0.00054 -0.00183 -0.00128
Cl20 -0.00037 0.00005 0.00059
Cl21 -0.00588 0.00042 -0.00131
Cl22 0.00071 0.00061 0.00121
Cl23 0.00653 -0.00305 0.00777
Cl24 0.00010 0.00026 0.00272
Cl25 0.00024 0.00016 0.00110
Cl26 0.00132 -0.00244 -0.00252
Cl27 0.00072 0.00073 -0.00109
Cl28 -0.00025 -0.00693 -0.00073
K1 0.00010 0.00207 0.00388
K2 0.00026 0.00063 0.00112
Ca1 0.00074 -0.00123 0.00038
Ca2 0.00077 -0.00079 -0.00025
Ca3 0.00037 -0.00038 -0.00395
Ca4 -0.00024 0.00095 -0.00227
Ca5 0.00081 0.00051 0.00189
Ca6 -0.00084 0.00131 -0.00136
Ca7 0.00002 0.00068 0.00021
Ca8 -0.00030 0.00032 -0.00408
Ca9 0.00021 -0.00048 -0.00161
Ca10 0.00060 -0.00386 0.00272
Ag1 -0.01002 -0.00973 0.02768
Ag2 0.00552 -0.00078 0.00149
Ag3 -0.00013 0.00151 0.00086
Hg1 -0.00104 -0.00120 0.00279

Cl4 moved by 0.00133 0.00456 -0.01423
Na1 0.00052 0.00027 0.00066
Na2 -0.00072 -0.00053 0.00164
Cl1 0.00105 0.00003 -0.00107
Cl2 -0.00018 -0.00061 -0.00261
Cl3 0.00018 0.00059 -0.00089
Cl4 -0.00315 -0.01262 0.04319
Cl5 -0.00092 -0.00133 -0.00086
Cl6 0.00216 -0.00944 -0.00458
Cl7 -0.00082 0.00122 0.00028
Cl8 -0.00003 0.00022 -0.00111
Cl9 0.00066 -0.00142 0.00169
Cl10 0.00001 -0.00068 0.00067
Cl11 -0.00240 -0.00156 0.00316
Cl12 -0.00053 0.00114 0.00124
Cl13 0.00122 0.00126 -0.00552
Cl14 -0.00021 -0.00159 0.00082
Cl15 -0.00046 -0.00080 0.00032
Cl16 0.00016 -0.00049 -0.00119
Cl17 -0.00025 0.00080 -0.00228
Cl18 0.00026 0.00072 0.00070
Cl19 0.00023 0.00190 -0.00284
Cl20 -0.00109 0.00126 0.00049
Cl21 0.00516 0.00026 0.00109
Cl22 0.00021 0.00066 -0.00090
Cl23 -0.00678 0.00492 -0.00494
Cl24 0.00029 0.00039 0.00073
Cl25 -0.00043 -0.00040 0.00006
Cl26 -0.00062 0.00004 0.00164
Cl27 0.00086 0.00059 -0.00152
Cl28 0.00180 0.00922 0.00156
K1 0.00079 -0.00352 -0.00282
K2 0.00022 -0.00051 0.00094
Ca1 -0.00154 0.00155 -0.00222
Ca2 -0.00140 -0.00020 0.00306
Ca3 0.00019 0.00227 -0.00043
Ca4 -0.00057 -0.00209 0.00178
Ca5 -0.00044 -0.00086 -0.00209
Ca6 0.00059 -0.00344 -0.00168
Ca7 -0.00011 0.00025 0.00166
Ca8 0.00266 -0.00076 0.00136
Ca9 0.00060 0.00069 0.00047
Ca10 0.00076 0.00377 -0.00264
Ag1 0.00806 0.00851 -0.02534
Ag2 -0.00433 0.00051 -0.00002
Ag3 -0.00004 -0.00068 -0.00078
Hg1 -0.00163 0.00050 -0.00089

Cl5 moved by 0.01500 0.00000 0.00001
Na1 0.00068 0.00022 0.00077
Na2 -0.00176 -0.00119 0.00177
Cl1 0.00073 -0.00028 -0.00007
Cl2 0.00072 -0.00299 -0.00254
Cl3 0.00383 0.00110 0.00185
Cl4 0.00177 0.00119 0.00152
Cl5 -0.03635 -0.00515 0.00086
Cl6 -0.00056 -0.00039 0.00023
Cl7 -0.00035 0.00017 -0.00021
Cl8 0.00018 -0.00006 -0.00044
Cl9 0.00020 -0.00112 0.00126
Cl10 0.00001 -0.00059 0.00136
Cl11 -0.00066 -0.00044 0.00159
Cl12 0.00406 0.00087 -0.00218
Cl13 0.00079 0.00138 -0.00110
Cl14 -0.00030 -0.00020 -0.00003
Cl15 0.00061 -0.00153 -0.00154
Cl16 0.00089 -0.00145 -0.00153
Cl17 -0.00024 0.00031 -0.00175
Cl18 -0.00057 0.00143 -0.00036
Cl19 0.00007 0.00013 -0.00205
Cl20 -0.00023 0.00071 -0.00015
Cl21 -0.00058 -0.00051 -0.00070
Cl22 0.00019 -0.00041 0.00072
Cl23 0.00005 0.00075 0.00141
Cl24 0.00041 0.00024 0.00180
Cl25 0.00037 0.00008 0.00119
Cl26 0.00028 -0.00079 0.00011
Cl27 -0.00029 0.00208 -0.00062
Cl28 0.00162 0.00049 0.00247
K1 0.01983 -0.00001 0.00066
K2 0.00053 -0.00013 0.00105
Ca1 -0.00022 0.00052 -0.00103
Ca2 -0.00163 0.00050 0.00112
Ca3 -0.00074 0.00065 -0.00268
Ca4 -0.00060 -0.00112 -0.00004
Ca5 0.00395 0.00280 -0.00886
Ca6 -0.00128 -0.00120 -0.00096
Ca7 0.00056 0.00111 0.00133
Ca8 0.00129 0.00023 -0.00112
Ca9 0.00326 0.00187 0.00562
Ca10 0.00041 -0.00054 -0.00020
Ag1 -0.00057 -0.00037 -0.00025
Ag2 -0.00004 0.00036 0.00110
Ag3 0.00022 0.00067 -0.00020
Hg1 -0.00056 0.00063 0.00081

Cl5 moved by -0.01500 0.00000 -0.00001
Na1 0.00053 0.00053 0.00069
Na2 0.00037 0.00103 0.00192
Cl1 0.00034 -0.00026 -0.00006
Cl2 -0.00142 0.00228 -0.00227
Cl3 -0.00366 0.00079 -0.00295
Cl4 0.00044 -0.00042 -0.00017
Cl5 0.03416 0.00605 -0.00379
Cl6 -0.00051 -0.00069 -0.00013
Cl7 -0.00091 -0.00032 -0.00051
Cl8 -0.00024 -0.00045 -0.00037
Cl9 0.00035 -0.00116 0.00147
Cl10 0.00019 -0.00042 0.00154
Cl11 -0.00040 -0.00048 0.00185
Cl12 -0.00475 -0.00004 0.00273
Cl13 -0.00091 -0.00014 -0.00003
Cl14 -0.00055 -0.00047 -0.00007
Cl15 -0.00193 0.00045 0.00295
Cl16 -0.00038 0.00032 -0.00160
Cl17 -0.00008 -0.00034 -0.00091
Cl18 0.00058 -0.00085 0.00061
Cl19 -0.00039 -0.00010 -0.00206
Cl20 -0.00122 0.00059 0.00122
Cl21 -0.00007 0.00117 0.00049
Cl22 0.00073 0.00166 -0.00040
Cl23 -0.00046 0.00118 0.00132
Cl24 -0.00002 0.00042 0.00165
Cl25 -0.00055 -0.00032 -0.00001
Cl26 0.00041 -0.00163 -0.00103
Cl27 0.00187 -0.00074 -0.00198
Cl28 -0.00006 0.00193 -0.00159
K1 -0.01767 -0.00132 0.00044
K2 -0.00005 0.00025 0.00102
Ca1 -0.00058 -0.00020 -0.00081
Ca2 0.00100 -0.00150 0.00169
Ca3 0.00129 0.00124 -0.00169
Ca4 -0.00022 -0.00001 -0.00048
Ca5 -0.00346 -0.00313 0.00861
Ca6 0.00103 -0.00093 -0.00211
Ca7 -0.00064 -0.00017 0.00053
Ca8 0.00110 -0.00067 -0.00161
Ca9 -0.00236 -0.00163 -0.00665
Ca10 0.00098 0.00063 0.00027
Ag1 -0.00068 -0.00015 0.00046
Ag2 0.00128 -0.00066 0.00045
Ag3 -0.00038 0.00016 0.00027
Hg1 -0.00209 -0.00146 0.00112

Cl5 moved by -0.00252 0.01479 0.00000
Na1 0.00055 0.00001 0.00103
Na2 -0.00188 -0.00098 0.00184
Cl1 0.00059 0.00032 -0.00028
Cl2 -0.00605 0.00135 -0.00307
Cl3 0.00072 -0.00036 -0.00022
Cl4 0.00215 0.00025 0.00249
Cl5 -0.00002 -0.03307 0.00026
Cl6 -0.00052 -0.00005 0.00063
Cl7 -0.00035 0.00048 -0.00024
Cl8 -0.00005 0.00042 -0.00028
Cl9 0.00009 -0.00076 0.00201
Cl10 -0.00002 0.00008 0.00189
Cl11 -0.00044 -0.00044 0.00137
Cl12 0.00080 -0.00079 -0.00057
Cl13 0.00197 0.00032 -0.00203
Cl14 -0.00035 0.00061 0.00033
Cl15 -0.00241 -0.00025 0.00259
Cl16 -0.00093 0.00092 -0.00196
Cl17 -0.00036 0.00227 -0.00290
Cl18 0.00032 0.00372 -0.00214
Cl19 0.00014 0.00110 -0.00214
Cl20 -0.00008 0.00053 -0.00100
Cl21 -0.00029 -0.00039 0.00100
Cl22 -0.00020 0.00063 -0.00236
Cl23 -0.00009 0.00036 0.00158
Cl24 0.00013 -0.00015 0.00121
Cl25 0.00051 0.00020 0.00173
Cl26 0.00010 0.00126 0.00214
Cl27 0.00123 0.00654 0.00185
Cl28 -0.00085 0.00097 -0.00149
K1 -0.00072 0.00021 0.00060
K2 0.00075 -0.00208 0.00117
Ca1 -0.00017 -0.00018 -0.00217
Ca2 -0.00023 0.00113 0.00350
Ca3 0.00042 0.00078 -0.00304
Ca4 -0.00091 -0.00221 0.00037
Ca5 0.00103 0.00313 -0.00385
Ca6 0.00012 -0.00078 -0.00067
Ca7 0.00164 -0.00220 -0.00038
Ca8 0.00125 -0.00030 -0.00058
Ca9 0.00040 0.00312 0.00154
Ca10 -0.00007 -0.00156 -0.00084
Ag1 -0.00065 0.00019 -0.00012
Ag2 0.00087 0.00044 -0.00013
Ag3 0.00059 -0.00083 0.00067
Hg1 0.00126 0.01604 0.00067

Cl5 moved by 0.00252 -0.01479 0.00000
Na1 0.00066 0.00073 0.00043
Na2 0.00049 0.00079 0.00184
Cl1 0.00047 -0.00086 0.00015
Cl2 0.00520 -0.00208 -0.00175
Cl3 -0.00044 0.00226 -0.00078
Cl4 0.00008 0.00049 -0.00111
Cl5 -0.00083 0.03273 -0.00308
Cl6 -0.00055 -0.00102 -0.00052
Cl7 -0.00091 -0.00061 -0.00048
Cl8 -0.00002 -0.00092 -0.00054
Cl9 0.00046 -0.00152 0.00074
Cl10 0.00022 -0.00107 0.00101
Cl11 -0.00062 -0.00048 0.00206
Cl12 -0.00136 0.00164 0.00100
Cl13 -0.00205 0.00089 0.00087
Cl14 -0.00050 -0.00129 -0.00042
Cl15 0.00108 -0.00079 -0.00114
Cl16 0.00146 -0.00204 -0.00118
Cl17 0.00004 -0.00226 0.00020
Cl18 -0.00035 -0.00318 0.00244
Cl19 -0.00046 -0.00105 -0.00198
Cl20 -0.00137 0.00078 0.00206
Cl21 -0.00037 0.00104 -0.00119
Cl22 0.00111 0.00062 0.00262
Cl23 -0.00032 0.00156 0.00115
Cl24 0.00026 0.00079 0.00224
Cl25 -0.00068 -0.00044 -0.00053
Cl26 0.00059 -0.00363 -0.00300
Cl27 0.00031 -0.00533 -0.00454
Cl28 0.00239 0.00147 0.00233
K1 0.00156 -0.00154 0.00048
K2 -0.00027 0.00218 0.00089
Ca1 -0.00063 0.00051 0.00031
Ca2 -0.00040 -0.00209 -0.00067
Ca3 0.00013 0.00110 -0.00136
Ca4 0.00009 0.00106 -0.00087
Ca5 -0.00067 -0.00337 0.00363
Ca6 -0.00036 -0.00136 -0.00237
Ca7 -0.00173 0.00309 0.00225
Ca8 0.00114 -0.00013 -0.00213
Ca9 0.00039 -0.00282 -0.00265
Ca10 0.00144 0.00164 0.00090
Ag1 -0.00060 -0.00070 0.00034
Ag2 0.00036 -0.00072 0.00167
Ag3 -0.00075 0.00164 -0.00061
Hg1 -0.00370 -0.01569 0.00127

Cl5 moved by -0.00133 -0.00456 0.01423
Na1 0.00090 0.00134 -0.00065
Na2 -0.00035 0.00031 0.00350
Cl1 0.00063 -0.00067 0.00017
Cl2 0.00129 -0.00045 -0.00368
Cl3 0.00268 0.00130 -0.00033
Cl4 0.00100 0.00135 -0.00022
Cl5 0.00737 0.01398 -0.08785
Cl6 -0.00031 -0.00006 0.00054
Cl7 -0.00077 -0.00097 -0.00007
Cl8 -0.00011 0.00031 -0.00052
Cl9 0.00057 -0.00151 0.00242
Cl10 0.00005 -0.00011 0.00235
Cl11 -0.00067 -0.00042 0.00292
Cl12 -0.00470 0.00038 0.00112
Cl13 -0.00079 -0.00022 -0.00022
Cl14 -0.00058 -0.00048 0.00007
Cl15 -0.00428 0.00171 0.00362
Cl16 0.00048 -0.00095 -0.00308
Cl17 -0.00023 -0.00028 -0.00111
Cl18 -0.00022 -0.00461 0.00085
Cl19 -0.00027 -0.00030 -0.00268
Cl20 -0.00298 -0.00007 0.00531
Cl21 -0.00117 0.00443 0.00251
Cl22 0.00222 -0.00415 0.00422
Cl23 -0.00025 0.00140 0.00207
Cl24 0.00017 -0.00031 0.00334
Cl25 0.00190 0.00090 0.00458
Cl26 0.00052 -0.00230 -0.00176
Cl27 0.00113 0.00326 -0.00237
Cl28 0.00521 -0.00014 0.00428
K1 -0.00149 -0.00109 0.00285
K2 0.00006 0.00068 0.00182
Ca1 -0.00055 -0.00144 -0.00157
Ca2 -0.00143 0.00043 0.00118
Ca3 0.00020 0.00078 -0.00419
Ca4 -0.00050 -0.00015 -0.00075
Ca5 -0.00798 -0.01053 0.03718
Ca6 -0.00039 -0.00013 -0.00396
Ca7 0.00048 -0.00112 0.00180
Ca8 0.00145 0.00040 -0.00417
Ca9 0.00371 0.00441 0.02630
Ca10 0.00110 0.00024 0.00038
Ag1 -0.00098 -0.00122 -0.00074
Ag2 0.00118 -0.00120 0.00119
Ag3 -0.00104 0.00202 -0.00009
Hg1 -0.00227 -0.00473 0.00342

Cl5 moved by 0.00133 0.00456 -0.01423
Na1 0.00031 -0.00058 0.00212
Na2 -0.00104 -0.00049 0.00020
Cl1 0.00043 0.00013 -0.00029
Cl2 -0.00191 -0.00035 -0.00113
Cl3 -0.00244 0.00060 -0.00066
Cl4 0.00120 -0.00060 0.00153
Cl5 -0.00690 -0.01185 0.08385
Cl6 -0.00076 -0.00102 -0.00045
Cl7 -0.00051 0.00082 -0.00066
Cl8 0.00004 -0.00083 -0.00028
Cl9 -0.00001 -0.00077 0.00031
Cl10 0.00015 -0.00089 0.00056
Cl11 -0.00039 -0.00050 0.00054
Cl12 0.00404 0.00048 -0.00069
Cl13 0.00066 0.00145 -0.00090
Cl14 -0.00028 -0.00020 -0.00017
Cl15 0.00301 -0.00281 -0.00221
Cl16 0.00002 -0.00015 -0.00007
Cl17 -0.00008 0.00025 -0.00153
Cl18 0.00021 0.00510 -0.00060
Cl19 -0.00006 0.00032 -0.00143
Cl20 0.00148 0.00136 -0.00415
Cl21 0.00049 -0.00370 -0.00268
Cl22 -0.00136 0.00551 -0.00400
Cl23 -0.00017 0.00055 0.00066
Cl24 0.00021 0.00097 0.00012
Cl25 -0.00212 -0.00116 -0.00346
Cl26 0.00017 -0.00013 0.00082
Cl27 0.00045 -0.00190 -0.00020
Cl28 -0.00357 0.00254 -0.00336
K1 0.00231 -0.00030 -0.00175
K2 0.00042 -0.00054 0.00024
Ca1 -0.00026 0.00175 -0.00026
Ca2 0.00084 -0.00143 0.00157
Ca3 0.00036 0.00111 -0.00020
Ca4 -0.00031 -0.00097 0.00021
Ca5 0.00757 0.00941 -0.03453
Ca6 0.00015 -0.00200 0.00091
Ca7 -0.00056 0.00206 0.00004
Ca8 0.00094 -0.00088 0.00142
Ca9 -0.00334 -0.00475 -0.02921
Ca10 0.00030 -0.00012 -0.00028
Ag1 -0.00028 0.00069 0.00096
Ag2 0.00007 0.00090 0.00038
Ag3 0.00087 -0.00118 0.00017
Hg1 -0.00036 0.00414 -0.00145

Cl6 moved by 0.01500 0.00000 0.00001
Na1 -0.00083 0.00009 0.00085
Na2 -0.00075 -0.00023 0.00194
Cl1 0.00075 -0.00023 -0.00013
Cl2 -0.00013 -0.00037 -0.00229
Cl3 -0.00005 0.00097 -0.00048
Cl4 0.00110 -0.00161 -0.00282
Cl5 -0.00044 0.00045 -0.00119
Cl6 -0.05670 0.00054 -0.00158
Cl7 -0.00118 0.00288 -0.00106
Cl8 -0.00142 0.00001 -0.00114
Cl9 0.00481 -0.00809 0.00212
Cl10 0.00250 0.00117 -0.00121
Cl11 -0.00121 -0.00039 0.00159
Cl12 -0.00003 0.00056 0.00018
Cl13 -0.00010 0.00061 -0.00072
Cl14 0.00638 -0.00094 0.00096
Cl15 -0.00045 -0.00073 0.00042
Cl16 0.00007 -0.00066 -0.00180
Cl17 -0.00035 0.00024 -0.00146
Cl18 0.00041 0.00026 0.00037
Cl19 0.00031 0.00062 -0.00400
Cl20 -0.00035 0.00071 0.00048
Cl21 0.00068 0.00334 0.00138
Cl22 0.00048 0.00088 0.00016
Cl23 0.00132 0.00027 0.00159
Cl24 -0.00006 0.00017 0.00179
Cl25 0.00362 0.00367 0.00396
Cl26 0.00028 -0.00215 0.00408
Cl27 0.00106 0.00044 -0.00134
Cl28 0.00049 0.00094 0.00044
K1 0.00048 -0.00042 0.00073
K2 -0.00019 0.00004 0.00095
Ca1 0.02967 -0.00093 0.00598
Ca2 -0.00033 -0.00054 0.00142
Ca3 0.00492 -0.00066 -0.00322
Ca4 0.00001 -0.00050 0.00000
Ca5 0.00020 -0.00075 -0.00036
Ca6 0.00007 -0.00136 -0.00169
Ca7 0.00022 0.00077 0.00225
Ca8 0.00078 -0.00163 -0.00132
Ca9 -0.00025 -0.00001 -0.00155
Ca10 0.00574 0.00167 -0.00610
Ag1 -0.00063 0.00050 0.00085
Ag2 -0.00051 0.00008 0.00089
Ag3 0.00044 0.00120 -0.00072
Hg1 -0.00081 -0.00089 0.00077

Cl6 moved by -0.01500 0.00000 -0.00001
Na1 0.00205 0.00064 0.00061
Na2 -0.00063 0.00005 0.00175
Cl1 0.00032 -0.00031 0.00000
Cl2 -0.00054 -0.00041 -0.00253
Cl3 0.00029 0.00093 -0.00055
Cl4 0.00108 0.00237 0.00418
Cl5 -0.00039 0.00043 -0.00166
Cl6 0.05815 -0.00188 0.00273
Cl7 -0.00010 -0.00305 0.00035
Cl8 0.00136 -0.00051 0.00027
Cl9 -0.00430 0.00593 0.00062
Cl10 -0.00234 -0.00220 0.00416
Cl11 0.00017 -0.00051 0.00182
Cl12 -0.00057 0.00029 0.00027
Cl13 -0.00003 0.00061 -0.00041
Cl14 -0.00725 0.00029 -0.00112
Cl15 -0.00086 -0.00033 0.00103
Cl16 0.00044 -0.00046 -0.00134
Cl17 0.00004 -0.00026 -0.00121
Cl18 -0.00041 0.00031 -0.00012
Cl19 -0.00063 -0.00058 -0.00012
Cl20 -0.00112 0.00059 0.00060
Cl21 -0.00133 -0.00271 -0.00160
Cl22 0.00043 0.00038 0.00015
Cl23 -0.00173 0.00165 0.00114
Cl24 0.00045 0.00047 0.00166
Cl25 -0.00376 -0.00383 -0.00273
Cl26 0.00043 -0.00026 -0.00499
Cl27 0.00051 0.00089 -0.00127
Cl28 0.00107 0.00148 0.00041
K1 0.00041 -0.00095 0.00035
K2 0.00067 0.00008 0.00112
Ca1 -0.03294 0.00125 -0.00862
Ca2 -0.00028 -0.00044 0.00140
Ca3 -0.00434 0.00253 -0.00118
Ca4 -0.00082 -0.00064 -0.00051
Ca5 0.00016 0.00041 0.00018
Ca6 -0.00032 -0.00076 -0.00136
Ca7 -0.00032 0.00015 -0.00040
Ca8 0.00160 0.00121 -0.00141
Ca9 0.00105 0.00022 0.00040
Ca10 -0.00434 -0.00153 0.00596
Ag1 -0.00065 -0.00095 -0.00063
Ag2 0.00175 -0.00036 0.00067
Ag3 -0.00061 -0.00038 0.00079
Hg1 -0.00182 0.00018 0.00115

Cl6 moved by -0.00252 0.01479 0.00000
Na1 0.00092 0.00009 0.00127
Na2 -0.00071 -0.00015 0.00189
Cl1 0.00051 -0.00017 -0.00033
Cl2 -0.00057 -0.00048 -0.00186
Cl3 0.00042 0.00150 0.00063
Cl4 -0.00156 0.00162 0.01053
Cl5 -0.00027 0.00095 -0.00079
Cl6 0.01030 -0.04839 -0.00290
Cl7 0.00112 0.00589 -0.00335
Cl8 0.00025 -0.00242 -0.00060
Cl9 -0.00796 0.00533 -0.00024
Cl10 0.00026 -0.00178 0.00124
Cl11 0.00281 0.00357 -0.00330
Cl12 -0.00021 0.00149 0.00043
Cl13 -0.00041 0.00087 -0.00030
Cl14 -0.00104 -0.00139 -0.00037
Cl15 -0.00151 -0.00060 0.00165
Cl16 0.00017 -0.00048 -0.00159
Cl17 0.00002 -0.00058 -0.00175
Cl18 -0.00005 0.00081 -0.00018
Cl19 -0.00016 -0.00026 -0.00265
Cl20 -0.00069 0.00191 0.00079
Cl21 0.00320 0.00167 0.00178
Cl22 0.00065 0.00143 0.00017
Cl23 -0.00238 0.00311 0.00096
Cl24 0.00050 0.00253 0.00186
Cl25 0.00317 0.00152 0.00273
Cl26 -0.00060 -0.00260 -0.00340
Cl27 0.00085 0.00037 -0.00115
Cl28 0.00060 0.00231 0.00045
K1 0.00054 -0.00156 -0.00012
K2 0.00030 0.00043 0.00127
Ca1 -0.00597 0.00552 -0.00151
Ca2 -0.00022 -0.00165 0.00055
Ca3 -0.00192 0.01056 0.00272
Ca4 0.00007 0.00074 0.00168
Ca5 0.00012 -0.00212 -0.00062
Ca6 -0.00009 -0.00464 -0.00175
Ca7 0.00012 0.00160 0.00091
Ca8 0.00002 -0.00036 -0.00043
Ca9 0.00026 -0.00069 -0.00218
Ca10 0.00210 0.00615 -0.00435
Ag1 -0.00259 0.00900 0.00002
Ag2 0.00134 -0.00005 0.00027
Ag3 0.00036 -0.00072 0.00149
Hg1 -0.00209 0.00014 0.00045

Cl6 moved by 0.00252 -0.01479 0.00000
Na1 0.00029 0.00066 0.00020
Na2 -0.00067 -0.00002 0.00179
Cl1 0.00055 -0.00037 0.00020
Cl2 -0.00010 -0.00029 -0.00295
Cl3 -0.00017 0.00041 -0.00164
Cl4 0.00381 -0.00086 -0.00938
Cl5 -0.00057 -0.00007 -0.00206
Cl6 -0.01141 0.04782 0.00264
Cl7 -0.00233 -0.00591 0.00254
Cl8 -0.00031 0.00191 -0.00025
Cl9 0.00832 -0.00747 0.00297
Cl10 -0.00005 0.00080 0.00164
Cl11 -0.00395 -0.00460 0.00685
Cl12 -0.00038 -0.00064 0.00002
Cl13 0.00028 0.00036 -0.00083
Cl14 0.00020 0.00072 0.00028
Cl15 0.00017 -0.00047 -0.00020
Cl16 0.00033 -0.00064 -0.00154
Cl17 -0.00034 0.00057 -0.00091
Cl18 0.00005 -0.00024 0.00043
Cl19 -0.00017 0.00028 -0.00142
Cl20 -0.00077 -0.00061 0.00029
Cl21 -0.00393 -0.00101 -0.00202
Cl22 0.00026 -0.00017 0.00015
Cl23 0.00202 -0.00122 0.00178
Cl24 -0.00011 -0.00187 0.00159
Cl25 -0.00334 -0.00177 -0.00156
Cl26 0.00131 0.00017 0.00255
Cl27 0.00073 0.00095 -0.00145
Cl28 0.00096 0.00015 0.00042
K1 0.00035 0.00019 0.00120
K2 0.00018 -0.00031 0.00079
Ca1 0.00522 -0.00529 -0.00030
Ca2 -0.00039 0.00065 0.00225
Ca3 0.00241 -0.00801 -0.00642
Ca4 -0.00089 -0.00189 -0.00222
Ca5 0.00024 0.00178 0.00044
Ca6 -0.00014 0.00251 -0.00129
Ca7 -0.00021 -0.00067 0.00095
Ca8 0.00239 -0.00010 -0.00230
Ca9 0.00054 0.00091 0.00103
Ca10 -0.00069 -0.00614 0.00444
Ag1 0.00147 -0.01063 -0.00002
Ag2 -0.00010 -0.00026 0.00129
Ag3 -0.00053 0.00155 -0.00141
Hg1 -0.00054 -0.00087 0.00146

Cl6 moved by -0.00133 -0.00456 0.01423
Na1 0.00098 0.00060 0.00160
Na2 -0.00087 0.00017 0.00065
Cl1 0.00051 -0.00044 0.00027
Cl2 -0.00026 -0.00014 -0.00179
Cl3 0.00032 0.00150 0.00018
Cl4 -0.00019 0.00427 0.00384
Cl5 -0.00029 0.00087 -0.00096
Cl6 0.00178 0.01079 -0.05952
Cl7 -0.00133 -0.00547 -0.00004
Cl8 -0.00090 -0.00188 0.01194
Cl9 0.00065 -0.00118 -0.00104
Cl10 -0.00197 -0.00135 0.00173
Cl11 -0.00192 -0.00249 0.00347
Cl12 -0.00039 0.00032 0.00031
Cl13 -0.00033 0.00046 0.00008
Cl14 -0.00255 -0.00014 -0.00054
Cl15 -0.00139 -0.00015 0.00124
Cl16 0.00004 -0.00077 -0.00017
Cl17 -0.00041 -0.00053 -0.00043
Cl18 -0.00018 -0.00005 0.00011
Cl19 -0.00076 -0.00131 0.00236
Cl20 -0.00086 0.00041 0.00010
Cl21 -0.00030 0.00076 -0.00070
Cl22 0.00047 0.00074 0.00048
Cl23 0.00010 0.00064 0.00066
Cl24 0.00041 0.00143 0.00112
Cl25 0.00193 0.00138 0.00065
Cl26 0.00520 -0.00279 0.00599
Cl27 0.00069 0.00052 -0.00080
Cl28 0.00086 0.00128 0.00029
K1 0.00051 -0.00112 -0.00004
K2 0.00010 0.00034 0.00021
Ca1 0.00724 -0.00099 0.00702
Ca2 -0.00027 -0.00095 0.00056
Ca3 -0.00066 0.00073 0.00208
Ca4 -0.00087 0.00119 -0.00263
Ca5 0.00022 -0.00004 0.00015
Ca6 -0.00026 0.00016 -0.00031
Ca7 0.00151 0.00062 -0.00098
Ca8 0.00188 0.00067 -0.00135
Ca9 0.00028 -0.00040 -0.00155
Ca10 -0.00753 -0.00693 0.02488
Ag1 -0.00018 -0.00007 0.00004
Ag2 0.00121 -0.00075 0.00114
Ag3 -0.00060 0.00152 0.00010
Hg1 -0.00159 -0.00138 -0.00041

Cl6 moved by 0.00133 0.00456 -0.01423
Na1 0.00022 0.00015 -0.00014
Na2 -0.00052 -0.00036 0.00302
Cl1 0.00056 -0.00010 -0.00041
Cl2 -0.00041 -0.00064 -0.00303
Cl3 -0.00007 0.00040 -0.00121
Cl4 0.00240 -0.00359 -0.00251
Cl5 -0.00054 0.00001 -0.00190
Cl6 -0.00377 -0.01254 0.06120
Cl7 0.00008 0.00541 -0.00068
Cl8 0.00081 0.00136 -0.01233
Cl9 -0.00004 -0.00116 0.00379
Cl10 0.00214 0.00034 0.00117
Cl11 0.00087 0.00156 -0.00006
Cl12 -0.00020 0.00054 0.00014
Cl13 0.00020 0.00076 -0.00121
Cl14 0.00176 -0.00054 0.00046
Cl15 0.00007 -0.00091 0.00021
Cl16 0.00046 -0.00034 -0.00296
Cl17 0.00010 0.00051 -0.00224
Cl18 0.00018 0.00063 0.00015
Cl19 0.00045 0.00136 -0.00653
Cl20 -0.00060 0.00090 0.00098
Cl21 -0.00034 -0.00006 0.00052
Cl22 0.00045 0.00052 -0.00017
Cl23 -0.00052 0.00130 0.00206
Cl24 -0.00003 -0.00078 0.00233
Cl25 -0.00213 -0.00163 0.00049
Cl26 -0.00463 0.00042 -0.00704
Cl27 0.00089 0.00082 -0.00181
Cl28 0.00069 0.00114 0.00057
K1 0.00038 -0.00025 0.00112
K2 0.00038 -0.00022 0.00185
Ca1 -0.00799 0.00128 -0.00879
Ca2 -0.00034 -0.00004 0.00225
Ca3 0.00122 0.00131 -0.00636
Ca4 0.00006 -0.00229 0.00215
Ca5 0.00014 -0.00032 -0.00035
Ca6 0.00002 -0.00230 -0.00275
Ca7 -0.00158 0.00030 0.00286
Ca8 0.00050 -0.00111 -0.00136
Ca9 0.00052 0.00061 0.00041
Ca10 0.00980 0.00754 -0.02673
Ag1 -0.00107 -0.00040 0.00014
Ag2 0.00002 0.00046 0.00040
Ag3 0.00044 -0.00070 -0.00005
Hg1 -0.00104 0.00068 0.00233

Cl7 moved by 0.01500 0.00000 0.00001
Na1 0.00485 0.00020 0.00197
Na2 -0.00009 -0.00045 0.00286
Cl1 0.00051 -0.00036 -0.00011
Cl2 0.00006 -0.00035 -0.00266
Cl3 -0.00019 0.00104 -0.00045
Cl4 0.00075 -0.00034 0.00060
Cl5 -0.00014 0.00077 -0.00143
Cl6 -0.00106 0.00113 -0.00021
Cl7 -0.03279 0.00433 -0.00552
Cl8 -0.00032 -0.00008 -0.00031
Cl9 0.00703 0.00237 -0.00360
Cl10 0.00030 -0.00019 0.00152
Cl11 -0.00020 -0.00032 0.00158
Cl12 -0.00073 0.00186 -0.00032
Cl13 -0.00020 0.00046 -0.00052
Cl14 0.00262 -0.00352 -0.00019
Cl15 -0.00032 -0.00065 0.00052
Cl16 0.00038 -0.00170 0.00370
Cl17 -0.00015 0.00008 -0.00116
Cl18 0.00478 0.00170 -0.00188
Cl19 -0.00046 -0.00047 -0.00342
Cl20 0.00066 0.00398 0.00190
Cl21 0.00012 0.00067 -0.00010
Cl22 0.00042 0.00073 0.00042
Cl23 -0.00053 0.00067 0.00129
Cl24 -0.00026 -0.00062 0.00019
Cl25 0.00069 -0.00111 0.00505
Cl26 0.00207 0.00323 0.00144
Cl27 0.00121 0.00058 -0.00133
Cl28 0.00271 -0.00278 0.00028
K1 0.00069 -0.00032 0.00051
K2 -0.00045 0.00032 0.00131
Ca1 -0.00200 -0.00149 -0.00133
Ca2 0.00003 -0.00043 0.00168
Ca3 0.00248 0.00024 -0.00049
Ca4 -0.00013 -0.00045 0.00015
Ca5 -0.00169 -0.00167 0.00026
Ca6 0.00298 -0.00557 -0.00266
Ca7 -0.00072 0.00001 0.00010
Ca8 0.00122 -0.00104 -0.00204
Ca9 -0.00034 -0.00029 -0.00154
Ca10 0.00301 0.00159 0.00064
Ag1 -0.00055 -0.00001 0.00023
Ag2 0.00069 0.00020 0.00089
Ag3 0.00452 -0.00080 0.00167
Hg1 -0.00144 -0.00112 0.00047

Cl7 moved by -0.01500 0.00000 -0.00001
Na1 -0.00299 0.00050 -0.00025
Na2 -0.00130 0.00027 0.00081
Cl1 0.00055 -0.00018 -0.00002
Cl2 -0.00074 -0.00043 -0.00216
Cl3 0.00044 0.00086 -0.00057
Cl4 0.00146 0.00112 0.00074
Cl5 -0.00070 0.00011 -0.00142
Cl6 0.00002 -0.00218 0.00031
Cl7 0.03149 -0.00448 0.00475
Cl8 0.00026 -0.00044 -0.00050
Cl9 -0.00665 -0.00474 0.00650
Cl10 -0.00009 -0.00082 0.00138
Cl11 -0.00086 -0.00059 0.00186
Cl12 0.00012 -0.00101 0.00077
Cl13 0.00007 0.00076 -0.00061
Cl14 -0.00345 0.00279 0.00008
Cl15 -0.00100 -0.00041 0.00093
Cl16 0.00014 0.00060 -0.00692
Cl17 -0.00016 -0.00010 -0.00151
Cl18 -0.00462 -0.00111 0.00207
Cl19 0.00013 0.00050 -0.00068
Cl20 -0.00211 -0.00263 -0.00080
Cl21 -0.00078 0.00000 -0.00010
Cl22 0.00049 0.00053 -0.00011
Cl23 0.00011 0.00124 0.00143
Cl24 0.00066 0.00127 0.00324
Cl25 -0.00091 0.00086 -0.00387
Cl26 -0.00140 -0.00573 -0.00238
Cl27 0.00037 0.00075 -0.00128
Cl28 -0.00117 0.00530 0.00058
K1 0.00020 -0.00105 0.00056
K2 0.00094 -0.00020 0.00075
Ca1 0.00118 0.00183 -0.00051
Ca2 -0.00063 -0.00056 0.00114
Ca3 -0.00196 0.00164 -0.00386
Ca4 -0.00069 -0.00068 -0.00067
Ca5 0.00207 0.00132 -0.00044
Ca6 -0.00316 0.00327 -0.00044
Ca7 0.00064 0.00092 0.00176
Ca8 0.00118 0.00060 -0.00069
Ca9 0.00115 0.00050 0.00039
Ca10 -0.00163 -0.00133 -0.00050
Ag1 -0.00070 -0.00052 -0.00001
Ag2 0.00055 -0.00048 0.00066
Ag3 -0.00532 0.00173 -0.00187
Hg1 -0.00119 0.00041 0.00145

Cl7 moved by -0.00252 0.01479 0.00000
Na1 -0.00021 0.00370 0.00108
Na2 -0.00096 0.00144 0.00254
Cl1 0.00021 0.00021 0.00051
Cl2 -0.00022 0.00031 -0.00182
Cl3 0.00038 0.00058 -0.00075
Cl4 0.00108 0.00551 0.00093
Cl5 -0.00023 0.00097 -0.00215
Cl6 0.00245 0.00553 -0.00320
Cl7 0.00921 -0.08989 -0.02208
Cl8 0.00025 -0.00050 -0.00071
Cl9 -0.00009 -0.00345 0.00203
Cl10 0.00042 0.00008 0.00097
Cl11 -0.00027 0.00026 0.00221
Cl12 0.00166 0.00507 -0.00276
Cl13 -0.00047 0.00112 -0.00008
Cl14 -0.00520 0.00308 -0.00035
Cl15 -0.00079 -0.00076 0.00062
Cl16 -0.00014 -0.00101 -0.00439
Cl17 -0.00001 0.00008 -0.00097
Cl18 -0.00002 -0.00155 -0.00021
Cl19 -0.00077 -0.00003 0.00205
Cl20 0.00236 0.00278 0.00196
Cl21 -0.00001 0.00209 0.00013
Cl22 0.00066 0.00050 0.00070
Cl23 0.00021 0.00586 0.00214
Cl24 -0.00076 0.00037 0.00708
Cl25 -0.00141 -0.00073 -0.00307
Cl26 0.00354 -0.00011 0.00104
Cl27 0.00060 0.00047 -0.00140
Cl28 -0.00320 0.00481 -0.00052
K1 0.00084 -0.00144 0.00106
K2 0.00069 0.00036 0.00036
Ca1 -0.00092 -0.00045 0.00030
Ca2 -0.00061 -0.00128 -0.00050
Ca3 -0.00097 0.00467 0.00006
Ca4 -0.00064 -0.00151 -0.00198
Ca5 -0.00054 -0.00072 0.00130
Ca6 -0.00328 0.03224 0.00815
Ca7 0.00002 0.00102 0.00164
Ca8 0.00068 -0.00181 -0.00289
Ca9 0.00056 0.00092 0.00027
Ca10 -0.00175 0.02570 0.00955
Ag1 -0.00015 -0.00257 0.00020
Ag2 0.00097 -0.00247 0.00096
Ag3 -0.00156 0.00209 -0.00010
Hg1 -0.00161 -0.00153 0.00007

Cl7 moved by 0.00252 -0.01479 0.00000
Na1 0.00146 -0.00295 0.00040
Na2 -0.00042 -0.00161 0.00112
Cl1 0.00085 -0.00075 -0.00063
Cl2 -0.00044 -0.00109 -0.00301
Cl3 -0.00012 0.00132 -0.00028
Cl4 0.00112 -0.00482 0.00040
Cl5 -0.00061 -0.00010 -0.00071
Cl6 -0.00358 -0.00671 0.00337
Cl7 -0.01032 0.08939 0.02142
Cl8 -0.00031 0.00000 -0.00010
Cl9 0.00071 0.00121 0.00067
Cl10 -0.00021 -0.00107 0.00195
Cl11 -0.00079 -0.00118 0.00123
Cl12 -0.00221 -0.00414 0.00315
Cl13 0.00034 0.00010 -0.00105
Cl14 0.00443 -0.00379 0.00025
Cl15 -0.00053 -0.00031 0.00082
Cl16 0.00065 -0.00012 0.00130
Cl17 -0.00031 -0.00009 -0.00170
Cl18 -0.00003 0.00211 0.00047
Cl19 0.00045 0.00009 -0.00619
Cl20 -0.00379 -0.00150 -0.00087
Cl21 -0.00065 -0.00142 -0.00034
Cl22 0.00026 0.00075 -0.00038
Cl23 -0.00060 -0.00386 0.00061
Cl24 0.00115 0.00024 -0.00360
Cl25 0.00120 0.00051 0.00421
Cl26 -0.00288 -0.00227 -0.00194
Cl27 0.00097 0.00086 -0.00121
Cl28 0.00469 -0.00236 0.00136
K1 0.00006 0.00009 0.00003
K2 -0.00021 -0.00025 0.00170
Ca1 0.00012 0.00072 -0.00216
Ca2 0.00000 0.00030 0.00331
Ca3 0.00150 -0.00282 -0.00436
Ca4 -0.00018 0.00037 0.00146
Ca5 0.00091 0.00041 -0.00148
Ca6 0.00284 -0.03175 -0.01035
Ca7 -0.00010 -0.00011 0.00020
Ca8 0.00170 0.00137 0.00015
Ca9 0.00025 -0.00070 -0.00140
Ca10 0.00319 -0.02783 -0.01046
Ag1 -0.00109 0.00206 0.00001
Ag2 0.00026 0.00218 0.00060
Ag3 0.00134 -0.00129 0.00015
Hg1 -0.00102 0.00082 0.00186

Cl7 moved by -0.00133 -0.00456 0.01423
Na1 0.00173 -0.00018 0.00281
Na2 0.00012 0.00062 -0.00024
Cl1 0.00040 0.00000 0.00024
Cl2 -0.00030 -0.00041 -0.00201
Cl3 -0.00001 0.00089 0.00039
Cl4 0.00115 0.00061 0.00050
Cl5 -0.00038 0.00037 -0.00085
Cl6 -0.00207 -0.00565 0.00042
Cl7 -0.00398 0.00525 -0.01696
Cl8 -0.00022 -0.00082 0.00039
Cl9 -0.00280 -0.00133 0.00068
Cl10 0.00010 -0.00070 0.00175
Cl11 -0.00059 -0.00052 0.00196
Cl12 -0.00129 -0.00327 0.00075
Cl13 -0.00036 0.00086 -0.00014
Cl14 -0.00033 -0.00073 -0.00085
Cl15 -0.00074 -0.00082 0.00135
Cl16 0.00166 -0.00157 0.00343
Cl17 -0.00009 0.00013 -0.00097
Cl18 -0.00280 -0.00010 0.00022
Cl19 -0.00051 0.00162 0.00039
Cl20 -0.00028 0.00148 -0.00003
Cl21 -0.00049 -0.00006 -0.00051
Cl22 0.00060 0.00096 0.00043
Cl23 -0.00023 0.00090 0.00111
Cl24 -0.00062 0.00345 0.00550
Cl25 0.00364 -0.00177 0.00752
Cl26 0.00110 0.00039 -0.00063
Cl27 0.00094 0.00018 -0.00064
Cl28 0.00127 -0.00014 -0.00025
K1 0.00031 -0.00016 0.00010
K2 0.00040 -0.00021 0.00082
Ca1 0.00026 0.00072 0.00027
Ca2 -0.00053 -0.00107 -0.00014
Ca3 0.00321 0.00305 -0.00776
Ca4 -0.00054 -0.00078 -0.00158
Ca5 0.00059 0.00053 0.00072
Ca6 0.00004 -0.00310 0.00049
Ca7 -0.00047 0.00042 -0.00089
Ca8 0.00123 -0.00042 -0.00156
Ca9 -0.00023 -0.00033 -0.00279
Ca10 0.00054 0.00140 0.00302
Ag1 -0.00069 0.00057 0.00065
Ag2 0.00063 0.00041 0.00115
Ag3 0.00191 -0.00005 0.00116
Hg1 -0.00128 -0.00060 0.00061

Cl7 moved by 0.00133 0.00456 -0.01423
Na1 -0.00051 0.00093 -0.00135
Na2 -0.00152 -0.00080 0.00392
Cl1 0.00067 -0.00055 -0.00037
Cl2 -0.00037 -0.00037 -0.00281
Cl3 0.00026 0.00101 -0.00140
Cl4 0.00105 0.00016 0.00084
Cl5 -0.00046 0.00051 -0.00200
Cl6 0.00098 0.00448 -0.00031
Cl7 0.00268 -0.00533 0.01609
Cl8 0.00016 0.00030 -0.00120
Cl9 0.00331 -0.00094 0.00204
Cl10 0.00010 -0.00031 0.00114
Cl11 -0.00047 -0.00040 0.00148
Cl12 0.00072 0.00421 -0.00031
Cl13 0.00023 0.00036 -0.00099
Cl14 -0.00054 0.00007 0.00075
Cl15 -0.00059 -0.00024 0.00010
Cl16 -0.00120 0.00047 -0.00664
Cl17 -0.00023 -0.00015 -0.00170
Cl18 0.00283 0.00068 0.00003
Cl19 0.00019 -0.00163 -0.00454
Cl20 -0.00119 -0.00019 0.00110
Cl21 -0.00017 0.00073 0.00031
Cl22 0.00032 0.00031 -0.00011
Cl23 -0.00019 0.00101 0.00161
Cl24 0.00099 -0.00273 -0.00198
Cl25 -0.00372 0.00147 -0.00618
Cl26 -0.00040 -0.00279 -0.00026
Cl27 0.00064 0.00115 -0.00197
Cl28 0.00030 0.00256 0.00111
K1 0.00058 -0.00121 0.00097
K2 0.00008 0.00033 0.00124
Ca1 -0.00106 -0.00040 -0.00211
Ca2 -0.00009 0.00007 0.00294
Ca3 -0.00263 -0.00115 0.00335
Ca4 -0.00028 -0.00034 0.00107
Ca5 -0.00022 -0.00087 -0.00091
Ca6 -0.00027 0.00074 -0.00358
Ca7 0.00039 0.00051 0.00276
Ca8 0.00116 -0.00002 -0.00116
Ca9 0.00103 0.00053 0.00163
Ca10 0.00082 -0.00113 -0.00284
Ag1 -0.00057 -0.00108 -0.00042
Ag2 0.00062 -0.00070 0.00039
Ag3 -0.00208 0.00085 -0.00105
Hg1 -0.00135 -0.00011 0.00131

Cl8 moved by 0.01500 0.00000 0.00001
Na1 0.00036 0.00030 0.00095
Na2 -0.00024 -0.00088 0.00015
Cl1 0.00200 -0.00141 -0.00015
Cl2 -0.00007 -0.00033 -0.00217
Cl3 0.00016 0.00420 0.00028
Cl4 0.00101 0.00018 0.00060
Cl5 -0.00021 0.00046 -0.00148
Cl6 -0.00193 -0.00049 -0.00092
Cl7 -0.00092 0.00016 -0.00051
Cl8 -0.05463 0.00124 0.00992
Cl9 0.00010 -0.00129 0.00161
Cl10 0.00310 0.00107 0.00447
Cl11 -0.00142 -0.00042 0.00148
Cl12 -0.00036 0.00040 0.00026
Cl13 -0.00033 -0.00041 -0.00020
Cl14 -0.00009 -0.00044 0.00014
Cl15 0.00270 -0.00509 0.00052
Cl16 0.00054 -0.00126 -0.00569
Cl17 0.00167 0.00437 -0.00262
Cl18 0.00035 0.00033 0.00022
Cl19 -0.00048 -0.00128 0.00043
Cl20 -0.00070 0.00075 0.00052
Cl21 -0.00039 0.00047 0.00002
Cl22 0.00089 0.00079 0.00016
Cl23 0.00004 0.00109 0.00138
Cl24 0.00009 0.00035 0.00158
Cl25 0.00154 0.00140 -0.00025
Cl26 0.00009 -0.00101 -0.00056
Cl27 0.00974 0.00062 -0.00135
Cl28 0.00079 0.00096 0.00023
K1 0.00078 -0.00023 0.00072
K2 -0.00060 0.00005 0.00098
Ca1 0.00030 0.00049 -0.00226
Ca2 -0.00038 -0.00041 0.00139
Ca3 0.00445 -0.00139 -0.00118
Ca4 0.00309 0.00091 -0.00064
Ca5 0.00002 -0.00022 -0.00002
Ca6 0.00001 -0.00109 -0.00132
Ca7 0.03121 -0.00049 -0.00665
Ca8 0.00044 -0.00174 -0.00168
Ca9 -0.00210 -0.00029 -0.00090
Ca10 0.00091 0.00012 -0.00033
Ag1 -0.00051 0.00008 0.00039
Ag2 0.00054 -0.00013 0.00072
Ag3 -0.00030 0.00025 0.00054
Hg1 -0.00125 -0.00074 0.00121

Cl8 moved by -0.01500 0.00000 -0.00001
Na1 0.00084 0.00045 0.00051
Na2 -0.00112 0.00071 0.00356
Cl1 -0.00093 0.00084 0.00003
Cl2 -0.00061 -0.00045 -0.00265
Cl3 0.00006 -0.00232 -0.00131
Cl4 0.00119 0.00057 0.00074
Cl5 -0.00063 0.00042 -0.00137
Cl6 0.00085 -0.00059 0.00109
Cl7 -0.00034 -0.00031 -0.00021
Cl8 0.05709 -0.00205 -0.01167
Cl9 0.00047 -0.00099 0.00113
Cl10 -0.00296 -0.00210 -0.00163
Cl11 0.00037 -0.00049 0.00198
Cl12 -0.00023 0.00046 0.00019
Cl13 0.00020 0.00165 -0.00094
Cl14 -0.00076 -0.00023 -0.00025
Cl15 -0.00405 0.00410 0.00092
Cl16 0.00000 0.00015 0.00258
Cl17 -0.00200 -0.00445 -0.00002
Cl18 -0.00035 0.00025 0.00004
Cl19 0.00014 0.00132 -0.00456
Cl20 -0.00077 0.00056 0.00056
Cl21 -0.00027 0.00020 -0.00022
Cl22 0.00002 0.00047 0.00016
Cl23 -0.00046 0.00084 0.00135
Cl24 0.00029 0.00029 0.00188
Cl25 -0.00172 -0.00161 0.00139
Cl26 0.00061 -0.00141 -0.00034
Cl27 -0.00811 0.00075 -0.00120
Cl28 0.00077 0.00147 0.00062
K1 0.00011 -0.00114 0.00035
K2 0.00108 0.00008 0.00108
Ca1 -0.00113 -0.00018 0.00042
Ca2 -0.00023 -0.00058 0.00142
Ca3 -0.00386 0.00324 -0.00316
Ca4 -0.00391 -0.00191 0.00011
Ca5 0.00035 -0.00013 -0.00017
Ca6 -0.00025 -0.00104 -0.00174
Ca7 -0.03382 0.00156 0.00933
Ca8 0.00194 0.00131 -0.00104
Ca9 0.00292 0.00047 -0.00025
Ca10 0.00048 -0.00002 0.00040
Ag1 -0.00073 -0.00060 -0.00018
Ag2 0.00070 -0.00017 0.00083
Ag3 0.00014 0.00057 -0.00047
Hg1 -0.00138 0.00002 0.00071

Cl8 moved by -0.00252 0.01479 0.00000
Na1 0.00068 0.00014 0.00144
Na2 -0.00098 0.00245 0.00161
Cl1 -0.00197 0.00186 0.00038
Cl2 -0.00030 0.00032 -0.00235
Cl3 0.00323 0.01096 0.00267
Cl4 0.00118 0.00057 0.00025
Cl5 -0.00026 0.00113 -0.00059
Cl6 -0.00004 -0.00267 -0.00208
Cl7 -0.00041 -0.00033 -0.00098
Cl8 0.01091 -0.06481 0.01073
Cl9 -0.00067 -0.00115 -0.00031
Cl10 -0.00001 -0.00235 0.00152
Cl11 0.00094 0.00164 0.00492
Cl12 -0.00023 0.00070 0.00064
Cl13 -0.00040 0.00566 -0.00205
Cl14 -0.00076 -0.00055 -0.00063
Cl15 -0.00771 0.00425 0.00208
Cl16 -0.00069 -0.00167 0.00101
Cl17 0.00478 0.00208 -0.00294
Cl18 -0.00033 0.00014 -0.00010
Cl19 -0.00105 0.00153 -0.00815
Cl20 -0.00048 0.00127 0.00081
Cl21 -0.00018 0.00022 0.00008
Cl22 0.00054 0.00256 -0.00004
Cl23 -0.00029 0.00121 0.00176
Cl24 0.00054 0.00332 0.00157
Cl25 0.00203 0.00051 -0.00033
Cl26 0.00051 -0.00156 -0.00113
Cl27 -0.00056 -0.00067 -0.00074
Cl28 0.00065 0.00180 0.00070
K1 0.00078 -0.00163 -0.00036
K2 0.00072 0.00047 0.00180
Ca1 0.00006 0.00130 -0.00005
Ca2 0.00055 -0.00501 0.00109
Ca3 -0.00178 0.01014 -0.00648
Ca4 -0.00163 0.02299 -0.00479
Ca5 0.00008 -0.00045 -0.00061
Ca6 -0.00032 -0.00196 -0.00120
Ca7 -0.00661 0.00825 0.00123
Ca8 0.00028 -0.00087 -0.00295
Ca9 0.00059 -0.00052 -0.00170
Ca10 0.00001 -0.00015 0.00265
Ag1 -0.00029 0.00020 -0.00093
Ag2 0.00065 -0.00026 0.00068
Ag3 0.00006 0.00041 0.00020
Hg1 -0.00180 -0.00149 0.00168

Cl8 moved by 0.00252 -0.01479 0.00000
Na1 0.00053 0.00061 0.00003
Na2 -0.00038 -0.00261 0.00214
Cl1 0.00308 -0.00242 -0.00051
Cl2 -0.00037 -0.00110 -0.00246
Cl3 -0.00288 -0.00883 -0.00359
Cl4 0.00102 0.00018 0.00110
Cl5 -0.00058 -0.00026 -0.00227
Cl6 -0.00103 0.00159 0.00226
Cl7 -0.00086 0.00019 0.00025
Cl8 -0.01109 0.06557 -0.01157
Cl9 0.00122 -0.00114 0.00304
Cl10 0.00025 0.00138 0.00142
Cl11 -0.00202 -0.00258 -0.00153
Cl12 -0.00036 0.00015 -0.00020
Cl13 0.00027 -0.00452 0.00096
Cl14 -0.00009 -0.00013 0.00054
Cl15 0.00623 -0.00523 -0.00061
Cl16 0.00123 0.00053 -0.00421
Cl17 -0.00514 -0.00209 0.00030
Cl18 0.00033 0.00043 0.00035
Cl19 0.00073 -0.00149 0.00410
Cl20 -0.00098 0.00004 0.00026
Cl21 -0.00048 0.00045 -0.00028
Cl22 0.00038 -0.00130 0.00036
Cl23 -0.00012 0.00073 0.00096
Cl24 -0.00015 -0.00265 0.00188
Cl25 -0.00221 -0.00076 0.00150
Cl26 0.00018 -0.00085 0.00023
Cl27 0.00214 0.00199 -0.00188
Cl28 0.00090 0.00061 0.00014
K1 0.00012 0.00028 0.00143
K2 -0.00024 -0.00036 0.00026
Ca1 -0.00087 -0.00097 -0.00181
Ca2 -0.00117 0.00403 0.00171
Ca3 0.00232 -0.00734 0.00140
Ca4 0.00097 -0.02646 0.00475
Ca5 0.00029 0.00010 0.00043
Ca6 0.00007 -0.00017 -0.00183
Ca7 0.00648 -0.00740 0.00062
Ca8 0.00211 0.00040 0.00023
Ca9 0.00023 0.00077 0.00054
Ca10 0.00138 0.00024 -0.00259
Ag1 -0.00096 -0.00073 0.00115
Ag2 0.00059 -0.00003 0.00087
Ag3 -0.00023 0.00040 -0.00010
Hg1 -0.00082 0.00077 0.00023

Cl8 moved by -0.00133 -0.00456 0.01423
Na1 0.00059 0.00068 -0.00011
Na2 -0.00157 -0.00178 0.00199
Cl1 0.00146 -0.00090 -0.00075
Cl2 -0.00038 -0.00074 -0.00235
Cl3 -0.00022 0.00012 -0.00250
Cl4 0.00099 0.00049 0.00155
Cl5 -0.00053 0.00034 -0.00177
Cl6 -0.00116 -0.00017 0.01263
Cl7 -0.00057 -0.00030 0.00057
Cl8 0.01476 0.03191 -0.03869
Cl9 0.00131 -0.00158 0.00270
Cl10 0.00194 0.00083 0.00108
Cl11 -0.00053 0.00008 0.00032
Cl12 -0.00023 0.00062 0.00053
Cl13 0.00012 -0.00162 0.00000
Cl14 -0.00012 -0.00035 0.00072
Cl15 0.00217 -0.00143 -0.00120
Cl16 -0.00317 0.00102 0.00406
Cl17 -0.00373 -0.00325 -0.00113
Cl18 -0.00006 0.00047 0.00070
Cl19 0.00099 -0.00369 0.00447
Cl20 -0.00083 0.00045 0.00068
Cl21 -0.00021 0.00075 0.00023
Cl22 0.00041 -0.00016 -0.00005
Cl23 -0.00025 0.00106 0.00138
Cl24 -0.00013 -0.00214 0.00160
Cl25 -0.00267 -0.00155 0.00102
Cl26 0.00048 -0.00160 0.00074
Cl27 0.00059 0.00197 -0.00155
Cl28 0.00085 0.00151 0.00088
K1 0.00035 -0.00102 0.00078
K2 -0.00009 0.00027 0.00048
Ca1 -0.00216 -0.00027 -0.00267
Ca2 -0.00060 0.00110 0.00223
Ca3 0.00085 -0.00481 0.00463
Ca4 -0.00054 -0.01240 0.00519
Ca5 0.00027 -0.00058 -0.00054
Ca6 -0.00008 -0.00079 -0.00250
Ca7 -0.01116 -0.00280 0.00851
Ca8 0.00130 -0.00040 0.00028
Ca9 0.00059 0.00010 0.00130
Ca10 0.00192 0.00117 -0.00418
Ag1 -0.00063 -0.00161 -0.00039
Ag2 0.00065 -0.00021 0.00044
Ag3 0.00020 0.00092 -0.00165
Hg1 -0.00117 0.00028 0.00034

Cl8 moved by 0.00133 0.00456 -0.01423
Na1 0.00062 0.00006 0.00158
Na2 0.00023 0.00164 0.00184
Cl1 -0.00040 0.00037 0.00062
Cl2 -0.00030 -0.00004 -0.00247
Cl3 0.00046 0.00173 0.00148
Cl4 0.00122 0.00026 -0.00022
Cl5 -0.00030 0.00054 -0.00109
Cl6 0.00011 -0.00091 -0.01295
Cl7 -0.00069 0.00017 -0.00129
Cl8 -0.01471 -0.03279 0.03852
Cl9 -0.00077 -0.00070 0.00003
Cl10 -0.00173 -0.00184 0.00185
Cl11 -0.00053 -0.00098 0.00313
Cl12 -0.00037 0.00023 -0.00008
Cl13 -0.00025 0.00285 -0.00113
Cl14 -0.00073 -0.00032 -0.00082
Cl15 -0.00348 0.00033 0.00267
Cl16 0.00359 -0.00210 -0.00711
Cl17 0.00339 0.00322 -0.00156
Cl18 0.00005 0.00011 -0.00046
Cl19 -0.00127 0.00363 -0.00847
Cl20 -0.00063 0.00086 0.00040
Cl21 -0.00045 -0.00009 -0.00043
Cl22 0.00051 0.00142 0.00036
Cl23 -0.00016 0.00087 0.00135
Cl24 0.00052 0.00284 0.00185
Cl25 0.00252 0.00133 0.00014
Cl26 0.00020 -0.00081 -0.00165
Cl27 0.00100 -0.00066 -0.00106
Cl28 0.00070 0.00092 -0.00002
K1 0.00054 -0.00035 0.00030
K2 0.00057 -0.00015 0.00159
Ca1 0.00138 0.00061 0.00082
Ca2 -0.00001 -0.00210 0.00057
Ca3 -0.00033 0.00748 -0.00948
Ca4 -0.00021 0.01081 -0.00574
Ca5 0.00010 0.00023 0.00035
Ca6 -0.00017 -0.00135 -0.00054
Ca7 0.01089 0.00379 -0.00673
Ca8 0.00108 -0.00006 -0.00301
Ca9 0.00020 0.00011 -0.00246
Ca10 -0.00055 -0.00108 0.00427
Ag1 -0.00062 0.00110 0.00060
Ag2 0.00059 -0.00008 0.00111
Ag3 -0.00037 -0.00010 0.00173
Hg1 -0.00146 -0.00099 0.00159

Cl9 moved by 0.01500 0.00000 0.00001
Na1 0.01057 -0.00057 0.00328
Na2 -0.00110 -0.00003 0.00154
Cl1 0.00071 -0.00007 0.00000
Cl2 -0.00041 -0.00021 -0.00192
Cl3 0.00061 0.00117 0.00032
Cl4 0.00156 0.00036 0.00030
Cl5 -0.00049 0.00024 -0.00119
Cl6 0.00405 -0.00809 -0.00157
Cl7 0.00627 0.00071 -0.00275
Cl8 -0.00022 -0.00126 0.00036
Cl9 -0.04383 0.00046 -0.00561
Cl10 -0.00014 0.00067 0.00059
Cl11 -0.00098 -0.00066 0.00183
Cl12 0.00006 0.00047 0.00019
Cl13 -0.00022 0.00066 -0.00041
Cl14 0.00327 0.00274 0.00258
Cl15 -0.00245 -0.00044 0.00016
Cl16 -0.00019 -0.00064 -0.00125
Cl17 -0.00034 0.00005 -0.00141
Cl18 0.00169 -0.00109 0.00249
Cl19 0.00007 0.00000 -0.00191
Cl20 0.00030 -0.00026 0.00043
Cl21 -0.00059 0.00094 0.00007
Cl22 0.00074 0.00063 0.00009
Cl23 0.00029 0.00110 0.00127
Cl24 0.00277 0.00401 0.00380
Cl25 0.00432 0.00013 -0.00065
Cl26 -0.00057 -0.00256 -0.00178
Cl27 0.00076 0.00056 -0.00112
Cl28 0.00013 0.00184 0.00018
K1 0.00051 -0.00063 0.00043
K2 0.00038 -0.00015 0.00047
Ca1 0.00468 0.00021 0.00026
Ca2 -0.00073 -0.00101 0.00032
Ca3 0.00840 -0.00090 0.00313
Ca4 -0.00036 -0.00030 -0.00054
Ca5 0.00039 0.00097 -0.00042
Ca6 -0.00107 -0.00260 -0.00086
Ca7 0.00069 0.00065 0.00105
Ca8 0.00113 -0.00045 -0.00098
Ca9 0.00006 0.00027 0.00025
Ca10 -0.00145 0.00087 0.00144
Ag1 -0.00056 0.00074 0.00053
Ag2 0.00050 -0.00084 0.00061
Ag3 0.00192 0.00247 -0.00455
Hg1 -0.00113 -0.00017 0.00096

Cl9 moved by -0.01500 0.00000 -0.00001
Na1 -0.01040 0.00151 -0.00208
Na2 -0.00029 -0.00015 0.00214
Cl1 0.00036 -0.00047 -0.00013
Cl2 -0.00025 -0.00057 -0.00289
Cl3 -0.00036 0.00074 -0.00132
Cl4 0.00064 0.00039 0.00103
Cl5 -0.00034 0.00064 -0.00166
Cl6 -0.00506 0.00687 0.00166
Cl7 -0.00740 -0.00082 0.00192
Cl8 0.00015 0.00073 -0.00116
Cl9 0.04464 -0.00297 0.00808
Cl10 0.00036 -0.00166 0.00230
Cl11 -0.00008 -0.00026 0.00161
Cl12 -0.00065 0.00039 0.00026
Cl13 0.00009 0.00056 -0.00071
Cl14 -0.00415 -0.00348 -0.00272
Cl15 0.00113 -0.00063 0.00124
Cl16 0.00070 -0.00047 -0.00190
Cl17 0.00002 -0.00007 -0.00125
Cl18 -0.00165 0.00167 -0.00226
Cl19 -0.00039 0.00003 -0.00220
Cl20 -0.00177 0.00158 0.00064
Cl21 -0.00007 -0.00024 -0.00026
Cl22 0.00018 0.00064 0.00022
Cl23 -0.00070 0.00083 0.00146
Cl24 -0.00235 -0.00329 -0.00031
Cl25 -0.00454 -0.00037 0.00184
Cl26 0.00122 0.00020 0.00093
Cl27 0.00082 0.00076 -0.00148
Cl28 0.00142 0.00056 0.00067
K1 0.00039 -0.00074 0.00065
K2 0.00009 0.00028 0.00159
Ca1 -0.00546 0.00028 -0.00205
Ca2 0.00012 0.00001 0.00247
Ca3 -0.00722 0.00267 -0.00690
Ca4 -0.00046 -0.00082 0.00002
Ca5 -0.00003 -0.00133 0.00024
Ca6 0.00084 0.00046 -0.00218
Ca7 -0.00077 0.00029 0.00081
Ca8 0.00126 -0.00001 -0.00174
Ca9 0.00073 -0.00007 -0.00143
Ca10 0.00286 -0.00077 -0.00135
Ag1 -0.00069 -0.00125 -0.00030
Ag2 0.00074 0.00055 0.00095
Ag3 -0.00215 -0.00163 0.00459
Hg1 -0.00150 -0.00056 0.00095

Cl9 moved by -0.00252 0.01479 0.00000
Na1 -0.00240 0.00262 -0.00025
Na2 -0.00032 0.00002 0.00256
Cl1 0.00062 0.00015 -0.00009
Cl2 -0.00038 -0.00025 -0.00195
Cl3 0.00007 0.00064 -0.00069
Cl4 0.00110 0.00112 0.00126
Cl5 -0.00038 0.00086 -0.00173
Cl6 -0.00813 0.00587 0.00133
Cl7 0.00169 -0.00194 -0.00039
Cl8 -0.00015 -0.00011 -0.00102
Cl9 0.00946 -0.05824 -0.00474
Cl10 0.00109 0.00252 -0.00124
Cl11 -0.00055 0.00019 0.00167
Cl12 -0.00037 0.00108 0.00006
Cl13 -0.00025 0.00083 -0.00040
Cl14 0.00214 -0.00067 0.00149
Cl15 -0.00019 -0.00223 0.00045
Cl16 -0.00016 -0.00112 -0.00120
Cl17 -0.00023 0.00030 -0.00158
Cl18 -0.00343 0.00128 -0.00309
Cl19 -0.00034 -0.00032 -0.00196
Cl20 -0.00160 0.00226 0.00072
Cl21 -0.00060 0.00497 0.00149
Cl22 0.00054 0.00087 0.00043
Cl23 -0.00015 0.00207 0.00146
Cl24 0.00315 0.00235 0.00445
Cl25 -0.00111 -0.00092 0.00085
Cl26 -0.00056 -0.00181 0.00306
Cl27 0.00106 0.00048 -0.00178
Cl28 0.00106 0.00567 -0.00007
K1 0.00039 -0.00097 0.00082
K2 0.00010 0.00066 0.00109
Ca1 0.00077 0.03420 0.00647
Ca2 -0.00042 -0.00099 0.00015
Ca3 -0.00307 0.00705 -0.00463
Ca4 -0.00024 -0.00118 -0.00007
Ca5 0.00106 -0.00324 0.00047
Ca6 -0.00116 -0.00256 -0.00125
Ca7 -0.00007 0.00122 0.00293
Ca8 0.00105 -0.00282 -0.00156
Ca9 0.00053 0.00060 -0.00088
Ca10 0.00117 0.00185 -0.00161
Ag1 -0.00040 -0.00233 -0.00040
Ag2 0.00035 -0.00078 0.00047
Ag3 0.00054 0.00166 -0.00155
Hg1 -0.00127 -0.00091 0.00047

Cl9 moved by 0.00252 -0.01479 0.00000
Na1 0.00355 -0.00190 0.00170
Na2 -0.00106 -0.00020 0.00113
Cl1 0.00045 -0.00069 -0.00004
Cl2 -0.00030 -0.00053 -0.00287
Cl3 0.00018 0.00125 -0.00034
Cl4 0.00111 -0.00036 0.00007
Cl5 -0.00045 0.00002 -0.00113
Cl6 0.00723 -0.00708 -0.00124
Cl7 -0.00301 0.00179 -0.00032
Cl8 0.00008 -0.00039 0.00021
Cl9 -0.00880 0.05853 0.00841
Cl10 -0.00090 -0.00356 0.00418
Cl11 -0.00051 -0.00111 0.00178
Cl12 -0.00022 -0.00024 0.00038
Cl13 0.00012 0.00038 -0.00072
Cl14 -0.00300 0.00002 -0.00159
Cl15 -0.00112 0.00117 0.00092
Cl16 0.00067 0.00001 -0.00194
Cl17 -0.00008 -0.00031 -0.00108
Cl18 0.00342 -0.00073 0.00333
Cl19 0.00002 0.00035 -0.00215
Cl20 0.00011 -0.00095 0.00035
Cl21 -0.00005 -0.00437 -0.00171
Cl22 0.00037 0.00038 -0.00012
Cl23 -0.00026 -0.00014 0.00127
Cl24 -0.00272 -0.00169 -0.00096
Cl25 0.00091 0.00068 0.00032
Cl26 0.00125 -0.00055 -0.00397
Cl27 0.00052 0.00085 -0.00083
Cl28 0.00051 -0.00320 0.00090
K1 0.00050 -0.00039 0.00026
K2 0.00038 -0.00054 0.00097
Ca1 -0.00186 -0.03633 -0.00913
Ca2 -0.00018 0.00001 0.00265
Ca3 0.00371 -0.00514 0.00032
Ca4 -0.00058 0.00004 -0.00046
Ca5 -0.00068 0.00291 -0.00064
Ca6 0.00091 0.00045 -0.00179
Ca7 -0.00002 -0.00031 -0.00108
Ca8 0.00134 0.00239 -0.00117
Ca9 0.00026 -0.00038 -0.00026
Ca10 0.00022 -0.00178 0.00169
Ag1 -0.00085 0.00182 0.00062
Ag2 0.00090 0.00049 0.00109
Ag3 -0.00068 -0.00086 0.00153
Hg1 -0.00137 0.00020 0.00146

Cl9 moved by -0.00133 -0.00456 0.01423
Na1 0.00322 -0.00071 0.00347
Na2 -0.00129 0.00018 0.00045
Cl1 0.00045 -0.00030 0.00016
Cl2 0.00030 -0.00010 -0.00180
Cl3 0.00049 0.00147 0.00056
Cl4 0.00080 0.00034 0.00026
Cl5 -0.00052 0.00093 -0.00013
Cl6 0.00189 -0.00288 -0.00293
Cl7 -0.00705 0.00023 -0.00119
Cl8 0.00026 -0.00173 0.00053
Cl9 -0.00314 0.00885 -0.04282
Cl10 -0.00060 -0.00396 0.00208
Cl11 -0.00041 -0.00071 0.00143
Cl12 0.00003 -0.00008 0.00035
Cl13 -0.00059 0.00088 -0.00001
Cl14 0.00002 0.00092 -0.00045
Cl15 -0.00263 -0.00065 0.01298
Cl16 0.00123 -0.00036 -0.00226
Cl17 -0.00016 -0.00077 -0.00054
Cl18 0.00605 -0.00242 0.00459
Cl19 -0.00009 0.00007 -0.00123
Cl20 -0.00050 0.00014 -0.00028
Cl21 -0.00024 -0.00057 -0.00066
Cl22 0.00052 0.00110 0.00045
Cl23 -0.00047 0.00071 0.00070
Cl24 0.00140 0.00257 0.00118
Cl25 0.00039 0.00016 0.00012
Cl26 -0.00174 0.00649 0.00488
Cl27 0.00020 0.00013 -0.00028
Cl28 0.00032 -0.00339 0.00044
K1 0.00040 -0.00102 -0.00075
K2 -0.00001 -0.00020 0.00002
Ca1 0.00061 0.00084 0.00428
Ca2 -0.00047 -0.00135 0.00030
Ca3 0.00244 -0.00169 0.00377
Ca4 -0.00041 0.00021 -0.00100
Ca5 -0.00055 0.00210 0.00006
Ca6 0.00043 -0.00012 0.00050
Ca7 0.00032 0.00279 -0.00152
Ca8 0.00117 0.00112 -0.00101
Ca9 0.00208 -0.00062 -0.00244
Ca10 0.00132 -0.00133 0.00122
Ag1 -0.00068 0.00081 0.00091
Ag2 0.00071 -0.00021 0.00101
Ag3 -0.00415 -0.00596 0.01504
Hg1 -0.00134 -0.00188 -0.00047

Cl9 moved by 0.00133 0.00456 -0.01423
Na1 -0.00200 0.00146 -0.00199
Na2 -0.00008 -0.00036 0.00324
Cl1 0.00062 -0.00024 -0.00029
Cl2 -0.00099 -0.00068 -0.00302
Cl3 -0.00024 0.00043 -0.00158
Cl4 0.00141 0.00042 0.00109
Cl5 -0.00032 -0.00006 -0.00272
Cl6 -0.00299 0.00185 0.00302
Cl7 0.00590 -0.00038 0.00049
Cl8 -0.00032 0.00122 -0.00133
Cl9 0.00292 -0.01185 0.04642
Cl10 0.00079 0.00291 0.00082
Cl11 -0.00065 -0.00020 0.00201
Cl12 -0.00063 0.00094 0.00011
Cl13 0.00047 0.00034 -0.00112
Cl14 -0.00084 -0.00159 0.00037
Cl15 0.00127 -0.00040 -0.01113
Cl16 -0.00076 -0.00078 -0.00078
Cl17 -0.00016 0.00076 -0.00213
Cl18 -0.00620 0.00305 -0.00444
Cl19 -0.00024 -0.00004 -0.00288
Cl20 -0.00096 0.00116 0.00136
Cl21 -0.00042 0.00128 0.00047
Cl22 0.00039 0.00016 -0.00014
Cl23 0.00006 0.00122 0.00203
Cl24 -0.00102 -0.00193 0.00225
Cl25 -0.00056 -0.00041 0.00103
Cl26 0.00246 -0.00905 -0.00587
Cl27 0.00138 0.00119 -0.00233
Cl28 0.00124 0.00590 0.00041
K1 0.00049 -0.00035 0.00182
K2 0.00049 0.00032 0.00204
Ca1 -0.00138 -0.00035 -0.00607
Ca2 -0.00014 0.00036 0.00251
Ca3 -0.00150 0.00354 -0.00789
Ca4 -0.00041 -0.00134 0.00049
Ca5 0.00092 -0.00246 -0.00026
Ca6 -0.00068 -0.00201 -0.00356
Ca7 -0.00042 -0.00185 0.00336
Ca8 0.00122 -0.00156 -0.00170
Ca9 -0.00126 0.00083 0.00131
Ca10 0.00006 0.00142 -0.00116
Ag1 -0.00057 -0.00134 -0.00070
Ag2 0.00053 -0.00009 0.00054
Ag3 0.00442 0.00737 -0.01647
Hg1 -0.00128 0.00119 0.00240

Cl10 moved by 0.01500 0.00000 0.00001
Na1 0.00077 0.00054 0.00059
Na2 -0.00111 -0.00023 0.00160
Cl1 0.00209 0.00114 -0.00116
Cl2 -0.00044 -0.00032 -0.00263
Cl3 0.00033 0.00122 -0.00052
Cl4 0.00139 0.00014 0.00072
Cl5 -0.00051 0.00030 -0.00153
Cl6 0.00191 0.00004 -0.00173
Cl7 -0.00044 0.00028 -0.00023
Cl8 0.00303 0.00014 0.00197
Cl9 0.00003 -0.00018 0.00092
Cl10 -0.02190 -0.00788 0.00540
Cl11 0.00092 -0.00286 0.00180
Cl12 -0.00035 0.00055 0.00042
Cl13 0.00020 0.00063 -0.00059
Cl14 -0.00039 -0.00075 0.00097
Cl15 -0.00124 0.00005 0.00106
Cl16 0.00045 -0.00042 -0.00096
Cl17 -0.00112 -0.00132 0.00019
Cl18 -0.00018 0.00029 -0.00003
Cl19 0.00006 -0.00007 -0.00204
Cl20 -0.00096 0.00090 0.00082
Cl21 -0.00080 -0.00054 -0.00105
Cl22 0.00037 0.00098 -0.00012
Cl23 0.00251 0.00416 0.00395
Cl24 0.00041 0.00061 0.00171
Cl25 0.00108 -0.00090 0.00051
Cl26 0.00074 -0.00103 -0.00133
Cl27 0.00158 -0.00025 -0.00325
Cl28 0.00099 0.00135 0.00052
K1 0.00040 -0.00078 0.00046
K2 0.00046 0.00000 0.00131
Ca1 0.00617 0.00565 -0.01512
Ca2 -0.00049 -0.00126 0.00164
Ca3 -0.00119 -0.00100 -0.00235
Ca4 -0.00174 0.00050 -0.00094
Ca5 0.00035 0.00010 -0.00009
Ca6 -0.00033 -0.00206 -0.00187
Ca7 0.00475 0.00364 0.00996
Ca8 0.00392 -0.00232 -0.00116
Ca9 0.00070 0.00070 -0.00026
Ca10 -0.00020 -0.00007 0.00065
Ag1 -0.00177 0.00032 0.00047
Ag2 0.00078 -0.00015 0.00008
Ag3 0.00000 0.00023 0.00010
Hg1 -0.00126 -0.00006 0.00113

Cl10 moved by -0.01500 0.00000 -0.00001
Na1 0.00043 0.00020 0.00088
Na2 -0.00027 0.00005 0.00208
Cl1 -0.00105 -0.00172 0.00105
Cl2 -0.00023 -0.00046 -0.00218
Cl3 -0.00008 0.00069 -0.00050
Cl4 0.00081 0.00061 0.00062
Cl5 -0.00033 0.00058 -0.00132
Cl6 -0.00293 -0.00110 0.00179
Cl7 -0.00083 -0.00042 -0.00049
Cl8 -0.00303 -0.00064 -0.00272
Cl9 0.00053 -0.00210 0.00182
Cl10 0.02238 0.00668 -0.00237
Cl11 -0.00196 0.00190 0.00164
Cl12 -0.00024 0.00030 0.00003
Cl13 -0.00033 0.00059 -0.00053
Cl14 -0.00046 0.00008 -0.00108
Cl15 -0.00009 -0.00112 0.00039
Cl16 0.00006 -0.00070 -0.00219
Cl17 0.00078 0.00132 -0.00288
Cl18 0.00018 0.00028 0.00028
Cl19 -0.00039 0.00010 -0.00207
Cl20 -0.00050 0.00041 0.00026
Cl21 0.00013 0.00122 0.00086
Cl22 0.00055 0.00029 0.00043
Cl23 -0.00296 -0.00230 -0.00126
Cl24 -0.00002 0.00004 0.00174
Cl25 -0.00129 0.00068 0.00066
Cl26 -0.00005 -0.00138 0.00044
Cl27 -0.00001 0.00159 0.00067
Cl28 0.00056 0.00108 0.00034
K1 0.00049 -0.00059 0.00061
K2 0.00001 0.00012 0.00075
Ca1 -0.00714 -0.00527 0.01315
Ca2 -0.00013 0.00027 0.00116
Ca3 0.00176 0.00288 -0.00204
Ca4 0.00094 -0.00162 0.00042
Ca5 0.00002 -0.00045 -0.00010
Ca6 0.00008 -0.00007 -0.00117
Ca7 -0.00496 -0.00269 -0.00809
Ca8 -0.00156 0.00206 -0.00158
Ca9 0.00010 -0.00050 -0.00089
Ca10 0.00158 0.00016 -0.00057
Ag1 0.00053 -0.00084 -0.00025
Ag2 0.00045 -0.00014 0.00147
Ag3 -0.00017 0.00059 -0.00002
Hg1 -0.00137 -0.00066 0.00079

Cl10 moved by -0.00252 0.01479 0.00000
Na1 0.00117 -0.00087 0.00126
Na2 -0.00057 -0.00017 0.00151
Cl1 0.00251 0.00043 -0.00154
Cl2 -0.00027 -0.00038 -0.00274
Cl3 0.00025 0.00164 -0.00024
Cl4 0.00115 -0.00011 0.00069
Cl5 -0.00049 0.00102 -0.00083
Cl6 0.00071 -0.00164 -0.00069
Cl7 -0.00035 0.00050 -0.00036
Cl8 0.00100 -0.00192 0.00021
Cl9 0.00149 0.00196 -0.00100
Cl10 -0.00330 -0.05041 0.00815
Cl11 -0.00481 0.00161 0.00170
Cl12 -0.00023 0.00084 0.00074
Cl13 -0.00005 0.00133 -0.00088
Cl14 -0.00164 -0.00071 -0.00170
Cl15 -0.00016 0.00238 0.00282
Cl16 0.00068 -0.00034 -0.00002
Cl17 -0.00196 0.00148 -0.00788
Cl18 -0.00027 0.00085 0.00025
Cl19 -0.00027 -0.00036 -0.00274
Cl20 -0.00078 0.00243 0.00209
Cl21 -0.00102 0.00015 0.00267
Cl22 0.00048 0.00363 -0.00147
Cl23 0.00300 0.00299 0.00429
Cl24 0.00045 0.00159 0.00175
Cl25 -0.00169 0.00131 0.00086
Cl26 0.00093 -0.00127 -0.00223
Cl27 -0.00062 0.00068 0.00060
Cl28 0.00085 0.00213 0.00088
K1 0.00035 -0.00117 0.00000
K2 0.00005 0.00061 0.00170
Ca1 0.00240 0.00603 -0.00707
Ca2 -0.00087 -0.00214 0.00173
Ca3 -0.00172 -0.00055 -0.00247
Ca4 0.00033 0.00100 0.00141
Ca5 0.00044 -0.00119 -0.00119
Ca6 -0.00072 -0.00296 -0.00219
Ca7 0.00112 0.00615 0.00445
Ca8 0.00124 0.02511 -0.00301
Ca9 0.00167 -0.00261 -0.00197
Ca10 0.00096 0.00048 0.00090
Ag1 -0.00047 0.00066 -0.00088
Ag2 0.00040 0.00056 0.00011
Ag3 -0.00011 -0.00013 0.00064
Hg1 -0.00128 -0.00063 0.00170

Cl10 moved by 0.00252 -0.01479 0.00000
Na1 0.00004 0.00162 0.00021
Na2 -0.00082 -0.00001 0.00218
Cl1 -0.00147 -0.00097 0.00143
Cl2 -0.00041 -0.00040 -0.00208
Cl3 0.00000 0.00025 -0.00078
Cl4 0.00105 0.00087 0.00065
Cl5 -0.00035 -0.00015 -0.00202
Cl6 -0.00180 0.00056 0.00081
Cl7 -0.00091 -0.00065 -0.00037
Cl8 -0.00110 0.00141 -0.00104
Cl9 -0.00090 -0.00420 0.00370
Cl10 0.00363 0.05188 -0.00550
Cl11 0.00384 -0.00258 0.00174
Cl12 -0.00037 0.00001 -0.00029
Cl13 -0.00009 -0.00011 -0.00024
Cl14 0.00080 0.00003 0.00161
Cl15 -0.00115 -0.00340 -0.00132
Cl16 -0.00019 -0.00078 -0.00313
Cl17 0.00166 -0.00150 0.00530
Cl18 0.00027 -0.00028 -0.00001
Cl19 -0.00005 0.00039 -0.00137
Cl20 -0.00068 -0.00114 -0.00104
Cl21 0.00037 0.00053 -0.00290
Cl22 0.00043 -0.00242 0.00182
Cl23 -0.00346 -0.00107 -0.00159
Cl24 -0.00007 -0.00095 0.00171
Cl25 0.00146 -0.00153 0.00030
Cl26 -0.00025 -0.00115 0.00136
Cl27 0.00220 0.00063 -0.00321
Cl28 0.00070 0.00030 -0.00004
K1 0.00054 -0.00019 0.00107
K2 0.00043 -0.00049 0.00036
Ca1 -0.00318 -0.00580 0.00518
Ca2 0.00027 0.00115 0.00106
Ca3 0.00227 0.00246 -0.00191
Ca4 -0.00114 -0.00216 -0.00194
Ca5 -0.00008 0.00083 0.00101
Ca6 0.00048 0.00083 -0.00085
Ca7 -0.00120 -0.00528 -0.00255
Ca8 0.00099 -0.02782 0.00051
Ca9 -0.00086 0.00284 0.00081
Ca10 0.00042 -0.00038 -0.00084
Ag1 -0.00078 -0.00119 0.00111
Ag2 0.00084 -0.00086 0.00144
Ag3 -0.00006 0.00095 -0.00056
Hg1 -0.00135 -0.00009 0.00021

Cl10 moved by -0.00133 -0.00456 0.01423
Na1 0.00001 0.00153 0.00076
Na2 -0.00056 -0.00024 0.00097
Cl1 -0.00132 -0.00210 0.00087
Cl2 -0.00050 -0.00045 -0.00122
Cl3 0.00003 0.00117 -0.00070
Cl4 0.00115 0.00081 0.00153
Cl5 -0.00047 0.00069 -0.00058
Cl6 -0.00380 -0.00090 0.00038
Cl7 -0.00068 -0.00075 -0.00021
Cl8 0.00210 0.00075 -0.00088
Cl9 -0.00086 -0.00495 0.00183
Cl10 0.00726 0.02294 -0.08245
Cl11 0.00077 -0.00063 -0.00012
Cl12 -0.00008 0.00075 0.00063
Cl13 -0.00014 0.00006 -0.00018
Cl14 0.00271 -0.00122 0.00305
Cl15 -0.00024 0.00105 -0.00022
Cl16 0.00142 0.00008 0.00240
Cl17 0.00360 -0.00741 0.00804
Cl18 0.00016 0.00010 0.00094
Cl19 -0.00010 -0.00033 -0.00037
Cl20 -0.00063 0.00017 -0.00048
Cl21 -0.00140 0.00486 0.00394
Cl22 0.00041 -0.00039 0.00062
Cl23 0.00043 0.00261 0.00064
Cl24 0.00005 -0.00004 0.00102
Cl25 0.00016 -0.00056 -0.00063
Cl26 -0.00139 -0.00246 0.00419
Cl27 -0.00208 0.00283 0.00150
Cl28 0.00063 0.00134 0.00060
K1 0.00038 -0.00106 -0.00001
K2 0.00062 0.00061 -0.00094
Ca1 -0.01237 -0.01120 0.03274
Ca2 -0.00017 0.00050 0.00106
Ca3 0.00105 0.00149 0.00083
Ca4 -0.00170 0.00016 -0.00017
Ca5 0.00015 -0.00184 -0.00087
Ca6 0.00010 -0.00107 -0.00129
Ca7 0.00467 0.00370 0.02189
Ca8 0.00077 -0.00927 0.00507
Ca9 0.00077 -0.00102 0.00032
Ca10 0.00024 0.00066 -0.00209
Ag1 -0.00019 -0.00132 0.00061
Ag2 -0.00006 -0.00112 -0.00024
Ag3 0.00022 0.00131 -0.00147
Hg1 -0.00112 0.00017 -0.00133

Cl10 moved by 0.00133 0.00456 -0.01423
Na1 0.00120 -0.00080 0.00070
Na2 -0.00083 0.00006 0.00272
Cl1 0.00237 0.00154 -0.00099
Cl2 -0.00018 -0.00034 -0.00361
Cl3 0.00021 0.00073 -0.00033
Cl4 0.00106 -0.00006 -0.00018
Cl5 -0.00037 0.00019 -0.00228
Cl6 0.00276 -0.00018 -0.00026
Cl7 -0.00058 0.00062 -0.00050
Cl8 -0.00219 -0.00126 0.00004
Cl9 0.00143 0.00271 0.00091
Cl10 -0.00866 -0.02504 0.08664
Cl11 -0.00187 -0.00026 0.00356
Cl12 -0.00052 0.00011 -0.00018
Cl13 0.00002 0.00116 -0.00096
Cl14 -0.00361 0.00056 -0.00320
Cl15 -0.00109 -0.00214 0.00164
Cl16 -0.00090 -0.00120 -0.00552
Cl17 -0.00381 0.00722 -0.01050
Cl18 -0.00017 0.00048 -0.00069
Cl19 -0.00022 0.00036 -0.00376
Cl20 -0.00083 0.00114 0.00158
Cl21 0.00076 -0.00425 -0.00419
Cl22 0.00051 0.00167 -0.00032
Cl23 -0.00081 -0.00065 0.00214
Cl24 0.00034 0.00069 0.00243
Cl25 -0.00034 0.00031 0.00180
Cl26 0.00212 0.00007 -0.00516
Cl27 0.00363 -0.00147 -0.00408
Cl28 0.00094 0.00110 0.00026
K1 0.00051 -0.00031 0.00109
K2 -0.00013 -0.00049 0.00302
Ca1 0.01264 0.01250 -0.03725
Ca2 -0.00044 -0.00149 0.00176
Ca3 -0.00049 0.00041 -0.00524
Ca4 0.00088 -0.00130 -0.00030
Ca5 0.00022 0.00150 0.00068
Ca6 -0.00035 -0.00108 -0.00177
Ca7 -0.00431 -0.00223 -0.01874
Ca8 0.00161 0.00847 -0.00783
Ca9 0.00002 0.00123 -0.00146
Ca10 0.00114 -0.00057 0.00216
Ag1 -0.00107 0.00081 -0.00041
Ag2 0.00131 0.00085 0.00178
Ag3 -0.00038 -0.00051 0.00155
Hg1 -0.00151 -0.00085 0.00326

Cl11 moved by 0.01500 0.00000 0.00001
Na1 0.00066 -0.00021 0.00054
Na2 -0.00084 -0.00032 0.00175
Cl1 0.00566 -0.00081 -0.00047
Cl2 -0.00013 -0.00043 -0.00236
Cl3 0.00048 0.00113 -0.00044
Cl4 0.00043 -0.00024 0.00241
Cl5 -0.00055 0.00051 -0.00156
Cl6 -0.00123 0.00275 -0.00042
Cl7 -0.00030 0.00025 -0.00029
Cl8 -0.00093 0.00108 -0.00006
Cl9 -0.00017 -0.00123 0.00142
Cl10 0.00154 -0.00461 0.00165
Cl11 -0.06004 -0.01060 0.00776
Cl12 0.00001 0.00030 0.00032
Cl13 -0.00053 -0.00076 0.00098
Cl14 -0.00013 -0.00034 0.00010
Cl15 -0.00105 -0.00067 0.00073
Cl16 0.00006 -0.00078 -0.00196
Cl17 0.00096 -0.00203 -0.00697
Cl18 -0.00022 0.00044 0.00029
Cl19 0.00023 0.00040 -0.00022
Cl20 0.00284 0.00389 0.00393
Cl21 -0.00072 -0.00052 0.00223
Cl22 0.00184 0.00285 -0.00154
Cl23 0.00788 -0.00002 0.00255
Cl24 0.00122 -0.00088 0.00185
Cl25 0.00047 0.00004 0.00069
Cl26 0.00008 -0.00126 -0.00070
Cl27 0.00111 0.00067 -0.00150
Cl28 0.00059 -0.00122 -0.00169
K1 0.00043 -0.00065 0.00064
K2 -0.00027 0.00005 0.00113
Ca1 0.00079 0.00104 -0.00196
Ca2 -0.00227 0.00014 0.00089
Ca3 0.00042 0.00061 -0.00256
Ca4 0.00728 0.00411 0.01030
Ca5 0.00129 -0.00023 -0.00121
Ca6 -0.00257 -0.00018 -0.00125
Ca7 0.00095 0.00192 0.00187
Ca8 0.02772 -0.00076 -0.00531
Ca9 0.00036 -0.00082 -0.00036
Ca10 0.00063 0.00009 0.00036
Ag1 0.00652 0.00734 -0.01434
Ag2 0.00029 -0.00028 0.00117
Ag3 0.00003 0.00082 0.00019
Hg1 -0.00082 -0.00059 0.00142

Cl11 moved by -0.01500 0.00000 -0.00001
Na1 0.00055 0.00096 0.00093
Na2 -0.00054 0.00015 0.00194
Cl1 -0.00462 0.00028 0.00041
Cl2 -0.00055 -0.00035 -0.00244
Cl3 -0.00023 0.00076 -0.00058
Cl4 0.00176 0.00100 -0.00107
Cl5 -0.00028 0.00037 -0.00129
Cl6 0.00015 -0.00386 0.00052
Cl7 -0.00096 -0.00040 -0.00044
Cl8 0.00086 -0.00162 -0.00076
Cl9 0.00073 -0.00104 0.00132
Cl10 -0.00134 0.00368 0.00125
Cl11 0.06157 0.00932 -0.00437
Cl12 -0.00061 0.00055 0.00013
Cl13 0.00037 0.00200 -0.00213
Cl14 -0.00072 -0.00034 -0.00021
Cl15 -0.00027 -0.00039 0.00072
Cl16 0.00045 -0.00034 -0.00117
Cl17 -0.00126 0.00204 0.00436
Cl18 0.00023 0.00013 -0.00004
Cl19 -0.00055 -0.00037 -0.00390
Cl20 -0.00436 -0.00266 -0.00292
Cl21 0.00011 0.00120 -0.00245
Cl22 -0.00094 -0.00163 0.00189
Cl23 -0.00826 0.00196 0.00013
Cl24 -0.00082 0.00150 0.00160
Cl25 -0.00067 -0.00029 0.00047
Cl26 0.00061 -0.00115 -0.00020
Cl27 0.00046 0.00066 -0.00111
Cl28 0.00096 0.00366 0.00255
K1 0.00047 -0.00072 0.00043
K2 0.00074 0.00007 0.00092
Ca1 -0.00162 -0.00071 0.00012
Ca2 0.00169 -0.00111 0.00190
Ca3 0.00014 0.00129 -0.00181
Ca4 -0.00814 -0.00517 -0.01057
Ca5 -0.00094 -0.00012 0.00102
Ca6 0.00235 -0.00194 -0.00178
Ca7 -0.00105 -0.00100 -0.00002
Ca8 -0.02787 0.00036 0.00295
Ca9 0.00044 0.00104 -0.00079
Ca10 0.00076 0.00001 -0.00029
Ag1 -0.00770 -0.00759 0.01400
Ag2 0.00095 -0.00002 0.00039
Ag3 -0.00019 0.00000 -0.00012
Hg1 -0.00182 -0.00012 0.00050

Cl11 moved by -0.00252 0.01479 0.00000
Na1 0.00061 -0.00021 0.00065
Na2 -0.00079 -0.00035 0.00146
Cl1 0.00023 -0.00091 -0.00025
Cl2 -0.00046 -0.00050 -0.00280
Cl3 0.00017 0.00154 -0.00054
Cl4 0.00103 -0.00039 0.00123
Cl5 -0.00038 0.00045 -0.00135
Cl6 -0.00035 0.00302 -0.00066
Cl7 -0.00055 0.00062 -0.00019
Cl8 0.00016 0.00165 0.00078
Cl9 0.00016 -0.00051 0.00127
Cl10 -0.00252 0.00192 0.00156
Cl11 -0.00018 -0.02181 0.00014
Cl12 -0.00033 0.00030 0.00046
Cl13 -0.00058 0.00123 -0.00323
Cl14 -0.00055 -0.00029 -0.00022
Cl15 -0.00078 0.00004 0.00079
Cl16 0.00020 -0.00032 -0.00102
Cl17 -0.00166 -0.00064 0.00134
Cl18 0.00002 0.00056 0.00036
Cl19 -0.00008 0.00012 -0.00138
Cl20 0.00202 0.00195 0.00225
Cl21 -0.00211 -0.00016 -0.00257
Cl22 0.00133 0.00103 -0.00049
Cl23 -0.00025 0.00025 0.00111
Cl24 -0.00071 0.00178 0.00158
Cl25 -0.00004 0.00037 0.00065
Cl26 0.00033 -0.00122 -0.00068
Cl27 0.00067 0.00094 -0.00114
Cl28 0.00050 0.00190 0.00187
K1 0.00049 -0.00090 0.00047
K2 0.00030 0.00011 0.00094
Ca1 0.00002 -0.00071 0.00039
Ca2 0.00027 -0.00036 0.00218
Ca3 0.00028 -0.00120 -0.00224
Ca4 0.00338 0.00526 0.01074
Ca5 -0.00014 0.00039 -0.00108
Ca6 0.00002 -0.00097 -0.00232
Ca7 0.00050 -0.00051 -0.00036
Ca8 -0.00724 0.00317 0.00007
Ca9 0.00040 -0.00092 -0.00057
Ca10 0.00052 0.00015 0.00058
Ag1 0.00680 0.00402 -0.01192
Ag2 0.00098 0.00002 0.00092
Ag3 -0.00002 0.00001 -0.00015
Hg1 -0.00169 0.00011 0.00135

Cl11 moved by 0.00252 -0.01479 0.00000
Na1 0.00059 0.00095 0.00082
Na2 -0.00060 0.00018 0.00222
Cl1 0.00084 0.00038 0.00011
Cl2 -0.00022 -0.00028 -0.00201
Cl3 0.00008 0.00036 -0.00048
Cl4 0.00118 0.00114 0.00009
Cl5 -0.00046 0.00043 -0.00150
Cl6 -0.00071 -0.00406 0.00075
Cl7 -0.00071 -0.00076 -0.00054
Cl8 -0.00021 -0.00213 -0.00156
Cl9 0.00040 -0.00177 0.00146
Cl10 0.00265 -0.00287 0.00135
Cl11 -0.00100 0.02131 0.00343
Cl12 -0.00026 0.00056 -0.00001
Cl13 0.00046 -0.00001 0.00214
Cl14 -0.00030 -0.00038 0.00011
Cl15 -0.00055 -0.00110 0.00066
Cl16 0.00031 -0.00080 -0.00211
Cl17 0.00135 0.00060 -0.00402
Cl18 -0.00002 0.00001 -0.00011
Cl19 -0.00025 -0.00009 -0.00276
Cl20 -0.00352 -0.00065 -0.00119
Cl21 0.00145 0.00082 0.00236
Cl22 -0.00043 0.00023 0.00081
Cl23 -0.00017 0.00169 0.00162
Cl24 0.00114 -0.00116 0.00188
Cl25 -0.00015 -0.00061 0.00052
Cl26 0.00036 -0.00120 -0.00022
Cl27 0.00091 0.00039 -0.00147
Cl28 0.00106 0.00054 -0.00104
K1 0.00040 -0.00047 0.00061
K2 0.00018 0.00002 0.00113
Ca1 -0.00082 0.00103 -0.00223
Ca2 -0.00089 -0.00064 0.00061
Ca3 0.00028 0.00310 -0.00214
Ca4 -0.00418 -0.00657 -0.01131
Ca5 0.00051 -0.00074 0.00091
Ca6 -0.00027 -0.00117 -0.00072
Ca7 -0.00059 0.00145 0.00221
Ca8 0.00973 -0.00373 -0.00282
Ca9 0.00040 0.00113 -0.00059
Ca10 0.00086 -0.00006 -0.00050
Ag1 -0.00798 -0.00473 0.01209
Ag2 0.00026 -0.00031 0.00063
Ag3 -0.00014 0.00081 0.00023
Hg1 -0.00094 -0.00082 0.00057

Cl11 moved by -0.00133 -0.00456 0.01423
Na1 0.00059 0.00022 0.00084
Na2 -0.00075 -0.00066 0.00127
Cl1 0.00224 -0.00065 -0.00064
Cl2 -0.00016 -0.00071 -0.00086
Cl3 0.00013 0.00069 -0.00049
Cl4 0.00152 0.00092 -0.00109
Cl5 -0.00053 0.00007 -0.00037
Cl6 -0.00060 -0.00695 0.00052
Cl7 -0.00083 0.00012 -0.00005
Cl8 -0.00020 0.00203 -0.00127
Cl9 0.00048 -0.00136 0.00110
Cl10 0.00078 -0.00068 -0.00044
Cl11 0.01271 0.00610 -0.08051
Cl12 -0.00017 0.00076 0.00086
Cl13 0.00127 -0.00322 0.00419
Cl14 -0.00004 -0.00081 0.00033
Cl15 -0.00063 -0.00051 0.00048
Cl16 0.00015 -0.00006 -0.00036
Cl17 -0.00545 0.00336 0.00543
Cl18 0.00034 0.00089 0.00070
Cl19 0.00029 0.00074 0.00197
Cl20 0.00044 0.00192 0.00020
Cl21 0.00667 -0.00189 0.00680
Cl22 -0.00072 -0.00084 0.00086
Cl23 -0.00548 0.00178 0.00050
Cl24 0.00035 0.00016 0.00055
Cl25 -0.00026 -0.00031 -0.00005
Cl26 0.00035 -0.00141 0.00066
Cl27 0.00070 0.00106 -0.00131
Cl28 -0.00024 0.00627 0.00458
K1 0.00047 -0.00008 -0.00048
K2 0.00034 -0.00008 0.00003
Ca1 -0.00163 0.00234 -0.00091
Ca2 -0.00134 0.00064 0.00143
Ca3 0.00020 0.00143 -0.00012
Ca4 0.00838 0.00788 0.02765
Ca5 -0.00083 -0.00194 -0.00205
Ca6 0.00076 -0.00246 -0.00092
Ca7 0.00044 -0.00173 0.00146
Ca8 -0.00326 -0.00071 0.00586
Ca9 0.00042 0.00083 -0.00050
Ca10 0.00121 0.00052 -0.00273
Ag1 -0.01707 -0.01399 0.02933
Ag2 -0.00050 0.00026 -0.00046
Ag3 -0.00007 -0.00045 -0.00065
Hg1 -0.00047 0.00049 -0.00134

Cl11 moved by 0.00133 0.00456 -0.01423
Na1 0.00061 0.00052 0.00062
Na2 -0.00064 0.00048 0.00241
Cl1 -0.00115 0.00010 0.00049
Cl2 -0.00051 -0.00007 -0.00397
Cl3 0.00012 0.00121 -0.00053
Cl4 0.00069 -0.00019 0.00250
Cl5 -0.00030 0.00081 -0.00249
Cl6 -0.00046 0.00597 -0.00042
Cl7 -0.00043 -0.00026 -0.00067
Cl8 0.00013 -0.00255 0.00044
Cl9 0.00007 -0.00092 0.00164
Cl10 -0.00056 -0.00036 0.00335
Cl11 -0.01584 -0.00880 0.08490
Cl12 -0.00043 0.00010 -0.00041
Cl13 -0.00135 0.00436 -0.00520
Cl14 -0.00082 0.00013 -0.00043
Cl15 -0.00069 -0.00056 0.00097
Cl16 0.00035 -0.00106 -0.00278
Cl17 0.00503 -0.00329 -0.00798
Cl18 -0.00034 -0.00032 -0.00045
Cl19 -0.00061 -0.00071 -0.00605
Cl20 -0.00189 -0.00061 0.00091
Cl21 -0.00750 0.00262 -0.00716
Cl22 0.00161 0.00210 -0.00055
Cl23 0.00513 0.00015 0.00224
Cl24 0.00004 0.00050 0.00290
Cl25 0.00007 0.00007 0.00121
Cl26 0.00034 -0.00101 -0.00155
Cl27 0.00088 0.00027 -0.00130
Cl28 0.00182 -0.00394 -0.00380
K1 0.00042 -0.00129 0.00156
K2 0.00014 0.00020 0.00203
Ca1 0.00083 -0.00203 -0.00096
Ca2 0.00072 -0.00163 0.00139
Ca3 0.00036 0.00045 -0.00426
Ca4 -0.00855 -0.00837 -0.02690
Ca5 0.00121 0.00160 0.00186
Ca6 -0.00102 0.00032 -0.00214
Ca7 -0.00053 0.00265 0.00042
Ca8 0.00568 0.00029 -0.00864
Ca9 0.00038 -0.00062 -0.00065
Ca10 0.00017 -0.00040 0.00279
Ag1 0.01729 0.01455 -0.03136
Ag2 0.00177 -0.00055 0.00200
Ag3 -0.00010 0.00128 0.00072
Hg1 -0.00216 -0.00120 0.00326

Cl12 moved by 0.01500 0.00000 0.00001
Na1 0.00095 0.00104 0.00026
Na2 0.00120 -0.00057 0.00166
Cl1 0.00045 -0.00029 -0.00024
Cl2 -0.00105 -0.00011 -0.00273
Cl3 -0.00064 0.00103 -0.00046
Cl4 0.00265 -0.00091 0.00064
Cl5 0.00403 0.00230 -0.00507
Cl6 -0.00027 -0.00040 0.00002
Cl7 -0.00105 0.00183 -0.00086
Cl8 -0.00010 -0.00020 -0.00032
Cl9 0.00063 -0.00116 0.00174
Cl10 0.00005 -0.00044 0.00170
Cl11 -0.00022 -0.00044 0.00190
Cl12 -0.07084 0.00161 -0.00711
Cl13 0.00014 0.00022 -0.00048
Cl14 -0.00072 -0.00056 -0.00003
Cl15 -0.00029 -0.00056 0.00083
Cl16 0.00283 0.00170 -0.00002
Cl17 -0.00008 0.00018 -0.00128
Cl18 0.00444 -0.00515 0.00056
Cl19 -0.00039 -0.00004 -0.00205
Cl20 -0.00100 0.00003 0.00528
Cl21 0.00107 0.00367 0.00164
Cl22 0.00021 0.00073 0.00037
Cl23 -0.00094 0.00000 -0.00064
Cl24 0.00058 0.00102 0.00005
Cl25 -0.00041 -0.00019 0.00048
Cl26 0.00071 -0.00120 -0.00051
Cl27 0.00111 0.00054 -0.00155
Cl28 0.01123 0.00118 -0.00017
K1 0.00901 -0.00314 0.00663
K2 0.00013 0.00040 0.00136
Ca1 -0.00040 -0.00062 -0.00123
Ca2 0.00032 -0.00019 0.00169
Ca3 0.00019 0.00055 -0.00222
Ca4 -0.00046 -0.00053 -0.00032
Ca5 0.03103 -0.00105 0.00931
Ca6 0.00730 0.00117 -0.01011
Ca7 -0.00062 0.00027 0.00014
Ca8 0.00182 -0.00104 -0.00190
Ca9 0.00069 0.00042 0.00055
Ca10 0.00084 0.00004 -0.00006
Ag1 -0.00145 0.00005 0.00040
Ag2 0.00105 0.00051 0.00099
Ag3 -0.00186 -0.00024 0.00016
Hg1 -0.00189 -0.00146 0.00098

Cl12 moved by -0.01500 0.00000 -0.00001
Na1 0.00026 -0.00029 0.00120
Na2 -0.00258 0.00039 0.00202
Cl1 0.00062 -0.00025 0.00011
Cl2 0.00035 -0.00070 -0.00205
Cl3 0.00088 0.00087 -0.00053
Cl4 -0.00044 0.00168 0.00071
Cl5 -0.00478 -0.00139 0.00214
Cl6 -0.00080 -0.00067 0.00009
Cl7 -0.00020 -0.00194 0.00013
Cl8 0.00003 -0.00031 -0.00049
Cl9 -0.00007 -0.00112 0.00100
Cl10 0.00016 -0.00057 0.00121
Cl11 -0.00084 -0.00048 0.00155
Cl12 0.06822 -0.00073 0.00685
Cl13 -0.00027 0.00100 -0.00065
Cl14 -0.00013 -0.00011 -0.00007
Cl15 -0.00103 -0.00051 0.00061
Cl16 -0.00234 -0.00285 -0.00315
Cl17 -0.00024 -0.00020 -0.00139
Cl18 -0.00440 0.00562 -0.00031
Cl19 0.00007 0.00008 -0.00207
Cl20 -0.00049 0.00128 -0.00417
Cl21 -0.00174 -0.00295 -0.00183
Cl22 0.00070 0.00053 -0.00005
Cl23 0.00054 0.00193 0.00333
Cl24 -0.00019 -0.00037 0.00339
Cl25 0.00021 -0.00005 0.00069
Cl26 -0.00002 -0.00122 -0.00039
Cl27 0.00046 0.00079 -0.00106
Cl28 -0.00974 0.00122 0.00110
K1 -0.00861 0.00195 -0.00597
K2 0.00035 -0.00027 0.00071
Ca1 -0.00040 0.00093 -0.00062
Ca2 -0.00094 -0.00080 0.00111
Ca3 0.00036 0.00133 -0.00217
Ca4 -0.00036 -0.00060 -0.00020
Ca5 -0.02819 0.00067 -0.00867
Ca6 -0.00756 -0.00337 0.00733
Ca7 0.00053 0.00066 0.00172
Ca8 0.00058 0.00059 -0.00083
Ca9 0.00013 -0.00021 -0.00168
Ca10 0.00054 0.00004 0.00013
Ag1 0.00019 -0.00058 -0.00019
Ag2 0.00021 -0.00082 0.00056
Ag3 0.00168 0.00108 -0.00009
Hg1 -0.00073 0.00073 0.00095

Cl12 moved by -0.00252 0.01479 0.00000
Na1 0.00093 -0.00040 0.00155
Na2 -0.00115 0.00226 0.00241
Cl1 0.00036 -0.00011 0.00022
Cl2 0.00235 0.00427 -0.00797
Cl3 0.00023 -0.00005 -0.00054
Cl4 -0.00197 0.00283 0.00039
Cl5 -0.00072 -0.00102 -0.00119
Cl6 -0.00045 0.00053 0.00031
Cl7 0.00084 0.00442 -0.00244
Cl8 -0.00005 0.00001 -0.00013
Cl9 0.00025 -0.00047 0.00099
Cl10 0.00023 -0.00007 0.00189
Cl11 -0.00071 -0.00062 0.00197
Cl12 0.01258 -0.03098 0.00807
Cl13 -0.00002 0.00076 -0.00088
Cl14 -0.00060 0.00077 0.00003
Cl15 -0.00064 -0.00072 0.00066
Cl16 0.00227 0.00052 0.00013
Cl17 -0.00010 0.00053 -0.00128
Cl18 -0.00632 0.00485 -0.00088
Cl19 -0.00009 0.00091 -0.00175
Cl20 -0.00161 -0.00080 -0.00251
Cl21 0.00344 0.00145 0.00175
Cl22 0.00060 0.00027 -0.00037
Cl23 -0.00127 0.00028 0.00774
Cl24 0.00031 0.00022 0.00072
Cl25 -0.00017 -0.00002 0.00030
Cl26 0.00029 0.00008 -0.00005
Cl27 0.00050 0.00063 -0.00087
Cl28 -0.00033 -0.00015 0.00033
K1 -0.00461 0.00158 -0.00278
K2 0.00028 -0.00132 0.00062
Ca1 -0.00061 -0.00168 -0.00143
Ca2 0.00001 0.00062 0.00316
Ca3 0.00015 0.00052 -0.00173
Ca4 -0.00023 -0.00132 -0.00072
Ca5 -0.00379 0.00399 -0.00134
Ca6 0.00068 0.00402 -0.00523
Ca7 -0.00010 -0.00012 -0.00033
Ca8 0.00021 0.00068 -0.00172
Ca9 0.00055 0.00082 -0.00043
Ca10 0.00079 -0.00314 -0.00046
Ag1 -0.00012 -0.00012 -0.00041
Ag2 -0.00044 0.00549 0.00224
Ag3 0.00026 0.00016 0.00054
Hg1 -0.00205 -0.00038 0.00142

Cl12 moved by 0.00252 -0.01479 0.00000
Na1 0.00028 0.00114 -0.00009
Na2 -0.00022 -0.00266 0.00104
Cl1 0.00070 -0.00043 -0.00035
Cl2 -0.00296 -0.00493 0.00301
Cl3 0.00001 0.00195 -0.00046
Cl4 0.00410 -0.00203 0.00094
Cl5 -0.00014 0.00188 -0.00165
Cl6 -0.00062 -0.00160 -0.00021
Cl7 -0.00214 -0.00464 0.00179
Cl8 -0.00002 -0.00052 -0.00068
Cl9 0.00030 -0.00181 0.00175
Cl10 -0.00003 -0.00093 0.00101
Cl11 -0.00035 -0.00031 0.00147
Cl12 -0.01310 0.03130 -0.00749
Cl13 -0.00010 0.00046 -0.00025
Cl14 -0.00025 -0.00147 -0.00013
Cl15 -0.00069 -0.00034 0.00079
Cl16 -0.00178 -0.00163 -0.00327
Cl17 -0.00022 -0.00055 -0.00139
Cl18 0.00646 -0.00437 0.00115
Cl19 -0.00024 -0.00088 -0.00236
Cl20 0.00013 0.00212 0.00356
Cl21 -0.00403 -0.00078 -0.00192
Cl22 0.00031 0.00099 0.00068
Cl23 0.00084 0.00163 -0.00490
Cl24 0.00009 0.00044 0.00271
Cl25 -0.00003 -0.00022 0.00086
Cl26 0.00040 -0.00249 -0.00085
Cl27 0.00108 0.00071 -0.00174
Cl28 0.00189 0.00257 0.00052
K1 0.00543 -0.00298 0.00380
K2 0.00020 0.00143 0.00145
Ca1 -0.00019 0.00199 -0.00042
Ca2 -0.00062 -0.00159 -0.00033
Ca3 0.00040 0.00136 -0.00266
Ca4 -0.00058 0.00019 0.00020
Ca5 0.00408 -0.00426 0.00111
Ca6 -0.00092 -0.00607 0.00213
Ca7 0.00002 0.00104 0.00219
Ca8 0.00217 -0.00111 -0.00099
Ca9 0.00026 -0.00062 -0.00073
Ca10 0.00059 0.00322 0.00053
Ag1 -0.00113 -0.00039 0.00063
Ag2 0.00164 -0.00512 -0.00047
Ag3 -0.00043 0.00065 -0.00047
Hg1 -0.00059 -0.00032 0.00050

Cl12 moved by -0.00133 -0.00456 0.01423
Na1 0.00013 0.00144 0.00078
Na2 -0.00075 -0.00103 0.00285
Cl1 0.00035 -0.00042 0.00068
Cl2 -0.00164 -0.00362 -0.00039
Cl3 -0.00005 -0.00011 0.00582
Cl4 0.00145 -0.00009 -0.00026
Cl5 -0.00325 -0.00052 -0.00067
Cl6 -0.00064 -0.00070 0.00012
Cl7 -0.00155 -0.00470 -0.00010
Cl8 0.00002 0.00006 -0.00006
Cl9 0.00020 -0.00151 0.00149
Cl10 0.00025 -0.00011 0.00187
Cl11 -0.00043 -0.00017 0.00233
Cl12 -0.00038 0.01651 -0.06263
Cl13 -0.00008 0.00004 -0.00003
Cl14 -0.00032 -0.00045 -0.00025
Cl15 -0.00076 -0.00042 0.00134
Cl16 0.00165 0.00074 -0.00182
Cl17 -0.00015 0.00011 -0.00090
Cl18 0.00053 -0.00026 -0.00146
Cl19 -0.00009 0.00020 -0.00235
Cl20 0.00361 -0.00002 0.00676
Cl21 -0.00022 0.00092 -0.00075
Cl22 0.00027 -0.00003 0.00131
Cl23 -0.00088 0.00401 0.00417
Cl24 -0.00063 -0.00161 0.00629
Cl25 -0.00019 -0.00023 0.00165
Cl26 0.00018 -0.00143 -0.00099
Cl27 0.00042 0.00102 -0.00107
Cl28 -0.00211 0.00135 -0.00026
K1 0.00602 -0.00220 0.00522
K2 0.00023 0.00024 0.00120
Ca1 -0.00032 0.00020 -0.00063
Ca2 -0.00053 0.00077 -0.00121
Ca3 0.00005 0.00158 -0.00440
Ca4 -0.00035 -0.00069 -0.00109
Ca5 0.00802 -0.00141 0.00779
Ca6 -0.01098 -0.00930 0.03012
Ca7 -0.00005 -0.00005 0.00007
Ca8 0.00074 -0.00148 -0.00350
Ca9 0.00131 0.00025 -0.00254
Ca10 0.00068 0.00139 0.00112
Ag1 -0.00004 -0.00082 0.00051
Ag2 0.00058 0.00113 0.00175
Ag3 0.00030 0.00073 0.00102
Hg1 -0.00060 0.00072 0.00109

Cl12 moved by 0.00133 0.00456 -0.01423
Na1 0.00107 -0.00069 0.00070
Na2 -0.00064 0.00078 0.00078
Cl1 0.00071 -0.00012 -0.00080
Cl2 0.00097 0.00289 -0.00441
Cl3 0.00030 0.00202 -0.00703
Cl4 0.00077 0.00083 0.00160
Cl5 0.00247 0.00141 -0.00218
Cl6 -0.00043 -0.00038 -0.00002
Cl7 0.00028 0.00450 -0.00062
Cl8 -0.00008 -0.00058 -0.00074
Cl9 0.00035 -0.00078 0.00123
Cl10 -0.00005 -0.00089 0.00103
Cl11 -0.00063 -0.00075 0.00110
Cl12 0.00104 -0.01509 0.06115
Cl13 -0.00006 0.00118 -0.00109
Cl14 -0.00052 -0.00022 0.00015
Cl15 -0.00057 -0.00065 0.00011
Cl16 -0.00114 -0.00185 -0.00130
Cl17 -0.00016 -0.00013 -0.00177
Cl18 -0.00057 0.00088 0.00170
Cl19 -0.00023 -0.00016 -0.00176
Cl20 -0.00496 0.00130 -0.00555
Cl21 -0.00047 -0.00028 0.00052
Cl22 0.00064 0.00129 -0.00099
Cl23 0.00047 -0.00203 -0.00143
Cl24 0.00100 0.00223 -0.00277
Cl25 0.00000 -0.00001 -0.00049
Cl26 0.00050 -0.00098 0.00009
Cl27 0.00116 0.00031 -0.00153
Cl28 0.00362 0.00108 0.00109
K1 -0.00536 0.00087 -0.00424
K2 0.00025 -0.00012 0.00086
Ca1 -0.00048 0.00014 -0.00120
Ca2 -0.00009 -0.00179 0.00399
Ca3 0.00052 0.00033 0.00003
Ca4 -0.00046 -0.00044 0.00057
Ca5 -0.00769 0.00109 -0.00806
Ca6 0.00971 0.00659 -0.03100
Ca7 -0.00004 0.00099 0.00178
Ca8 0.00165 0.00102 0.00078
Ca9 -0.00052 -0.00003 0.00138
Ca10 0.00070 -0.00128 -0.00104
Ag1 -0.00121 0.00030 -0.00029
Ag2 0.00067 -0.00144 -0.00021
Ag3 -0.00046 0.00009 -0.00094
Hg1 -0.00203 -0.00143 0.00082

Cl13 moved by 0.01500 0.00000 0.00001
Na1 0.00048 0.00041 0.00096
Na2 -0.00075 0.00020 0.00145
Cl1 0.00498 0.00431 -0.00261
Cl2 0.00766 0.00069 0.00269
Cl3 0.00143 -0.00188 -0.00039
Cl4 -0.00017 0.00040 -0.00079
Cl5 0.00043 0.00258 -0.00141
Cl6 -0.00057 -0.00090 -0.00034
Cl7 -0.00076 -0.00051 -0.00082
Cl8 -0.00029 -0.00066 -0.00035
Cl9 0.00013 -0.00135 0.00074
Cl10 0.00037 -0.00043 0.00141
Cl11 -0.00096 -0.00107 0.00289
Cl12 -0.00010 0.00050 0.00026
Cl13 -0.06276 0.00613 0.01277
Cl14 -0.00044 -0.00044 -0.00007
Cl15 -0.00114 -0.00017 0.00110
Cl16 -0.00007 -0.00082 -0.00129
Cl17 0.00198 -0.00310 -0.00019
Cl18 0.00021 0.00037 0.00010
Cl19 -0.00085 0.00051 -0.00134
Cl20 -0.00045 0.00077 0.00027
Cl21 0.00014 0.00047 -0.00052
Cl22 0.00878 0.00086 0.00049
Cl23 -0.00039 0.00147 0.00042
Cl24 0.00109 -0.00116 -0.00233
Cl25 0.00025 -0.00028 0.00035
Cl26 0.00025 -0.00256 -0.00183
Cl27 0.00121 0.00074 -0.00110
Cl28 0.00044 0.00140 0.00019
K1 0.00162 -0.00116 0.00022
K2 -0.00070 -0.00019 0.00041
Ca1 -0.00074 0.00029 -0.00010
Ca2 0.03809 -0.00569 -0.00895
Ca3 0.00087 0.00269 -0.00132
Ca4 0.00486 -0.00038 -0.00119
Ca5 -0.00026 -0.00064 0.00074
Ca6 -0.00041 -0.00162 0.00004
Ca7 -0.00012 0.00146 0.00064
Ca8 -0.00102 -0.00049 -0.00091
Ca9 -0.00138 -0.00013 -0.00153
Ca10 0.00147 0.00085 0.00014
Ag1 -0.00030 -0.00032 0.00036
Ag2 0.00070 -0.00016 0.00036
Ag3 0.00002 0.00060 0.00024
Hg1 -0.00282 -0.00158 0.00016

Cl13 moved by -0.01500 0.00000 -0.00001
Na1 0.00073 0.00034 0.00050
Na2 -0.00064 -0.00036 0.00224
Cl1 -0.00390 -0.00478 0.00245
Cl2 -0.00830 -0.00147 -0.00747
Cl3 -0.00120 0.00375 -0.00063
Cl4 0.00241 0.00035 0.00211
Cl5 -0.00128 -0.00178 -0.00144
Cl6 -0.00049 -0.00018 0.00045
Cl7 -0.00050 0.00036 0.00010
Cl8 0.00024 0.00010 -0.00045
Cl9 0.00043 -0.00093 0.00201
Cl10 -0.00016 -0.00057 0.00149
Cl11 -0.00006 0.00014 0.00059
Cl12 -0.00051 0.00035 0.00019
Cl13 0.05986 -0.00435 -0.01318
Cl14 -0.00042 -0.00023 -0.00003
Cl15 -0.00017 -0.00087 0.00035
Cl16 0.00058 -0.00029 -0.00185
Cl17 -0.00231 0.00317 -0.00251
Cl18 -0.00021 0.00020 0.00015
Cl19 0.00052 -0.00053 -0.00282
Cl20 -0.00101 0.00054 0.00080
Cl21 -0.00079 0.00020 0.00034
Cl22 -0.00792 0.00039 -0.00025
Cl23 -0.00002 0.00046 0.00231
Cl24 -0.00072 0.00180 0.00577
Cl25 -0.00045 0.00004 0.00081
Cl26 0.00044 0.00018 0.00097
Cl27 0.00037 0.00058 -0.00151
Cl28 0.00112 0.00104 0.00067
K1 -0.00074 -0.00020 0.00086
K2 0.00120 0.00030 0.00166
Ca1 -0.00007 0.00004 -0.00177
Ca2 -0.03566 0.00413 0.01095
Ca3 -0.00030 -0.00080 -0.00307
Ca4 -0.00573 -0.00079 0.00070
Ca5 0.00063 0.00030 -0.00095
Ca6 0.00016 -0.00051 -0.00309
Ca7 0.00002 -0.00055 0.00123
Ca8 0.00339 0.00003 -0.00180
Ca9 0.00216 0.00037 0.00039
Ca10 -0.00011 -0.00076 -0.00004
Ag1 -0.00094 -0.00020 -0.00015
Ag2 0.00055 -0.00014 0.00119
Ag3 -0.00018 0.00021 -0.00017
Hg1 0.00000 0.00092 0.00190

Cl13 moved by -0.00252 0.01479 0.00000
Na1 0.00058 0.00032 0.00046
Na2 -0.00073 -0.00173 0.00191
Cl1 0.00500 -0.00112 -0.00160
Cl2 -0.00247 -0.00184 -0.00388
Cl3 -0.00197 0.00331 0.00014
Cl4 0.00136 -0.00056 -0.00008
Cl5 0.00019 -0.00007 -0.00227
Cl6 -0.00053 -0.00023 0.00004
Cl7 -0.00076 0.00049 0.00012
Cl8 -0.00101 0.00476 -0.00126
Cl9 0.00035 -0.00087 0.00183
Cl10 0.00007 0.00021 0.00111
Cl11 -0.00182 0.00002 -0.00243
Cl12 -0.00071 0.00050 -0.00038
Cl13 0.01527 -0.05667 0.01120
Cl14 -0.00025 -0.00046 0.00013
Cl15 -0.00017 0.00367 0.00183
Cl16 0.00021 0.00074 -0.00143
Cl17 -0.00363 0.00248 -0.00122
Cl18 0.00016 0.00072 0.00032
Cl19 0.00084 0.00384 0.00194
Cl20 -0.00099 0.00029 0.00034
Cl21 -0.00060 0.00015 -0.00049
Cl22 -0.00131 -0.00060 0.00092
Cl23 -0.00023 0.00066 0.00089
Cl24 -0.00091 0.00043 0.00468
Cl25 -0.00011 0.00025 0.00109
Cl26 0.00023 -0.00133 -0.00032
Cl27 0.00075 0.00187 -0.00153
Cl28 0.00096 0.00109 0.00003
K1 -0.00071 0.00483 -0.00272
K2 -0.00022 0.00006 0.00038
Ca1 -0.00034 -0.00024 -0.00082
Ca2 -0.01018 0.00667 0.00269
Ca3 0.00072 -0.00158 -0.00328
Ca4 0.00156 0.03116 -0.00982
Ca5 0.00031 -0.00024 0.00074
Ca6 0.00012 -0.00058 -0.00194
Ca7 0.00072 -0.00299 0.00092
Ca8 0.00191 0.00118 -0.00010
Ca9 0.00011 -0.00092 -0.00097
Ca10 0.00107 0.00082 -0.00169
Ag1 -0.00110 -0.00047 0.00116
Ag2 0.00080 0.00008 0.00144
Ag3 -0.00011 0.00023 -0.00011
Hg1 -0.00242 0.00169 0.00199

Cl13 moved by 0.00252 -0.01479 0.00000
Na1 0.00063 0.00042 0.00101
Na2 -0.00066 0.00154 0.00177
Cl1 -0.00392 0.00054 0.00147
Cl2 0.00178 0.00106 -0.00096
Cl3 0.00227 -0.00141 -0.00117
Cl4 0.00085 0.00131 0.00137
Cl5 -0.00103 0.00097 -0.00057
Cl6 -0.00054 -0.00085 0.00005
Cl7 -0.00050 -0.00062 -0.00084
Cl8 0.00093 -0.00520 0.00044
Cl9 0.00020 -0.00141 0.00090
Cl10 0.00013 -0.00121 0.00178
Cl11 0.00075 -0.00096 0.00583
Cl12 0.00012 0.00036 0.00083
Cl13 -0.01563 0.05582 -0.01172
Cl14 -0.00060 -0.00022 -0.00023
Cl15 -0.00118 -0.00481 -0.00042
Cl16 0.00029 -0.00186 -0.00170
Cl17 0.00323 -0.00245 -0.00145
Cl18 -0.00015 -0.00015 -0.00006
Cl19 -0.00114 -0.00373 -0.00598
Cl20 -0.00047 0.00101 0.00074
Cl21 -0.00006 0.00052 0.00028
Cl22 0.00222 0.00186 -0.00059
Cl23 -0.00018 0.00127 0.00183
Cl24 0.00130 0.00025 -0.00123
Cl25 -0.00008 -0.00049 0.00008
Cl26 0.00045 -0.00110 -0.00059
Cl27 0.00083 -0.00053 -0.00108
Cl28 0.00060 0.00134 0.00082
K1 0.00164 -0.00661 0.00412
K2 0.00070 0.00008 0.00168
Ca1 -0.00047 0.00056 -0.00101
Ca2 0.00971 -0.00757 0.00007
Ca3 -0.00016 0.00345 -0.00108
Ca4 -0.00226 -0.02995 0.00846
Ca5 0.00006 -0.00011 -0.00093
Ca6 -0.00037 -0.00155 -0.00112
Ca7 -0.00078 0.00391 0.00093
Ca8 0.00049 -0.00161 -0.00262
Ca9 0.00069 0.00110 -0.00019
Ca10 0.00032 -0.00070 0.00176
Ag1 -0.00015 -0.00006 -0.00093
Ag2 0.00044 -0.00037 0.00012
Ag3 -0.00005 0.00059 0.00018
Hg1 -0.00022 -0.00242 -0.00007

Cl13 moved by -0.00133 -0.00456 0.01423
Na1 0.00068 0.00020 0.00043
Na2 -0.00070 0.00031 0.00229
Cl1 -0.00445 -0.00244 0.00107
Cl2 -0.00007 -0.00019 -0.00337
Cl3 0.00054 0.00118 -0.00148
Cl4 0.00139 0.00066 0.00606
Cl5 -0.00124 -0.00120 -0.00135
Cl6 -0.00068 -0.00035 0.00081
Cl7 -0.00053 0.00030 0.00014
Cl8 0.00065 -0.00312 0.00000
Cl9 0.00042 -0.00101 0.00194
Cl10 0.00004 -0.00104 0.00185
Cl11 0.00138 -0.00282 0.00686
Cl12 -0.00012 0.00010 0.00085
Cl13 0.01614 0.03012 -0.03181
Cl14 -0.00031 -0.00003 0.00019
Cl15 -0.00037 -0.00111 0.00010
Cl16 0.00030 -0.00121 -0.00218
Cl17 0.00123 -0.00014 -0.00273
Cl18 -0.00013 0.00012 0.00020
Cl19 -0.00004 0.00080 -0.00393
Cl20 -0.00074 0.00079 0.00121
Cl21 -0.00026 0.00019 0.00092
Cl22 -0.00057 0.00136 -0.00040
Cl23 0.00007 0.00050 0.00264
Cl24 -0.00166 0.00217 0.00497
Cl25 -0.00034 -0.00007 0.00050
Cl26 0.00047 -0.00002 0.00074
Cl27 0.00078 0.00007 -0.00158
Cl28 0.00095 0.00106 0.00113
K1 0.00103 -0.00705 0.00568
K2 0.00065 -0.00028 0.00197
Ca1 -0.00032 0.00028 -0.00224
Ca2 -0.00927 -0.00238 0.00760
Ca3 0.00002 0.00033 -0.00239
Ca4 -0.00351 -0.01602 0.00791
Ca5 0.00032 0.00030 -0.00166
Ca6 0.00009 -0.00058 -0.00358
Ca7 -0.00048 0.00156 0.00169
Ca8 0.00088 -0.00030 -0.00261
Ca9 0.00091 0.00021 0.00092
Ca10 0.00025 -0.00158 -0.00023
Ag1 -0.00005 0.00038 -0.00198
Ag2 0.00014 0.00003 -0.00035
Ag3 -0.00015 0.00033 -0.00026
Hg1 -0.00331 -0.00036 0.00344

Cl13 moved by 0.00133 0.00456 -0.01423
Na1 0.00053 0.00055 0.00103
Na2 -0.00069 -0.00049 0.00140
Cl1 0.00556 0.00192 -0.00118
Cl2 -0.00062 -0.00059 -0.00148
Cl3 -0.00030 0.00074 0.00046
Cl4 0.00082 0.00010 -0.00455
Cl5 0.00039 0.00205 -0.00150
Cl6 -0.00039 -0.00072 -0.00071
Cl7 -0.00073 -0.00044 -0.00086
Cl8 -0.00072 0.00262 -0.00082
Cl9 0.00014 -0.00126 0.00080
Cl10 0.00016 0.00004 0.00106
Cl11 -0.00248 0.00198 -0.00353
Cl12 -0.00048 0.00075 -0.00040
Cl13 -0.01623 -0.02935 0.03036
Cl14 -0.00054 -0.00064 -0.00029
Cl15 -0.00096 0.00007 0.00135
Cl16 0.00020 0.00009 -0.00096
Cl17 -0.00153 0.00011 0.00006
Cl18 0.00013 0.00045 0.00004
Cl19 -0.00028 -0.00079 -0.00020
Cl20 -0.00072 0.00051 -0.00012
Cl21 -0.00040 0.00048 -0.00113
Cl22 0.00146 -0.00010 0.00072
Cl23 -0.00048 0.00143 0.00010
Cl24 0.00209 -0.00155 -0.00155
Cl25 0.00015 -0.00017 0.00067
Cl26 0.00022 -0.00238 -0.00164
Cl27 0.00080 0.00126 -0.00103
Cl28 0.00061 0.00136 -0.00028
K1 -0.00010 0.00527 -0.00436
K2 -0.00016 0.00041 0.00009
Ca1 -0.00048 0.00004 0.00039
Ca2 0.00871 0.00135 -0.00470
Ca3 0.00054 0.00155 -0.00201
Ca4 0.00269 0.01571 -0.00850
Ca5 0.00006 -0.00064 0.00147
Ca6 -0.00034 -0.00155 0.00052
Ca7 0.00040 -0.00063 0.00018
Ca8 0.00152 -0.00013 -0.00013
Ca9 -0.00011 -0.00001 -0.00206
Ca10 0.00113 0.00166 0.00031
Ag1 -0.00120 -0.00089 0.00219
Ag2 0.00109 -0.00032 0.00191
Ag3 -0.00001 0.00049 0.00033
Hg1 0.00056 -0.00032 -0.00147

Cl14 moved by 0.01500 0.00000 0.00001
Na1 0.00337 0.00015 0.00135
Na2 -0.00049 0.00057 0.00165
Cl1 0.00018 -0.00023 0.00013
Cl2 -0.00081 -0.00084 -0.00357
Cl3 0.00016 0.00089 -0.00051
Cl4 0.00482 0.00474 0.00218
Cl5 -0.00030 0.00053 -0.00154
Cl6 0.00629 -0.00001 -0.00140
Cl7 0.00240 -0.00440 -0.00136
Cl8 0.00030 -0.00054 -0.00014
Cl9 0.00400 0.00213 0.00322
Cl10 0.00012 -0.00174 0.00440
Cl11 -0.00023 -0.00054 0.00214
Cl12 -0.00059 0.00020 0.00023
Cl13 -0.00007 0.00078 -0.00038
Cl14 -0.08713 0.00845 -0.02532
Cl15 -0.00072 -0.00045 0.00106
Cl16 0.00058 -0.00058 -0.00122
Cl17 0.00020 -0.00022 -0.00101
Cl18 -0.00090 0.00119 -0.00047
Cl19 0.00065 -0.00098 0.00215
Cl20 -0.00109 0.00037 0.00051
Cl21 0.00172 -0.00349 -0.00065
Cl22 0.00045 0.00053 0.00022
Cl23 -0.00080 0.00099 0.00098
Cl24 0.00046 0.00046 0.00158
Cl25 -0.00026 -0.00052 -0.00060
Cl26 0.01113 -0.00066 -0.00262
Cl27 0.00050 0.00073 -0.00116
Cl28 0.00121 0.00128 0.00034
K1 0.00049 -0.00097 0.00027
K2 0.00214 0.00003 0.00103
Ca1 0.02795 -0.00567 0.01212
Ca2 -0.00006 -0.00052 0.00144
Ca3 -0.00136 0.00131 -0.00240
Ca4 -0.00089 -0.00099 -0.00177
Ca5 0.00015 0.00070 0.00034
Ca6 -0.00016 0.00023 -0.00102
Ca7 -0.00056 0.00021 -0.00027
Ca8 0.00148 0.00094 -0.00172
Ca9 0.00077 0.00013 -0.00046
Ca10 0.02848 -0.00304 0.00856
Ag1 -0.00140 -0.00081 0.00076
Ag2 0.00137 0.00011 0.00122
Ag3 -0.00122 -0.00059 0.00062
Hg1 -0.00233 0.00016 0.00109

Cl14 moved by -0.01500 0.00000 -0.00001
Na1 -0.00216 0.00061 0.00012
Na2 -0.00091 -0.00076 0.00203
Cl1 0.00089 -0.00032 -0.00026
Cl2 0.00011 0.00007 -0.00119
Cl3 0.00009 0.00101 -0.00051
Cl4 -0.00261 -0.00406 -0.00086
Cl5 -0.00055 0.00034 -0.00131
Cl6 -0.00735 -0.00107 0.00154
Cl7 -0.00368 0.00433 0.00065
Cl8 -0.00037 0.00003 -0.00067
Cl9 -0.00343 -0.00436 -0.00046
Cl10 0.00006 0.00073 -0.00148
Cl11 -0.00083 -0.00038 0.00130
Cl12 0.00000 0.00066 0.00022
Cl13 -0.00005 0.00043 -0.00074
Cl14 0.08661 -0.00887 0.02503
Cl15 -0.00061 -0.00062 0.00039
Cl16 -0.00007 -0.00053 -0.00192
Cl17 -0.00052 0.00020 -0.00166
Cl18 0.00088 -0.00067 0.00074
Cl19 -0.00095 0.00103 -0.00630
Cl20 -0.00037 0.00094 0.00057
Cl21 -0.00240 0.00412 0.00043
Cl22 0.00047 0.00073 0.00009
Cl23 0.00039 0.00098 0.00173
Cl24 -0.00007 0.00020 0.00188
Cl25 0.00009 0.00028 0.00175
Cl26 -0.01039 -0.00174 0.00164
Cl27 0.00108 0.00059 -0.00145
Cl28 0.00034 0.00115 0.00051
K1 0.00040 -0.00040 0.00081
K2 -0.00164 0.00010 0.00099
Ca1 -0.02655 0.00550 -0.01290
Ca2 -0.00056 -0.00048 0.00135
Ca3 0.00190 0.00055 -0.00201
Ca4 0.00007 -0.00013 0.00126
Ca5 0.00022 -0.00103 -0.00052
Ca6 -0.00010 -0.00239 -0.00204
Ca7 0.00048 0.00072 0.00212
Ca8 0.00092 -0.00137 -0.00100
Ca9 0.00004 0.00008 -0.00068
Ca10 -0.02971 0.00337 -0.00928
Ag1 0.00014 0.00031 -0.00054
Ag2 -0.00013 -0.00042 0.00031
Ag3 0.00107 0.00140 -0.00054
Hg1 -0.00028 -0.00084 0.00085

Cl14 moved by -0.00252 0.01479 0.00000
Na1 -0.00001 0.00608 0.00268
Na2 -0.00040 -0.00070 0.00234
Cl1 0.00078 -0.00053 -0.00040
Cl2 -0.00201 0.00078 0.00387
Cl3 0.00000 0.00145 -0.00009
Cl4 0.00616 0.00081 0.00259
Cl5 -0.00031 0.00140 -0.00123
Cl6 -0.00228 -0.00179 0.00007
Cl7 -0.00429 0.00359 0.00003
Cl8 -0.00019 -0.00044 -0.00055
Cl9 0.00272 -0.00151 0.00271
Cl10 -0.00031 -0.00072 -0.00015
Cl11 -0.00058 -0.00040 0.00118
Cl12 -0.00047 0.00156 0.00043
Cl13 -0.00016 0.00045 -0.00033
Cl14 0.02264 -0.03571 0.00126
Cl15 -0.00069 -0.00053 0.00093
Cl16 0.00026 -0.00036 -0.00201
Cl17 -0.00027 -0.00039 -0.00157
Cl18 0.00178 0.00723 -0.00188
Cl19 -0.00108 -0.00026 -0.00465
Cl20 -0.00089 0.00191 0.00093
Cl21 -0.00484 0.00395 -0.00066
Cl22 0.00033 0.00109 0.00055
Cl23 0.00057 0.00453 -0.00112
Cl24 0.00030 0.00113 0.00225
Cl25 -0.00088 0.00050 0.00299
Cl26 -0.00132 -0.00272 -0.00073
Cl27 0.00104 0.00072 -0.00158
Cl28 0.00075 0.00246 0.00066
K1 0.00036 -0.00137 0.00021
K2 -0.00049 0.00153 0.00181
Ca1 -0.01228 0.00610 -0.00572
Ca2 -0.00077 -0.00117 0.00004
Ca3 0.00074 0.00128 -0.00312
Ca4 -0.00026 0.00030 0.00093
Ca5 0.00033 -0.00400 -0.00085
Ca6 -0.00014 -0.00442 -0.00219
Ca7 0.00004 0.00106 0.00182
Ca8 0.00171 -0.00094 -0.00053
Ca9 0.00013 -0.00077 -0.00173
Ca10 -0.00393 0.00380 -0.00124
Ag1 -0.00084 -0.00035 0.00063
Ag2 0.00043 0.00533 0.00062
Ag3 -0.00060 0.00009 0.00041
Hg1 -0.00075 -0.00002 0.00038

Cl14 moved by 0.00252 -0.01479 0.00000
Na1 0.00122 -0.00473 -0.00090
Na2 -0.00098 0.00053 0.00135
Cl1 0.00028 -0.00001 0.00028
Cl2 0.00137 -0.00157 -0.00881
Cl3 0.00025 0.00045 -0.00093
Cl4 -0.00403 -0.00005 -0.00129
Cl5 -0.00053 -0.00052 -0.00163
Cl6 0.00122 0.00071 0.00002
Cl7 0.00295 -0.00368 -0.00075
Cl8 0.00013 -0.00008 -0.00026
Cl9 -0.00216 -0.00078 0.00003
Cl10 0.00052 -0.00027 0.00305
Cl11 -0.00048 -0.00052 0.00227
Cl12 -0.00013 -0.00068 0.00002
Cl13 0.00004 0.00078 -0.00080
Cl14 -0.02365 0.03504 -0.00149
Cl15 -0.00064 -0.00054 0.00051
Cl16 0.00024 -0.00075 -0.00113
Cl17 -0.00005 0.00038 -0.00110
Cl18 -0.00174 -0.00651 0.00207
Cl19 0.00075 0.00029 0.00055
Cl20 -0.00057 -0.00060 0.00015
Cl21 0.00430 -0.00335 0.00048
Cl22 0.00059 0.00017 -0.00023
Cl23 -0.00101 -0.00267 0.00392
Cl24 0.00009 -0.00048 0.00121
Cl25 0.00069 -0.00075 -0.00182
Cl26 0.00200 0.00031 -0.00015
Cl27 0.00054 0.00061 -0.00103
Cl28 0.00081 -0.00004 0.00020
K1 0.00053 0.00000 0.00086
K2 0.00098 -0.00140 0.00023
Ca1 0.01162 -0.00568 0.00395
Ca2 0.00016 0.00018 0.00277
Ca3 -0.00018 0.00062 -0.00125
Ca4 -0.00056 -0.00144 -0.00145
Ca5 0.00004 0.00365 0.00067
Ca6 -0.00010 0.00229 -0.00085
Ca7 -0.00012 -0.00013 0.00005
Ca8 0.00067 0.00049 -0.00221
Ca9 0.00068 0.00099 0.00058
Ca10 0.00533 -0.00378 0.00132
Ag1 -0.00041 -0.00018 -0.00042
Ag2 0.00078 -0.00634 0.00077
Ag3 0.00043 0.00075 -0.00034
Hg1 -0.00188 -0.00070 0.00154

Cl14 moved by -0.00133 -0.00456 0.01423
Na1 0.00096 0.00068 0.00273
Na2 -0.00083 0.00060 0.00146
Cl1 0.00026 -0.00023 0.00057
Cl2 -0.00111 0.00154 -0.00003
Cl3 0.00002 0.00116 -0.00004
Cl4 0.00116 0.00129 -0.00028
Cl5 -0.00045 0.00049 -0.00123
Cl6 0.00003 -0.00037 -0.00020
Cl7 -0.00006 -0.00089 -0.00125
Cl8 0.00015 -0.00069 0.00021
Cl9 0.00151 0.00042 0.00113
Cl10 0.00121 -0.00169 0.00432
Cl11 -0.00041 -0.00060 0.00218
Cl12 -0.00018 0.00019 -0.00001
Cl13 -0.00005 0.00081 -0.00036
Cl14 -0.01936 0.00654 -0.02147
Cl15 -0.00067 -0.00045 0.00104
Cl16 0.00031 -0.00079 -0.00118
Cl17 -0.00010 -0.00020 -0.00054
Cl18 -0.00104 -0.00408 0.00045
Cl19 0.00189 -0.00075 0.00148
Cl20 -0.00063 0.00044 0.00023
Cl21 0.00065 -0.00123 -0.00085
Cl22 0.00038 0.00074 0.00049
Cl23 -0.00068 -0.00060 0.00206
Cl24 0.00023 0.00052 0.00188
Cl25 -0.00108 0.00121 0.00290
Cl26 -0.00122 -0.00096 -0.00087
Cl27 0.00055 0.00020 -0.00066
Cl28 0.00062 0.00101 0.00015
K1 0.00045 -0.00074 0.00048
K2 0.00067 -0.00021 0.00151
Ca1 0.01035 -0.00263 0.00606
Ca2 -0.00039 -0.00088 0.00039
Ca3 0.00069 0.00054 -0.00282
Ca4 -0.00074 -0.00076 -0.00213
Ca5 0.00016 0.00125 0.00074
Ca6 -0.00009 -0.00028 -0.00084
Ca7 -0.00023 0.00044 -0.00084
Ca8 0.00107 0.00099 -0.00220
Ca9 0.00017 -0.00016 -0.00187
Ca10 0.00572 -0.00125 0.00410
Ag1 -0.00039 0.00019 0.00051
Ag2 0.00093 -0.00070 0.00099
Ag3 0.00039 0.00063 0.00079
Hg1 -0.00081 -0.00075 0.00082

Cl14 moved by 0.00133 0.00456 -0.01423
Na1 0.00025 0.00005 -0.00130
Na2 -0.00056 -0.00079 0.00222
Cl1 0.00080 -0.00031 -0.00070
Cl2 0.00044 -0.00236 -0.00481
Cl3 0.00023 0.00074 -0.00098
Cl4 0.00107 -0.00052 0.00163
Cl5 -0.00039 0.00039 -0.00162
Cl6 -0.00111 -0.00071 0.00030
Cl7 -0.00119 0.00074 0.00053
Cl8 -0.00022 0.00018 -0.00103
Cl9 -0.00096 -0.00270 0.00160
Cl10 -0.00097 0.00067 -0.00136
Cl11 -0.00065 -0.00032 0.00126
Cl12 -0.00042 0.00066 0.00046
Cl13 -0.00008 0.00041 -0.00076
Cl14 0.01813 -0.00735 0.02164
Cl15 -0.00065 -0.00061 0.00040
Cl16 0.00019 -0.00032 -0.00195
Cl17 -0.00021 0.00018 -0.00212
Cl18 0.00105 0.00473 -0.00020
Cl19 -0.00226 0.00080 -0.00566
Cl20 -0.00083 0.00087 0.00085
Cl21 -0.00132 0.00190 0.00064
Cl22 0.00053 0.00053 -0.00017
Cl23 0.00027 0.00252 0.00067
Cl24 0.00016 0.00013 0.00157
Cl25 0.00087 -0.00142 -0.00171
Cl26 0.00195 -0.00146 -0.00002
Cl27 0.00103 0.00113 -0.00195
Cl28 0.00094 0.00141 0.00070
K1 0.00044 -0.00063 0.00060
K2 -0.00012 0.00039 0.00033
Ca1 -0.01100 0.00296 -0.00800
Ca2 -0.00022 -0.00011 0.00242
Ca3 -0.00013 0.00135 -0.00156
Ca4 -0.00007 -0.00036 0.00162
Ca5 0.00021 -0.00161 -0.00093
Ca6 -0.00016 -0.00184 -0.00220
Ca7 0.00015 0.00048 0.00269
Ca8 0.00132 -0.00142 -0.00052
Ca9 0.00063 0.00037 0.00072
Ca10 -0.00421 0.00131 -0.00395
Ag1 -0.00086 -0.00072 -0.00028
Ag2 0.00032 0.00046 0.00055
Ag3 -0.00055 0.00019 -0.00073
Hg1 -0.00183 0.00004 0.00110

Cl15 moved by 0.01500 0.00000 0.00001
Na1 0.00083 0.00037 0.00022
Na2 -0.00183 0.00019 0.00156
Cl1 0.00102 -0.00022 0.00001
Cl2 0.00002 -0.00030 -0.00233
Cl3 0.01369 0.00247 0.00177
Cl4 0.00104 0.00030 0.00043
Cl5 0.00086 -0.00111 -0.00562
Cl6 -0.00033 -0.00136 -0.00097
Cl7 -0.00030 -0.00014 -0.00044
Cl8 0.00335 -0.00680 0.00081
Cl9 -0.00152 -0.00097 -0.00075
Cl10 -0.00047 -0.00008 0.00199
Cl11 -0.00092 -0.00064 0.00166
Cl12 0.00007 0.00052 0.00019
Cl13 -0.00056 0.00103 -0.00016
Cl14 -0.00047 -0.00037 -0.00008
Cl15 -0.06388 0.00049 0.01292
Cl16 -0.00068 -0.00126 -0.00042
Cl17 -0.00053 -0.00003 -0.00125
Cl18 -0.00027 0.00050 -0.00037
Cl19 0.00011 0.00005 -0.00188
Cl20 -0.00050 0.00065 0.00056
Cl21 -0.00037 0.00006 -0.00033
Cl22 0.00192 -0.00178 0.00043
Cl23 -0.00002 0.00110 0.00134
Cl24 0.00189 0.00272 0.00054
Cl25 0.00558 0.00054 0.00307
Cl26 0.00027 -0.00151 -0.00082
Cl27 0.00435 0.00532 -0.00400
Cl28 0.00043 0.00141 0.00020
K1 0.00217 -0.00069 0.00111
K2 0.00031 -0.00040 0.00140
Ca1 0.00027 0.00094 -0.00066
Ca2 -0.00187 -0.00202 0.00079
Ca3 0.00378 -0.00066 -0.00505
Ca4 -0.00047 0.00106 -0.00074
Ca5 -0.00003 -0.00051 0.00110
Ca6 -0.00063 -0.00146 -0.00069
Ca7 0.00710 0.00269 -0.00117
Ca8 0.00122 0.00026 -0.00183
Ca9 0.02592 -0.00143 -0.00578
Ca10 0.00048 0.00011 0.00042
Ag1 -0.00060 -0.00003 0.00028
Ag2 0.00051 -0.00016 0.00087
Ag3 0.00010 0.00026 0.00030
Hg1 -0.00102 0.00093 0.00136

Cl15 moved by -0.01500 0.00000 -0.00001
Na1 0.00036 0.00037 0.00125
Na2 0.00045 -0.00035 0.00212
Cl1 0.00004 -0.00031 -0.00014
Cl2 -0.00069 -0.00048 -0.00248
Cl3 -0.01322 -0.00051 -0.00267
Cl4 0.00116 0.00045 0.00091
Cl5 -0.00168 0.00200 0.00281
Cl6 -0.00074 0.00027 0.00105
Cl7 -0.00098 0.00000 -0.00030
Cl8 -0.00339 0.00618 -0.00161
Cl9 0.00206 -0.00131 0.00356
Cl10 0.00068 -0.00089 0.00094
Cl11 -0.00014 -0.00027 0.00178
Cl12 -0.00067 0.00034 0.00026
Cl13 0.00042 0.00017 -0.00097
Cl14 -0.00037 -0.00031 -0.00002
Cl15 0.06404 -0.00191 -0.01154
Cl16 0.00116 0.00017 -0.00277
Cl17 0.00021 0.00006 -0.00141
Cl18 0.00028 0.00007 0.00062
Cl19 -0.00043 -0.00002 -0.00223
Cl20 -0.00096 0.00066 0.00052
Cl21 -0.00029 0.00062 0.00013
Cl22 -0.00100 0.00308 -0.00012
Cl23 -0.00039 0.00083 0.00138
Cl24 -0.00149 -0.00203 0.00289
Cl25 -0.00578 -0.00079 -0.00194
Cl26 0.00042 -0.00089 -0.00008
Cl27 -0.00279 -0.00407 0.00142
Cl28 0.00113 0.00101 0.00065
K1 -0.00126 -0.00065 0.00001
K2 0.00017 0.00052 0.00066
Ca1 -0.00106 -0.00063 -0.00120
Ca2 0.00129 0.00099 0.00201
Ca3 -0.00246 0.00244 0.00012
Ca4 -0.00033 -0.00218 0.00022
Ca5 0.00040 0.00017 -0.00129
Ca6 0.00039 -0.00068 -0.00235
Ca7 -0.00716 -0.00167 0.00299
Ca8 0.00117 -0.00073 -0.00089
Ca9 -0.02764 0.00201 0.00509
Ca10 0.00091 -0.00001 -0.00033
Ag1 -0.00065 -0.00048 -0.00006
Ag2 0.00073 -0.00013 0.00068
Ag3 -0.00027 0.00056 -0.00023
Hg1 -0.00162 -0.00166 0.00056

Cl15 moved by -0.00252 0.01479 0.00000
Na1 0.00072 0.00061 0.00132
Na2 -0.00037 0.00060 0.00250
Cl1 0.00048 0.00075 -0.00012
Cl2 -0.00028 -0.00008 -0.00203
Cl3 -0.00087 -0.00039 -0.00022
Cl4 0.00110 0.00068 0.00108
Cl5 -0.00161 0.00079 0.00157
Cl6 -0.00077 -0.00050 0.00057
Cl7 -0.00081 -0.00031 -0.00074
Cl8 -0.00508 0.00476 -0.00068
Cl9 0.00067 -0.00285 0.00110
Cl10 0.00076 0.00240 0.00402
Cl11 -0.00060 0.00012 0.00191
Cl12 -0.00039 0.00022 0.00028
Cl13 0.00037 0.00488 0.00018
Cl14 -0.00033 -0.00031 0.00005
Cl15 0.01134 -0.05791 0.00805
Cl16 -0.00047 -0.00039 -0.00560
Cl17 -0.00060 0.00445 -0.00158
Cl18 0.00014 -0.00009 -0.00017
Cl19 -0.00019 0.00064 -0.00243
Cl20 -0.00074 0.00085 0.00040
Cl21 -0.00037 0.00079 0.00034
Cl22 -0.00093 0.00299 0.00010
Cl23 -0.00003 0.00137 0.00156
Cl24 0.00140 0.00095 0.00040
Cl25 -0.00160 -0.00111 -0.00046
Cl26 0.00035 -0.00085 -0.00031
Cl27 0.00415 -0.00034 -0.00241
Cl28 0.00086 0.00094 0.00038
K1 -0.00016 0.00060 -0.00009
K2 0.00004 -0.00049 0.00141
Ca1 -0.00019 0.00074 -0.00249
Ca2 -0.00087 -0.00162 0.00100
Ca3 -0.00250 0.00647 -0.00025
Ca4 0.00037 -0.00420 0.00022
Ca5 0.00024 0.00024 -0.00079
Ca6 -0.00007 -0.00123 -0.00077
Ca7 0.00116 0.03645 -0.00776
Ca8 0.00093 -0.00304 -0.00144
Ca9 -0.00461 0.00506 0.00035
Ca10 0.00075 -0.00024 0.00004
Ag1 -0.00060 -0.00048 -0.00014
Ag2 0.00060 -0.00026 0.00047
Ag3 -0.00040 0.00034 0.00089
Hg1 -0.00100 -0.00201 0.00027

Cl15 moved by 0.00252 -0.01479 0.00000
Na1 0.00048 0.00014 0.00014
Na2 -0.00102 -0.00078 0.00119
Cl1 0.00059 -0.00129 -0.00001
Cl2 -0.00040 -0.00070 -0.00279
Cl3 0.00107 0.00228 -0.00082
Cl4 0.00110 0.00007 0.00026
Cl5 0.00077 0.00007 -0.00443
Cl6 -0.00030 -0.00057 -0.00046
Cl7 -0.00046 0.00016 0.00002
Cl8 0.00512 -0.00536 -0.00013
Cl9 -0.00012 0.00057 0.00171
Cl10 -0.00057 -0.00344 -0.00115
Cl11 -0.00046 -0.00104 0.00152
Cl12 -0.00021 0.00063 0.00017
Cl13 -0.00048 -0.00358 -0.00128
Cl14 -0.00052 -0.00036 -0.00015
Cl15 -0.01250 0.05952 -0.00749
Cl16 0.00098 -0.00071 0.00249
Cl17 0.00030 -0.00453 -0.00109
Cl18 -0.00014 0.00066 0.00042
Cl19 -0.00013 -0.00061 -0.00168
Cl20 -0.00072 0.00045 0.00068
Cl21 -0.00029 -0.00012 -0.00055
Cl22 0.00181 -0.00172 0.00022
Cl23 -0.00038 0.00056 0.00116
Cl24 -0.00100 -0.00030 0.00304
Cl25 0.00141 0.00086 0.00164
Cl26 0.00034 -0.00156 -0.00058
Cl27 -0.00257 0.00171 -0.00021
Cl28 0.00070 0.00149 0.00047
K1 0.00106 -0.00196 0.00119
K2 0.00045 0.00061 0.00065
Ca1 -0.00062 -0.00044 0.00064
Ca2 0.00026 0.00065 0.00181
Ca3 0.00313 -0.00456 -0.00417
Ca4 -0.00120 0.00308 -0.00074
Ca5 0.00012 -0.00059 0.00061
Ca6 -0.00017 -0.00089 -0.00228
Ca7 -0.00149 -0.03814 0.01044
Ca8 0.00147 0.00260 -0.00127
Ca9 0.00536 -0.00489 -0.00148
Ca10 0.00063 0.00033 0.00002
Ag1 -0.00065 -0.00004 0.00036
Ag2 0.00064 -0.00004 0.00108
Ag3 0.00024 0.00048 -0.00083
Hg1 -0.00163 0.00130 0.00163

Cl15 moved by -0.00133 -0.00456 0.01423
Na1 -0.00012 0.00057 -0.00013
Na2 -0.00085 -0.00016 0.00157
Cl1 0.00055 -0.00065 -0.00031
Cl2 -0.00051 -0.00036 -0.00253
Cl3 0.00007 0.00147 -0.00173
Cl4 0.00112 0.00071 0.00112
Cl5 -0.00238 0.00199 0.00143
Cl6 -0.00078 0.00040 0.00079
Cl7 -0.00082 -0.00012 0.00033
Cl8 0.00086 0.00037 -0.00205
Cl9 -0.00010 -0.00095 0.01347
Cl10 0.00030 0.00059 0.00034
Cl11 -0.00045 -0.00055 0.00144
Cl12 -0.00022 0.00044 0.00082
Cl13 0.00023 0.00038 -0.00107
Cl14 -0.00013 -0.00008 0.00035
Cl15 0.01609 0.02726 -0.03531
Cl16 0.00148 -0.00314 0.00315
Cl17 0.00020 -0.00242 -0.00146
Cl18 0.00028 -0.00002 0.00099
Cl19 -0.00017 -0.00034 -0.00181
Cl20 -0.00082 0.00036 0.00086
Cl21 -0.00034 0.00073 0.00025
Cl22 0.00063 0.00060 -0.00039
Cl23 -0.00021 0.00079 0.00152
Cl24 -0.00151 -0.00184 0.00266
Cl25 -0.00089 -0.00014 -0.00031
Cl26 0.00017 -0.00094 0.00053
Cl27 -0.00290 -0.00131 -0.00037
Cl28 0.00095 0.00099 0.00102
K1 0.00036 -0.00113 0.00307
K2 0.00036 0.00055 0.00053
Ca1 -0.00071 -0.00192 -0.00188
Ca2 0.00010 0.00002 0.00279
Ca3 -0.00161 0.00033 0.00281
Ca4 -0.00077 -0.00013 0.00026
Ca5 0.00033 0.00018 -0.00161
Ca6 0.00007 -0.00044 -0.00301
Ca7 -0.00355 -0.02033 0.01055
Ca8 0.00131 0.00008 -0.00067
Ca9 -0.00548 -0.00106 0.00433
Ca10 0.00073 -0.00004 -0.00098
Ag1 -0.00064 -0.00050 -0.00012
Ag2 0.00063 -0.00035 0.00050
Ag3 0.00054 0.00130 -0.00256
Hg1 -0.00142 -0.00120 0.00078

Cl15 moved by 0.00133 0.00456 -0.01423
Na1 0.00133 0.00017 0.00159
Na2 -0.00055 -0.00002 0.00213
Cl1 0.00051 0.00011 0.00018
Cl2 -0.00017 -0.00043 -0.00230
Cl3 0.00016 0.00043 0.00070
Cl4 0.00108 0.00005 0.00022
Cl5 0.00150 -0.00109 -0.00425
Cl6 -0.00029 -0.00148 -0.00069
Cl7 -0.00044 -0.00003 -0.00105
Cl8 -0.00095 -0.00085 0.00123
Cl9 0.00068 -0.00134 -0.01113
Cl10 -0.00009 -0.00158 0.00257
Cl11 -0.00061 -0.00037 0.00200
Cl12 -0.00037 0.00042 -0.00038
Cl13 -0.00036 0.00083 -0.00006
Cl14 -0.00072 -0.00059 -0.00045
Cl15 -0.01781 -0.02752 0.03710
Cl16 -0.00095 0.00195 -0.00619
Cl17 -0.00052 0.00240 -0.00120
Cl18 -0.00029 0.00060 -0.00074
Cl19 -0.00016 0.00037 -0.00231
Cl20 -0.00064 0.00095 0.00023
Cl21 -0.00032 -0.00006 -0.00045
Cl22 0.00029 0.00065 0.00070
Cl23 -0.00020 0.00114 0.00121
Cl24 0.00194 0.00253 0.00078
Cl25 0.00073 -0.00010 0.00149
Cl26 0.00052 -0.00149 -0.00144
Cl27 0.00444 0.00263 -0.00226
Cl28 0.00060 0.00144 -0.00017
K1 0.00059 -0.00017 -0.00180
K2 0.00012 -0.00043 0.00154
Ca1 -0.00009 0.00226 0.00003
Ca2 -0.00072 -0.00101 0.00001
Ca3 0.00248 0.00150 -0.00737
Ca4 -0.00005 -0.00100 -0.00078
Ca5 0.00004 -0.00053 0.00142
Ca6 -0.00033 -0.00170 -0.00004
Ca7 0.00343 0.02046 -0.00868
Ca8 0.00108 -0.00053 -0.00206
Ca9 0.00634 0.00129 -0.00556
Ca10 0.00065 0.00014 0.00105
Ag1 -0.00061 -0.00002 0.00034
Ag2 0.00061 0.00005 0.00106
Ag3 -0.00071 -0.00049 0.00264
Hg1 -0.00121 0.00050 0.00115

Cl16 moved by 0.01500 0.00000 0.00001
Na1 0.00036 0.00024 0.00108
Na2 0.00815 0.00056 0.00082
Cl1 0.00088 -0.00016 -0.00017
Cl2 0.00020 -0.00017 -0.00240
Cl3 0.00113 0.00203 -0.00156
Cl4 0.00078 0.00033 0.00072
Cl5 0.00022 -0.00066 -0.00148
Cl6 -0.00072 -0.00065 -0.00023
Cl7 -0.00052 -0.00046 0.00105
Cl8 0.00024 -0.00119 -0.00426
Cl9 -0.00017 -0.00163 0.00222
Cl10 0.00030 -0.00002 0.00286
Cl11 -0.00073 -0.00055 0.00157
Cl12 0.00231 0.00295 0.00276
Cl13 -0.00039 0.00051 -0.00057
Cl14 -0.00010 -0.00027 0.00007
Cl15 -0.00158 -0.00144 0.00164
Cl16 -0.03472 -0.00510 -0.00343
Cl17 -0.00085 0.00113 -0.00071
Cl18 0.00534 -0.00045 -0.00084
Cl19 0.00292 -0.00457 -0.00226
Cl20 -0.00047 0.00056 0.00060
Cl21 -0.00009 0.00050 -0.00004
Cl22 0.00071 0.00074 0.00019
Cl23 -0.00025 0.00111 0.00161
Cl24 0.00011 0.00046 0.00171
Cl25 0.00032 -0.00023 0.00078
Cl26 -0.00036 0.00138 -0.00094
Cl27 0.00470 0.00006 0.00035
Cl28 0.00020 -0.00072 -0.00107
K1 0.00155 -0.00099 0.00069
K2 -0.00145 -0.00147 0.00110
Ca1 -0.00030 0.00028 -0.00084
Ca2 -0.00043 -0.00119 0.00148
Ca3 0.00079 0.00056 -0.00172
Ca4 0.00021 0.00055 0.00075
Ca5 -0.00147 0.00094 0.00038
Ca6 0.00052 -0.00134 -0.00259
Ca7 0.00846 0.00377 0.01379
Ca8 0.00099 -0.00067 -0.00166
Ca9 -0.00086 0.00134 -0.00131
Ca10 0.00132 0.00095 -0.00094
Ag1 -0.00057 0.00000 0.00019
Ag2 0.00059 -0.00072 0.00057
Ag3 0.00397 0.00412 -0.01072
Hg1 -0.00123 -0.00042 0.00079

Cl16 moved by -0.01500 0.00000 -0.00001
Na1 0.00085 0.00050 0.00038
Na2 -0.00857 -0.00070 0.00275
Cl1 0.00019 -0.00039 0.00004
Cl2 -0.00087 -0.00061 -0.00242
Cl3 -0.00087 -0.00010 0.00052
Cl4 0.00142 0.00042 0.00062
Cl5 -0.00106 0.00156 -0.00138
Cl6 -0.00035 -0.00042 0.00033
Cl7 -0.00077 0.00031 -0.00176
Cl8 -0.00031 0.00066 0.00340
Cl9 0.00072 -0.00064 0.00052
Cl10 -0.00009 -0.00097 0.00006
Cl11 -0.00033 -0.00037 0.00187
Cl12 -0.00287 -0.00204 -0.00227
Cl13 0.00026 0.00070 -0.00056
Cl14 -0.00075 -0.00040 -0.00017
Cl15 0.00026 0.00036 -0.00018
Cl16 0.03407 0.00418 0.00036
Cl17 0.00054 -0.00114 -0.00195
Cl18 -0.00541 0.00102 0.00112
Cl19 -0.00319 0.00450 -0.00186
Cl20 -0.00099 0.00075 0.00049
Cl21 -0.00057 0.00017 -0.00017
Cl22 0.00020 0.00053 0.00012
Cl23 -0.00017 0.00082 0.00112
Cl24 0.00028 0.00019 0.00174
Cl25 -0.00051 -0.00001 0.00039
Cl26 0.00105 -0.00377 0.00004
Cl27 -0.00317 0.00127 -0.00302
Cl28 0.00137 0.00313 0.00191
K1 -0.00065 -0.00046 0.00040
K2 0.00192 0.00160 0.00096
Ca1 -0.00051 0.00004 -0.00100
Ca2 -0.00017 0.00020 0.00133
Ca3 -0.00022 0.00133 -0.00266
Ca4 -0.00102 -0.00168 -0.00126
Ca5 0.00181 -0.00129 -0.00057
Ca6 -0.00075 -0.00079 -0.00047
Ca7 -0.00843 -0.00290 -0.01210
Ca8 0.00139 0.00023 -0.00106
Ca9 0.00164 -0.00114 0.00017
Ca10 0.00007 -0.00085 0.00101
Ag1 -0.00068 -0.00051 0.00003
Ag2 0.00065 0.00042 0.00098
Ag3 -0.00405 -0.00337 0.01104
Hg1 -0.00141 -0.00030 0.00113

Cl16 moved by -0.00252 0.01479 0.00000
Na1 0.00079 0.00052 0.00094
Na2 -0.00287 0.00170 0.00212
Cl1 0.00051 0.00012 0.00016
Cl2 -0.00015 0.00024 -0.00236
Cl3 0.00089 0.00135 -0.00137
Cl4 0.00090 0.00146 0.00091
Cl5 -0.00141 0.00197 -0.00149
Cl6 -0.00060 -0.00045 -0.00011
Cl7 -0.00179 -0.00064 -0.00198
Cl8 -0.00078 -0.00132 0.00141
Cl9 0.00027 -0.00164 0.00126
Cl10 0.00020 -0.00034 0.00198
Cl11 -0.00071 -0.00024 0.00231
Cl12 0.00151 0.00146 0.00183
Cl13 -0.00027 0.00188 -0.00087
Cl14 -0.00050 -0.00016 -0.00025
Cl15 -0.00121 -0.00034 -0.00214
Cl16 0.00136 -0.03400 -0.00356
Cl17 0.00026 0.00224 0.00083
Cl18 0.00040 -0.00080 -0.00015
Cl19 -0.00410 0.00405 -0.00187
Cl20 -0.00073 0.00061 0.00083
Cl21 -0.00029 0.00103 0.00008
Cl22 0.00052 0.00134 0.00005
Cl23 -0.00005 0.00116 0.00168
Cl24 0.00026 0.00035 0.00164
Cl25 -0.00020 -0.00031 0.00016
Cl26 0.00087 0.00364 -0.00190
Cl27 0.00079 -0.00055 -0.00138
Cl28 0.00027 0.00257 0.00305
K1 0.00136 0.01454 -0.00023
K2 -0.00059 -0.00042 0.00110
Ca1 -0.00064 0.00001 -0.00019
Ca2 -0.00054 -0.00173 0.00156
Ca3 -0.00025 0.00188 -0.00133
Ca4 0.00025 -0.00185 -0.00177
Ca5 0.00050 0.00013 -0.00091
Ca6 -0.00058 -0.00029 -0.00243
Ca7 0.00204 0.00518 0.00670
Ca8 0.00091 -0.00090 -0.00238
Ca9 0.00103 0.00037 0.00025
Ca10 0.00128 -0.00113 0.00145
Ag1 -0.00055 -0.00073 -0.00023
Ag2 0.00053 -0.00079 0.00059
Ag3 0.00235 0.00130 -0.00463
Hg1 -0.00123 -0.00247 0.00067

Cl16 moved by 0.00252 -0.01479 0.00000
Na1 0.00042 0.00022 0.00053
Na2 0.00144 -0.00185 0.00157
Cl1 0.00056 -0.00066 -0.00029
Cl2 -0.00053 -0.00102 -0.00246
Cl3 -0.00063 0.00055 0.00034
Cl4 0.00131 -0.00070 0.00044
Cl5 0.00055 -0.00107 -0.00137
Cl6 -0.00047 -0.00062 0.00022
Cl7 0.00052 0.00051 0.00125
Cl8 0.00071 0.00082 -0.00220
Cl9 0.00029 -0.00064 0.00149
Cl10 0.00000 -0.00066 0.00095
Cl11 -0.00035 -0.00067 0.00113
Cl12 -0.00209 -0.00061 -0.00137
Cl13 0.00014 -0.00065 -0.00027
Cl14 -0.00035 -0.00051 0.00016
Cl15 -0.00012 -0.00072 0.00356
Cl16 -0.00107 0.03176 0.00031
Cl17 -0.00059 -0.00229 -0.00354
Cl18 -0.00037 0.00137 0.00039
Cl19 0.00391 -0.00412 -0.00225
Cl20 -0.00073 0.00070 0.00025
Cl21 -0.00037 -0.00036 -0.00028
Cl22 0.00039 -0.00008 0.00026
Cl23 -0.00036 0.00077 0.00105
Cl24 0.00013 0.00030 0.00181
Cl25 0.00001 0.00006 0.00101
Cl26 -0.00020 -0.00612 0.00105
Cl27 0.00080 0.00187 -0.00122
Cl28 0.00128 -0.00016 -0.00216
K1 -0.00038 -0.01488 0.00128
K2 0.00107 0.00053 0.00097
Ca1 -0.00016 0.00031 -0.00166
Ca2 -0.00007 0.00073 0.00125
Ca3 0.00080 0.00002 -0.00306
Ca4 -0.00107 0.00069 0.00126
Ca5 -0.00013 -0.00046 0.00072
Ca6 0.00033 -0.00184 -0.00062
Ca7 -0.00208 -0.00414 -0.00467
Ca8 0.00149 0.00045 -0.00034
Ca9 -0.00023 -0.00015 -0.00140
Ca10 0.00011 0.00121 -0.00138
Ag1 -0.00071 0.00021 0.00045
Ag2 0.00071 0.00050 0.00096
Ag3 -0.00250 -0.00036 0.00462
Hg1 -0.00140 0.00175 0.00126

Cl16 moved by -0.00133 -0.00456 0.01423
Na1 -0.00011 0.00079 -0.00059
Na2 -0.00217 -0.00073 0.00540
Cl1 0.00051 0.00004 -0.00007
Cl2 -0.00082 -0.00065 -0.00318
Cl3 -0.00079 -0.00053 0.00002
Cl4 0.00149 0.00019 0.00028
Cl5 -0.00017 -0.00025 -0.00302
Cl6 -0.00071 -0.00061 0.00149
Cl7 0.00481 -0.00173 0.00490
Cl8 -0.00373 0.00202 0.00533
Cl9 0.00065 -0.00049 0.00066
Cl10 0.00062 0.00098 0.00560
Cl11 -0.00082 -0.00005 0.00288
Cl12 0.00026 0.00164 -0.00015
Cl13 0.00031 0.00040 -0.00100
Cl14 -0.00011 -0.00077 0.00030
Cl15 0.00073 -0.00413 0.00501
Cl16 0.00384 0.00859 -0.07944
Cl17 -0.00007 0.00280 -0.00175
Cl18 -0.00594 0.00108 0.00035
Cl19 0.00061 -0.00049 -0.00430
Cl20 -0.00067 0.00113 0.00131
Cl21 -0.00062 0.00067 0.00036
Cl22 0.00046 0.00020 0.00017
Cl23 0.00030 0.00140 0.00212
Cl24 -0.00002 -0.00023 0.00302
Cl25 0.00007 -0.00044 0.00202
Cl26 -0.00013 -0.00949 0.00018
Cl27 0.00345 0.00064 -0.00213
Cl28 -0.00049 0.00814 0.00478
K1 0.00016 -0.00515 0.00276
K2 0.00068 0.00019 0.00259
Ca1 0.00019 0.00060 -0.00403
Ca2 -0.00027 0.00052 0.00160
Ca3 0.00167 0.00266 -0.00597
Ca4 0.00025 -0.00312 0.00039
Ca5 0.00130 -0.00191 0.00052
Ca6 -0.00127 -0.00278 -0.00373
Ca7 0.00870 0.00410 0.03132
Ca8 0.00104 -0.00158 -0.00268
Ca9 -0.00106 0.00162 -0.00052
Ca10 -0.00051 0.00217 0.00002
Ag1 -0.00057 -0.00120 -0.00075
Ag2 0.00057 -0.00024 0.00077
Ag3 -0.01031 -0.00691 0.02439
Hg1 -0.00133 0.00093 0.00279

Cl16 moved by 0.00133 0.00456 -0.01423
Na1 0.00130 -0.00004 0.00205
Na2 0.00082 0.00054 -0.00169
Cl1 0.00055 -0.00058 -0.00005
Cl2 0.00013 -0.00014 -0.00164
Cl3 0.00104 0.00244 -0.00104
Cl4 0.00072 0.00057 0.00106
Cl5 -0.00066 0.00111 0.00017
Cl6 -0.00036 -0.00047 -0.00139
Cl7 -0.00593 0.00156 -0.00550
Cl8 0.00374 -0.00258 -0.00625
Cl9 -0.00009 -0.00175 0.00200
Cl10 -0.00042 -0.00199 -0.00274
Cl11 -0.00024 -0.00087 0.00056
Cl12 -0.00087 -0.00080 0.00058
Cl13 -0.00043 0.00081 -0.00013
Cl14 -0.00073 0.00010 -0.00040
Cl15 -0.00209 0.00314 -0.00366
Cl16 -0.00165 -0.00864 0.07602
Cl17 -0.00024 -0.00281 -0.00089
Cl18 0.00584 -0.00050 -0.00010
Cl19 -0.00095 0.00056 0.00018
Cl20 -0.00079 0.00017 -0.00023
Cl21 -0.00004 -0.00001 -0.00057
Cl22 0.00045 0.00106 0.00015
Cl23 -0.00071 0.00053 0.00061
Cl24 0.00041 0.00088 0.00044
Cl25 -0.00026 0.00020 -0.00085
Cl26 0.00080 0.00694 -0.00109
Cl27 -0.00188 0.00069 -0.00046
Cl28 0.00202 -0.00559 -0.00386
K1 0.00073 0.00386 -0.00164
K2 -0.00021 -0.00008 -0.00052
Ca1 -0.00100 -0.00031 0.00218
Ca2 -0.00033 -0.00151 0.00121
Ca3 -0.00111 -0.00078 0.00160
Ca4 -0.00107 0.00199 -0.00093
Ca5 -0.00093 0.00157 -0.00069
Ca6 0.00102 0.00063 0.00069
Ca7 -0.00956 -0.00375 -0.03117
Ca8 0.00135 0.00114 -0.00004
Ca9 0.00187 -0.00140 -0.00065
Ca10 0.00189 -0.00207 0.00008
Ag1 -0.00068 0.00068 0.00097
Ag2 0.00067 -0.00004 0.00079
Ag3 0.00919 0.00716 -0.02228
Hg1 -0.00130 -0.00162 -0.00086

Cl17 moved by 0.01500 0.00000 0.00001
Na1 0.00055 0.00035 0.00074
Na2 -0.00129 -0.00065 0.00162
Cl1 0.01430 0.00109 0.00142
Cl2 -0.00018 0.00010 -0.00263
Cl3 0.00054 0.00121 -0.00043
Cl4 0.00105 0.00027 0.00073
Cl5 -0.00050 0.00023 -0.00158
Cl6 -0.00073 -0.00039 -0.00019
Cl7 -0.00063 0.00008 -0.00024
Cl8 0.00181 0.00513 -0.00229
Cl9 0.00009 -0.00125 0.00132
Cl10 -0.00083 -0.00252 0.00466
Cl11 0.00056 -0.00180 -0.00416
Cl12 -0.00022 0.00050 0.00026
Cl13 0.00209 -0.00254 0.00010
Cl14 -0.00007 -0.00039 0.00003
Cl15 -0.00104 -0.00107 0.00091
Cl16 -0.00045 -0.00025 -0.00145
Cl17 -0.05893 0.00133 0.00527
Cl18 0.00005 0.00008 -0.00007
Cl19 0.00299 0.00065 0.00109
Cl20 -0.00087 0.00096 0.00086
Cl21 -0.00071 0.00050 -0.00018
Cl22 0.00056 0.00328 0.00051
Cl23 0.00049 0.00095 0.00185
Cl24 0.00037 0.00051 0.00173
Cl25 0.00033 0.00001 0.00068
Cl26 -0.00020 -0.00116 -0.00060
Cl27 0.00202 -0.00129 -0.00125
Cl28 0.00080 0.00099 0.00024
K1 0.00047 -0.00050 0.00037
K2 0.00383 -0.00097 -0.00165
Ca1 0.00017 0.00025 -0.00139
Ca2 -0.00210 -0.00155 0.00176
Ca3 0.00046 -0.00022 -0.00149
Ca4 0.02448 0.00045 -0.00650
Ca5 0.00040 0.00000 0.00003
Ca6 -0.00044 -0.00124 -0.00159
Ca7 0.00471 0.00009 0.00069
Ca8 0.00556 -0.00085 -0.00046
Ca9 0.00035 0.00042 -0.00068
Ca10 0.00098 0.00036 -0.00094
Ag1 -0.00115 -0.00057 0.00073
Ag2 0.00053 -0.00017 0.00080
Ag3 0.00011 0.00058 0.00007
Hg1 -0.00035 -0.00099 0.00127

Cl17 moved by -0.01500 0.00000 -0.00001
Na1 0.00066 0.00039 0.00073
Na2 -0.00010 0.00046 0.00206
Cl1 -0.01346 -0.00171 -0.00166
Cl2 -0.00049 -0.00088 -0.00217
Cl3 -0.00029 0.00069 -0.00059
Cl4 0.00114 0.00049 0.00060
Cl5 -0.00033 0.00066 -0.00127
Cl6 -0.00034 -0.00068 0.00029
Cl7 -0.00064 -0.00022 -0.00048
Cl8 -0.00186 -0.00556 0.00145
Cl9 0.00046 -0.00103 0.00142
Cl10 0.00107 0.00149 -0.00171
Cl11 -0.00165 0.00087 0.00754
Cl12 -0.00038 0.00035 0.00019
Cl13 -0.00220 0.00369 -0.00121
Cl14 -0.00078 -0.00029 -0.00012
Cl15 -0.00029 -0.00002 0.00055
Cl16 0.00094 -0.00088 -0.00171
Cl17 0.05680 -0.00101 -0.00742
Cl18 -0.00005 0.00050 0.00032
Cl19 -0.00326 -0.00060 -0.00513
Cl20 -0.00059 0.00035 0.00022
Cl21 0.00005 0.00017 -0.00003
Cl22 0.00038 -0.00200 -0.00020
Cl23 -0.00090 0.00098 0.00087
Cl24 0.00001 0.00013 0.00171
Cl25 -0.00052 -0.00025 0.00049
Cl26 0.00088 -0.00125 -0.00032
Cl27 -0.00044 0.00265 -0.00136
Cl28 0.00076 0.00144 0.00061
K1 0.00043 -0.00086 0.00070
K2 -0.00362 0.00114 0.00396
Ca1 -0.00097 0.00007 -0.00047
Ca2 0.00146 0.00060 0.00104
Ca3 0.00011 0.00210 -0.00289
Ca4 -0.02309 -0.00169 0.00544
Ca5 -0.00003 -0.00036 -0.00021
Ca6 0.00019 -0.00090 -0.00145
Ca7 -0.00476 0.00066 0.00119
Ca8 -0.00321 0.00035 -0.00239
Ca9 0.00045 -0.00022 -0.00047
Ca10 0.00042 -0.00026 0.00099
Ag1 -0.00010 0.00005 -0.00051
Ag2 0.00071 -0.00012 0.00075
Ag3 -0.00028 0.00024 0.00001
Hg1 -0.00229 0.00029 0.00062

Cl17 moved by -0.00252 0.01479 0.00000
Na1 0.00066 0.00009 0.00075
Na2 -0.00091 -0.00041 0.00106
Cl1 -0.00012 -0.00163 -0.00007
Cl2 0.00068 -0.00047 -0.00244
Cl3 0.00029 0.00235 -0.00047
Cl4 0.00044 0.00013 -0.00033
Cl5 -0.00009 0.00279 -0.00090
Cl6 -0.00025 -0.00110 -0.00059
Cl7 -0.00054 0.00000 -0.00020
Cl8 0.00403 0.00166 -0.00215
Cl9 0.00037 -0.00081 0.00069
Cl10 -0.00104 0.00109 -0.00644
Cl11 -0.00274 -0.00118 0.00568
Cl12 -0.00013 0.00099 0.00055
Cl13 -0.00346 0.00305 -0.00048
Cl14 -0.00069 -0.00075 -0.00041
Cl15 -0.00064 0.00407 -0.00039
Cl16 0.00149 0.00186 0.00224
Cl17 0.01077 -0.06703 0.00250
Cl18 -0.00011 0.00071 0.00059
Cl19 -0.00032 -0.00108 -0.00221
Cl20 -0.00068 0.00109 0.00107
Cl21 -0.00003 -0.00005 -0.00070
Cl22 0.00299 0.00876 0.00197
Cl23 -0.00019 0.00085 0.00142
Cl24 0.00042 0.00105 0.00205
Cl25 -0.00004 0.00053 0.00044
Cl26 0.00054 -0.00242 -0.00145
Cl27 -0.00218 0.00315 -0.00078
Cl28 0.00066 0.00191 0.00083
K1 0.00059 -0.00215 0.00032
K2 -0.00076 0.00180 0.00164
Ca1 -0.00116 0.00020 0.00133
Ca2 -0.00054 -0.00121 0.00088
Ca3 -0.00036 -0.00070 -0.00094
Ca4 -0.00552 0.00502 0.00162
Ca5 0.00012 -0.00104 -0.00021
Ca6 -0.00030 -0.00159 -0.00198
Ca7 -0.00199 0.03619 -0.00381
Ca8 0.00009 0.00530 -0.00059
Ca9 0.00142 -0.00388 -0.00061
Ca10 0.00092 0.00099 0.00030
Ag1 -0.00038 0.00021 -0.00014
Ag2 0.00061 -0.00014 0.00111
Ag3 0.00022 0.00042 -0.00086
Hg1 -0.00214 0.00137 0.00014

Cl17 moved by 0.00252 -0.01479 0.00000
Na1 0.00055 0.00066 0.00072
Na2 -0.00048 0.00024 0.00262
Cl1 0.00123 0.00111 -0.00005
Cl2 -0.00137 -0.00030 -0.00238
Cl3 -0.00004 -0.00044 -0.00055
Cl4 0.00178 0.00063 0.00168
Cl5 -0.00075 -0.00192 -0.00195
Cl6 -0.00082 0.00002 0.00069
Cl7 -0.00072 -0.00014 -0.00052
Cl8 -0.00405 -0.00219 0.00132
Cl9 0.00018 -0.00147 0.00204
Cl10 0.00123 -0.00211 0.00927
Cl11 0.00165 0.00030 -0.00220
Cl12 -0.00047 -0.00013 -0.00009
Cl13 0.00344 -0.00187 -0.00066
Cl14 -0.00016 0.00007 0.00031
Cl15 -0.00068 -0.00506 0.00181
Cl16 -0.00097 -0.00295 -0.00533
Cl17 -0.01097 0.06446 -0.00468
Cl18 0.00011 -0.00014 -0.00034
Cl19 -0.00002 0.00111 -0.00194
Cl20 -0.00078 0.00023 0.00003
Cl21 -0.00063 0.00072 0.00051
Cl22 -0.00217 -0.00771 -0.00176
Cl23 -0.00021 0.00108 0.00133
Cl24 -0.00003 -0.00038 0.00140
Cl25 -0.00016 -0.00077 0.00072
Cl26 0.00015 0.00002 0.00054
Cl27 0.00371 -0.00181 -0.00182
Cl28 0.00090 0.00052 0.00003
K1 0.00030 0.00077 0.00075
K2 0.00122 -0.00169 0.00044
Ca1 0.00036 0.00012 -0.00318
Ca2 -0.00008 0.00017 0.00194
Ca3 0.00090 0.00259 -0.00342
Ca4 0.00474 -0.00610 -0.00212
Ca5 0.00025 0.00069 0.00001
Ca6 0.00005 -0.00055 -0.00107
Ca7 0.00180 -0.03242 0.00530
Ca8 0.00225 -0.00579 -0.00225
Ca9 -0.00060 0.00408 -0.00054
Ca10 0.00046 -0.00090 -0.00021
Ag1 -0.00087 -0.00073 0.00034
Ag2 0.00064 -0.00016 0.00044
Ag3 -0.00038 0.00040 0.00093
Hg1 -0.00048 -0.00220 0.00190

Cl17 moved by -0.00133 -0.00456 0.01423
Na1 0.00061 0.00027 0.00028
Na2 -0.00072 -0.00025 0.00249
Cl1 0.00118 0.00068 -0.00114
Cl2 -0.00169 -0.00085 -0.00286
Cl3 0.00007 0.00046 -0.00093
Cl4 0.00198 0.00028 0.00192
Cl5 -0.00091 -0.00183 -0.00190
Cl6 -0.00071 -0.00081 0.00105
Cl7 -0.00049 0.00027 0.00007
Cl8 -0.00277 -0.00337 -0.00006
Cl9 0.00020 -0.00148 0.00230
Cl10 0.00200 -0.00672 0.01078
Cl11 -0.00534 0.00159 0.00802
Cl12 -0.00031 0.00030 0.00058
Cl13 0.00181 0.00060 -0.00190
Cl14 -0.00009 -0.00037 0.00081
Cl15 -0.00054 -0.00211 0.00085
Cl16 0.00056 0.00085 -0.00244
Cl17 0.01085 0.02452 -0.04259
Cl18 -0.00010 0.00068 0.00049
Cl19 0.00113 0.00047 -0.00218
Cl20 -0.00070 0.00153 0.00149
Cl21 -0.00030 0.00031 0.00124
Cl22 0.00031 0.00080 -0.00153
Cl23 0.00055 0.00091 0.00265
Cl24 0.00012 0.00031 0.00152
Cl25 -0.00010 -0.00040 0.00057
Cl26 0.00046 -0.00125 0.00419
Cl27 0.00145 0.00072 -0.00223
Cl28 0.00088 0.00160 0.00105
K1 0.00020 -0.00022 0.00074
K2 -0.00304 0.00050 0.00460
Ca1 0.00076 0.00143 -0.00496
Ca2 -0.00049 -0.00049 0.00307
Ca3 0.00040 0.00206 -0.00292
Ca4 -0.00739 -0.00228 0.00621
Ca5 0.00029 -0.00014 -0.00150
Ca6 -0.00030 -0.00163 -0.00233
Ca7 -0.00031 -0.01460 0.00772
Ca8 0.00116 -0.00186 0.00665
Ca9 0.00022 0.00077 0.00056
Ca10 -0.00025 -0.00009 -0.00144
Ag1 -0.00027 0.00030 -0.00149
Ag2 0.00063 0.00011 -0.00019
Ag3 -0.00013 -0.00012 -0.00066
Hg1 -0.00086 -0.00141 0.00337

Cl17 moved by 0.00133 0.00456 -0.01423
Na1 0.00060 0.00047 0.00118
Na2 -0.00067 0.00008 0.00121
Cl1 -0.00009 -0.00120 0.00103
Cl2 0.00097 0.00006 -0.00197
Cl3 0.00018 0.00144 -0.00009
Cl4 0.00023 0.00047 -0.00057
Cl5 0.00007 0.00268 -0.00097
Cl6 -0.00035 -0.00026 -0.00093
Cl7 -0.00077 -0.00041 -0.00080
Cl8 0.00271 0.00286 -0.00072
Cl9 0.00036 -0.00079 0.00045
Cl10 -0.00187 0.00588 -0.00808
Cl11 0.00437 -0.00257 -0.00467
Cl12 -0.00029 0.00055 -0.00013
Cl13 -0.00192 0.00064 0.00074
Cl14 -0.00077 -0.00030 -0.00091
Cl15 -0.00078 0.00101 0.00061
Cl16 -0.00005 -0.00198 -0.00073
Cl17 -0.01083 -0.02466 0.04031
Cl18 0.00009 -0.00010 -0.00024
Cl19 -0.00145 -0.00043 -0.00196
Cl20 -0.00076 -0.00023 -0.00041
Cl21 -0.00036 0.00035 -0.00143
Cl22 0.00061 0.00051 0.00184
Cl23 -0.00097 0.00102 0.00008
Cl24 0.00027 0.00034 0.00193
Cl25 -0.00009 0.00016 0.00060
Cl26 0.00023 -0.00115 -0.00493
Cl27 0.00015 0.00058 -0.00038
Cl28 0.00068 0.00082 -0.00020
K1 0.00069 -0.00114 0.00035
K2 0.00333 -0.00034 -0.00240
Ca1 -0.00157 -0.00110 0.00310
Ca2 -0.00012 -0.00051 -0.00024
Ca3 0.00015 -0.00016 -0.00148
Ca4 0.00668 0.00107 -0.00664
Ca5 0.00008 -0.00020 0.00131
Ca6 0.00006 -0.00049 -0.00072
Ca7 0.00017 0.01596 -0.00574
Ca8 0.00095 0.00115 -0.01003
Ca9 0.00058 -0.00055 -0.00170
Ca10 0.00162 0.00017 0.00152
Ag1 -0.00098 -0.00082 0.00170
Ag2 0.00062 -0.00041 0.00174
Ag3 -0.00003 0.00093 0.00073
Hg1 -0.00175 0.00058 -0.00135

Cl18 moved by 0.01500 0.00000 0.00001
Na1 0.00286 0.00115 -0.00243
Na2 -0.00230 0.00013 -0.00026
Cl1 0.00047 -0.00021 -0.00001
Cl2 -0.00084 -0.00061 -0.00221
Cl3 0.00030 0.00087 -0.00027
Cl4 0.00172 0.00067 0.00055
Cl5 -0.00100 0.00067 -0.00162
Cl6 -0.00012 -0.00052 -0.00009
Cl7 0.00398 0.00073 -0.00260
Cl8 0.00031 -0.00053 -0.00052
Cl9 0.00195 -0.00436 0.00701
Cl10 -0.00008 -0.00081 0.00151
Cl11 -0.00076 -0.00048 0.00205
Cl12 0.00409 -0.00524 -0.00061
Cl13 0.00014 0.00080 -0.00062
Cl14 -0.00131 0.00130 -0.00071
Cl15 -0.00094 -0.00044 0.00103
Cl16 0.00569 0.00077 -0.00692
Cl17 -0.00011 -0.00011 -0.00146
Cl18 -0.03736 0.00087 0.00115
Cl19 0.00144 0.00184 -0.00059
Cl20 -0.00082 -0.00098 -0.00137
Cl21 -0.00065 -0.00002 -0.00020
Cl22 0.00039 0.00066 -0.00006
Cl23 0.00031 0.00084 0.00119
Cl24 0.00050 0.00042 0.00158
Cl25 -0.00003 -0.00004 0.00031
Cl26 0.00222 -0.00470 -0.00090
Cl27 -0.00085 0.00059 -0.00075
Cl28 0.00469 0.00752 0.00310
K1 -0.00021 -0.00118 0.00051
K2 0.00152 -0.00189 -0.00009
Ca1 0.00049 0.00163 -0.00086
Ca2 -0.00038 -0.00050 0.00134
Ca3 -0.00124 0.00075 -0.00243
Ca4 -0.00083 -0.00069 -0.00114
Ca5 0.00400 0.00363 0.00116
Ca6 -0.00322 0.00007 -0.00046
Ca7 0.00095 0.00091 0.00207
Ca8 0.00139 0.00039 -0.00096
Ca9 0.00091 0.00043 -0.00063
Ca10 -0.00121 -0.00185 0.00026
Ag1 -0.00069 -0.00086 -0.00017
Ag2 0.00058 0.00043 0.00097
Ag3 0.01520 -0.00230 0.00370
Hg1 -0.00116 0.00024 0.00145

Cl18 moved by -0.01500 0.00000 -0.00001
Na1 -0.00160 -0.00042 0.00391
Na2 0.00080 -0.00029 0.00385
Cl1 0.00059 -0.00033 -0.00012
Cl2 0.00017 -0.00017 -0.00261
Cl3 -0.00005 0.00104 -0.00076
Cl4 0.00049 0.00009 0.00079
Cl5 0.00015 0.00019 -0.00122
Cl6 -0.00095 -0.00056 0.00019
Cl7 -0.00542 -0.00089 0.00193
Cl8 -0.00038 0.00002 -0.00030
Cl9 -0.00139 0.00203 -0.00418
Cl10 0.00028 -0.00020 0.00139
Cl11 -0.00031 -0.00044 0.00139
Cl12 -0.00475 0.00622 0.00107
Cl13 -0.00027 0.00042 -0.00051
Cl14 0.00047 -0.00195 0.00061
Cl15 -0.00039 -0.00063 0.00042
Cl16 -0.00507 -0.00185 0.00366
Cl17 -0.00021 0.00009 -0.00121
Cl18 0.03601 0.00004 -0.00126
Cl19 -0.00179 -0.00185 -0.00354
Cl20 -0.00061 0.00226 0.00243
Cl21 -0.00001 0.00065 -0.00002
Cl22 0.00053 0.00060 0.00037
Cl23 -0.00071 0.00109 0.00154
Cl24 -0.00011 0.00024 0.00187
Cl25 -0.00016 -0.00020 0.00086
Cl26 -0.00151 0.00222 -0.00001
Cl27 0.00242 0.00073 -0.00183
Cl28 -0.00308 -0.00496 -0.00219
K1 0.00110 -0.00020 0.00057
K2 -0.00106 0.00204 0.00218
Ca1 -0.00129 -0.00130 -0.00099
Ca2 -0.00023 -0.00050 0.00147
Ca3 0.00179 0.00114 -0.00195
Ca4 0.00002 -0.00044 0.00063
Ca5 -0.00368 -0.00418 -0.00140
Ca6 0.00296 -0.00219 -0.00260
Ca7 -0.00102 0.00002 -0.00019
Ca8 0.00100 -0.00082 -0.00175
Ca9 -0.00011 -0.00022 -0.00053
Ca10 0.00259 0.00194 -0.00020
Ag1 -0.00056 0.00034 0.00039
Ag2 0.00066 -0.00073 0.00058
Ag3 -0.01385 0.00286 -0.00320
Hg1 -0.00147 -0.00094 0.00047

Cl18 moved by -0.00252 0.01479 0.00000
Na1 0.00112 0.00369 -0.00273
Na2 -0.00083 0.00229 0.00221
Cl1 0.00041 0.00012 0.00047
Cl2 -0.00034 0.00072 -0.00250
Cl3 0.00000 0.00082 -0.00098
Cl4 0.00119 0.00157 0.00066
Cl5 0.00081 0.00406 -0.00519
Cl6 -0.00063 -0.00001 -0.00011
Cl7 -0.00002 -0.00180 -0.00077
Cl8 -0.00005 -0.00035 -0.00024
Cl9 -0.00136 0.00019 -0.00229
Cl10 0.00014 0.00012 0.00143
Cl11 -0.00034 -0.00016 0.00240
Cl12 -0.00641 0.00514 0.00046
Cl13 -0.00001 0.00103 -0.00058
Cl14 0.00062 0.00634 -0.00214
Cl15 -0.00041 -0.00089 0.00026
Cl16 -0.00139 -0.00199 -0.00030
Cl17 -0.00037 0.00040 -0.00080
Cl18 0.00650 -0.07140 -0.01087
Cl19 0.00113 0.00094 -0.00076
Cl20 -0.00255 0.00214 0.00484
Cl21 -0.00081 0.00572 0.00152
Cl22 0.00031 0.00075 0.00045
Cl23 -0.00043 0.00170 0.00172
Cl24 -0.00009 -0.00022 0.00206
Cl25 -0.00005 -0.00046 0.00012
Cl26 -0.00149 0.00221 -0.00009
Cl27 0.00106 -0.00084 -0.00103
Cl28 0.00427 0.00119 0.00171
K1 0.00045 -0.00074 0.00125
K2 -0.00076 0.00618 0.00516
Ca1 0.00070 -0.00283 -0.00009
Ca2 -0.00009 -0.00104 0.00124
Ca3 0.00103 0.00142 -0.00136
Ca4 -0.00059 -0.00127 -0.00156
Ca5 0.00033 0.04030 0.00983
Ca6 0.00127 0.00043 -0.00309
Ca7 -0.00001 0.00076 0.00029
Ca8 0.00135 -0.00175 -0.00296
Ca9 0.00047 0.00126 0.00098
Ca10 -0.00050 -0.00088 0.00062
Ag1 -0.00083 -0.00104 -0.00015
Ag2 0.00100 -0.00242 0.00052
Ag3 -0.00243 0.00162 -0.00012
Hg1 -0.00139 -0.00299 0.00051

Cl18 moved by 0.00252 -0.01479 0.00000
Na1 0.00007 -0.00292 0.00424
Na2 -0.00059 -0.00246 0.00144
Cl1 0.00065 -0.00066 -0.00060
Cl2 -0.00034 -0.00150 -0.00233
Cl3 0.00024 0.00107 -0.00005
Cl4 0.00101 -0.00081 0.00068
Cl5 -0.00163 -0.00314 0.00229
Cl6 -0.00044 -0.00105 0.00022
Cl7 -0.00121 0.00166 0.00003
Cl8 -0.00001 -0.00016 -0.00057
Cl9 0.00191 -0.00243 0.00503
Cl10 0.00007 -0.00111 0.00148
Cl11 -0.00072 -0.00076 0.00104
Cl12 0.00569 -0.00420 -0.00001
Cl13 -0.00011 0.00019 -0.00055
Cl14 -0.00151 -0.00717 0.00211
Cl15 -0.00092 -0.00018 0.00118
Cl16 0.00187 0.00087 -0.00281
Cl17 0.00006 -0.00041 -0.00187
Cl18 -0.00666 0.06944 0.01052
Cl19 -0.00146 -0.00089 -0.00336
Cl20 0.00108 -0.00085 -0.00373
Cl21 0.00014 -0.00498 -0.00169
Cl22 0.00060 0.00051 -0.00013
Cl23 0.00002 0.00022 0.00101
Cl24 0.00048 0.00086 0.00139
Cl25 -0.00014 0.00021 0.00105
Cl26 0.00221 -0.00464 -0.00081
Cl27 0.00050 0.00216 -0.00152
Cl28 -0.00269 0.00119 -0.00085
K1 0.00044 -0.00062 -0.00017
K2 0.00131 -0.00648 -0.00346
Ca1 -0.00151 0.00311 -0.00178
Ca2 -0.00052 0.00005 0.00158
Ca3 -0.00047 0.00047 -0.00302
Ca4 -0.00023 0.00013 0.00104
Ca5 0.00021 -0.03777 -0.00921
Ca6 -0.00152 -0.00253 0.00004
Ca7 -0.00007 0.00016 0.00155
Ca8 0.00104 0.00131 0.00023
Ca9 0.00034 -0.00102 -0.00212
Ca10 0.00189 0.00094 -0.00055
Ag1 -0.00043 0.00052 0.00036
Ag2 0.00025 0.00213 0.00103
Ag3 0.00234 -0.00073 0.00021
Hg1 -0.00125 0.00227 0.00142

Cl18 moved by -0.00133 -0.00456 0.01423
Na1 -0.00358 -0.00484 0.01950
Na2 -0.00195 -0.00036 0.00203
Cl1 0.00043 -0.00001 0.00026
Cl2 -0.00018 -0.00035 -0.00263
Cl3 0.00034 0.00059 0.00003
Cl4 0.00095 0.00015 0.00017
Cl5 -0.00117 -0.00296 -0.00030
Cl6 -0.00033 -0.00096 0.00004
Cl7 -0.00337 -0.00030 -0.00021
Cl8 0.00001 -0.00039 0.00008
Cl9 0.00282 -0.00381 0.00559
Cl10 -0.00003 -0.00055 0.00228
Cl11 -0.00040 -0.00030 0.00213
Cl12 0.00137 -0.00112 -0.00155
Cl13 -0.00014 0.00063 -0.00042
Cl14 -0.00121 -0.00469 0.00034
Cl15 -0.00117 -0.00080 0.00153
Cl16 -0.00093 -0.00072 -0.00119
Cl17 -0.00029 0.00029 -0.00100
Cl18 0.00459 0.01225 -0.04006
Cl19 0.00058 0.00107 -0.00230
Cl20 -0.00236 0.00449 0.00341
Cl21 -0.00023 -0.00045 -0.00046
Cl22 0.00048 0.00026 0.00075
Cl23 -0.00041 0.00118 0.00125
Cl24 0.00024 0.00048 0.00230
Cl25 -0.00020 -0.00040 0.00187
Cl26 0.00068 -0.00207 -0.00140
Cl27 -0.00089 -0.00019 0.00664
Cl28 0.00117 0.00265 -0.00014
K1 0.00060 -0.00037 0.00064
K2 0.00003 0.00211 0.00374
Ca1 -0.00094 0.00195 -0.00085
Ca2 -0.00029 -0.00047 0.00081
Ca3 -0.00051 0.00131 -0.00399
Ca4 -0.00058 -0.00092 -0.00099
Ca5 0.00028 -0.00311 0.00333
Ca6 0.00063 -0.00206 -0.00067
Ca7 0.00154 0.00024 -0.00026
Ca8 0.00128 -0.00120 -0.00262
Ca9 0.00032 0.00171 -0.00266
Ca10 0.00126 0.00057 0.00143
Ag1 -0.00055 -0.00024 0.00018
Ag2 0.00055 0.00070 0.00134
Ag3 0.00271 0.00014 0.00067
Hg1 -0.00117 0.00087 0.00134

Cl18 moved by 0.00133 0.00456 -0.01423
Na1 0.00441 0.00515 -0.01666
Na2 0.00049 0.00019 0.00160
Cl1 0.00064 -0.00053 -0.00039
Cl2 -0.00050 -0.00043 -0.00219
Cl3 -0.00009 0.00131 -0.00105
Cl4 0.00126 0.00060 0.00117
Cl5 0.00034 0.00390 -0.00257
Cl6 -0.00073 -0.00012 0.00006
Cl7 0.00207 0.00016 -0.00052
Cl8 -0.00008 -0.00012 -0.00089
Cl9 -0.00221 0.00151 -0.00281
Cl10 0.00024 -0.00045 0.00062
Cl11 -0.00066 -0.00062 0.00130
Cl12 -0.00195 0.00196 0.00201
Cl13 0.00001 0.00059 -0.00071
Cl14 0.00034 0.00394 -0.00043
Cl15 -0.00015 -0.00026 -0.00008
Cl16 0.00144 -0.00040 -0.00191
Cl17 -0.00003 -0.00031 -0.00166
Cl18 -0.00407 -0.01092 0.03924
Cl19 -0.00091 -0.00103 -0.00180
Cl20 0.00087 -0.00313 -0.00229
Cl21 -0.00043 0.00109 0.00024
Cl22 0.00043 0.00101 -0.00044
Cl23 0.00000 0.00075 0.00148
Cl24 0.00015 0.00018 0.00116
Cl25 0.00000 0.00016 -0.00070
Cl26 0.00000 -0.00033 0.00050
Cl27 0.00249 0.00153 -0.00952
Cl28 0.00036 -0.00026 0.00097
K1 0.00029 -0.00099 0.00043
K2 0.00044 -0.00203 -0.00167
Ca1 0.00014 -0.00163 -0.00098
Ca2 -0.00032 -0.00052 0.00200
Ca3 0.00107 0.00058 -0.00039
Ca4 -0.00024 -0.00021 0.00047
Ca5 0.00007 0.00251 -0.00354
Ca6 -0.00087 -0.00008 -0.00236
Ca7 -0.00164 0.00069 0.00211
Ca8 0.00110 0.00076 -0.00010
Ca9 0.00049 -0.00152 0.00151
Ca10 0.00012 -0.00048 -0.00135
Ag1 -0.00070 -0.00027 0.00004
Ag2 0.00069 -0.00099 0.00021
Ag3 -0.00292 0.00070 -0.00065
Hg1 -0.00146 -0.00160 0.00057

Cl19 moved by 0.01500 0.00000 0.00001
Na1 0.00074 0.00027 0.00033
Na2 0.00066 0.00026 0.00179
Cl1 0.00174 -0.00143 -0.00228
Cl2 0.00062 -0.00137 -0.00230
Cl3 -0.00006 0.00096 -0.00058
Cl4 0.00083 0.00106 0.00045
Cl5 -0.00019 0.00079 -0.00141
Cl6 -0.00006 -0.00045 -0.00052
Cl7 -0.00093 -0.00074 -0.00098
Cl8 -0.00033 -0.00123 0.00046
Cl9 0.00051 -0.00128 0.00143
Cl10 0.00033 -0.00058 0.00151
Cl11 -0.00013 -0.00030 0.00229
Cl12 -0.00053 0.00046 0.00029
Cl13 -0.00075 0.00151 -0.00022
Cl14 0.00037 -0.00113 0.00197
Cl15 -0.00039 -0.00052 0.00075
Cl16 0.00329 -0.00406 -0.00159
Cl17 0.00294 0.00037 0.00041
Cl18 0.00162 0.00189 0.00158
Cl19 -0.03946 -0.00365 -0.00024
Cl20 -0.00080 0.00077 0.00070
Cl21 -0.00008 0.00050 0.00000
Cl22 0.00066 0.00074 0.00017
Cl23 -0.00032 0.00098 0.00111
Cl24 0.00013 0.00020 0.00164
Cl25 -0.00030 -0.00008 0.00046
Cl26 0.00415 -0.00049 -0.00210
Cl27 0.00239 0.00214 -0.00235
Cl28 0.00100 0.00135 0.00044
K1 0.00057 -0.00058 0.00054
K2 0.01941 -0.00043 0.00098
Ca1 -0.00153 0.00005 -0.00053
Ca2 0.00017 0.00034 0.00167
Ca3 0.00034 0.00132 -0.00205
Ca4 0.00309 0.00157 0.00632
Ca5 0.00003 -0.00104 -0.00031
Ca6 0.00001 -0.00077 -0.00147
Ca7 -0.00177 0.00116 0.00033
Ca8 0.00021 -0.00043 -0.00164
Ca9 0.00032 -0.00070 -0.00036
Ca10 0.00486 0.00340 -0.00879
Ag1 -0.00052 -0.00038 0.00013
Ag2 0.00079 0.00019 0.00059
Ag3 -0.00113 0.00081 0.00047
Hg1 -0.00250 -0.00144 0.00089

Cl19 moved by -0.01500 0.00000 -0.00001
Na1 0.00047 0.00047 0.00113
Na2 -0.00205 -0.00049 0.00190
Cl1 -0.00067 0.00088 0.00213
Cl2 -0.00129 0.00057 -0.00252
Cl3 0.00031 0.00094 -0.00044
Cl4 0.00138 -0.00030 0.00088
Cl5 -0.00065 0.00009 -0.00145
Cl6 -0.00100 -0.00062 0.00061
Cl7 -0.00033 0.00059 0.00024
Cl8 0.00028 0.00070 -0.00126
Cl9 0.00005 -0.00099 0.00132
Cl10 -0.00012 -0.00043 0.00139
Cl11 -0.00092 -0.00061 0.00116
Cl12 -0.00007 0.00039 0.00016
Cl13 0.00062 -0.00027 -0.00091
Cl14 -0.00122 0.00045 -0.00205
Cl15 -0.00093 -0.00055 0.00070
Cl16 -0.00282 0.00303 -0.00154
Cl17 -0.00331 -0.00040 -0.00314
Cl18 -0.00161 -0.00130 -0.00132
Cl19 0.03774 0.00371 -0.00395
Cl20 -0.00066 0.00053 0.00039
Cl21 -0.00058 0.00017 -0.00020
Cl22 0.00026 0.00052 0.00014
Cl23 -0.00009 0.00095 0.00161
Cl24 0.00026 0.00045 0.00182
Cl25 0.00010 -0.00016 0.00071
Cl26 -0.00353 -0.00195 0.00128
Cl27 -0.00080 -0.00079 -0.00027
Cl28 0.00056 0.00108 0.00042
K1 0.00032 -0.00079 0.00054
K2 -0.01763 0.00049 0.00109
Ca1 0.00072 0.00027 -0.00133
Ca2 -0.00077 -0.00133 0.00114
Ca3 0.00022 0.00058 -0.00233
Ca4 -0.00381 -0.00268 -0.00676
Ca5 0.00034 0.00069 0.00012
Ca6 -0.00026 -0.00136 -0.00158
Ca7 0.00167 -0.00025 0.00153
Ca8 0.00218 -0.00001 -0.00107
Ca9 0.00049 0.00090 -0.00078
Ca10 -0.00336 -0.00330 0.00882
Ag1 -0.00073 -0.00014 0.00008
Ag2 0.00045 -0.00048 0.00096
Ag3 0.00096 0.00001 -0.00040
Hg1 -0.00014 0.00074 0.00103

Cl19 moved by -0.00252 0.01479 0.00000
Na1 0.00048 0.00071 0.00043
Na2 0.00053 0.01155 0.00106
Cl1 -0.00069 -0.00029 0.00128
Cl2 -0.00145 0.00051 -0.00246
Cl3 0.00007 0.00187 -0.00067
Cl4 0.00157 0.00199 -0.00062
Cl5 -0.00035 0.00148 -0.00139
Cl6 -0.00002 -0.00072 -0.00125
Cl7 -0.00106 -0.00010 0.00135
Cl8 -0.00127 0.00120 -0.00409
Cl9 0.00023 -0.00146 0.00130
Cl10 -0.00002 -0.00088 0.00095
Cl11 -0.00021 -0.00032 0.00247
Cl12 -0.00032 0.00131 0.00068
Cl13 0.00055 0.00430 0.00147
Cl14 -0.00155 -0.00064 -0.00143
Cl15 -0.00068 0.00009 0.00055
Cl16 -0.00480 0.00341 -0.00146
Cl17 -0.00006 -0.00106 -0.00142
Cl18 0.00155 0.00125 0.00154
Cl19 0.00271 -0.03423 0.00129
Cl20 -0.00074 0.00100 0.00088
Cl21 -0.00024 0.00060 -0.00013
Cl22 0.00041 0.00100 0.00033
Cl23 -0.00037 0.00126 0.00144
Cl24 0.00013 0.00078 0.00218
Cl25 0.00001 -0.00005 0.00045
Cl26 0.00077 -0.00210 -0.00072
Cl27 0.00221 0.00153 -0.00228
Cl28 0.00086 0.00205 0.00077
K1 0.00052 -0.00210 0.00057
K2 -0.00449 0.00148 0.00092
Ca1 -0.00013 0.00040 -0.00032
Ca2 0.00077 -0.00195 0.00034
Ca3 0.00033 0.00028 -0.00164
Ca4 0.00083 0.00491 0.00732
Ca5 0.00007 -0.00157 -0.00041
Ca6 -0.00005 -0.00196 -0.00217
Ca7 0.00072 0.00133 0.00247
Ca8 0.00142 -0.00015 -0.00160
Ca9 0.00035 -0.00130 -0.00046
Ca10 0.00290 0.00594 -0.00939
Ag1 -0.00066 -0.00043 0.00045
Ag2 0.00100 -0.00090 0.00123
Ag3 0.00013 0.00077 -0.00096
Hg1 -0.00200 -0.00080 0.00111

Cl19 moved by 0.00252 -0.01479 0.00000
Na1 0.00072 0.00003 0.00103
Na2 -0.00177 -0.01073 0.00255
Cl1 0.00175 -0.00024 -0.00141
Cl2 0.00080 -0.00131 -0.00236
Cl3 0.00018 0.00003 -0.00036
Cl4 0.00063 -0.00126 0.00199
Cl5 -0.00049 -0.00059 -0.00146
Cl6 -0.00105 -0.00035 0.00133
Cl7 -0.00021 -0.00005 -0.00206
Cl8 0.00119 -0.00170 0.00322
Cl9 0.00033 -0.00083 0.00143
Cl10 0.00022 -0.00013 0.00195
Cl11 -0.00084 -0.00060 0.00098
Cl12 -0.00028 -0.00045 -0.00023
Cl13 -0.00070 -0.00315 -0.00266
Cl14 0.00070 -0.00002 0.00132
Cl15 -0.00065 -0.00116 0.00089
Cl16 0.00517 -0.00442 -0.00167
Cl17 -0.00024 0.00104 -0.00124
Cl18 -0.00154 -0.00067 -0.00128
Cl19 -0.00301 0.03291 -0.00529
Cl20 -0.00072 0.00031 0.00021
Cl21 -0.00042 0.00007 -0.00008
Cl22 0.00050 0.00027 -0.00002
Cl23 -0.00004 0.00067 0.00130
Cl24 0.00026 -0.00013 0.00127
Cl25 -0.00020 -0.00019 0.00072
Cl26 -0.00006 -0.00031 -0.00019
Cl27 -0.00062 -0.00020 -0.00034
Cl28 0.00069 0.00038 0.00009
K1 0.00038 0.00072 0.00050
K2 0.00493 -0.00130 0.00114
Ca1 -0.00067 -0.00008 -0.00152
Ca2 -0.00139 0.00095 0.00246
Ca3 0.00023 0.00161 -0.00274
Ca4 -0.00167 -0.00592 -0.00781
Ca5 0.00030 0.00122 0.00022
Ca6 -0.00019 -0.00018 -0.00088
Ca7 -0.00080 -0.00038 -0.00060
Ca8 0.00097 -0.00029 -0.00113
Ca9 0.00045 0.00150 -0.00069
Ca10 -0.00154 -0.00571 0.00947
Ag1 -0.00059 -0.00009 -0.00024
Ag2 0.00024 0.00060 0.00032
Ag3 -0.00030 0.00006 0.00102
Hg1 -0.00063 0.00007 0.00081

Cl19 moved by -0.00133 -0.00456 0.01423
Na1 0.00015 -0.00045 -0.00019
Na2 -0.00135 -0.00383 0.00481
Cl1 -0.00314 0.00231 0.00284
Cl2 -0.00017 -0.00064 -0.00383
Cl3 0.00004 0.00053 -0.00053
Cl4 0.00064 -0.00328 0.00087
Cl5 -0.00047 -0.00001 -0.00209
Cl6 -0.00262 -0.00140 0.00454
Cl7 -0.00177 0.00380 0.00275
Cl8 0.00272 -0.00601 0.00547
Cl9 0.00040 -0.00090 0.00225
Cl10 0.00012 -0.00103 0.00309
Cl11 0.00105 0.00043 0.00587
Cl12 -0.00025 0.00044 -0.00013
Cl13 0.00054 0.00328 -0.00177
Cl14 0.00385 -0.00195 0.00348
Cl15 -0.00054 -0.00106 0.00094
Cl16 0.00120 -0.00114 -0.00380
Cl17 0.00232 0.00064 -0.00126
Cl18 0.00068 0.00125 -0.00017
Cl19 0.00687 0.01502 -0.08548
Cl20 -0.00048 0.00116 0.00113
Cl21 -0.00031 -0.00032 0.00014
Cl22 0.00024 0.00113 -0.00009
Cl23 0.00009 0.00074 0.00259
Cl24 0.00012 0.00065 0.00274
Cl25 -0.00013 -0.00015 0.00175
Cl26 -0.00357 -0.00170 -0.00022
Cl27 -0.00085 -0.00098 -0.00068
Cl28 0.00064 0.00125 0.00054
K1 0.00041 -0.00034 0.00137
K2 -0.00064 -0.00038 0.00369
Ca1 -0.00097 0.00122 -0.00323
Ca2 0.00020 -0.00222 0.00215
Ca3 0.00049 0.00220 -0.00532
Ca4 0.00198 0.00298 0.02248
Ca5 0.00023 -0.00038 -0.00003
Ca6 -0.00010 -0.00273 -0.00253
Ca7 -0.00138 0.00145 0.00110
Ca8 0.00138 -0.00060 -0.00348
Ca9 0.00031 0.00096 -0.00094
Ca10 -0.00692 -0.01152 0.03619
Ag1 -0.00025 0.00068 -0.00136
Ag2 -0.00005 0.00118 0.00068
Ag3 0.00044 -0.00054 0.00054
Hg1 -0.00116 0.00029 0.00313

Cl19 moved by 0.00133 0.00456 -0.01423
Na1 0.00105 0.00118 0.00166
Na2 -0.00003 0.00383 -0.00110
Cl1 0.00424 -0.00288 -0.00299
Cl2 -0.00051 -0.00013 -0.00100
Cl3 0.00021 0.00137 -0.00048
Cl4 0.00156 0.00399 0.00046
Cl5 -0.00037 0.00088 -0.00077
Cl6 0.00151 0.00032 -0.00438
Cl7 0.00049 -0.00389 -0.00345
Cl8 -0.00285 0.00560 -0.00640
Cl9 0.00015 -0.00136 0.00048
Cl10 0.00008 0.00003 -0.00018
Cl11 -0.00213 -0.00136 -0.00247
Cl12 -0.00035 0.00040 0.00057
Cl13 -0.00067 -0.00203 0.00068
Cl14 -0.00463 0.00126 -0.00353
Cl15 -0.00080 -0.00001 0.00052
Cl16 -0.00064 -0.00002 0.00067
Cl17 -0.00264 -0.00065 -0.00138
Cl18 -0.00071 -0.00069 0.00039
Cl19 -0.00592 -0.01364 0.08017
Cl20 -0.00098 0.00015 -0.00005
Cl21 -0.00036 0.00098 -0.00035
Cl22 0.00068 0.00013 0.00041
Cl23 -0.00050 0.00119 0.00014
Cl24 0.00026 0.00001 0.00072
Cl25 -0.00005 -0.00008 -0.00057
Cl26 0.00421 -0.00070 -0.00070
Cl27 0.00243 0.00231 -0.00192
Cl28 0.00091 0.00117 0.00030
K1 0.00048 -0.00103 -0.00029
K2 0.00106 0.00049 -0.00161
Ca1 0.00018 -0.00090 0.00139
Ca2 -0.00080 0.00122 0.00063
Ca3 0.00007 -0.00034 0.00092
Ca4 -0.00321 -0.00471 -0.02460
Ca5 0.00014 0.00005 -0.00014
Ca6 -0.00015 0.00059 -0.00051
Ca7 0.00130 -0.00052 0.00071
Ca8 0.00102 0.00016 0.00074
Ca9 0.00049 -0.00075 -0.00023
Ca10 0.00752 0.01068 -0.03333
Ag1 -0.00100 -0.00119 0.00158
Ag2 0.00129 -0.00146 0.00089
Ag3 -0.00059 0.00136 -0.00044
Hg1 -0.00147 -0.00100 -0.00119

Cl20 moved by 0.01500 0.00000 0.00001
Na1 0.00224 0.00069 0.00045
Na2 -0.00036 -0.00041 0.00173
Cl1 0.00069 -0.00045 -0.00033
Cl2 -0.00054 -0.00049 -0.00263
Cl3 -0.00005 0.00111 -0.00058
Cl4 0.00149 0.00034 0.00107
Cl5 0.00008 0.00118 -0.00349
Cl6 -0.00015 -0.00043 -0.00001
Cl7 0.00075 0.00327 0.00132
Cl8 0.00000 0.00000 -0.00042
Cl9 0.00131 -0.00184 0.00148
Cl10 -0.00013 -0.00060 0.00150
Cl11 0.00309 0.00301 0.00442
Cl12 -0.00054 -0.00050 0.00442
Cl13 0.00022 0.00039 -0.00062
Cl14 -0.00078 -0.00056 -0.00005
Cl15 -0.00043 -0.00051 0.00066
Cl16 0.00051 -0.00051 -0.00146
Cl17 -0.00030 0.00002 -0.00131
Cl18 -0.00011 -0.00157 -0.00218
Cl19 -0.00023 0.00000 -0.00180
Cl20 -0.05507 0.00162 0.00102
Cl21 -0.00084 0.00300 -0.00077
Cl22 -0.00104 0.00087 -0.00045
Cl23 0.00482 -0.00623 0.00207
Cl24 0.00255 0.00185 -0.00088
Cl25 -0.00060 0.00011 0.00034
Cl26 0.00065 -0.00111 -0.00048
Cl27 0.00080 0.00070 -0.00153
Cl28 0.00769 0.00072 0.00129
K1 -0.00001 -0.00068 0.00048
K2 0.00026 0.00034 0.00120
Ca1 -0.00027 -0.00004 -0.00105
Ca2 0.00000 -0.00014 0.00270
Ca3 -0.00035 -0.00040 -0.00208
Ca4 -0.00097 -0.00068 -0.00115
Ca5 0.00595 0.00153 -0.00722
Ca6 0.02649 -0.00171 0.00493
Ca7 -0.00010 0.00042 0.00094
Ca8 0.00561 -0.00174 -0.00243
Ca9 0.00093 0.00026 -0.00029
Ca10 0.00070 -0.00075 -0.00038
Ag1 -0.00240 -0.00074 0.00020
Ag2 0.00120 0.00059 0.00009
Ag3 -0.00129 0.00073 0.00020
Hg1 -0.00143 -0.00066 0.00105

Cl20 moved by -0.01500 0.00000 -0.00001
Na1 -0.00105 0.00009 0.00103
Na2 -0.00103 0.00023 0.00195
Cl1 0.00039 -0.00009 0.00020
Cl2 -0.00013 -0.00029 -0.00219
Cl3 0.00031 0.00079 -0.00044
Cl4 0.00071 0.00041 0.00026
Cl5 -0.00091 -0.00030 0.00064
Cl6 -0.00092 -0.00065 0.00011
Cl7 -0.00202 -0.00345 -0.00206
Cl8 -0.00007 -0.00051 -0.00039
Cl9 -0.00075 -0.00046 0.00125
Cl10 0.00034 -0.00042 0.00140
Cl11 -0.00411 -0.00385 -0.00092
Cl12 -0.00003 0.00136 -0.00398
Cl13 -0.00035 0.00083 -0.00051
Cl14 -0.00007 -0.00012 -0.00005
Cl15 -0.00090 -0.00056 0.00079
Cl16 0.00000 -0.00060 -0.00168
Cl17 -0.00002 -0.00004 -0.00137
Cl18 0.00009 0.00215 0.00243
Cl19 -0.00009 0.00003 -0.00231
Cl20 0.05598 -0.00057 0.00109
Cl21 0.00017 -0.00235 0.00058
Cl22 0.00197 0.00040 0.00070
Cl23 -0.00528 0.00828 0.00066
Cl24 -0.00221 -0.00123 0.00438
Cl25 0.00042 -0.00035 0.00082
Cl26 0.00004 -0.00131 -0.00042
Cl27 0.00078 0.00062 -0.00108
Cl28 -0.00616 0.00173 -0.00050
K1 0.00090 -0.00069 0.00061
K2 0.00022 -0.00021 0.00086
Ca1 -0.00053 0.00037 -0.00079
Ca2 -0.00063 -0.00086 0.00009
Ca3 0.00090 0.00230 -0.00231
Ca4 0.00015 -0.00045 0.00063
Ca5 -0.00557 -0.00182 0.00680
Ca6 -0.02903 -0.00040 -0.00874
Ca7 0.00002 0.00051 0.00092
Ca8 -0.00320 0.00130 -0.00030
Ca9 -0.00012 -0.00007 -0.00085
Ca10 0.00068 0.00085 0.00046
Ag1 0.00116 0.00021 0.00001
Ag2 0.00003 -0.00089 0.00147
Ag3 0.00113 0.00010 -0.00012
Hg1 -0.00120 -0.00005 0.00088

Cl20 moved by -0.00252 0.01479 0.00000
Na1 -0.00005 0.00864 0.00306
Na2 -0.00103 0.00014 0.00146
Cl1 -0.00020 -0.00042 0.00073
Cl2 -0.00029 -0.00035 -0.00254
Cl3 0.00023 0.00071 -0.00085
Cl4 0.00096 0.00086 0.00012
Cl5 -0.00045 0.00020 -0.00183
Cl6 -0.00054 0.00072 0.00022
Cl7 0.00237 0.00206 0.00138
Cl8 0.00006 0.00033 -0.00040
Cl9 -0.00079 0.00042 0.00120
Cl10 0.00038 0.00134 0.00155
Cl11 0.00210 0.00082 0.00349
Cl12 -0.00086 -0.00099 -0.00171
Cl13 0.00000 0.00030 -0.00051
Cl14 -0.00065 0.00091 0.00009
Cl15 -0.00071 -0.00033 0.00050
Cl16 0.00012 -0.00062 -0.00111
Cl17 0.00017 0.00047 -0.00024
Cl18 -0.00158 0.00182 0.00468
Cl19 -0.00003 0.00038 -0.00145
Cl20 0.00969 -0.04340 0.00003
Cl21 0.00114 0.00514 -0.00279
Cl22 0.00085 -0.00145 -0.00046
Cl23 -0.00884 0.00748 -0.00003
Cl24 0.00053 -0.00060 0.00127
Cl25 0.00099 0.00147 -0.00105
Cl26 0.00045 -0.00026 -0.00017
Cl27 0.00056 0.00084 -0.00104
Cl28 0.00005 0.00013 0.00027
K1 0.00052 -0.00039 0.00071
K2 0.00035 -0.00063 0.00049
Ca1 -0.00040 -0.00275 -0.00107
Ca2 -0.00027 0.00050 0.00165
Ca3 -0.00038 0.00034 -0.00134
Ca4 -0.00051 -0.00109 -0.00153
Ca5 0.00263 0.00698 -0.00740
Ca6 -0.00728 0.00479 -0.00278
Ca7 0.00001 -0.00054 0.00021
Ca8 -0.00072 0.00888 0.00293
Ca9 0.00057 0.00062 0.00109
Ca10 0.00061 -0.00195 -0.00046
Ag1 0.00002 -0.00053 0.00083
Ag2 0.00102 -0.00102 0.00214
Ag3 0.00047 0.00049 -0.00052
Hg1 -0.00130 -0.00041 0.00118

Cl20 moved by 0.00252 -0.01479 0.00000
Na1 0.00134 -0.00884 -0.00183
Na2 -0.00035 -0.00033 0.00222
Cl1 0.00125 -0.00013 -0.00085
Cl2 -0.00039 -0.00043 -0.00228
Cl3 0.00001 0.00120 -0.00016
Cl4 0.00125 -0.00011 0.00122
Cl5 -0.00040 0.00067 -0.00098
Cl6 -0.00053 -0.00179 -0.00012
Cl7 -0.00367 -0.00220 -0.00212
Cl8 -0.00012 -0.00084 -0.00041
Cl9 0.00137 -0.00271 0.00153
Cl10 -0.00018 -0.00234 0.00136
Cl11 -0.00314 -0.00174 -0.00004
Cl12 0.00029 0.00182 0.00220
Cl13 -0.00013 0.00091 -0.00062
Cl14 -0.00021 -0.00159 -0.00019
Cl15 -0.00062 -0.00073 0.00095
Cl16 0.00039 -0.00049 -0.00202
Cl17 -0.00048 -0.00048 -0.00242
Cl18 0.00159 -0.00124 -0.00449
Cl19 -0.00029 -0.00035 -0.00267
Cl20 -0.01114 0.04511 0.00070
Cl21 -0.00176 -0.00438 0.00251
Cl22 0.00006 0.00273 0.00073
Cl23 0.00822 -0.00541 0.00275
Cl24 -0.00013 0.00127 0.00217
Cl25 -0.00121 -0.00175 0.00225
Cl26 0.00024 -0.00215 -0.00074
Cl27 0.00102 0.00049 -0.00157
Cl28 0.00152 0.00230 0.00059
K1 0.00037 -0.00098 0.00036
K2 0.00013 0.00075 0.00157
Ca1 -0.00040 0.00308 -0.00077
Ca2 -0.00034 -0.00149 0.00116
Ca3 0.00094 0.00154 -0.00305
Ca4 -0.00031 -0.00004 0.00101
Ca5 -0.00224 -0.00745 0.00726
Ca6 0.00708 -0.00701 -0.00023
Ca7 -0.00010 0.00146 0.00165
Ca8 0.00306 -0.00874 -0.00505
Ca9 0.00024 -0.00042 -0.00227
Ca10 0.00077 0.00205 0.00054
Ag1 -0.00126 0.00002 -0.00060
Ag2 0.00023 0.00074 -0.00058
Ag3 -0.00063 0.00032 0.00059
Hg1 -0.00134 -0.00029 0.00075

Cl20 moved by -0.00133 -0.00456 0.01423
Na1 0.00024 -0.00037 0.00263
Na2 -0.00088 -0.00062 0.00084
Cl1 -0.00019 0.00010 0.00043
Cl2 -0.00052 -0.00058 -0.00119
Cl3 -0.00011 0.00048 0.00042
Cl4 0.00105 0.00004 0.00076
Cl5 -0.00113 -0.00117 0.00312
Cl6 -0.00065 -0.00071 -0.00036
Cl7 -0.00047 0.00039 -0.00107
Cl8 -0.00008 -0.00021 -0.00018
Cl9 0.00037 -0.00136 0.00063
Cl10 0.00031 0.00049 0.00091
Cl11 0.00140 0.00087 0.00145
Cl12 0.00434 -0.00114 0.00606
Cl13 -0.00037 0.00050 -0.00001
Cl14 -0.00034 -0.00032 -0.00029
Cl15 -0.00066 -0.00073 0.00107
Cl16 0.00031 -0.00026 -0.00085
Cl17 0.00007 0.00040 -0.00052
Cl18 -0.00129 0.00387 0.00293
Cl19 -0.00005 0.00025 -0.00156
Cl20 0.00342 0.01348 -0.06277
Cl21 -0.00103 -0.00463 0.00023
Cl22 -0.00041 -0.00095 0.01345
Cl23 0.00018 0.00093 -0.00111
Cl24 -0.00185 -0.00044 0.00204
Cl25 -0.00079 -0.00152 0.00128
Cl26 0.00021 -0.00115 -0.00035
Cl27 0.00067 0.00050 -0.00067
Cl28 -0.00139 0.00123 -0.00011
K1 0.00021 -0.00031 -0.00029
K2 0.00029 -0.00041 0.00043
Ca1 -0.00045 0.00128 0.00026
Ca2 0.00129 -0.00041 -0.00050
Ca3 0.00094 0.00185 -0.00212
Ca4 -0.00042 -0.00091 -0.00106
Ca5 -0.00934 -0.00764 0.02857
Ca6 0.00716 -0.00236 0.00683
Ca7 0.00000 0.00013 0.00006
Ca8 0.00035 -0.00148 0.00174
Ca9 -0.00001 0.00187 -0.00304
Ca10 0.00066 0.00008 0.00019
Ag1 -0.00034 -0.00001 0.00108
Ag2 0.00003 0.00099 0.00092
Ag3 0.00067 -0.00023 0.00041
Hg1 -0.00141 0.00020 -0.00068

Cl20 moved by 0.00133 0.00456 -0.01423
Na1 0.00097 0.00115 -0.00117
Na2 -0.00051 0.00045 0.00285
Cl1 0.00126 -0.00064 -0.00056
Cl2 -0.00017 -0.00019 -0.00362
Cl3 0.00036 0.00142 -0.00145
Cl4 0.00116 0.00072 0.00058
Cl5 0.00031 0.00207 -0.00604
Cl6 -0.00042 -0.00036 0.00047
Cl7 -0.00077 -0.00050 0.00037
Cl8 0.00002 -0.00030 -0.00063
Cl9 0.00019 -0.00091 0.00211
Cl10 -0.00011 -0.00150 0.00199
Cl11 -0.00247 -0.00180 0.00196
Cl12 -0.00504 0.00203 -0.00574
Cl13 0.00025 0.00072 -0.00112
Cl14 -0.00051 -0.00035 0.00019
Cl15 -0.00066 -0.00034 0.00037
Cl16 0.00020 -0.00086 -0.00228
Cl17 -0.00038 -0.00041 -0.00215
Cl18 0.00131 -0.00334 -0.00271
Cl19 -0.00028 -0.00022 -0.00255
Cl20 -0.00589 -0.01288 0.06563
Cl21 0.00038 0.00537 -0.00043
Cl22 0.00131 0.00221 -0.01270
Cl23 -0.00054 0.00093 0.00386
Cl24 0.00221 0.00109 0.00140
Cl25 0.00059 0.00126 -0.00011
Cl26 0.00048 -0.00126 -0.00054
Cl27 0.00091 0.00083 -0.00194
Cl28 0.00300 0.00119 0.00099
K1 0.00068 -0.00106 0.00136
K2 0.00019 0.00053 0.00163
Ca1 -0.00035 -0.00097 -0.00211
Ca2 -0.00188 -0.00059 0.00332
Ca3 -0.00038 0.00004 -0.00225
Ca4 -0.00040 -0.00022 0.00055
Ca5 0.01070 0.00786 -0.03092
Ca6 -0.00740 0.00020 -0.00982
Ca7 -0.00008 0.00080 0.00180
Ca8 0.00204 0.00117 -0.00436
Ca9 0.00081 -0.00165 0.00191
Ca10 0.00072 0.00000 -0.00012
Ag1 -0.00093 -0.00050 -0.00087
Ag2 0.00121 -0.00129 0.00061
Ag3 -0.00084 0.00105 -0.00035
Hg1 -0.00123 -0.00094 0.00258

Cl21 moved by 0.01500 0.00000 0.00001
Na1 0.00068 0.00067 0.00092
Na2 -0.00069 -0.00046 0.00151
Cl1 0.00089 -0.00045 -0.00030
Cl2 -0.00033 -0.00198 0.00470
Cl3 0.00013 0.00112 -0.00031
Cl4 0.00593 0.00290 -0.00398
Cl5 -0.00068 0.00044 -0.00232
Cl6 0.00048 0.00329 0.00140
Cl7 -0.00019 0.00033 -0.00036
Cl8 -0.00010 -0.00012 -0.00024
Cl9 0.00002 -0.00148 0.00133
Cl10 -0.00036 -0.00128 0.00001
Cl11 -0.00097 -0.00236 0.00861
Cl12 0.00110 0.00442 0.00176
Cl13 0.00040 0.00041 -0.00051
Cl14 0.00162 -0.00457 -0.00019
Cl15 -0.00071 -0.00058 0.00070
Cl16 0.00049 -0.00048 -0.00182
Cl17 -0.00054 0.00024 -0.00126
Cl18 -0.00032 -0.00024 0.00003
Cl19 0.00009 0.00015 -0.00196
Cl20 -0.00123 0.00205 0.00019
Cl21 -0.03557 0.00449 -0.00627
Cl22 0.00010 0.00070 0.00019
Cl23 0.00714 0.00504 -0.00529
Cl24 0.00042 0.00069 0.00176
Cl25 0.00018 -0.00001 0.00056
Cl26 -0.00005 -0.00040 -0.00099
Cl27 0.00077 0.00057 -0.00133
Cl28 0.00325 -0.00223 -0.00007
K1 -0.00019 -0.00041 0.00076
K2 0.00047 0.00050 0.00091
Ca1 0.00173 -0.00201 -0.00154
Ca2 -0.00096 -0.00096 0.00048
Ca3 0.00031 0.00008 -0.00283
Ca4 -0.00133 -0.00101 -0.00142
Ca5 0.00188 -0.00045 -0.00014
Ca6 -0.00181 -0.00279 -0.00173
Ca7 0.00031 0.00048 0.00128
Ca8 0.00353 -0.00090 0.00054
Ca9 0.00061 0.00012 -0.00040
Ca10 -0.00100 -0.00154 0.00022
Ag1 0.00223 -0.00028 0.00118
Ag2 0.01199 -0.00195 0.00446
Ag3 0.00000 0.00081 0.00019
Hg1 0.00023 -0.00055 0.00156

Cl21 moved by -0.01500 0.00000 -0.00001
Na1 0.00052 0.00007 0.00055
Na2 -0.00070 0.00028 0.00218
Cl1 0.00018 -0.00009 0.00017
Cl2 -0.00033 0.00122 -0.00962
Cl3 0.00012 0.00078 -0.00071
Cl4 -0.00347 -0.00210 0.00518
Cl5 -0.00017 0.00043 -0.00052
Cl6 -0.00154 -0.00429 -0.00127
Cl7 -0.00108 -0.00047 -0.00036
Cl8 0.00003 -0.00040 -0.00057
Cl9 0.00053 -0.00083 0.00140
Cl10 0.00057 0.00028 0.00287
Cl11 -0.00013 0.00140 -0.00506
Cl12 -0.00171 -0.00364 -0.00135
Cl13 -0.00053 0.00081 -0.00062
Cl14 -0.00249 0.00399 0.00010
Cl15 -0.00062 -0.00049 0.00075
Cl16 0.00001 -0.00064 -0.00131
Cl17 0.00022 -0.00025 -0.00141
Cl18 0.00032 0.00084 0.00023
Cl19 -0.00041 -0.00012 -0.00215
Cl20 -0.00021 -0.00072 0.00088
Cl21 0.03562 -0.00387 0.00626
Cl22 0.00082 0.00056 0.00012
Cl23 -0.00776 -0.00319 0.00819
Cl24 -0.00003 -0.00004 0.00169
Cl25 -0.00037 -0.00024 0.00060
Cl26 0.00073 -0.00201 0.00010
Cl27 0.00081 0.00076 -0.00128
Cl28 -0.00167 0.00457 0.00090
K1 0.00108 -0.00096 0.00032
K2 0.00000 -0.00038 0.00115
Ca1 -0.00248 0.00216 -0.00037
Ca2 0.00035 -0.00003 0.00232
Ca3 0.00025 0.00180 -0.00156
Ca4 0.00052 -0.00013 0.00090
Ca5 -0.00153 0.00026 0.00000
Ca6 0.00154 0.00067 -0.00132
Ca7 -0.00039 0.00045 0.00059
Ca8 -0.00116 0.00045 -0.00322
Ca9 0.00018 0.00009 -0.00076
Ca10 0.00239 0.00163 -0.00015
Ag1 -0.00304 -0.00028 -0.00076
Ag2 -0.01194 0.00181 -0.00334
Ag3 -0.00016 0.00002 -0.00012
Hg1 -0.00286 -0.00016 0.00035

Cl21 moved by -0.00252 0.01479 0.00000
Na1 0.00097 -0.00176 0.00075
Na2 -0.00088 -0.00076 0.00117
Cl1 0.00045 -0.00045 -0.00018
Cl2 -0.00062 -0.00081 -0.00546
Cl3 0.00024 0.00097 -0.00009
Cl4 0.00096 -0.00162 0.00110
Cl5 -0.00120 -0.00040 0.00258
Cl6 0.00229 0.00066 0.00113
Cl7 -0.00038 0.00168 -0.00016
Cl8 0.00011 -0.00038 -0.00001
Cl9 0.00092 0.00372 0.00201
Cl10 -0.00069 -0.00073 0.00625
Cl11 -0.00131 -0.00077 -0.00208
Cl12 0.00271 0.00144 0.00143
Cl13 -0.00001 0.00048 -0.00076
Cl14 -0.00456 0.00341 -0.00105
Cl15 -0.00093 -0.00012 0.00125
Cl16 0.00038 0.00015 -0.00093
Cl17 0.00007 -0.00041 -0.00147
Cl18 -0.00028 0.00563 0.00100
Cl19 -0.00004 0.00028 -0.00265
Cl20 0.00197 0.00558 -0.00265
Cl21 0.00982 -0.08665 -0.02166
Cl22 0.00063 0.00047 -0.00031
Cl23 -0.00036 -0.00134 0.00207
Cl24 0.00051 0.00088 0.00124
Cl25 0.00010 0.00057 0.00108
Cl26 0.00208 0.00226 -0.00331
Cl27 0.00049 0.00109 -0.00085
Cl28 -0.00336 0.00419 0.00015
K1 0.00068 -0.00031 -0.00014
K2 0.00051 -0.00065 0.00154
Ca1 -0.00345 0.03284 0.01016
Ca2 -0.00032 0.00001 0.00204
Ca3 -0.00028 -0.00041 -0.00351
Ca4 -0.00022 0.00015 0.00065
Ca5 -0.00120 0.02657 0.00789
Ca6 -0.00110 -0.00161 -0.00022
Ca7 -0.00033 -0.00023 -0.00085
Ca8 0.00009 0.00326 0.00088
Ca9 0.00026 -0.00068 -0.00204
Ca10 0.00051 -0.00023 0.00121
Ag1 -0.00137 0.00144 0.00030
Ag2 -0.00253 0.00187 0.00040
Ag3 0.00038 -0.00169 0.00037
Hg1 -0.00173 0.00241 0.00172

Cl21 moved by 0.00252 -0.01479 0.00000
Na1 0.00024 0.00250 0.00071
Na2 -0.00050 0.00058 0.00253
Cl1 0.00061 -0.00009 0.00005
Cl2 -0.00006 0.00001 0.00070
Cl3 0.00001 0.00094 -0.00093
Cl4 0.00120 0.00235 0.00027
Cl5 0.00037 0.00131 -0.00547
Cl6 -0.00333 -0.00176 -0.00103
Cl7 -0.00089 -0.00182 -0.00057
Cl8 -0.00017 -0.00014 -0.00080
Cl9 -0.00034 -0.00593 0.00075
Cl10 0.00089 -0.00032 -0.00332
Cl11 0.00025 -0.00013 0.00548
Cl12 -0.00334 -0.00055 -0.00098
Cl13 -0.00012 0.00074 -0.00036
Cl14 0.00364 -0.00406 0.00093
Cl15 -0.00039 -0.00095 0.00020
Cl16 0.00013 -0.00127 -0.00221
Cl17 -0.00038 0.00038 -0.00120
Cl18 0.00027 -0.00514 -0.00077
Cl19 -0.00029 -0.00026 -0.00148
Cl20 -0.00349 -0.00436 0.00380
Cl21 -0.01042 0.08719 0.02134
Cl22 0.00028 0.00081 0.00064
Cl23 0.00002 0.00332 0.00061
Cl24 -0.00012 -0.00021 0.00223
Cl25 -0.00030 -0.00081 0.00009
Cl26 -0.00136 -0.00462 0.00235
Cl27 0.00108 0.00024 -0.00177
Cl28 0.00499 -0.00179 0.00071
K1 0.00021 -0.00108 0.00121
K2 -0.00002 0.00079 0.00053
Ca1 0.00255 -0.03005 -0.01107
Ca2 -0.00029 -0.00102 0.00074
Ca3 0.00082 0.00230 -0.00089
Ca4 -0.00059 -0.00126 -0.00115
Ca5 0.00164 -0.02918 -0.00895
Ca6 0.00085 -0.00056 -0.00284
Ca7 0.00024 0.00116 0.00272
Ca8 0.00228 -0.00374 -0.00354
Ca9 0.00055 0.00088 0.00088
Ca10 0.00087 0.00036 -0.00113
Ag1 0.00014 -0.00194 -0.00008
Ag2 0.00372 -0.00221 0.00114
Ag3 -0.00055 0.00250 -0.00028
Hg1 -0.00089 -0.00311 0.00018

Cl21 moved by -0.00133 -0.00456 0.01423
Na1 0.00054 0.00102 0.00115
Na2 -0.00070 -0.00020 0.00166
Cl1 0.00043 -0.00060 0.00057
Cl2 0.00088 -0.00151 0.00309
Cl3 0.00019 0.00116 -0.00019
Cl4 -0.00097 0.00049 -0.00019
Cl5 -0.00071 0.00164 0.00029
Cl6 -0.00013 0.00062 -0.00029
Cl7 -0.00077 -0.00044 -0.00076
Cl8 0.00005 -0.00005 -0.00015
Cl9 0.00027 -0.00103 0.00113
Cl10 -0.00051 0.00223 0.00499
Cl11 0.00203 -0.00211 0.00854
Cl12 0.00022 0.00160 -0.00018
Cl13 -0.00055 0.00023 0.00034
Cl14 0.00005 -0.00153 -0.00072
Cl15 -0.00079 -0.00026 0.00102
Cl16 0.00024 -0.00060 -0.00120
Cl17 -0.00024 -0.00051 -0.00017
Cl18 0.00004 0.00024 0.00000
Cl19 -0.00014 -0.00009 -0.00164
Cl20 -0.00215 -0.00378 0.00101
Cl21 -0.00438 0.00490 -0.01534
Cl22 0.00043 0.00023 0.00118
Cl23 -0.00362 0.00067 0.00102
Cl24 0.00019 0.00017 0.00215
Cl25 -0.00011 -0.00010 0.00082
Cl26 -0.00047 -0.00368 -0.00037
Cl27 0.00062 0.00092 -0.00095
Cl28 0.00097 0.00043 -0.00039
K1 0.00059 -0.00094 0.00050
K2 0.00008 0.00060 0.00069
Ca1 -0.00042 -0.00059 0.00112
Ca2 -0.00057 -0.00061 -0.00036
Ca3 0.00031 0.00066 -0.00249
Ca4 -0.00084 -0.00070 -0.00240
Ca5 0.00005 0.00015 0.00216
Ca6 0.00055 -0.00043 -0.00045
Ca7 -0.00026 0.00011 -0.00051
Ca8 0.00366 0.00168 -0.00693
Ca9 0.00030 -0.00023 -0.00180
Ca10 0.00100 0.00034 0.00083
Ag1 0.00109 -0.00047 0.00115
Ag2 0.00376 -0.00046 0.00166
Ag3 -0.00004 0.00086 0.00039
Hg1 -0.00015 0.00000 0.00001

Cl21 moved by 0.00133 0.00456 -0.01423
Na1 0.00067 -0.00027 0.00032
Na2 -0.00068 0.00002 0.00202
Cl1 0.00063 0.00006 -0.00070
Cl2 -0.00163 0.00074 -0.00800
Cl3 0.00006 0.00074 -0.00083
Cl4 0.00319 0.00027 0.00155
Cl5 -0.00012 -0.00080 -0.00318
Cl6 -0.00095 -0.00170 0.00038
Cl7 -0.00049 0.00030 0.00004
Cl8 -0.00011 -0.00046 -0.00067
Cl9 0.00028 -0.00127 0.00160
Cl10 0.00069 -0.00317 -0.00204
Cl11 -0.00300 0.00115 -0.00496
Cl12 -0.00081 -0.00073 0.00064
Cl13 0.00043 0.00098 -0.00146
Cl14 -0.00089 0.00084 0.00063
Cl15 -0.00053 -0.00080 0.00043
Cl16 0.00026 -0.00051 -0.00193
Cl17 -0.00007 0.00050 -0.00250
Cl18 -0.00005 0.00035 0.00025
Cl19 -0.00019 0.00013 -0.00247
Cl20 0.00067 0.00500 0.00008
Cl21 0.00367 -0.00420 0.01513
Cl22 0.00048 0.00103 -0.00087
Cl23 0.00317 0.00127 0.00168
Cl24 0.00019 0.00048 0.00129
Cl25 -0.00009 -0.00014 0.00034
Cl26 0.00117 0.00132 -0.00053
Cl27 0.00096 0.00041 -0.00166
Cl28 0.00058 0.00201 0.00124
K1 0.00031 -0.00043 0.00057
K2 0.00040 -0.00048 0.00137
Ca1 -0.00036 0.00070 -0.00304
Ca2 -0.00004 -0.00037 0.00317
Ca3 0.00025 0.00123 -0.00188
Ca4 0.00002 -0.00044 0.00187
Ca5 0.00031 -0.00031 -0.00227
Ca6 -0.00079 -0.00170 -0.00259
Ca7 0.00017 0.00082 0.00237
Ca8 -0.00125 -0.00211 0.00418
Ca9 0.00051 0.00044 0.00065
Ca10 0.00038 -0.00024 -0.00077
Ag1 -0.00233 -0.00005 -0.00095
Ag2 -0.00249 0.00014 -0.00005
Ag3 -0.00012 -0.00004 -0.00032
Hg1 -0.00247 -0.00070 0.00185

Cl22 moved by 0.01500 0.00000 0.00001
Na1 0.00076 0.00064 0.00100
Na2 -0.00058 -0.00043 0.00214
Cl1 0.00402 -0.00506 -0.00034
Cl2 -0.00086 -0.00105 -0.00625
Cl3 0.00174 0.00505 -0.00180
Cl4 0.00166 0.00032 0.00097
Cl5 -0.00069 -0.00028 0.00020
Cl6 -0.00051 -0.00033 0.00013
Cl7 -0.00066 0.00013 -0.00016
Cl8 0.00040 -0.00010 -0.00037
Cl9 0.00056 -0.00101 0.00150
Cl10 0.00001 -0.00050 0.00139
Cl11 0.00086 0.00069 0.00097
Cl12 -0.00054 0.00053 0.00004
Cl13 0.00831 0.00027 -0.00094
Cl14 -0.00044 -0.00047 -0.00017
Cl15 0.00080 -0.00168 0.00067
Cl16 0.00051 -0.00045 -0.00150
Cl17 -0.00008 0.00262 -0.00065
Cl18 -0.00007 0.00013 0.00010
Cl19 0.00004 0.00001 -0.00227
Cl20 -0.00224 0.00080 -0.00041
Cl21 -0.00069 0.00045 -0.00013
Cl22 -0.05511 0.00255 0.01047
Cl23 -0.00026 0.00071 0.00175
Cl24 0.00324 0.00184 0.00491
Cl25 -0.00108 0.00001 0.00046
Cl26 0.00027 -0.00080 -0.00014
Cl27 0.00055 -0.00022 -0.00103
Cl28 0.00109 0.00108 0.00060
K1 -0.00034 -0.00069 0.00061
K2 0.00059 0.00045 0.00137
Ca1 -0.00023 0.00012 -0.00095
Ca2 0.03310 -0.00097 -0.00606
Ca3 -0.00054 -0.00070 -0.00268
Ca4 -0.00275 -0.00077 -0.00041
Ca5 0.00035 -0.00011 -0.00029
Ca6 0.00057 -0.00067 -0.00301
Ca7 -0.00015 0.00064 0.00093
Ca8 0.00522 -0.00225 -0.00076
Ca9 0.00402 0.00089 -0.00106
Ca10 0.00039 -0.00016 0.00005
Ag1 -0.00092 -0.00033 0.00033
Ag2 0.00050 -0.00025 0.00120
Ag3 -0.00016 0.00036 -0.00003
Hg1 -0.00066 -0.00098 -0.00040

Cl22 moved by -0.01500 0.00000 -0.00001
Na1 0.00045 0.00010 0.00046
Na2 -0.00081 0.00026 0.00154
Cl1 -0.00297 0.00460 0.00020
Cl2 0.00020 0.00027 0.00146
Cl3 -0.00149 -0.00321 0.00080
Cl4 0.00054 0.00043 0.00037
Cl5 -0.00016 0.00115 -0.00307
Cl6 -0.00056 -0.00074 -0.00003
Cl7 -0.00060 -0.00027 -0.00057
Cl8 -0.00047 -0.00041 -0.00044
Cl9 -0.00001 -0.00127 0.00123
Cl10 0.00019 -0.00052 0.00151
Cl11 -0.00191 -0.00158 0.00244
Cl12 -0.00005 0.00032 0.00041
Cl13 -0.00840 0.00100 -0.00013
Cl14 -0.00041 -0.00020 0.00007
Cl15 -0.00212 0.00059 0.00078
Cl16 0.00000 -0.00067 -0.00163
Cl17 -0.00026 -0.00265 -0.00203
Cl18 0.00007 0.00045 0.00016
Cl19 -0.00036 0.00003 -0.00184
Cl20 0.00077 0.00051 0.00157
Cl21 0.00003 0.00021 -0.00008
Cl22 0.05871 -0.00155 -0.01109
Cl23 -0.00014 0.00122 0.00098
Cl24 -0.00291 -0.00122 -0.00151
Cl25 0.00090 -0.00023 0.00072
Cl26 0.00042 -0.00161 -0.00075
Cl27 0.00103 0.00156 -0.00159
Cl28 0.00047 0.00135 0.00025
K1 0.00124 -0.00068 0.00046
K2 -0.00011 -0.00033 0.00070
Ca1 -0.00057 0.00020 -0.00090
Ca2 -0.03639 0.00010 0.00970
Ca3 0.00108 0.00260 -0.00169
Ca4 0.00195 -0.00039 -0.00011
Ca5 0.00003 -0.00023 0.00009
Ca6 -0.00084 -0.00146 -0.00004
Ca7 0.00007 0.00030 0.00093
Ca8 -0.00280 0.00177 -0.00191
Ca9 -0.00322 -0.00055 -0.00010
Ca10 0.00099 0.00025 0.00002
Ag1 -0.00033 -0.00019 -0.00011
Ag2 0.00074 -0.00004 0.00035
Ag3 0.00000 0.00047 0.00010
Hg1 -0.00196 0.00027 0.00230

Cl22 moved by -0.00252 0.01479 0.00000
Na1 0.00080 0.00075 -0.00036
Na2 -0.00099 -0.00094 0.00244
Cl1 -0.00675 0.00471 0.00136
Cl2 -0.00074 -0.00125 -0.00083
Cl3 0.00478 0.00268 -0.00206
Cl4 0.00096 0.00034 0.00057
Cl5 -0.00138 0.00040 -0.00684
Cl6 -0.00029 0.00027 0.00044
Cl7 -0.00053 -0.00021 -0.00008
Cl8 0.00005 0.00167 -0.00059
Cl9 0.00023 -0.00092 0.00191
Cl10 0.00046 0.00259 0.00141
Cl11 0.00145 0.00012 0.00077
Cl12 -0.00016 0.00007 -0.00053
Cl13 -0.00123 -0.00053 -0.00010
Cl14 -0.00052 0.00012 0.00021
Cl15 -0.00328 0.00160 0.00111
Cl16 0.00032 0.00015 -0.00177
Cl17 0.00247 0.00833 0.00177
Cl18 0.00004 0.00044 -0.00022
Cl19 -0.00009 0.00040 -0.00136
Cl20 -0.00025 -0.00143 -0.00153
Cl21 -0.00020 0.00016 -0.00056
Cl22 0.01198 -0.06218 0.01082
Cl23 -0.00119 0.00095 -0.00021
Cl24 0.00012 -0.00158 0.00193
Cl25 0.00183 0.00232 0.00365
Cl26 0.00037 -0.00101 -0.00021
Cl27 0.00028 0.00553 -0.00286
Cl28 0.00052 0.00087 -0.00011
K1 0.00071 -0.00015 0.00142
K2 0.00043 -0.00080 0.00020
Ca1 -0.00059 -0.00078 -0.00067
Ca2 -0.00759 0.00730 0.00173
Ca3 -0.00098 0.00029 -0.00397
Ca4 0.00012 -0.00124 -0.00121
Ca5 -0.00036 -0.00022 0.00222
Ca6 0.00037 0.00009 -0.00079
Ca7 0.00085 -0.00383 0.00067
Ca8 -0.00105 0.00925 -0.00611
Ca9 -0.00039 0.02372 -0.00417
Ca10 0.00065 -0.00028 -0.00053
Ag1 -0.00055 -0.00060 0.00084
Ag2 0.00064 -0.00014 0.00108
Ag3 -0.00006 0.00037 -0.00001
Hg1 -0.00127 0.00261 0.00113

Cl22 moved by 0.00252 -0.01479 0.00000
Na1 0.00041 -0.00001 0.00184
Na2 -0.00039 0.00076 0.00123
Cl1 0.00766 -0.00517 -0.00147
Cl2 0.00008 0.00045 -0.00404
Cl3 -0.00458 -0.00077 0.00106
Cl4 0.00123 0.00042 0.00076
Cl5 0.00056 0.00050 0.00405
Cl6 -0.00078 -0.00135 -0.00035
Cl7 -0.00074 0.00008 -0.00064
Cl8 -0.00011 -0.00218 -0.00022
Cl9 0.00033 -0.00136 0.00082
Cl10 -0.00025 -0.00357 0.00149
Cl11 -0.00249 -0.00105 0.00267
Cl12 -0.00044 0.00079 0.00098
Cl13 0.00112 0.00173 -0.00104
Cl14 -0.00033 -0.00081 -0.00032
Cl15 0.00200 -0.00268 0.00034
Cl16 0.00019 -0.00127 -0.00135
Cl17 -0.00271 -0.00814 -0.00435
Cl18 -0.00004 0.00014 0.00047
Cl19 -0.00023 -0.00038 -0.00275
Cl20 -0.00122 0.00272 0.00270
Cl21 -0.00046 0.00051 0.00035
Cl22 -0.01118 0.06469 -0.01049
Cl23 0.00076 0.00098 0.00292
Cl24 0.00030 0.00226 0.00156
Cl25 -0.00206 -0.00259 -0.00253
Cl26 0.00032 -0.00142 -0.00070
Cl27 0.00130 -0.00428 0.00029
Cl28 0.00103 0.00155 0.00097
K1 0.00018 -0.00123 -0.00035
K2 0.00005 0.00094 0.00185
Ca1 -0.00022 0.00110 -0.00115
Ca2 0.00697 -0.00837 0.00107
Ca3 0.00154 0.00158 -0.00040
Ca4 -0.00093 0.00015 0.00068
Ca5 0.00073 -0.00013 -0.00242
Ca6 -0.00062 -0.00222 -0.00227
Ca7 -0.00096 0.00477 0.00118
Ca8 0.00343 -0.00875 0.00270
Ca9 0.00134 -0.02582 0.00346
Ca10 0.00074 0.00039 0.00061
Ag1 -0.00070 0.00009 -0.00061
Ag2 0.00060 -0.00016 0.00048
Ag3 -0.00010 0.00045 0.00008
Hg1 -0.00134 -0.00332 0.00084

Cl22 moved by -0.00133 -0.00456 0.01423
Na1 0.00064 -0.00079 0.00036
Na2 -0.00058 0.00044 0.00140
Cl1 0.00349 -0.00125 -0.00203
Cl2 -0.00262 0.00071 0.00112
Cl3 -0.00318 -0.00190 -0.00028
Cl4 0.00157 0.00029 0.00173
Cl5 0.00046 -0.00180 0.00349
Cl6 -0.00061 -0.00080 0.00025
Cl7 -0.00041 0.00051 0.00000
Cl8 -0.00012 -0.00106 -0.00062
Cl9 0.00019 -0.00097 0.00156
Cl10 -0.00026 -0.00306 0.00140
Cl11 -0.00294 -0.00170 0.00237
Cl12 -0.00011 0.00005 0.00150
Cl13 -0.00051 0.00179 -0.00094
Cl14 -0.00034 -0.00007 0.00035
Cl15 0.00020 -0.00104 0.00009
Cl16 0.00023 -0.00088 -0.00153
Cl17 -0.00063 -0.00109 -0.00343
Cl18 -0.00021 0.00050 0.00088
Cl19 -0.00020 0.00007 -0.00244
Cl20 -0.00122 0.00061 0.01392
Cl21 -0.00029 -0.00008 0.00092
Cl22 0.01520 0.03171 -0.03710
Cl23 0.00094 0.00039 0.00284
Cl24 0.00200 0.00165 0.00126
Cl25 -0.00020 0.00039 -0.00078
Cl26 0.00028 -0.00031 0.00044
Cl27 0.00109 -0.00143 -0.00080
Cl28 0.00100 0.00126 0.00116
K1 0.00027 -0.00050 0.00004
K2 0.00021 -0.00024 0.00140
Ca1 -0.00029 0.00051 -0.00215
Ca2 -0.01297 -0.00401 0.00884
Ca3 0.00046 0.00072 -0.00065
Ca4 -0.00028 -0.00050 0.00143
Ca5 0.00142 0.00092 -0.00423
Ca6 -0.00210 -0.00145 -0.00330
Ca7 -0.00035 0.00203 0.00173
Ca8 0.00180 -0.00546 0.00519
Ca9 -0.00006 -0.01260 0.00454
Ca10 0.00051 -0.00056 -0.00052
Ag1 -0.00062 0.00020 -0.00105
Ag2 0.00079 0.00033 -0.00064
Ag3 -0.00008 0.00023 -0.00035
Hg1 -0.00160 -0.00174 0.00266

Cl22 moved by 0.00133 0.00456 -0.01423
Na1 0.00057 0.00154 0.00109
Na2 -0.00080 -0.00061 0.00229
Cl1 -0.00241 0.00067 0.00192
Cl2 0.00187 -0.00147 -0.00587
Cl3 0.00341 0.00379 -0.00076
Cl4 0.00063 0.00046 -0.00039
Cl5 -0.00127 0.00259 -0.00625
Cl6 -0.00046 -0.00026 -0.00014
Cl7 -0.00086 -0.00065 -0.00072
Cl8 0.00005 0.00055 -0.00019
Cl9 0.00037 -0.00130 0.00119
Cl10 0.00047 0.00210 0.00151
Cl11 0.00192 0.00080 0.00106
Cl12 -0.00049 0.00080 -0.00106
Cl13 0.00041 -0.00058 -0.00021
Cl14 -0.00052 -0.00060 -0.00045
Cl15 -0.00154 -0.00001 0.00136
Cl16 0.00028 -0.00023 -0.00161
Cl17 0.00031 0.00103 0.00077
Cl18 0.00021 0.00006 -0.00064
Cl19 -0.00013 -0.00003 -0.00168
Cl20 -0.00023 0.00069 -0.01329
Cl21 -0.00037 0.00075 -0.00113
Cl22 -0.01417 -0.03082 0.03812
Cl23 -0.00136 0.00154 -0.00012
Cl24 -0.00161 -0.00100 0.00222
Cl25 0.00001 -0.00060 0.00196
Cl26 0.00041 -0.00210 -0.00134
Cl27 0.00048 0.00277 -0.00181
Cl28 0.00056 0.00116 -0.00030
K1 0.00062 -0.00088 0.00104
K2 0.00027 0.00036 0.00067
Ca1 -0.00052 -0.00020 0.00031
Ca2 0.01216 0.00309 -0.00611
Ca3 0.00008 0.00116 -0.00374
Ca4 -0.00055 -0.00063 -0.00195
Ca5 -0.00106 -0.00127 0.00406
Ca6 0.00188 -0.00067 0.00023
Ca7 0.00026 -0.00110 0.00013
Ca8 0.00056 0.00581 -0.00835
Ca9 0.00093 0.01235 -0.00572
Ca10 0.00087 0.00065 0.00060
Ag1 -0.00063 -0.00072 0.00127
Ag2 0.00046 -0.00062 0.00220
Ag3 -0.00009 0.00060 0.00042
Hg1 -0.00097 0.00107 -0.00059

Cl23 moved by 0.01500 0.00000 0.00001
Na1 0.00065 0.00118 0.00103
Na2 -0.00060 0.00005 0.00186
Cl1 -0.00131 -0.00027 -0.00034
Cl2 -0.00067 -0.00051 -0.00179
Cl3 -0.00004 0.00098 -0.00057
Cl4 0.00253 -0.00239 0.00688
Cl5 -0.00016 0.00060 -0.00139
Cl6 0.00098 -0.00249 -0.00012
Cl7 -0.00095 0.00031 -0.00029
Cl8 0.00022 -0.00029 -0.00044
Cl9 0.00078 -0.00100 0.00118
Cl10 0.00286 0.00328 0.00358
Cl11 0.00749 0.00086 -0.00264
Cl12 -0.00105 -0.00074 -0.00091
Cl13 -0.00025 0.00055 -0.00031
Cl14 -0.00102 0.00035 -0.00038
Cl15 -0.00048 -0.00032 0.00080
Cl16 0.00022 -0.00041 -0.00099
Cl17 0.00054 0.00013 -0.00041
Cl18 0.00051 0.00015 -0.00009
Cl19 -0.00028 -0.00017 -0.00181
Cl20 0.00436 -0.00721 -0.00112
Cl21 0.00719 0.00143 -0.00268
Cl22 0.00039 -0.00038 0.00105
Cl23 -0.04558 0.00183 -0.00434
Cl24 -0.00010 0.00122 0.00107
Cl25 -0.00051 -0.00026 0.00058
Cl26 0.00071 -0.00123 -0.00054
Cl27 0.00066 0.00074 -0.00114
Cl28 0.00397 0.00510 0.00327
K1 0.00064 -0.00099 0.00005
K2 0.00026 0.00012 0.00088
Ca1 -0.00183 -0.00153 -0.00030
Ca2 0.00047 -0.00018 0.00127
Ca3 0.00024 0.00097 -0.00167
Ca4 -0.00010 -0.00017 0.00065
Ca5 -0.00217 0.00069 0.00168
Ca6 0.00451 0.00163 0.00033
Ca7 -0.00055 -0.00001 -0.00027
Ca8 0.00809 -0.00202 0.00311
Ca9 0.00045 0.00033 -0.00088
Ca10 0.00113 0.00138 -0.00015
Ag1 0.00842 -0.00270 0.00061
Ag2 0.00186 0.00206 -0.00466
Ag3 -0.00023 -0.00022 -0.00016
Hg1 -0.00222 -0.00041 0.00051

Cl23 moved by -0.01500 0.00000 -0.00001
Na1 0.00056 -0.00043 0.00044
Na2 -0.00079 -0.00023 0.00182
Cl1 0.00239 -0.00027 0.00017
Cl2 0.00000 -0.00027 -0.00305
Cl3 0.00029 0.00092 -0.00045
Cl4 -0.00028 0.00318 -0.00564
Cl5 -0.00068 0.00028 -0.00146
Cl6 -0.00207 0.00146 0.00021
Cl7 -0.00031 -0.00041 -0.00042
Cl8 -0.00028 -0.00021 -0.00037
Cl9 -0.00022 -0.00128 0.00155
Cl10 -0.00262 -0.00422 -0.00064
Cl11 -0.00866 -0.00181 0.00617
Cl12 0.00043 0.00164 0.00140
Cl13 0.00012 0.00066 -0.00082
Cl14 0.00017 -0.00105 0.00028
Cl15 -0.00085 -0.00074 0.00065
Cl16 0.00030 -0.00070 -0.00214
Cl17 -0.00085 -0.00013 -0.00223
Cl18 -0.00052 0.00043 0.00033
Cl19 -0.00004 0.00020 -0.00230
Cl20 -0.00575 0.00837 0.00218
Cl21 -0.00770 -0.00073 0.00239
Cl22 0.00052 0.00163 -0.00073
Cl23 0.04563 -0.00015 0.00683
Cl24 0.00050 -0.00056 0.00237
Cl25 0.00031 0.00002 0.00059
Cl26 -0.00002 -0.00119 -0.00036
Cl27 0.00092 0.00059 -0.00147
Cl28 -0.00245 -0.00277 -0.00248
K1 0.00025 -0.00038 0.00103
K2 0.00022 0.00001 0.00117
Ca1 0.00104 0.00186 -0.00153
Ca2 -0.00108 -0.00081 0.00154
Ca3 0.00032 0.00090 -0.00271
Ca4 -0.00074 -0.00096 -0.00119
Ca5 0.00257 -0.00105 -0.00185
Ca6 -0.00472 -0.00362 -0.00332
Ca7 0.00046 0.00092 0.00212
Ca8 -0.00505 0.00145 -0.00521
Ca9 0.00036 -0.00012 -0.00028
Ca10 0.00024 -0.00129 0.00022
Ag1 -0.01083 0.00246 -0.00066
Ag2 -0.00071 -0.00233 0.00618
Ag3 0.00006 0.00105 0.00023
Hg1 -0.00041 -0.00030 0.00140

Cl23 moved by -0.00252 0.01479 0.00000
Na1 0.00090 -0.00138 0.00037
Na2 -0.00067 -0.00052 0.00141
Cl1 0.00105 -0.00190 -0.00050
Cl2 -0.00085 -0.00104 -0.00175
Cl3 0.00004 0.00117 -0.00065
Cl4 -0.00253 0.00192 -0.00451
Cl5 -0.00068 -0.00022 -0.00121
Cl6 -0.00148 0.00185 0.00033
Cl7 -0.00086 0.00465 0.00108
Cl8 0.00005 0.00001 -0.00020
Cl9 0.00032 -0.00004 0.00151
Cl10 0.00284 0.00144 0.00393
Cl11 -0.00287 -0.00157 0.00293
Cl12 -0.00113 -0.00018 0.00320
Cl13 0.00047 0.00040 -0.00112
Cl14 -0.00031 0.00317 -0.00047
Cl15 -0.00056 -0.00014 0.00068
Cl16 0.00041 -0.00036 -0.00113
Cl17 -0.00029 -0.00015 -0.00159
Cl18 -0.00021 0.00103 0.00060
Cl19 -0.00012 0.00034 -0.00224
Cl20 -0.00864 0.00711 0.00182
Cl21 0.00244 -0.00149 -0.00012
Cl22 0.00022 0.00075 -0.00064
Cl23 0.00851 -0.05458 -0.00301
Cl24 0.00121 0.00338 -0.00099
Cl25 -0.00018 0.00049 0.00055
Cl26 0.00029 -0.00053 -0.00044
Cl27 0.00064 0.00085 -0.00118
Cl28 0.00308 0.00031 0.00154
K1 0.00019 -0.00002 0.00057
K2 0.00023 -0.00022 0.00128
Ca1 -0.00123 -0.00111 -0.00067
Ca2 -0.00040 0.00020 0.00346
Ca3 0.00010 -0.00163 -0.00239
Ca4 -0.00060 -0.00032 -0.00063
Ca5 0.00121 0.00171 -0.00204
Ca6 0.00103 0.03210 0.00656
Ca7 -0.00014 -0.00008 -0.00020
Ca8 -0.00155 0.00547 -0.00322
Ca9 0.00062 -0.00042 -0.00029
Ca10 0.00133 -0.00281 0.00032
Ag1 -0.00305 0.00079 0.00059
Ag2 0.00198 0.00179 -0.00326
Ag3 -0.00032 -0.00010 -0.00024
Hg1 -0.00049 -0.00009 0.00198

Cl23 moved by 0.00252 -0.01479 0.00000
Na1 0.00030 0.00213 0.00110
Na2 -0.00072 0.00035 0.00228
Cl1 0.00003 0.00136 0.00030
Cl2 0.00018 0.00026 -0.00308
Cl3 0.00021 0.00074 -0.00037
Cl4 0.00473 -0.00118 0.00582
Cl5 -0.00016 0.00110 -0.00164
Cl6 0.00039 -0.00291 -0.00023
Cl7 -0.00040 -0.00485 -0.00182
Cl8 -0.00012 -0.00053 -0.00061
Cl9 0.00023 -0.00224 0.00123
Cl10 -0.00259 -0.00244 -0.00100
Cl11 0.00180 0.00065 0.00050
Cl12 0.00053 0.00109 -0.00276
Cl13 -0.00059 0.00083 -0.00001
Cl14 -0.00052 -0.00380 0.00036
Cl15 -0.00077 -0.00093 0.00077
Cl16 0.00010 -0.00076 -0.00201
Cl17 -0.00003 0.00013 -0.00108
Cl18 0.00021 -0.00046 -0.00035
Cl19 -0.00020 -0.00032 -0.00188
Cl20 0.00737 -0.00595 -0.00075
Cl21 -0.00316 0.00214 -0.00007
Cl22 0.00069 0.00052 0.00095
Cl23 -0.00877 0.05904 0.00670
Cl24 -0.00083 -0.00276 0.00448
Cl25 -0.00001 -0.00073 0.00062
Cl26 0.00039 -0.00188 -0.00046
Cl27 0.00094 0.00048 -0.00143
Cl28 -0.00154 0.00214 -0.00069
K1 0.00070 -0.00136 0.00051
K2 0.00025 0.00035 0.00079
Ca1 0.00042 0.00145 -0.00117
Ca2 -0.00021 -0.00121 -0.00067
Ca3 0.00046 0.00353 -0.00200
Ca4 -0.00022 -0.00080 0.00012
Ca5 -0.00083 -0.00209 0.00186
Ca6 -0.00161 -0.03657 -0.01046
Ca7 0.00006 0.00101 0.00207
Ca8 0.00400 -0.00588 0.00056
Ca9 0.00019 0.00063 -0.00087
Ca10 0.00005 0.00293 -0.00023
Ag1 0.00175 -0.00137 -0.00039
Ag2 -0.00073 -0.00212 0.00475
Ag3 0.00016 0.00092 0.00032
Hg1 -0.00214 -0.00062 -0.00006

Cl23 moved by -0.00133 -0.00456 0.01423
Na1 0.00055 0.00121 0.00137
Na2 -0.00061 -0.00067 0.00102
Cl1 -0.00152 -0.00047 0.01261
Cl2 0.00097 -0.00003 -0.00390
Cl3 0.00012 0.00051 0.00016
Cl4 0.00811 -0.00321 0.00712
Cl5 -0.00033 0.00083 -0.00072
Cl6 -0.00024 -0.00136 -0.00080
Cl7 -0.00058 -0.00085 -0.00084
Cl8 -0.00008 0.00005 -0.00032
Cl9 0.00010 -0.00143 0.00070
Cl10 0.00134 0.00162 0.00091
Cl11 0.00022 -0.00035 0.00117
Cl12 -0.00181 0.00649 0.00391
Cl13 -0.00110 0.00008 0.00056
Cl14 -0.00072 -0.00396 -0.00002
Cl15 -0.00074 -0.00050 0.00094
Cl16 0.00044 -0.00029 -0.00090
Cl17 0.00025 0.00014 -0.00002
Cl18 -0.00017 0.00039 -0.00002
Cl19 -0.00040 -0.00003 -0.00082
Cl20 0.00168 -0.00147 -0.00245
Cl21 -0.00857 0.00035 -0.00078
Cl22 0.00090 -0.00071 0.00133
Cl23 -0.00214 0.01236 -0.04830
Cl24 -0.00054 -0.00297 0.00236
Cl25 -0.00005 -0.00033 0.00039
Cl26 0.00060 -0.00184 -0.00053
Cl27 0.00071 0.00100 -0.00101
Cl28 0.00113 0.00272 0.00028
K1 0.00021 -0.00101 -0.00046
K2 0.00002 -0.00007 -0.00021
Ca1 -0.00006 0.00115 0.00114
Ca2 0.00013 0.00166 -0.00101
Ca3 0.00029 0.00218 -0.00172
Ca4 0.00144 -0.00086 -0.00153
Ca5 0.00087 -0.00177 0.00124
Ca6 0.00090 0.00031 0.00390
Ca7 -0.00028 -0.00015 0.00000
Ca8 0.00342 -0.00272 0.00415
Ca9 0.00032 0.00048 -0.00137
Ca10 0.00019 0.00217 0.00002
Ag1 0.00283 -0.00068 0.00049
Ag2 -0.00532 -0.00820 0.02282
Ag3 0.00001 0.00033 0.00017
Hg1 -0.00253 -0.00010 -0.00104

Cl23 moved by 0.00133 0.00456 -0.01423
Na1 0.00066 -0.00047 0.00009
Na2 -0.00078 0.00050 0.00267
Cl1 0.00255 -0.00006 -0.01231
Cl2 -0.00168 -0.00078 -0.00082
Cl3 0.00013 0.00140 -0.00118
Cl4 -0.00607 0.00402 -0.00590
Cl5 -0.00051 0.00004 -0.00213
Cl6 -0.00082 0.00028 0.00091
Cl7 -0.00069 0.00074 0.00013
Cl8 0.00001 -0.00056 -0.00049
Cl9 0.00045 -0.00085 0.00204
Cl10 -0.00115 -0.00263 0.00197
Cl11 -0.00124 -0.00056 0.00223
Cl12 0.00124 -0.00575 -0.00353
Cl13 0.00097 0.00114 -0.00169
Cl14 -0.00012 0.00336 -0.00009
Cl15 -0.00059 -0.00057 0.00051
Cl16 0.00006 -0.00082 -0.00224
Cl17 -0.00056 -0.00016 -0.00265
Cl18 0.00017 0.00018 0.00027
Cl19 0.00007 0.00007 -0.00328
Cl20 -0.00318 0.00282 0.00351
Cl21 0.00804 0.00031 0.00060
Cl22 0.00001 0.00197 -0.00101
Cl23 0.00082 -0.01129 0.05226
Cl24 0.00091 0.00358 0.00109
Cl25 -0.00014 0.00009 0.00077
Cl26 0.00008 -0.00057 -0.00036
Cl27 0.00087 0.00033 -0.00160
Cl28 0.00045 -0.00028 0.00059
K1 0.00068 -0.00036 0.00153
K2 0.00045 0.00020 0.00227
Ca1 -0.00075 -0.00082 -0.00299
Ca2 -0.00074 -0.00264 0.00380
Ca3 0.00026 -0.00029 -0.00266
Ca4 -0.00224 -0.00028 0.00103
Ca5 -0.00051 0.00142 -0.00144
Ca6 -0.00113 -0.00226 -0.00687
Ca7 0.00019 0.00107 0.00186
Ca8 -0.00066 0.00225 -0.00663
Ca9 0.00048 -0.00027 0.00022
Ca10 0.00119 -0.00208 0.00004
Ag1 -0.00406 0.00014 -0.00025
Ag2 0.00710 0.00860 -0.02316
Ag3 -0.00018 0.00049 -0.00010
Hg1 -0.00006 -0.00061 0.00297

Cl24 moved by 0.01500 0.00000 0.00001
Na1 -0.00029 0.00086 0.00101
Na2 -0.00068 0.00010 0.00195
Cl1 0.00001 0.00035 0.00026
Cl2 0.00001 -0.00022 -0.00165
Cl3 -0.00067 -0.00017 0.00069
Cl4 0.00097 0.00039 0.00056
Cl5 -0.00020 0.00041 -0.00144
Cl6 -0.00079 -0.00026 0.00035
Cl7 -0.00110 -0.00111 -0.00158
Cl8 -0.00013 0.00008 -0.00066
Cl9 0.00282 0.00224 0.00396
Cl10 0.00032 -0.00020 0.00142
Cl11 0.00048 -0.00121 0.00173
Cl12 0.00009 0.00060 -0.00053
Cl13 0.00084 -0.00035 -0.00274
Cl14 -0.00016 -0.00018 0.00006
Cl15 0.00101 0.00096 -0.00044
Cl16 0.00017 -0.00051 -0.00178
Cl17 0.00002 0.00025 -0.00131
Cl18 0.00031 0.00005 0.00013
Cl19 -0.00023 -0.00006 -0.00216
Cl20 0.00168 0.00141 -0.00116
Cl21 -0.00011 0.00069 0.00003
Cl22 0.00357 0.00107 0.00252
Cl23 -0.00050 0.00195 0.00089
Cl24 -0.02218 -0.00761 0.00387
Cl25 0.00115 -0.00252 0.00079
Cl26 0.00025 -0.00104 -0.00019
Cl27 0.00104 0.00067 -0.00131
Cl28 0.00085 0.00075 0.00145
K1 0.00068 -0.00072 0.00080
K2 0.00020 -0.00003 0.00094
Ca1 -0.00055 -0.00094 -0.00130
Ca2 0.00482 0.00310 0.01215
Ca3 0.00310 -0.00121 -0.00189
Ca4 -0.00011 -0.00009 0.00001
Ca5 -0.00076 -0.00029 0.00056
Ca6 0.00629 0.00430 -0.01517
Ca7 -0.00020 -0.00032 0.00117
Ca8 -0.00016 -0.00210 -0.00152
Ca9 -0.00106 0.00112 -0.00131
Ca10 0.00081 0.00034 0.00005
Ag1 -0.00038 -0.00006 -0.00007
Ag2 0.00067 -0.00034 0.00082
Ag3 0.00006 0.00043 -0.00068
Hg1 -0.00195 -0.00057 0.00071

Cl24 moved by -0.01500 0.00000 -0.00001
Na1 0.00150 -0.00011 0.00046
Na2 -0.00071 -0.00028 0.00174
Cl1 0.00105 -0.00090 -0.00039
Cl2 -0.00069 -0.00056 -0.00318
Cl3 0.00091 0.00209 -0.00173
Cl4 0.00124 0.00036 0.00078
Cl5 -0.00064 0.00047 -0.00142
Cl6 -0.00028 -0.00080 -0.00024
Cl7 -0.00017 0.00098 0.00087
Cl8 0.00007 -0.00058 -0.00016
Cl9 -0.00230 -0.00459 -0.00127
Cl10 -0.00012 -0.00080 0.00148
Cl11 -0.00156 0.00032 0.00171
Cl12 -0.00069 0.00025 0.00099
Cl13 -0.00097 0.00158 0.00165
Cl14 -0.00069 -0.00049 -0.00017
Cl15 -0.00236 -0.00206 0.00191
Cl16 0.00034 -0.00061 -0.00135
Cl17 -0.00034 -0.00027 -0.00136
Cl18 -0.00031 0.00052 0.00012
Cl19 -0.00009 0.00009 -0.00195
Cl20 -0.00309 -0.00008 0.00220
Cl21 -0.00056 -0.00002 -0.00024
Cl22 -0.00258 0.00021 -0.00215
Cl23 0.00009 -0.00002 0.00184
Cl24 0.02286 0.00806 -0.00031
Cl25 -0.00133 0.00224 0.00038
Cl26 0.00044 -0.00137 -0.00071
Cl27 0.00053 0.00066 -0.00130
Cl28 0.00071 0.00169 -0.00061
K1 0.00021 -0.00065 0.00028
K2 0.00029 0.00016 0.00112
Ca1 -0.00025 0.00127 -0.00055
Ca2 -0.00558 -0.00407 -0.00932
Ca3 -0.00258 0.00328 -0.00251
Ca4 -0.00071 -0.00105 -0.00053
Ca5 0.00113 -0.00006 -0.00074
Ca6 -0.00670 -0.00639 0.01201
Ca7 0.00011 0.00125 0.00069
Ca8 0.00255 0.00165 -0.00120
Ca9 0.00188 -0.00091 0.00016
Ca10 0.00057 -0.00026 0.00002
Ag1 -0.00087 -0.00047 0.00029
Ag2 0.00057 0.00005 0.00073
Ag3 -0.00022 0.00039 0.00075
Hg1 -0.00068 -0.00014 0.00120

Cl24 moved by -0.00252 0.01479 0.00000
Na1 0.00073 0.00115 -0.00008
Na2 -0.00061 -0.00035 0.00242
Cl1 0.00102 0.00243 0.00196
Cl2 0.00007 -0.00021 -0.00103
Cl3 -0.00142 0.00203 -0.00605
Cl4 0.00079 0.00092 0.00076
Cl5 -0.00054 -0.00004 -0.00225
Cl6 -0.00064 0.00158 0.00182
Cl7 -0.00148 0.00002 0.00292
Cl8 0.00001 0.00266 -0.00197
Cl9 0.00342 0.00092 0.00443
Cl10 0.00034 0.00076 0.00153
Cl11 -0.00189 0.00095 0.00184
Cl12 0.00032 0.00041 -0.00157
Cl13 -0.00167 0.00060 0.00155
Cl14 -0.00035 0.00046 0.00041
Cl15 0.00138 0.00024 -0.00079
Cl16 0.00040 -0.00052 -0.00208
Cl17 0.00000 0.00069 -0.00110
Cl18 0.00004 -0.00020 0.00012
Cl19 -0.00027 0.00046 -0.00158
Cl20 0.00038 -0.00016 -0.00004
Cl21 -0.00001 0.00088 -0.00006
Cl22 0.00143 -0.00111 0.00074
Cl23 0.00074 0.00404 -0.00087
Cl24 -0.00369 -0.05032 0.00597
Cl25 -0.00426 0.00199 0.00029
Cl26 0.00041 -0.00068 0.00020
Cl27 0.00073 0.00140 -0.00168
Cl28 -0.00039 0.00090 -0.00112
K1 0.00026 -0.00015 0.00127
K2 0.00014 -0.00039 0.00057
Ca1 -0.00089 -0.00177 -0.00171
Ca2 0.00147 0.00534 0.00596
Ca3 0.00027 0.02697 -0.00431
Ca4 0.00081 -0.00314 -0.00147
Ca5 0.00032 0.00019 0.00078
Ca6 0.00268 0.00479 -0.00760
Ca7 -0.00058 -0.00119 0.00136
Ca8 -0.00070 -0.00165 -0.00180
Ca9 0.00130 0.00167 0.00137
Ca10 0.00086 -0.00104 -0.00105
Ag1 0.00000 -0.00167 0.00063
Ag2 0.00053 -0.00062 0.00137
Ag3 -0.00034 0.00115 -0.00059
Hg1 -0.00111 -0.00041 0.00052

Cl24 moved by 0.00252 -0.01479 0.00000
Na1 0.00048 -0.00042 0.00155
Na2 -0.00078 0.00016 0.00125
Cl1 0.00006 -0.00293 -0.00205
Cl2 -0.00075 -0.00058 -0.00381
Cl3 0.00169 -0.00013 0.00510
Cl4 0.00142 -0.00016 0.00058
Cl5 -0.00029 0.00092 -0.00060
Cl6 -0.00043 -0.00268 -0.00175
Cl7 0.00023 -0.00014 -0.00367
Cl8 -0.00008 -0.00322 0.00119
Cl9 -0.00291 -0.00320 -0.00173
Cl10 -0.00014 -0.00177 0.00138
Cl11 0.00080 -0.00185 0.00160
Cl12 -0.00093 0.00045 0.00204
Cl13 0.00155 0.00060 -0.00268
Cl14 -0.00051 -0.00114 -0.00052
Cl15 -0.00273 -0.00130 0.00226
Cl16 0.00010 -0.00059 -0.00105
Cl17 -0.00032 -0.00072 -0.00157
Cl18 -0.00004 0.00078 0.00013
Cl19 -0.00005 -0.00043 -0.00253
Cl20 -0.00186 0.00145 0.00114
Cl21 -0.00065 -0.00022 -0.00015
Cl22 -0.00055 0.00236 -0.00045
Cl23 -0.00112 -0.00207 0.00355
Cl24 0.00420 0.05349 -0.00271
Cl25 0.00415 -0.00228 0.00088
Cl26 0.00028 -0.00173 -0.00110
Cl27 0.00085 -0.00008 -0.00092
Cl28 0.00195 0.00152 0.00197
K1 0.00063 -0.00122 -0.00020
K2 0.00033 0.00052 0.00149
Ca1 0.00009 0.00210 -0.00012
Ca2 -0.00208 -0.00642 -0.00315
Ca3 0.00013 -0.02740 0.00014
Ca4 -0.00162 0.00204 0.00094
Ca5 0.00005 -0.00053 -0.00098
Ca6 -0.00290 -0.00701 0.00450
Ca7 0.00051 0.00212 0.00048
Ca8 0.00309 0.00124 -0.00092
Ca9 -0.00049 -0.00149 -0.00253
Ca10 0.00052 0.00113 0.00113
Ag1 -0.00125 0.00116 -0.00040
Ag2 0.00071 0.00033 0.00019
Ag3 0.00017 -0.00033 0.00066
Hg1 -0.00152 -0.00029 0.00141

Cl24 moved by -0.00133 -0.00456 0.01423
Na1 0.00117 -0.00055 0.00128
Na2 -0.00061 0.00056 0.00020
Cl1 0.00090 0.00133 -0.00099
Cl2 0.00079 0.00023 0.00162
Cl3 0.00334 -0.00514 0.00734
Cl4 0.00136 0.00013 0.00163
Cl5 -0.00034 0.00011 0.00028
Cl6 -0.00040 -0.00109 -0.00109
Cl7 -0.00174 0.00491 0.00394
Cl8 -0.00017 -0.00138 -0.00009
Cl9 0.00090 0.00069 0.00066
Cl10 -0.00002 -0.00092 0.00073
Cl11 -0.00014 -0.00091 0.00048
Cl12 -0.00212 -0.00081 0.00484
Cl13 -0.00356 0.00295 0.00271
Cl14 -0.00063 -0.00013 0.00009
Cl15 -0.00265 -0.00245 0.00173
Cl16 0.00021 -0.00067 -0.00012
Cl17 -0.00022 0.00005 -0.00152
Cl18 -0.00019 0.00076 0.00078
Cl19 -0.00021 0.00031 -0.00105
Cl20 -0.00389 -0.00006 0.00078
Cl21 -0.00042 -0.00035 0.00015
Cl22 0.00275 0.00181 -0.00034
Cl23 -0.00106 -0.00283 0.00181
Cl24 0.00584 0.02136 -0.08375
Cl25 0.00111 -0.00045 -0.00110
Cl26 0.00058 -0.00075 0.00012
Cl27 0.00100 0.00002 -0.00097
Cl28 0.00388 0.00012 0.00340
K1 0.00084 -0.00019 -0.00146
K2 0.00020 -0.00030 0.00046
Ca1 -0.00020 0.00016 -0.00068
Ca2 0.00642 0.00351 0.02607
Ca3 0.00007 -0.00834 0.00457
Ca4 -0.00002 -0.00139 0.00058
Ca5 0.00001 0.00059 -0.00225
Ca6 -0.01164 -0.01220 0.03053
Ca7 0.00002 0.00156 0.00046
Ca8 0.00177 0.00036 0.00164
Ca9 -0.00110 0.00064 -0.00057
Ca10 0.00057 -0.00181 -0.00085
Ag1 -0.00136 0.00095 0.00010
Ag2 0.00094 0.00071 -0.00061
Ag3 -0.00072 -0.00046 -0.00104
Hg1 -0.00126 -0.00062 -0.00049

Cl24 moved by 0.00133 0.00456 -0.01423
Na1 0.00003 0.00130 0.00017
Na2 -0.00078 -0.00073 0.00350
Cl1 0.00017 -0.00188 0.00084
Cl2 -0.00146 -0.00101 -0.00641
Cl3 -0.00301 0.00690 -0.00819
Cl4 0.00085 0.00063 -0.00030
Cl5 -0.00050 0.00077 -0.00315
Cl6 -0.00067 0.00002 0.00121
Cl7 0.00050 -0.00512 -0.00471
Cl8 0.00011 0.00088 -0.00074
Cl9 -0.00032 -0.00294 0.00213
Cl10 0.00022 -0.00008 0.00217
Cl11 -0.00092 -0.00002 0.00296
Cl12 0.00156 0.00168 -0.00446
Cl13 0.00339 -0.00170 -0.00380
Cl14 -0.00021 -0.00054 -0.00018
Cl15 0.00131 0.00136 -0.00028
Cl16 0.00030 -0.00045 -0.00302
Cl17 -0.00009 -0.00007 -0.00116
Cl18 0.00019 -0.00020 -0.00053
Cl19 -0.00012 -0.00028 -0.00307
Cl20 0.00246 0.00137 0.00032
Cl21 -0.00023 0.00103 -0.00035
Cl22 -0.00186 -0.00055 0.00062
Cl23 0.00066 0.00481 0.00092
Cl24 -0.00707 -0.02188 0.08832
Cl25 -0.00134 0.00024 0.00225
Cl26 0.00010 -0.00166 -0.00102
Cl27 0.00058 0.00131 -0.00165
Cl28 -0.00237 0.00232 -0.00260
K1 0.00006 -0.00118 0.00255
K2 0.00028 0.00042 0.00161
Ca1 -0.00061 0.00014 -0.00118
Ca2 -0.00650 -0.00391 -0.02183
Ca3 0.00048 0.00988 -0.00900
Ca4 -0.00081 0.00026 -0.00108
Ca5 0.00035 -0.00093 0.00206
Ca6 0.01243 0.01103 -0.03616
Ca7 -0.00011 -0.00064 0.00142
Ca8 0.00062 -0.00079 -0.00438
Ca9 0.00189 -0.00043 -0.00053
Ca10 0.00082 0.00191 0.00092
Ag1 0.00012 -0.00148 0.00011
Ag2 0.00030 -0.00102 0.00216
Ag3 0.00057 0.00130 0.00111
Hg1 -0.00138 -0.00009 0.00243

Cl25 moved by 0.01500 0.00000 0.00001
Na1 0.00588 0.00487 -0.00735
Na2 -0.00013 -0.00031 0.00210
Cl1 0.00013 -0.00043 -0.00009
Cl2 -0.00059 -0.00061 -0.00263
Cl3 0.00093 -0.00105 -0.00595
Cl4 0.00096 0.00056 0.00106
Cl5 0.00004 0.00112 0.00095
Cl6 0.00313 0.00335 0.00376
Cl7 0.00019 -0.00125 0.00321
Cl8 0.00159 0.00215 -0.00220
Cl9 0.00470 -0.00141 0.00217
Cl10 0.00129 -0.00191 0.00138
Cl11 0.00004 -0.00031 0.00165
Cl12 -0.00061 0.00030 0.00006
Cl13 0.00028 0.00066 -0.00078
Cl14 -0.00061 -0.00116 -0.00135
Cl15 0.00501 -0.00109 0.00026
Cl16 0.00066 -0.00060 -0.00136
Cl17 0.00027 0.00012 -0.00126
Cl18 0.00006 0.00034 0.00004
Cl19 -0.00036 0.00008 -0.00209
Cl20 -0.00124 0.00167 0.00010
Cl21 -0.00005 0.00058 -0.00001
Cl22 -0.00053 0.00243 0.00053
Cl23 -0.00062 0.00081 0.00132
Cl24 0.00144 -0.00369 0.00183
Cl25 -0.06233 -0.00825 -0.00241
Cl26 0.00069 -0.00122 -0.00021
Cl27 0.00055 -0.00104 0.00064
Cl28 0.00117 0.00117 0.00064
K1 -0.00010 -0.00070 0.00051
K2 0.00021 0.00027 0.00102
Ca1 -0.00296 0.00072 -0.00035
Ca2 0.00076 0.00093 0.00236
Ca3 0.03206 -0.00011 -0.00590
Ca4 -0.00040 -0.00154 0.00001
Ca5 0.00020 -0.00034 -0.00017
Ca6 0.00082 0.00005 -0.00245
Ca7 -0.00257 0.00134 0.00026
Ca8 0.00129 -0.00031 -0.00133
Ca9 0.00908 0.00547 0.01163
Ca10 0.00166 -0.00030 -0.00111
Ag1 -0.00056 -0.00099 -0.00011
Ag2 0.00073 0.00013 0.00083
Ag3 -0.00064 0.00038 0.00009
Hg1 -0.00152 -0.00089 0.00067

Cl25 moved by -0.01500 0.00000 -0.00001
Na1 -0.00464 -0.00400 0.00851
Na2 -0.00127 0.00013 0.00158
Cl1 0.00094 -0.00011 -0.00004
Cl2 -0.00008 -0.00017 -0.00219
Cl3 -0.00066 0.00297 0.00497
Cl4 0.00124 0.00020 0.00027
Cl5 -0.00088 -0.00025 -0.00382
Cl6 -0.00425 -0.00451 -0.00373
Cl7 -0.00142 0.00112 -0.00395
Cl8 -0.00167 -0.00271 0.00142
Cl9 -0.00415 -0.00086 0.00051
Cl10 -0.00108 0.00088 0.00152
Cl11 -0.00110 -0.00062 0.00179
Cl12 0.00001 0.00055 0.00039
Cl13 -0.00041 0.00056 -0.00035
Cl14 -0.00026 0.00049 0.00125
Cl15 -0.00636 0.00003 0.00126
Cl16 -0.00016 -0.00052 -0.00177
Cl17 -0.00059 -0.00014 -0.00141
Cl18 -0.00007 0.00023 0.00020
Cl19 0.00004 -0.00005 -0.00202
Cl20 -0.00022 -0.00038 0.00099
Cl21 -0.00061 0.00008 -0.00020
Cl22 0.00144 -0.00119 -0.00023
Cl23 0.00021 0.00113 0.00141
Cl24 -0.00105 0.00441 0.00162
Cl25 0.06513 0.00770 0.00327
Cl26 0.00000 -0.00120 -0.00070
Cl27 0.00100 0.00239 -0.00327
Cl28 0.00039 0.00126 0.00021
K1 0.00099 -0.00067 0.00056
K2 0.00027 -0.00016 0.00105
Ca1 0.00218 -0.00038 -0.00148
Ca2 -0.00139 -0.00192 0.00044
Ca3 -0.03438 0.00210 0.00185
Ca4 -0.00042 0.00041 -0.00053
Ca5 0.00017 0.00000 -0.00002
Ca6 -0.00109 -0.00217 -0.00060
Ca7 0.00251 -0.00038 0.00159
Ca8 0.00110 -0.00012 -0.00140
Ca9 -0.00832 -0.00516 -0.01245
Ca10 -0.00029 0.00038 0.00117
Ag1 -0.00069 0.00048 0.00033
Ag2 0.00051 -0.00043 0.00072
Ag3 0.00047 0.00043 -0.00001
Hg1 -0.00111 0.00018 0.00126

Cl25 moved by -0.00252 0.01479 0.00000
Na1 0.00485 0.00412 -0.00675
Na2 -0.00095 0.00037 0.00218
Cl1 0.00040 0.00038 -0.00001
Cl2 -0.00038 -0.00013 -0.00189
Cl3 -0.00151 0.00041 0.00252
Cl4 0.00115 0.00064 0.00099
Cl5 -0.00030 0.00067 -0.00064
Cl6 0.00252 0.00107 0.00205
Cl7 -0.00173 -0.00066 -0.00300
Cl8 0.00117 0.00023 -0.00117
Cl9 -0.00022 -0.00185 0.00131
Cl10 -0.00086 0.00100 0.00135
Cl11 -0.00046 0.00003 0.00171
Cl12 -0.00031 0.00054 0.00016
Cl13 -0.00028 0.00094 -0.00038
Cl14 -0.00079 0.00036 0.00166
Cl15 -0.00097 -0.00131 0.00057
Cl16 0.00008 -0.00075 -0.00201
Cl17 -0.00010 0.00064 -0.00141
Cl18 0.00006 -0.00004 -0.00025
Cl19 -0.00009 0.00008 -0.00206
Cl20 -0.00041 0.00214 -0.00029
Cl21 -0.00026 0.00100 0.00014
Cl22 0.00075 0.00281 0.00143
Cl23 -0.00028 0.00157 0.00133
Cl24 -0.00239 0.00277 0.00169
Cl25 0.00272 -0.02058 -0.00760
Cl26 0.00030 -0.00128 -0.00010
Cl27 -0.00003 0.00124 -0.00414
Cl28 0.00067 0.00130 0.00029
K1 0.00058 -0.00068 0.00042
K2 0.00032 -0.00018 0.00100
Ca1 -0.00007 0.00023 -0.00186
Ca2 0.00034 -0.00177 -0.00001
Ca3 -0.00941 0.00479 -0.00057
Ca4 -0.00040 -0.00172 -0.00017
Ca5 -0.00005 -0.00031 0.00038
Ca6 0.00033 -0.00208 -0.00015
Ca7 0.00065 0.00070 0.00181
Ca8 0.00115 -0.00249 -0.00129
Ca9 0.00523 0.00698 0.01268
Ca10 0.00023 0.00063 -0.00099
Ag1 -0.00062 -0.00096 -0.00003
Ag2 0.00067 -0.00062 0.00055
Ag3 0.00011 0.00058 0.00016
Hg1 -0.00143 -0.00080 0.00039

Cl25 moved by 0.00252 -0.01479 0.00000
Na1 -0.00360 -0.00349 0.00818
Na2 -0.00044 -0.00055 0.00150
Cl1 0.00067 -0.00093 -0.00012
Cl2 -0.00030 -0.00065 -0.00293
Cl3 0.00176 0.00147 -0.00354
Cl4 0.00106 0.00011 0.00035
Cl5 -0.00054 0.00020 -0.00224
Cl6 -0.00363 -0.00215 -0.00197
Cl7 0.00047 0.00051 0.00227
Cl8 -0.00125 -0.00074 0.00036
Cl9 0.00078 -0.00042 0.00144
Cl10 0.00110 -0.00204 0.00156
Cl11 -0.00059 -0.00095 0.00173
Cl12 -0.00028 0.00032 0.00029
Cl13 0.00015 0.00027 -0.00075
Cl14 -0.00005 -0.00103 -0.00179
Cl15 -0.00036 0.00025 0.00087
Cl16 0.00043 -0.00036 -0.00113
Cl17 -0.00021 -0.00066 -0.00125
Cl18 -0.00007 0.00062 0.00050
Cl19 -0.00024 -0.00005 -0.00206
Cl20 -0.00104 -0.00081 0.00136
Cl21 -0.00040 -0.00033 -0.00035
Cl22 0.00018 -0.00153 -0.00108
Cl23 -0.00013 0.00035 0.00140
Cl24 0.00271 -0.00206 0.00177
Cl25 -0.00300 0.02076 0.00886
Cl26 0.00039 -0.00113 -0.00080
Cl27 0.00162 0.00009 0.00158
Cl28 0.00088 0.00113 0.00056
K1 0.00031 -0.00069 0.00066
K2 0.00016 0.00030 0.00106
Ca1 -0.00074 0.00009 0.00002
Ca2 -0.00095 0.00079 0.00281
Ca3 0.01005 -0.00304 -0.00383
Ca4 -0.00042 0.00059 -0.00035
Ca5 0.00041 -0.00004 -0.00056
Ca6 -0.00058 -0.00004 -0.00289
Ca7 -0.00074 0.00021 0.00004
Ca8 0.00124 0.00206 -0.00144
Ca9 -0.00440 -0.00699 -0.01386
Ca10 0.00116 -0.00055 0.00107
Ag1 -0.00063 0.00045 0.00025
Ag2 0.00057 0.00033 0.00101
Ag3 -0.00028 0.00024 -0.00008
Hg1 -0.00120 0.00009 0.00153

Cl25 moved by -0.00133 -0.00456 0.01423
Na1 -0.00943 -0.00849 0.01935
Na2 -0.00022 0.00061 0.00029
Cl1 0.00054 -0.00026 -0.00029
Cl2 -0.00036 0.00003 -0.00161
Cl3 -0.00492 0.00457 0.00571
Cl4 0.00129 0.00085 0.00124
Cl5 0.00005 0.00146 0.00246
Cl6 0.00117 0.00102 0.00013
Cl7 0.00376 -0.00247 0.00621
Cl8 -0.00142 -0.00176 0.00013
Cl9 -0.00136 -0.00083 0.00073
Cl10 0.00017 -0.00051 0.00035
Cl11 -0.00052 -0.00055 0.00114
Cl12 -0.00035 0.00013 0.00124
Cl13 -0.00027 0.00095 -0.00055
Cl14 -0.00139 0.00167 0.00246
Cl15 0.00102 -0.00082 -0.00004
Cl16 0.00043 -0.00087 -0.00013
Cl17 -0.00015 -0.00035 -0.00137
Cl18 -0.00029 -0.00011 0.00136
Cl19 -0.00028 -0.00017 -0.00095
Cl20 -0.00098 -0.00156 0.00101
Cl21 -0.00041 0.00057 0.00020
Cl22 0.00038 0.00265 -0.00073
Cl23 -0.00013 0.00077 0.00118
Cl24 0.00101 -0.00011 -0.00001
Cl25 0.00459 -0.00174 -0.07854
Cl26 0.00051 -0.00084 0.00025
Cl27 0.00278 -0.00300 0.00311
Cl28 0.00110 0.00080 0.00076
K1 0.00064 -0.00087 -0.00035
K2 0.00029 0.00054 0.00008
Ca1 0.00031 -0.00090 -0.00072
Ca2 0.00018 -0.00260 0.00221
Ca3 -0.00697 0.00076 0.00453
Ca4 -0.00040 0.00021 -0.00023
Ca5 0.00059 0.00055 -0.00216
Ca6 -0.00107 0.00124 -0.00171
Ca7 -0.00114 0.00149 0.00108
Ca8 0.00111 0.00000 0.00014
Ca9 0.01265 0.01168 0.03456
Ca10 -0.00027 -0.00175 -0.00218
Ag1 -0.00067 -0.00057 0.00012
Ag2 0.00067 -0.00075 0.00028
Ag3 -0.00079 0.00075 -0.00096
Hg1 -0.00146 -0.00143 0.00022

Cl25 moved by 0.00133 0.00456 -0.01423
Na1 0.01147 0.00986 -0.01918
Na2 -0.00117 -0.00079 0.00340
Cl1 0.00052 -0.00028 0.00016
Cl2 -0.00032 -0.00081 -0.00322
Cl3 0.00507 -0.00259 -0.00663
Cl4 0.00091 -0.00009 0.00010
Cl5 -0.00088 -0.00057 -0.00529
Cl6 -0.00223 -0.00208 0.00001
Cl7 -0.00514 0.00239 -0.00710
Cl8 0.00134 0.00124 -0.00094
Cl9 0.00194 -0.00145 0.00202
Cl10 0.00003 -0.00048 0.00255
Cl11 -0.00053 -0.00037 0.00230
Cl12 -0.00025 0.00073 -0.00078
Cl13 0.00014 0.00027 -0.00058
Cl14 0.00056 -0.00238 -0.00260
Cl15 -0.00232 -0.00025 0.00147
Cl16 0.00007 -0.00024 -0.00301
Cl17 -0.00017 0.00033 -0.00130
Cl18 0.00029 0.00068 -0.00111
Cl19 -0.00005 0.00020 -0.00317
Cl20 -0.00048 0.00289 0.00007
Cl21 -0.00025 0.00010 -0.00040
Cl22 0.00052 -0.00140 0.00103
Cl23 -0.00028 0.00117 0.00155
Cl24 -0.00061 0.00073 0.00347
Cl25 -0.00637 0.00004 0.07964
Cl26 0.00018 -0.00158 -0.00115
Cl27 -0.00116 0.00426 -0.00561
Cl28 0.00046 0.00162 0.00010
K1 0.00025 -0.00050 0.00143
K2 0.00019 -0.00041 0.00199
Ca1 -0.00113 0.00122 -0.00114
Ca2 -0.00079 0.00161 0.00062
Ca3 0.00758 0.00115 -0.00900
Ca4 -0.00042 -0.00135 -0.00028
Ca5 -0.00022 -0.00090 0.00197
Ca6 0.00083 -0.00338 -0.00136
Ca7 0.00104 -0.00056 0.00080
Ca8 0.00128 -0.00045 -0.00287
Ca9 -0.01105 -0.01070 -0.03431
Ca10 0.00166 0.00186 0.00225
Ag1 -0.00058 0.00004 0.00009
Ag2 0.00057 0.00046 0.00127
Ag3 0.00064 0.00007 0.00103
Hg1 -0.00117 0.00071 0.00170

Cl26 moved by 0.01500 0.00000 0.00001
Na1 -0.00030 0.00067 0.00096
Na2 -0.00109 -0.00061 0.00184
Cl1 0.00086 -0.00027 0.00006
Cl2 0.00043 0.00073 -0.00165
Cl3 0.00018 0.00105 -0.00043
Cl4 0.00308 -0.00332 0.00069
Cl5 -0.00048 0.00020 -0.00134
Cl6 -0.00062 -0.00152 0.00493
Cl7 0.00110 0.00352 0.00175
Cl8 -0.00029 -0.00013 -0.00024
Cl9 -0.00060 -0.00221 -0.00129
Cl10 0.00050 0.00016 -0.00015
Cl11 -0.00080 -0.00052 0.00168
Cl12 0.00007 0.00043 0.00009
Cl13 -0.00017 0.00048 -0.00047
Cl14 0.01030 -0.00020 -0.00062
Cl15 -0.00074 -0.00054 0.00053
Cl16 -0.00046 -0.00015 -0.00197
Cl17 -0.00070 0.00009 -0.00122
Cl18 0.00187 -0.00126 0.00016
Cl19 0.00372 0.00111 -0.00549
Cl20 -0.00043 0.00082 0.00048
Cl21 -0.00071 0.00202 -0.00047
Cl22 0.00039 0.00064 0.00009
Cl23 0.00016 0.00098 0.00168
Cl24 0.00009 0.00038 0.00199
Cl25 0.00025 -0.00010 0.00080
Cl26 -0.06911 0.00112 -0.00728
Cl27 0.00093 0.00031 -0.00114
Cl28 0.00041 0.00110 0.00040
K1 0.00042 -0.00052 0.00080
K2 0.00971 -0.00203 0.00816
Ca1 0.00682 0.00304 -0.00930
Ca2 -0.00055 -0.00064 0.00086
Ca3 0.00105 0.00014 -0.00274
Ca4 -0.00008 -0.00007 0.00075
Ca5 0.00034 0.00005 -0.00002
Ca6 -0.00004 -0.00202 -0.00176
Ca7 0.00064 0.00075 0.00116
Ca8 0.00115 -0.00067 -0.00143
Ca9 0.00030 0.00023 -0.00071
Ca10 0.03308 -0.00193 0.00908
Ag1 -0.00040 0.00052 -0.00031
Ag2 -0.00054 -0.00069 0.00082
Ag3 0.00046 0.00040 0.00017
Hg1 -0.00021 -0.00154 0.00010

Cl26 moved by -0.01500 0.00000 -0.00001
Na1 0.00150 0.00006 0.00049
Na2 -0.00029 0.00042 0.00184
Cl1 0.00021 -0.00028 -0.00019
Cl2 -0.00109 -0.00153 -0.00318
Cl3 0.00007 0.00085 -0.00059
Cl4 -0.00086 0.00400 0.00063
Cl5 -0.00035 0.00071 -0.00152
Cl6 -0.00047 0.00044 -0.00479
Cl7 -0.00237 -0.00360 -0.00244
Cl8 0.00022 -0.00038 -0.00057
Cl9 0.00118 -0.00008 0.00398
Cl10 -0.00029 -0.00116 0.00304
Cl11 -0.00027 -0.00040 0.00176
Cl12 -0.00066 0.00042 0.00036
Cl13 0.00002 0.00074 -0.00064
Cl14 -0.01122 -0.00051 0.00061
Cl15 -0.00059 -0.00053 0.00091
Cl16 0.00095 -0.00099 -0.00113
Cl17 0.00038 -0.00012 -0.00143
Cl18 -0.00186 0.00186 0.00009
Cl19 -0.00397 -0.00105 0.00130
Cl20 -0.00103 0.00049 0.00060
Cl21 0.00006 -0.00133 0.00026
Cl22 0.00053 0.00062 0.00024
Cl23 -0.00057 0.00095 0.00105
Cl24 0.00029 0.00028 0.00147
Cl25 -0.00044 -0.00013 0.00038
Cl26 0.06777 -0.00339 0.00580
Cl27 0.00065 0.00103 -0.00147
Cl28 0.00114 0.00134 0.00045
K1 0.00048 -0.00086 0.00028
K2 -0.00975 0.00230 -0.00656
Ca1 -0.00762 -0.00280 0.00769
Ca2 -0.00006 -0.00035 0.00194
Ca3 -0.00048 0.00174 -0.00164
Ca4 -0.00072 -0.00105 -0.00125
Ca5 0.00003 -0.00041 -0.00016
Ca6 -0.00021 -0.00013 -0.00129
Ca7 -0.00073 0.00018 0.00070
Ca8 0.00123 0.00023 -0.00130
Ca9 0.00050 -0.00004 -0.00045
Ca10 -0.02919 0.00186 -0.00826
Ag1 -0.00084 -0.00104 0.00052
Ag2 0.00177 0.00041 0.00074
Ag3 -0.00061 0.00039 -0.00011
Hg1 -0.00244 0.00083 0.00183

Cl26 moved by -0.00252 0.01479 0.00000
Na1 0.00095 0.00055 0.00023
Na2 -0.00113 -0.00035 0.00232
Cl1 0.00052 -0.00064 -0.00019
Cl2 0.00135 -0.00030 -0.00152
Cl3 0.00029 0.00153 -0.00042
Cl4 -0.00186 0.00257 -0.00033
Cl5 0.00001 0.00299 -0.00172
Cl6 -0.00146 -0.00190 -0.00304
Cl7 0.00352 0.00116 0.00195
Cl8 0.00021 -0.00060 -0.00093
Cl9 -0.00095 -0.00184 0.00954
Cl10 0.00021 -0.00064 0.00039
Cl11 -0.00054 -0.00046 0.00151
Cl12 -0.00035 0.00171 0.00043
Cl13 -0.00138 0.00029 0.00040
Cl14 -0.00170 -0.00178 -0.00010
Cl15 -0.00095 -0.00023 0.00111
Cl16 0.00295 0.00474 -0.00816
Cl17 -0.00002 -0.00122 -0.00179
Cl18 -0.00377 0.00342 -0.00020
Cl19 -0.00010 -0.00094 -0.00217
Cl20 -0.00068 0.00158 0.00092
Cl21 0.00052 0.00359 -0.00138
Cl22 0.00086 0.00090 0.00122
Cl23 -0.00029 0.00163 0.00087
Cl24 0.00037 0.00087 0.00234
Cl25 -0.00017 -0.00020 0.00091
Cl26 0.01412 -0.03966 0.00499
Cl27 0.00063 0.00110 -0.00161
Cl28 0.00065 0.00148 0.00040
K1 0.00069 -0.00229 0.00025
K2 -0.00321 0.00127 -0.00147
Ca1 0.00176 0.00629 -0.00799
Ca2 -0.00039 -0.00107 0.00010
Ca3 -0.00093 0.00173 -0.00288
Ca4 -0.00047 0.00062 0.00020
Ca5 0.00013 -0.00336 -0.00025
Ca6 -0.00018 -0.00319 -0.00208
Ca7 0.00049 0.00145 0.00314
Ca8 0.00123 -0.00023 -0.00104
Ca9 0.00059 -0.00111 -0.00138
Ca10 -0.00767 0.00396 -0.00299
Ag1 -0.00037 -0.00095 0.00082
Ag2 0.00053 -0.00036 0.00113
Ag3 -0.00158 0.01135 0.00241
Hg1 -0.00243 0.00654 0.00606

Cl26 moved by 0.00252 -0.01479 0.00000
Na1 0.00025 0.00020 0.00124
Na2 -0.00026 0.00019 0.00136
Cl1 0.00055 0.00010 0.00006
Cl2 -0.00209 -0.00049 -0.00331
Cl3 -0.00004 0.00037 -0.00061
Cl4 0.00418 -0.00188 0.00173
Cl5 -0.00085 -0.00213 -0.00113
Cl6 0.00037 0.00086 0.00310
Cl7 -0.00472 -0.00131 -0.00265
Cl8 -0.00027 0.00008 0.00012
Cl9 0.00148 -0.00047 -0.00669
Cl10 0.00000 -0.00035 0.00247
Cl11 -0.00052 -0.00045 0.00193
Cl12 -0.00025 -0.00086 0.00003
Cl13 0.00128 0.00094 -0.00155
Cl14 0.00086 0.00112 -0.00001
Cl15 -0.00037 -0.00084 0.00033
Cl16 -0.00238 -0.00574 0.00489
Cl17 -0.00029 0.00123 -0.00088
Cl18 0.00368 -0.00279 0.00044
Cl19 -0.00024 0.00097 -0.00191
Cl20 -0.00078 -0.00028 0.00016
Cl21 -0.00121 -0.00299 0.00124
Cl22 0.00005 0.00036 -0.00092
Cl23 -0.00012 0.00030 0.00186
Cl24 0.00001 -0.00022 0.00110
Cl25 -0.00003 -0.00004 0.00025
Cl26 -0.01333 0.03634 -0.00594
Cl27 0.00094 0.00022 -0.00100
Cl28 0.00091 0.00087 0.00044
K1 0.00020 0.00093 0.00082
K2 0.00366 -0.00119 0.00350
Ca1 -0.00262 -0.00592 0.00620
Ca2 -0.00022 0.00008 0.00273
Ca3 0.00148 0.00017 -0.00148
Ca4 -0.00035 -0.00177 -0.00072
Ca5 0.00022 0.00302 0.00004
Ca6 -0.00004 0.00107 -0.00097
Ca7 -0.00057 -0.00051 -0.00126
Ca8 0.00116 -0.00023 -0.00167
Ca9 0.00022 0.00134 0.00025
Ca10 0.00906 -0.00379 0.00304
Ag1 -0.00088 0.00043 -0.00061
Ag2 0.00070 0.00006 0.00040
Ag3 0.00134 -0.00943 -0.00203
Hg1 -0.00017 -0.00752 -0.00442

Cl26 moved by -0.00133 -0.00456 0.01423
Na1 0.00109 -0.00021 0.00103
Na2 -0.00048 0.00026 0.00182
Cl1 0.00039 -0.00031 0.00055
Cl2 0.00168 0.00024 -0.00256
Cl3 0.00015 0.00118 -0.00005
Cl4 0.00113 -0.00048 -0.00139
Cl5 0.00000 0.00225 -0.00177
Cl6 0.00411 -0.00212 0.00662
Cl7 -0.00035 0.00078 -0.00084
Cl8 -0.00017 -0.00084 0.00070
Cl9 -0.00051 0.00243 0.00552
Cl10 -0.00083 -0.00243 0.00603
Cl11 -0.00072 -0.00071 0.00279
Cl12 -0.00039 0.00040 -0.00025
Cl13 -0.00097 0.00063 0.00016
Cl14 -0.00359 -0.00053 -0.00078
Cl15 -0.00092 -0.00056 0.00161
Cl16 -0.00093 -0.00371 0.00063
Cl17 -0.00026 -0.00063 0.00296
Cl18 0.00047 -0.00018 -0.00068
Cl19 -0.00230 -0.00036 -0.00162
Cl20 -0.00082 0.00061 0.00061
Cl21 -0.00107 -0.00376 -0.00052
Cl22 0.00063 0.00083 0.00085
Cl23 -0.00032 0.00075 0.00137
Cl24 0.00040 0.00082 0.00230
Cl25 0.00011 0.00028 0.00130
Cl26 0.00026 0.01476 -0.06001
Cl27 0.00075 0.00032 -0.00077
Cl28 0.00079 0.00156 0.00021
K1 0.00064 -0.00079 0.00075
K2 0.00727 -0.00129 0.00654
Ca1 -0.01065 -0.00943 0.02879
Ca2 -0.00027 -0.00104 0.00018
Ca3 -0.00039 -0.00038 -0.00455
Ca4 0.00009 -0.00009 -0.00203
Ca5 0.00018 0.00078 0.00139
Ca6 -0.00019 -0.00129 -0.00129
Ca7 -0.00023 0.00132 -0.00163
Ca8 0.00116 0.00068 -0.00325
Ca9 0.00039 -0.00036 -0.00193
Ca10 0.00676 -0.00131 0.00642
Ag1 -0.00102 0.00107 0.00025
Ag2 0.00089 0.00030 0.00180
Ag3 -0.00006 0.00137 0.00066
Hg1 -0.00188 -0.00082 0.00210

Cl26 moved by 0.00133 0.00456 -0.01423
Na1 0.00012 0.00095 0.00045
Na2 -0.00091 -0.00043 0.00186
Cl1 0.00067 -0.00024 -0.00068
Cl2 -0.00235 -0.00102 -0.00225
Cl3 0.00010 0.00072 -0.00097
Cl4 0.00106 0.00126 0.00271
Cl5 -0.00084 -0.00136 -0.00109
Cl6 -0.00507 0.00101 -0.00637
Cl7 -0.00094 -0.00095 0.00009
Cl8 0.00011 0.00033 -0.00151
Cl9 0.00106 -0.00463 -0.00275
Cl10 0.00102 0.00141 -0.00305
Cl11 -0.00033 -0.00021 0.00065
Cl12 -0.00021 0.00045 0.00070
Cl13 0.00084 0.00059 -0.00128
Cl14 0.00269 -0.00013 0.00065
Cl15 -0.00041 -0.00050 -0.00016
Cl16 0.00144 0.00264 -0.00374
Cl17 -0.00005 0.00061 -0.00576
Cl18 -0.00045 0.00074 0.00094
Cl19 0.00202 0.00040 -0.00250
Cl20 -0.00065 0.00069 0.00047
Cl21 0.00040 0.00437 0.00031
Cl22 0.00029 0.00043 -0.00053
Cl23 -0.00010 0.00118 0.00135
Cl24 -0.00001 -0.00016 0.00115
Cl25 -0.00030 -0.00052 -0.00013
Cl26 0.00170 -0.01648 0.05718
Cl27 0.00082 0.00101 -0.00184
Cl28 0.00076 0.00087 0.00064
K1 0.00026 -0.00059 0.00033
K2 -0.00704 0.00144 -0.00458
Ca1 0.00886 0.00902 -0.02856
Ca2 -0.00034 0.00005 0.00262
Ca3 0.00095 0.00225 0.00017
Ca4 -0.00092 -0.00103 0.00151
Ca5 0.00019 -0.00111 -0.00156
Ca6 -0.00006 -0.00083 -0.00175
Ca7 0.00014 -0.00041 0.00347
Ca8 0.00124 -0.00109 0.00054
Ca9 0.00041 0.00057 0.00078
Ca10 -0.00545 0.00142 -0.00644
Ag1 -0.00023 -0.00159 -0.00002
Ag2 0.00036 -0.00059 -0.00024
Ag3 -0.00010 -0.00059 -0.00062
Hg1 -0.00075 0.00010 -0.00017

Cl27 moved by 0.01500 0.00000 0.00001
Na1 0.00075 0.00031 0.00086
Na2 0.00082 -0.00071 0.00067
Cl1 0.00005 0.00036 0.00038
Cl2 -0.00058 -0.00053 -0.00261
Cl3 0.00333 -0.00322 0.00070
Cl4 0.00121 0.00049 0.00064
Cl5 -0.00151 0.00070 -0.00110
Cl6 -0.00026 -0.00043 0.00000
Cl7 -0.00021 -0.00019 -0.00020
Cl8 0.00886 -0.00011 0.00022
Cl9 0.00025 -0.00087 0.00083
Cl10 0.00089 -0.00180 -0.00191
Cl11 -0.00020 -0.00052 0.00163
Cl12 0.00003 0.00019 -0.00021
Cl13 0.00035 0.00064 -0.00052
Cl14 -0.00071 -0.00013 -0.00026
Cl15 0.00291 0.00352 -0.00154
Cl16 0.00421 0.00012 0.00185
Cl17 0.00107 -0.00281 -0.00142
Cl18 -0.00163 0.00029 -0.00183
Cl19 0.00142 0.00171 -0.00307
Cl20 -0.00072 0.00042 0.00034
Cl21 -0.00035 0.00003 -0.00038
Cl22 0.00022 0.00005 0.00028
Cl23 -0.00033 0.00079 0.00122
Cl24 0.00045 0.00031 0.00197
Cl25 -0.00031 -0.00100 0.00238
Cl26 0.00048 -0.00134 -0.00052
Cl27 -0.06316 0.00469 0.01191
Cl28 0.00064 0.00130 0.00050
K1 -0.00021 -0.00130 0.00032
K2 0.00204 -0.00144 0.00149
Ca1 -0.00068 -0.00023 0.00018
Ca2 -0.00045 0.00067 0.00124
Ca3 -0.00210 0.00100 -0.00254
Ca4 -0.00241 -0.00144 -0.00100
Ca5 0.00062 0.00065 0.00039
Ca6 -0.00037 -0.00101 -0.00143
Ca7 0.03771 -0.00351 -0.00782
Ca8 0.00179 0.00124 -0.00094
Ca9 0.00657 0.00305 -0.00267
Ca10 0.00027 -0.00019 0.00077
Ag1 -0.00071 -0.00031 0.00020
Ag2 0.00067 -0.00006 0.00094
Ag3 0.00056 0.00050 -0.00071
Hg1 -0.00125 0.00015 0.00075

Cl27 moved by -0.01500 0.00000 -0.00001
Na1 0.00046 0.00043 0.00060
Na2 -0.00263 0.00059 0.00330
Cl1 0.00103 -0.00090 -0.00051
Cl2 -0.00009 -0.00025 -0.00221
Cl3 -0.00311 0.00521 -0.00174
Cl4 0.00100 0.00026 0.00070
Cl5 0.00065 0.00013 -0.00179
Cl6 -0.00081 -0.00064 0.00010
Cl7 -0.00105 0.00005 -0.00052
Cl8 -0.00899 -0.00042 -0.00111
Cl9 0.00030 -0.00141 0.00190
Cl10 -0.00070 0.00079 0.00479
Cl11 -0.00086 -0.00040 0.00180
Cl12 -0.00062 0.00067 0.00067
Cl13 -0.00048 0.00058 -0.00060
Cl14 -0.00013 -0.00054 0.00016
Cl15 -0.00423 -0.00452 0.00296
Cl16 -0.00366 -0.00122 -0.00493
Cl17 -0.00139 0.00275 -0.00124
Cl18 0.00163 0.00028 0.00202
Cl19 -0.00176 -0.00171 -0.00101
Cl20 -0.00074 0.00088 0.00074
Cl21 -0.00031 0.00063 0.00018
Cl22 0.00070 0.00118 0.00004
Cl23 -0.00008 0.00114 0.00151
Cl24 -0.00006 0.00035 0.00148
Cl25 0.00015 0.00075 -0.00118
Cl26 0.00020 -0.00107 -0.00038
Cl27 0.06240 -0.00289 -0.01396
Cl28 0.00091 0.00113 0.00035
K1 0.00111 -0.00008 0.00076
K2 -0.00157 0.00157 0.00055
Ca1 -0.00012 0.00055 -0.00202
Ca2 -0.00017 -0.00168 0.00157
Ca3 0.00264 0.00086 -0.00182
Ca4 0.00158 0.00036 0.00048
Ca5 -0.00026 -0.00099 -0.00056
Ca6 0.00012 -0.00112 -0.00162
Ca7 -0.03492 0.00398 0.00892
Ca8 0.00061 -0.00167 -0.00178
Ca9 -0.00582 -0.00293 0.00156
Ca10 0.00112 0.00029 -0.00071
Ag1 -0.00055 -0.00020 0.00002
Ag2 0.00058 -0.00023 0.00061
Ag3 -0.00071 0.00033 0.00077
Hg1 -0.00138 -0.00084 0.00117

Cl27 moved by -0.00252 0.01479 0.00000
Na1 0.00029 0.00023 0.00169
Na2 -0.00226 0.00257 0.00242
Cl1 0.00091 0.00393 0.00107
Cl2 -0.00064 0.00076 -0.00223
Cl3 -0.00404 0.00467 -0.00100
Cl4 0.00127 0.00075 0.00089
Cl5 0.00116 0.00662 0.00335
Cl6 -0.00080 -0.00088 -0.00022
Cl7 -0.00079 -0.00026 -0.00097
Cl8 -0.00159 -0.00162 0.00042
Cl9 0.00018 -0.00138 0.00083
Cl10 -0.00094 -0.00040 0.00413
Cl11 -0.00058 -0.00017 0.00223
Cl12 -0.00047 0.00040 0.00063
Cl13 -0.00006 0.00182 -0.00079
Cl14 -0.00031 -0.00030 -0.00047
Cl15 0.00337 -0.00146 -0.00059
Cl16 -0.00102 -0.00198 -0.00265
Cl17 -0.00229 0.00261 -0.00074
Cl18 0.00020 -0.00123 -0.00097
Cl19 0.00102 0.00084 -0.00310
Cl20 -0.00069 0.00087 0.00046
Cl21 -0.00042 0.00080 0.00033
Cl22 -0.00039 0.00551 -0.00061
Cl23 -0.00011 0.00119 0.00181
Cl24 0.00015 0.00107 0.00125
Cl25 -0.00175 0.00031 -0.00357
Cl26 -0.00003 -0.00080 -0.00071
Cl27 0.01495 -0.05613 0.01037
Cl28 0.00088 0.00106 0.00055
K1 0.00024 -0.00069 -0.00016
K2 -0.00068 0.00469 -0.00161
Ca1 -0.00009 0.00058 -0.00131
Ca2 0.00042 -0.00421 0.00151
Ca3 0.00134 0.00234 -0.00071
Ca4 -0.00093 -0.00171 -0.00096
Ca5 0.00037 0.00075 -0.00164
Ca6 -0.00003 -0.00135 -0.00136
Ca7 -0.00828 0.00725 0.00154
Ca8 0.00166 -0.00262 -0.00238
Ca9 0.00143 0.02921 -0.01000
Ca10 0.00059 -0.00029 0.00118
Ag1 -0.00064 -0.00025 -0.00014
Ag2 0.00064 -0.00039 0.00057
Ag3 0.00009 0.00057 0.00079
Hg1 -0.00136 -0.00326 0.00085

Cl27 moved by 0.00252 -0.01479 0.00000
Na1 0.00091 0.00051 -0.00022
Na2 0.00084 -0.00276 0.00129
Cl1 0.00014 -0.00455 -0.00123
Cl2 -0.00004 -0.00154 -0.00259
Cl3 0.00420 -0.00271 -0.00003
Cl4 0.00094 0.00001 0.00045
Cl5 -0.00197 -0.00563 -0.00612
Cl6 -0.00027 -0.00019 0.00032
Cl7 -0.00048 0.00012 0.00024
Cl8 0.00154 0.00111 -0.00121
Cl9 0.00037 -0.00089 0.00190
Cl10 0.00114 -0.00058 -0.00121
Cl11 -0.00048 -0.00074 0.00121
Cl12 -0.00012 0.00044 -0.00019
Cl13 -0.00007 -0.00060 -0.00033
Cl14 -0.00054 -0.00037 0.00037
Cl15 -0.00469 0.00036 0.00203
Cl16 0.00149 0.00087 -0.00050
Cl17 0.00201 -0.00263 -0.00194
Cl18 -0.00021 0.00180 0.00116
Cl19 -0.00135 -0.00080 -0.00101
Cl20 -0.00077 0.00043 0.00061
Cl21 -0.00024 -0.00013 -0.00053
Cl22 0.00129 -0.00419 0.00092
Cl23 -0.00030 0.00074 0.00092
Cl24 0.00023 -0.00042 0.00219
Cl25 0.00155 -0.00057 0.00471
Cl26 0.00072 -0.00161 -0.00019
Cl27 -0.01358 0.05550 -0.01236
Cl28 0.00067 0.00136 0.00030
K1 0.00066 -0.00067 0.00124
K2 0.00121 -0.00498 0.00398
Ca1 -0.00071 -0.00026 -0.00055
Ca2 -0.00101 0.00322 0.00129
Ca3 -0.00078 -0.00043 -0.00368
Ca4 0.00011 0.00055 0.00044
Ca5 0.00000 -0.00107 0.00146
Ca6 -0.00021 -0.00078 -0.00168
Ca7 0.00832 -0.00626 0.00029
Ca8 0.00072 0.00216 -0.00032
Ca9 -0.00050 -0.02678 0.00799
Ca10 0.00079 0.00038 -0.00110
Ag1 -0.00061 -0.00027 0.00036
Ag2 0.00060 0.00010 0.00098
Ag3 -0.00025 0.00024 -0.00071
Hg1 -0.00127 0.00254 0.00106

Cl27 moved by -0.00133 -0.00456 0.01423
Na1 0.00113 0.00095 -0.00102
Na2 -0.00263 -0.00092 0.00440
Cl1 0.00082 -0.00107 -0.00075
Cl2 -0.00039 -0.00109 -0.00274
Cl3 0.00125 0.00048 -0.00157
Cl4 0.00107 0.00022 0.00081
Cl5 -0.00010 0.00168 -0.00295
Cl6 -0.00053 -0.00031 0.00069
Cl7 -0.00067 -0.00009 0.00043
Cl8 -0.00088 0.00068 -0.00083
Cl9 0.00048 -0.00153 0.00252
Cl10 -0.00153 0.00115 0.00419
Cl11 -0.00074 -0.00041 0.00159
Cl12 -0.00053 0.00085 0.00049
Cl13 0.00007 0.00005 -0.00081
Cl14 -0.00028 -0.00062 0.00069
Cl15 -0.00496 -0.00231 0.00167
Cl16 0.00168 -0.00002 -0.00235
Cl17 0.00038 0.00010 -0.00226
Cl18 0.00067 0.00109 0.00909
Cl19 -0.00175 -0.00159 -0.00141
Cl20 -0.00096 0.00084 0.00128
Cl21 -0.00033 0.00067 0.00029
Cl22 0.00101 -0.00224 0.00043
Cl23 -0.00006 0.00107 0.00160
Cl24 0.00017 -0.00027 0.00206
Cl25 0.00227 -0.00253 0.00531
Cl26 0.00060 -0.00158 0.00010
Cl27 0.01757 0.03010 -0.03605
Cl28 0.00108 0.00151 0.00068
K1 0.00053 -0.00076 0.00129
K2 0.00038 -0.00446 0.00498
Ca1 -0.00023 0.00057 -0.00274
Ca2 -0.00074 0.00082 0.00205
Ca3 -0.00037 0.00074 -0.00323
Ca4 0.00025 -0.00027 0.00120
Ca5 0.00002 -0.00237 -0.00065
Ca6 -0.00010 -0.00097 -0.00245
Ca7 -0.01031 -0.00165 0.00711
Ca8 0.00095 -0.00068 -0.00129
Ca9 -0.00256 -0.01634 0.00884
Ca10 0.00088 0.00049 -0.00155
Ag1 -0.00059 -0.00046 -0.00016
Ag2 0.00060 -0.00016 0.00053
Ag3 -0.00121 0.00057 -0.00098
Hg1 -0.00142 0.00004 0.00145

Cl27 moved by 0.00133 0.00456 -0.01423
Na1 0.00008 -0.00020 0.00248
Na2 0.00106 0.00077 -0.00064
Cl1 0.00025 0.00054 0.00063
Cl2 -0.00028 0.00030 -0.00208
Cl3 -0.00099 0.00140 0.00055
Cl4 0.00114 0.00053 0.00053
Cl5 -0.00074 -0.00083 0.00008
Cl6 -0.00054 -0.00077 -0.00059
Cl7 -0.00060 -0.00005 -0.00116
Cl8 0.00081 -0.00119 0.00003
Cl9 0.00008 -0.00075 0.00023
Cl10 0.00177 -0.00218 -0.00131
Cl11 -0.00031 -0.00050 0.00185
Cl12 -0.00007 0.00001 -0.00004
Cl13 -0.00020 0.00117 -0.00032
Cl14 -0.00057 -0.00006 -0.00079
Cl15 0.00368 0.00126 -0.00022
Cl16 -0.00118 -0.00109 -0.00081
Cl17 -0.00070 -0.00010 -0.00041
Cl18 -0.00067 -0.00050 -0.00857
Cl19 0.00140 0.00160 -0.00270
Cl20 -0.00051 0.00047 -0.00019
Cl21 -0.00033 0.00000 -0.00050
Cl22 -0.00010 0.00353 -0.00012
Cl23 -0.00035 0.00087 0.00113
Cl24 0.00022 0.00092 0.00140
Cl25 -0.00252 0.00237 -0.00425
Cl26 0.00009 -0.00083 -0.00100
Cl27 -0.01588 -0.02932 0.03305
Cl28 0.00048 0.00092 0.00017
K1 0.00037 -0.00061 -0.00021
K2 0.00013 0.00422 -0.00272
Ca1 -0.00057 -0.00025 0.00088
Ca2 0.00014 -0.00181 0.00075
Ca3 0.00094 0.00116 -0.00117
Ca4 -0.00106 -0.00087 -0.00171
Ca5 0.00034 0.00200 0.00048
Ca6 -0.00015 -0.00116 -0.00061
Ca7 0.01025 0.00254 -0.00513
Ca8 0.00144 0.00023 -0.00144
Ca9 0.00337 0.01740 -0.01011
Ca10 0.00051 -0.00040 0.00162
Ag1 -0.00066 -0.00006 0.00038
Ag2 0.00064 -0.00013 0.00102
Ag3 0.00103 0.00025 0.00106
Hg1 -0.00121 -0.00074 0.00047

Cl28 moved by 0.01500 0.00000 0.00001
Na1 -0.00033 -0.00017 0.00127
Na2 -0.00140 0.00025 0.00180
Cl1 0.00049 -0.00017 0.00025
Cl2 0.00000 -0.00034 -0.00205
Cl3 0.00048 0.00080 -0.00026
Cl4 0.00028 0.00158 -0.00007
Cl5 0.00043 -0.00105 0.00278
Cl6 -0.00083 -0.00077 0.00004
Cl7 0.00130 -0.00377 -0.00086
Cl8 -0.00003 -0.00038 -0.00036
Cl9 -0.00036 -0.00095 0.00087
Cl10 0.00032 -0.00039 0.00135
Cl11 -0.00070 -0.00077 0.00050
Cl12 0.01021 0.00110 -0.00164
Cl13 -0.00041 0.00073 -0.00037
Cl14 0.00001 -0.00030 -0.00017
Cl15 -0.00101 -0.00051 0.00089
Cl16 -0.00035 -0.00116 -0.00311
Cl17 -0.00014 -0.00012 -0.00126
Cl18 0.00389 0.00444 0.00225
Cl19 0.00005 0.00014 -0.00214
Cl20 0.00621 0.00109 -0.00096
Cl21 0.00213 -0.00344 -0.00088
Cl22 0.00077 0.00043 0.00036
Cl23 0.00300 0.00388 0.00296
Cl24 0.00025 -0.00086 0.00466
Cl25 0.00029 -0.00016 0.00095
Cl26 -0.00002 -0.00140 -0.00053
Cl27 0.00066 0.00075 -0.00097
Cl28 -0.08867 0.00971 -0.02570
K1 0.00224 -0.00074 0.00053
K2 0.00032 -0.00033 0.00073
Ca1 -0.00032 0.00110 -0.00043
Ca2 -0.00078 -0.00083 0.00020
Ca3 0.00063 0.00208 -0.00254
Ca4 -0.00009 -0.00052 -0.00022
Ca5 0.02953 -0.00305 0.00823
Ca6 0.03129 -0.00750 0.01247
Ca7 0.00034 0.00050 0.00100
Ca8 -0.00015 0.00014 -0.00156
Ca9 -0.00005 -0.00018 -0.00193
Ca10 0.00064 0.00093 0.00059
Ag1 0.00042 -0.00023 0.00071
Ag2 -0.00049 -0.00108 0.00123
Ag3 0.00091 0.00075 0.00065
Hg1 -0.00101 0.00079 0.00077

Cl28 moved by -0.01500 0.00000 -0.00001
Na1 0.00152 0.00094 0.00019
Na2 0.00002 -0.00041 0.00189
Cl1 0.00057 -0.00037 -0.00037
Cl2 -0.00067 -0.00044 -0.00277
Cl3 -0.00024 0.00110 -0.00077
Cl4 0.00189 -0.00089 0.00145
Cl5 -0.00124 0.00195 -0.00568
Cl6 -0.00024 -0.00030 0.00007
Cl7 -0.00259 0.00357 0.00012
Cl8 -0.00004 -0.00013 -0.00044
Cl9 0.00093 -0.00129 0.00184
Cl10 -0.00011 -0.00061 0.00156
Cl11 -0.00032 -0.00015 0.00290
Cl12 -0.01076 -0.00023 0.00201
Cl13 0.00027 0.00049 -0.00075
Cl14 -0.00086 -0.00038 0.00007
Cl15 -0.00031 -0.00056 0.00056
Cl16 0.00082 0.00006 0.00004
Cl17 -0.00017 0.00011 -0.00140
Cl18 -0.00388 -0.00395 -0.00203
Cl19 -0.00038 -0.00011 -0.00198
Cl20 -0.00765 0.00022 0.00209
Cl21 -0.00279 0.00418 0.00069
Cl22 0.00015 0.00084 -0.00004
Cl23 -0.00342 -0.00190 -0.00021
Cl24 0.00011 0.00150 -0.00119
Cl25 -0.00049 -0.00008 0.00022
Cl26 0.00071 -0.00102 -0.00037
Cl27 0.00092 0.00058 -0.00164
Cl28 0.09051 -0.00709 0.02628
K1 -0.00133 -0.00062 0.00051
K2 0.00016 0.00046 0.00134
Ca1 -0.00049 -0.00081 -0.00143
Ca2 0.00017 -0.00017 0.00260
Ca3 -0.00005 -0.00018 -0.00184
Ca4 -0.00071 -0.00061 -0.00029
Ca5 -0.03183 0.00298 -0.00917
Ca6 -0.02921 0.00489 -0.01440
Ca7 -0.00044 0.00042 0.00084
Ca8 0.00252 -0.00061 -0.00119
Ca9 0.00084 0.00039 0.00078
Ca10 0.00074 -0.00081 -0.00051
Ag1 -0.00167 -0.00028 -0.00049
Ag2 0.00175 0.00076 0.00032
Ag3 -0.00108 0.00008 -0.00058
Hg1 -0.00164 -0.00152 0.00115

Cl28 moved by -0.00252 0.01479 0.00000
Na1 0.00052 0.00023 0.00123
Na2 -0.00037 0.00018 0.00132
Cl1 0.00053 -0.00031 0.00017
Cl2 -0.00004 -0.00023 -0.00293
Cl3 -0.00001 0.00069 -0.00078
Cl4 0.00343 0.00904 -0.00466
Cl5 -0.00127 0.00031 -0.00371
Cl6 -0.00075 0.00052 0.00043
Cl7 -0.00489 0.00343 -0.00111
Cl8 -0.00029 0.00032 0.00004
Cl9 0.00101 0.00333 -0.00183
Cl10 0.00020 0.00042 0.00191
Cl11 -0.00293 -0.00014 0.00712
Cl12 -0.00209 -0.00105 0.00024
Cl13 0.00017 0.00049 -0.00076
Cl14 -0.00043 0.00092 0.00017
Cl15 -0.00040 -0.00077 0.00041
Cl16 -0.00154 0.00058 0.00593
Cl17 -0.00038 0.00067 -0.00075
Cl18 0.00546 0.00063 0.00218
Cl19 -0.00006 0.00086 -0.00172
Cl20 -0.00239 -0.00059 0.00039
Cl21 -0.00414 0.00342 -0.00033
Cl22 0.00027 0.00030 0.00005
Cl23 0.00315 0.00022 0.00295
Cl24 -0.00028 0.00014 -0.00008
Cl25 -0.00021 -0.00004 0.00012
Cl26 0.00028 -0.00085 0.00001
Cl27 0.00089 0.00052 -0.00108
Cl28 0.02406 -0.03485 0.00115
K1 -0.00007 0.00085 0.00099
K2 0.00018 -0.00074 0.00066
Ca1 -0.00030 -0.00315 -0.00175
Ca2 -0.00023 0.00020 0.00234
Ca3 0.00099 -0.00001 -0.00125
Ca4 -0.00087 -0.00161 -0.00180
Ca5 -0.00672 0.00328 -0.00190
Ca6 -0.01095 0.00403 -0.00604
Ca7 -0.00067 -0.00049 -0.00080
Ca8 0.00199 0.00011 -0.00219
Ca9 0.00040 0.00088 0.00040
Ca10 0.00074 -0.00396 -0.00080
Ag1 -0.00083 0.00378 0.00249
Ag2 0.00009 -0.00025 0.00119
Ag3 -0.00051 0.01019 0.00097
Hg1 -0.00075 -0.00147 0.00144

Cl28 moved by 0.00252 -0.01479 0.00000
Na1 0.00068 0.00050 0.00023
Na2 -0.00102 -0.00036 0.00236
Cl1 0.00054 -0.00024 -0.00030
Cl2 -0.00064 -0.00056 -0.00190
Cl3 0.00026 0.00121 -0.00024
Cl4 -0.00114 -0.00807 0.00585
Cl5 0.00043 0.00055 0.00087
Cl6 -0.00032 -0.00162 -0.00033
Cl7 0.00373 -0.00362 0.00041
Cl8 0.00022 -0.00083 -0.00086
Cl9 -0.00047 -0.00569 0.00464
Cl10 0.00001 -0.00142 0.00100
Cl11 0.00183 -0.00078 -0.00360
Cl12 0.00148 0.00190 0.00022
Cl13 -0.00030 0.00072 -0.00037
Cl14 -0.00042 -0.00159 -0.00027
Cl15 -0.00092 -0.00029 0.00104
Cl16 0.00208 -0.00170 -0.00918
Cl17 0.00007 -0.00068 -0.00192
Cl18 -0.00553 -0.00006 -0.00196
Cl19 -0.00026 -0.00082 -0.00240
Cl20 0.00094 0.00189 0.00068
Cl21 0.00339 -0.00270 0.00012
Cl22 0.00064 0.00096 0.00026
Cl23 -0.00352 0.00170 -0.00020
Cl24 0.00067 0.00052 0.00353
Cl25 0.00001 -0.00020 0.00105
Cl26 0.00039 -0.00149 -0.00090
Cl27 0.00068 0.00081 -0.00152
Cl28 -0.02263 0.03771 -0.00023
K1 0.00097 -0.00221 0.00006
K2 0.00030 0.00086 0.00140
Ca1 -0.00052 0.00347 -0.00009
Ca2 -0.00038 -0.00119 0.00048
Ca3 -0.00044 0.00189 -0.00313
Ca4 0.00005 0.00047 0.00128
Ca5 0.00709 -0.00372 0.00171
Ca6 0.01081 -0.00604 0.00306
Ca7 0.00059 0.00142 0.00266
Ca8 0.00040 -0.00054 -0.00052
Ca9 0.00040 -0.00068 -0.00156
Ca10 0.00066 0.00404 0.00087
Ag1 -0.00041 -0.00384 -0.00200
Ag2 0.00115 -0.00004 0.00037
Ag3 0.00032 -0.01043 -0.00117
Hg1 -0.00187 0.00077 0.00049

Cl28 moved by -0.00133 -0.00456 0.01423
Na1 0.00076 0.00075 0.00105
Na2 -0.00048 -0.00032 0.00170
Cl1 0.00051 -0.00018 0.00023
Cl2 -0.00024 -0.00056 -0.00206
Cl3 0.00018 0.00073 0.00025
Cl4 0.00021 -0.00363 0.00084
Cl5 0.00162 -0.00081 0.00217
Cl6 -0.00041 -0.00082 -0.00020
Cl7 0.00028 -0.00157 -0.00105
Cl8 -0.00014 -0.00018 -0.00004
Cl9 -0.00009 -0.00307 0.00226
Cl10 0.00013 -0.00034 0.00165
Cl11 -0.00179 0.00056 0.00458
Cl12 -0.00181 0.00060 -0.00031
Cl13 -0.00032 0.00021 0.00002
Cl14 -0.00056 -0.00052 -0.00032
Cl15 -0.00091 -0.00054 0.00135
Cl16 -0.00052 0.00142 0.00123
Cl17 -0.00027 0.00015 -0.00080
Cl18 0.00028 0.00126 -0.00059
Cl19 -0.00021 0.00007 -0.00193
Cl20 -0.00035 0.00097 0.00032
Cl21 0.00003 -0.00043 -0.00089
Cl22 0.00064 0.00027 0.00075
Cl23 0.00103 0.00233 0.00125
Cl24 0.00132 -0.00078 0.00456
Cl25 0.00009 -0.00023 0.00099
Cl26 0.00039 -0.00130 -0.00080
Cl27 0.00084 0.00083 -0.00112
Cl28 -0.01861 0.00761 -0.02021
K1 0.00076 -0.00077 0.00104
K2 0.00021 0.00000 0.00096
Ca1 -0.00034 0.00093 -0.00022
Ca2 -0.00048 -0.00054 -0.00031
Ca3 0.00006 0.00213 -0.00307
Ca4 -0.00058 -0.00082 -0.00141
Ca5 0.00521 -0.00132 0.00341
Ca6 0.01175 -0.00399 0.00538
Ca7 -0.00023 0.00010 -0.00021
Ca8 0.00158 -0.00063 -0.00204
Ca9 0.00015 -0.00002 -0.00226
Ca10 0.00068 0.00118 0.00081
Ag1 -0.00019 0.00053 0.00085
Ag2 0.00094 0.00007 0.00147
Ag3 0.00034 -0.00015 0.00010
Hg1 -0.00144 0.00085 0.00059

Cl28 moved by 0.00133 0.00456 -0.01423
Na1 0.00045 -0.00001 0.00042
Na2 -0.00091 0.00015 0.00197
Cl1 0.00056 -0.00036 -0.00036
Cl2 -0.00043 -0.00022 -0.00275
Cl3 0.00007 0.00117 -0.00127
Cl4 0.00201 0.00445 0.00051
Cl5 -0.00252 0.00171 -0.00509
Cl6 -0.00066 -0.00026 0.00030
Cl7 -0.00156 0.00143 0.00032
Cl8 0.00008 -0.00034 -0.00077
Cl9 0.00065 0.00078 0.00047
Cl10 0.00008 -0.00066 0.00125
Cl11 0.00072 -0.00145 -0.00113
Cl12 0.00125 0.00026 0.00076
Cl13 0.00019 0.00101 -0.00115
Cl14 -0.00029 -0.00015 0.00022
Cl15 -0.00042 -0.00053 0.00010
Cl16 0.00103 -0.00257 -0.00438
Cl17 -0.00005 -0.00017 -0.00187
Cl18 -0.00025 -0.00067 0.00086
Cl19 -0.00011 -0.00004 -0.00219
Cl20 -0.00112 0.00034 0.00076
Cl21 -0.00068 0.00109 0.00069
Cl22 0.00028 0.00099 -0.00044
Cl23 -0.00145 -0.00040 0.00147
Cl24 -0.00090 0.00141 -0.00106
Cl25 -0.00028 -0.00001 0.00017
Cl26 0.00030 -0.00111 -0.00010
Cl27 0.00074 0.00050 -0.00149
Cl28 0.01978 -0.00534 0.02131
K1 0.00020 -0.00053 -0.00017
K2 0.00027 0.00012 0.00110
Ca1 -0.00046 -0.00061 -0.00163
Ca2 -0.00013 -0.00046 0.00311
Ca3 0.00049 -0.00023 -0.00131
Ca4 -0.00023 -0.00031 0.00089
Ca5 -0.00469 0.00095 -0.00350
Ca6 -0.01186 0.00189 -0.00853
Ca7 0.00014 0.00083 0.00207
Ca8 0.00081 0.00018 -0.00067
Ca9 0.00065 0.00023 0.00112
Ca10 0.00070 -0.00109 -0.00074
Ag1 -0.00105 -0.00107 -0.00066
Ag2 0.00030 -0.00036 0.00008
Ag3 -0.00050 0.00106 -0.00003
Hg1 -0.00119 -0.00158 0.00132

K1 moved by 0.01500 0.00000 0.00001
Na1 0.00078 0.00035 0.00070
Na2 0.00061 -0.00266 0.00164
Cl1 0.00060 -0.00053 -0.00003
Cl2 -0.00298 -0.00194 -0.00267
Cl3 0.00364 -0.00027 -0.00285
Cl4 0.00160 -0.00068 0.00000
Cl5 0.01768 0.00245 -0.00103
Cl6 -0.00050 -0.00043 0.00016
Cl7 -0.00038 0.00037 -0.00034
Cl8 0.00030 0.00014 -0.00035
Cl9 0.00034 -0.00118 0.00131
Cl10 0.00006 -0.00061 0.00135
Cl11 -0.00055 -0.00042 0.00175
Cl12 0.00875 -0.00326 0.00611
Cl13 0.00112 -0.00040 -0.00016
Cl14 -0.00038 -0.00042 -0.00006
Cl15 0.00105 -0.00086 0.00066
Cl16 0.00136 0.00055 -0.00142
Cl17 -0.00014 0.00014 -0.00154
Cl18 -0.00066 0.00018 0.00019
Cl19 -0.00003 0.00011 -0.00205
Cl20 -0.00118 0.00065 0.00025
Cl21 -0.00096 0.00046 0.00002
Cl22 -0.00033 0.00076 -0.00006
Cl23 -0.00001 0.00074 0.00106
Cl24 0.00043 0.00018 0.00211
Cl25 -0.00064 -0.00008 0.00075
Cl26 0.00031 -0.00097 -0.00018
Cl27 0.00013 0.00034 -0.00138
Cl28 0.00255 0.00099 0.00082
K1 -0.04226 0.00433 -0.00241
K2 0.00037 0.00023 0.00101
Ca1 -0.00023 0.00030 -0.00089
Ca2 0.00091 0.00341 -0.00156
Ca3 -0.00114 0.00039 -0.00339
Ca4 -0.00054 -0.00093 -0.00014
Ca5 0.00503 0.00068 -0.00260
Ca6 -0.00178 -0.00164 0.00031
Ca7 -0.00047 0.00163 0.00122
Ca8 0.00144 -0.00012 -0.00112
Ca9 0.00484 0.00081 0.00221
Ca10 0.00048 -0.00034 -0.00016
Ag1 -0.00077 -0.00053 -0.00022
Ag2 0.00089 0.00147 0.00211
Ag3 -0.00019 0.00083 0.00003
Hg1 0.00084 -0.00424 0.00084

K1 moved by -0.01500 0.00000 -0.00001
Na1 0.00043 0.00040 0.00077
Na2 -0.00200 0.00246 0.00204
Cl1 0.00047 -0.00001 -0.00009
Cl2 0.00231 0.00114 -0.00214
Cl3 -0.00312 0.00210 0.00160
Cl4 0.00063 0.00140 0.00131
Cl5 -0.01982 -0.00163 -0.00185
Cl6 -0.00057 -0.00064 -0.00006
Cl7 -0.00088 -0.00051 -0.00038
Cl8 -0.00037 -0.00065 -0.00046
Cl9 0.00022 -0.00110 0.00142
Cl10 0.00015 -0.00040 0.00155
Cl11 -0.00051 -0.00050 0.00168
Cl12 -0.00886 0.00393 -0.00525
Cl13 -0.00124 0.00159 -0.00094
Cl14 -0.00047 -0.00026 -0.00004
Cl15 -0.00239 -0.00021 0.00079
Cl16 -0.00084 -0.00158 -0.00172
Cl17 -0.00018 -0.00017 -0.00112
Cl18 0.00065 0.00040 0.00006
Cl19 -0.00029 -0.00008 -0.00206
Cl20 -0.00028 0.00065 0.00083
Cl21 0.00030 0.00020 -0.00023
Cl22 0.00125 0.00050 0.00038
Cl23 -0.00040 0.00119 0.00166
Cl24 -0.00004 0.00048 0.00134
Cl25 0.00045 -0.00016 0.00042
Cl26 0.00038 -0.00145 -0.00072
Cl27 0.00144 0.00099 -0.00122
Cl28 -0.00101 0.00143 0.00004
K1 0.04375 -0.00541 0.00335
K2 0.00011 -0.00011 0.00105
Ca1 -0.00057 0.00003 -0.00095
Ca2 -0.00155 -0.00438 0.00433
Ca3 0.00169 0.00149 -0.00099
Ca4 -0.00028 -0.00022 -0.00038
Ca5 -0.00469 -0.00104 0.00245
Ca6 0.00152 -0.00050 -0.00336
Ca7 0.00040 -0.00069 0.00065
Ca8 0.00096 -0.00032 -0.00160
Ca9 -0.00406 -0.00061 -0.00341
Ca10 0.00090 0.00042 0.00023
Ag1 -0.00048 0.00001 0.00043
Ag2 0.00034 -0.00175 -0.00054
Ag3 0.00004 0.00000 0.00004
Hg1 -0.00347 0.00358 0.00108

K1 moved by -0.00252 0.01479 0.00000
Na1 0.00057 0.00059 0.00066
Na2 -0.00344 0.00197 0.00212
Cl1 0.00011 -0.00075 0.00019
Cl2 -0.00141 -0.00067 -0.00255
Cl3 -0.00137 0.00311 0.00029
Cl4 0.00020 0.00763 0.00600
Cl5 -0.00289 0.00108 -0.00153
Cl6 -0.00028 -0.00139 -0.00066
Cl7 -0.00031 -0.00085 -0.00001
Cl8 0.00036 -0.00120 -0.00100
Cl9 0.00032 -0.00141 0.00095
Cl10 0.00002 -0.00099 0.00091
Cl11 -0.00049 -0.00068 0.00228
Cl12 -0.00425 0.00290 -0.00194
Cl13 -0.00075 0.00663 -0.00543
Cl14 -0.00072 -0.00106 -0.00037
Cl15 -0.00097 0.00079 0.00064
Cl16 -0.00023 0.01340 -0.00158
Cl17 0.00002 -0.00147 -0.00126
Cl18 -0.00037 0.00016 0.00034
Cl19 -0.00008 -0.00139 -0.00213
Cl20 -0.00065 0.00095 0.00107
Cl21 0.00004 0.00075 -0.00023
Cl22 0.00058 0.00115 0.00056
Cl23 -0.00054 0.00162 0.00125
Cl24 0.00012 0.00088 0.00234
Cl25 -0.00002 -0.00013 0.00036
Cl26 0.00052 -0.00283 -0.00109
Cl27 0.00030 0.00060 -0.00146
Cl28 0.00042 0.00277 0.00073
K1 0.01247 -0.03929 0.00183
K2 0.00043 0.00119 0.00107
Ca1 -0.00043 0.00073 -0.00031
Ca2 0.00324 -0.00155 -0.00164
Ca3 0.00002 0.00105 -0.00103
Ca4 -0.00063 0.00270 -0.00082
Ca5 -0.00038 -0.00166 -0.00004
Ca6 -0.00033 -0.00152 -0.00364
Ca7 0.00130 0.00351 0.00471
Ca8 0.00129 -0.00010 -0.00163
Ca9 0.00023 -0.00136 -0.00101
Ca10 0.00057 0.00302 0.00057
Ag1 -0.00081 -0.00094 0.00120
Ag2 0.00199 -0.00089 0.00182
Ag3 0.00072 0.00150 -0.00189
Hg1 -0.00448 0.00146 0.00134

K1 moved by 0.00252 -0.01479 0.00000
Na1 0.00064 0.00015 0.00081
Na2 0.00209 -0.00216 0.00156
Cl1 0.00095 0.00021 -0.00032
Cl2 0.00073 -0.00010 -0.00227
Cl3 0.00164 -0.00120 -0.00133
Cl4 0.00196 -0.00650 -0.00430
Cl5 0.00213 -0.00021 -0.00133
Cl6 -0.00079 0.00031 0.00076
Cl7 -0.00095 0.00071 -0.00071
Cl8 -0.00042 0.00069 0.00019
Cl9 0.00023 -0.00087 0.00179
Cl10 0.00019 -0.00001 0.00200
Cl11 -0.00057 -0.00024 0.00116
Cl12 0.00372 -0.00202 0.00245
Cl13 0.00059 -0.00499 0.00397
Cl14 -0.00014 0.00038 0.00026
Cl15 -0.00035 -0.00187 0.00080
Cl16 0.00066 -0.01557 -0.00153
Cl17 -0.00033 0.00145 -0.00141
Cl18 0.00038 0.00041 -0.00010
Cl19 -0.00024 0.00142 -0.00198
Cl20 -0.00081 0.00036 0.00001
Cl21 -0.00070 -0.00007 0.00002
Cl22 0.00033 0.00012 -0.00025
Cl23 0.00013 0.00031 0.00148
Cl24 0.00027 -0.00022 0.00111
Cl25 -0.00017 -0.00011 0.00080
Cl26 0.00017 0.00041 0.00019
Cl27 0.00128 0.00072 -0.00115
Cl28 0.00114 -0.00035 0.00014
K1 -0.01159 0.03824 -0.00083
K2 0.00005 -0.00107 0.00099
Ca1 -0.00037 -0.00042 -0.00153
Ca2 -0.00384 0.00052 0.00443
Ca3 0.00054 0.00085 -0.00334
Ca4 -0.00019 -0.00383 0.00029
Ca5 0.00075 0.00132 -0.00016
Ca6 0.00009 -0.00060 0.00059
Ca7 -0.00140 -0.00260 -0.00289
Ca8 0.00110 -0.00035 -0.00110
Ca9 0.00058 0.00157 -0.00013
Ca10 0.00081 -0.00293 -0.00049
Ag1 -0.00044 0.00041 -0.00098
Ag2 -0.00074 0.00059 -0.00027
Ag3 -0.00089 -0.00068 0.00197
Hg1 0.00180 -0.00216 0.00059

K1 moved by -0.00133 -0.00456 0.01423
Na1 0.00063 0.00006 0.00137
Na2 -0.00013 -0.00019 0.00017
Cl1 0.00100 0.00031 -0.00049
Cl2 0.00041 -0.00001 -0.00081
Cl3 -0.00218 0.00115 0.00228
Cl4 0.00078 0.00342 0.00410
Cl5 -0.00214 0.00004 0.00088
Cl6 -0.00044 -0.00089 -0.00050
Cl7 -0.00079 0.00060 -0.00075
Cl8 -0.00002 -0.00085 -0.00024
Cl9 0.00015 -0.00079 0.00030
Cl10 0.00006 -0.00086 0.00091
Cl11 -0.00044 -0.00045 0.00051
Cl12 0.00578 -0.00200 0.00475
Cl13 -0.00035 -0.00418 0.00463
Cl14 -0.00060 -0.00046 -0.00015
Cl15 -0.00032 -0.00145 0.00297
Cl16 0.00037 -0.00591 0.00039
Cl17 -0.00037 0.00018 -0.00122
Cl18 0.00018 0.00102 0.00037
Cl19 -0.00020 0.00047 -0.00119
Cl20 -0.00075 0.00071 -0.00036
Cl21 -0.00015 -0.00043 -0.00030
Cl22 0.00060 0.00131 -0.00016
Cl23 -0.00059 0.00074 0.00039
Cl24 0.00043 0.00093 -0.00025
Cl25 -0.00007 -0.00025 -0.00031
Cl26 0.00054 -0.00097 -0.00013
Cl27 0.00082 0.00002 -0.00074
Cl28 0.00062 0.00118 0.00114
K1 -0.00010 0.01128 -0.02521
K2 0.00013 -0.00026 0.00054
Ca1 -0.00041 0.00060 -0.00028
Ca2 -0.00485 -0.00423 0.00424
Ca3 -0.00052 0.00167 0.00071
Ca4 -0.00020 -0.00247 0.00047
Ca5 -0.00159 -0.00001 -0.00007
Ca6 0.00159 -0.00245 0.00254
Ca7 -0.00014 0.00269 -0.00090
Ca8 0.00123 -0.00029 0.00001
Ca9 0.00148 0.00045 -0.00082
Ca10 0.00068 0.00056 -0.00015
Ag1 -0.00090 0.00076 0.00142
Ag2 0.00149 0.00112 0.00076
Ag3 -0.00030 -0.00133 0.00040
Hg1 -0.00043 -0.00056 -0.00123

K1 moved by 0.00133 0.00456 -0.01423
Na1 0.00057 0.00068 0.00010
Na2 -0.00127 0.00002 0.00352
Cl1 0.00007 -0.00085 0.00036
Cl2 -0.00108 -0.00077 -0.00402
Cl3 0.00259 0.00071 -0.00342
Cl4 0.00142 -0.00258 -0.00274
Cl5 0.00139 0.00085 -0.00374
Cl6 -0.00063 -0.00018 0.00060
Cl7 -0.00048 -0.00074 0.00003
Cl8 -0.00004 0.00034 -0.00057
Cl9 0.00040 -0.00148 0.00244
Cl10 0.00014 -0.00014 0.00199
Cl11 -0.00062 -0.00047 0.00292
Cl12 -0.00614 0.00281 -0.00420
Cl13 0.00019 0.00581 -0.00600
Cl14 -0.00025 -0.00021 0.00005
Cl15 -0.00106 0.00033 -0.00172
Cl16 0.00014 0.00473 -0.00357
Cl17 0.00006 -0.00020 -0.00145
Cl18 -0.00018 -0.00044 -0.00012
Cl19 -0.00012 -0.00044 -0.00292
Cl20 -0.00071 0.00059 0.00145
Cl21 -0.00051 0.00109 0.00010
Cl22 0.00031 -0.00005 0.00047
Cl23 0.00018 0.00118 0.00234
Cl24 -0.00005 -0.00027 0.00371
Cl25 -0.00012 0.00001 0.00147
Cl26 0.00015 -0.00144 -0.00077
Cl27 0.00075 0.00131 -0.00187
Cl28 0.00088 0.00118 -0.00007
K1 0.00062 -0.01289 0.02655
K2 0.00035 0.00038 0.00152
Ca1 -0.00039 -0.00028 -0.00157
Ca2 0.00431 0.00328 -0.00145
Ca3 0.00109 0.00020 -0.00510
Ca4 -0.00062 0.00135 -0.00099
Ca5 0.00192 -0.00033 -0.00014
Ca6 -0.00180 0.00031 -0.00556
Ca7 0.00005 -0.00177 0.00279
Ca8 0.00117 -0.00015 -0.00273
Ca9 -0.00070 -0.00024 -0.00032
Ca10 0.00070 -0.00048 0.00022
Ag1 -0.00035 -0.00127 -0.00120
Ag2 -0.00025 -0.00141 0.00078
Ag3 0.00013 0.00214 -0.00034
Hg1 -0.00220 -0.00017 0.00316

K2 moved by 0.01500 0.00000 0.00001
Na1 0.00049 0.00009 0.00035
Na2 0.00078 -0.00292 0.00201
Cl1 0.00240 -0.00067 0.00000
Cl2 0.00062 0.00115 -0.00209
Cl3 0.00010 0.00092 -0.00050
Cl4 0.00034 0.00002 0.00050
Cl5 -0.00013 0.00101 -0.00141
Cl6 -0.00097 -0.00055 -0.00014
Cl7 -0.00133 0.00026 -0.00015
Cl8 -0.00087 0.00009 -0.00071
Cl9 0.00043 -0.00125 0.00108
Cl10 0.00033 -0.00065 0.00182
Cl11 -0.00103 -0.00048 0.00177
Cl12 -0.00041 0.00045 0.00021
Cl13 -0.00102 -0.00002 -0.00043
Cl14 0.00146 -0.00076 0.00041
Cl15 -0.00059 -0.00073 0.00079
Cl16 -0.00143 -0.00169 -0.00162
Cl17 0.00370 -0.00041 -0.00458
Cl18 0.00130 -0.00055 -0.00024
Cl19 0.01769 -0.00157 -0.00175
Cl20 -0.00072 0.00076 0.00063
Cl21 -0.00009 0.00064 -0.00015
Cl22 0.00081 0.00088 0.00024
Cl23 -0.00019 0.00096 0.00113
Cl24 0.00015 0.00022 0.00165
Cl25 -0.00013 -0.00005 0.00066
Cl26 0.01033 -0.00310 0.00766
Cl27 0.00260 0.00000 -0.00120
Cl28 0.00086 0.00117 0.00038
K1 0.00058 -0.00047 0.00050
K2 -0.04462 0.00468 -0.00302
Ca1 -0.00196 -0.00031 0.00060
Ca2 -0.00065 0.00085 0.00169
Ca3 0.00052 0.00092 -0.00204
Ca4 0.00418 0.00042 0.00327
Ca5 0.00004 -0.00073 -0.00011
Ca6 0.00004 -0.00106 -0.00138
Ca7 0.00105 0.00410 -0.00219
Ca8 -0.00020 -0.00067 -0.00238
Ca9 0.00031 -0.00041 -0.00063
Ca10 0.00564 0.00117 -0.00326
Ag1 -0.00047 -0.00024 0.00009
Ag2 0.00052 0.00039 0.00069
Ag3 -0.00007 0.00183 0.00126
Hg1 -0.00039 -0.00369 0.00059

K2 moved by -0.01500 0.00000 -0.00001
Na1 0.00072 0.00065 0.00111
Na2 -0.00217 0.00278 0.00167
Cl1 -0.00134 0.00012 -0.00014
Cl2 -0.00127 -0.00186 -0.00272
Cl3 0.00014 0.00098 -0.00053
Cl4 0.00186 0.00074 0.00083
Cl5 -0.00070 -0.00012 -0.00145
Cl6 -0.00010 -0.00053 0.00025
Cl7 0.00006 -0.00041 -0.00057
Cl8 0.00081 -0.00061 -0.00009
Cl9 0.00013 -0.00103 0.00166
Cl10 -0.00012 -0.00035 0.00108
Cl11 -0.00002 -0.00044 0.00167
Cl12 -0.00019 0.00041 0.00024
Cl13 0.00088 0.00125 -0.00069
Cl14 -0.00232 0.00009 -0.00050
Cl15 -0.00073 -0.00034 0.00066
Cl16 0.00194 0.00056 -0.00152
Cl17 -0.00375 0.00034 0.00167
Cl18 -0.00128 0.00110 0.00047
Cl19 -0.01935 0.00167 -0.00238
Cl20 -0.00075 0.00054 0.00045
Cl21 -0.00056 0.00003 -0.00005
Cl22 0.00011 0.00038 0.00007
Cl23 -0.00022 0.00097 0.00159
Cl24 0.00024 0.00043 0.00180
Cl25 -0.00007 -0.00019 0.00051
Cl26 -0.00913 0.00055 -0.00810
Cl27 -0.00101 0.00131 -0.00139
Cl28 0.00070 0.00126 0.00047
K1 0.00031 -0.00090 0.00058
K2 0.04571 -0.00444 0.00490
Ca1 0.00115 0.00063 -0.00245
Ca2 0.00005 -0.00184 0.00112
Ca3 0.00004 0.00097 -0.00234
Ca4 -0.00502 -0.00157 -0.00384
Ca5 0.00032 0.00037 -0.00008
Ca6 -0.00028 -0.00107 -0.00166
Ca7 -0.00116 -0.00315 0.00402
Ca8 0.00258 0.00023 -0.00034
Ca9 0.00049 0.00060 -0.00051
Ca10 -0.00428 -0.00109 0.00338
Ag1 -0.00078 -0.00028 0.00013
Ag2 0.00073 -0.00068 0.00086
Ag3 -0.00010 -0.00100 -0.00117
Hg1 -0.00224 0.00294 0.00133

K2 moved by -0.00252 0.01479 0.00000
Na1 0.00035 -0.00026 0.00170
Na2 -0.00339 0.00196 0.00168
Cl1 0.00029 0.00116 0.00016
Cl2 0.00235 0.01316 -0.00271
Cl3 0.00039 -0.00028 -0.00060
Cl4 0.00095 0.00033 0.00123
Cl5 -0.00065 -0.00182 -0.00151
Cl6 -0.00048 -0.00017 0.00049
Cl7 -0.00025 0.00023 -0.00054
Cl8 0.00009 0.00010 0.00000
Cl9 0.00004 -0.00055 0.00131
Cl10 0.00001 0.00007 0.00213
Cl11 -0.00045 -0.00041 0.00157
Cl12 0.00005 -0.00090 0.00002
Cl13 -0.00015 0.00066 -0.00098
Cl14 -0.00077 0.00119 0.00003
Cl15 -0.00113 -0.00112 0.00098
Cl16 -0.00098 -0.00110 -0.00179
Cl17 -0.00181 0.00163 0.00003
Cl18 -0.00219 0.00663 0.00424
Cl19 -0.00371 0.00158 -0.00219
Cl20 -0.00046 -0.00001 -0.00014
Cl21 0.00006 -0.00036 0.00030
Cl22 0.00078 -0.00021 -0.00038
Cl23 -0.00015 0.00069 0.00118
Cl24 0.00011 -0.00013 0.00120
Cl25 0.00012 -0.00034 0.00102
Cl26 -0.00341 -0.00001 -0.00311
Cl27 -0.00102 0.00556 -0.00464
Cl28 0.00037 0.00035 0.00006
K1 0.00059 0.00044 0.00060
K2 0.01241 -0.03642 0.00258
Ca1 -0.00068 -0.00029 -0.00278
Ca2 0.00073 0.00219 0.00463
Ca3 0.00034 0.00116 -0.00245
Ca4 -0.00053 -0.00230 -0.00093
Ca5 0.00002 0.00341 0.00041
Ca6 -0.00011 -0.00038 -0.00102
Ca7 0.00393 -0.00015 -0.00222
Ca8 0.00086 -0.00025 -0.00045
Ca9 0.00019 0.00369 -0.00103
Ca10 0.00027 -0.00161 0.00038
Ag1 -0.00063 -0.00006 -0.00006
Ag2 0.00112 0.00079 -0.00079
Ag3 0.00168 -0.00003 0.00128
Hg1 -0.00513 0.00220 0.00110

K2 moved by 0.00252 -0.01479 0.00000
Na1 0.00085 0.00100 -0.00023
Na2 0.00195 -0.00212 0.00200
Cl1 0.00078 -0.00172 -0.00030
Cl2 -0.00318 -0.01491 -0.00207
Cl3 -0.00014 0.00218 -0.00042
Cl4 0.00125 0.00041 0.00010
Cl5 -0.00018 0.00270 -0.00135
Cl6 -0.00059 -0.00090 -0.00039
Cl7 -0.00101 -0.00036 -0.00018
Cl8 -0.00015 -0.00061 -0.00081
Cl9 0.00052 -0.00172 0.00143
Cl10 0.00020 -0.00107 0.00078
Cl11 -0.00060 -0.00051 0.00186
Cl12 -0.00064 0.00175 0.00043
Cl13 0.00002 0.00055 -0.00014
Cl14 -0.00007 -0.00187 -0.00012
Cl15 -0.00020 0.00006 0.00047
Cl16 0.00148 -0.00001 -0.00134
Cl17 0.00151 -0.00163 -0.00271
Cl18 0.00212 -0.00565 -0.00366
Cl19 0.00343 -0.00158 -0.00192
Cl20 -0.00100 0.00131 0.00122
Cl21 -0.00072 0.00103 -0.00051
Cl22 0.00013 0.00147 0.00071
Cl23 -0.00026 0.00124 0.00155
Cl24 0.00028 0.00078 0.00225
Cl25 -0.00031 0.00010 0.00015
Cl26 0.00413 -0.00236 0.00223
Cl27 0.00254 -0.00383 0.00174
Cl28 0.00118 0.00207 0.00079
K1 0.00030 -0.00181 0.00047
K2 -0.01176 0.03672 -0.00060
Ca1 -0.00013 0.00062 0.00092
Ca2 -0.00135 -0.00319 -0.00186
Ca3 0.00022 0.00073 -0.00193
Ca4 -0.00028 0.00117 0.00043
Ca5 0.00034 -0.00375 -0.00058
Ca6 -0.00014 -0.00176 -0.00202
Ca7 -0.00399 0.00105 0.00407
Ca8 0.00153 -0.00018 -0.00226
Ca9 0.00061 -0.00347 -0.00013
Ca10 0.00112 0.00171 -0.00032
Ag1 -0.00062 -0.00046 0.00028
Ag2 0.00012 -0.00108 0.00235
Ag3 -0.00183 0.00084 -0.00120
Hg1 0.00256 -0.00293 0.00082

K2 moved by -0.00133 -0.00456 0.01423
Na1 0.00037 0.00139 0.00195
Na2 0.00020 -0.00050 0.00037
Cl1 0.00107 -0.00104 0.00275
Cl2 -0.00120 -0.00581 -0.00064
Cl3 -0.00014 0.00135 -0.00041
Cl4 0.00141 0.00107 0.00083
Cl5 -0.00037 0.00119 -0.00057
Cl6 -0.00057 -0.00043 -0.00081
Cl7 -0.00038 -0.00081 -0.00071
Cl8 0.00000 0.00032 -0.00081
Cl9 -0.00020 -0.00134 0.00035
Cl10 0.00037 0.00003 -0.00054
Cl11 -0.00038 -0.00055 0.00074
Cl12 -0.00009 0.00049 0.00038
Cl13 -0.00050 -0.00004 0.00020
Cl14 -0.00060 -0.00002 0.00081
Cl15 -0.00018 0.00010 0.00030
Cl16 0.00093 -0.00016 0.00009
Cl17 -0.00274 -0.00035 0.00191
Cl18 -0.00060 0.00250 0.00284
Cl19 -0.00168 -0.00036 0.00054
Cl20 -0.00066 0.00035 0.00000
Cl21 -0.00059 0.00098 -0.00042
Cl22 0.00062 0.00012 0.00047
Cl23 -0.00036 0.00127 0.00027
Cl24 0.00014 0.00002 0.00117
Cl25 -0.00017 -0.00010 -0.00053
Cl26 0.00723 -0.00253 0.00515
Cl27 0.00151 -0.00312 0.00262
Cl28 0.00060 0.00108 0.00032
K1 0.00036 -0.00103 0.00004
K2 -0.00106 0.01151 -0.02510
Ca1 0.00156 -0.00123 0.00300
Ca2 -0.00019 0.00175 -0.00024
Ca3 0.00043 0.00078 -0.00075
Ca4 0.00086 -0.00001 -0.00054
Ca5 0.00024 0.00041 -0.00007
Ca6 -0.00012 -0.00066 -0.00080
Ca7 -0.00474 -0.00320 0.00364
Ca8 0.00028 0.00057 0.00153
Ca9 0.00051 -0.00217 0.00008
Ca10 -0.00156 0.00015 0.00002
Ag1 -0.00063 -0.00058 0.00080
Ag2 0.00045 -0.00189 0.00114
Ag3 0.00074 0.00162 -0.00011
Hg1 -0.00017 -0.00109 -0.00126

K2 moved by 0.00133 0.00456 -0.01423
Na1 0.00084 -0.00063 -0.00048
Na2 -0.00158 0.00031 0.00333
Cl1 -0.00007 0.00043 -0.00309
Cl2 0.00053 0.00495 -0.00422
Cl3 0.00039 0.00055 -0.00062
Cl4 0.00080 -0.00031 0.00052
Cl5 -0.00046 -0.00031 -0.00229
Cl6 -0.00050 -0.00064 0.00092
Cl7 -0.00088 0.00067 -0.00001
Cl8 -0.00007 -0.00083 0.00000
Cl9 0.00075 -0.00094 0.00238
Cl10 -0.00017 -0.00103 0.00345
Cl11 -0.00068 -0.00037 0.00270
Cl12 -0.00051 0.00037 0.00007
Cl13 0.00037 0.00126 -0.00133
Cl14 -0.00032 -0.00071 -0.00068
Cl15 -0.00115 -0.00117 0.00114
Cl16 -0.00043 -0.00095 -0.00324
Cl17 0.00260 0.00029 -0.00471
Cl18 0.00060 -0.00187 -0.00258
Cl19 0.00145 0.00038 -0.00467
Cl20 -0.00081 0.00096 0.00109
Cl21 -0.00007 -0.00030 0.00022
Cl22 0.00029 0.00115 -0.00015
Cl23 -0.00005 0.00067 0.00246
Cl24 0.00025 0.00063 0.00228
Cl25 -0.00002 -0.00015 0.00169
Cl26 -0.00630 0.00008 -0.00594
Cl27 0.00003 0.00482 -0.00544
Cl28 0.00096 0.00135 0.00053
K1 0.00053 -0.00034 0.00104
K2 0.00115 -0.01156 0.02742
Ca1 -0.00233 0.00154 -0.00482
Ca2 -0.00041 -0.00275 0.00306
Ca3 0.00013 0.00111 -0.00363
Ca4 -0.00169 -0.00112 0.00004
Ca5 0.00013 -0.00077 -0.00012
Ca6 -0.00013 -0.00148 -0.00226
Ca7 0.00472 0.00417 -0.00179
Ca8 0.00212 -0.00102 -0.00426
Ca9 0.00030 0.00239 -0.00123
Ca10 0.00290 -0.00005 0.00003
Ag1 -0.00062 0.00006 -0.00058
Ag2 0.00079 0.00158 0.00040
Ag3 -0.00091 -0.00079 0.00017
Hg1 -0.00248 0.00039 0.00318

Ca1 moved by 0.01500 0.00000 0.00001
Na1 0.00166 -0.00472 -0.00057
Na2 -0.00028 -0.00014 0.00214
Cl1 0.00005 -0.00038 0.00004
Cl2 0.00061 -0.00092 -0.00359
Cl3 -0.00016 0.00074 -0.00072
Cl4 -0.00153 0.00078 0.00177
Cl5 -0.00024 0.00070 -0.00148
Cl6 0.03204 -0.00087 0.01131
Cl7 -0.00222 -0.00088 -0.00007
Cl8 0.00069 0.00034 -0.00202
Cl9 0.00533 0.00094 0.00356
Cl10 0.00681 0.00342 -0.00970
Cl11 0.00068 0.00018 0.00073
Cl12 -0.00030 0.00022 0.00024
Cl13 -0.00040 0.00062 -0.00051
Cl14 0.02569 -0.00756 0.01083
Cl15 0.00000 -0.00020 0.00056
Cl16 0.00036 -0.00078 -0.00100
Cl17 0.00041 -0.00068 -0.00027
Cl18 0.00088 0.00155 0.00005
Cl19 -0.00128 0.00010 -0.00274
Cl20 -0.00061 0.00067 0.00051
Cl21 0.00175 -0.00224 -0.00076
Cl22 0.00063 0.00047 0.00024
Cl23 -0.00165 -0.00011 0.00124
Cl24 0.00005 -0.00020 0.00176
Cl25 -0.00266 -0.00022 0.00106
Cl26 0.00756 0.00226 -0.00899
Cl27 0.00051 0.00093 -0.00107
Cl28 0.00087 0.00134 0.00054
K1 0.00061 -0.00069 0.00054
K2 -0.00131 -0.00048 0.00276
Ca1 -0.09168 -0.00347 -0.00119
Ca2 0.00009 -0.00014 0.00192
Ca3 0.00137 0.00759 0.00319
Ca4 -0.00005 -0.00104 0.00093
Ca5 -0.00011 -0.00075 -0.00044
Ca6 0.00031 -0.00018 -0.00142
Ca7 -0.00208 -0.00058 -0.00177
Ca8 0.00004 0.00304 -0.00184
Ca9 0.00033 -0.00036 -0.00084
Ca10 0.01768 0.00226 -0.00598
Ag1 0.00096 -0.00510 -0.00094
Ag2 0.00160 0.00462 0.00261
Ag3 -0.00090 0.00202 -0.00011
Hg1 -0.00213 -0.00209 -0.00053

Ca1 moved by -0.01500 0.00000 -0.00001
Na1 -0.00044 0.00552 0.00204
Na2 -0.00110 -0.00004 0.00154
Cl1 0.00101 -0.00016 -0.00017
Cl2 -0.00130 0.00014 -0.00122
Cl3 0.00041 0.00116 -0.00030
Cl4 0.00375 -0.00001 -0.00040
Cl5 -0.00060 0.00018 -0.00138
Cl6 -0.03057 -0.00020 -0.01043
Cl7 0.00097 0.00072 -0.00065
Cl8 -0.00074 -0.00084 0.00119
Cl9 -0.00480 -0.00346 -0.00091
Cl10 -0.00650 -0.00449 0.01278
Cl11 -0.00172 -0.00109 0.00270
Cl12 -0.00031 0.00064 0.00021
Cl13 0.00027 0.00060 -0.00062
Cl14 -0.02880 0.00741 -0.01202
Cl15 -0.00133 -0.00086 0.00089
Cl16 0.00015 -0.00033 -0.00213
Cl17 -0.00072 0.00066 -0.00239
Cl18 -0.00090 -0.00100 0.00020
Cl19 0.00096 -0.00007 -0.00136
Cl20 -0.00086 0.00063 0.00058
Cl21 -0.00246 0.00311 0.00062
Cl22 0.00028 0.00078 0.00008
Cl23 0.00122 0.00206 0.00148
Cl24 0.00035 0.00085 0.00169
Cl25 0.00247 -0.00003 0.00008
Cl26 -0.00687 -0.00462 0.00793
Cl27 0.00106 0.00040 -0.00154
Cl28 0.00070 0.00109 0.00031
K1 0.00028 -0.00068 0.00053
K2 0.00181 0.00061 -0.00071
Ca1 0.09053 0.00318 -0.00025
Ca2 -0.00070 -0.00085 0.00089
Ca3 -0.00086 -0.00564 -0.00753
Ca4 -0.00077 -0.00010 -0.00144
Ca5 0.00048 0.00045 0.00027
Ca6 -0.00056 -0.00196 -0.00163
Ca7 0.00198 0.00149 0.00359
Ca8 0.00236 -0.00343 -0.00089
Ca9 0.00049 0.00057 -0.00030
Ca10 -0.01624 -0.00211 0.00592
Ag1 -0.00223 0.00454 0.00115
Ag2 -0.00033 -0.00496 -0.00108
Ag3 0.00073 -0.00122 0.00021
Hg1 -0.00052 0.00139 0.00246

Ca1 moved by -0.00252 0.01479 0.00000
Na1 -0.00471 0.00466 0.00050
Na2 -0.00082 0.00037 0.00152
Cl1 0.00023 -0.00052 0.00051
Cl2 -0.00004 0.00039 -0.00362
Cl3 -0.00001 0.00064 -0.00126
Cl4 0.00235 0.00192 -0.00035
Cl5 -0.00010 0.00011 -0.00313
Cl6 -0.00694 0.00477 -0.00140
Cl7 -0.00201 -0.00079 -0.00025
Cl8 0.00018 0.00084 -0.00017
Cl9 -0.00048 0.03502 0.01333
Cl10 0.00437 0.00571 -0.00627
Cl11 0.00012 -0.00129 0.00399
Cl12 -0.00106 -0.00150 -0.00045
Cl13 0.00011 0.00023 -0.00056
Cl14 -0.01057 0.00582 -0.00384
Cl15 0.00000 0.00014 -0.00112
Cl16 0.00035 -0.00064 -0.00122
Cl17 -0.00016 0.00016 -0.00017
Cl18 0.00130 -0.00265 0.00127
Cl19 -0.00008 0.00022 -0.00079
Cl20 -0.00095 -0.00230 0.00075
Cl21 -0.00270 0.03061 0.00866
Cl22 0.00039 -0.00029 0.00020
Cl23 -0.00163 -0.00042 0.00174
Cl24 -0.00087 -0.00171 0.00094
Cl25 0.00088 0.00006 -0.00050
Cl26 0.00201 0.00478 -0.00620
Cl27 0.00045 0.00098 -0.00084
Cl28 0.00170 -0.00196 0.00028
K1 0.00055 -0.00009 0.00120
K2 0.00004 -0.00039 -0.00091
Ca1 0.01162 -0.09340 0.00079
Ca2 -0.00001 0.00065 0.00254
Ca3 0.00657 -0.00143 0.00276
Ca4 -0.00091 -0.00125 -0.00256
Ca5 -0.00077 0.00986 0.00261
Ca6 0.00099 0.00303 -0.00190
Ca7 -0.00086 -0.00191 -0.00169
Ca8 0.00286 0.00368 -0.00561
Ca9 -0.00012 0.00075 0.00145
Ca10 -0.00092 -0.00316 0.00042
Ag1 -0.00415 0.00065 -0.00039
Ag2 0.00478 -0.00185 0.00260
Ag3 0.00109 0.00427 -0.00485
Hg1 -0.00207 -0.00276 0.00197

Ca1 moved by 0.00252 -0.01479 0.00000
Na1 0.00584 -0.00388 0.00097
Na2 -0.00057 -0.00056 0.00215
Cl1 0.00084 -0.00003 -0.00064
Cl2 -0.00064 -0.00118 -0.00119
Cl3 0.00026 0.00127 0.00023
Cl4 -0.00015 -0.00119 0.00170
Cl5 -0.00074 0.00076 0.00028
Cl6 0.00574 -0.00579 0.00147
Cl7 0.00073 0.00067 -0.00046
Cl8 -0.00024 -0.00135 -0.00063
Cl9 0.00130 -0.03476 -0.00977
Cl10 -0.00417 -0.00663 0.00917
Cl11 -0.00119 0.00037 -0.00058
Cl12 0.00047 0.00236 0.00090
Cl13 -0.00024 0.00099 -0.00057
Cl14 0.00959 -0.00660 0.00367
Cl15 -0.00133 -0.00120 0.00255
Cl16 0.00015 -0.00046 -0.00191
Cl17 -0.00015 -0.00019 -0.00250
Cl18 -0.00129 0.00323 -0.00100
Cl19 -0.00024 -0.00019 -0.00334
Cl20 -0.00050 0.00361 0.00033
Cl21 0.00213 -0.03248 -0.00980
Cl22 0.00053 0.00155 0.00011
Cl23 0.00123 0.00235 0.00097
Cl24 0.00126 0.00236 0.00250
Cl25 -0.00106 -0.00029 0.00167
Cl26 -0.00134 -0.00726 0.00534
Cl27 0.00113 0.00036 -0.00177
Cl28 -0.00015 0.00438 0.00057
K1 0.00034 -0.00128 -0.00013
K2 0.00044 0.00050 0.00298
Ca1 -0.01244 0.09374 -0.00248
Ca2 -0.00060 -0.00163 0.00027
Ca3 -0.00597 0.00326 -0.00712
Ca4 0.00010 0.00014 0.00206
Ca5 0.00113 -0.01025 -0.00282
Ca6 -0.00124 -0.00517 -0.00115
Ca7 0.00076 0.00281 0.00351
Ca8 -0.00050 -0.00409 0.00295
Ca9 0.00092 -0.00055 -0.00260
Ca10 0.00229 0.00324 -0.00031
Ag1 0.00292 -0.00114 0.00061
Ag2 -0.00356 0.00159 -0.00106
Ag3 -0.00123 -0.00346 0.00488
Hg1 -0.00056 0.00208 -0.00004

Ca1 moved by -0.00133 -0.00456 0.01423
Na1 0.00092 -0.00056 -0.00153
Na2 -0.00086 -0.00041 0.00307
Cl1 0.00150 0.00072 -0.00135
Cl2 -0.00122 -0.00134 -0.00407
Cl3 0.00016 0.00039 -0.00113
Cl4 0.00158 -0.00125 0.00182
Cl5 -0.00064 -0.00071 -0.00196
Cl6 0.00387 -0.00151 0.00766
Cl7 -0.00037 0.00139 0.00107
Cl8 -0.00148 -0.00005 -0.00191
Cl9 0.00092 -0.00464 0.00520
Cl10 -0.01617 -0.01165 0.03793
Cl11 -0.00190 0.00081 0.00144
Cl12 -0.00035 0.00052 0.00051
Cl13 0.00072 0.00095 -0.00174
Cl14 0.01061 -0.00384 0.00683
Cl15 -0.00070 -0.00226 -0.00008
Cl16 0.00028 0.00022 -0.00462
Cl17 -0.00067 0.00213 -0.00524
Cl18 -0.00046 0.00183 0.00011
Cl19 0.00036 0.00058 -0.00443
Cl20 -0.00081 0.00140 0.00160
Cl21 -0.00046 0.00120 0.00247
Cl22 0.00043 0.00117 -0.00103
Cl23 0.00102 0.00189 0.00350
Cl24 0.00019 0.00020 0.00192
Cl25 0.00051 -0.00098 0.00086
Cl26 -0.00879 -0.01137 0.02673
Cl27 0.00198 0.00034 -0.00326
Cl28 0.00096 0.00146 0.00097
K1 0.00042 -0.00027 0.00117
K2 0.00195 -0.00125 0.00493
Ca1 0.00860 0.03116 -0.09007
Ca2 -0.00030 -0.00058 0.00337
Ca3 0.00213 0.00497 -0.00215
Ca4 0.00013 -0.00186 0.00304
Ca5 0.00021 -0.00121 -0.00091
Ca6 -0.00025 -0.00271 -0.00298
Ca7 0.00218 0.00254 0.01200
Ca8 0.00026 -0.01073 0.00031
Ca9 -0.00016 0.00170 0.00112
Ca10 -0.00476 0.00041 -0.00282
Ag1 -0.00015 -0.00084 -0.00210
Ag2 0.00073 0.00198 -0.00071
Ag3 -0.00015 -0.00419 -0.00101
Hg1 -0.00196 0.00429 0.00548

Ca1 moved by 0.00133 0.00456 -0.01423
Na1 0.00031 0.00128 0.00300
Na2 -0.00053 0.00024 0.00062
Cl1 -0.00043 -0.00126 0.00123
Cl2 0.00055 0.00057 -0.00075
Cl3 0.00009 0.00152 0.00011
Cl4 0.00061 0.00201 -0.00050
Cl5 -0.00019 0.00159 -0.00091
Cl6 -0.00504 0.00046 -0.00765
Cl7 -0.00090 -0.00152 -0.00181
Cl8 0.00139 -0.00047 0.00110
Cl9 -0.00038 0.00213 -0.00253
Cl10 0.01524 0.00964 -0.03224
Cl11 0.00082 -0.00171 0.00201
Cl12 -0.00025 0.00033 -0.00007
Cl13 -0.00085 0.00027 0.00061
Cl14 -0.01164 0.00315 -0.00687
Cl15 -0.00063 0.00117 0.00153
Cl16 0.00022 -0.00134 0.00148
Cl17 0.00035 -0.00214 0.00257
Cl18 0.00047 -0.00127 0.00013
Cl19 -0.00068 -0.00055 0.00030
Cl20 -0.00066 -0.00009 -0.00052
Cl21 -0.00023 -0.00030 -0.00257
Cl22 0.00049 0.00010 0.00134
Cl23 -0.00142 0.00005 -0.00075
Cl24 0.00020 0.00046 0.00155
Cl25 -0.00069 0.00074 0.00032
Cl26 0.01047 0.00973 -0.02979
Cl27 -0.00040 0.00099 0.00064
Cl28 0.00060 0.00097 -0.00012
K1 0.00048 -0.00110 -0.00009
K2 -0.00149 0.00138 -0.00289
Ca1 -0.00900 -0.03057 0.08752
Ca2 -0.00031 -0.00042 -0.00057
Ca3 -0.00157 -0.00307 -0.00229
Ca4 -0.00094 0.00072 -0.00355
Ca5 0.00016 0.00091 0.00075
Ca6 0.00001 0.00057 -0.00007
Ca7 -0.00226 -0.00161 -0.01007
Ca8 0.00211 0.01020 -0.00302
Ca9 0.00096 -0.00148 -0.00228
Ca10 0.00623 -0.00033 0.00295
Ag1 -0.00112 0.00034 0.00231
Ag2 0.00054 -0.00226 0.00228
Ag3 -0.00002 0.00503 0.00113
Hg1 -0.00066 -0.00503 -0.00357

Ca2 moved by 0.01500 0.00000 0.00001
Na1 0.00068 0.00009 0.00029
Na2 -0.00083 -0.00058 0.00198
Cl1 0.00746 0.00198 -0.00216
Cl2 0.00360 0.00217 0.00687
Cl3 0.00476 0.00030 -0.00071
Cl4 0.00151 0.00043 0.00186
Cl5 -0.00173 0.00030 -0.00280
Cl6 -0.00056 -0.00046 0.00011
Cl7 -0.00030 -0.00033 -0.00065
Cl8 -0.00011 0.00059 -0.00044
Cl9 -0.00015 -0.00134 0.00110
Cl10 -0.00007 -0.00111 0.00138
Cl11 -0.00251 -0.00022 0.00054
Cl12 0.00033 0.00085 0.00019
Cl13 0.03527 -0.00292 -0.00740
Cl14 -0.00017 -0.00077 -0.00025
Cl15 -0.00225 -0.00136 0.00074
Cl16 0.00012 -0.00082 -0.00163
Cl17 -0.00193 -0.00055 -0.00188
Cl18 -0.00008 0.00049 0.00020
Cl19 0.00030 0.00118 -0.00112
Cl20 -0.00041 0.00074 0.00228
Cl21 -0.00098 0.00021 -0.00048
Cl22 0.03659 -0.00090 -0.01073
Cl23 0.00057 0.00101 0.00190
Cl24 0.00545 0.00302 0.00990
Cl25 0.00099 0.00072 0.00147
Cl26 0.00011 -0.00133 -0.00048
Cl27 0.00065 0.00137 -0.00156
Cl28 0.00030 0.00121 0.00019
K1 0.00169 0.00309 -0.00293
K2 -0.00011 0.00106 0.00143
Ca1 -0.00001 0.00053 -0.00077
Ca2 -0.10322 0.00362 0.00529
Ca3 -0.00113 0.00365 -0.00226
Ca4 0.00191 -0.01202 0.00238
Ca5 0.00072 -0.00031 -0.00017
Ca6 -0.00215 -0.00223 0.00024
Ca7 0.00033 0.00121 0.00084
Ca8 0.00316 0.00781 -0.00622
Ca9 0.00492 -0.01096 0.00051
Ca10 0.00059 0.00002 -0.00078
Ag1 -0.00071 -0.00036 0.00009
Ag2 -0.00025 -0.00054 0.00198
Ag3 0.00012 0.00049 0.00015
Hg1 0.00755 0.00096 0.00149

Ca2 moved by -0.01500 0.00000 -0.00001
Na1 0.00053 0.00065 0.00117
Na2 -0.00056 0.00042 0.00170
Cl1 -0.00646 -0.00278 0.00209
Cl2 -0.00438 -0.00294 -0.01165
Cl3 -0.00451 0.00180 -0.00036
Cl4 0.00069 0.00033 -0.00053
Cl5 0.00090 0.00057 -0.00007
Cl6 -0.00051 -0.00062 -0.00001
Cl7 -0.00096 0.00018 -0.00008
Cl8 0.00004 -0.00113 -0.00036
Cl9 0.00070 -0.00095 0.00164
Cl10 0.00028 0.00010 0.00152
Cl11 0.00145 -0.00072 0.00293
Cl12 -0.00093 0.00000 0.00027
Cl13 -0.03848 0.00470 0.00710
Cl14 -0.00068 0.00010 0.00016
Cl15 0.00091 0.00033 0.00072
Cl16 0.00038 -0.00030 -0.00150
Cl17 0.00162 0.00052 -0.00080
Cl18 0.00008 0.00009 0.00005
Cl19 -0.00064 -0.00117 -0.00301
Cl20 -0.00104 0.00057 -0.00118
Cl21 0.00033 0.00046 0.00028
Cl22 -0.03291 0.00203 0.01021
Cl23 -0.00098 0.00093 0.00082
Cl24 -0.00496 -0.00237 -0.00647
Cl25 -0.00117 -0.00096 -0.00030
Cl26 0.00059 -0.00108 -0.00042
Cl27 0.00094 -0.00003 -0.00106
Cl28 0.00125 0.00122 0.00066
K1 -0.00077 -0.00450 0.00405
K2 0.00059 -0.00095 0.00063
Ca1 -0.00080 -0.00021 -0.00109
Ca2 0.10297 -0.00507 -0.00251
Ca3 0.00171 -0.00172 -0.00210
Ca4 -0.00272 0.01105 -0.00292
Ca5 -0.00036 -0.00004 -0.00002
Ca6 0.00189 0.00009 -0.00327
Ca7 -0.00041 -0.00029 0.00103
Ca8 -0.00080 -0.00817 0.00344
Ca9 -0.00412 0.01103 -0.00165
Ca10 0.00080 0.00008 0.00087
Ag1 -0.00053 -0.00016 0.00012
Ag2 0.00150 0.00025 -0.00044
Ag3 -0.00028 0.00034 -0.00008
Hg1 -0.01018 -0.00165 0.00046

Ca2 moved by -0.00252 0.01479 0.00000
Na1 0.00037 0.00037 0.00164
Na2 -0.00099 0.00379 -0.00011
Cl1 0.00172 0.03820 -0.00815
Cl2 0.00068 0.00365 0.00204
Cl3 -0.00047 0.03240 -0.00669
Cl4 0.00141 0.00073 0.00032
Cl5 0.00078 0.00223 0.00042
Cl6 -0.00058 -0.00171 -0.00081
Cl7 -0.00062 -0.00081 -0.00116
Cl8 0.00007 -0.00491 -0.00018
Cl9 -0.00015 -0.00169 0.00030
Cl10 -0.00062 -0.00217 0.00186
Cl11 0.00043 -0.00025 0.00324
Cl12 -0.00010 0.00151 0.00195
Cl13 -0.01114 0.00752 0.00030
Cl14 -0.00049 -0.00094 -0.00063
Cl15 -0.00187 -0.00178 0.00067
Cl16 -0.00041 -0.00186 -0.00101
Cl17 -0.00092 -0.00078 -0.00162
Cl18 0.00001 -0.00029 -0.00004
Cl19 0.00059 -0.00149 -0.00436
Cl20 -0.00043 0.00170 0.00071
Cl21 -0.00068 0.00079 -0.00006
Cl22 -0.00598 0.00863 0.00068
Cl23 -0.00003 0.00172 0.00379
Cl24 0.00285 0.00639 0.00665
Cl25 0.00112 -0.00130 -0.00194
Cl26 0.00025 -0.00177 -0.00121
Cl27 0.00197 -0.00297 -0.00092
Cl28 0.00053 0.00185 0.00059
K1 0.00408 -0.00169 -0.00253
K2 0.00163 0.00281 0.00438
Ca1 -0.00012 0.00130 -0.00063
Ca2 0.02127 -0.10441 -0.00082
Ca3 0.00350 0.00684 0.00551
Ca4 -0.01273 0.00815 -0.00035
Ca5 -0.00020 -0.00073 -0.00109
Ca6 -0.00076 -0.00335 -0.00041
Ca7 0.00071 0.00451 0.00137
Ca8 0.00854 -0.00304 -0.00594
Ca9 -0.01106 0.00458 0.00013
Ca10 0.00039 0.00067 0.00195
Ag1 -0.00086 -0.00015 -0.00049
Ag2 0.00047 -0.00068 0.00092
Ag3 0.00008 0.00071 0.00020
Hg1 -0.00222 -0.00228 0.00151

Ca2 moved by 0.00252 -0.01479 0.00000
Na1 0.00084 0.00038 -0.00018
Na2 -0.00040 -0.00398 0.00381
Cl1 -0.00043 -0.03602 0.00730
Cl2 -0.00139 -0.00451 -0.00703
Cl3 0.00082 -0.03324 0.00615
Cl4 0.00079 0.00003 0.00103
Cl5 -0.00163 -0.00138 -0.00329
Cl6 -0.00049 0.00064 0.00092
Cl7 -0.00064 0.00066 0.00043
Cl8 -0.00013 0.00440 -0.00063
Cl9 0.00071 -0.00059 0.00245
Cl10 0.00082 0.00117 0.00105
Cl11 -0.00147 -0.00066 0.00021
Cl12 -0.00049 -0.00066 -0.00152
Cl13 0.01092 -0.00636 -0.00141
Cl14 -0.00036 0.00027 0.00054
Cl15 0.00056 0.00071 0.00078
Cl16 0.00092 0.00075 -0.00214
Cl17 0.00060 0.00078 -0.00105
Cl18 -0.00002 0.00087 0.00028
Cl19 -0.00090 0.00152 0.00022
Cl20 -0.00103 -0.00039 0.00036
Cl21 0.00002 -0.00012 -0.00013
Cl22 0.00675 -0.00735 -0.00032
Cl23 -0.00038 0.00022 -0.00104
Cl24 -0.00244 -0.00567 -0.00311
Cl25 -0.00133 0.00106 0.00313
Cl26 0.00044 -0.00063 0.00032
Cl27 -0.00040 0.00430 -0.00169
Cl28 0.00102 0.00057 0.00025
K1 -0.00320 0.00035 0.00362
K2 -0.00113 -0.00268 -0.00228
Ca1 -0.00069 -0.00098 -0.00123
Ca2 -0.02193 0.10341 0.00401
Ca3 -0.00299 -0.00497 -0.00999
Ca4 0.01173 -0.00920 -0.00017
Ca5 0.00057 0.00039 0.00091
Ca6 0.00050 0.00120 -0.00261
Ca7 -0.00079 -0.00359 0.00049
Ca8 -0.00610 0.00255 0.00319
Ca9 0.01203 -0.00441 -0.00130
Ca10 0.00099 -0.00059 -0.00187
Ag1 -0.00039 -0.00037 0.00070
Ag2 0.00079 0.00040 0.00060
Ag3 -0.00024 0.00011 -0.00012
Hg1 -0.00043 0.00156 0.00038

Ca2 moved by -0.00133 -0.00456 0.01423
Na1 0.00044 0.00114 0.00153
Na2 -0.00052 -0.00139 0.00230
Cl1 -0.00276 -0.01960 0.00850
Cl2 0.00472 0.00512 0.03062
Cl3 -0.00057 -0.01474 0.00704
Cl4 0.00160 0.00009 -0.00103
Cl5 -0.00088 0.00186 -0.00139
Cl6 -0.00051 -0.00100 -0.00080
Cl7 -0.00042 -0.00160 -0.00216
Cl8 -0.00007 0.00075 0.00026
Cl9 -0.00055 -0.00232 0.00010
Cl10 0.00058 0.00046 0.00112
Cl11 -0.00102 0.00011 0.00160
Cl12 -0.00017 0.00177 -0.00233
Cl13 -0.01128 -0.00133 0.00530
Cl14 -0.00040 -0.00140 -0.00127
Cl15 -0.00064 -0.00052 0.00192
Cl16 0.00055 0.00005 -0.00148
Cl17 0.00067 -0.00014 0.00037
Cl18 -0.00005 0.00027 -0.00049
Cl19 -0.00021 -0.00066 -0.00101
Cl20 0.00036 0.00076 -0.00141
Cl21 -0.00100 0.00069 -0.00175
Cl22 -0.00990 -0.00259 0.00798
Cl23 -0.00050 0.00268 -0.00124
Cl24 0.00855 0.00393 0.02522
Cl25 0.00028 -0.00108 0.00173
Cl26 -0.00010 -0.00236 -0.00191
Cl27 0.00029 0.00176 -0.00073
Cl28 -0.00022 0.00172 -0.00118
K1 -0.00368 -0.00432 0.00348
K2 0.00013 0.00224 -0.00067
Ca1 -0.00006 0.00094 0.00136
Ca2 0.01112 0.02907 -0.08630
Ca3 -0.00021 0.00785 -0.00629
Ca4 0.00547 -0.00075 -0.00474
Ca5 0.00083 -0.00159 0.00308
Ca6 -0.00205 -0.00323 0.00790
Ca7 -0.00046 -0.00033 -0.00020
Ca8 -0.00536 -0.00492 0.00236
Ca9 0.00364 0.00198 -0.00530
Ca10 0.00052 0.00186 0.00142
Ag1 -0.00014 -0.00097 0.00183
Ag2 -0.00047 -0.00123 0.00583
Ag3 0.00015 0.00064 0.00116
Hg1 0.00428 0.00033 -0.00032

Ca2 moved by 0.00133 0.00456 -0.01423
Na1 0.00076 -0.00040 -0.00006
Na2 -0.00086 0.00122 0.00137
Cl1 0.00388 0.01977 -0.00863
Cl2 -0.00476 -0.00534 -0.03355
Cl3 0.00085 0.01622 -0.00812
Cl4 0.00061 0.00065 0.00238
Cl5 0.00004 -0.00098 -0.00145
Cl6 -0.00056 -0.00007 0.00089
Cl7 -0.00084 0.00146 0.00144
Cl8 0.00000 -0.00127 -0.00107
Cl9 0.00110 0.00004 0.00264
Cl10 -0.00037 -0.00147 0.00177
Cl11 -0.00003 -0.00103 0.00182
Cl12 -0.00043 -0.00090 0.00277
Cl13 0.01115 0.00258 -0.00652
Cl14 -0.00046 0.00072 0.00117
Cl15 -0.00068 -0.00055 -0.00047
Cl16 -0.00004 -0.00116 -0.00165
Cl17 -0.00099 0.00013 -0.00304
Cl18 0.00005 0.00031 0.00075
Cl19 -0.00011 0.00069 -0.00309
Cl20 -0.00184 0.00054 0.00249
Cl21 0.00034 -0.00002 0.00155
Cl22 0.01090 0.00384 -0.00759
Cl23 0.00009 -0.00077 0.00398
Cl24 -0.00867 -0.00385 -0.02320
Cl25 -0.00048 0.00084 -0.00058
Cl26 0.00079 -0.00005 0.00101
Cl27 0.00129 -0.00044 -0.00188
Cl28 0.00178 0.00071 0.00203
K1 0.00451 0.00291 -0.00240
K2 0.00035 -0.00212 0.00272
Ca1 -0.00074 -0.00061 -0.00320
Ca2 -0.01208 -0.03037 0.08874
Ca3 0.00076 -0.00597 0.00194
Ca4 -0.00627 -0.00042 0.00426
Ca5 -0.00045 0.00124 -0.00327
Ca6 0.00179 0.00108 -0.01098
Ca7 0.00037 0.00126 0.00206
Ca8 0.00783 0.00453 -0.00507
Ca9 -0.00287 -0.00172 0.00415
Ca10 0.00086 -0.00177 -0.00135
Ag1 -0.00111 0.00046 -0.00161
Ag2 0.00173 0.00094 -0.00426
Ag3 -0.00031 0.00018 -0.00109
Hg1 -0.00686 -0.00104 0.00220

Ca3 moved by 0.01500 0.00000 0.00001
Na1 0.00574 0.00147 -0.00257
Na2 -0.00077 -0.00094 0.00247
Cl1 0.00055 -0.00050 -0.00002
Cl2 -0.00075 -0.00079 -0.00283
Cl3 0.00427 -0.00015 -0.00128
Cl4 0.00125 0.00057 0.00083
Cl5 -0.00143 0.00041 -0.00163
Cl6 0.00409 -0.00191 -0.00094
Cl7 0.00160 -0.00094 0.00265
Cl8 0.00411 -0.00161 0.00015
Cl9 0.00776 -0.00318 0.00322
Cl10 -0.00137 -0.00275 0.00140
Cl11 -0.00040 -0.00044 0.00165
Cl12 -0.00038 0.00029 -0.00008
Cl13 0.00051 0.00115 -0.00061
Cl14 -0.00206 -0.00014 0.00030
Cl15 0.00207 -0.00279 -0.00162
Cl16 0.00076 -0.00100 -0.00020
Cl17 0.00001 -0.00062 -0.00138
Cl18 -0.00151 0.00079 -0.00069
Cl19 -0.00010 0.00007 -0.00181
Cl20 -0.00135 -0.00013 0.00093
Cl21 -0.00030 -0.00022 -0.00025
Cl22 -0.00034 -0.00080 -0.00017
Cl23 -0.00024 0.00078 0.00132
Cl24 0.00304 0.00079 0.00196
Cl25 0.03461 -0.00439 -0.00548
Cl26 0.00111 -0.00229 -0.00143
Cl27 -0.00158 0.00135 -0.00201
Cl28 0.00112 0.00199 0.00048
K1 -0.00096 -0.00118 -0.00060
K2 0.00048 0.00016 0.00124
Ca1 0.00073 0.00669 0.00321
Ca2 -0.00174 0.00255 0.00172
Ca3 -0.07303 0.00000 -0.00282
Ca4 -0.00052 -0.00101 0.00000
Ca5 0.00102 -0.00053 -0.00039
Ca6 -0.00136 0.00057 -0.00201
Ca7 0.00191 0.00795 -0.00329
Ca8 0.00128 0.00119 -0.00146
Ca9 0.01458 0.00243 0.00872
Ca10 0.00002 -0.00118 -0.00172
Ag1 -0.00064 -0.00073 -0.00008
Ag2 0.00061 -0.00014 0.00084
Ag3 -0.00146 -0.00081 0.00295
Hg1 -0.00090 0.00000 0.00132

Ca3 moved by -0.01500 0.00000 -0.00001
Na1 -0.00451 -0.00071 0.00399
Na2 -0.00062 0.00076 0.00120
Cl1 0.00053 -0.00004 -0.00010
Cl2 0.00008 0.00001 -0.00198
Cl3 -0.00394 0.00206 0.00031
Cl4 0.00096 0.00018 0.00049
Cl5 0.00060 0.00046 -0.00124
Cl6 -0.00518 0.00089 0.00106
Cl7 -0.00284 0.00080 -0.00336
Cl8 -0.00421 0.00114 -0.00100
Cl9 -0.00786 0.00104 -0.00106
Cl10 0.00158 0.00180 0.00150
Cl11 -0.00068 -0.00049 0.00178
Cl12 -0.00021 0.00057 0.00053
Cl13 -0.00065 0.00006 -0.00051
Cl14 0.00121 -0.00052 -0.00038
Cl15 -0.00417 0.00186 0.00359
Cl16 -0.00026 -0.00011 -0.00294
Cl17 -0.00034 0.00060 -0.00129
Cl18 0.00151 -0.00022 0.00094
Cl19 -0.00022 -0.00005 -0.00230
Cl20 -0.00010 0.00142 0.00015
Cl21 -0.00036 0.00089 0.00004
Cl22 0.00127 0.00204 0.00048
Cl23 -0.00016 0.00116 0.00141
Cl24 -0.00264 -0.00031 0.00150
Cl25 -0.03184 0.00402 0.00633
Cl26 -0.00043 -0.00011 0.00054
Cl27 0.00316 0.00000 -0.00062
Cl28 0.00043 0.00043 0.00037
K1 0.00187 -0.00018 0.00168
K2 0.00000 -0.00004 0.00082
Ca1 -0.00150 -0.00642 -0.00511
Ca2 0.00110 -0.00356 0.00106
Ca3 0.07193 0.00183 -0.00130
Ca4 -0.00030 -0.00008 -0.00053
Ca5 -0.00065 0.00019 0.00020
Ca6 0.00108 -0.00270 -0.00101
Ca7 -0.00195 -0.00709 0.00520
Ca8 0.00111 -0.00164 -0.00126
Ca9 -0.01374 -0.00217 -0.00973
Ca10 0.00134 0.00126 0.00181
Ag1 -0.00062 0.00023 0.00030
Ag2 0.00063 -0.00016 0.00071
Ag3 0.00131 0.00164 -0.00289
Hg1 -0.00173 -0.00070 0.00061

Ca3 moved by -0.00252 0.01479 0.00000
Na1 -0.00007 -0.00061 0.00112
Na2 -0.00144 -0.00204 -0.00034
Cl1 0.00102 -0.00295 -0.00061
Cl2 -0.00069 -0.00100 -0.00396
Cl3 -0.00155 0.00622 -0.00125
Cl4 0.00164 -0.00090 -0.00108
Cl5 -0.00054 0.00024 -0.00165
Cl6 -0.00285 0.00837 0.00236
Cl7 -0.00170 0.00372 0.00242
Cl8 -0.00299 0.00787 -0.00410
Cl9 -0.00281 0.00500 -0.00004
Cl10 -0.00156 -0.00195 0.00126
Cl11 -0.00088 -0.00267 0.00150
Cl12 -0.00067 -0.00003 0.00074
Cl13 0.00156 -0.00170 -0.00175
Cl14 0.00022 0.00002 -0.00037
Cl15 -0.00273 0.00510 0.00210
Cl16 -0.00021 0.00038 0.00023
Cl17 -0.00133 -0.00175 -0.00087
Cl18 0.00006 0.00065 0.00076
Cl19 0.00019 -0.00060 -0.00094
Cl20 -0.00197 -0.00004 0.00103
Cl21 -0.00118 -0.00107 -0.00093
Cl22 -0.00104 -0.00004 -0.00047
Cl23 -0.00017 -0.00158 0.00184
Cl24 -0.00244 0.02822 0.00050
Cl25 -0.00681 0.00436 0.00247
Cl26 -0.00057 -0.00038 -0.00151
Cl27 0.00126 0.00194 -0.00095
Cl28 0.00184 0.00032 0.00151
K1 0.00014 -0.00060 0.00144
K2 0.00018 0.00026 0.00089
Ca1 0.00591 -0.00216 0.00277
Ca2 0.00260 0.00535 0.01087
Ca3 0.01151 -0.06917 -0.00321
Ca4 -0.00160 0.00844 -0.00129
Ca5 0.00018 0.00072 -0.00045
Ca6 0.00293 0.00332 -0.01036
Ca7 0.00742 -0.00241 -0.00296
Ca8 0.00259 0.00351 -0.00096
Ca9 -0.00027 -0.00276 -0.00232
Ca10 -0.00110 -0.00297 0.00447
Ag1 -0.00119 0.00397 0.00100
Ag2 0.00042 0.00051 0.00105
Ag3 -0.00010 0.00023 -0.00188
Hg1 -0.00124 0.00067 0.00192

Ca3 moved by 0.00252 -0.01479 0.00000
Na1 0.00128 0.00134 0.00037
Na2 0.00006 0.00188 0.00403
Cl1 0.00004 0.00241 0.00047
Cl2 0.00001 0.00023 -0.00087
Cl3 0.00180 -0.00427 0.00025
Cl4 0.00057 0.00165 0.00242
Cl5 -0.00030 0.00065 -0.00118
Cl6 0.00186 -0.01014 -0.00287
Cl7 0.00043 -0.00383 -0.00314
Cl8 0.00296 -0.00930 0.00394
Cl9 0.00333 -0.00730 0.00273
Cl10 0.00178 0.00094 0.00165
Cl11 -0.00017 0.00175 0.00194
Cl12 0.00007 0.00089 -0.00028
Cl13 -0.00168 0.00292 0.00060
Cl14 -0.00108 -0.00070 0.00026
Cl15 0.00137 -0.00619 -0.00063
Cl16 0.00072 -0.00150 -0.00337
Cl17 0.00102 0.00173 -0.00180
Cl18 -0.00007 -0.00007 -0.00052
Cl19 -0.00052 0.00063 -0.00318
Cl20 0.00049 0.00136 0.00006
Cl21 0.00052 0.00174 0.00073
Cl22 0.00194 0.00133 0.00077
Cl23 -0.00024 0.00351 0.00090
Cl24 0.00294 -0.02521 0.00276
Cl25 0.00653 -0.00451 -0.00129
Cl26 0.00127 -0.00204 0.00062
Cl27 0.00032 -0.00063 -0.00165
Cl28 -0.00028 0.00211 -0.00065
K1 0.00075 -0.00078 -0.00038
K2 0.00030 -0.00013 0.00118
Ca1 -0.00675 0.00252 -0.00462
Ca2 -0.00316 -0.00633 -0.00796
Ca3 -0.01104 0.07008 -0.00102
Ca4 0.00078 -0.00959 0.00079
Ca5 0.00019 -0.00107 0.00025
Ca6 -0.00315 -0.00543 0.00722
Ca7 -0.00755 0.00339 0.00483
Ca8 -0.00020 -0.00396 -0.00176
Ca9 0.00106 0.00294 0.00113
Ca10 0.00249 0.00308 -0.00441
Ag1 -0.00007 -0.00448 -0.00079
Ag2 0.00082 -0.00080 0.00049
Ag3 -0.00007 0.00058 0.00197
Hg1 -0.00140 -0.00138 0.00001

Ca3 moved by -0.00133 -0.00456 0.01423
Na1 0.00062 -0.00002 0.00095
Na2 0.00000 -0.00134 0.00638
Cl1 -0.00005 0.00047 0.00067
Cl2 -0.00066 -0.00119 -0.00356
Cl3 -0.00018 -0.00169 0.00608
Cl4 0.00125 -0.00048 -0.00094
Cl5 -0.00070 -0.00038 -0.00365
Cl6 -0.00143 0.00094 0.00481
Cl7 0.00097 0.00127 -0.00625
Cl8 0.00125 -0.00675 0.00697
Cl9 0.00466 -0.00428 0.00711
Cl10 0.00068 -0.00003 0.00445
Cl11 -0.00080 0.00011 0.00380
Cl12 -0.00020 0.00102 -0.00197
Cl13 0.00018 0.00033 -0.00060
Cl14 -0.00058 -0.00140 -0.00095
Cl15 -0.00308 -0.00046 0.00609
Cl16 0.00078 0.00013 -0.00577
Cl17 0.00085 0.00193 -0.00171
Cl18 -0.00004 0.00087 -0.00154
Cl19 -0.00014 0.00076 -0.00537
Cl20 -0.00016 0.00182 0.00068
Cl21 -0.00068 -0.00052 -0.00062
Cl22 0.00056 -0.00075 0.00132
Cl23 0.00028 0.00167 0.00171
Cl24 0.00092 -0.00993 0.00821
Cl25 -0.00641 0.00004 0.00760
Cl26 0.00000 -0.00206 -0.00264
Cl27 0.00063 0.00154 -0.00194
Cl28 0.00007 0.00222 -0.00055
K1 -0.00041 0.00028 0.00351
K2 0.00037 -0.00024 0.00243
Ca1 0.00258 0.00558 -0.00028
Ca2 -0.00107 0.00471 -0.00331
Ca3 0.00667 0.02165 -0.04617
Ca4 0.00024 -0.00732 0.00024
Ca5 0.00055 -0.00107 0.00219
Ca6 -0.00132 -0.00698 0.00122
Ca7 -0.00738 -0.00503 0.00476
Ca8 0.00082 -0.00132 -0.00366
Ca9 0.00113 0.00120 -0.00394
Ca10 -0.00036 0.00313 0.00544
Ag1 -0.00053 0.00148 0.00016
Ag2 0.00042 0.00031 0.00160
Ag3 0.00076 -0.00104 0.00446
Hg1 -0.00105 0.00083 0.00256

Ca3 moved by 0.00133 0.00456 -0.01423
Na1 0.00061 0.00075 0.00055
Na2 -0.00137 0.00116 -0.00268
Cl1 0.00112 -0.00101 -0.00080
Cl2 -0.00001 0.00041 -0.00126
Cl3 0.00060 0.00373 -0.00656
Cl4 0.00096 0.00123 0.00227
Cl5 -0.00013 0.00126 0.00080
Cl6 0.00037 -0.00219 -0.00483
Cl7 -0.00227 -0.00143 0.00560
Cl8 -0.00128 0.00542 -0.00730
Cl9 -0.00454 0.00207 -0.00469
Cl10 -0.00047 -0.00098 -0.00153
Cl11 -0.00026 -0.00103 -0.00035
Cl12 -0.00040 -0.00018 0.00241
Cl13 -0.00031 0.00089 -0.00053
Cl14 -0.00027 0.00073 0.00084
Cl15 0.00144 -0.00056 -0.00446
Cl16 -0.00027 -0.00124 0.00263
Cl17 -0.00115 -0.00193 -0.00095
Cl18 0.00003 -0.00029 0.00178
Cl19 -0.00018 -0.00071 0.00126
Cl20 -0.00131 -0.00052 0.00039
Cl21 0.00001 0.00118 0.00041
Cl22 0.00035 0.00202 -0.00100
Cl23 -0.00069 0.00026 0.00101
Cl24 -0.00051 0.01087 -0.00471
Cl25 0.00617 -0.00029 -0.00634
Cl26 0.00069 -0.00034 0.00174
Cl27 0.00094 -0.00022 -0.00066
Cl28 0.00149 0.00019 0.00140
K1 0.00129 -0.00164 -0.00243
K2 0.00011 0.00036 -0.00037
Ca1 -0.00336 -0.00526 -0.00153
Ca2 0.00045 -0.00570 0.00606
Ca3 -0.00541 -0.01921 0.04077
Ca4 -0.00106 0.00615 -0.00076
Ca5 -0.00018 0.00073 -0.00236
Ca6 0.00107 0.00491 -0.00422
Ca7 0.00719 0.00591 -0.00288
Ca8 0.00156 0.00087 0.00093
Ca9 -0.00033 -0.00100 0.00272
Ca10 0.00174 -0.00311 -0.00536
Ag1 -0.00072 -0.00198 0.00006
Ag2 0.00082 -0.00060 -0.00005
Ag3 -0.00095 0.00186 -0.00438
Hg1 -0.00158 -0.00154 -0.00064

Ca4 moved by 0.01500 0.00000 0.00001
Na1 0.00074 0.00048 0.00084
Na2 -0.00125 0.00117 0.00197
Cl1 0.02712 -0.00113 -0.00404
Cl2 -0.00176 0.00031 -0.00430
Cl3 0.00011 0.00203 -0.00054
Cl4 0.00172 0.00062 0.00098
Cl5 -0.00061 -0.00010 -0.00172
Cl6 -0.00012 0.00002 -0.00023
Cl7 -0.00036 -0.00025 -0.00053
Cl8 0.00346 -0.00106 -0.00046
Cl9 0.00033 -0.00095 0.00143
Cl10 -0.00124 0.00001 0.00014
Cl11 0.00720 0.00468 0.01297
Cl12 -0.00035 0.00060 0.00033
Cl13 0.00526 0.00354 -0.00245
Cl14 -0.00090 -0.00027 -0.00042
Cl15 -0.00074 0.00025 0.00060
Cl16 0.00086 0.00021 -0.00057
Cl17 0.02248 -0.00109 -0.00664
Cl18 -0.00042 0.00003 -0.00018
Cl19 0.00327 0.00187 0.00158
Cl20 -0.00129 0.00045 0.00042
Cl21 -0.00126 0.00037 -0.00064
Cl22 -0.00189 0.00078 0.00012
Cl23 0.00012 0.00083 0.00331
Cl24 0.00050 0.00162 0.00259
Cl25 -0.00008 -0.00011 0.00060
Cl26 0.00066 -0.00121 0.00010
Cl27 -0.00121 -0.00022 -0.00108
Cl28 0.00109 0.00079 0.00013
K1 0.00032 -0.00093 0.00066
K2 0.00484 0.00072 0.00305
Ca1 -0.00003 -0.00029 -0.00047
Ca2 0.00200 -0.01258 0.00396
Ca3 0.00017 -0.00030 -0.00190
Ca4 -0.08559 0.00630 -0.01166
Ca5 0.00063 0.00024 0.00030
Ca6 -0.00029 -0.00139 -0.00241
Ca7 0.00428 -0.00951 0.00136
Ca8 0.01446 0.00165 0.00077
Ca9 0.00062 0.00063 -0.00072
Ca10 -0.00061 -0.00098 0.00215
Ag1 -0.00245 -0.00116 0.00133
Ag2 0.00083 -0.00009 0.00069
Ag3 0.00001 0.00047 -0.00022
Hg1 -0.00059 0.00296 -0.00120

Ca4 moved by -0.01500 0.00000 -0.00001
Na1 0.00047 0.00027 0.00063
Na2 -0.00015 -0.00136 0.00171
Cl1 -0.02355 0.00019 0.00343
Cl2 0.00109 -0.00108 -0.00053
Cl3 0.00015 -0.00011 -0.00048
Cl4 0.00049 0.00013 0.00036
Cl5 -0.00023 0.00098 -0.00113
Cl6 -0.00095 -0.00110 0.00033
Cl7 -0.00091 0.00012 -0.00019
Cl8 -0.00353 0.00039 -0.00032
Cl9 0.00023 -0.00132 0.00130
Cl10 0.00143 -0.00103 0.00279
Cl11 -0.00822 -0.00565 -0.00969
Cl12 -0.00025 0.00026 0.00012
Cl13 -0.00533 -0.00211 0.00126
Cl14 0.00006 -0.00041 0.00033
Cl15 -0.00060 -0.00133 0.00085
Cl16 -0.00037 -0.00133 -0.00257
Cl17 -0.02510 0.00121 0.00448
Cl18 0.00043 0.00055 0.00042
Cl19 -0.00365 -0.00187 -0.00577
Cl20 -0.00017 0.00086 0.00067
Cl21 0.00059 0.00030 0.00043
Cl22 0.00280 0.00051 0.00019
Cl23 -0.00052 0.00110 -0.00055
Cl24 -0.00010 -0.00095 0.00087
Cl25 -0.00011 -0.00013 0.00057
Cl26 0.00002 -0.00120 -0.00101
Cl27 0.00279 0.00152 -0.00154
Cl28 0.00047 0.00163 0.00072
K1 0.00058 -0.00044 0.00041
K2 -0.00436 -0.00059 -0.00093
Ca1 -0.00076 0.00062 -0.00138
Ca2 -0.00263 0.01144 -0.00113
Ca3 0.00039 0.00215 -0.00246
Ca4 0.08455 -0.00705 0.01139
Ca5 -0.00026 -0.00059 -0.00048
Ca6 0.00004 -0.00076 -0.00065
Ca7 -0.00435 0.01058 0.00050
Ca8 -0.01206 -0.00214 -0.00360
Ca9 0.00019 -0.00042 -0.00043
Ca10 0.00200 0.00108 -0.00211
Ag1 0.00118 0.00064 -0.00110
Ag2 0.00041 -0.00020 0.00085
Ag3 -0.00017 0.00035 0.00030
Hg1 -0.00201 -0.00370 0.00313

Ca4 moved by -0.00252 0.01479 0.00000
Na1 0.00069 0.00087 0.00064
Na2 0.00062 0.00264 0.00554
Cl1 -0.00579 0.00440 0.00082
Cl2 0.00068 -0.00019 -0.00080
Cl3 0.00032 -0.00326 -0.00106
Cl4 0.00112 0.00127 0.00250
Cl5 -0.00093 -0.00120 -0.00156
Cl6 -0.00054 0.00070 0.00235
Cl7 -0.00057 -0.00095 -0.00084
Cl8 0.00069 0.02604 -0.00458
Cl9 0.00052 -0.00174 0.00201
Cl10 0.00138 0.00118 0.00310
Cl11 0.00273 0.00544 0.01084
Cl12 -0.00026 -0.00036 -0.00017
Cl13 -0.00079 0.02952 -0.00651
Cl14 -0.00076 0.00045 0.00002
Cl15 0.00095 -0.00403 0.00027
Cl16 0.00125 -0.00177 -0.00465
Cl17 -0.00305 0.00593 -0.00021
Cl18 -0.00005 -0.00039 -0.00043
Cl19 0.00134 0.00543 0.00333
Cl20 -0.00076 0.00013 0.00001
Cl21 -0.00061 0.00097 0.00001
Cl22 0.00067 -0.00013 -0.00001
Cl23 0.00013 0.00129 0.00087
Cl24 0.00061 -0.00240 -0.00002
Cl25 -0.00106 -0.00144 0.00088
Cl26 0.00077 0.00007 0.00041
Cl27 0.00023 -0.00046 -0.00153
Cl28 0.00077 0.00024 -0.00012
K1 0.00012 0.00256 -0.00046
K2 0.00044 -0.00162 0.00085
Ca1 -0.00093 -0.00054 -0.00264
Ca2 -0.01197 0.00822 0.00190
Ca3 -0.00016 0.01011 -0.00643
Ca4 0.02053 -0.08845 -0.00583
Ca5 0.00030 0.00094 0.00010
Ca6 -0.00038 -0.00022 -0.00009
Ca7 -0.01175 0.00473 0.00278
Ca8 0.00047 -0.00295 -0.00161
Ca9 0.00093 0.00406 0.00037
Ca10 0.00013 -0.00186 0.00087
Ag1 -0.00119 -0.00171 0.00042
Ag2 0.00062 -0.00035 0.00024
Ag3 -0.00040 0.00058 0.00089
Hg1 0.00294 -0.00171 -0.00246

Ca4 moved by 0.00252 -0.01479 0.00000
Na1 0.00052 -0.00013 0.00082
Na2 -0.00199 -0.00281 -0.00180
Cl1 0.00692 -0.00493 -0.00096
Cl2 -0.00136 -0.00060 -0.00403
Cl3 -0.00008 0.00516 0.00004
Cl4 0.00108 -0.00052 -0.00117
Cl5 0.00010 0.00208 -0.00130
Cl6 -0.00053 -0.00177 -0.00222
Cl7 -0.00070 0.00082 0.00013
Cl8 -0.00092 -0.02413 0.00326
Cl9 0.00004 -0.00054 0.00074
Cl10 -0.00116 -0.00216 -0.00019
Cl11 -0.00380 -0.00622 -0.00737
Cl12 -0.00034 0.00121 0.00061
Cl13 0.00057 -0.03071 0.00621
Cl14 -0.00008 -0.00112 -0.00012
Cl15 -0.00227 0.00297 0.00118
Cl16 -0.00074 0.00065 0.00149
Cl17 0.00283 -0.00594 -0.00247
Cl18 0.00005 0.00097 0.00068
Cl19 -0.00167 -0.00549 -0.00750
Cl20 -0.00071 0.00116 0.00106
Cl21 -0.00006 -0.00029 -0.00023
Cl22 0.00025 0.00136 0.00034
Cl23 -0.00054 0.00064 0.00185
Cl24 -0.00024 0.00305 0.00350
Cl25 0.00086 0.00120 0.00030
Cl26 -0.00008 -0.00249 -0.00130
Cl27 0.00134 0.00180 -0.00109
Cl28 0.00079 0.00217 0.00097
K1 0.00077 -0.00394 0.00155
K2 0.00003 0.00174 0.00119
Ca1 0.00012 0.00086 0.00079
Ca2 0.01155 -0.00929 0.00091
Ca3 0.00071 -0.00818 0.00202
Ca4 -0.02124 0.08726 0.00496
Ca5 0.00007 -0.00129 -0.00027
Ca6 0.00014 -0.00190 -0.00297
Ca7 0.01151 -0.00378 -0.00089
Ca8 0.00194 0.00252 -0.00108
Ca9 -0.00013 -0.00385 -0.00152
Ca10 0.00126 0.00197 -0.00084
Ag1 -0.00008 0.00118 -0.00018
Ag2 0.00063 0.00006 0.00132
Ag3 0.00023 0.00024 -0.00081
Hg1 -0.00559 0.00103 0.00439

Ca4 moved by -0.00133 -0.00456 0.01423
Na1 0.00069 0.00084 0.00166
Na2 -0.00070 0.00327 -0.00010
Cl1 -0.00646 -0.00142 0.00471
Cl2 -0.00091 0.00026 -0.00256
Cl3 0.00003 0.00250 0.00034
Cl4 0.00102 0.00162 -0.00147
Cl5 -0.00002 0.00165 -0.00160
Cl6 -0.00034 0.00091 -0.00237
Cl7 -0.00030 -0.00136 -0.00199
Cl8 -0.00116 -0.01231 0.00477
Cl9 -0.00007 -0.00084 0.00044
Cl10 -0.00074 0.00041 0.00161
Cl11 0.00691 0.00900 0.02878
Cl12 -0.00036 0.00019 -0.00065
Cl13 -0.00150 -0.01844 0.00696
Cl14 -0.00169 0.00031 -0.00174
Cl15 -0.00161 0.00082 0.00148
Cl16 0.00081 -0.00159 -0.00042
Cl17 -0.00827 -0.00083 0.00522
Cl18 -0.00077 -0.00086 -0.00092
Cl19 0.00527 0.00671 0.02335
Cl20 -0.00149 -0.00052 -0.00060
Cl21 -0.00121 0.00082 -0.00208
Cl22 0.00058 -0.00010 0.00159
Cl23 0.00051 0.00068 -0.00002
Cl24 0.00027 -0.00013 0.00264
Cl25 0.00046 0.00041 0.00058
Cl26 0.00112 -0.00100 -0.00228
Cl27 0.00054 0.00034 -0.00014
Cl28 0.00077 0.00010 -0.00098
K1 0.00068 -0.00217 0.00140
K2 0.00291 0.00041 0.00079
Ca1 0.00082 -0.00159 0.00229
Ca2 0.00552 -0.00114 -0.00328
Ca3 0.00068 -0.00267 -0.00069
Ca4 -0.00555 0.01873 -0.07953
Ca5 0.00049 0.00083 0.00249
Ca6 -0.00028 0.00084 0.00007
Ca7 0.00387 0.00156 -0.00374
Ca8 0.00692 0.00035 -0.00448
Ca9 -0.00013 -0.00057 -0.00203
Ca10 -0.00141 -0.00248 0.00989
Ag1 -0.00220 -0.00144 0.00558
Ag2 0.00093 -0.00099 0.00259
Ag3 -0.00013 0.00112 0.00096
Hg1 -0.00449 -0.00223 0.00347

Ca4 moved by 0.00133 0.00456 -0.01423
Na1 0.00052 -0.00009 -0.00019
Na2 -0.00069 -0.00344 0.00377
Cl1 0.00748 0.00085 -0.00477
Cl2 0.00024 -0.00104 -0.00225
Cl3 0.00022 -0.00060 -0.00136
Cl4 0.00119 -0.00086 0.00281
Cl5 -0.00081 -0.00077 -0.00125
Cl6 -0.00072 -0.00200 0.00247
Cl7 -0.00096 0.00122 0.00126
Cl8 0.00104 0.01225 -0.00555
Cl9 0.00063 -0.00144 0.00229
Cl10 0.00096 -0.00141 0.00128
Cl11 -0.00864 -0.01057 -0.02671
Cl12 -0.00024 0.00067 0.00110
Cl13 0.00137 0.01882 -0.00799
Cl14 0.00084 -0.00099 0.00164
Cl15 0.00028 -0.00188 -0.00003
Cl16 -0.00030 0.00047 -0.00270
Cl17 0.00793 0.00084 -0.00797
Cl18 0.00076 0.00144 0.00117
Cl19 -0.00519 -0.00610 -0.02587
Cl20 0.00002 0.00183 0.00168
Cl21 0.00055 -0.00014 0.00188
Cl22 0.00034 0.00135 -0.00128
Cl23 -0.00094 0.00126 0.00274
Cl24 0.00011 0.00078 0.00081
Cl25 -0.00065 -0.00066 0.00058
Cl26 -0.00043 -0.00141 0.00138
Cl27 0.00104 0.00099 -0.00247
Cl28 0.00078 0.00233 0.00184
K1 0.00022 0.00080 -0.00033
K2 -0.00241 -0.00029 0.00125
Ca1 -0.00164 0.00191 -0.00413
Ca2 -0.00613 0.00020 0.00605
Ca3 -0.00012 0.00455 -0.00365
Ca4 0.00514 -0.01940 0.07866
Ca5 -0.00013 -0.00118 -0.00268
Ca6 0.00004 -0.00298 -0.00312
Ca7 -0.00393 -0.00068 0.00560
Ca8 -0.00457 -0.00079 0.00182
Ca9 0.00093 0.00078 0.00087
Ca10 0.00280 0.00258 -0.00978
Ag1 0.00094 0.00091 -0.00538
Ag2 0.00032 0.00070 -0.00104
Ag3 -0.00003 -0.00030 -0.00089
Hg1 0.00184 0.00151 -0.00157

Ca5 moved by 0.01500 0.00000 0.00001
Na1 -0.00036 0.00217 0.00066
Na2 -0.00030 0.00292 0.00444
Cl1 0.00025 -0.00016 0.00006
Cl2 0.00087 0.00060 -0.00330
Cl3 0.00041 0.00123 -0.00168
Cl4 -0.00039 -0.00074 0.00084
Cl5 0.00324 0.00193 -0.00874
Cl6 -0.00051 -0.00060 0.00008
Cl7 -0.00252 -0.00111 -0.00045
Cl8 -0.00019 -0.00039 -0.00038
Cl9 0.00049 -0.00021 0.00091
Cl10 0.00026 -0.00021 0.00152
Cl11 0.00059 -0.00060 0.00070
Cl12 0.02802 0.00149 0.01124
Cl13 -0.00050 0.00066 -0.00045
Cl14 -0.00047 -0.00020 -0.00003
Cl15 -0.00087 -0.00051 0.00086
Cl16 -0.00138 -0.00051 -0.00052
Cl17 0.00006 -0.00004 -0.00121
Cl18 0.00386 0.00114 0.00087
Cl19 -0.00032 -0.00013 -0.00207
Cl20 0.00502 0.00408 -0.00825
Cl21 0.00139 -0.00090 -0.00047
Cl22 0.00061 0.00011 0.00131
Cl23 -0.00258 0.00159 0.00206
Cl24 -0.00075 0.00031 0.00144
Cl25 -0.00009 -0.00035 0.00094
Cl26 0.00051 -0.00122 -0.00045
Cl27 0.00123 0.00092 -0.00135
Cl28 0.03283 -0.00069 0.00835
K1 0.00531 -0.00042 -0.00081
K2 0.00010 -0.00012 0.00102
Ca1 -0.00070 -0.00087 -0.00125
Ca2 0.00024 -0.00079 0.00203
Ca3 0.00111 0.00108 -0.00168
Ca4 0.00004 -0.00038 0.00017
Ca5 -0.09257 -0.00384 0.00449
Ca6 0.01740 0.00064 -0.00651
Ca7 -0.00024 0.00020 0.00046
Ca8 0.00041 -0.00248 -0.00359
Ca9 -0.00079 -0.00021 -0.00261
Ca10 0.00110 0.00075 0.00028
Ag1 0.00022 0.00327 0.00200
Ag2 0.00203 -0.00474 -0.00030
Ag3 0.00019 -0.00422 -0.00119
Hg1 -0.00227 0.00157 0.00057

Ca5 moved by -0.01500 0.00000 -0.00001
Na1 0.00158 -0.00141 0.00079
Na2 -0.00107 -0.00313 -0.00078
Cl1 0.00082 -0.00039 -0.00019
Cl2 -0.00156 -0.00139 -0.00151
Cl3 -0.00017 0.00067 0.00068
Cl4 0.00261 0.00147 0.00051
Cl5 -0.00416 -0.00104 0.00591
Cl6 -0.00055 -0.00048 0.00003
Cl7 0.00124 0.00100 -0.00028
Cl8 0.00013 -0.00012 -0.00043
Cl9 0.00008 -0.00205 0.00183
Cl10 -0.00006 -0.00079 0.00139
Cl11 -0.00164 -0.00032 0.00273
Cl12 -0.03119 -0.00063 -0.01160
Cl13 0.00038 0.00055 -0.00068
Cl14 -0.00039 -0.00048 -0.00007
Cl15 -0.00044 -0.00056 0.00058
Cl16 0.00190 -0.00059 -0.00259
Cl17 -0.00037 0.00002 -0.00146
Cl18 -0.00382 -0.00030 -0.00055
Cl19 -0.00001 0.00016 -0.00204
Cl20 -0.00650 -0.00281 0.00950
Cl21 -0.00203 0.00138 0.00020
Cl22 0.00030 0.00116 -0.00099
Cl23 0.00215 0.00033 0.00064
Cl24 0.00114 0.00035 0.00199
Cl25 -0.00012 0.00011 0.00023
Cl26 0.00019 -0.00118 -0.00045
Cl27 0.00035 0.00040 -0.00126
Cl28 -0.02853 0.00286 -0.00672
K1 -0.00441 -0.00093 0.00183
K2 0.00038 0.00025 0.00105
Ca1 -0.00011 0.00115 -0.00061
Ca2 -0.00084 -0.00019 0.00077
Ca3 -0.00056 0.00080 -0.00269
Ca4 -0.00085 -0.00076 -0.00069
Ca5 0.09285 0.00379 -0.00491
Ca6 -0.01769 -0.00282 0.00361
Ca7 0.00014 0.00073 0.00139
Ca8 0.00199 0.00202 0.00085
Ca9 0.00161 0.00043 0.00149
Ca10 0.00028 -0.00066 -0.00020
Ag1 -0.00150 -0.00376 -0.00177
Ag2 -0.00076 0.00449 0.00187
Ag3 -0.00039 0.00501 0.00125
Hg1 -0.00037 -0.00232 0.00135

Ca5 moved by -0.00252 0.01479 0.00000
Na1 0.00246 0.00463 -0.00405
Na2 0.00192 -0.00112 0.00418
Cl1 0.00059 -0.00058 -0.00033
Cl2 -0.00046 -0.00142 -0.00038
Cl3 0.00028 0.00153 -0.00005
Cl4 0.00027 -0.00025 0.00099
Cl5 0.00190 0.00388 -0.00905
Cl6 -0.00112 -0.00258 -0.00052
Cl7 -0.00179 -0.00072 -0.00002
Cl8 -0.00005 -0.00052 -0.00093
Cl9 0.00137 -0.00417 0.00299
Cl10 0.00035 -0.00151 -0.00058
Cl11 -0.00077 0.00013 0.00022
Cl12 -0.00606 0.00420 -0.00177
Cl13 -0.00045 0.00046 -0.00018
Cl14 0.00044 -0.00404 0.00033
Cl15 -0.00096 -0.00018 0.00115
Cl16 0.00162 -0.00009 -0.00329
Cl17 -0.00002 -0.00084 -0.00158
Cl18 0.00311 0.03837 0.00977
Cl19 -0.00099 -0.00150 -0.00285
Cl20 -0.00003 0.00761 -0.00351
Cl21 -0.00101 0.02952 0.00953
Cl22 0.00049 0.00069 0.00110
Cl23 0.00106 0.00292 0.00032
Cl24 0.00024 0.00067 0.00267
Cl25 -0.00027 -0.00025 0.00120
Cl26 0.00054 -0.00435 -0.00045
Cl27 0.00153 0.00166 -0.00315
Cl28 -0.00737 0.00454 -0.00134
K1 0.00047 -0.00208 0.00059
K2 -0.00028 0.00357 0.00271
Ca1 -0.00094 0.01030 0.00118
Ca2 -0.00053 -0.00104 -0.00038
Ca3 -0.00021 0.00176 -0.00296
Ca4 -0.00008 0.00058 0.00113
Ca5 0.01207 -0.09126 -0.00128
Ca6 -0.00095 -0.00435 -0.00139
Ca7 -0.00039 0.00127 0.00322
Ca8 0.00031 -0.00300 0.00063
Ca9 -0.00002 -0.00167 -0.00261
Ca10 0.00126 0.00373 -0.00050
Ag1 0.00222 -0.00135 0.00128
Ag2 -0.00387 0.00138 0.00020
Ag3 -0.00595 0.00284 -0.00080
Hg1 0.00006 0.00263 -0.00144

Ca5 moved by 0.00252 -0.01479 0.00000
Na1 -0.00129 -0.00392 0.00558
Na2 -0.00332 0.00097 -0.00050
Cl1 0.00047 0.00004 0.00020
Cl2 -0.00022 0.00064 -0.00441
Cl3 -0.00003 0.00038 -0.00098
Cl4 0.00193 0.00102 0.00036
Cl5 -0.00273 -0.00311 0.00624
Cl6 0.00004 0.00150 0.00062
Cl7 0.00053 0.00055 -0.00071
Cl8 -0.00002 0.00000 0.00012
Cl9 -0.00082 0.00190 -0.00027
Cl10 -0.00014 0.00051 0.00347
Cl11 -0.00029 -0.00103 0.00321
Cl12 0.00560 -0.00340 0.00227
Cl13 0.00032 0.00077 -0.00094
Cl14 -0.00128 0.00336 -0.00044
Cl15 -0.00036 -0.00089 0.00029
Cl16 -0.00113 -0.00104 0.00016
Cl17 -0.00030 0.00082 -0.00109
Cl18 -0.00329 -0.04077 -0.01035
Cl19 0.00067 0.00153 -0.00126
Cl20 -0.00140 -0.00622 0.00448
Cl21 0.00028 -0.02650 -0.00884
Cl22 0.00042 0.00058 -0.00078
Cl23 -0.00146 -0.00096 0.00240
Cl24 0.00014 -0.00002 0.00080
Cl25 0.00007 0.00000 -0.00005
Cl26 0.00014 0.00195 -0.00044
Cl27 0.00005 -0.00035 0.00056
Cl28 0.00888 -0.00204 0.00219
K1 0.00041 0.00070 0.00051
K2 0.00076 -0.00347 -0.00066
Ca1 0.00014 -0.00995 -0.00300
Ca2 -0.00008 0.00003 0.00317
Ca3 0.00078 0.00014 -0.00140
Ca4 -0.00074 -0.00172 -0.00165
Ca5 -0.01157 0.09160 0.00098
Ca6 0.00073 0.00224 -0.00171
Ca7 0.00031 -0.00034 -0.00136
Ca8 0.00208 0.00251 -0.00335
Ca9 0.00083 0.00191 0.00149
Ca10 0.00012 -0.00363 0.00057
Ag1 -0.00346 0.00080 -0.00106
Ag2 0.00507 -0.00169 0.00134
Ag3 0.00584 -0.00201 0.00088
Hg1 -0.00268 -0.00338 0.00333

Ca5 moved by -0.00133 -0.00456 0.01423
Na1 0.00009 -0.00596 0.00080
Na2 0.00027 0.00168 0.00182
Cl1 0.00095 -0.00015 -0.00101
Cl2 -0.00168 0.00062 -0.00285
Cl3 -0.00088 0.00111 -0.00215
Cl4 0.00171 0.00086 0.00259
Cl5 -0.00957 -0.00548 0.03395
Cl6 -0.00061 -0.00045 0.00027
Cl7 0.00033 0.00167 0.00085
Cl8 0.00007 -0.00064 -0.00084
Cl9 -0.00041 0.00015 0.00123
Cl10 0.00001 -0.00129 0.00096
Cl11 -0.00168 -0.00177 -0.00010
Cl12 0.00591 -0.00063 0.00811
Cl13 0.00092 0.00159 -0.00188
Cl14 -0.00028 0.00012 0.00049
Cl15 0.00059 -0.00112 -0.00098
Cl16 0.00051 -0.00142 -0.00077
Cl17 -0.00012 0.00016 -0.00270
Cl18 -0.00031 -0.00253 0.00350
Cl19 -0.00009 0.00016 -0.00189
Cl20 -0.00895 -0.01046 0.03065
Cl21 -0.00044 -0.00017 0.00188
Cl22 0.00025 0.00288 -0.00375
Cl23 0.00142 -0.00132 0.00258
Cl24 0.00093 0.00117 -0.00031
Cl25 -0.00011 0.00039 -0.00159
Cl26 0.00033 -0.00036 0.00099
Cl27 0.00095 -0.00109 -0.00170
Cl28 0.00716 0.00013 0.00398
K1 -0.00262 -0.00065 0.00042
K2 0.00040 -0.00052 0.00070
Ca1 -0.00053 -0.00029 -0.00158
Ca2 -0.00039 -0.00126 0.00471
Ca3 0.00003 0.00029 0.00010
Ca4 -0.00020 -0.00070 0.00195
Ca5 0.01429 0.02817 -0.08555
Ca6 -0.00877 -0.00087 -0.00513
Ca7 -0.00080 0.00165 0.00208
Ca8 0.00000 0.00564 0.00538
Ca9 0.00220 0.00117 0.00919
Ca10 0.00051 -0.00157 -0.00128
Ag1 -0.00041 0.00118 -0.00112
Ag2 0.00095 -0.00042 -0.00159
Ag3 0.00048 -0.00035 -0.00173
Hg1 -0.00240 -0.00934 0.00131

Ca5 moved by 0.00133 0.00456 -0.01423
Na1 0.00110 0.00663 0.00064
Na2 -0.00167 -0.00186 0.00189
Cl1 0.00012 -0.00040 0.00088
Cl2 0.00102 -0.00141 -0.00199
Cl3 0.00114 0.00080 0.00113
Cl4 0.00049 -0.00011 -0.00126
Cl5 0.00956 0.00713 -0.03978
Cl6 -0.00045 -0.00062 -0.00017
Cl7 -0.00158 -0.00181 -0.00155
Cl8 -0.00013 0.00013 0.00003
Cl9 0.00096 -0.00242 0.00153
Cl10 0.00019 0.00028 0.00195
Cl11 0.00060 0.00083 0.00354
Cl12 -0.00638 0.00147 -0.00755
Cl13 -0.00105 -0.00037 0.00075
Cl14 -0.00058 -0.00080 -0.00059
Cl15 -0.00192 0.00006 0.00244
Cl16 -0.00001 0.00031 -0.00239
Cl17 -0.00020 -0.00019 0.00003
Cl18 0.00033 0.00337 -0.00320
Cl19 -0.00024 -0.00014 -0.00223
Cl20 0.00646 0.01115 -0.02731
Cl21 -0.00022 0.00062 -0.00215
Cl22 0.00067 -0.00163 0.00407
Cl23 -0.00181 0.00323 0.00017
Cl24 -0.00054 -0.00052 0.00377
Cl25 -0.00007 -0.00062 0.00276
Cl26 0.00037 -0.00206 -0.00190
Cl27 0.00062 0.00244 -0.00091
Cl28 -0.00570 0.00232 -0.00323
K1 0.00356 -0.00073 0.00068
K2 0.00008 0.00066 0.00138
Ca1 -0.00028 0.00057 -0.00029
Ca2 -0.00023 0.00027 -0.00191
Ca3 0.00052 0.00159 -0.00450
Ca4 -0.00061 -0.00042 -0.00246
Ca5 -0.01368 -0.02872 0.08618
Ca6 0.00841 -0.00124 0.00200
Ca7 0.00073 -0.00073 -0.00021
Ca8 0.00238 -0.00603 -0.00807
Ca9 -0.00140 -0.00097 -0.01042
Ca10 0.00088 0.00167 0.00135
Ag1 -0.00085 -0.00171 0.00131
Ag2 0.00031 0.00010 0.00315
Ag3 -0.00067 0.00120 0.00180
Hg1 -0.00022 0.00871 0.00062

Ca6 moved by 0.01500 0.00000 0.00001
Na1 0.00305 -0.00475 0.00002
Na2 -0.00093 -0.00106 0.00076
Cl1 0.00123 -0.00001 -0.00031
Cl2 -0.00051 -0.00073 -0.00188
Cl3 0.00062 0.00039 0.00066
Cl4 0.00195 0.00151 0.00036
Cl5 -0.00157 0.00048 -0.00180
Cl6 -0.00035 -0.00048 -0.00006
Cl7 0.00240 -0.00254 -0.00071
Cl8 0.00010 -0.00043 -0.00041
Cl9 -0.00068 -0.00234 0.00147
Cl10 -0.00010 -0.00115 0.00146
Cl11 -0.00299 -0.00074 0.00233
Cl12 0.00714 0.00253 -0.00936
Cl13 -0.00035 0.00081 -0.00030
Cl14 -0.00045 -0.00036 -0.00003
Cl15 -0.00117 -0.00057 0.00088
Cl16 0.00088 -0.00091 -0.00283
Cl17 -0.00047 -0.00024 -0.00163
Cl18 -0.00308 0.00119 0.00093
Cl19 -0.00002 0.00011 -0.00199
Cl20 0.02821 -0.00191 0.01038
Cl21 -0.00200 -0.00095 0.00004
Cl22 0.00117 0.00125 -0.00169
Cl23 0.00439 0.00298 0.00351
Cl24 0.00674 0.00422 -0.00897
Cl25 0.00087 0.00051 -0.00013
Cl26 0.00042 -0.00126 -0.00052
Cl27 0.00055 0.00072 -0.00128
Cl28 0.02984 -0.00443 0.01327
K1 -0.00119 -0.00118 0.00201
K2 0.00040 0.00010 0.00106
Ca1 0.00003 0.00136 -0.00063
Ca2 -0.00233 -0.00149 -0.00113
Ca3 -0.00093 0.00383 -0.00265
Ca4 -0.00057 -0.00086 -0.00053
Ca5 0.01776 0.00200 -0.00689
Ca6 -0.09172 -0.00369 -0.00184
Ca7 0.00042 0.00085 0.00153
Ca8 0.00237 0.00652 0.00430
Ca9 0.00073 -0.00060 0.00038
Ca10 0.00055 -0.00098 -0.00032
Ag1 -0.00064 -0.00412 -0.00155
Ag2 -0.00015 0.00187 0.00062
Ag3 0.00100 0.00476 0.00203
Hg1 -0.00060 -0.00021 0.00143

Ca6 moved by -0.01500 0.00000 -0.00001
Na1 -0.00184 0.00543 0.00144
Na2 -0.00046 0.00089 0.00293
Cl1 -0.00017 -0.00053 0.00019
Cl2 -0.00015 -0.00005 -0.00293
Cl3 -0.00037 0.00151 -0.00168
Cl4 0.00025 -0.00077 0.00097
Cl5 0.00073 0.00039 -0.00104
Cl6 -0.00073 -0.00060 0.00016
Cl7 -0.00374 0.00259 0.00003
Cl8 -0.00016 -0.00008 -0.00040
Cl9 0.00123 0.00009 0.00126
Cl10 0.00031 0.00014 0.00144
Cl11 0.00193 -0.00019 0.00109
Cl12 -0.00773 -0.00162 0.00964
Cl13 0.00022 0.00041 -0.00083
Cl14 -0.00039 -0.00031 -0.00007
Cl15 -0.00016 -0.00050 0.00057
Cl16 -0.00039 -0.00020 -0.00030
Cl17 0.00015 0.00022 -0.00104
Cl18 0.00309 -0.00059 -0.00065
Cl19 -0.00030 -0.00008 -0.00213
Cl20 -0.02730 0.00319 -0.00857
Cl21 0.00136 0.00159 -0.00024
Cl22 -0.00024 0.00001 0.00198
Cl23 -0.00484 -0.00127 -0.00087
Cl24 -0.00625 -0.00363 0.01258
Cl25 -0.00104 -0.00075 0.00130
Cl26 0.00026 -0.00115 -0.00038
Cl27 0.00103 0.00061 -0.00132
Cl28 -0.03067 0.00734 -0.01356
K1 0.00210 -0.00019 -0.00094
K2 0.00008 0.00001 0.00100
Ca1 -0.00084 -0.00105 -0.00121
Ca2 0.00170 0.00048 0.00390
Ca3 0.00151 -0.00190 -0.00174
Ca4 -0.00023 -0.00027 0.00002
Ca5 -0.01733 -0.00229 0.00656
Ca6 0.09140 0.00106 -0.00065
Ca7 -0.00051 0.00008 0.00033
Ca8 -0.00002 -0.00689 -0.00698
Ca9 0.00006 0.00080 -0.00153
Ca10 0.00084 0.00112 0.00041
Ag1 -0.00059 0.00363 0.00177
Ag2 0.00138 -0.00219 0.00095
Ag3 -0.00114 -0.00398 -0.00197
Hg1 -0.00203 -0.00050 0.00049

Ca6 moved by -0.00252 0.01479 0.00000
Na1 -0.00431 0.00219 0.00018
Na2 -0.00112 -0.00133 0.00269
Cl1 0.00117 0.00036 -0.00184
Cl2 -0.00045 -0.00044 -0.00205
Cl3 0.00014 0.00096 0.00066
Cl4 0.00252 -0.00258 0.00246
Cl5 -0.00036 0.00070 -0.00032
Cl6 -0.00085 -0.00417 0.00015
Cl7 -0.00541 0.03028 0.00690
Cl8 -0.00008 -0.00113 -0.00041
Cl9 -0.00106 -0.00270 0.00162
Cl10 -0.00085 -0.00245 0.00070
Cl11 0.00076 -0.00016 0.00033
Cl12 0.00068 0.00547 -0.00442
Cl13 -0.00057 0.00097 -0.00003
Cl14 0.00086 -0.00347 -0.00013
Cl15 -0.00096 -0.00077 0.00124
Cl16 -0.00013 0.00022 -0.00291
Cl17 -0.00027 -0.00052 -0.00207
Cl18 0.00163 0.00180 -0.00039
Cl19 0.00010 -0.00084 -0.00403
Cl20 -0.00611 0.00690 -0.00060
Cl21 -0.00176 -0.00025 0.00012
Cl22 0.00073 0.00175 0.00050
Cl23 0.00176 0.03660 0.01416
Cl24 0.00438 0.00651 -0.00585
Cl25 0.00083 -0.00106 0.00293
Cl26 -0.00060 -0.00348 -0.00149
Cl27 0.00089 0.00038 -0.00129
Cl28 -0.01046 0.00613 -0.00420
K1 0.00017 -0.00116 -0.00137
K2 0.00022 0.00075 0.00167
Ca1 0.00040 0.00420 -0.00123
Ca2 -0.00111 -0.00282 -0.00134
Ca3 0.00209 0.00513 -0.00662
Ca4 -0.00070 0.00027 0.00199
Ca5 -0.00108 -0.00355 0.00045
Ca6 0.01279 -0.09348 0.00011
Ca7 0.00028 0.00168 0.00221
Ca8 0.00659 -0.00259 0.00300
Ca9 -0.00006 -0.00058 -0.00283
Ca10 0.00008 0.01100 0.00296
Ag1 -0.00546 0.00286 -0.00020
Ag2 0.00214 0.00341 -0.00377
Ag3 0.00411 -0.00144 0.00187
Hg1 -0.00157 0.00050 0.00048

Ca6 moved by 0.00252 -0.01479 0.00000
Na1 0.00559 -0.00145 0.00129
Na2 -0.00026 0.00118 0.00099
Cl1 -0.00010 -0.00089 0.00170
Cl2 -0.00022 -0.00033 -0.00276
Cl3 0.00011 0.00093 -0.00169
Cl4 -0.00030 0.00334 -0.00110
Cl5 -0.00047 0.00019 -0.00255
Cl6 -0.00021 0.00310 -0.00006
Cl7 0.00435 -0.03309 -0.00847
Cl8 0.00001 0.00061 -0.00040
Cl9 0.00163 0.00042 0.00111
Cl10 0.00105 0.00145 0.00220
Cl11 -0.00180 -0.00074 0.00311
Cl12 -0.00132 -0.00468 0.00498
Cl13 0.00043 0.00026 -0.00110
Cl14 -0.00172 0.00279 0.00003
Cl15 -0.00037 -0.00031 0.00020
Cl16 0.00063 -0.00135 -0.00021
Cl17 -0.00004 0.00050 -0.00060
Cl18 -0.00164 -0.00125 0.00064
Cl19 -0.00043 0.00088 -0.00006
Cl20 0.00452 -0.00554 0.00165
Cl21 0.00109 0.00095 -0.00031
Cl22 0.00019 -0.00048 -0.00017
Cl23 -0.00185 -0.03224 -0.01057
Cl24 -0.00400 -0.00577 0.00930
Cl25 -0.00103 0.00082 -0.00179
Cl26 0.00130 0.00108 0.00060
Cl27 0.00069 0.00095 -0.00132
Cl28 0.01191 -0.00383 0.00500
K1 0.00073 -0.00022 0.00246
K2 0.00026 -0.00062 0.00039
Ca1 -0.00121 -0.00389 -0.00061
Ca2 0.00049 0.00179 0.00410
Ca3 -0.00156 -0.00321 0.00230
Ca4 -0.00012 -0.00141 -0.00251
Ca5 0.00142 0.00319 -0.00060
Ca6 -0.01330 0.09172 -0.00320
Ca7 -0.00037 -0.00075 -0.00035
Ca8 -0.00417 0.00210 -0.00571
Ca9 0.00086 0.00081 0.00170
Ca10 0.00130 -0.01096 -0.00291
Ag1 0.00417 -0.00339 0.00041
Ag2 -0.00089 -0.00371 0.00529
Ag3 -0.00430 0.00230 -0.00181
Hg1 -0.00106 -0.00122 0.00143

Ca6 moved by -0.00133 -0.00456 0.01423
Na1 0.00143 -0.00028 -0.00140
Na2 -0.00119 0.00231 0.00503
Cl1 0.00047 -0.00187 -0.00079
Cl2 -0.00011 0.00047 -0.00534
Cl3 -0.00030 0.00279 -0.00442
Cl4 0.00052 0.00202 0.00060
Cl5 0.00027 0.00126 -0.00382
Cl6 -0.00062 0.00033 0.00116
Cl7 -0.00063 -0.00064 0.00209
Cl8 0.00016 0.00038 -0.00125
Cl9 0.00146 -0.00012 0.00349
Cl10 0.00009 -0.00050 0.00167
Cl11 -0.00033 -0.00124 0.00247
Cl12 -0.00945 -0.00608 0.03008
Cl13 0.00162 0.00033 -0.00273
Cl14 -0.00033 0.00007 0.00051
Cl15 0.00029 0.00040 -0.00059
Cl16 -0.00072 -0.00179 -0.00361
Cl17 -0.00014 -0.00027 -0.00202
Cl18 0.00094 -0.00164 0.00068
Cl19 -0.00021 -0.00035 -0.00266
Cl20 0.00343 -0.00101 0.00841
Cl21 0.00015 0.00193 0.00125
Cl22 -0.00114 0.00067 -0.00144
Cl23 0.00030 -0.00159 0.00546
Cl24 -0.01549 -0.01064 0.03649
Cl25 -0.00140 0.00126 0.00008
Cl26 0.00040 -0.00107 -0.00010
Cl27 0.00089 0.00092 -0.00217
Cl28 0.01261 -0.00171 0.00744
K1 0.00249 -0.00220 0.00456
K2 0.00036 0.00035 0.00174
Ca1 -0.00061 -0.00161 -0.00243
Ca2 0.00188 0.00170 0.01266
Ca3 -0.00059 -0.00933 -0.00081
Ca4 -0.00113 0.00046 0.00100
Ca5 -0.00665 -0.00011 -0.00350
Ca6 0.00845 0.02954 -0.09019
Ca7 0.00011 0.00023 0.00296
Ca8 0.00298 0.00342 -0.00122
Ca9 0.00095 -0.00074 0.00276
Ca10 0.00075 -0.00128 -0.00054
Ag1 -0.00041 -0.00116 -0.00209
Ag2 0.00039 -0.00514 -0.00062
Ag3 -0.00013 0.00264 -0.00147
Hg1 -0.00179 -0.00109 0.00261

Ca6 moved by 0.00133 0.00456 -0.01423
Na1 -0.00024 0.00105 0.00285
Na2 -0.00019 -0.00251 -0.00136
Cl1 0.00060 0.00131 0.00066
Cl2 -0.00058 -0.00126 0.00052
Cl3 0.00055 -0.00088 0.00339
Cl4 0.00169 -0.00127 0.00072
Cl5 -0.00111 -0.00038 0.00095
Cl6 -0.00045 -0.00140 -0.00105
Cl7 -0.00067 0.00075 -0.00274
Cl8 -0.00023 -0.00088 0.00044
Cl9 -0.00089 -0.00216 -0.00073
Cl10 0.00011 -0.00049 0.00124
Cl11 -0.00073 0.00031 0.00098
Cl12 0.00988 0.00754 -0.03190
Cl13 -0.00174 0.00088 0.00159
Cl14 -0.00051 -0.00075 -0.00062
Cl15 -0.00161 -0.00146 0.00204
Cl16 0.00124 0.00069 0.00047
Cl17 -0.00017 0.00025 -0.00065
Cl18 -0.00095 0.00222 -0.00045
Cl19 -0.00011 0.00038 -0.00146
Cl20 -0.00497 0.00234 -0.00741
Cl21 -0.00081 -0.00126 -0.00146
Cl22 0.00204 0.00059 0.00175
Cl23 -0.00073 0.00329 -0.00282
Cl24 0.01479 0.01031 -0.03034
Cl25 0.00119 -0.00148 0.00110
Cl26 0.00028 -0.00135 -0.00081
Cl27 0.00069 0.00041 -0.00044
Cl28 -0.01122 0.00411 -0.00651
K1 -0.00162 0.00084 -0.00352
K2 0.00012 -0.00022 0.00033
Ca1 -0.00019 0.00192 0.00058
Ca2 -0.00249 -0.00268 -0.00978
Ca3 0.00114 0.01113 -0.00357
Ca4 0.00031 -0.00159 -0.00152
Ca5 0.00711 -0.00025 0.00338
Ca6 -0.00841 -0.03131 0.08665
Ca7 -0.00019 0.00069 -0.00111
Ca8 -0.00058 -0.00385 -0.00156
Ca9 -0.00014 0.00094 -0.00391
Ca10 0.00063 0.00142 0.00063
Ag1 -0.00082 0.00062 0.00231
Ag2 0.00085 0.00487 0.00221
Ag3 -0.00002 -0.00180 0.00157
Hg1 -0.00084 0.00038 -0.00068

Ca7 moved by 0.01500 0.00000 0.00001
Na1 0.00066 0.00029 0.00074
Na2 0.00573 0.00066 0.00295
Cl1 -0.00095 -0.00115 -0.00008
Cl2 -0.00051 -0.00069 -0.00241
Cl3 -0.00202 0.00023 -0.00081
Cl4 0.00103 0.00054 0.00078
Cl5 0.00018 0.00224 -0.00024
Cl6 -0.00026 -0.00032 0.00178
Cl7 -0.00131 -0.00013 -0.00089
Cl8 0.03380 -0.00143 -0.00973
Cl9 0.00101 -0.00104 0.00185
Cl10 0.00500 0.00151 0.00730
Cl11 0.00048 0.00027 0.00256
Cl12 -0.00087 0.00027 0.00011
Cl13 -0.00013 0.00136 -0.00079
Cl14 -0.00095 -0.00034 -0.00031
Cl15 0.00644 0.00189 -0.00142
Cl16 0.00865 0.00300 0.01009
Cl17 0.00458 -0.00102 -0.00151
Cl18 0.00098 0.00049 0.00194
Cl19 -0.00188 0.00050 -0.00349
Cl20 -0.00079 0.00070 0.00059
Cl21 0.00002 0.00010 -0.00037
Cl22 0.00035 0.00152 0.00012
Cl23 -0.00071 0.00078 0.00101
Cl24 0.00004 -0.00025 0.00160
Cl25 -0.00263 0.00015 -0.00070
Cl26 0.00103 -0.00055 -0.00037
Cl27 0.03562 -0.00134 -0.00907
Cl28 0.00117 0.00064 0.00008
K1 0.00000 0.00060 0.00081
K2 0.00136 0.00425 -0.00248
Ca1 -0.00244 -0.00101 0.00087
Ca2 0.00006 0.00033 0.00127
Ca3 0.00219 0.00890 -0.00718
Ca4 0.00390 -0.01170 0.00070
Ca5 0.00000 -0.00056 -0.00104
Ca6 0.00034 -0.00065 -0.00119
Ca7 -0.10055 0.00388 0.00233
Ca8 -0.00010 0.00243 -0.00139
Ca9 0.00324 -0.01287 0.00248
Ca10 0.00119 -0.00025 0.00018
Ag1 -0.00048 -0.00053 -0.00026
Ag2 0.00083 -0.00004 0.00088
Ag3 -0.00166 -0.00014 0.00172
Hg1 -0.00163 -0.00147 0.00100

Ca7 moved by -0.01500 0.00000 -0.00001
Na1 0.00055 0.00046 0.00072
Na2 -0.00712 -0.00082 0.00079
Cl1 0.00201 0.00064 -0.00004
Cl2 -0.00017 -0.00009 -0.00242
Cl3 0.00227 0.00165 -0.00022
Cl4 0.00118 0.00022 0.00056
Cl5 -0.00103 -0.00138 -0.00262
Cl6 -0.00080 -0.00075 -0.00166
Cl7 0.00005 -0.00002 0.00018
Cl8 -0.03124 0.00077 0.00813
Cl9 -0.00045 -0.00123 0.00088
Cl10 -0.00472 -0.00251 -0.00441
Cl11 -0.00152 -0.00118 0.00089
Cl12 0.00028 0.00059 0.00034
Cl13 0.00001 -0.00013 -0.00034
Cl14 0.00009 -0.00033 0.00020
Cl15 -0.00783 -0.00321 0.00294
Cl16 -0.00823 -0.00408 -0.01307
Cl17 -0.00489 0.00122 -0.00119
Cl18 -0.00099 0.00008 -0.00172
Cl19 0.00156 -0.00045 -0.00065
Cl20 -0.00067 0.00061 0.00049
Cl21 -0.00068 0.00056 0.00016
Cl22 0.00056 -0.00028 0.00020
Cl23 0.00030 0.00115 0.00172
Cl24 0.00035 0.00090 0.00186
Cl25 0.00244 -0.00040 0.00189
Cl26 -0.00034 -0.00187 -0.00053
Cl27 -0.03701 0.00313 0.00724
Cl28 0.00039 0.00179 0.00077
K1 0.00088 -0.00199 0.00026
K2 -0.00085 -0.00416 0.00458
Ca1 0.00162 0.00133 -0.00269
Ca2 -0.00068 -0.00132 0.00154
Ca3 -0.00167 -0.00693 0.00274
Ca4 -0.00472 0.01042 -0.00122
Ca5 0.00037 0.00022 0.00086
Ca6 -0.00059 -0.00148 -0.00186
Ca7 0.10084 -0.00335 -0.00063
Ca8 0.00251 -0.00283 -0.00131
Ca9 -0.00242 0.01323 -0.00365
Ca10 0.00019 0.00034 -0.00010
Ag1 -0.00077 0.00001 0.00048
Ag2 0.00042 -0.00025 0.00067
Ag3 0.00152 0.00096 -0.00166
Hg1 -0.00100 0.00078 0.00091

Ca7 moved by -0.00252 0.01479 0.00000
Na1 0.00034 0.00037 0.00001
Na2 -0.00135 -0.00123 0.00206
Cl1 -0.00061 -0.00149 -0.00014
Cl2 -0.00073 -0.00133 -0.00238
Cl3 -0.00061 0.00012 -0.00073
Cl4 0.00124 -0.00007 0.00075
Cl5 0.00012 -0.00240 -0.00405
Cl6 -0.00028 0.00061 0.00033
Cl7 -0.00097 0.00042 -0.00020
Cl8 -0.00657 0.00759 0.00005
Cl9 0.00033 -0.00036 0.00398
Cl10 0.00240 0.00543 0.00587
Cl11 0.00074 -0.00132 -0.00078
Cl12 -0.00039 -0.00015 -0.00051
Cl13 0.00094 -0.00279 -0.00035
Cl14 -0.00059 0.00021 0.00012
Cl15 0.00041 0.03806 -0.00823
Cl16 0.00208 0.00402 0.00245
Cl17 -0.00117 0.03301 -0.00605
Cl18 0.00027 0.00063 -0.00025
Cl19 0.00081 0.00090 -0.00042
Cl20 -0.00076 -0.00036 -0.00014
Cl21 -0.00037 -0.00032 -0.00065
Cl22 0.00065 -0.00379 0.00044
Cl23 -0.00058 0.00037 0.00055
Cl24 -0.00055 -0.00136 0.00225
Cl25 0.00118 0.00023 0.00207
Cl26 0.00051 -0.00029 0.00079
Cl27 -0.00903 0.00714 -0.00049
Cl28 0.00075 0.00037 -0.00019
K1 0.00167 0.00235 0.00398
K2 0.00362 -0.00062 -0.00186
Ca1 -0.00108 -0.00219 0.00004
Ca2 0.00037 0.00354 0.00201
Ca3 0.00740 -0.00204 -0.00688
Ca4 -0.01096 0.00384 0.00063
Ca5 -0.00005 0.00065 0.00153
Ca6 0.00018 0.00014 -0.00138
Ca7 0.02039 -0.10645 0.00082
Ca8 0.00403 0.00533 0.00564
Ca9 -0.01239 0.00924 -0.00054
Ca10 0.00053 -0.00058 -0.00110
Ag1 -0.00092 -0.00034 0.00097
Ag2 0.00071 0.00021 0.00103
Ag3 -0.00039 -0.00006 0.00034
Hg1 -0.00136 0.00474 -0.00138

Ca7 moved by 0.00252 -0.01479 0.00000
Na1 0.00087 0.00037 0.00145
Na2 -0.00005 0.00105 0.00161
Cl1 0.00169 0.00094 0.00002
Cl2 0.00005 0.00055 -0.00245
Cl3 0.00085 0.00179 -0.00030
Cl4 0.00096 0.00082 0.00058
Cl5 -0.00094 0.00328 0.00117
Cl6 -0.00079 -0.00169 -0.00024
Cl7 -0.00029 -0.00057 -0.00052
Cl8 0.00637 -0.00808 -0.00082
Cl9 0.00023 -0.00192 -0.00123
Cl10 -0.00218 -0.00639 -0.00290
Cl11 -0.00181 0.00040 0.00425
Cl12 -0.00020 0.00102 0.00096
Cl13 -0.00107 0.00402 -0.00078
Cl14 -0.00026 -0.00089 -0.00023
Cl15 -0.00152 -0.03641 0.00888
Cl16 -0.00163 -0.00522 -0.00575
Cl17 0.00097 -0.03590 0.00377
Cl18 -0.00028 -0.00005 0.00051
Cl19 -0.00115 -0.00089 -0.00371
Cl20 -0.00070 0.00167 0.00123
Cl21 -0.00028 0.00099 0.00044
Cl22 0.00027 0.00505 -0.00012
Cl23 0.00017 0.00155 0.00219
Cl24 0.00094 0.00201 0.00121
Cl25 -0.00136 -0.00046 -0.00090
Cl26 0.00018 -0.00213 -0.00170
Cl27 0.01055 -0.00587 -0.00212
Cl28 0.00080 0.00207 0.00105
K1 -0.00076 -0.00371 -0.00286
K2 -0.00316 0.00078 0.00394
Ca1 0.00027 0.00249 -0.00185
Ca2 -0.00098 -0.00454 0.00080
Ca3 -0.00679 0.00388 0.00248
Ca4 0.01030 -0.00500 -0.00116
Ca5 0.00041 -0.00101 -0.00171
Ca6 -0.00043 -0.00228 -0.00168
Ca7 -0.02057 0.10762 0.00161
Ca8 -0.00168 -0.00580 -0.00846
Ca9 0.01301 -0.00895 -0.00062
Ca10 0.00086 0.00068 0.00118
Ag1 -0.00033 -0.00017 -0.00076
Ag2 0.00053 -0.00051 0.00053
Ag3 0.00023 0.00090 -0.00030
Hg1 -0.00127 -0.00545 0.00330

Ca7 moved by -0.00133 -0.00456 0.01423
Na1 0.00105 -0.00037 0.00233
Na2 0.00162 0.00040 0.00028
Cl1 0.00056 -0.00023 0.00109
Cl2 0.00007 0.00012 -0.00223
Cl3 0.00083 0.00109 0.00106
Cl4 0.00088 0.00029 -0.00018
Cl5 -0.00028 -0.00014 -0.00026
Cl6 0.00060 -0.00073 -0.00202
Cl7 -0.00122 0.00034 -0.00205
Cl8 -0.01014 -0.00353 0.00734
Cl9 0.00027 0.00055 -0.00130
Cl10 0.00704 0.00198 0.02130
Cl11 -0.00017 -0.00138 0.00263
Cl12 -0.00094 -0.00071 -0.00089
Cl13 -0.00065 0.00150 0.00011
Cl14 -0.00143 0.00015 -0.00173
Cl15 -0.00391 -0.02107 0.01017
Cl16 0.01113 0.00539 0.03125
Cl17 -0.00072 -0.01507 0.00545
Cl18 0.00085 -0.00027 -0.00123
Cl19 -0.00080 0.00106 -0.00177
Cl20 -0.00070 0.00027 -0.00035
Cl21 -0.00004 -0.00109 -0.00184
Cl22 0.00041 0.00162 0.00079
Cl23 -0.00115 -0.00011 0.00022
Cl24 0.00067 0.00139 0.00127
Cl25 -0.00076 0.00048 0.00062
Cl26 0.00041 0.00058 -0.00269
Cl27 -0.00923 -0.00176 0.00469
Cl28 0.00081 -0.00009 -0.00100
K1 0.00041 0.00190 -0.00119
K2 -0.00394 -0.00387 0.00373
Ca1 -0.00246 -0.00189 0.00837
Ca2 -0.00066 -0.00145 0.00023
Ca3 -0.00617 -0.00367 0.00197
Ca4 0.00266 0.00148 -0.00472
Ca5 -0.00016 0.00176 0.00132
Ca6 0.00029 -0.00017 0.00090
Ca7 0.00899 0.03255 -0.08386
Ca8 0.00066 0.00639 -0.00543
Ca9 0.00642 -0.00043 -0.00540
Ca10 0.00146 -0.00150 0.00301
Ag1 -0.00069 0.00063 0.00104
Ag2 0.00079 0.00025 0.00184
Ag3 -0.00158 -0.00077 0.00577
Hg1 -0.00111 -0.00183 0.00132

Ca7 moved by 0.00133 0.00456 -0.01423
Na1 0.00015 0.00111 -0.00087
Na2 -0.00299 -0.00058 0.00338
Cl1 0.00050 -0.00032 -0.00123
Cl2 -0.00075 -0.00090 -0.00258
Cl3 -0.00059 0.00082 -0.00208
Cl4 0.00132 0.00046 0.00152
Cl5 -0.00055 0.00102 -0.00259
Cl6 -0.00168 -0.00034 0.00212
Cl7 -0.00005 -0.00049 0.00133
Cl8 0.01017 0.00300 -0.00808
Cl9 0.00028 -0.00284 0.00405
Cl10 -0.00727 -0.00348 -0.01968
Cl11 -0.00089 0.00046 0.00080
Cl12 0.00034 0.00156 0.00134
Cl13 0.00052 -0.00029 -0.00124
Cl14 0.00058 -0.00082 0.00163
Cl15 0.00265 0.02079 -0.00875
Cl16 -0.00984 -0.00592 -0.03261
Cl17 0.00044 0.01470 -0.00820
Cl18 -0.00084 0.00084 0.00148
Cl19 0.00047 -0.00102 -0.00233
Cl20 -0.00076 0.00104 0.00143
Cl21 -0.00062 0.00176 0.00164
Cl22 0.00050 -0.00036 -0.00048
Cl23 0.00074 0.00204 0.00251
Cl24 -0.00028 -0.00074 0.00217
Cl25 0.00058 -0.00072 0.00053
Cl26 0.00027 -0.00298 0.00179
Cl27 0.01081 0.00312 -0.00738
Cl28 0.00075 0.00252 0.00185
K1 0.00049 -0.00327 0.00226
K2 0.00436 0.00394 -0.00167
Ca1 0.00165 0.00219 -0.01026
Ca2 0.00005 0.00045 0.00257
Ca3 0.00681 0.00561 -0.00635
Ca4 -0.00351 -0.00257 0.00419
Ca5 0.00053 -0.00209 -0.00151
Ca6 -0.00053 -0.00196 -0.00395
Ca7 -0.00963 -0.03214 0.08536
Ca8 0.00173 -0.00685 0.00275
Ca9 -0.00561 0.00059 0.00429
Ca10 -0.00007 0.00159 -0.00294
Ag1 -0.00056 -0.00115 -0.00082
Ag2 0.00045 -0.00054 -0.00029
Ag3 0.00142 0.00160 -0.00568
Hg1 -0.00152 0.00112 0.00058

Ca8 moved by 0.01500 0.00000 0.00001
Na1 0.00061 0.00006 0.00057
Na2 -0.00045 -0.00001 0.00198
Cl1 0.00412 -0.00252 -0.00284
Cl2 0.00022 -0.00089 -0.00078
Cl3 0.00025 0.00028 -0.00050
Cl4 -0.00031 0.00105 -0.00081
Cl5 -0.00032 0.00051 -0.00112
Cl6 -0.00094 -0.00182 0.00033
Cl7 -0.00062 -0.00059 -0.00049
Cl8 -0.00077 -0.00133 -0.00070
Cl9 0.00022 -0.00129 0.00129
Cl10 0.00285 0.00000 0.00146
Cl11 0.02859 -0.00437 -0.00180
Cl12 0.00031 -0.00045 -0.00048
Cl13 -0.00226 0.00096 -0.00101
Cl14 -0.00015 0.00023 0.00002
Cl15 -0.00063 -0.00080 0.00076
Cl16 0.00005 -0.00088 -0.00186
Cl17 0.00426 -0.00035 -0.00088
Cl18 0.00019 0.00048 0.00030
Cl19 -0.00114 0.00008 -0.00195
Cl20 0.00366 -0.00049 -0.00030
Cl21 0.00202 -0.00037 0.00247
Cl22 0.00445 -0.00094 0.00067
Cl23 0.00602 -0.00066 0.00330
Cl24 -0.00116 -0.00181 0.00152
Cl25 -0.00001 -0.00016 0.00049
Cl26 0.00031 -0.00117 -0.00049
Cl27 0.00137 0.00124 -0.00132
Cl28 -0.00055 0.00180 0.00090
K1 0.00069 -0.00055 0.00064
K2 -0.00114 -0.00051 -0.00025
Ca1 -0.00157 0.00166 -0.00150
Ca2 0.00169 0.00723 -0.00284
Ca3 0.00036 0.00237 -0.00211
Ca4 0.01286 0.00097 0.00759
Ca5 -0.00062 -0.00121 -0.00174
Ca6 0.00109 0.00458 0.00226
Ca7 -0.00136 0.00313 0.00108
Ca8 -0.06739 -0.00219 -0.00225
Ca9 0.00030 -0.00015 -0.00035
Ca10 0.00144 -0.00007 -0.00046
Ag1 0.00591 0.00125 -0.00383
Ag2 -0.00079 -0.00124 0.00341
Ag3 -0.00014 0.00030 0.00008
Hg1 -0.00153 -0.00134 0.00155

Ca8 moved by -0.01500 0.00000 -0.00001
Na1 0.00060 0.00070 0.00090
Na2 -0.00094 -0.00016 0.00171
Cl1 -0.00387 0.00211 0.00326
Cl2 -0.00091 0.00011 -0.00404
Cl3 -0.00002 0.00163 -0.00052
Cl4 0.00252 -0.00029 0.00214
Cl5 -0.00051 0.00036 -0.00172
Cl6 -0.00012 0.00072 -0.00023
Cl7 -0.00065 0.00044 -0.00023
Cl8 0.00072 0.00080 -0.00011
Cl9 0.00034 -0.00098 0.00145
Cl10 -0.00263 -0.00117 0.00144
Cl11 -0.02701 0.00337 0.00490
Cl12 -0.00092 0.00132 0.00093
Cl13 0.00214 0.00027 -0.00014
Cl14 -0.00071 -0.00091 -0.00013
Cl15 -0.00068 -0.00026 0.00069
Cl16 0.00046 -0.00023 -0.00127
Cl17 -0.00451 0.00035 -0.00171
Cl18 -0.00019 0.00009 -0.00005
Cl19 0.00082 -0.00005 -0.00218
Cl20 -0.00514 0.00184 0.00139
Cl21 -0.00266 0.00104 -0.00268
Cl22 -0.00357 0.00225 -0.00038
Cl23 -0.00711 0.00273 -0.00115
Cl24 0.00155 0.00250 0.00194
Cl25 -0.00020 -0.00009 0.00067
Cl26 0.00038 -0.00124 -0.00041
Cl27 0.00020 0.00008 -0.00129
Cl28 0.00211 0.00064 -0.00003
K1 0.00021 -0.00082 0.00044
K2 0.00163 0.00064 0.00232
Ca1 0.00074 -0.00134 -0.00031
Ca2 -0.00226 -0.00830 0.00570
Ca3 0.00019 -0.00049 -0.00227
Ca4 -0.01365 -0.00206 -0.00797
Ca5 0.00096 0.00085 0.00157
Ca6 -0.00130 -0.00676 -0.00535
Ca7 0.00125 -0.00223 0.00075
Ca8 0.06851 0.00163 -0.00022
Ca9 0.00050 0.00039 -0.00081
Ca10 -0.00006 0.00017 0.00053
Ag1 -0.00712 -0.00176 0.00402
Ag2 0.00204 0.00096 -0.00188
Ag3 -0.00003 0.00052 -0.00001
Hg1 -0.00111 0.00063 0.00035

Ca8 moved by -0.00252 0.01479 0.00000
Na1 0.00008 0.00400 0.00139
Na2 -0.00071 0.00070 0.00253
Cl1 -0.00194 0.00533 0.00154
Cl2 -0.00063 0.00042 -0.00101
Cl3 -0.00092 -0.00068 -0.00018
Cl4 0.00133 0.00057 0.00157
Cl5 0.00000 0.00041 -0.00078
Cl6 -0.00187 -0.00069 0.00069
Cl7 -0.00144 -0.00171 -0.00118
Cl8 -0.00141 -0.00096 -0.00096
Cl9 0.00007 -0.00375 0.00191
Cl10 -0.00245 0.02667 0.00029
Cl11 -0.00580 0.00358 0.00278
Cl12 -0.00120 0.00133 -0.00078
Cl13 0.00005 0.00189 -0.00017
Cl14 0.00067 -0.00096 0.00113
Cl15 -0.00018 -0.00323 0.00020
Cl16 -0.00016 -0.00125 -0.00322
Cl17 -0.00148 0.00552 -0.00127
Cl18 0.00056 -0.00117 -0.00132
Cl19 -0.00020 0.00004 -0.00247
Cl20 -0.00294 0.00910 0.00165
Cl21 -0.00139 0.00385 0.00246
Cl22 -0.00217 0.00908 -0.00287
Cl23 -0.00303 0.00662 -0.00005
Cl24 -0.00142 -0.00107 0.00163
Cl25 -0.00020 -0.00240 0.00009
Cl26 -0.00009 -0.00129 0.00042
Cl27 0.00213 -0.00158 -0.00234
Cl28 0.00137 0.00150 0.00008
K1 0.00051 -0.00056 0.00050
K2 0.00003 0.00004 0.00199
Ca1 0.00301 0.00435 -0.01002
Ca2 0.00722 -0.00322 -0.00251
Ca3 0.00166 0.00467 -0.00194
Ca4 -0.00078 -0.00325 -0.00159
Ca5 -0.00190 -0.00313 0.00503
Ca6 0.00626 -0.00322 0.00184
Ca7 0.00278 0.00603 0.01000
Ca8 0.01069 -0.06771 -0.00155
Ca9 -0.00081 0.00901 -0.00154
Ca10 0.00035 0.00078 -0.00024
Ag1 -0.00169 -0.00131 0.00071
Ag2 0.00057 -0.00055 -0.00096
Ag3 -0.00030 0.00102 0.00027
Hg1 -0.00220 -0.00283 -0.00174

Ca8 moved by 0.00252 -0.01479 0.00000
Na1 0.00113 -0.00326 0.00006
Na2 -0.00068 -0.00088 0.00116
Cl1 0.00297 -0.00590 -0.00164
Cl2 -0.00004 -0.00120 -0.00381
Cl3 0.00118 0.00258 -0.00084
Cl4 0.00087 0.00019 -0.00024
Cl5 -0.00084 0.00046 -0.00208
Cl6 0.00079 -0.00037 -0.00057
Cl7 0.00018 0.00157 0.00046
Cl8 0.00134 0.00047 0.00014
Cl9 0.00048 0.00147 0.00084
Cl10 0.00278 -0.02534 0.00241
Cl11 0.00465 -0.00443 0.00066
Cl12 0.00061 -0.00049 0.00124
Cl13 -0.00018 -0.00069 -0.00096
Cl14 -0.00151 0.00029 -0.00122
Cl15 -0.00115 0.00216 0.00124
Cl16 0.00066 0.00014 0.00007
Cl17 0.00117 -0.00549 -0.00138
Cl18 -0.00056 0.00175 0.00157
Cl19 -0.00012 0.00000 -0.00162
Cl20 0.00154 -0.00841 -0.00110
Cl21 0.00073 -0.00316 -0.00266
Cl22 0.00313 -0.00878 0.00383
Cl23 0.00259 -0.00471 0.00273
Cl24 0.00182 0.00172 0.00183
Cl25 0.00002 0.00217 0.00108
Cl26 0.00078 -0.00113 -0.00131
Cl27 -0.00054 0.00291 -0.00029
Cl28 0.00018 0.00091 0.00076
K1 0.00038 -0.00080 0.00058
K2 0.00045 0.00007 0.00006
Ca1 -0.00378 -0.00401 0.00808
Ca2 -0.00788 0.00229 0.00533
Ca3 -0.00110 -0.00279 -0.00245
Ca4 -0.00005 0.00210 0.00104
Ca5 0.00228 0.00280 -0.00523
Ca6 -0.00654 0.00113 -0.00489
Ca7 -0.00282 -0.00508 -0.00804
Ca8 -0.00838 0.06635 -0.00110
Ca9 0.00161 -0.00883 0.00042
Ca10 0.00103 -0.00069 0.00030
Ag1 0.00045 0.00077 -0.00046
Ag2 0.00067 0.00025 0.00253
Ag3 0.00014 -0.00020 -0.00020
Hg1 -0.00043 0.00214 0.00367

Ca8 moved by -0.00133 -0.00456 0.01423
Na1 0.00059 0.00158 0.00064
Na2 -0.00066 0.00036 0.00282
Cl1 -0.00229 -0.00013 0.00552
Cl2 -0.00003 0.00014 -0.00573
Cl3 0.00105 0.00249 -0.00088
Cl4 0.00054 0.00119 -0.00188
Cl5 -0.00033 0.00123 -0.00419
Cl6 -0.00002 0.00060 0.00012
Cl7 -0.00102 -0.00107 -0.00086
Cl8 0.00019 -0.00147 0.00092
Cl9 0.00072 -0.00043 0.00155
Cl10 0.00073 -0.01011 0.00773
Cl11 -0.00675 -0.00043 0.00901
Cl12 -0.00061 -0.00016 -0.00169
Cl13 0.00063 0.00144 -0.00141
Cl14 -0.00114 0.00052 -0.00106
Cl15 -0.00127 0.00018 0.00149
Cl16 0.00012 -0.00133 -0.00270
Cl17 0.00065 -0.00060 0.00764
Cl18 0.00017 -0.00076 -0.00116
Cl19 -0.00028 -0.00028 -0.00416
Cl20 -0.00167 0.00170 0.00430
Cl21 0.00144 0.00177 -0.00582
Cl22 0.00126 -0.00645 0.00684
Cl23 0.00346 -0.00166 0.00672
Cl24 0.00073 0.00061 0.00465
Cl25 -0.00005 0.00067 0.00228
Cl26 0.00042 -0.00090 -0.00252
Cl27 0.00070 0.00035 -0.00117
Cl28 0.00060 0.00021 -0.00051
K1 0.00062 -0.00096 0.00186
K2 -0.00047 0.00086 0.00395
Ca1 -0.00174 -0.00550 0.00226
Ca2 -0.00754 -0.00594 0.00485
Ca3 -0.00026 -0.00004 -0.00447
Ca4 -0.00009 0.00015 -0.00390
Ca5 -0.00117 0.00241 0.00559
Ca6 0.00309 0.00391 -0.00078
Ca7 -0.00076 0.00515 -0.00382
Ca8 0.00721 0.02057 -0.04769
Ca9 0.00111 -0.00593 -0.00025
Ca10 0.00111 -0.00076 0.00248
Ag1 0.00041 -0.00086 0.00084
Ag2 0.00145 -0.00142 0.00491
Ag3 -0.00025 0.00087 0.00097
Hg1 -0.00061 -0.00174 0.00674

Ca8 moved by 0.00133 0.00456 -0.01423
Na1 0.00062 -0.00082 0.00083
Na2 -0.00072 -0.00053 0.00087
Cl1 0.00302 -0.00037 -0.00546
Cl2 -0.00065 -0.00092 0.00091
Cl3 -0.00080 -0.00058 -0.00014
Cl4 0.00165 -0.00043 0.00321
Cl5 -0.00051 -0.00034 0.00133
Cl6 -0.00105 -0.00167 -0.00002
Cl7 -0.00024 0.00092 0.00013
Cl8 -0.00026 0.00096 -0.00172
Cl9 -0.00016 -0.00184 0.00118
Cl10 -0.00051 0.00940 -0.00479
Cl11 0.00569 -0.00049 -0.00550
Cl12 0.00002 0.00102 0.00214
Cl13 -0.00076 -0.00023 0.00029
Cl14 0.00030 -0.00120 0.00095
Cl15 -0.00006 -0.00124 -0.00003
Cl16 0.00038 0.00021 -0.00044
Cl17 -0.00075 0.00079 -0.00967
Cl18 -0.00017 0.00134 0.00140
Cl19 -0.00004 0.00031 0.00006
Cl20 0.00021 -0.00055 -0.00334
Cl21 -0.00213 -0.00112 0.00570
Cl22 -0.00032 0.00690 -0.00606
Cl23 -0.00430 0.00365 -0.00430
Cl24 -0.00034 0.00004 -0.00118
Cl25 -0.00015 -0.00091 -0.00111
Cl26 0.00027 -0.00152 0.00162
Cl27 0.00088 0.00098 -0.00144
Cl28 0.00095 0.00222 0.00135
K1 0.00027 -0.00042 -0.00078
K2 0.00095 -0.00072 -0.00188
Ca1 0.00093 0.00589 -0.00405
Ca2 0.00684 0.00490 -0.00203
Ca3 0.00081 0.00193 0.00008
Ca4 -0.00073 -0.00128 0.00332
Ca5 0.00154 -0.00282 -0.00576
Ca6 -0.00332 -0.00604 -0.00224
Ca7 0.00067 -0.00422 0.00563
Ca8 -0.00419 -0.02055 0.04388
Ca9 -0.00031 0.00610 -0.00089
Ca10 0.00027 0.00087 -0.00240
Ag1 -0.00164 0.00032 -0.00058
Ag2 -0.00024 0.00113 -0.00336
Ag3 0.00009 -0.00005 -0.00089
Hg1 -0.00201 0.00103 -0.00480

Ca9 moved by 0.01500 0.00000 0.00001
Na1 -0.00093 -0.00030 0.00148
Na2 -0.00013 0.00318 -0.00043
Cl1 0.00048 0.00055 -0.00016
Cl2 0.00066 0.00057 -0.00119
Cl3 0.02081 0.00164 -0.00692
Cl4 0.00081 0.00024 0.00039
Cl5 0.00237 0.00092 0.00268
Cl6 -0.00119 -0.00079 -0.00022
Cl7 -0.00138 -0.00004 -0.00109
Cl8 -0.00254 -0.00049 -0.00051
Cl9 -0.00005 -0.00106 0.00314
Cl10 0.00041 0.00084 0.00231
Cl11 -0.00057 -0.00046 0.00173
Cl12 -0.00002 0.00062 0.00127
Cl13 -0.00183 0.00000 -0.00038
Cl14 -0.00006 -0.00056 -0.00033
Cl15 0.02742 -0.00121 -0.00339
Cl16 -0.00099 -0.00012 -0.00310
Cl17 -0.00020 0.00102 -0.00121
Cl18 0.00051 0.00044 0.00013
Cl19 -0.00025 -0.00005 -0.00219
Cl20 -0.00021 0.00091 0.00023
Cl21 -0.00011 0.00022 -0.00023
Cl22 0.00407 0.00029 -0.00009
Cl23 -0.00016 0.00119 0.00135
Cl24 -0.00128 0.00097 0.00024
Cl25 0.00863 0.00623 0.01586
Cl26 0.00024 -0.00103 -0.00041
Cl27 0.00702 0.00279 -0.00323
Cl28 0.00034 0.00114 0.00009
K1 0.00490 -0.00009 0.00232
K2 0.00015 -0.00017 0.00106
Ca1 -0.00048 -0.00039 -0.00170
Ca2 0.00422 -0.01136 0.00175
Ca3 0.01445 0.00267 0.00040
Ca4 -0.00019 0.00001 -0.00061
Ca5 -0.00101 -0.00081 0.00149
Ca6 0.00022 -0.00148 -0.00105
Ca7 0.00277 -0.01201 0.00357
Ca8 0.00109 -0.00148 -0.00101
Ca9 -0.08711 0.00550 -0.01441
Ca10 0.00112 0.00034 0.00067
Ag1 -0.00051 -0.00011 0.00024
Ag2 0.00064 -0.00022 0.00052
Ag3 0.00007 0.00052 -0.00009
Hg1 -0.00217 0.00143 0.00102

Ca9 moved by -0.01500 0.00000 -0.00001
Na1 0.00213 0.00105 0.00000
Na2 -0.00124 -0.00339 0.00414
Cl1 0.00057 -0.00111 0.00004
Cl2 -0.00135 -0.00137 -0.00364
Cl3 -0.02275 0.00036 0.00646
Cl4 0.00140 0.00051 0.00095
Cl5 -0.00326 -0.00005 -0.00564
Cl6 0.00011 -0.00028 0.00032
Cl7 0.00011 -0.00010 0.00036
Cl8 0.00248 0.00001 -0.00030
Cl9 0.00061 -0.00122 -0.00037
Cl10 -0.00019 -0.00182 0.00060
Cl11 -0.00048 -0.00045 0.00171
Cl12 -0.00059 0.00023 -0.00084
Cl13 0.00171 0.00119 -0.00075
Cl14 -0.00079 -0.00012 0.00023
Cl15 -0.02614 -0.00022 0.00437
Cl16 0.00150 -0.00098 -0.00006
Cl17 -0.00010 -0.00101 -0.00146
Cl18 -0.00051 0.00013 0.00012
Cl19 -0.00008 0.00008 -0.00193
Cl20 -0.00126 0.00040 0.00084
Cl21 -0.00055 0.00045 0.00003
Cl22 -0.00317 0.00082 0.00043
Cl23 -0.00025 0.00074 0.00137
Cl24 0.00166 -0.00034 0.00325
Cl25 -0.00877 -0.00655 -0.01491
Cl26 0.00045 -0.00137 -0.00048
Cl27 -0.00537 -0.00126 0.00055
Cl28 0.00123 0.00128 0.00076
K1 -0.00400 -0.00126 -0.00119
K2 0.00033 0.00030 0.00100
Ca1 -0.00032 0.00069 -0.00016
Ca2 -0.00482 0.01052 0.00106
Ca3 -0.01388 -0.00082 -0.00490
Ca4 -0.00062 -0.00114 0.00010
Ca5 0.00140 0.00047 -0.00170
Ca6 -0.00045 -0.00065 -0.00201
Ca7 -0.00288 0.01278 -0.00168
Ca8 0.00130 0.00101 -0.00169
Ca9 0.08746 -0.00488 0.01353
Ca10 0.00027 -0.00025 -0.00059
Ag1 -0.00075 -0.00041 -0.00002
Ag2 0.00060 -0.00007 0.00104
Ag3 -0.00023 0.00030 0.00016
Hg1 -0.00048 -0.00217 0.00089

Ca9 moved by -0.00252 0.01479 0.00000
Na1 0.00032 -0.00094 0.00088
Na2 0.00273 -0.00129 -0.00054
Cl1 0.00214 -0.00381 -0.00059
Cl2 0.00010 -0.00143 -0.00463
Cl3 -0.00301 0.00692 0.00068
Cl4 0.00095 -0.00006 -0.00006
Cl5 0.00082 0.00358 0.00377
Cl6 -0.00054 -0.00132 -0.00071
Cl7 -0.00090 0.00067 -0.00049
Cl8 0.00001 -0.00094 -0.00065
Cl9 0.00050 -0.00063 0.00049
Cl10 0.00064 -0.00335 -0.00063
Cl11 -0.00144 -0.00164 0.00201
Cl12 -0.00003 0.00117 0.00048
Cl13 -0.00002 -0.00034 -0.00085
Cl14 -0.00046 -0.00118 -0.00056
Cl15 -0.00683 0.00425 0.00150
Cl16 0.00167 -0.00016 0.00052
Cl17 0.00017 -0.00411 -0.00190
Cl18 0.00023 0.00145 0.00220
Cl19 -0.00094 -0.00151 -0.00172
Cl20 -0.00066 0.00116 0.00263
Cl21 -0.00035 -0.00042 -0.00067
Cl22 0.00048 0.02677 -0.00497
Cl23 0.00001 0.00044 0.00162
Cl24 0.00145 0.00198 0.00320
Cl25 0.00365 0.00677 0.01265
Cl26 0.00049 -0.00244 -0.00132
Cl27 0.00266 0.02768 -0.00868
Cl28 0.00057 0.00196 0.00056
K1 0.00040 -0.00213 0.00023
K2 -0.00024 0.00359 -0.00026
Ca1 -0.00085 0.00083 0.00099
Ca2 -0.01199 0.00400 0.00311
Ca3 0.00018 -0.00181 -0.00205
Ca4 0.00008 0.00339 0.00045
Ca5 0.00008 -0.00190 0.00011
Ca6 -0.00087 -0.00181 -0.00281
Ca7 -0.01329 0.00941 0.00097
Ca8 0.00095 0.00889 -0.00485
Ca9 0.02027 -0.08615 -0.00694
Ca10 0.00107 0.00121 0.00031
Ag1 -0.00056 0.00029 0.00011
Ag2 0.00044 0.00007 0.00146
Ag3 -0.00024 0.00025 -0.00053
Hg1 0.00018 0.00266 0.00548

Ca9 moved by 0.00252 -0.01479 0.00000
Na1 0.00088 0.00167 0.00061
Na2 -0.00414 0.00114 0.00424
Cl1 -0.00106 0.00326 0.00046
Cl2 -0.00077 0.00065 -0.00021
Cl3 0.00335 -0.00501 -0.00172
Cl4 0.00125 0.00082 0.00139
Cl5 -0.00167 -0.00279 -0.00675
Cl6 -0.00054 0.00023 0.00080
Cl7 -0.00037 -0.00081 -0.00024
Cl8 -0.00008 0.00040 -0.00015
Cl9 0.00006 -0.00165 0.00223
Cl10 -0.00045 0.00235 0.00356
Cl11 0.00037 0.00071 0.00143
Cl12 -0.00056 -0.00031 -0.00002
Cl13 -0.00011 0.00157 -0.00029
Cl14 -0.00038 0.00050 0.00045
Cl15 0.00555 -0.00529 -0.00006
Cl16 -0.00118 -0.00096 -0.00366
Cl17 -0.00049 0.00409 -0.00077
Cl18 -0.00023 -0.00088 -0.00197
Cl19 0.00062 0.00154 -0.00241
Cl20 -0.00080 0.00015 -0.00152
Cl21 -0.00031 0.00109 0.00048
Cl22 0.00027 -0.02310 0.00479
Cl23 -0.00042 0.00149 0.00112
Cl24 -0.00105 -0.00130 0.00027
Cl25 -0.00387 -0.00684 -0.01144
Cl26 0.00019 0.00002 0.00041
Cl27 -0.00118 -0.02864 0.00693
Cl28 0.00099 0.00047 0.00029
K1 0.00049 0.00075 0.00083
K2 0.00072 -0.00348 0.00233
Ca1 0.00005 -0.00050 -0.00285
Ca2 0.01121 -0.00497 -0.00028
Ca3 0.00041 0.00371 -0.00229
Ca4 -0.00089 -0.00451 -0.00096
Ca5 0.00030 0.00157 -0.00033
Ca6 0.00062 -0.00033 -0.00025
Ca7 0.01340 -0.00856 0.00090
Ca8 0.00144 -0.00929 0.00211
Ca9 -0.01932 0.08614 0.00544
Ca10 0.00032 -0.00112 -0.00022
Ag1 -0.00069 -0.00081 0.00010
Ag2 0.00080 -0.00036 0.00010
Ag3 0.00008 0.00057 0.00061
Hg1 -0.00280 -0.00339 -0.00352

Ca9 moved by -0.00133 -0.00456 0.01423
Na1 -0.00041 -0.00044 0.00638
Na2 -0.00393 -0.00201 0.00366
Cl1 -0.00041 0.00109 0.00073
Cl2 0.00064 -0.00108 -0.00150
Cl3 -0.00781 -0.00090 0.00729
Cl4 0.00064 -0.00045 -0.00047
Cl5 0.00480 0.00267 0.02650
Cl6 -0.00137 -0.00197 -0.00130
Cl7 -0.00135 0.00035 -0.00231
Cl8 0.00000 -0.00115 0.00118
Cl9 0.00104 -0.00146 -0.00047
Cl10 0.00019 -0.00110 0.00248
Cl11 -0.00004 -0.00005 0.00173
Cl12 0.00065 0.00049 -0.00176
Cl13 -0.00075 0.00046 0.00074
Cl14 -0.00036 -0.00114 -0.00149
Cl15 -0.00769 -0.00195 0.00553
Cl16 -0.00072 -0.00007 -0.00178
Cl17 -0.00035 0.00106 -0.00007
Cl18 -0.00019 0.00139 -0.00214
Cl19 0.00029 0.00064 -0.00243
Cl20 -0.00055 0.00211 -0.00197
Cl21 -0.00018 -0.00080 -0.00156
Cl22 -0.00057 -0.01054 0.00560
Cl23 -0.00056 0.00132 0.00054
Cl24 -0.00068 0.00148 0.00195
Cl25 0.00851 0.01122 0.03417
Cl26 0.00019 -0.00165 -0.00181
Cl27 -0.00271 -0.01772 0.00784
Cl28 -0.00038 0.00172 -0.00115
K1 0.00251 -0.00029 0.00038
K2 0.00034 -0.00144 0.00193
Ca1 -0.00051 0.00193 0.00088
Ca2 0.00368 0.00050 -0.00352
Ca3 0.00705 0.00138 -0.00513
Ca4 -0.00073 -0.00098 -0.00161
Ca5 -0.00156 -0.00184 0.00852
Ca6 0.00096 -0.00280 0.00157
Ca7 0.00658 0.00000 -0.00387
Ca8 0.00150 -0.00376 -0.00027
Ca9 -0.00631 0.01804 -0.08951
Ca10 0.00110 0.00104 0.00261
Ag1 -0.00057 0.00030 0.00110
Ag2 0.00044 0.00049 0.00171
Ag3 0.00055 -0.00040 0.00188
Hg1 -0.00100 0.00630 -0.00084

Ca9 moved by 0.00133 0.00456 -0.01423
Na1 0.00161 0.00117 -0.00496
Na2 0.00250 0.00181 0.00003
Cl1 0.00147 -0.00162 -0.00086
Cl2 -0.00131 0.00030 -0.00331
Cl3 0.00801 0.00282 -0.00837
Cl4 0.00157 0.00120 0.00181
Cl5 -0.00522 -0.00127 -0.02762
Cl6 0.00029 0.00089 0.00139
Cl7 0.00009 -0.00048 0.00158
Cl8 -0.00006 0.00062 -0.00199
Cl9 -0.00051 -0.00080 0.00320
Cl10 0.00001 0.00010 0.00042
Cl11 -0.00102 -0.00087 0.00170
Cl12 -0.00123 0.00036 0.00220
Cl13 0.00061 0.00077 -0.00186
Cl14 -0.00049 0.00047 0.00139
Cl15 0.00632 0.00085 -0.00401
Cl16 0.00122 -0.00104 -0.00134
Cl17 0.00004 -0.00108 -0.00259
Cl18 0.00019 -0.00080 0.00238
Cl19 -0.00061 -0.00061 -0.00167
Cl20 -0.00090 -0.00083 0.00305
Cl21 -0.00048 0.00146 0.00135
Cl22 0.00144 0.01225 -0.00526
Cl23 0.00015 0.00061 0.00218
Cl24 0.00107 -0.00083 0.00148
Cl25 -0.00950 -0.01224 -0.03451
Cl26 0.00050 -0.00076 0.00091
Cl27 0.00425 0.01820 -0.01031
Cl28 0.00193 0.00071 0.00200
K1 -0.00160 -0.00108 0.00067
K2 0.00014 0.00156 0.00012
Ca1 -0.00029 -0.00162 -0.00272
Ca2 -0.00426 -0.00154 0.00633
Ca3 -0.00653 0.00050 0.00081
Ca4 -0.00009 -0.00015 0.00109
Ca5 0.00194 0.00151 -0.00866
Ca6 -0.00122 0.00067 -0.00462
Ca7 -0.00667 0.00099 0.00569
Ca8 0.00089 0.00331 -0.00242
Ca9 0.00770 -0.01714 0.08794
Ca10 0.00028 -0.00094 -0.00254
Ag1 -0.00069 -0.00082 -0.00088
Ag2 0.00080 -0.00078 -0.00016
Ag3 -0.00071 0.00122 -0.00181
Hg1 -0.00163 -0.00699 0.00274

Ca10 moved by 0.01500 0.00000 0.00001
Na1 0.00188 0.00483 0.00320
Na2 -0.00110 0.00116 0.00146
Cl1 0.00026 -0.00008 0.00015
Cl2 -0.00266 0.00011 -0.00129
Cl3 0.00031 0.00097 -0.00053
Cl4 0.00387 0.00193 0.00133
Cl5 -0.00070 -0.00037 -0.00129
Cl6 0.00450 0.00171 -0.00777
Cl7 0.00170 -0.00227 -0.00100
Cl8 0.00018 -0.00091 0.00070
Cl9 -0.00189 -0.00103 0.00185
Cl10 -0.00079 -0.00037 0.00093
Cl11 -0.00060 -0.00064 0.00220
Cl12 -0.00014 0.00056 0.00027
Cl13 0.00073 0.00112 -0.00079
Cl14 0.03001 -0.00019 0.00841
Cl15 -0.00088 -0.00051 0.00075
Cl16 0.00087 0.00014 -0.00255
Cl17 0.00012 0.00027 -0.00220
Cl18 -0.00190 -0.00126 0.00006
Cl19 0.00391 0.00295 -0.00828
Cl20 -0.00072 0.00058 0.00048
Cl21 -0.00204 -0.00012 -0.00009
Cl22 0.00015 0.00053 -0.00009
Cl23 0.00025 0.00170 0.00111
Cl24 0.00031 0.00052 0.00167
Cl25 0.00088 -0.00043 -0.00045
Cl26 0.03017 -0.00430 0.00755
Cl27 0.00037 0.00049 -0.00120
Cl28 0.00072 0.00124 0.00042
K1 0.00024 -0.00084 0.00047
K2 0.00520 0.00049 -0.00075
Ca1 0.01654 0.00140 -0.00466
Ca2 -0.00042 -0.00082 0.00110
Ca3 -0.00037 -0.00099 -0.00398
Ca4 -0.00170 -0.00135 -0.00283
Ca5 0.00060 0.00048 -0.00004
Ca6 -0.00027 -0.00173 -0.00169
Ca7 0.00046 0.00038 0.00176
Ca8 0.00195 -0.00044 -0.00091
Ca9 0.00082 0.00056 0.00004
Ca10 -0.09169 -0.00281 0.00265
Ag1 -0.00135 0.00141 0.00041
Ag2 0.00110 -0.00508 -0.00029
Ag3 0.00143 -0.00360 -0.00081
Hg1 -0.00029 0.00463 0.00448

Ca10 moved by -0.01500 0.00000 -0.00001
Na1 -0.00069 -0.00403 -0.00171
Na2 -0.00030 -0.00136 0.00222
Cl1 0.00082 -0.00046 -0.00028
Cl2 0.00199 -0.00088 -0.00351
Cl3 -0.00005 0.00093 -0.00049
Cl4 -0.00162 -0.00093 0.00007
Cl5 -0.00014 0.00126 -0.00156
Cl6 -0.00559 -0.00282 0.00802
Cl7 -0.00294 0.00194 0.00020
Cl8 -0.00025 0.00040 -0.00151
Cl9 0.00242 -0.00126 0.00086
Cl10 0.00099 -0.00062 0.00196
Cl11 -0.00047 -0.00028 0.00123
Cl12 -0.00045 0.00031 0.00017
Cl13 -0.00086 0.00009 -0.00034
Cl14 -0.02818 -0.00072 -0.00771
Cl15 -0.00045 -0.00056 0.00069
Cl16 -0.00038 -0.00126 -0.00058
Cl17 -0.00044 -0.00029 -0.00046
Cl18 0.00191 0.00180 0.00020
Cl19 -0.00431 -0.00293 0.00418
Cl20 -0.00074 0.00073 0.00060
Cl21 0.00136 0.00082 -0.00013
Cl22 0.00076 0.00073 0.00041
Cl23 -0.00065 0.00025 0.00162
Cl24 0.00008 0.00014 0.00179
Cl25 -0.00106 0.00018 0.00161
Cl26 -0.03210 0.00206 -0.00916
Cl27 0.00122 0.00084 -0.00141
Cl28 0.00082 0.00117 0.00042
K1 0.00065 -0.00053 0.00062
K2 -0.00472 -0.00035 0.00275
Ca1 -0.01737 -0.00113 0.00295
Ca2 -0.00021 -0.00018 0.00169
Ca3 0.00095 0.00286 -0.00042
Ca4 0.00090 0.00024 0.00235
Ca5 -0.00023 -0.00082 -0.00014
Ca6 0.00002 -0.00045 -0.00137
Ca7 -0.00054 0.00055 0.00010
Ca8 0.00044 0.00000 -0.00181
Ca9 -0.00002 -0.00035 -0.00120
Ca10 0.09307 0.00301 -0.00288
Ag1 0.00011 -0.00190 -0.00021
Ag2 0.00011 0.00476 0.00184
Ag3 -0.00156 0.00446 0.00089
Hg1 -0.00230 -0.00538 -0.00258

Ca10 moved by -0.00252 0.01479 0.00000
Na1 0.00453 -0.00032 0.00238
Na2 0.00009 0.00190 -0.00016
Cl1 0.00012 0.00014 0.00046
Cl2 0.00074 -0.00014 -0.00396
Cl3 0.00018 0.00044 -0.00089
Cl4 0.00114 0.03641 0.00844
Cl5 -0.00095 -0.00113 -0.00186
Cl6 0.00022 0.00553 -0.00398
Cl7 0.00038 0.02845 0.01036
Cl8 0.00000 -0.00032 0.00053
Cl9 0.00146 0.00081 0.00056
Cl10 0.00013 -0.00012 0.00230
Cl11 -0.00048 -0.00032 0.00216
Cl12 -0.00033 -0.00278 0.00059
Cl13 0.00060 0.00141 -0.00185
Cl14 -0.00850 0.00290 -0.00199
Cl15 -0.00057 -0.00081 0.00055
Cl16 0.00104 -0.00169 0.00058
Cl17 0.00010 0.00094 -0.00097
Cl18 -0.00155 -0.00068 0.00012
Cl19 0.00247 0.00586 -0.01020
Cl20 -0.00152 -0.00147 -0.00018
Cl21 -0.00160 -0.00016 -0.00013
Cl22 0.00030 0.00028 -0.00056
Cl23 0.00103 -0.00180 0.00288
Cl24 0.00047 -0.00074 -0.00051
Cl25 -0.00060 0.00047 -0.00098
Cl26 -0.00671 0.00285 -0.00230
Cl27 0.00063 0.00032 -0.00100
Cl28 0.00165 -0.00265 0.00045
K1 0.00011 0.00225 0.00198
K2 0.00051 -0.00148 0.00107
Ca1 -0.00109 -0.00288 -0.00063
Ca2 -0.00032 0.00018 0.00354
Ca3 -0.00081 -0.00198 0.00021
Ca4 -0.00120 -0.00251 -0.00319
Ca5 0.00081 0.00352 -0.00050
Ca6 -0.00114 0.00987 0.00048
Ca7 -0.00041 -0.00020 -0.00107
Ca8 0.00095 0.00054 -0.00205
Ca9 0.00062 0.00124 0.00076
Ca10 0.01339 -0.08723 -0.00024
Ag1 0.00056 0.00247 -0.00443
Ag2 -0.00414 0.00242 0.00027
Ag3 -0.00437 0.00224 -0.00050
Hg1 0.00207 -0.00199 0.00348

Ca10 moved by 0.00252 -0.01479 0.00000
Na1 -0.00330 0.00103 -0.00090
Na2 -0.00147 -0.00209 0.00382
Cl1 0.00096 -0.00069 -0.00060
Cl2 -0.00144 -0.00065 -0.00085
Cl3 0.00007 0.00147 -0.00013
Cl4 0.00095 -0.03850 -0.00770
Cl5 0.00011 0.00200 -0.00099
Cl6 -0.00125 -0.00654 0.00398
Cl7 -0.00171 -0.02629 -0.01008
Cl8 -0.00007 -0.00018 -0.00134
Cl9 -0.00089 -0.00306 0.00218
Cl10 0.00007 -0.00090 0.00061
Cl11 -0.00058 -0.00061 0.00127
Cl12 -0.00027 0.00363 -0.00013
Cl13 -0.00073 -0.00021 0.00073
Cl14 0.00760 -0.00351 0.00188
Cl15 -0.00076 -0.00025 0.00091
Cl16 -0.00052 0.00058 -0.00368
Cl17 -0.00042 -0.00096 -0.00170
Cl18 0.00154 0.00126 0.00014
Cl19 -0.00277 -0.00593 0.00604
Cl20 0.00005 0.00277 0.00125
Cl21 0.00095 0.00080 -0.00008
Cl22 0.00061 0.00098 0.00088
Cl23 -0.00145 0.00374 -0.00017
Cl24 -0.00008 0.00139 0.00395
Cl25 0.00040 -0.00070 0.00214
Cl26 0.00748 -0.00533 0.00141
Cl27 0.00096 0.00101 -0.00161
Cl28 -0.00009 0.00507 0.00040
K1 0.00079 -0.00363 -0.00092
K2 -0.00005 0.00160 0.00101
Ca1 0.00030 0.00322 -0.00126
Ca2 -0.00029 -0.00117 -0.00073
Ca3 0.00137 0.00383 -0.00458
Ca4 0.00039 0.00141 0.00273
Ca5 -0.00044 -0.00386 0.00031
Ca6 0.00089 -0.01196 -0.00351
Ca7 0.00033 0.00112 0.00291
Ca8 0.00144 -0.00097 -0.00065
Ca9 0.00018 -0.00104 -0.00192
Ca10 -0.01191 0.08789 -0.00003
Ag1 -0.00182 -0.00297 0.00468
Ag2 0.00542 -0.00269 0.00129
Ag3 0.00418 -0.00145 0.00057
Hg1 -0.00471 0.00133 -0.00155

Ca10 moved by -0.00133 -0.00456 0.01423
Na1 0.00125 0.00200 -0.00028
Na2 -0.00127 -0.00503 0.00270
Cl1 0.00199 -0.00109 -0.00197
Cl2 -0.00013 -0.00138 -0.00156
Cl3 0.00020 0.00078 -0.00139
Cl4 0.00072 -0.00513 0.00274
Cl5 -0.00044 0.00016 -0.00129
Cl6 -0.00768 -0.00819 0.02700
Cl7 -0.00075 0.00140 0.00261
Cl8 -0.00041 0.00232 -0.00431
Cl9 0.00155 -0.00312 0.00244
Cl10 0.00080 0.00029 -0.00050
Cl11 -0.00022 0.00010 -0.00103
Cl12 -0.00040 0.00091 0.00102
Cl13 -0.00029 -0.00134 -0.00093
Cl14 0.00637 -0.00114 0.00425
Cl15 -0.00030 -0.00038 -0.00018
Cl16 -0.00099 0.00089 -0.00182
Cl17 -0.00118 -0.00025 -0.00286
Cl18 0.00096 0.00140 0.00173
Cl19 -0.00953 -0.01224 0.03049
Cl20 -0.00089 0.00078 0.00071
Cl21 0.00048 0.00171 0.00110
Cl22 0.00056 0.00020 -0.00032
Cl23 -0.00083 0.00195 0.00099
Cl24 0.00011 -0.00042 0.00121
Cl25 -0.00117 -0.00144 -0.00148
Cl26 0.00643 -0.00353 0.00572
Cl27 0.00160 0.00201 -0.00254
Cl28 0.00103 0.00168 0.00101
K1 0.00040 -0.00109 0.00006
K2 -0.00367 0.00027 0.00091
Ca1 -0.00827 0.00032 -0.00413
Ca2 -0.00107 0.00104 0.00265
Ca3 -0.00098 0.00613 0.00386
Ca4 0.00203 0.00131 0.01138
Ca5 0.00016 -0.00188 -0.00142
Ca6 -0.00013 -0.00160 -0.00186
Ca7 0.00013 -0.00039 0.00407
Ca8 0.00069 -0.00076 0.00107
Ca9 0.00087 0.00005 0.00167
Ca10 0.01256 0.02761 -0.07816
Ag1 -0.00082 -0.00573 -0.00046
Ag2 0.00141 -0.00090 -0.00090
Ag3 0.00006 0.00011 -0.00232
Hg1 -0.00096 0.00163 0.00031

Ca10 moved by 0.00133 0.00456 -0.01423
Na1 -0.00006 -0.00127 0.00172
Na2 -0.00011 0.00490 0.00098
Cl1 -0.00094 0.00056 0.00185
Cl2 -0.00055 0.00061 -0.00328
Cl3 0.00005 0.00112 0.00036
Cl4 0.00149 0.00607 -0.00142
Cl5 -0.00040 0.00071 -0.00158
Cl6 0.00569 0.00658 -0.02488
Cl7 -0.00052 -0.00173 -0.00345
Cl8 0.00035 -0.00284 0.00351
Cl9 -0.00097 0.00083 0.00033
Cl10 -0.00059 -0.00130 0.00342
Cl11 -0.00082 -0.00101 0.00447
Cl12 -0.00019 -0.00005 -0.00058
Cl13 0.00017 0.00259 -0.00020
Cl14 -0.00730 0.00049 -0.00445
Cl15 -0.00102 -0.00069 0.00163
Cl16 0.00152 -0.00202 -0.00133
Cl17 0.00088 0.00024 0.00020
Cl18 -0.00097 -0.00083 -0.00150
Cl19 0.01003 0.01324 -0.03749
Cl20 -0.00057 0.00054 0.00037
Cl21 -0.00113 -0.00104 -0.00129
Cl22 0.00035 0.00106 0.00063
Cl23 0.00042 -0.00002 0.00176
Cl24 0.00028 0.00107 0.00226
Cl25 0.00096 0.00118 0.00264
Cl26 -0.00560 0.00109 -0.00651
Cl27 -0.00003 -0.00069 -0.00007
Cl28 0.00052 0.00074 -0.00015
K1 0.00049 -0.00027 0.00103
K2 0.00420 -0.00016 0.00117
Ca1 0.00736 0.00002 0.00221
Ca2 0.00046 -0.00204 0.00016
Ca3 0.00152 -0.00419 -0.00822
Ca4 -0.00285 -0.00246 -0.01197
Ca5 0.00021 0.00153 0.00124
Ca6 -0.00011 -0.00058 -0.00121
Ca7 -0.00022 0.00132 -0.00222
Ca8 0.00169 0.00031 -0.00381
Ca9 -0.00007 0.00017 -0.00281
Ca10 -0.01112 -0.02797 0.07934
Ag1 -0.00043 0.00519 0.00063
Ag2 -0.00020 0.00064 0.00244
Ag3 -0.00021 0.00069 0.00241
Hg1 -0.00166 -0.00233 0.00166

Ag1 moved by 0.01500 0.00000 0.00001
Na1 0.00065 0.00040 0.00079
Na2 -0.00071 -0.00021 0.00169
Cl1 0.00090 -0.00010 -0.00100
Cl2 -0.00044 -0.00019 -0.00329
Cl3 0.00009 0.00101 -0.00049
Cl4 0.00292 0.00275 -0.00798
Cl5 -0.00036 0.00042 -0.00179
Cl6 -0.00052 -0.00263 -0.00016
Cl7 -0.00056 0.00042 -0.00026
Cl8 0.00008 0.00011 -0.00028
Cl9 0.00034 -0.00090 0.00140
Cl10 -0.00105 -0.00055 0.00178
Cl11 0.00652 0.00811 -0.01259
Cl12 -0.00112 0.00081 0.00089
Cl13 0.00026 0.00018 -0.00007
Cl14 -0.00119 -0.00069 0.00002
Cl15 -0.00064 -0.00050 0.00072
Cl16 0.00031 -0.00047 -0.00148
Cl17 -0.00068 0.00015 -0.00096
Cl18 -0.00007 0.00007 0.00013
Cl19 -0.00006 0.00000 -0.00165
Cl20 -0.00251 0.00101 0.00080
Cl21 0.00212 0.00004 0.00176
Cl22 0.00016 0.00065 0.00014
Cl23 0.00997 0.00005 0.00581
Cl24 0.00044 0.00100 0.00118
Cl25 -0.00003 -0.00011 0.00054
Cl26 0.00056 -0.00091 -0.00075
Cl27 0.00071 0.00063 -0.00129
Cl28 0.00182 0.00119 0.00097
K1 0.00030 -0.00089 0.00017
K2 0.00039 0.00008 0.00104
Ca1 0.00120 -0.00312 -0.00132
Ca2 -0.00040 -0.00075 0.00182
Ca3 0.00027 0.00037 -0.00228
Ca4 -0.00223 -0.00144 -0.00237
Ca5 0.00106 0.00282 0.00118
Ca6 -0.00017 -0.00598 -0.00289
Ca7 0.00011 0.00019 0.00080
Ca8 0.00774 -0.00021 0.00038
Ca9 0.00052 0.00019 -0.00047
Ca10 -0.00005 0.00111 0.00011
Ag1 -0.02995 -0.00495 0.02049
Ag2 0.00523 0.00091 -0.00233
Ag3 -0.00013 0.00032 0.00000
Hg1 -0.00176 -0.00040 0.00110

Ag1 moved by -0.01500 0.00000 -0.00001
Na1 0.00056 0.00035 0.00068
Na2 -0.00068 0.00002 0.00199
Cl1 0.00017 -0.00045 0.00086
Cl2 -0.00024 -0.00059 -0.00152
Cl3 0.00017 0.00089 -0.00053
Cl4 -0.00084 -0.00192 0.00916
Cl5 -0.00048 0.00045 -0.00106
Cl6 -0.00053 0.00148 0.00023
Cl7 -0.00070 -0.00055 -0.00046
Cl8 -0.00015 -0.00061 -0.00053
Cl9 0.00021 -0.00138 0.00134
Cl10 0.00125 -0.00046 0.00110
Cl11 -0.00770 -0.00929 0.01662
Cl12 0.00053 0.00006 -0.00043
Cl13 -0.00038 0.00103 -0.00106
Cl14 0.00035 0.00000 -0.00012
Cl15 -0.00069 -0.00056 0.00073
Cl16 0.00020 -0.00065 -0.00166
Cl17 0.00036 -0.00016 -0.00170
Cl18 0.00006 0.00051 0.00012
Cl19 -0.00026 0.00003 -0.00246
Cl20 0.00105 0.00032 0.00028
Cl21 -0.00315 0.00066 -0.00215
Cl22 0.00075 0.00061 0.00017
Cl23 -0.00928 0.00165 -0.00276
Cl24 -0.00005 -0.00034 0.00227
Cl25 -0.00016 -0.00013 0.00062
Cl26 0.00012 -0.00151 -0.00014
Cl27 0.00087 0.00069 -0.00132
Cl28 -0.00027 0.00125 -0.00011
K1 0.00059 -0.00047 0.00091
K2 0.00009 0.00004 0.00102
Ca1 -0.00198 0.00351 -0.00051
Ca2 -0.00022 -0.00024 0.00098
Ca3 0.00029 0.00151 -0.00211
Ca4 0.00140 0.00030 0.00182
Ca5 -0.00066 -0.00323 -0.00139
Ca6 -0.00012 0.00380 -0.00018
Ca7 -0.00018 0.00074 0.00107
Ca8 -0.00528 -0.00026 -0.00303
Ca9 0.00028 0.00002 -0.00068
Ca10 0.00142 -0.00104 -0.00003
Ag1 0.02818 0.00491 -0.02076
Ag2 -0.00400 -0.00118 0.00381
Ag3 -0.00003 0.00051 0.00007
Hg1 -0.00084 -0.00031 0.00082

Ag1 moved by -0.00252 0.01479 0.00000
Na1 0.00069 0.00122 0.00049
Na2 -0.00068 0.00020 0.00224
Cl1 0.00050 -0.00009 0.00046
Cl2 -0.00048 -0.00032 -0.00180
Cl3 0.00012 0.00063 -0.00079
Cl4 0.00293 0.00290 -0.00631
Cl5 -0.00053 0.00086 -0.00222
Cl6 0.00014 0.01025 0.00364
Cl7 -0.00040 -0.00242 -0.00022
Cl8 0.00028 0.00022 -0.00164
Cl9 0.00126 -0.00309 0.00196
Cl10 0.00087 0.00054 0.00067
Cl11 0.00557 0.00375 -0.00807
Cl12 0.00015 0.00055 -0.00038
Cl13 -0.00018 0.00046 -0.00006
Cl14 -0.00084 -0.00045 0.00031
Cl15 -0.00044 -0.00072 0.00043
Cl16 0.00050 -0.00099 -0.00266
Cl17 -0.00038 0.00039 -0.00070
Cl18 -0.00058 -0.00055 -0.00020
Cl19 -0.00030 -0.00016 -0.00122
Cl20 -0.00090 0.00023 0.00059
Cl21 -0.00077 0.00206 -0.00011
Cl22 0.00043 0.00027 0.00052
Cl23 -0.00433 0.00177 0.00019
Cl24 0.00035 -0.00116 0.00265
Cl25 -0.00083 -0.00095 -0.00006
Cl26 0.00108 -0.00181 0.00089
Cl27 0.00075 0.00067 -0.00152
Cl28 0.00062 0.00485 0.00228
K1 0.00021 -0.00136 0.00140
K2 0.00024 0.00026 0.00076
Ca1 -0.00544 0.00079 -0.00189
Ca2 -0.00039 -0.00035 0.00062
Ca3 -0.00020 0.00520 0.00092
Ca4 -0.00099 -0.00203 -0.00174
Ca5 0.00348 -0.00115 0.00136
Ca6 -0.00391 0.00223 -0.00177
Ca7 -0.00034 0.00038 0.00181
Ca8 0.00160 -0.00102 -0.00238
Ca9 0.00053 0.00067 0.00019
Ca10 0.00246 0.00284 -0.00456
Ag1 -0.00057 -0.02630 0.01368
Ag2 0.00056 -0.00146 0.00178
Ag3 -0.00024 0.00308 0.00031
Hg1 -0.00159 -0.00084 0.00015

Ag1 moved by 0.00252 -0.01479 0.00000
Na1 0.00052 -0.00047 0.00098
Na2 -0.00071 -0.00038 0.00144
Cl1 0.00057 -0.00045 -0.00059
Cl2 -0.00018 -0.00046 -0.00303
Cl3 0.00013 0.00127 -0.00024
Cl4 -0.00066 -0.00221 0.00748
Cl5 -0.00030 0.00001 -0.00062
Cl6 -0.00129 -0.01031 -0.00328
Cl7 -0.00088 0.00229 -0.00050
Cl8 -0.00035 -0.00071 0.00081
Cl9 -0.00069 0.00081 0.00078
Cl10 -0.00066 -0.00152 0.00223
Cl11 -0.00678 -0.00457 0.01167
Cl12 -0.00075 0.00029 0.00083
Cl13 0.00005 0.00075 -0.00106
Cl14 -0.00001 -0.00021 -0.00040
Cl15 -0.00088 -0.00035 0.00101
Cl16 0.00001 -0.00012 -0.00045
Cl17 0.00006 -0.00039 -0.00196
Cl18 0.00059 0.00113 0.00045
Cl19 -0.00003 0.00020 -0.00289
Cl20 -0.00056 0.00106 0.00048
Cl21 0.00011 -0.00141 -0.00010
Cl22 0.00048 0.00099 -0.00020
Cl23 0.00398 0.00020 0.00254
Cl24 0.00003 0.00181 0.00078
Cl25 0.00063 0.00070 0.00122
Cl26 -0.00038 -0.00060 -0.00176
Cl27 0.00083 0.00066 -0.00109
Cl28 0.00093 -0.00278 -0.00165
K1 0.00069 0.00001 -0.00032
K2 0.00024 -0.00015 0.00129
Ca1 0.00459 -0.00050 0.00003
Ca2 -0.00022 -0.00063 0.00220
Ca3 0.00075 -0.00328 -0.00526
Ca4 0.00016 0.00087 0.00118
Ca5 -0.00316 0.00083 -0.00156
Ca6 0.00373 -0.00436 -0.00126
Ca7 0.00025 0.00054 0.00005
Ca8 0.00082 0.00057 -0.00035
Ca9 0.00028 -0.00045 -0.00133
Ca10 -0.00106 -0.00279 0.00458
Ag1 -0.00058 0.02511 -0.01346
Ag2 0.00065 0.00117 -0.00022
Ag3 0.00007 -0.00229 -0.00025
Hg1 -0.00103 0.00013 0.00178

Ag1 moved by -0.00133 -0.00456 0.01423
Na1 0.00062 -0.00013 0.00032
Na2 -0.00068 -0.00001 0.00228
Cl1 0.00006 0.00013 -0.00104
Cl2 0.00015 -0.00022 -0.00379
Cl3 0.00015 0.00094 -0.00092
Cl4 -0.00508 -0.00597 0.02715
Cl5 -0.00072 0.00003 -0.00210
Cl6 -0.00006 -0.00329 -0.00091
Cl7 -0.00060 0.00070 0.00016
Cl8 0.00013 -0.00141 -0.00082
Cl9 0.00036 -0.00099 0.00189
Cl10 0.00037 -0.00172 0.00190
Cl11 -0.01762 -0.01734 0.03252
Cl12 -0.00005 -0.00011 0.00060
Cl13 0.00017 0.00177 -0.00251
Cl14 0.00043 0.00036 0.00048
Cl15 -0.00057 -0.00069 0.00053
Cl16 0.00025 -0.00075 -0.00219
Cl17 0.00058 -0.00029 -0.00316
Cl18 -0.00008 0.00029 0.00018
Cl19 -0.00011 0.00041 -0.00373
Cl20 -0.00033 0.00144 0.00170
Cl21 0.00032 0.00018 0.00087
Cl22 0.00072 0.00147 -0.00086
Cl23 0.00030 0.00142 0.00171
Cl24 -0.00006 0.00116 0.00165
Cl25 -0.00009 -0.00003 0.00073
Cl26 -0.00030 -0.00044 -0.00052
Cl27 0.00090 0.00044 -0.00157
Cl28 0.00125 0.00228 0.00128
K1 0.00023 0.00055 0.00192
K2 0.00020 -0.00017 0.00175
Ca1 -0.00006 -0.00023 -0.00307
Ca2 -0.00028 -0.00108 0.00312
Ca3 0.00025 0.00054 -0.00284
Ca4 0.00117 0.00049 0.00624
Ca5 0.00084 0.00113 -0.00130
Ca6 -0.00052 -0.00196 -0.00378
Ca7 -0.00033 0.00130 0.00182
Ca8 -0.00357 -0.00005 -0.00095
Ca9 0.00047 -0.00006 0.00019
Ca10 0.00054 -0.00530 -0.00046
Ag1 0.02354 0.02499 -0.05741
Ag2 -0.00269 0.00062 -0.00030
Ag3 -0.00010 0.00042 -0.00003
Hg1 -0.00005 -0.00081 0.00331

Ag1 moved by 0.00133 0.00456 -0.01423
Na1 0.00058 0.00088 0.00114
Na2 -0.00070 -0.00016 0.00141
Cl1 0.00100 -0.00067 0.00091
Cl2 -0.00083 -0.00056 -0.00102
Cl3 0.00010 0.00097 -0.00010
Cl4 0.00794 0.00736 -0.02792
Cl5 -0.00011 0.00085 -0.00076
Cl6 -0.00102 0.00221 0.00106
Cl7 -0.00066 -0.00084 -0.00089
Cl8 -0.00019 0.00089 0.00001
Cl9 0.00019 -0.00128 0.00084
Cl10 -0.00017 0.00071 0.00101
Cl11 0.01515 0.01539 -0.02698
Cl12 -0.00055 0.00098 -0.00015
Cl13 -0.00030 -0.00055 0.00139
Cl14 -0.00128 -0.00104 -0.00059
Cl15 -0.00076 -0.00037 0.00092
Cl16 0.00026 -0.00037 -0.00094
Cl17 -0.00089 0.00027 0.00050
Cl18 0.00007 0.00028 0.00007
Cl19 -0.00021 -0.00038 -0.00038
Cl20 -0.00112 -0.00013 -0.00062
Cl21 -0.00104 0.00049 -0.00107
Cl22 0.00020 -0.00021 0.00117
Cl23 -0.00075 0.00053 0.00097
Cl24 0.00045 -0.00050 0.00181
Cl25 -0.00010 -0.00021 0.00044
Cl26 0.00100 -0.00197 -0.00038
Cl27 0.00068 0.00089 -0.00103
Cl28 0.00031 0.00011 -0.00042
K1 0.00067 -0.00193 -0.00085
K2 0.00028 0.00029 0.00032
Ca1 -0.00073 0.00054 0.00124
Ca2 -0.00033 0.00009 -0.00032
Ca3 0.00031 0.00133 -0.00156
Ca4 -0.00199 -0.00162 -0.00674
Ca5 -0.00046 -0.00148 0.00113
Ca6 0.00026 -0.00018 0.00073
Ca7 0.00024 -0.00037 0.00004
Ca8 0.00595 -0.00039 -0.00177
Ca9 0.00033 0.00026 -0.00134
Ca10 0.00084 0.00541 0.00056
Ag1 -0.02393 -0.02509 0.05759
Ag2 0.00399 -0.00093 0.00187
Ag3 -0.00007 0.00042 0.00011
Hg1 -0.00258 0.00010 -0.00139

Ag2 moved by 0.01500 0.00000 0.00001
Na1 0.00061 0.00023 0.00068
Na2 -0.00075 -0.00028 0.00182
Cl1 0.00060 -0.00050 0.00050
Cl2 0.00035 0.00255 -0.01155
Cl3 0.00028 0.00113 -0.00041
Cl4 0.01737 -0.00105 0.00674
Cl5 -0.00108 0.00058 -0.00085
Cl6 -0.00166 -0.00001 0.00074
Cl7 -0.00056 0.00029 -0.00023
Cl8 -0.00011 -0.00024 -0.00038
Cl9 0.00016 -0.00144 0.00135
Cl10 0.00027 -0.00070 0.00068
Cl11 -0.00086 -0.00015 0.00059
Cl12 0.00012 -0.00053 -0.00008
Cl13 0.00000 0.00080 -0.00100
Cl14 0.00033 -0.00041 0.00032
Cl15 -0.00077 -0.00057 0.00071
Cl16 0.00022 -0.00066 -0.00165
Cl17 -0.00024 -0.00004 -0.00135
Cl18 -0.00004 0.00066 0.00017
Cl19 0.00001 0.00043 -0.00261
Cl20 -0.00014 0.00116 0.00013
Cl21 0.01215 -0.00085 0.00415
Cl22 0.00034 0.00063 0.00032
Cl23 0.00113 0.00251 -0.00446
Cl24 0.00024 0.00024 0.00204
Cl25 0.00001 -0.00005 0.00067
Cl26 -0.00081 -0.00149 -0.00036
Cl27 0.00083 0.00069 -0.00132
Cl28 -0.00035 0.00050 0.00042
K1 0.00072 0.00074 0.00193
K2 0.00013 0.00054 0.00100
Ca1 0.00055 0.00459 0.00069
Ca2 -0.00117 -0.00080 0.00008
Ca3 0.00027 0.00075 -0.00246
Ca4 -0.00019 -0.00053 0.00010
Ca5 0.00157 -0.00451 -0.00102
Ca6 -0.00088 0.00035 -0.00139
Ca7 0.00016 0.00059 0.00117
Ca8 -0.00023 -0.00052 -0.00069
Ca9 0.00042 -0.00008 -0.00082
Ca10 0.00120 -0.00469 -0.00060
Ag1 0.00399 0.00047 -0.00271
Ag2 -0.03652 -0.00082 0.00739
Ag3 0.00001 0.00060 0.00011
Hg1 0.00231 -0.00014 0.00142

Ag2 moved by -0.01500 0.00000 -0.00001
Na1 0.00060 0.00050 0.00078
Na2 -0.00064 0.00011 0.00186
Cl1 0.00046 -0.00004 -0.00063
Cl2 -0.00111 -0.00328 0.00652
Cl3 -0.00003 0.00077 -0.00062
Cl4 -0.01673 0.00206 -0.00585
Cl5 0.00024 0.00029 -0.00199
Cl6 0.00060 -0.00109 -0.00065
Cl7 -0.00070 -0.00044 -0.00049
Cl8 0.00004 -0.00028 -0.00043
Cl9 0.00040 -0.00084 0.00138
Cl10 -0.00006 -0.00031 0.00222
Cl11 -0.00020 -0.00077 0.00284
Cl12 -0.00072 0.00143 0.00056
Cl13 -0.00014 0.00042 -0.00012
Cl14 -0.00118 -0.00030 -0.00042
Cl15 -0.00055 -0.00049 0.00074
Cl16 0.00028 -0.00046 -0.00148
Cl17 -0.00007 0.00002 -0.00132
Cl18 0.00004 -0.00008 0.00008
Cl19 -0.00034 -0.00041 -0.00150
Cl20 -0.00131 0.00015 0.00094
Cl21 -0.01179 0.00141 -0.00397
Cl22 0.00058 0.00063 -0.00001
Cl23 -0.00144 -0.00066 0.00732
Cl24 0.00015 0.00041 0.00141
Cl25 -0.00021 -0.00019 0.00049
Cl26 0.00150 -0.00093 -0.00053
Cl27 0.00074 0.00064 -0.00129
Cl28 0.00189 0.00195 0.00043
K1 0.00018 -0.00212 -0.00087
K2 0.00034 -0.00043 0.00107
Ca1 -0.00139 -0.00421 -0.00251
Ca2 0.00058 -0.00018 0.00275
Ca3 0.00029 0.00115 -0.00191
Ca4 -0.00062 -0.00059 -0.00061
Ca5 -0.00122 0.00409 0.00081
Ca6 0.00065 -0.00245 -0.00166
Ca7 -0.00025 0.00033 0.00069
Ca8 0.00259 0.00007 -0.00202
Ca9 0.00038 0.00029 -0.00034
Ca10 0.00021 0.00484 0.00067
Ag1 -0.00524 -0.00101 0.00299
Ag2 0.03834 0.00036 -0.00578
Ag3 -0.00018 0.00021 -0.00004
Hg1 -0.00497 -0.00057 0.00048

Ag2 moved by -0.00252 0.01479 0.00000
Na1 0.00046 0.00297 0.00156
Na2 -0.00092 0.00173 0.00317
Cl1 0.00034 -0.00029 0.00071
Cl2 0.00248 0.00091 -0.00829
Cl3 0.00027 0.00117 -0.00128
Cl4 -0.00474 0.00184 -0.00095
Cl5 0.00019 0.00108 -0.00235
Cl6 -0.00013 -0.00048 -0.00063
Cl7 -0.00030 -0.00240 -0.00051
Cl8 0.00000 -0.00037 -0.00051
Cl9 -0.00039 -0.00184 0.00100
Cl10 0.00007 0.00025 0.00079
Cl11 -0.00060 -0.00037 0.00237
Cl12 0.00028 0.00573 0.00330
Cl13 -0.00009 0.00080 -0.00024
Cl14 -0.00027 0.00585 0.00128
Cl15 -0.00066 -0.00064 0.00048
Cl16 -0.00030 -0.00128 -0.00194
Cl17 -0.00017 0.00000 -0.00106
Cl18 0.00057 -0.00195 0.00035
Cl19 0.00014 -0.00075 -0.00078
Cl20 -0.00010 -0.00019 0.00161
Cl21 -0.00418 0.00227 -0.00072
Cl22 0.00037 0.00062 0.00061
Cl23 0.00173 0.00303 -0.00536
Cl24 -0.00001 -0.00017 0.00239
Cl25 0.00016 -0.00056 -0.00017
Cl26 -0.00001 -0.00146 -0.00015
Cl27 0.00086 0.00043 -0.00138
Cl28 0.00006 0.00107 0.00048
K1 0.00198 -0.00138 0.00162
K2 0.00079 0.00100 -0.00039
Ca1 0.00418 -0.00152 0.00117
Ca2 -0.00054 -0.00104 0.00028
Ca3 0.00029 0.00163 -0.00146
Ca4 -0.00039 -0.00077 -0.00126
Ca5 -0.00457 0.00132 -0.00038
Ca6 0.00200 0.00261 -0.00528
Ca7 0.00002 0.00082 0.00143
Ca8 0.00034 -0.00075 -0.00310
Ca9 0.00033 0.00034 0.00018
Ca10 -0.00427 0.00256 -0.00056
Ag1 -0.00036 -0.00152 0.00112
Ag2 0.00633 -0.02035 0.01265
Ag3 0.00002 0.00129 -0.00024
Hg1 -0.00127 -0.00125 0.00043

Ag2 moved by 0.00252 -0.01479 0.00000
Na1 0.00075 -0.00220 -0.00008
Na2 -0.00047 -0.00193 0.00049
Cl1 0.00072 -0.00025 -0.00083
Cl2 -0.00311 -0.00178 0.00342
Cl3 -0.00002 0.00072 0.00026
Cl4 0.00685 -0.00113 0.00228
Cl5 -0.00103 -0.00021 -0.00050
Cl6 -0.00094 -0.00058 0.00073
Cl7 -0.00095 0.00226 -0.00022
Cl8 -0.00007 -0.00014 -0.00030
Cl9 0.00094 -0.00044 0.00173
Cl10 0.00013 -0.00124 0.00212
Cl11 -0.00046 -0.00055 0.00108
Cl12 -0.00088 -0.00543 -0.00307
Cl13 -0.00005 0.00042 -0.00089
Cl14 -0.00054 -0.00593 -0.00122
Cl15 -0.00067 -0.00043 0.00097
Cl16 0.00081 0.00017 -0.00118
Cl17 -0.00015 -0.00002 -0.00160
Cl18 -0.00059 0.00252 -0.00010
Cl19 -0.00046 0.00078 -0.00332
Cl20 -0.00136 0.00149 -0.00055
Cl21 0.00355 -0.00156 0.00052
Cl22 0.00055 0.00064 -0.00030
Cl23 -0.00219 -0.00108 0.00822
Cl24 0.00039 0.00081 0.00105
Cl25 -0.00035 0.00031 0.00133
Cl26 0.00069 -0.00095 -0.00075
Cl27 0.00071 0.00090 -0.00123
Cl28 0.00150 0.00134 0.00036
K1 -0.00110 0.00003 -0.00054
K2 -0.00030 -0.00089 0.00244
Ca1 -0.00493 0.00179 -0.00300
Ca2 -0.00006 0.00007 0.00255
Ca3 0.00026 0.00025 -0.00292
Ca4 -0.00043 -0.00037 0.00073
Ca5 0.00500 -0.00163 0.00022
Ca6 -0.00227 -0.00472 0.00230
Ca7 -0.00011 0.00010 0.00042
Ca8 0.00203 0.00032 0.00036
Ca9 0.00048 -0.00012 -0.00133
Ca10 0.00559 -0.00250 0.00062
Ag1 -0.00086 0.00100 -0.00092
Ag2 -0.00505 0.02007 -0.01115
Ag3 -0.00018 -0.00046 0.00031
Hg1 -0.00139 0.00053 0.00150

Ag2 moved by -0.00133 -0.00456 0.01423
Na1 0.00063 -0.00020 0.00053
Na2 -0.00068 -0.00022 0.00168
Cl1 0.00087 0.00057 -0.00257
Cl2 -0.00857 -0.00780 0.02303
Cl3 0.00011 0.00017 -0.00120
Cl4 0.00435 0.00018 0.00145
Cl5 -0.00021 -0.00059 -0.00105
Cl6 -0.00039 -0.00110 0.00039
Cl7 -0.00063 0.00079 0.00012
Cl8 -0.00008 -0.00033 -0.00075
Cl9 0.00034 -0.00121 0.00160
Cl10 -0.00058 -0.00146 0.00045
Cl11 -0.00009 -0.00033 0.00055
Cl12 -0.00034 0.00018 0.00072
Cl13 -0.00045 0.00109 -0.00159
Cl14 -0.00014 -0.00216 -0.00022
Cl15 -0.00056 -0.00077 0.00044
Cl16 0.00023 -0.00053 -0.00154
Cl17 -0.00012 0.00032 -0.00228
Cl18 0.00001 0.00071 0.00056
Cl19 -0.00045 0.00060 -0.00237
Cl20 -0.00167 0.00204 0.00075
Cl21 0.00291 0.00019 0.00079
Cl22 0.00090 0.00099 -0.00127
Cl23 -0.00642 -0.00495 0.02619
Cl24 0.00029 0.00107 0.00028
Cl25 -0.00014 -0.00021 0.00025
Cl26 0.00065 -0.00073 0.00058
Cl27 0.00092 0.00057 -0.00156
Cl28 0.00160 0.00183 0.00130
K1 0.00118 0.00055 0.00051
K2 0.00001 -0.00181 0.00135
Ca1 -0.00020 0.00211 -0.00247
Ca2 0.00104 0.00006 0.00719
Ca3 0.00034 0.00104 -0.00146
Ca4 -0.00053 -0.00104 0.00163
Ca5 0.00043 -0.00074 -0.00257
Ca6 -0.00083 -0.00680 -0.00323
Ca7 0.00001 0.00060 0.00191
Ca8 0.00417 -0.00127 0.00306
Ca9 0.00017 0.00067 0.00034
Ca10 0.00114 -0.00074 -0.00166
Ag1 -0.00430 0.00050 -0.00103
Ag2 0.01026 0.01876 -0.04965
Ag3 -0.00012 -0.00002 -0.00034
Hg1 -0.00510 -0.00056 0.00112

Ag2 moved by 0.00133 0.00456 -0.01423
Na1 0.00057 0.00094 0.00093
Na2 -0.00071 0.00005 0.00201
Cl1 0.00020 -0.00111 0.00243
Cl2 0.00874 0.00758 -0.03000
Cl3 0.00014 0.00174 0.00018
Cl4 -0.00215 0.00056 -0.00004
Cl5 -0.00063 0.00147 -0.00181
Cl6 -0.00068 0.00003 -0.00029
Cl7 -0.00064 -0.00093 -0.00084
Cl8 0.00002 -0.00019 -0.00006
Cl9 0.00022 -0.00107 0.00114
Cl10 0.00077 0.00045 0.00245
Cl11 -0.00097 -0.00059 0.00289
Cl12 -0.00026 0.00067 -0.00026
Cl13 0.00034 0.00013 0.00046
Cl14 -0.00071 0.00146 0.00014
Cl15 -0.00077 -0.00029 0.00101
Cl16 0.00027 -0.00059 -0.00160
Cl17 -0.00020 -0.00033 -0.00040
Cl18 -0.00001 -0.00014 -0.00031
Cl19 0.00013 -0.00057 -0.00176
Cl20 0.00019 -0.00072 0.00035
Cl21 -0.00348 0.00050 -0.00103
Cl22 0.00001 0.00027 0.00159
Cl23 0.00549 0.00624 -0.02164
Cl24 0.00010 -0.00041 0.00317
Cl25 -0.00006 -0.00003 0.00093
Cl26 0.00003 -0.00168 -0.00148
Cl27 0.00066 0.00076 -0.00105
Cl28 -0.00003 0.00060 -0.00044
K1 -0.00029 -0.00193 0.00058
K2 0.00048 0.00195 0.00072
Ca1 -0.00061 -0.00180 0.00060
Ca2 -0.00165 -0.00106 -0.00441
Ca3 0.00022 0.00085 -0.00293
Ca4 -0.00030 -0.00008 -0.00215
Ca5 -0.00008 0.00041 0.00238
Ca6 0.00059 0.00463 0.00014
Ca7 -0.00009 0.00034 -0.00004
Ca8 -0.00175 0.00082 -0.00576
Ca9 0.00063 -0.00046 -0.00149
Ca10 0.00025 0.00081 0.00175
Ag1 0.00299 -0.00100 0.00122
Ag2 -0.00940 -0.01893 0.05150
Ag3 -0.00004 0.00084 0.00041
Hg1 0.00248 -0.00015 0.00080

Ag3 moved by 0.01500 0.00000 0.00001
Na1 0.00435 0.00121 -0.00143
Na2 0.00207 -0.00008 0.00266
Cl1 0.00042 -0.00032 -0.00011
Cl2 -0.00051 -0.00053 -0.00253
Cl3 -0.00009 0.00089 -0.00057
Cl4 0.00105 0.00074 0.00073
Cl5 -0.00012 0.00117 -0.00217
Cl6 0.00000 0.00001 -0.00028
Cl7 0.00454 -0.00074 0.00212
Cl8 -0.00025 -0.00015 -0.00010
Cl9 0.00235 -0.00021 -0.00259
Cl10 0.00019 -0.00052 0.00177
Cl11 -0.00042 -0.00038 0.00177
Cl12 -0.00207 0.00047 0.00048
Cl13 0.00003 0.00060 -0.00063
Cl14 -0.00158 -0.00104 0.00010
Cl15 -0.00048 -0.00082 0.00131
Cl16 0.00424 0.00262 -0.01057
Cl17 0.00004 0.00032 -0.00126
Cl18 0.01384 0.00044 0.00428
Cl19 -0.00121 0.00006 -0.00159
Cl20 -0.00194 0.00099 0.00133
Cl21 -0.00025 0.00082 0.00010
Cl22 0.00038 0.00064 0.00016
Cl23 -0.00035 0.00070 0.00137
Cl24 0.00034 0.00009 0.00098
Cl25 -0.00065 -0.00002 -0.00020
Cl26 0.00088 -0.00258 -0.00081
Cl27 0.00141 0.00094 -0.00233
Cl28 0.00178 0.00095 0.00088
K1 0.00033 0.00010 0.00056
K2 0.00026 0.00184 0.00247
Ca1 -0.00120 0.00121 -0.00074
Ca2 -0.00010 -0.00030 0.00172
Ca3 -0.00113 0.00069 -0.00149
Ca4 -0.00032 -0.00087 -0.00041
Ca5 0.00049 -0.00608 -0.00136
Ca6 0.00093 0.00343 -0.00005
Ca7 -0.00162 -0.00012 -0.00097
Ca8 0.00114 -0.00044 -0.00161
Ca9 0.00056 -0.00003 0.00006
Ca10 0.00217 -0.00407 -0.00100
Ag1 -0.00068 -0.00043 0.00003
Ag2 0.00071 -0.00003 0.00078
Ag3 -0.02807 -0.00036 0.00815
Hg1 -0.00150 -0.00079 0.00096

Ag3 moved by -0.01500 0.00000 -0.00001
Na1 -0.00312 -0.00048 0.00294
Na2 -0.00348 -0.00009 0.00100
Cl1 0.00064 -0.00022 -0.00001
Cl2 -0.00016 -0.00024 -0.00229
Cl3 0.00034 0.00101 -0.00045
Cl4 0.00115 0.00003 0.00060
Cl5 -0.00073 -0.00029 -0.00068
Cl6 -0.00105 -0.00108 0.00037
Cl7 -0.00530 0.00052 -0.00261
Cl8 0.00019 -0.00036 -0.00072
Cl9 -0.00172 -0.00213 0.00540
Cl10 0.00001 -0.00049 0.00113
Cl11 -0.00064 -0.00054 0.00167
Cl12 0.00147 0.00037 -0.00003
Cl13 -0.00017 0.00062 -0.00049
Cl14 0.00071 0.00039 -0.00021
Cl15 -0.00085 -0.00024 0.00015
Cl16 -0.00377 -0.00366 0.00714
Cl17 -0.00035 -0.00035 -0.00141
Cl18 -0.01520 0.00032 -0.00443
Cl19 0.00089 -0.00002 -0.00250
Cl20 0.00048 0.00029 -0.00026
Cl21 -0.00042 -0.00016 -0.00031
Cl22 0.00054 0.00062 0.00016
Cl23 -0.00006 0.00123 0.00136
Cl24 0.00006 0.00056 0.00247
Cl25 0.00045 -0.00022 0.00135
Cl26 -0.00019 0.00021 -0.00006
Cl27 0.00015 0.00038 -0.00027
Cl28 -0.00021 0.00145 -0.00003
K1 0.00056 -0.00149 0.00052
K2 0.00023 -0.00173 -0.00042
Ca1 0.00042 -0.00085 -0.00111
Ca2 -0.00051 -0.00069 0.00108
Ca3 0.00164 0.00119 -0.00288
Ca4 -0.00050 -0.00026 -0.00012
Ca5 -0.00008 0.00578 0.00119
Ca6 -0.00121 -0.00548 -0.00298
Ca7 0.00155 0.00106 0.00286
Ca8 0.00125 0.00001 -0.00110
Ca9 0.00026 0.00024 -0.00121
Ca10 -0.00081 0.00409 0.00106
Ag1 -0.00057 -0.00010 0.00018
Ag2 0.00053 -0.00026 0.00077
Ag3 0.02871 0.00099 -0.00777
Hg1 -0.00114 0.00007 0.00095

Ag3 moved by -0.00252 0.01479 0.00000
Na1 0.00060 -0.00077 0.00138
Na2 -0.00083 -0.00046 0.00137
Cl1 0.00055 -0.00036 -0.00029
Cl2 -0.00047 -0.00084 -0.00261
Cl3 0.00011 0.00094 -0.00017
Cl4 0.00117 -0.00172 0.00116
Cl5 -0.00022 -0.00087 0.00001
Cl6 0.00015 -0.00163 0.00100
Cl7 -0.00269 0.00153 -0.00087
Cl8 -0.00015 -0.00030 0.00005
Cl9 0.00194 0.00030 -0.00410
Cl10 -0.00009 -0.00107 0.00214
Cl11 -0.00014 -0.00081 0.00074
Cl12 -0.00066 0.00007 0.00035
Cl13 0.00011 0.00047 -0.00066
Cl14 -0.00121 -0.00072 -0.00011
Cl15 -0.00085 -0.00058 0.00152
Cl16 0.00328 0.00033 -0.00658
Cl17 -0.00002 -0.00003 -0.00186
Cl18 -0.00501 0.00099 -0.00091
Cl19 0.00041 0.00043 -0.00294
Cl20 -0.00021 0.00074 -0.00018
Cl21 0.00005 -0.00178 -0.00029
Cl22 0.00042 0.00058 -0.00005
Cl23 -0.00081 0.00039 0.00102
Cl24 0.00019 0.00112 0.00117
Cl25 -0.00003 0.00003 0.00112
Cl26 0.00028 0.00892 0.00380
Cl27 0.00076 0.00080 -0.00090
Cl28 0.00097 0.01208 0.00321
K1 0.00088 0.00033 -0.00087
K2 0.00162 -0.00043 0.00210
Ca1 0.00133 0.00413 -0.00424
Ca2 -0.00026 -0.00022 0.00170
Ca3 -0.00070 0.00061 -0.00405
Ca4 -0.00036 -0.00033 0.00057
Ca5 -0.00444 0.00246 -0.00059
Ca6 0.00402 -0.00297 0.00058
Ca7 -0.00031 0.00000 -0.00020
Ca8 0.00110 0.00041 -0.00066
Ca9 0.00049 -0.00002 -0.00157
Ca10 -0.00351 0.00191 -0.00008
Ag1 -0.00071 0.00245 0.00098
Ag2 0.00080 0.00074 0.00064
Ag3 0.00399 -0.02921 0.00598
Hg1 -0.00153 0.00237 0.00221

Ag3 moved by 0.00252 -0.01479 0.00000
Na1 0.00061 0.00151 0.00008
Na2 -0.00057 0.00028 0.00232
Cl1 0.00052 -0.00019 0.00016
Cl2 -0.00020 0.00006 -0.00220
Cl3 0.00014 0.00097 -0.00085
Cl4 0.00103 0.00246 0.00019
Cl5 -0.00061 0.00176 -0.00285
Cl6 -0.00123 0.00056 -0.00092
Cl7 0.00146 -0.00164 0.00015
Cl8 0.00009 -0.00022 -0.00087
Cl9 -0.00143 -0.00258 0.00700
Cl10 0.00030 0.00006 0.00075
Cl11 -0.00092 -0.00011 0.00269
Cl12 0.00005 0.00080 0.00011
Cl13 -0.00024 0.00075 -0.00046
Cl14 0.00037 0.00003 0.00000
Cl15 -0.00048 -0.00048 -0.00006
Cl16 -0.00276 -0.00153 0.00342
Cl17 -0.00030 0.00001 -0.00080
Cl18 0.00495 -0.00047 0.00114
Cl19 -0.00074 -0.00041 -0.00116
Cl20 -0.00124 0.00058 0.00126
Cl21 -0.00070 0.00245 0.00008
Cl22 0.00050 0.00068 0.00037
Cl23 0.00039 0.00154 0.00170
Cl24 0.00019 -0.00045 0.00228
Cl25 -0.00017 -0.00027 0.00005
Cl26 0.00045 -0.01233 -0.00503
Cl27 0.00081 0.00053 -0.00171
Cl28 0.00064 -0.00874 -0.00208
K1 0.00002 -0.00171 0.00193
K2 -0.00116 0.00056 -0.00005
Ca1 -0.00215 -0.00379 0.00245
Ca2 -0.00034 -0.00078 0.00110
Ca3 0.00124 0.00129 -0.00034
Ca4 -0.00045 -0.00080 -0.00108
Ca5 0.00475 -0.00283 0.00039
Ca6 -0.00423 0.00080 -0.00362
Ca7 0.00024 0.00095 0.00209
Ca8 0.00129 -0.00085 -0.00206
Ca9 0.00032 0.00022 0.00041
Ca10 0.00495 -0.00180 0.00017
Ag1 -0.00054 -0.00295 -0.00074
Ag2 0.00045 -0.00104 0.00091
Ag3 -0.00420 0.03023 -0.00603
Hg1 -0.00110 -0.00309 -0.00031

Ag3 moved by -0.00133 -0.00456 0.01423
Na1 -0.00182 0.00094 -0.00001
Na2 -0.00286 -0.00020 0.00202
Cl1 0.00065 -0.00052 -0.00037
Cl2 -0.00048 -0.00038 -0.00233
Cl3 0.00031 0.00144 -0.00150
Cl4 0.00117 0.00077 0.00127
Cl5 -0.00074 0.00132 -0.00174
Cl6 -0.00155 0.00101 0.00023
Cl7 0.00104 -0.00030 0.00077
Cl8 0.00051 -0.00003 -0.00216
Cl9 -0.00508 -0.00420 0.01899
Cl10 0.00021 0.00027 -0.00012
Cl11 -0.00052 -0.00052 0.00129
Cl12 0.00018 0.00104 0.00130
Cl13 0.00007 0.00055 -0.00083
Cl14 0.00053 0.00034 0.00091
Cl15 -0.00038 0.00039 -0.00190
Cl16 -0.01113 -0.00725 0.02065
Cl17 -0.00020 -0.00090 -0.00215
Cl18 0.00277 0.00045 0.00095
Cl19 0.00022 -0.00100 -0.00161
Cl20 -0.00056 0.00007 0.00089
Cl21 -0.00031 0.00126 0.00040
Cl22 0.00042 0.00059 -0.00019
Cl23 -0.00018 0.00088 0.00149
Cl24 -0.00051 -0.00061 0.00063
Cl25 0.00001 -0.00006 -0.00043
Cl26 0.00042 -0.00214 -0.00041
Cl27 0.00001 0.00119 -0.00218
Cl28 0.00117 -0.00085 0.00003
K1 0.00033 -0.00296 0.00075
K2 0.00096 0.00135 0.00092
Ca1 -0.00097 -0.00594 -0.00253
Ca2 -0.00024 -0.00044 0.00246
Ca3 0.00356 -0.00030 0.00253
Ca4 -0.00068 0.00018 0.00066
Ca5 0.00042 -0.00117 -0.00195
Ca6 0.00035 0.00098 -0.00306
Ca7 0.00186 0.00127 0.00761
Ca8 0.00127 -0.00015 -0.00053
Ca9 0.00023 -0.00041 0.00129
Ca10 0.00098 -0.00059 -0.00243
Ag1 -0.00062 -0.00081 -0.00014
Ag2 0.00062 -0.00069 0.00037
Ag3 0.00994 0.01680 -0.04055
Hg1 -0.00134 -0.00063 0.00072

Ag3 moved by 0.00133 0.00456 -0.01423
Na1 0.00298 -0.00018 0.00146
Na2 0.00150 0.00002 0.00168
Cl1 0.00042 -0.00002 0.00024
Cl2 -0.00019 -0.00040 -0.00249
Cl3 -0.00006 0.00045 0.00048
Cl4 0.00104 -0.00001 0.00006
Cl5 -0.00009 -0.00044 -0.00113
Cl6 0.00046 -0.00206 -0.00011
Cl7 -0.00221 0.00016 -0.00150
Cl8 -0.00058 -0.00048 0.00135
Cl9 0.00524 0.00141 -0.01483
Cl10 0.00000 -0.00126 0.00303
Cl11 -0.00055 -0.00040 0.00215
Cl12 -0.00078 -0.00018 -0.00086
Cl13 -0.00019 0.00067 -0.00030
Cl14 -0.00137 -0.00101 -0.00099
Cl15 -0.00094 -0.00145 0.00334
Cl16 0.01257 0.00664 -0.02568
Cl17 -0.00011 0.00089 -0.00052
Cl18 -0.00274 0.00012 -0.00064
Cl19 -0.00055 0.00104 -0.00252
Cl20 -0.00089 0.00124 0.00020
Cl21 -0.00035 -0.00058 -0.00060
Cl22 0.00050 0.00067 0.00050
Cl23 -0.00023 0.00106 0.00124
Cl24 0.00088 0.00125 0.00282
Cl25 -0.00020 -0.00018 0.00160
Cl26 0.00027 -0.00029 -0.00048
Cl27 0.00158 0.00014 -0.00043
Cl28 0.00038 0.00325 0.00084
K1 0.00057 0.00160 0.00034
K2 -0.00048 -0.00123 0.00116
Ca1 0.00017 0.00621 0.00064
Ca2 -0.00037 -0.00055 0.00035
Ca3 -0.00297 0.00218 -0.00689
Ca4 -0.00013 -0.00131 -0.00117
Ca5 -0.00003 0.00080 0.00177
Ca6 -0.00060 -0.00312 -0.00001
Ca7 -0.00195 -0.00035 -0.00576
Ca8 0.00112 -0.00030 -0.00220
Ca9 0.00057 0.00062 -0.00244
Ca10 0.00039 0.00071 0.00250
Ag1 -0.00063 0.00028 0.00035
Ag2 0.00062 0.00040 0.00119
Ag3 -0.01074 -0.01589 0.04105
Hg1 -0.00129 -0.00007 0.00121

Hg1 moved by 0.01500 0.00000 0.00001
Na1 0.00057 0.00033 0.00071
Na2 -0.00055 0.00035 0.00189
Cl1 -0.00102 0.00004 -0.00072
Cl2 0.00975 -0.00088 -0.00424
Cl3 -0.00064 0.00031 -0.00111
Cl4 0.00152 -0.00079 0.00072
Cl5 0.00035 0.00307 -0.00151
Cl6 -0.00002 -0.00125 -0.00042
Cl7 -0.00075 -0.00039 -0.00044
Cl8 0.00004 -0.00075 -0.00040
Cl9 0.00046 -0.00106 0.00139
Cl10 0.00016 -0.00045 0.00167
Cl11 -0.00002 -0.00075 0.00257
Cl12 -0.00089 -0.00040 0.00065
Cl13 -0.00133 -0.00077 -0.00328
Cl14 -0.00146 0.00005 0.00051
Cl15 -0.00036 -0.00016 0.00076
Cl16 0.00035 -0.00045 -0.00155
Cl17 0.00082 -0.00068 -0.00100
Cl18 0.00015 0.00024 0.00028
Cl19 -0.00134 -0.00089 -0.00229
Cl20 -0.00085 0.00066 0.00044
Cl21 0.00121 0.00018 0.00122
Cl22 0.00109 0.00077 -0.00008
Cl23 -0.00112 0.00166 0.00020
Cl24 -0.00045 0.00043 0.00177
Cl25 -0.00031 -0.00028 0.00036
Cl26 0.00148 -0.00216 -0.00122
Cl27 0.00085 0.00062 -0.00142
Cl28 0.00110 0.00185 0.00053
K1 0.00259 -0.00354 0.00077
K2 0.00117 -0.00365 0.00113
Ca1 -0.00119 -0.00073 -0.00199
Ca2 0.00857 0.00009 0.00823
Ca3 0.00069 0.00110 -0.00182
Ca4 0.00028 0.00391 -0.00211
Ca5 -0.00075 0.00105 -0.00097
Ca6 0.00059 -0.00121 -0.00200
Ca7 -0.00036 0.00035 0.00109
Ca8 0.00099 -0.00116 -0.00093
Ca9 -0.00043 0.00148 0.00014
Ca10 0.00166 0.00370 0.00167
Ag1 -0.00109 -0.00063 0.00130
Ag2 0.00426 0.00053 -0.00262
Ag3 -0.00026 0.00016 -0.00009
Hg1 -0.02551 0.00012 0.00223

Hg1 moved by -0.01500 0.00000 -0.00001
Na1 0.00064 0.00042 0.00075
Na2 -0.00083 -0.00053 0.00180
Cl1 0.00208 -0.00061 0.00061
Cl2 -0.01158 0.00005 -0.00051
Cl3 0.00087 0.00162 0.00009
Cl4 0.00091 0.00149 0.00076
Cl5 -0.00117 -0.00221 -0.00134
Cl6 -0.00103 0.00015 0.00052
Cl7 -0.00050 0.00025 -0.00028
Cl8 -0.00009 0.00023 -0.00041
Cl9 0.00009 -0.00122 0.00137
Cl10 0.00004 -0.00055 0.00122
Cl11 -0.00103 -0.00017 0.00088
Cl12 0.00028 0.00128 -0.00021
Cl13 0.00148 0.00194 0.00193
Cl14 0.00060 -0.00075 -0.00063
Cl15 -0.00095 -0.00090 0.00068
Cl16 0.00017 -0.00065 -0.00160
Cl17 -0.00112 0.00068 -0.00169
Cl18 -0.00016 0.00033 -0.00002
Cl19 0.00103 0.00090 -0.00183
Cl20 -0.00062 0.00065 0.00065
Cl21 -0.00189 0.00049 -0.00141
Cl22 -0.00021 0.00049 0.00036
Cl23 0.00069 0.00028 0.00253
Cl24 0.00083 0.00024 0.00171
Cl25 0.00011 0.00003 0.00080
Cl26 -0.00076 -0.00025 0.00038
Cl27 0.00072 0.00069 -0.00120
Cl28 0.00047 0.00060 0.00034
K1 -0.00171 0.00209 0.00031
K2 -0.00067 0.00384 0.00094
Ca1 0.00042 0.00108 0.00011
Ca2 -0.00914 -0.00112 -0.00556
Ca3 -0.00014 0.00078 -0.00257
Ca4 -0.00114 -0.00496 0.00157
Ca5 0.00115 -0.00140 0.00072
Ca6 -0.00084 -0.00094 -0.00105
Ca7 0.00027 0.00055 0.00079
Ca8 0.00142 0.00072 -0.00178
Ca9 0.00126 -0.00126 -0.00124
Ca10 -0.00035 -0.00354 -0.00158
Ag1 -0.00017 0.00010 -0.00106
Ag2 -0.00303 -0.00084 0.00425
Ag3 0.00010 0.00065 0.00015
Hg1 0.02352 -0.00072 -0.00030

Hg1 moved by -0.00252 0.01479 0.00000
Na1 0.00045 0.00085 0.00098
Na2 0.00005 0.00137 0.00179
Cl1 0.00105 0.00049 0.00034
Cl2 -0.00039 0.00123 -0.00166
Cl3 -0.00081 0.00084 -0.00131
Cl4 0.00014 0.00285 0.00047
Cl5 0.00041 0.01545 -0.00079
Cl6 -0.00115 0.00001 -0.00086
Cl7 -0.00137 -0.00132 -0.00109
Cl8 -0.00042 -0.00137 -0.00016
Cl9 0.00044 -0.00168 -0.00038
Cl10 0.00039 -0.00072 0.00191
Cl11 -0.00085 0.00002 0.00257
Cl12 -0.00127 0.00034 0.00109
Cl13 -0.00103 0.00269 0.00030
Cl14 0.00025 0.00003 -0.00037
Cl15 0.00056 -0.00203 -0.00050
Cl16 0.00017 -0.00270 -0.00093
Cl17 -0.00096 0.00187 -0.00202
Cl18 0.00055 -0.00223 0.00062
Cl19 -0.00104 -0.00044 -0.00165
Cl20 -0.00101 0.00054 0.00108
Cl21 -0.00078 0.00308 0.00090
Cl22 -0.00027 0.00346 -0.00042
Cl23 -0.00010 0.00110 0.00191
Cl24 0.00009 0.00021 0.00139
Cl25 -0.00059 -0.00063 -0.00070
Cl26 -0.00103 0.00598 0.00145
Cl27 0.00127 -0.00214 -0.00173
Cl28 0.00185 0.00018 0.00147
K1 -0.00373 0.00094 0.00031
K2 -0.00322 0.00270 0.00059
Ca1 -0.00200 -0.00242 0.00308
Ca2 -0.00051 -0.00228 0.00057
Ca3 0.00056 0.00201 -0.00065
Ca4 0.00278 -0.00216 -0.00185
Ca5 0.00225 0.00295 -0.00803
Ca6 -0.00010 -0.00015 -0.00190
Ca7 -0.00110 0.00540 0.00083
Ca8 0.00025 -0.00273 -0.00383
Ca9 0.00229 0.00321 0.00740
Ca10 0.00548 -0.00141 0.00202
Ag1 -0.00059 -0.00069 -0.00073
Ag2 0.00022 -0.00111 0.00087
Ag3 -0.00048 0.00312 0.00059
Hg1 0.00329 -0.03469 -0.00297

Hg1 moved by 0.00252 -0.01479 0.00000
Na1 0.00075 -0.00011 0.00049
Na2 -0.00145 -0.00155 0.00190
Cl1 0.00003 -0.00101 -0.00047
Cl2 -0.00031 -0.00203 -0.00319
Cl3 0.00108 0.00104 0.00029
Cl4 0.00209 -0.00207 0.00093
Cl5 -0.00141 -0.01573 -0.00208
Cl6 0.00007 -0.00106 0.00096
Cl7 0.00010 0.00118 0.00036
Cl8 0.00035 0.00086 -0.00065
Cl9 0.00012 -0.00060 0.00312
Cl10 -0.00018 -0.00027 0.00100
Cl11 -0.00022 -0.00093 0.00087
Cl12 0.00069 0.00049 -0.00065
Cl13 0.00096 -0.00144 -0.00147
Cl14 -0.00109 -0.00068 0.00028
Cl15 -0.00190 0.00097 0.00196
Cl16 0.00032 0.00158 -0.00221
Cl17 0.00063 -0.00171 -0.00079
Cl18 -0.00055 0.00281 -0.00038
Cl19 0.00071 0.00049 -0.00246
Cl20 -0.00044 0.00077 -0.00001
Cl21 0.00013 -0.00242 -0.00110
Cl22 0.00118 -0.00222 0.00071
Cl23 -0.00030 0.00082 0.00083
Cl24 0.00030 0.00043 0.00205
Cl25 0.00040 0.00039 0.00188
Cl26 0.00169 -0.00801 -0.00204
Cl27 0.00031 0.00348 -0.00087
Cl28 -0.00031 0.00224 -0.00064
K1 0.00470 -0.00231 0.00077
K2 0.00363 -0.00257 0.00148
Ca1 0.00117 0.00270 -0.00490
Ca2 -0.00011 0.00132 0.00231
Ca3 0.00001 -0.00011 -0.00374
Ca4 -0.00355 0.00096 0.00133
Ca5 -0.00192 -0.00331 0.00795
Ca6 -0.00014 -0.00196 -0.00113
Ca7 0.00102 -0.00445 0.00101
Ca8 0.00212 0.00226 0.00108
Ca9 -0.00153 -0.00299 -0.00865
Ca10 -0.00405 0.00144 -0.00195
Ag1 -0.00065 0.00018 0.00094
Ag2 0.00102 0.00083 0.00065
Ag3 0.00031 -0.00228 -0.00050
Hg1 -0.00578 0.03460 0.00473

Hg1 moved by -0.00133 -0.00456 0.01423
Na1 0.00050 0.00068 0.00136
Na2 -0.00085 -0.00048 0.00114
Cl1 0.00041 0.00038 -0.00048
Cl2 -0.00299 -0.00071 0.00104
Cl3 0.00025 0.00011 0.00014
Cl4 0.00283 -0.00088 0.00256
Cl5 -0.00096 -0.00512 0.00068
Cl6 -0.00059 -0.00112 -0.00115
Cl7 -0.00085 -0.00058 -0.00082
Cl8 0.00031 0.00088 -0.00085
Cl9 0.00021 -0.00146 0.00033
Cl10 0.00017 0.00030 -0.00076
Cl11 -0.00007 -0.00011 -0.00077
Cl12 0.00010 0.00101 0.00018
Cl13 -0.00031 0.00101 0.00214
Cl14 -0.00037 -0.00104 -0.00033
Cl15 -0.00070 -0.00071 0.00076
Cl16 0.00010 -0.00022 -0.00007
Cl17 0.00025 -0.00117 0.00087
Cl18 0.00027 0.00072 0.00027
Cl19 0.00020 0.00042 0.00003
Cl20 -0.00054 0.00091 -0.00115
Cl21 0.00017 0.00033 -0.00116
Cl22 -0.00070 -0.00035 0.00177
Cl23 -0.00052 0.00174 -0.00038
Cl24 0.00009 -0.00012 0.00019
Cl25 -0.00019 -0.00054 0.00006
Cl26 -0.00022 0.00172 0.00178
Cl27 0.00044 0.00139 -0.00073
Cl28 0.00022 0.00188 -0.00015
K1 0.00132 -0.00044 -0.00152
K2 0.00082 -0.00016 -0.00106
Ca1 -0.00122 0.00183 0.00261
Ca2 -0.00101 0.00060 -0.00027
Ca3 0.00047 0.00157 -0.00078
Ca4 -0.00350 -0.00434 0.00165
Ca5 -0.00070 -0.00369 0.00201
Ca6 0.00021 -0.00171 0.00022
Ca7 0.00037 -0.00325 0.00060
Ca8 0.00206 -0.00182 0.00433
Ca9 0.00000 0.00327 -0.00351
Ca10 0.00241 0.00297 -0.00021
Ag1 -0.00044 -0.00084 0.00231
Ag2 0.00067 -0.00038 0.00127
Ag3 0.00007 0.00082 0.00002
Hg1 0.00185 0.00672 -0.01417

Hg1 moved by 0.00133 0.00456 -0.01423
Na1 0.00071 0.00006 0.00010
Na2 -0.00053 0.00031 0.00255
Cl1 0.00067 -0.00092 0.00035
Cl2 0.00226 -0.00007 -0.00591
Cl3 0.00000 0.00179 -0.00117
Cl4 -0.00047 0.00162 -0.00112
Cl5 0.00011 0.00587 -0.00359
Cl6 -0.00048 0.00004 0.00126
Cl7 -0.00041 0.00045 0.00010
Cl8 -0.00038 -0.00141 0.00004
Cl9 0.00035 -0.00082 0.00243
Cl10 0.00004 -0.00132 0.00367
Cl11 -0.00100 -0.00081 0.00422
Cl12 -0.00070 -0.00016 0.00028
Cl13 0.00033 0.00020 -0.00336
Cl14 -0.00048 0.00037 0.00024
Cl15 -0.00062 -0.00036 0.00069
Cl16 0.00041 -0.00090 -0.00309
Cl17 -0.00058 0.00133 -0.00368
Cl18 -0.00028 -0.00014 -0.00001
Cl19 -0.00053 -0.00039 -0.00417
Cl20 -0.00092 0.00040 0.00225
Cl21 -0.00083 0.00031 0.00103
Cl22 0.00160 0.00160 -0.00160
Cl23 0.00012 0.00019 0.00312
Cl24 0.00030 0.00078 0.00326
Cl25 0.00000 0.00030 0.00111
Cl26 0.00091 -0.00403 -0.00263
Cl27 0.00115 -0.00008 -0.00189
Cl28 0.00134 0.00056 0.00101
K1 -0.00045 -0.00092 0.00260
K2 -0.00034 0.00026 0.00315
Ca1 0.00042 -0.00145 -0.00448
Ca2 0.00039 -0.00160 0.00316
Ca3 0.00009 0.00032 -0.00361
Ca4 0.00275 0.00323 -0.00217
Ca5 0.00107 0.00330 -0.00226
Ca6 -0.00046 -0.00043 -0.00329
Ca7 -0.00046 0.00425 0.00128
Ca8 0.00030 0.00139 -0.00711
Ca9 0.00081 -0.00310 0.00243
Ca10 -0.00105 -0.00287 0.00027
Ag1 -0.00080 0.00032 -0.00210
Ag2 0.00056 0.00009 0.00024
Ag3 -0.00024 -0.00001 0.00004
Hg1 -0.00467 -0.00754 0.01633
```

### The stretched cell

Its vectors, as rows in Å, are:

```
 8.7859  -0.0003  -0.0028
-1.9988  11.7277  -0.0023
-1.0971  -3.7082  11.5328
```

It returned this stress in GPa, positive in tension:

```
0.3588  0.0008  0.0012
0.0008  0.3575  0.0010
0.0012  0.0010  0.3583
```

So its pressure is -0.3586 GPa from the relaxed cell's 0.0004, at a volume +1.20% from it. The largest force left on an atom is 2.5 meV/Å. Its displaced cells returned these forces in eV/Å, with the shifts in Å:

```
at rest
Na1 0.00059 0.00037 0.00075
Na2 -0.00056 -0.00007 0.00191
Cl1 0.00059 -0.00018 -0.00008
Cl2 -0.00035 -0.00041 -0.00240
Cl3 0.00008 0.00085 -0.00043
Cl4 0.00100 0.00032 0.00054
Cl5 -0.00045 0.00043 -0.00140
Cl6 -0.00047 -0.00052 0.00010
Cl7 -0.00063 -0.00009 -0.00035
Cl8 0.00004 -0.00018 -0.00043
Cl9 0.00032 -0.00108 0.00142
Cl10 0.00003 -0.00043 0.00141
Cl11 -0.00045 -0.00058 0.00172
Cl12 -0.00036 0.00041 0.00016
Cl13 -0.00015 0.00054 -0.00051
Cl14 -0.00040 -0.00033 -0.00003
Cl15 -0.00059 -0.00044 0.00071
Cl16 0.00027 -0.00058 -0.00157
Cl17 -0.00020 -0.00011 -0.00124
Cl18 -0.00014 0.00024 -0.00004
Cl19 -0.00018 0.00004 -0.00202
Cl20 -0.00067 0.00068 0.00059
Cl21 -0.00029 0.00032 -0.00011
Cl22 0.00053 0.00070 0.00012
Cl23 -0.00015 0.00101 0.00142
Cl24 0.00011 0.00041 0.00169
Cl25 0.00000 -0.00020 0.00055
Cl26 0.00028 -0.00122 -0.00049
Cl27 0.00072 0.00059 -0.00127
Cl28 0.00080 0.00123 0.00044
K1 0.00051 -0.00059 0.00051
K2 0.00033 0.00013 0.00100
Ca1 -0.00045 0.00015 -0.00093
Ca2 -0.00034 -0.00049 0.00144
Ca3 0.00015 0.00083 -0.00220
Ca4 -0.00037 -0.00056 -0.00028
Ca5 0.00020 -0.00017 -0.00009
Ca6 -0.00019 -0.00107 -0.00152
Ca7 -0.00008 0.00050 0.00097
Ca8 0.00106 -0.00032 -0.00137
Ca9 0.00041 0.00010 -0.00062
Ca10 0.00071 0.00007 0.00003
Ag1 -0.00065 -0.00024 0.00008
Ag2 0.00064 -0.00015 0.00079
Ag3 -0.00007 0.00042 0.00007
Hg1 -0.00117 -0.00031 0.00097

Na1 moved by 0.01500 0.00000 0.00000
Na1 -0.02994 -0.00031 0.01051
Na2 -0.00100 -0.00012 0.00205
Cl1 0.00062 -0.00015 -0.00008
Cl2 -0.00022 -0.00033 -0.00236
Cl3 -0.00025 0.00094 -0.00018
Cl4 0.00098 0.00006 0.00054
Cl5 -0.00037 0.00038 -0.00109
Cl6 -0.00195 -0.00041 0.00039
Cl7 0.00144 -0.00017 0.00052
Cl8 -0.00020 -0.00014 -0.00046
Cl9 0.00957 -0.00219 0.00428
Cl10 0.00020 0.00018 0.00099
Cl11 -0.00040 -0.00056 0.00171
Cl12 -0.00002 0.00080 -0.00016
Cl13 -0.00027 0.00049 -0.00046
Cl14 0.00244 -0.00047 0.00054
Cl15 -0.00034 -0.00027 0.00000
Cl16 0.00001 -0.00043 -0.00228
Cl17 -0.00025 -0.00006 -0.00123
Cl18 0.00217 0.00107 -0.00352
Cl19 -0.00005 -0.00007 -0.00252
Cl20 0.00112 0.00043 0.00027
Cl21 -0.00021 0.00070 -0.00004
Cl22 0.00068 0.00094 0.00025
Cl23 -0.00011 0.00131 0.00147
Cl24 -0.00080 0.00037 0.00218
Cl25 0.00510 0.00434 -0.00729
Cl26 -0.00061 -0.00102 0.00001
Cl27 0.00087 0.00029 -0.00080
Cl28 -0.00012 0.00100 0.00045
K1 0.00069 -0.00059 0.00056
K2 0.00020 -0.00016 0.00065
Ca1 0.00049 -0.00491 -0.00219
Ca2 -0.00025 -0.00073 0.00121
Ca3 0.00527 0.00100 -0.00146
Ca4 -0.00024 -0.00046 -0.00013
Ca5 -0.00077 0.00156 -0.00011
Ca6 0.00222 -0.00555 -0.00188
Ca7 -0.00003 0.00024 0.00138
Ca8 0.00106 -0.00086 -0.00157
Ca9 -0.00114 -0.00045 -0.00208
Ca10 0.00197 0.00416 0.00207
Ag1 -0.00061 -0.00016 0.00013
Ag2 0.00065 -0.00029 0.00078
Ag3 0.00364 0.00105 -0.00186
Hg1 -0.00122 -0.00047 0.00080

Na1 moved by -0.01500 0.00000 0.00000
Na1 0.03080 0.00137 -0.00926
Na2 -0.00010 -0.00001 0.00176
Cl1 0.00056 -0.00021 -0.00009
Cl2 -0.00047 -0.00049 -0.00245
Cl3 0.00041 0.00076 -0.00068
Cl4 0.00102 0.00059 0.00054
Cl5 -0.00052 0.00048 -0.00171
Cl6 0.00101 -0.00063 -0.00019
Cl7 -0.00325 0.00001 -0.00143
Cl8 0.00029 -0.00022 -0.00039
Cl9 -0.00799 -0.00017 -0.00122
Cl10 -0.00014 -0.00103 0.00183
Cl11 -0.00050 -0.00060 0.00172
Cl12 -0.00072 0.00001 0.00049
Cl13 -0.00003 0.00058 -0.00056
Cl14 -0.00323 -0.00016 -0.00059
Cl15 -0.00084 -0.00060 0.00140
Cl16 0.00053 -0.00073 -0.00085
Cl17 -0.00014 -0.00016 -0.00125
Cl18 -0.00247 -0.00060 0.00344
Cl19 -0.00032 0.00014 -0.00152
Cl20 -0.00246 0.00088 0.00091
Cl21 -0.00038 -0.00005 -0.00017
Cl22 0.00038 0.00047 0.00000
Cl23 -0.00020 0.00069 0.00137
Cl24 0.00101 0.00044 0.00118
Cl25 -0.00515 -0.00485 0.00865
Cl26 0.00117 -0.00141 -0.00098
Cl27 0.00057 0.00088 -0.00175
Cl28 0.00172 0.00144 0.00044
K1 0.00033 -0.00058 0.00047
K2 0.00045 0.00041 0.00135
Ca1 -0.00140 0.00516 0.00032
Ca2 -0.00043 -0.00025 0.00167
Ca3 -0.00495 0.00065 -0.00290
Ca4 -0.00051 -0.00067 -0.00042
Ca5 0.00115 -0.00191 -0.00006
Ca6 -0.00260 0.00348 -0.00116
Ca7 -0.00013 0.00076 0.00057
Ca8 0.00106 0.00022 -0.00119
Ca9 0.00196 0.00064 0.00083
Ca10 -0.00055 -0.00407 -0.00205
Ag1 -0.00070 -0.00032 0.00003
Ag2 0.00064 0.00000 0.00081
Ag3 -0.00377 -0.00020 0.00197
Hg1 -0.00112 -0.00015 0.00114

Na1 moved by -0.00252 0.01479 0.00000
Na1 0.00488 -0.02927 0.00785
Na2 -0.00073 -0.00031 0.00130
Cl1 0.00079 -0.00037 -0.00033
Cl2 -0.00010 -0.00081 -0.00323
Cl3 -0.00007 0.00115 0.00005
Cl4 0.00044 -0.00054 0.00033
Cl5 -0.00060 0.00005 -0.00062
Cl6 -0.00050 -0.00089 0.00015
Cl7 -0.00109 0.00327 -0.00003
Cl8 0.00001 -0.00043 -0.00018
Cl9 -0.00193 0.00128 0.00047
Cl10 0.00016 -0.00176 0.00232
Cl11 -0.00102 -0.00125 0.00130
Cl12 0.00024 -0.00031 0.00118
Cl13 -0.00010 0.00050 -0.00071
Cl14 -0.00103 0.00362 0.00115
Cl15 -0.00064 -0.00022 0.00111
Cl16 0.00018 -0.00048 -0.00098
Cl17 -0.00021 -0.00041 -0.00145
Cl18 0.00018 0.00356 -0.00312
Cl19 -0.00030 0.00037 -0.00268
Cl20 -0.00053 0.00775 0.00224
Cl21 0.00000 -0.00180 -0.00009
Cl22 0.00078 0.00108 -0.00094
Cl23 0.00066 -0.00067 0.00183
Cl24 0.00072 0.00130 0.00097
Cl25 0.00294 0.00303 -0.00449
Cl26 0.00072 -0.00103 -0.00108
Cl27 0.00064 0.00049 -0.00081
Cl28 0.00040 0.00103 0.00071
K1 0.00045 -0.00037 0.00025
K2 0.00006 -0.00051 0.00185
Ca1 -0.00546 0.00429 -0.00102
Ca2 -0.00063 -0.00050 0.00222
Ca3 0.00031 0.00005 -0.00292
Ca4 -0.00030 -0.00008 0.00035
Ca5 0.00210 0.00399 -0.00490
Ca6 -0.00556 0.00058 -0.00232
Ca7 -0.00017 0.00053 0.00012
Ca8 0.00074 0.00332 0.00103
Ca9 0.00003 -0.00118 -0.00170
Ca10 0.00478 -0.00056 0.00178
Ag1 -0.00066 0.00060 -0.00019
Ag2 0.00051 0.00241 0.00100
Ag3 0.00014 -0.00069 0.00076
Hg1 -0.00122 0.00019 0.00145

Na1 moved by 0.00252 -0.01479 0.00000
Na1 -0.00366 0.02964 -0.00623
Na2 -0.00038 0.00017 0.00252
Cl1 0.00040 0.00002 0.00017
Cl2 -0.00059 0.00000 -0.00157
Cl3 0.00023 0.00055 -0.00091
Cl4 0.00157 0.00119 0.00075
Cl5 -0.00029 0.00082 -0.00218
Cl6 -0.00044 -0.00016 0.00004
Cl7 -0.00017 -0.00345 -0.00068
Cl8 0.00007 0.00006 -0.00067
Cl9 0.00262 -0.00345 0.00237
Cl10 -0.00011 0.00091 0.00049
Cl11 0.00011 0.00009 0.00213
Cl12 -0.00096 0.00113 -0.00084
Cl13 -0.00020 0.00058 -0.00031
Cl14 0.00025 -0.00481 -0.00148
Cl15 -0.00055 -0.00065 0.00030
Cl16 0.00036 -0.00068 -0.00216
Cl17 -0.00019 0.00018 -0.00105
Cl18 -0.00045 -0.00310 0.00304
Cl19 -0.00005 -0.00031 -0.00136
Cl20 -0.00089 -0.00558 -0.00087
Cl21 -0.00059 0.00244 -0.00012
Cl22 0.00028 0.00033 0.00117
Cl23 -0.00096 0.00267 0.00100
Cl24 -0.00050 -0.00047 0.00241
Cl25 -0.00298 -0.00336 0.00562
Cl26 -0.00018 -0.00142 0.00009
Cl27 0.00081 0.00068 -0.00173
Cl28 0.00120 0.00143 0.00018
K1 0.00057 -0.00081 0.00077
K2 0.00059 0.00077 0.00014
Ca1 0.00464 -0.00403 -0.00084
Ca2 -0.00006 -0.00049 0.00066
Ca3 0.00000 0.00161 -0.00148
Ca4 -0.00045 -0.00104 -0.00090
Ca5 -0.00167 -0.00430 0.00466
Ca6 0.00512 -0.00271 -0.00073
Ca7 0.00001 0.00047 0.00184
Ca8 0.00138 -0.00394 -0.00376
Ca9 0.00080 0.00136 0.00044
Ca10 -0.00340 0.00073 -0.00173
Ag1 -0.00065 -0.00107 0.00034
Ag2 0.00077 -0.00271 0.00057
Ag3 -0.00028 0.00152 -0.00061
Hg1 -0.00113 -0.00081 0.00049

Na1 moved by -0.00135 -0.00457 0.01422
Na1 0.01318 0.01802 -0.04133
Na2 0.00019 -0.00047 0.00355
Cl1 0.00068 -0.00033 -0.00023
Cl2 -0.00042 -0.00056 -0.00289
Cl3 0.00063 0.00048 -0.00175
Cl4 0.00089 0.00033 0.00057
Cl5 -0.00038 0.00084 -0.00297
Cl6 -0.00014 0.00012 0.00110
Cl7 -0.00029 -0.00060 0.00163
Cl8 0.00029 0.00061 -0.00109
Cl9 0.00178 -0.00211 0.00413
Cl10 -0.00017 0.00039 0.00138
Cl11 -0.00047 -0.00048 0.00191
Cl12 -0.00103 0.00128 0.00011
Cl13 0.00006 0.00032 -0.00081
Cl14 -0.00002 -0.00034 0.00198
Cl15 -0.00113 -0.00001 -0.00010
Cl16 0.00066 -0.00037 -0.00290
Cl17 -0.00018 -0.00001 -0.00162
Cl18 -0.00315 -0.00417 0.01594
Cl19 -0.00053 -0.00040 -0.00281
Cl20 -0.00121 0.00034 0.00277
Cl21 -0.00022 0.00098 0.00030
Cl22 0.00069 -0.00047 -0.00024
Cl23 -0.00013 0.00119 0.00184
Cl24 0.00031 -0.00063 0.00220
Cl25 -0.00870 -0.00931 0.01792
Cl26 0.00048 -0.00177 -0.00023
Cl27 0.00084 0.00161 -0.00291
Cl28 0.00156 0.00192 0.00091
K1 0.00047 -0.00073 0.00121
K2 0.00008 0.00121 0.00223
Ca1 -0.00028 -0.00083 -0.00319
Ca2 -0.00068 0.00036 0.00224
Ca3 -0.00376 0.00082 -0.00225
Ca4 -0.00032 -0.00079 0.00041
Ca5 -0.00024 -0.00622 0.00000
Ca6 0.00047 -0.00160 -0.00362
Ca7 -0.00004 -0.00020 0.00256
Ca8 0.00100 -0.00077 -0.00204
Ca9 0.00145 0.00083 0.00570
Ca10 0.00154 0.00163 -0.00096
Ag1 -0.00061 -0.00074 -0.00033
Ag2 0.00064 -0.00015 0.00078
Ag3 -0.00264 0.00097 -0.00065
Hg1 -0.00116 -0.00020 0.00154

Na1 moved by 0.00135 0.00457 -0.01422
Na1 -0.01156 -0.01718 0.04291
Na2 -0.00131 0.00033 0.00026
Cl1 0.00051 -0.00003 0.00007
Cl2 -0.00027 -0.00026 -0.00192
Cl3 -0.00046 0.00122 0.00088
Cl4 0.00111 0.00031 0.00051
Cl5 -0.00051 0.00002 0.00016
Cl6 -0.00080 -0.00117 -0.00090
Cl7 -0.00099 0.00041 -0.00233
Cl8 -0.00020 -0.00097 0.00024
Cl9 -0.00117 -0.00005 -0.00132
Cl10 0.00023 -0.00123 0.00145
Cl11 -0.00043 -0.00068 0.00153
Cl12 0.00031 -0.00046 0.00022
Cl13 -0.00037 0.00075 -0.00021
Cl14 -0.00077 -0.00029 -0.00203
Cl15 -0.00006 -0.00086 0.00151
Cl16 -0.00013 -0.00079 -0.00023
Cl17 -0.00022 -0.00021 -0.00087
Cl18 0.00325 0.00508 -0.01732
Cl19 0.00018 0.00047 -0.00123
Cl20 -0.00012 0.00096 -0.00160
Cl21 -0.00037 -0.00034 -0.00052
Cl22 0.00037 0.00186 0.00047
Cl23 -0.00019 0.00083 0.00099
Cl24 -0.00009 0.00144 0.00119
Cl25 0.00792 0.00836 -0.01562
Cl26 0.00007 -0.00067 -0.00076
Cl27 0.00060 -0.00043 0.00037
Cl28 0.00003 0.00053 -0.00003
K1 0.00055 -0.00044 -0.00018
K2 0.00058 -0.00097 -0.00025
Ca1 -0.00063 0.00114 0.00132
Ca2 -0.00001 -0.00135 0.00064
Ca3 0.00404 0.00084 -0.00216
Ca4 -0.00043 -0.00033 -0.00097
Ca5 0.00065 0.00594 -0.00017
Ca6 -0.00083 -0.00055 0.00059
Ca7 -0.00012 0.00119 -0.00061
Ca8 0.00112 0.00012 -0.00073
Ca9 -0.00063 -0.00064 -0.00690
Ca10 -0.00012 -0.00148 0.00103
Ag1 -0.00070 0.00026 0.00048
Ag2 0.00064 -0.00014 0.00080
Ag3 0.00254 -0.00014 0.00081
Hg1 -0.00118 -0.00042 0.00040

Na2 moved by 0.01500 0.00000 0.00000
Na1 0.00014 0.00012 0.00142
Na2 -0.02089 0.00065 0.00570
Cl1 0.00080 0.00012 -0.00001
Cl2 -0.00017 -0.00027 -0.00243
Cl3 0.00185 0.00063 -0.00050
Cl4 0.00101 0.00031 0.00056
Cl5 -0.00147 -0.00090 -0.00159
Cl6 -0.00053 -0.00055 -0.00010
Cl7 -0.00001 -0.00028 0.00051
Cl8 0.00051 -0.00041 -0.00144
Cl9 -0.00008 -0.00078 0.00086
Cl10 -0.00037 -0.00038 0.00152
Cl11 -0.00060 -0.00070 0.00161
Cl12 0.00159 0.00036 0.00028
Cl13 -0.00019 0.00049 -0.00053
Cl14 -0.00020 -0.00002 -0.00005
Cl15 -0.00176 -0.00031 0.00049
Cl16 0.00749 -0.00144 -0.00248
Cl17 -0.00079 -0.00043 -0.00144
Cl18 -0.00234 0.00001 -0.00214
Cl19 0.00129 0.00124 -0.00213
Cl20 -0.00035 0.00040 0.00035
Cl21 -0.00029 0.00014 -0.00018
Cl22 0.00064 0.00042 0.00016
Cl23 -0.00006 0.00105 0.00152
Cl24 0.00013 0.00049 0.00181
Cl25 0.00055 -0.00036 0.00106
Cl26 -0.00011 -0.00171 -0.00047
Cl27 0.00147 -0.00049 -0.00268
Cl28 0.00010 0.00142 0.00067
K1 0.00174 -0.00311 0.00039
K2 0.00178 -0.00226 0.00130
Ca1 -0.00005 0.00010 -0.00107
Ca2 -0.00047 -0.00079 0.00150
Ca3 0.00005 0.00004 -0.00172
Ca4 -0.00094 0.00067 0.00003
Ca5 0.00058 0.00242 0.00174
Ca6 -0.00043 -0.00156 -0.00220
Ca7 0.00630 0.00090 0.00410
Ca8 0.00131 -0.00028 -0.00131
Ca9 0.00097 0.00366 -0.00275
Ca10 0.00031 0.00077 -0.00034
Ag1 -0.00067 -0.00022 0.00009
Ag2 0.00059 -0.00036 0.00073
Ag3 0.00264 0.00077 -0.00192
Hg1 -0.00105 0.00045 0.00107

Na2 moved by -0.01500 0.00000 0.00000
Na1 0.00104 0.00063 0.00009
Na2 0.02032 -0.00074 -0.00176
Cl1 0.00039 -0.00048 -0.00016
Cl2 -0.00051 -0.00054 -0.00237
Cl3 -0.00168 0.00106 -0.00037
Cl4 0.00099 0.00034 0.00052
Cl5 0.00057 0.00174 -0.00121
Cl6 -0.00042 -0.00049 0.00030
Cl7 -0.00127 0.00009 -0.00122
Cl8 -0.00045 0.00004 0.00058
Cl9 0.00071 -0.00138 0.00197
Cl10 0.00043 -0.00047 0.00130
Cl11 -0.00031 -0.00046 0.00183
Cl12 -0.00231 0.00045 0.00005
Cl13 -0.00011 0.00058 -0.00049
Cl14 -0.00059 -0.00063 -0.00001
Cl15 0.00057 -0.00057 0.00093
Cl16 -0.00791 0.00025 -0.00055
Cl17 0.00039 0.00021 -0.00105
Cl18 0.00214 0.00046 0.00210
Cl19 -0.00163 -0.00112 -0.00191
Cl20 -0.00098 0.00094 0.00084
Cl21 -0.00029 0.00051 -0.00003
Cl22 0.00042 0.00098 0.00008
Cl23 -0.00025 0.00097 0.00132
Cl24 0.00009 0.00033 0.00157
Cl25 -0.00055 -0.00005 0.00005
Cl26 0.00066 -0.00072 -0.00052
Cl27 0.00033 0.00161 -0.00010
Cl28 0.00149 0.00103 0.00021
K1 -0.00072 0.00197 0.00064
K2 -0.00113 0.00248 0.00069
Ca1 -0.00084 0.00019 -0.00079
Ca2 -0.00021 -0.00021 0.00138
Ca3 0.00026 0.00162 -0.00266
Ca4 0.00021 -0.00178 -0.00056
Ca5 -0.00020 -0.00274 -0.00189
Ca6 0.00007 -0.00057 -0.00085
Ca7 -0.00646 0.00009 -0.00219
Ca8 0.00081 -0.00036 -0.00144
Ca9 -0.00015 -0.00344 0.00149
Ca10 0.00111 -0.00062 0.00037
Ag1 -0.00063 -0.00025 0.00006
Ag2 0.00069 0.00005 0.00084
Ag3 -0.00277 0.00006 0.00209
Hg1 -0.00130 -0.00106 0.00087

Na2 moved by -0.00252 0.01479 0.00000
Na1 0.00062 0.00017 0.00014
Na2 0.00363 -0.02489 0.00061
Cl1 0.00126 -0.00133 -0.00072
Cl2 -0.00048 -0.00163 -0.00248
Cl3 -0.00063 0.00129 0.00060
Cl4 0.00115 -0.00088 0.00063
Cl5 -0.00132 -0.00040 -0.00140
Cl6 -0.00060 -0.00060 0.00036
Cl7 -0.00111 0.00142 0.00069
Cl8 -0.00084 0.00230 -0.00136
Cl9 0.00044 -0.00101 0.00183
Cl10 -0.00004 -0.00054 0.00120
Cl11 -0.00066 -0.00085 0.00102
Cl12 -0.00107 0.00225 -0.00060
Cl13 0.00014 -0.00106 -0.00059
Cl14 0.00023 -0.00088 0.00060
Cl15 -0.00014 0.00028 0.00093
Cl16 -0.00044 0.00155 -0.00139
Cl17 -0.00066 -0.00046 -0.00158
Cl18 0.00055 0.00260 0.00090
Cl19 -0.00034 0.00946 -0.00229
Cl20 -0.00103 0.00089 0.00010
Cl21 -0.00066 -0.00039 -0.00048
Cl22 0.00017 -0.00016 0.00034
Cl23 -0.00003 0.00058 0.00068
Cl24 0.00028 0.00017 0.00230
Cl25 -0.00031 0.00023 0.00132
Cl26 -0.00018 -0.00150 -0.00030
Cl27 0.00015 0.00337 -0.00129
Cl28 0.00123 0.00150 0.00029
K1 -0.00221 0.00148 0.00074
K2 -0.00264 0.00197 0.00077
Ca1 -0.00057 0.00061 -0.00109
Ca2 -0.00082 0.00334 0.00125
Ca3 -0.00068 -0.00116 -0.00431
Ca4 0.00097 0.00217 0.00422
Ca5 0.00305 -0.00112 0.00144
Ca6 -0.00111 -0.00243 0.00051
Ca7 -0.00038 -0.00058 0.00068
Ca8 0.00110 0.00049 -0.00066
Ca9 0.00353 -0.00113 -0.00208
Ca10 0.00200 0.00211 -0.00422
Ag1 -0.00077 0.00004 0.00023
Ag2 0.00046 0.00167 0.00120
Ag3 -0.00047 -0.00002 0.00020
Hg1 -0.00078 0.00106 0.00108

Na2 moved by 0.00252 -0.01479 0.00000
Na1 0.00057 0.00058 0.00136
Na2 -0.00465 0.02541 0.00311
Cl1 -0.00008 0.00097 0.00056
Cl2 -0.00022 0.00081 -0.00232
Cl3 0.00077 0.00060 -0.00160
Cl4 0.00086 0.00153 0.00045
Cl5 0.00042 0.00126 -0.00141
Cl6 -0.00034 -0.00045 -0.00017
Cl7 -0.00016 -0.00162 -0.00140
Cl8 0.00093 -0.00268 0.00051
Cl9 0.00020 -0.00116 0.00100
Cl10 0.00010 -0.00032 0.00162
Cl11 -0.00025 -0.00031 0.00242
Cl12 0.00032 -0.00123 0.00111
Cl13 -0.00044 0.00213 -0.00043
Cl14 -0.00102 0.00022 -0.00067
Cl15 -0.00105 -0.00114 0.00049
Cl16 0.00101 -0.00272 -0.00174
Cl17 0.00026 0.00022 -0.00091
Cl18 -0.00082 -0.00213 -0.00097
Cl19 -0.00013 -0.01035 -0.00168
Cl20 -0.00031 0.00046 0.00109
Cl21 0.00007 0.00103 0.00026
Cl22 0.00088 0.00156 -0.00009
Cl23 -0.00028 0.00143 0.00216
Cl24 -0.00006 0.00064 0.00108
Cl25 0.00030 -0.00063 -0.00021
Cl26 0.00074 -0.00095 -0.00069
Cl27 0.00131 -0.00219 -0.00126
Cl28 0.00037 0.00096 0.00060
K1 0.00319 -0.00264 0.00030
K2 0.00333 -0.00173 0.00123
Ca1 -0.00033 -0.00032 -0.00076
Ca2 0.00013 -0.00431 0.00162
Ca3 0.00098 0.00281 -0.00010
Ca4 -0.00173 -0.00331 -0.00480
Ca5 -0.00264 0.00077 -0.00162
Ca6 0.00073 0.00028 -0.00355
Ca7 0.00022 0.00158 0.00129
Ca8 0.00102 -0.00112 -0.00209
Ca9 -0.00268 0.00130 0.00084
Ca10 -0.00059 -0.00198 0.00429
Ag1 -0.00054 -0.00051 -0.00007
Ag2 0.00083 -0.00197 0.00038
Ag3 0.00033 0.00086 -0.00007
Hg1 -0.00157 -0.00167 0.00086

Na2 moved by -0.00135 -0.00457 0.01422
Na1 0.00080 -0.00009 0.00232
Na2 0.00454 0.00695 -0.00659
Cl1 0.00058 -0.00019 -0.00003
Cl2 -0.00035 -0.00010 -0.00139
Cl3 0.00009 0.00172 -0.00001
Cl4 0.00122 0.00051 0.00065
Cl5 -0.00010 0.00087 0.00020
Cl6 -0.00032 -0.00043 -0.00111
Cl7 0.00042 0.00033 -0.00256
Cl8 -0.00145 -0.00146 -0.00034
Cl9 0.00007 -0.00051 0.00016
Cl10 -0.00012 -0.00076 0.00045
Cl11 -0.00046 -0.00087 0.00124
Cl12 -0.00055 -0.00007 0.00123
Cl13 -0.00059 0.00104 -0.00007
Cl14 -0.00081 0.00023 -0.00047
Cl15 -0.00084 -0.00008 0.00055
Cl16 -0.00140 -0.00099 0.00208
Cl17 -0.00019 -0.00074 -0.00076
Cl18 -0.00251 -0.00031 -0.00044
Cl19 -0.00039 -0.00396 0.00090
Cl20 -0.00071 0.00027 -0.00035
Cl21 -0.00050 -0.00013 -0.00040
Cl22 0.00090 0.00162 -0.00016
Cl23 -0.00019 0.00071 0.00068
Cl24 0.00016 0.00105 0.00003
Cl25 0.00027 0.00006 -0.00116
Cl26 0.00049 -0.00061 -0.00043
Cl27 0.00042 0.00008 0.00093
Cl28 0.00075 0.00060 0.00016
K1 0.00097 -0.00061 -0.00113
K2 0.00121 -0.00023 -0.00043
Ca1 -0.00019 -0.00023 0.00030
Ca2 -0.00004 -0.00346 0.00138
Ca3 0.00100 -0.00046 0.00230
Ca4 -0.00061 0.00197 -0.00252
Ca5 0.00166 0.00228 0.00015
Ca6 -0.00089 0.00009 0.00123
Ca7 0.00019 0.00117 -0.00068
Ca8 0.00115 0.00011 -0.00041
Ca9 -0.00268 -0.00262 0.00082
Ca10 0.00002 -0.00264 0.00158
Ag1 -0.00077 0.00003 0.00057
Ag2 0.00069 0.00060 0.00090
Ag3 0.00035 0.00018 0.00040
Hg1 -0.00127 -0.00089 0.00023

Na2 moved by 0.00135 0.00457 -0.01422
Na1 0.00040 0.00084 -0.00082
Na2 -0.00581 -0.00720 0.01073
Cl1 0.00061 -0.00017 -0.00013
Cl2 -0.00034 -0.00072 -0.00341
Cl3 0.00006 0.00015 -0.00098
Cl4 0.00079 0.00013 0.00043
Cl5 -0.00079 0.00000 -0.00301
Cl6 -0.00062 -0.00061 0.00131
Cl7 -0.00167 -0.00051 0.00182
Cl8 0.00151 0.00109 -0.00063
Cl9 0.00057 -0.00165 0.00268
Cl10 0.00018 -0.00009 0.00237
Cl11 -0.00044 -0.00029 0.00219
Cl12 -0.00018 0.00095 -0.00085
Cl13 0.00029 0.00003 -0.00095
Cl14 0.00001 -0.00088 0.00041
Cl15 -0.00034 -0.00079 0.00085
Cl16 0.00193 -0.00017 -0.00523
Cl17 -0.00020 0.00052 -0.00173
Cl18 0.00227 0.00078 0.00041
Cl19 0.00002 0.00392 -0.00497
Cl20 -0.00063 0.00108 0.00154
Cl21 -0.00008 0.00078 0.00019
Cl22 0.00015 -0.00022 0.00040
Cl23 -0.00012 0.00130 0.00216
Cl24 0.00006 -0.00024 0.00334
Cl25 -0.00028 -0.00047 0.00227
Cl26 0.00006 -0.00183 -0.00055
Cl27 0.00117 0.00109 -0.00355
Cl28 0.00085 0.00185 0.00073
K1 0.00006 -0.00058 0.00216
K2 -0.00057 0.00049 0.00242
Ca1 -0.00071 0.00052 -0.00217
Ca2 -0.00064 0.00249 0.00150
Ca3 -0.00071 0.00213 -0.00670
Ca4 -0.00013 -0.00310 0.00199
Ca5 -0.00127 -0.00261 -0.00034
Ca6 0.00052 -0.00219 -0.00427
Ca7 -0.00035 -0.00017 0.00266
Ca8 0.00097 -0.00074 -0.00234
Ca9 0.00355 0.00283 -0.00205
Ca10 0.00139 0.00275 -0.00155
Ag1 -0.00054 -0.00051 -0.00041
Ag2 0.00060 -0.00090 0.00067
Ag3 -0.00049 0.00066 -0.00027
Hg1 -0.00107 0.00027 0.00171

Cl1 moved by 0.01500 0.00000 0.00000
Na1 0.00062 0.00058 0.00091
Na2 -0.00036 0.00064 0.00215
Cl1 -0.05667 0.00047 0.01144
Cl2 -0.00101 -0.00090 -0.00150
Cl3 -0.00030 0.00083 -0.00040
Cl4 0.00081 0.00061 0.00007
Cl5 -0.00025 0.00053 -0.00125
Cl6 -0.00026 -0.00052 0.00010
Cl7 -0.00065 -0.00043 -0.00061
Cl8 0.00148 -0.00242 -0.00005
Cl9 0.00049 -0.00097 0.00138
Cl10 0.00152 0.00177 0.00040
Cl11 0.00467 -0.00001 0.00414
Cl12 -0.00044 0.00023 -0.00010
Cl13 0.00433 0.00590 -0.00376
Cl14 -0.00075 -0.00014 -0.00029
Cl15 -0.00011 -0.00040 0.00078
Cl16 0.00061 -0.00054 -0.00154
Cl17 0.01290 0.00152 0.00114
Cl18 -0.00019 0.00010 -0.00020
Cl19 0.00091 -0.00096 -0.00598
Cl20 -0.00052 -0.00003 -0.00039
Cl21 0.00006 0.00030 -0.00017
Cl22 0.00398 -0.00603 0.00145
Cl23 -0.00193 0.00118 -0.00090
Cl24 -0.00041 0.00077 0.00215
Cl25 -0.00041 -0.00041 0.00045
Cl26 0.00060 -0.00118 -0.00059
Cl27 0.00025 0.00083 -0.00094
Cl28 0.00075 0.00122 0.00041
K1 0.00057 -0.00102 0.00089
K2 0.00212 0.00012 0.00148
Ca1 -0.00093 -0.00024 -0.00010
Ca2 0.00680 0.00166 -0.00067
Ca3 0.00016 0.00132 -0.00264
Ca4 0.02034 -0.00211 -0.00524
Ca5 -0.00009 -0.00016 0.00033
Ca6 0.00051 -0.00029 -0.00127
Ca7 -0.00154 -0.00095 0.00042
Ca8 0.00392 -0.00199 -0.00343
Ca9 0.00036 0.00172 -0.00110
Ca10 0.00043 -0.00039 0.00137
Ag1 -0.00026 -0.00023 -0.00038
Ag2 0.00071 -0.00034 0.00110
Ag3 -0.00017 0.00042 0.00018
Hg1 -0.00268 -0.00008 0.00076

Cl1 moved by -0.01500 0.00000 0.00000
Na1 0.00056 0.00017 0.00059
Na2 -0.00076 -0.00079 0.00167
Cl1 0.05911 -0.00119 -0.01170
Cl2 0.00029 0.00011 -0.00336
Cl3 0.00046 0.00091 -0.00047
Cl4 0.00120 0.00003 0.00101
Cl5 -0.00065 0.00033 -0.00156
Cl6 -0.00068 -0.00052 0.00010
Cl7 -0.00062 0.00024 -0.00010
Cl8 -0.00139 0.00209 -0.00081
Cl9 0.00014 -0.00119 0.00145
Cl10 -0.00145 -0.00259 0.00240
Cl11 -0.00557 -0.00115 -0.00074
Cl12 -0.00029 0.00060 0.00043
Cl13 -0.00466 -0.00492 0.00279
Cl14 -0.00005 -0.00052 0.00022
Cl15 -0.00108 -0.00046 0.00063
Cl16 -0.00007 -0.00062 -0.00158
Cl17 -0.01309 -0.00169 -0.00353
Cl18 -0.00009 0.00037 0.00011
Cl19 -0.00126 0.00104 0.00198
Cl20 -0.00083 0.00136 0.00156
Cl21 -0.00066 0.00034 -0.00006
Cl22 -0.00290 0.00733 -0.00120
Cl23 0.00161 0.00083 0.00381
Cl24 0.00064 0.00008 0.00126
Cl25 0.00040 0.00001 0.00065
Cl26 -0.00005 -0.00126 -0.00039
Cl27 0.00118 0.00033 -0.00160
Cl28 0.00085 0.00123 0.00047
K1 0.00044 -0.00016 0.00014
K2 -0.00145 0.00016 0.00055
Ca1 0.00004 0.00052 -0.00175
Ca2 -0.00746 -0.00256 0.00351
Ca3 0.00013 0.00031 -0.00175
Ca4 -0.02332 0.00137 0.00514
Ca5 0.00049 -0.00018 -0.00049
Ca6 -0.00087 -0.00185 -0.00178
Ca7 0.00141 0.00191 0.00152
Ca8 -0.00106 0.00126 0.00016
Ca9 0.00048 -0.00152 -0.00014
Ca10 0.00098 0.00054 -0.00132
Ag1 -0.00106 -0.00025 0.00055
Ag2 0.00057 0.00004 0.00048
Ag3 0.00004 0.00042 -0.00003
Hg1 0.00036 -0.00052 0.00117

Cl1 moved by -0.00252 0.01479 0.00000
Na1 0.00062 0.00015 0.00051
Na2 -0.00030 -0.00128 0.00153
Cl1 0.01123 -0.05545 0.00627
Cl2 -0.00120 -0.00020 -0.00623
Cl3 -0.00038 0.00501 -0.00080
Cl4 0.00109 0.00000 0.00023
Cl5 -0.00049 0.00100 -0.00167
Cl6 -0.00047 -0.00040 -0.00005
Cl7 -0.00072 0.00043 0.00011
Cl8 -0.00129 0.00213 -0.00064
Cl9 0.00048 -0.00065 0.00155
Cl10 0.00108 0.00004 0.00020
Cl11 -0.00188 -0.00142 0.00062
Cl12 -0.00037 0.00060 0.00011
Cl13 0.00363 -0.00045 -0.00189
Cl14 -0.00029 -0.00061 -0.00002
Cl15 -0.00063 0.00059 0.00063
Cl16 0.00032 -0.00017 -0.00110
Cl17 -0.00110 -0.00147 -0.00096
Cl18 -0.00007 0.00066 0.00038
Cl19 -0.00148 -0.00003 0.00115
Cl20 -0.00088 0.00061 0.00108
Cl21 -0.00054 0.00012 -0.00053
Cl22 -0.00472 0.00581 -0.00024
Cl23 0.00014 -0.00058 0.00121
Cl24 0.00076 0.00305 0.00419
Cl25 -0.00010 0.00047 0.00076
Cl26 0.00022 -0.00160 -0.00064
Cl27 0.00132 0.00446 -0.00085
Cl28 0.00091 0.00121 0.00054
K1 0.00025 -0.00104 0.00086
K2 -0.00046 0.00142 0.00020
Ca1 -0.00048 -0.00005 -0.00014
Ca2 0.00057 0.03382 -0.00564
Ca3 -0.00010 -0.00198 -0.00223
Ca4 -0.00434 0.00453 0.00076
Ca5 0.00036 -0.00046 -0.00010
Ca6 -0.00004 -0.00056 -0.00298
Ca7 -0.00071 -0.00066 0.00059
Ca8 -0.00129 0.00531 0.00029
Ca9 0.00124 -0.00353 -0.00015
Ca10 0.00095 0.00060 -0.00089
Ag1 -0.00056 -0.00003 0.00068
Ag2 0.00041 -0.00017 0.00156
Ag3 -0.00010 0.00033 -0.00024
Hg1 -0.00058 0.00043 0.00197

Cl1 moved by 0.00252 -0.01479 0.00000
Na1 0.00057 0.00060 0.00100
Na2 -0.00082 0.00115 0.00228
Cl1 -0.00983 0.05773 -0.00724
Cl2 0.00051 -0.00060 0.00145
Cl3 0.00056 -0.00338 -0.00006
Cl4 0.00092 0.00064 0.00085
Cl5 -0.00040 -0.00013 -0.00113
Cl6 -0.00047 -0.00065 0.00024
Cl7 -0.00055 -0.00062 -0.00083
Cl8 0.00135 -0.00249 -0.00021
Cl9 0.00015 -0.00152 0.00128
Cl10 -0.00101 -0.00090 0.00261
Cl11 0.00098 0.00026 0.00282
Cl12 -0.00036 0.00022 0.00023
Cl13 -0.00394 0.00156 0.00087
Cl14 -0.00050 -0.00005 -0.00004
Cl15 -0.00056 -0.00146 0.00078
Cl16 0.00021 -0.00099 -0.00203
Cl17 0.00065 0.00123 -0.00154
Cl18 -0.00020 -0.00018 -0.00047
Cl19 0.00111 0.00008 -0.00518
Cl20 -0.00046 0.00074 0.00012
Cl21 -0.00005 0.00053 0.00032
Cl22 0.00588 -0.00450 0.00048
Cl23 -0.00045 0.00259 0.00170
Cl24 -0.00055 -0.00226 -0.00084
Cl25 0.00009 -0.00088 0.00033
Cl26 0.00033 -0.00084 -0.00035
Cl27 0.00015 -0.00323 -0.00167
Cl28 0.00069 0.00125 0.00035
K1 0.00077 -0.00014 0.00016
K2 0.00112 -0.00115 0.00181
Ca1 -0.00042 0.00035 -0.00172
Ca2 -0.00150 -0.03737 0.00924
Ca3 0.00040 0.00365 -0.00215
Ca4 0.00350 -0.00569 -0.00129
Ca5 0.00004 0.00012 -0.00008
Ca6 -0.00034 -0.00160 -0.00006
Ca7 0.00055 0.00168 0.00136
Ca8 0.00348 -0.00592 -0.00308
Ca9 -0.00042 0.00373 -0.00109
Ca10 0.00046 -0.00045 0.00095
Ag1 -0.00075 -0.00044 -0.00053
Ag2 0.00088 -0.00012 0.00000
Ag3 -0.00004 0.00051 0.00038
Hg1 -0.00177 -0.00106 -0.00003

Cl1 moved by -0.00135 -0.00457 0.01422
Na1 0.00059 0.00018 0.00057
Na2 -0.00060 -0.00040 0.00186
Cl1 0.01635 0.02591 -0.03331
Cl2 0.00108 -0.00292 0.00215
Cl3 0.00043 -0.00125 -0.00042
Cl4 0.00136 -0.00009 0.00157
Cl5 -0.00047 0.00001 -0.00118
Cl6 -0.00056 -0.00082 0.00040
Cl7 -0.00065 0.00033 0.00000
Cl8 0.00015 -0.00016 -0.00097
Cl9 0.00030 -0.00125 0.00161
Cl10 -0.00146 -0.00240 0.00219
Cl11 -0.00107 -0.00066 0.00105
Cl12 -0.00051 0.00061 0.00100
Cl13 -0.00443 -0.00189 0.00069
Cl14 -0.00020 -0.00055 0.00055
Cl15 -0.00058 -0.00080 0.00047
Cl16 0.00010 -0.00052 -0.00167
Cl17 -0.00059 0.00028 -0.00259
Cl18 -0.00010 0.00063 0.00033
Cl19 -0.00193 0.00110 0.00047
Cl20 -0.00088 0.00150 0.00128
Cl21 -0.00046 0.00023 0.00060
Cl22 0.00141 0.00139 -0.00154
Cl23 -0.00023 0.00111 0.01294
Cl24 0.00028 0.00145 0.00057
Cl25 0.00005 -0.00033 0.00029
Cl26 0.00036 -0.00120 0.00015
Cl27 0.00099 0.00038 -0.00175
Cl28 0.00106 0.00151 0.00083
K1 0.00061 -0.00013 0.00001
K2 0.00013 -0.00030 0.00327
Ca1 -0.00028 0.00082 -0.00238
Ca2 -0.00370 -0.01958 0.00995
Ca3 0.00025 0.00112 -0.00155
Ca4 -0.00541 -0.00168 0.00485
Ca5 0.00031 -0.00029 -0.00113
Ca6 -0.00055 -0.00307 -0.00242
Ca7 0.00031 0.00100 0.00229
Ca8 -0.00016 -0.00097 0.00313
Ca9 0.00008 0.00048 -0.00008
Ca10 0.00087 0.00052 -0.00157
Ag1 -0.00162 0.00006 -0.00100
Ag2 0.00123 0.00071 -0.00164
Ag3 -0.00009 0.00022 -0.00022
Hg1 -0.00178 -0.00029 0.00032

Cl1 moved by 0.00135 0.00457 -0.01422
Na1 0.00060 0.00057 0.00093
Na2 -0.00052 0.00026 0.00197
Cl1 -0.01549 -0.02555 0.03348
Cl2 -0.00176 0.00203 -0.00686
Cl3 -0.00026 0.00294 -0.00044
Cl4 0.00063 0.00074 -0.00050
Cl5 -0.00042 0.00084 -0.00163
Cl6 -0.00038 -0.00022 -0.00020
Cl7 -0.00062 -0.00052 -0.00071
Cl8 -0.00006 -0.00022 0.00012
Cl9 0.00033 -0.00092 0.00122
Cl10 0.00155 0.00158 0.00062
Cl11 0.00019 -0.00050 0.00240
Cl12 -0.00021 0.00020 -0.00068
Cl13 0.00410 0.00294 -0.00172
Cl14 -0.00059 -0.00011 -0.00062
Cl15 -0.00061 -0.00007 0.00094
Cl16 0.00043 -0.00064 -0.00146
Cl17 0.00018 -0.00051 0.00009
Cl18 -0.00018 -0.00016 -0.00041
Cl19 0.00154 -0.00101 -0.00450
Cl20 -0.00045 -0.00015 -0.00009
Cl21 -0.00011 0.00041 -0.00081
Cl22 -0.00038 0.00004 0.00177
Cl23 -0.00006 0.00089 -0.01048
Cl24 -0.00006 -0.00062 0.00282
Cl25 -0.00006 -0.00007 0.00082
Cl26 0.00020 -0.00124 -0.00114
Cl27 0.00045 0.00078 -0.00080
Cl28 0.00053 0.00094 0.00005
K1 0.00042 -0.00104 0.00102
K2 0.00058 0.00062 -0.00109
Ca1 -0.00063 -0.00053 0.00052
Ca2 0.00299 0.01788 -0.00710
Ca3 0.00005 0.00054 -0.00285
Ca4 0.00469 0.00058 -0.00546
Ca5 0.00008 -0.00004 0.00096
Ca6 0.00019 0.00095 -0.00064
Ca7 -0.00047 0.00000 -0.00034
Ca8 0.00258 0.00029 -0.00604
Ca9 0.00075 -0.00029 -0.00115
Ca10 0.00054 -0.00037 0.00162
Ag1 0.00032 -0.00053 0.00115
Ag2 0.00005 -0.00102 0.00323
Ag3 -0.00005 0.00061 0.00036
Hg1 -0.00057 -0.00033 0.00163

Cl2 moved by 0.01500 0.00000 0.00000
Na1 0.00072 0.00065 0.00078
Na2 -0.00039 -0.00018 0.00189
Cl1 -0.00004 -0.00116 0.00105
Cl2 -0.03044 -0.00428 -0.00343
Cl3 -0.00064 0.00241 0.00045
Cl4 0.00904 -0.00053 0.00076
Cl5 0.00051 -0.00517 -0.00135
Cl6 -0.00025 -0.00074 0.00015
Cl7 -0.00021 0.00009 -0.00021
Cl8 0.00032 -0.00011 -0.00042
Cl9 0.00024 -0.00113 0.00209
Cl10 -0.00008 -0.00039 0.00125
Cl11 -0.00023 -0.00066 0.00189
Cl12 -0.00105 0.00283 -0.00043
Cl13 0.00772 -0.00028 0.00029
Cl14 -0.00085 -0.00201 -0.00139
Cl15 -0.00023 -0.00033 0.00059
Cl16 0.00079 -0.00030 -0.00193
Cl17 -0.00004 0.00090 -0.00226
Cl18 -0.00064 0.00015 0.00006
Cl19 0.00075 -0.00091 -0.00208
Cl20 -0.00088 0.00069 0.00041
Cl21 -0.00039 0.00003 0.00115
Cl22 -0.00005 0.00021 -0.00251
Cl23 -0.00048 0.00048 0.00248
Cl24 0.00042 0.00091 0.00309
Cl25 -0.00028 -0.00029 0.00048
Cl26 0.00102 0.00068 0.00236
Cl27 0.00048 0.00022 -0.00147
Cl28 0.00115 0.00160 0.00071
K1 -0.00215 -0.00211 0.00057
K2 0.00140 0.00287 0.00116
Ca1 0.00053 0.00064 -0.00167
Ca2 0.00382 0.00101 0.00624
Ca3 -0.00028 0.00040 -0.00273
Ca4 -0.00182 0.00026 -0.00075
Ca5 0.00143 -0.00007 -0.00144
Ca6 -0.00037 -0.00125 -0.00137
Ca7 -0.00025 0.00010 0.00127
Ca8 0.00165 -0.00053 -0.00106
Ca9 0.00146 0.00072 0.00076
Ca10 -0.00167 0.00082 0.00026
Ag1 -0.00076 -0.00042 0.00053
Ag2 0.00139 0.00245 -0.00582
Ag3 -0.00023 0.00023 -0.00016
Hg1 0.00986 0.00148 -0.00023

Cl2 moved by -0.01500 0.00000 0.00000
Na1 0.00047 0.00010 0.00073
Na2 -0.00073 0.00003 0.00193
Cl1 0.00125 0.00079 -0.00119
Cl2 0.02864 0.00355 -0.00137
Cl3 0.00081 -0.00069 -0.00130
Cl4 -0.00706 0.00116 0.00039
Cl5 -0.00139 0.00587 -0.00145
Cl6 -0.00069 -0.00030 0.00006
Cl7 -0.00105 -0.00028 -0.00050
Cl8 -0.00023 -0.00025 -0.00043
Cl9 0.00039 -0.00103 0.00075
Cl10 0.00014 -0.00046 0.00157
Cl11 -0.00067 -0.00050 0.00154
Cl12 0.00033 -0.00198 0.00075
Cl13 -0.00805 0.00136 -0.00142
Cl14 0.00007 0.00132 0.00131
Cl15 -0.00095 -0.00055 0.00082
Cl16 -0.00026 -0.00086 -0.00121
Cl17 -0.00036 -0.00110 -0.00025
Cl18 0.00036 0.00033 -0.00014
Cl19 -0.00110 0.00100 -0.00196
Cl20 -0.00046 0.00066 0.00078
Cl21 -0.00025 0.00061 -0.00135
Cl22 0.00108 0.00119 0.00271
Cl23 0.00018 0.00153 0.00037
Cl24 -0.00020 -0.00009 0.00031
Cl25 0.00027 -0.00012 0.00062
Cl26 -0.00047 -0.00305 -0.00328
Cl27 0.00096 0.00094 -0.00108
Cl28 0.00045 0.00085 0.00018
K1 0.00315 0.00095 0.00045
K2 -0.00076 -0.00264 0.00084
Ca1 -0.00141 -0.00033 -0.00019
Ca2 -0.00444 -0.00202 -0.00346
Ca3 0.00057 0.00126 -0.00167
Ca4 0.00105 -0.00141 0.00021
Ca5 -0.00101 -0.00028 0.00124
Ca6 -0.00001 -0.00089 -0.00167
Ca7 0.00009 0.00090 0.00068
Ca8 0.00048 -0.00010 -0.00169
Ca9 -0.00061 -0.00053 -0.00198
Ca10 0.00305 -0.00068 -0.00023
Ag1 -0.00054 -0.00005 -0.00038
Ag2 -0.00003 -0.00280 0.00755
Ag3 0.00010 0.00060 0.00030
Hg1 -0.01114 -0.00201 0.00211

Cl2 moved by -0.00252 0.01479 0.00000
Na1 0.00065 -0.00007 0.00047
Na2 -0.00045 -0.00125 0.00186
Cl1 0.00020 0.00010 -0.00288
Cl2 0.00068 -0.02763 -0.00272
Cl3 0.00044 0.00313 0.00194
Cl4 0.00141 -0.00069 0.00046
Cl5 -0.00304 0.00247 -0.00132
Cl6 -0.00049 -0.00058 0.00033
Cl7 -0.00066 0.00057 -0.00017
Cl8 0.00005 0.00051 -0.00056
Cl9 0.00051 -0.00091 0.00167
Cl10 0.00011 -0.00042 0.00139
Cl11 -0.00052 -0.00068 0.00131
Cl12 -0.00003 0.00418 -0.00143
Cl13 -0.00044 -0.00062 -0.00072
Cl14 -0.00075 0.00092 0.00240
Cl15 -0.00056 -0.00012 0.00087
Cl16 0.00039 0.00003 -0.00154
Cl17 0.00027 -0.00028 -0.00152
Cl18 -0.00026 0.00131 0.00030
Cl19 -0.00128 0.00091 -0.00212
Cl20 -0.00073 0.00069 0.00043
Cl21 -0.00186 -0.00031 -0.00183
Cl22 -0.00005 -0.00020 0.00136
Cl23 -0.00022 0.00046 0.00138
Cl24 0.00021 0.00053 0.00218
Cl25 -0.00017 0.00003 0.00105
Cl26 0.00124 -0.00128 -0.00013
Cl27 0.00062 0.00175 -0.00159
Cl28 0.00079 0.00134 0.00029
K1 -0.00054 -0.00088 0.00059
K2 0.00149 0.01257 0.00027
Ca1 -0.00113 0.00077 -0.00162
Ca2 0.00132 0.00400 0.00706
Ca3 -0.00018 0.00022 -0.00319
Ca4 0.00055 -0.00038 0.00063
Ca5 0.00095 -0.00105 0.00098
Ca6 -0.00049 -0.00117 -0.00076
Ca7 -0.00034 -0.00041 0.00111
Ca8 0.00048 0.00045 -0.00070
Ca9 0.00121 -0.00089 -0.00174
Ca10 0.00157 0.00030 -0.00089
Ag1 -0.00045 -0.00011 0.00024
Ag2 0.00316 0.00156 -0.00442
Ag3 -0.00017 -0.00002 -0.00004
Hg1 -0.00351 0.00114 0.00130

Cl2 moved by 0.00252 -0.01479 0.00000
Na1 0.00054 0.00081 0.00103
Na2 -0.00066 0.00111 0.00195
Cl1 0.00098 -0.00046 0.00267
Cl2 -0.00151 0.02585 -0.00218
Cl3 -0.00029 -0.00148 -0.00286
Cl4 0.00062 0.00133 0.00060
Cl5 0.00223 -0.00166 -0.00149
Cl6 -0.00045 -0.00047 -0.00013
Cl7 -0.00061 -0.00076 -0.00054
Cl8 0.00003 -0.00088 -0.00030
Cl9 0.00013 -0.00126 0.00116
Cl10 -0.00005 -0.00044 0.00143
Cl11 -0.00038 -0.00048 0.00213
Cl12 -0.00072 -0.00343 0.00180
Cl13 0.00014 0.00168 -0.00028
Cl14 -0.00005 -0.00158 -0.00243
Cl15 -0.00062 -0.00074 0.00054
Cl16 0.00014 -0.00119 -0.00159
Cl17 -0.00066 0.00004 -0.00097
Cl18 -0.00002 -0.00082 -0.00038
Cl19 0.00090 -0.00083 -0.00192
Cl20 -0.00061 0.00066 0.00077
Cl21 0.00126 0.00097 0.00161
Cl22 0.00109 0.00161 -0.00111
Cl23 -0.00010 0.00155 0.00147
Cl24 0.00001 0.00029 0.00122
Cl25 0.00016 -0.00043 0.00005
Cl26 -0.00068 -0.00117 -0.00086
Cl27 0.00082 -0.00056 -0.00096
Cl28 0.00081 0.00111 0.00060
K1 0.00156 -0.00030 0.00044
K2 -0.00071 -0.01148 0.00169
Ca1 0.00022 -0.00047 -0.00024
Ca2 -0.00197 -0.00488 -0.00403
Ca3 0.00048 0.00144 -0.00120
Ca4 -0.00129 -0.00073 -0.00118
Ca5 -0.00055 0.00070 -0.00116
Ca6 0.00012 -0.00097 -0.00229
Ca7 0.00017 0.00141 0.00084
Ca8 0.00164 -0.00107 -0.00205
Ca9 -0.00038 0.00107 0.00051
Ca10 -0.00015 -0.00014 0.00094
Ag1 -0.00086 -0.00037 -0.00008
Ag2 -0.00187 -0.00174 0.00593
Ag3 0.00004 0.00086 0.00018
Hg1 0.00108 -0.00172 0.00065

Cl2 moved by -0.00135 -0.00457 0.01422
Na1 0.00060 -0.00032 0.00010
Na2 -0.00064 0.00023 0.00291
Cl1 0.00168 -0.00363 0.00401
Cl2 0.00320 0.00848 -0.07437
Cl3 0.00015 0.00319 -0.00067
Cl4 -0.00661 0.00137 0.00051
Cl5 0.00011 -0.00010 -0.00291
Cl6 -0.00039 0.00007 0.00083
Cl7 -0.00091 0.00019 0.00008
Cl8 0.00022 -0.00032 -0.00028
Cl9 0.00072 -0.00061 0.00205
Cl10 -0.00019 -0.00079 0.00250
Cl11 -0.00043 -0.00090 0.00325
Cl12 -0.00066 -0.00606 0.00101
Cl13 0.00352 0.00040 -0.00122
Cl14 -0.00130 0.00501 0.00331
Cl15 -0.00059 -0.00017 0.00069
Cl16 0.00016 -0.00076 -0.00226
Cl17 -0.00059 -0.00031 -0.00147
Cl18 0.00015 -0.00013 -0.00037
Cl19 0.00013 -0.00012 -0.00338
Cl20 -0.00083 0.00050 0.00181
Cl21 0.00700 -0.00126 0.00579
Cl22 -0.00287 0.00197 0.00359
Cl23 0.00050 0.00194 0.00019
Cl24 0.00067 0.00173 0.00569
Cl25 -0.00011 0.00019 0.00132
Cl26 0.00057 -0.00050 -0.00078
Cl27 0.00060 0.00042 -0.00144
Cl28 0.00110 0.00070 0.00069
K1 0.00097 -0.00044 0.00198
K2 0.00013 -0.00408 0.00301
Ca1 -0.00147 -0.00150 -0.00280
Ca2 0.00610 0.00286 0.02944
Ca3 -0.00011 -0.00044 -0.00348
Ca4 -0.00221 0.00051 -0.00041
Ca5 -0.00101 0.00189 -0.00016
Ca6 0.00041 -0.00058 -0.00443
Ca7 0.00003 0.00088 0.00106
Ca8 0.00267 0.00108 -0.00425
Ca9 0.00119 -0.00160 -0.00004
Ca10 0.00178 -0.00142 0.00080
Ag1 -0.00153 0.00020 -0.00136
Ag2 -0.00818 -0.00761 0.02482
Ag3 -0.00012 0.00036 0.00015
Hg1 -0.00359 -0.00053 0.00451

Cl2 moved by 0.00135 0.00457 -0.01422
Na1 0.00059 0.00107 0.00141
Na2 -0.00047 -0.00036 0.00091
Cl1 -0.00052 0.00335 -0.00428
Cl2 -0.00253 -0.00828 0.06925
Cl3 0.00002 -0.00150 -0.00017
Cl4 0.00852 -0.00071 0.00056
Cl5 -0.00101 0.00097 0.00010
Cl6 -0.00055 -0.00111 -0.00064
Cl7 -0.00036 -0.00038 -0.00080
Cl8 -0.00013 -0.00004 -0.00057
Cl9 -0.00008 -0.00156 0.00078
Cl10 0.00025 -0.00006 0.00032
Cl11 -0.00047 -0.00026 0.00019
Cl12 -0.00007 0.00676 -0.00068
Cl13 -0.00384 0.00067 0.00024
Cl14 0.00049 -0.00557 -0.00333
Cl15 -0.00060 -0.00070 0.00073
Cl16 0.00037 -0.00040 -0.00087
Cl17 0.00021 0.00009 -0.00102
Cl18 -0.00042 0.00060 0.00028
Cl19 -0.00048 0.00019 -0.00066
Cl20 -0.00051 0.00085 -0.00063
Cl21 -0.00741 0.00187 -0.00586
Cl22 0.00398 -0.00061 -0.00345
Cl23 -0.00079 0.00013 0.00255
Cl24 -0.00046 -0.00093 -0.00237
Cl25 0.00010 -0.00060 -0.00021
Cl26 -0.00003 -0.00193 -0.00021
Cl27 0.00084 0.00075 -0.00110
Cl28 0.00051 0.00175 0.00020
K1 0.00005 -0.00074 -0.00095
K2 0.00053 0.00439 -0.00098
Ca1 0.00057 0.00178 0.00095
Ca2 -0.00739 -0.00436 -0.02826
Ca3 0.00041 0.00211 -0.00092
Ca4 0.00147 -0.00164 -0.00016
Ca5 0.00140 -0.00222 -0.00001
Ca6 -0.00078 -0.00158 0.00139
Ca7 -0.00019 0.00012 0.00089
Ca8 -0.00054 -0.00173 0.00153
Ca9 -0.00036 0.00181 -0.00121
Ca10 -0.00037 0.00158 -0.00073
Ag1 0.00020 -0.00067 0.00152
Ag2 0.00866 0.00673 -0.02117
Ag3 -0.00001 0.00047 0.00000
Hg1 0.00123 -0.00009 -0.00255

Cl3 moved by 0.01500 0.00000 0.00000
Na1 0.00026 0.00016 0.00123
Na2 0.00121 -0.00048 0.00196
Cl1 0.00021 -0.00073 0.00007
Cl2 -0.00108 -0.00017 -0.00233
Cl3 -0.05353 0.00213 0.00759
Cl4 0.00109 0.00011 0.00042
Cl5 0.00309 0.00165 0.00192
Cl6 -0.00064 -0.00026 0.00038
Cl7 -0.00095 0.00011 -0.00047
Cl8 0.00011 0.00273 0.00012
Cl9 0.00081 -0.00105 0.00187
Cl10 0.00023 -0.00026 0.00139
Cl11 -0.00010 -0.00047 0.00180
Cl12 -0.00113 0.00040 -0.00009
Cl13 0.00114 -0.00140 -0.00056
Cl14 -0.00036 -0.00045 -0.00017
Cl15 0.01185 0.00075 0.00200
Cl16 0.00124 0.00035 -0.00210
Cl17 0.00022 0.00013 -0.00119
Cl18 0.00005 0.00014 0.00017
Cl19 -0.00036 -0.00006 -0.00216
Cl20 -0.00085 0.00076 0.00035
Cl21 -0.00029 0.00045 0.00001
Cl22 0.00210 0.00576 -0.00162
Cl23 -0.00032 0.00089 0.00136
Cl24 -0.00073 -0.00130 0.00446
Cl25 0.00077 -0.00171 -0.00525
Cl26 0.00034 -0.00104 -0.00040
Cl27 0.00384 -0.00297 -0.00095
Cl28 0.00116 0.00115 0.00051
K1 0.00304 -0.00133 -0.00125
K2 0.00031 0.00039 0.00080
Ca1 -0.00072 -0.00004 -0.00099
Ca2 0.00455 -0.00031 0.00120
Ca3 0.00419 -0.00028 -0.00295
Ca4 -0.00039 -0.00036 -0.00032
Ca5 0.00047 0.00004 -0.00105
Ca6 0.00032 -0.00096 -0.00191
Ca7 -0.00223 -0.00058 0.00118
Ca8 0.00119 -0.00137 -0.00072
Ca9 0.02109 0.00063 -0.00629
Ca10 0.00088 0.00016 0.00015
Ag1 -0.00069 -0.00024 0.00010
Ag2 0.00080 0.00002 0.00083
Ag3 -0.00028 0.00036 0.00023
Hg1 -0.00188 -0.00142 0.00067

Cl3 moved by -0.01500 0.00000 0.00000
Na1 0.00093 0.00058 0.00028
Na2 -0.00232 0.00034 0.00186
Cl1 0.00097 0.00035 -0.00023
Cl2 0.00037 -0.00067 -0.00249
Cl3 0.05205 -0.00014 -0.00795
Cl4 0.00092 0.00054 0.00066
Cl5 -0.00391 -0.00077 -0.00465
Cl6 -0.00030 -0.00078 -0.00018
Cl7 -0.00032 -0.00029 -0.00023
Cl8 0.00001 -0.00307 -0.00097
Cl9 -0.00017 -0.00111 0.00096
Cl10 -0.00017 -0.00060 0.00143
Cl11 -0.00080 -0.00069 0.00163
Cl12 0.00040 0.00042 0.00039
Cl13 -0.00143 0.00249 -0.00046
Cl14 -0.00043 -0.00021 0.00011
Cl15 -0.01322 -0.00169 -0.00068
Cl16 -0.00070 -0.00151 -0.00102
Cl17 -0.00061 -0.00035 -0.00130
Cl18 -0.00033 0.00033 -0.00025
Cl19 0.00001 0.00013 -0.00189
Cl20 -0.00049 0.00060 0.00084
Cl21 -0.00030 0.00020 -0.00022
Cl22 -0.00104 -0.00429 0.00183
Cl23 0.00001 0.00112 0.00147
Cl24 0.00097 0.00210 -0.00104
Cl25 -0.00081 0.00129 0.00631
Cl26 0.00022 -0.00139 -0.00059
Cl27 -0.00238 0.00408 -0.00158
Cl28 0.00045 0.00130 0.00038
K1 -0.00226 0.00021 0.00249
K2 0.00035 -0.00013 0.00119
Ca1 -0.00018 0.00034 -0.00086
Ca2 -0.00521 -0.00080 0.00171
Ca3 -0.00394 0.00190 -0.00156
Ca4 -0.00036 -0.00077 -0.00023
Ca5 -0.00006 -0.00037 0.00086
Ca6 -0.00070 -0.00117 -0.00114
Ca7 0.00205 0.00161 0.00077
Ca8 0.00093 0.00073 -0.00202
Ca9 -0.01826 -0.00053 0.00451
Ca10 0.00053 -0.00002 -0.00010
Ag1 -0.00062 -0.00023 0.00005
Ag2 0.00048 -0.00031 0.00075
Ag3 0.00014 0.00047 -0.00009
Hg1 -0.00046 0.00079 0.00126

Cl3 moved by -0.00252 0.01479 0.00000
Na1 0.00074 0.00073 0.00039
Na2 -0.00106 0.00021 0.00287
Cl1 0.00062 0.00414 -0.00096
Cl2 0.00132 0.00213 0.00102
Cl3 0.01012 -0.06102 0.00317
Cl4 0.00087 0.00053 0.00097
Cl5 -0.00092 -0.00106 -0.00202
Cl6 -0.00042 0.00000 0.00082
Cl7 -0.00049 -0.00047 -0.00050
Cl8 0.00300 0.00889 0.00190
Cl9 0.00046 -0.00135 0.00184
Cl10 0.00026 0.00030 0.00190
Cl11 -0.00033 0.00001 0.00165
Cl12 -0.00016 -0.00055 -0.00120
Cl13 -0.00314 0.00279 0.00008
Cl14 -0.00046 0.00017 0.00036
Cl15 -0.00127 -0.00167 0.00078
Cl16 0.00111 -0.00018 -0.00271
Cl17 -0.00001 0.00128 -0.00127
Cl18 -0.00024 0.00011 -0.00049
Cl19 -0.00014 0.00098 -0.00214
Cl20 -0.00048 0.00044 0.00009
Cl21 -0.00012 0.00034 0.00013
Cl22 0.00434 0.00227 -0.00140
Cl23 -0.00010 0.00124 0.00104
Cl24 -0.00079 0.00146 -0.00486
Cl25 -0.00215 -0.00087 0.00480
Cl26 0.00037 -0.00065 -0.00006
Cl27 -0.00374 0.00397 -0.00124
Cl28 0.00059 0.00096 0.00010
K1 -0.00090 0.00152 0.00144
K2 0.00030 -0.00115 0.00104
Ca1 -0.00062 -0.00018 -0.00164
Ca2 -0.00192 0.03081 -0.00400
Ca3 -0.00174 0.00601 -0.00371
Ca4 0.00069 -0.00461 0.00014
Ca5 0.00043 0.00042 0.00045
Ca6 -0.00083 -0.00116 0.00036
Ca7 -0.00042 -0.00033 0.00069
Ca8 0.00036 -0.00188 -0.00050
Ca9 -0.00218 0.00626 0.00039
Ca10 0.00069 -0.00046 -0.00035
Ag1 -0.00058 -0.00054 -0.00003
Ag2 0.00079 0.00009 0.00005
Ag3 -0.00009 0.00039 0.00055
Hg1 -0.00174 -0.00031 0.00002

Cl3 moved by 0.00252 -0.01479 0.00000
Na1 0.00045 0.00002 0.00110
Na2 -0.00004 -0.00055 0.00110
Cl1 0.00058 -0.00442 0.00077
Cl2 -0.00199 -0.00291 -0.00577
Cl3 -0.00984 0.06057 -0.00356
Cl4 0.00114 0.00011 0.00011
Cl5 0.00000 0.00190 -0.00081
Cl6 -0.00052 -0.00103 -0.00061
Cl7 -0.00078 0.00028 -0.00021
Cl8 -0.00301 -0.00947 -0.00285
Cl9 0.00017 -0.00082 0.00100
Cl10 -0.00019 -0.00114 0.00092
Cl11 -0.00057 -0.00117 0.00178
Cl12 -0.00057 0.00137 0.00150
Cl13 0.00279 -0.00170 -0.00108
Cl14 -0.00033 -0.00083 -0.00042
Cl15 0.00012 0.00082 0.00064
Cl16 -0.00058 -0.00097 -0.00042
Cl17 -0.00039 -0.00151 -0.00122
Cl18 -0.00003 0.00037 0.00041
Cl19 -0.00022 -0.00091 -0.00190
Cl20 -0.00086 0.00091 0.00109
Cl21 -0.00046 0.00031 -0.00034
Cl22 -0.00325 -0.00089 0.00163
Cl23 -0.00021 0.00077 0.00179
Cl24 0.00100 -0.00066 0.00818
Cl25 0.00213 0.00050 -0.00368
Cl26 0.00018 -0.00178 -0.00092
Cl27 0.00528 -0.00284 -0.00131
Cl28 0.00101 0.00149 0.00078
K1 0.00190 -0.00270 -0.00039
K2 0.00035 0.00140 0.00095
Ca1 -0.00028 0.00047 -0.00022
Ca2 0.00115 -0.02929 0.00643
Ca3 0.00199 -0.00438 -0.00078
Ca4 -0.00142 0.00348 -0.00070
Ca5 -0.00003 -0.00076 -0.00062
Ca6 0.00045 -0.00097 -0.00340
Ca7 0.00026 0.00129 0.00126
Ca8 0.00175 0.00125 -0.00223
Ca9 0.00303 -0.00602 -0.00161
Ca10 0.00072 0.00060 0.00039
Ag1 -0.00072 0.00006 0.00019
Ag2 0.00050 -0.00038 0.00152
Ag3 -0.00005 0.00044 -0.00040
Hg1 -0.00061 -0.00030 0.00191

Cl3 moved by -0.00135 -0.00457 0.01422
Na1 0.00083 0.00079 -0.00034
Na2 -0.00071 0.00083 0.00250
Cl1 0.00068 -0.00178 0.00006
Cl2 0.00007 0.00122 -0.00286
Cl3 0.01194 0.02388 -0.03869
Cl4 0.00090 0.00079 0.00095
Cl5 0.00129 0.00135 -0.00118
Cl6 -0.00042 0.00036 0.00089
Cl7 -0.00057 -0.00022 0.00052
Cl8 -0.00021 -0.00055 -0.00220
Cl9 0.00098 -0.00102 0.00238
Cl10 -0.00007 -0.00042 0.00117
Cl11 -0.00048 -0.00078 0.00175
Cl12 -0.00026 0.00066 0.00669
Cl13 0.00070 0.00076 -0.00144
Cl14 -0.00038 -0.00007 0.00045
Cl15 -0.00023 0.00039 -0.00034
Cl16 -0.00110 -0.00182 -0.00104
Cl17 -0.00025 -0.00053 -0.00163
Cl18 0.00010 -0.00011 0.00050
Cl19 -0.00023 -0.00040 -0.00205
Cl20 -0.00077 0.00039 0.00160
Cl21 -0.00016 0.00073 0.00028
Cl22 -0.00206 -0.00215 0.00040
Cl23 -0.00021 0.00080 0.00216
Cl24 0.00152 -0.00474 0.00948
Cl25 -0.00464 0.00214 0.00639
Cl26 0.00031 -0.00130 -0.00014
Cl27 0.00280 -0.00021 -0.00236
Cl28 0.00105 0.00110 0.00125
K1 -0.00106 -0.00081 0.00293
K2 0.00035 0.00039 0.00108
Ca1 -0.00057 -0.00048 -0.00157
Ca2 -0.00074 -0.01546 0.00880
Ca3 -0.00091 -0.00169 0.00346
Ca4 -0.00073 0.00012 0.00026
Ca5 -0.00102 -0.00012 -0.00175
Ca6 0.00105 0.00028 -0.00541
Ca7 0.00004 0.00064 0.00246
Ca8 0.00127 0.00063 -0.00199
Ca9 -0.00727 -0.00183 0.00707
Ca10 0.00066 -0.00014 -0.00086
Ag1 -0.00065 -0.00040 -0.00037
Ag2 0.00068 -0.00096 0.00011
Ag3 -0.00009 0.00075 -0.00098
Hg1 -0.00147 -0.00100 0.00160

Cl3 moved by 0.00135 0.00457 -0.01422
Na1 0.00035 -0.00005 0.00184
Na2 -0.00040 -0.00115 0.00144
Cl1 0.00051 0.00141 -0.00023
Cl2 -0.00077 -0.00204 -0.00196
Cl3 -0.01158 -0.02233 0.03806
Cl4 0.00110 -0.00014 0.00012
Cl5 -0.00217 -0.00048 -0.00164
Cl6 -0.00052 -0.00141 -0.00069
Cl7 -0.00070 0.00003 -0.00122
Cl8 0.00031 0.00022 0.00135
Cl9 -0.00035 -0.00115 0.00045
Cl10 0.00013 -0.00043 0.00166
Cl11 -0.00043 -0.00037 0.00170
Cl12 -0.00046 0.00017 -0.00618
Cl13 -0.00098 0.00030 0.00041
Cl14 -0.00041 -0.00059 -0.00052
Cl15 -0.00095 -0.00124 0.00177
Cl16 0.00160 0.00064 -0.00208
Cl17 -0.00015 0.00030 -0.00086
Cl18 -0.00037 0.00059 -0.00059
Cl19 -0.00013 0.00047 -0.00200
Cl20 -0.00056 0.00096 -0.00040
Cl21 -0.00043 -0.00008 -0.00049
Cl22 0.00313 0.00356 -0.00014
Cl23 -0.00010 0.00122 0.00068
Cl24 -0.00137 0.00569 -0.00627
Cl25 0.00473 -0.00260 -0.00538
Cl26 0.00024 -0.00114 -0.00085
Cl27 -0.00136 0.00140 -0.00020
Cl28 0.00055 0.00136 -0.00036
K1 0.00194 -0.00034 -0.00180
K2 0.00030 -0.00014 0.00092
Ca1 -0.00033 0.00078 -0.00029
Ca2 0.00000 0.01492 -0.00584
Ca3 0.00101 0.00317 -0.00837
Ca4 -0.00002 -0.00124 -0.00081
Ca5 0.00140 -0.00022 0.00157
Ca6 -0.00143 -0.00241 0.00236
Ca7 -0.00019 0.00035 -0.00050
Ca8 0.00085 -0.00126 -0.00077
Ca9 0.00822 0.00196 -0.00824
Ca10 0.00075 0.00029 0.00091
Ag1 -0.00065 -0.00008 0.00052
Ag2 0.00061 0.00065 0.00147
Ag3 -0.00004 0.00009 0.00113
Hg1 -0.00087 0.00039 0.00035

Cl4 moved by 0.01500 0.00000 0.00000
Na1 0.00057 -0.00020 0.00045
Na2 -0.00055 0.00008 0.00218
Cl1 0.00040 -0.00012 0.00030
Cl2 0.00776 0.00138 -0.00910
Cl3 0.00017 0.00072 -0.00057
Cl4 -0.03640 0.00137 0.00273
Cl5 0.00016 0.00141 -0.00107
Cl6 -0.00038 -0.00338 -0.00223
Cl7 -0.00099 -0.00024 -0.00039
Cl8 -0.00003 -0.00011 -0.00055
Cl9 0.00080 -0.00104 0.00120
Cl10 0.00033 -0.00031 0.00149
Cl11 -0.00112 -0.00074 0.00198
Cl12 0.00112 -0.00232 -0.00019
Cl13 -0.00127 0.00057 -0.00036
Cl14 0.00326 0.00550 0.00221
Cl15 -0.00064 -0.00045 0.00072
Cl16 -0.00002 -0.00082 -0.00129
Cl17 -0.00021 -0.00067 -0.00065
Cl18 0.00047 0.00044 -0.00008
Cl19 -0.00047 0.00042 -0.00234
Cl20 -0.00027 0.00060 0.00053
Cl21 0.00402 0.00095 -0.00145
Cl22 0.00106 0.00063 0.00056
Cl23 0.00109 -0.00255 0.00799
Cl24 -0.00003 0.00006 0.00181
Cl25 -0.00016 -0.00020 0.00072
Cl26 0.00222 -0.00378 -0.00099
Cl27 0.00082 0.00076 -0.00124
Cl28 0.00002 0.00342 0.00018
K1 0.00112 -0.00118 0.00011
K2 -0.00040 -0.00018 0.00115
Ca1 -0.00318 0.00103 -0.00041
Ca2 0.00007 -0.00010 0.00212
Ca3 0.00028 0.00146 -0.00179
Ca4 0.00021 -0.00047 -0.00023
Ca5 -0.00132 -0.00133 0.00001
Ca6 0.00069 0.00050 -0.00151
Ca7 -0.00017 0.00059 0.00079
Ca8 -0.00036 -0.00035 -0.00206
Ca9 0.00012 -0.00007 -0.00116
Ca10 0.00371 0.00061 0.00000
Ag1 0.00181 0.00179 -0.00563
Ag2 0.01778 -0.00315 0.00445
Ag3 -0.00013 0.00049 0.00014
Hg1 -0.00197 -0.00100 0.00146

Cl4 moved by -0.01500 0.00000 0.00000
Na1 0.00062 0.00095 0.00106
Na2 -0.00056 -0.00021 0.00163
Cl1 0.00079 -0.00023 -0.00047
Cl2 -0.00835 -0.00217 0.00419
Cl3 0.00000 0.00097 -0.00030
Cl4 0.03683 -0.00034 -0.00205
Cl5 -0.00107 -0.00061 -0.00174
Cl6 -0.00052 0.00228 0.00240
Cl7 -0.00027 0.00002 -0.00033
Cl8 0.00012 -0.00025 -0.00031
Cl9 -0.00016 -0.00114 0.00164
Cl10 -0.00027 -0.00054 0.00132
Cl11 0.00022 -0.00043 0.00146
Cl12 -0.00183 0.00309 0.00052
Cl13 0.00100 0.00050 -0.00067
Cl14 -0.00402 -0.00604 -0.00223
Cl15 -0.00054 -0.00043 0.00069
Cl16 0.00056 -0.00034 -0.00184
Cl17 -0.00018 0.00047 -0.00186
Cl18 -0.00074 0.00004 0.00000
Cl19 0.00011 -0.00035 -0.00169
Cl20 -0.00107 0.00076 0.00066
Cl21 -0.00481 -0.00032 0.00129
Cl22 -0.00001 0.00077 -0.00034
Cl23 -0.00145 0.00452 -0.00506
Cl24 0.00024 0.00075 0.00156
Cl25 0.00015 -0.00021 0.00037
Cl26 -0.00170 0.00144 0.00005
Cl27 0.00062 0.00041 -0.00130
Cl28 0.00159 -0.00091 0.00072
K1 -0.00012 0.00004 0.00094
K2 0.00106 0.00042 0.00084
Ca1 0.00227 -0.00071 -0.00147
Ca2 -0.00075 -0.00088 0.00077
Ca3 0.00002 0.00022 -0.00259
Ca4 -0.00096 -0.00067 -0.00031
Ca5 0.00171 0.00097 -0.00022
Ca6 -0.00106 -0.00264 -0.00153
Ca7 0.00000 0.00040 0.00116
Ca8 0.00248 -0.00029 -0.00066
Ca9 0.00071 0.00027 -0.00005
Ca10 -0.00234 -0.00062 0.00000
Ag1 -0.00301 -0.00229 0.00583
Ag2 -0.01482 0.00255 -0.00248
Ag3 -0.00001 0.00033 -0.00001
Hg1 -0.00046 0.00042 0.00039

Cl4 moved by -0.00252 0.01479 0.00000
Na1 0.00034 -0.00044 0.00049
Na2 -0.00058 -0.00131 0.00167
Cl1 0.00092 -0.00046 -0.00064
Cl2 -0.00254 -0.00186 -0.00063
Cl3 -0.00014 0.00104 0.00011
Cl4 0.00791 -0.06382 -0.00602
Cl5 0.00020 0.00025 -0.00041
Cl6 -0.00252 0.00078 0.00474
Cl7 -0.00130 0.00500 0.00137
Cl8 -0.00014 -0.00004 -0.00026
Cl9 0.00023 -0.00036 0.00166
Cl10 -0.00025 -0.00100 0.00166
Cl11 -0.00101 -0.00142 0.00196
Cl12 -0.00184 0.00303 0.00033
Cl13 0.00006 -0.00038 -0.00053
Cl14 0.00342 -0.00016 0.00131
Cl15 -0.00066 -0.00014 0.00112
Cl16 0.00027 0.00051 -0.00147
Cl17 -0.00031 -0.00028 -0.00156
Cl18 0.00005 0.00146 0.00015
Cl19 0.00053 0.00166 -0.00512
Cl20 -0.00079 0.00119 0.00041
Cl21 0.00141 -0.00136 0.00003
Cl22 0.00039 0.00068 -0.00005
Cl23 -0.00326 0.00281 -0.00348
Cl24 0.00015 0.00102 0.00157
Cl25 0.00020 0.00009 0.00112
Cl26 -0.00366 0.00074 -0.00117
Cl27 0.00081 0.00094 -0.00130
Cl28 0.00202 0.00907 -0.00058
K1 -0.00038 0.00510 0.00461
K2 0.00010 0.00007 0.00163
Ca1 0.00038 0.00167 -0.00214
Ca2 -0.00038 -0.00022 0.00116
Ca3 0.00030 -0.00054 -0.00353
Ca4 -0.00023 0.00035 0.00135
Ca5 -0.00062 -0.00081 0.00000
Ca6 0.00077 -0.00419 -0.00066
Ca7 0.00010 0.00009 0.00081
Ca8 0.00201 0.00002 -0.00020
Ca9 0.00034 -0.00035 -0.00153
Ca10 0.00148 0.03651 0.00594
Ag1 0.00131 0.00272 -0.00453
Ag2 -0.00350 0.00184 0.00027
Ag3 0.00031 -0.00161 -0.00013
Hg1 -0.00189 0.00212 0.00045

Cl4 moved by 0.00252 -0.01479 0.00000
Na1 0.00085 0.00118 0.00101
Na2 -0.00054 0.00116 0.00215
Cl1 0.00028 0.00010 0.00047
Cl2 0.00183 0.00104 -0.00413
Cl3 0.00031 0.00066 -0.00097
Cl4 -0.00605 0.06214 0.00670
Cl5 -0.00110 0.00063 -0.00239
Cl6 0.00157 -0.00187 -0.00449
Cl7 0.00002 -0.00510 -0.00205
Cl8 0.00022 -0.00033 -0.00060
Cl9 0.00040 -0.00181 0.00118
Cl10 0.00031 0.00014 0.00116
Cl11 0.00009 0.00026 0.00150
Cl12 0.00114 -0.00223 0.00000
Cl13 -0.00037 0.00145 -0.00046
Cl14 -0.00418 -0.00054 -0.00137
Cl15 -0.00053 -0.00073 0.00030
Cl16 0.00026 -0.00167 -0.00167
Cl17 -0.00009 0.00004 -0.00093
Cl18 -0.00033 -0.00097 -0.00024
Cl19 -0.00087 -0.00157 0.00102
Cl20 -0.00055 0.00017 0.00078
Cl21 -0.00193 0.00201 -0.00024
Cl22 0.00066 0.00073 0.00029
Cl23 0.00294 -0.00076 0.00631
Cl24 0.00006 -0.00020 0.00182
Cl25 -0.00020 -0.00050 -0.00001
Cl26 0.00413 -0.00313 0.00016
Cl27 0.00063 0.00023 -0.00125
Cl28 -0.00047 -0.00676 0.00153
K1 0.00144 -0.00660 -0.00390
K2 0.00055 0.00019 0.00037
Ca1 -0.00128 -0.00135 0.00027
Ca2 -0.00030 -0.00077 0.00169
Ca3 0.00000 0.00220 -0.00087
Ca4 -0.00051 -0.00145 -0.00188
Ca5 0.00101 0.00044 -0.00018
Ca6 -0.00116 0.00202 -0.00241
Ca7 -0.00025 0.00091 0.00115
Ca8 0.00012 -0.00065 -0.00254
Ca9 0.00049 0.00053 0.00029
Ca10 0.00006 -0.03373 -0.00537
Ag1 -0.00263 -0.00313 0.00473
Ag2 0.00487 -0.00208 0.00131
Ag3 -0.00044 0.00245 0.00028
Hg1 -0.00048 -0.00274 0.00148

Cl4 moved by -0.00135 -0.00457 0.01422
Na1 0.00068 0.00051 0.00084
Na2 -0.00053 0.00038 0.00208
Cl1 0.00008 -0.00047 0.00091
Cl2 -0.00065 -0.00026 -0.00200
Cl3 0.00003 0.00120 -0.00005
Cl4 0.00667 0.01440 -0.04157
Cl5 0.00003 0.00208 -0.00196
Cl6 -0.00313 0.00828 0.00455
Cl7 -0.00043 -0.00145 -0.00101
Cl8 0.00005 -0.00064 0.00027
Cl9 -0.00009 -0.00079 0.00108
Cl10 0.00012 -0.00024 0.00216
Cl11 0.00150 0.00044 0.00021
Cl12 -0.00018 -0.00021 -0.00084
Cl13 -0.00126 -0.00010 0.00379
Cl14 -0.00074 0.00077 -0.00099
Cl15 -0.00078 -0.00018 0.00110
Cl16 0.00036 -0.00065 -0.00192
Cl17 -0.00008 -0.00084 -0.00036
Cl18 -0.00040 -0.00021 -0.00060
Cl19 -0.00055 -0.00175 -0.00121
Cl20 -0.00029 0.00005 0.00061
Cl21 -0.00546 0.00046 -0.00141
Cl22 0.00075 0.00066 0.00113
Cl23 0.00667 -0.00308 0.00771
Cl24 0.00002 0.00032 0.00265
Cl25 0.00033 0.00006 0.00105
Cl26 0.00128 -0.00241 -0.00247
Cl27 0.00065 0.00065 -0.00106
Cl28 -0.00011 -0.00640 -0.00076
K1 0.00025 0.00151 0.00347
K2 0.00038 0.00069 0.00107
Ca1 0.00074 -0.00121 0.00039
Ca2 0.00070 -0.00079 -0.00025
Ca3 0.00024 -0.00046 -0.00394
Ca4 -0.00025 0.00089 -0.00230
Ca5 0.00084 0.00049 0.00186
Ca6 -0.00089 0.00133 -0.00130
Ca7 -0.00002 0.00069 0.00026
Ca8 -0.00040 0.00017 -0.00408
Ca9 0.00023 -0.00045 -0.00163
Ca10 0.00055 -0.00369 0.00305
Ag1 -0.01011 -0.00939 0.02662
Ag2 0.00500 -0.00083 0.00166
Ag3 -0.00012 0.00151 0.00088
Hg1 -0.00165 -0.00107 0.00230

Cl4 moved by 0.00135 0.00457 -0.01422
Na1 0.00051 0.00025 0.00067
Na2 -0.00058 -0.00052 0.00173
Cl1 0.00111 0.00012 -0.00108
Cl2 -0.00006 -0.00057 -0.00276
Cl3 0.00014 0.00049 -0.00081
Cl4 -0.00394 -0.01284 0.04074
Cl5 -0.00092 -0.00124 -0.00084
Cl6 0.00216 -0.00918 -0.00429
Cl7 -0.00083 0.00124 0.00029
Cl8 0.00004 0.00028 -0.00112
Cl9 0.00072 -0.00138 0.00175
Cl10 -0.00006 -0.00062 0.00066
Cl11 -0.00234 -0.00157 0.00314
Cl12 -0.00056 0.00104 0.00117
Cl13 0.00099 0.00118 -0.00497
Cl14 -0.00009 -0.00146 0.00091
Cl15 -0.00040 -0.00069 0.00031
Cl16 0.00017 -0.00051 -0.00121
Cl17 -0.00031 0.00062 -0.00214
Cl18 0.00012 0.00068 0.00052
Cl19 0.00020 0.00186 -0.00284
Cl20 -0.00104 0.00130 0.00058
Cl21 0.00482 0.00019 0.00119
Cl22 0.00030 0.00075 -0.00090
Cl23 -0.00682 0.00503 -0.00477
Cl24 0.00020 0.00049 0.00072
Cl25 -0.00033 -0.00047 0.00005
Cl26 -0.00072 -0.00002 0.00151
Cl27 0.00080 0.00052 -0.00148
Cl28 0.00169 0.00873 0.00162
K1 0.00077 -0.00275 -0.00246
K2 0.00027 -0.00044 0.00092
Ca1 -0.00163 0.00150 -0.00224
Ca2 -0.00140 -0.00019 0.00312
Ca3 0.00005 0.00212 -0.00046
Ca4 -0.00049 -0.00203 0.00178
Ca5 -0.00044 -0.00083 -0.00204
Ca6 0.00052 -0.00346 -0.00174
Ca7 -0.00014 0.00031 0.00169
Ca8 0.00249 -0.00081 0.00132
Ca9 0.00060 0.00065 0.00040
Ca10 0.00084 0.00367 -0.00299
Ag1 0.00808 0.00822 -0.02439
Ag2 -0.00377 0.00056 -0.00016
Ag3 -0.00001 -0.00067 -0.00073
Hg1 -0.00072 0.00046 -0.00038

Cl5 moved by 0.01500 0.00000 0.00000
Na1 0.00067 0.00023 0.00078
Na2 -0.00158 -0.00112 0.00184
Cl1 0.00080 -0.00019 -0.00010
Cl2 0.00060 -0.00289 -0.00253
Cl3 0.00355 0.00097 0.00173
Cl4 0.00162 0.00110 0.00135
Cl5 -0.03438 -0.00443 0.00047
Cl6 -0.00050 -0.00038 0.00028
Cl7 -0.00036 0.00015 -0.00021
Cl8 0.00025 0.00001 -0.00047
Cl9 0.00025 -0.00106 0.00131
Cl10 -0.00005 -0.00051 0.00132
Cl11 -0.00058 -0.00056 0.00159
Cl12 0.00382 0.00085 -0.00214
Cl13 0.00067 0.00130 -0.00104
Cl14 -0.00027 -0.00020 -0.00001
Cl15 0.00052 -0.00140 -0.00139
Cl16 0.00085 -0.00146 -0.00155
Cl17 -0.00028 0.00017 -0.00163
Cl18 -0.00071 0.00131 -0.00047
Cl19 0.00004 0.00015 -0.00202
Cl20 -0.00020 0.00073 -0.00007
Cl21 -0.00056 -0.00053 -0.00073
Cl22 0.00027 -0.00032 0.00066
Cl23 0.00010 0.00079 0.00146
Cl24 0.00032 0.00031 0.00177
Cl25 0.00045 -0.00001 0.00117
Cl26 0.00022 -0.00083 0.00005
Cl27 -0.00033 0.00197 -0.00061
Cl28 0.00160 0.00052 0.00240
K1 0.01828 -0.00002 0.00063
K2 0.00060 -0.00006 0.00101
Ca1 -0.00028 0.00050 -0.00103
Ca2 -0.00165 0.00049 0.00116
Ca3 -0.00085 0.00053 -0.00267
Ca4 -0.00055 -0.00112 -0.00006
Ca5 0.00402 0.00255 -0.00788
Ca6 -0.00132 -0.00120 -0.00097
Ca7 0.00053 0.00112 0.00136
Ca8 0.00115 0.00012 -0.00114
Ca9 0.00346 0.00178 0.00507
Ca10 0.00044 -0.00050 -0.00020
Ag1 -0.00059 -0.00034 -0.00028
Ag2 -0.00002 0.00036 0.00112
Ag3 0.00023 0.00067 -0.00016
Hg1 -0.00025 0.00045 0.00081

Cl5 moved by -0.01500 0.00000 0.00000
Na1 0.00052 0.00052 0.00072
Na2 0.00046 0.00099 0.00198
Cl1 0.00040 -0.00016 -0.00007
Cl2 -0.00131 0.00213 -0.00227
Cl3 -0.00345 0.00071 -0.00267
Cl4 0.00039 -0.00044 -0.00026
Cl5 0.03222 0.00532 -0.00335
Cl6 -0.00045 -0.00067 -0.00008
Cl7 -0.00091 -0.00034 -0.00050
Cl8 -0.00016 -0.00037 -0.00039
Cl9 0.00039 -0.00111 0.00152
Cl10 0.00011 -0.00034 0.00150
Cl11 -0.00032 -0.00060 0.00184
Cl12 -0.00463 -0.00006 0.00255
Cl13 -0.00097 -0.00021 0.00002
Cl14 -0.00052 -0.00046 -0.00005
Cl15 -0.00170 0.00052 0.00278
Cl16 -0.00032 0.00028 -0.00159
Cl17 -0.00011 -0.00041 -0.00085
Cl18 0.00044 -0.00083 0.00039
Cl19 -0.00040 -0.00008 -0.00203
Cl20 -0.00113 0.00062 0.00125
Cl21 -0.00002 0.00118 0.00051
Cl22 0.00079 0.00172 -0.00042
Cl23 -0.00041 0.00122 0.00138
Cl24 -0.00010 0.00050 0.00160
Cl25 -0.00045 -0.00040 -0.00005
Cl26 0.00033 -0.00162 -0.00104
Cl27 0.00179 -0.00078 -0.00193
Cl28 0.00000 0.00193 -0.00149
K1 -0.01608 -0.00112 0.00042
K2 0.00005 0.00031 0.00098
Ca1 -0.00062 -0.00021 -0.00083
Ca2 0.00095 -0.00149 0.00171
Ca3 0.00114 0.00114 -0.00171
Ca4 -0.00020 -0.00001 -0.00050
Ca5 -0.00351 -0.00287 0.00765
Ca6 0.00095 -0.00093 -0.00209
Ca7 -0.00068 -0.00012 0.00060
Ca8 0.00097 -0.00076 -0.00161
Ca9 -0.00254 -0.00156 -0.00620
Ca10 0.00098 0.00065 0.00025
Ag1 -0.00071 -0.00013 0.00043
Ag2 0.00130 -0.00066 0.00046
Ag3 -0.00036 0.00017 0.00030
Hg1 -0.00211 -0.00118 0.00113

Cl5 moved by -0.00252 0.01479 0.00000
Na1 0.00053 0.00000 0.00104
Na2 -0.00169 -0.00095 0.00191
Cl1 0.00066 0.00040 -0.00032
Cl2 -0.00604 0.00118 -0.00309
Cl3 0.00070 -0.00045 -0.00014
Cl4 0.00191 0.00017 0.00223
Cl5 0.00034 -0.03214 0.00000
Cl6 -0.00045 -0.00005 0.00069
Cl7 -0.00036 0.00048 -0.00022
Cl8 0.00002 0.00050 -0.00029
Cl9 0.00013 -0.00069 0.00204
Cl10 -0.00008 0.00014 0.00186
Cl11 -0.00036 -0.00055 0.00138
Cl12 0.00076 -0.00078 -0.00064
Cl13 0.00176 0.00025 -0.00194
Cl14 -0.00034 0.00060 0.00035
Cl15 -0.00229 -0.00014 0.00251
Cl16 -0.00087 0.00088 -0.00193
Cl17 -0.00039 0.00209 -0.00271
Cl18 0.00011 0.00352 -0.00218
Cl19 0.00011 0.00110 -0.00211
Cl20 -0.00001 0.00054 -0.00094
Cl21 -0.00027 -0.00039 0.00109
Cl22 -0.00011 0.00062 -0.00227
Cl23 -0.00006 0.00039 0.00161
Cl24 0.00004 -0.00007 0.00117
Cl25 0.00061 0.00009 0.00170
Cl26 0.00008 0.00121 0.00207
Cl27 0.00109 0.00625 0.00175
Cl28 -0.00082 0.00101 -0.00144
K1 -0.00049 0.00045 0.00056
K2 0.00082 -0.00201 0.00113
Ca1 -0.00022 -0.00020 -0.00220
Ca2 -0.00025 0.00117 0.00358
Ca3 0.00029 0.00067 -0.00305
Ca4 -0.00084 -0.00221 0.00035
Ca5 0.00077 0.00333 -0.00313
Ca6 0.00006 -0.00081 -0.00066
Ca7 0.00159 -0.00213 -0.00033
Ca8 0.00110 -0.00040 -0.00058
Ca9 0.00028 0.00329 0.00095
Ca10 -0.00005 -0.00149 -0.00083
Ag1 -0.00068 0.00023 -0.00015
Ag2 0.00091 0.00048 -0.00014
Ag3 0.00061 -0.00083 0.00069
Hg1 0.00136 0.01526 0.00061

Cl5 moved by 0.00252 -0.01479 0.00000
Na1 0.00066 0.00074 0.00046
Na2 0.00057 0.00079 0.00191
Cl1 0.00053 -0.00076 0.00015
Cl2 0.00516 -0.00195 -0.00172
Cl3 -0.00051 0.00214 -0.00071
Cl4 0.00012 0.00046 -0.00113
Cl5 -0.00124 0.03182 -0.00278
Cl6 -0.00049 -0.00099 -0.00048
Cl7 -0.00091 -0.00066 -0.00048
Cl8 0.00007 -0.00085 -0.00056
Cl9 0.00050 -0.00148 0.00080
Cl10 0.00014 -0.00099 0.00096
Cl11 -0.00054 -0.00060 0.00205
Cl12 -0.00146 0.00160 0.00095
Cl13 -0.00202 0.00081 0.00089
Cl14 -0.00045 -0.00126 -0.00041
Cl15 0.00109 -0.00071 -0.00109
Cl16 0.00143 -0.00205 -0.00120
Cl17 -0.00001 -0.00228 0.00019
Cl18 -0.00040 -0.00307 0.00214
Cl19 -0.00047 -0.00102 -0.00194
Cl20 -0.00132 0.00081 0.00211
Cl21 -0.00032 0.00102 -0.00129
Cl22 0.00115 0.00077 0.00247
Cl23 -0.00025 0.00161 0.00122
Cl24 0.00018 0.00087 0.00220
Cl25 -0.00060 -0.00049 -0.00057
Cl26 0.00046 -0.00361 -0.00302
Cl27 0.00032 -0.00518 -0.00438
Cl28 0.00240 0.00145 0.00231
K1 0.00146 -0.00158 0.00047
K2 -0.00016 0.00225 0.00086
Ca1 -0.00068 0.00051 0.00033
Ca2 -0.00046 -0.00212 -0.00068
Ca3 0.00000 0.00099 -0.00136
Ca4 0.00009 0.00107 -0.00088
Ca5 -0.00039 -0.00357 0.00294
Ca6 -0.00043 -0.00133 -0.00237
Ca7 -0.00174 0.00310 0.00228
Ca8 0.00102 -0.00022 -0.00215
Ca9 0.00055 -0.00302 -0.00216
Ca10 0.00145 0.00162 0.00086
Ag1 -0.00062 -0.00070 0.00030
Ag2 0.00037 -0.00076 0.00170
Ag3 -0.00074 0.00165 -0.00055
Hg1 -0.00352 -0.01483 0.00134

Cl5 moved by -0.00135 -0.00457 0.01422
Na1 0.00090 0.00132 -0.00062
Na2 -0.00024 0.00032 0.00351
Cl1 0.00069 -0.00059 0.00016
Cl2 0.00132 -0.00046 -0.00364
Cl3 0.00251 0.00118 -0.00031
Cl4 0.00095 0.00126 -0.00031
Cl5 0.00644 0.01323 -0.08109
Cl6 -0.00025 -0.00005 0.00058
Cl7 -0.00076 -0.00099 -0.00009
Cl8 -0.00003 0.00037 -0.00055
Cl9 0.00061 -0.00144 0.00245
Cl10 -0.00002 -0.00005 0.00230
Cl11 -0.00059 -0.00054 0.00291
Cl12 -0.00467 0.00034 0.00102
Cl13 -0.00085 -0.00028 -0.00016
Cl14 -0.00055 -0.00045 0.00007
Cl15 -0.00404 0.00179 0.00343
Cl16 0.00048 -0.00097 -0.00306
Cl17 -0.00027 -0.00039 -0.00102
Cl18 -0.00027 -0.00451 0.00061
Cl19 -0.00028 -0.00027 -0.00263
Cl20 -0.00288 -0.00001 0.00521
Cl21 -0.00120 0.00451 0.00255
Cl22 0.00227 -0.00393 0.00401
Cl23 -0.00019 0.00143 0.00213
Cl24 0.00009 -0.00022 0.00329
Cl25 0.00195 0.00075 0.00446
Cl26 0.00043 -0.00229 -0.00180
Cl27 0.00104 0.00311 -0.00237
Cl28 0.00515 -0.00012 0.00415
K1 -0.00131 -0.00103 0.00289
K2 0.00016 0.00075 0.00178
Ca1 -0.00061 -0.00147 -0.00157
Ca2 -0.00146 0.00038 0.00118
Ca3 0.00007 0.00065 -0.00414
Ca4 -0.00047 -0.00012 -0.00077
Ca5 -0.00684 -0.00958 0.03328
Ca6 -0.00047 -0.00011 -0.00393
Ca7 0.00043 -0.00105 0.00182
Ca8 0.00132 0.00032 -0.00415
Ca9 0.00334 0.00383 0.02401
Ca10 0.00111 0.00025 0.00037
Ag1 -0.00099 -0.00119 -0.00076
Ag2 0.00121 -0.00120 0.00124
Ag3 -0.00102 0.00199 -0.00002
Hg1 -0.00216 -0.00446 0.00357

Cl5 moved by 0.00135 0.00457 -0.01422
Na1 0.00029 -0.00056 0.00213
Na2 -0.00088 -0.00047 0.00032
Cl1 0.00049 0.00023 -0.00032
Cl2 -0.00196 -0.00038 -0.00115
Cl3 -0.00235 0.00051 -0.00053
Cl4 0.00105 -0.00062 0.00136
Cl5 -0.00611 -0.01119 0.07723
Cl6 -0.00069 -0.00100 -0.00039
Cl7 -0.00051 0.00079 -0.00063
Cl8 0.00012 -0.00074 -0.00030
Cl9 0.00003 -0.00073 0.00037
Cl10 0.00008 -0.00080 0.00053
Cl11 -0.00031 -0.00062 0.00054
Cl12 0.00388 0.00049 -0.00070
Cl13 0.00055 0.00136 -0.00084
Cl14 -0.00025 -0.00022 -0.00014
Cl15 0.00290 -0.00269 -0.00205
Cl16 0.00004 -0.00018 -0.00008
Cl17 -0.00012 0.00015 -0.00144
Cl18 -0.00001 0.00492 -0.00069
Cl19 -0.00008 0.00034 -0.00141
Cl20 0.00150 0.00135 -0.00395
Cl21 0.00059 -0.00380 -0.00273
Cl22 -0.00126 0.00543 -0.00386
Cl23 -0.00013 0.00059 0.00070
Cl24 0.00012 0.00103 0.00010
Cl25 -0.00198 -0.00117 -0.00340
Cl26 0.00013 -0.00016 0.00078
Cl27 0.00041 -0.00191 -0.00014
Cl28 -0.00347 0.00255 -0.00320
K1 0.00227 -0.00015 -0.00184
K2 0.00049 -0.00048 0.00022
Ca1 -0.00029 0.00175 -0.00028
Ca2 0.00079 -0.00138 0.00165
Ca3 0.00024 0.00102 -0.00027
Ca4 -0.00027 -0.00100 0.00020
Ca5 0.00652 0.00851 -0.03083
Ca6 0.00011 -0.00203 0.00089
Ca7 -0.00058 0.00205 0.00011
Ca8 0.00080 -0.00099 0.00138
Ca9 -0.00292 -0.00415 -0.02690
Ca10 0.00031 -0.00008 -0.00030
Ag1 -0.00032 0.00070 0.00092
Ag2 0.00008 0.00089 0.00036
Ag3 0.00088 -0.00114 0.00018
Hg1 -0.00018 0.00397 -0.00158

Cl6 moved by 0.01500 0.00000 0.00000
Na1 -0.00088 0.00008 0.00086
Na2 -0.00061 -0.00021 0.00202
Cl1 0.00080 -0.00015 -0.00014
Cl2 -0.00013 -0.00039 -0.00229
Cl3 -0.00009 0.00086 -0.00039
Cl4 0.00106 -0.00174 -0.00290
Cl5 -0.00047 0.00045 -0.00117
Cl6 -0.05463 0.00093 -0.00152
Cl7 -0.00120 0.00278 -0.00102
Cl8 -0.00124 0.00008 -0.00121
Cl9 0.00504 -0.00830 0.00220
Cl10 0.00236 0.00123 -0.00122
Cl11 -0.00113 -0.00047 0.00159
Cl12 -0.00009 0.00055 0.00012
Cl13 -0.00019 0.00054 -0.00066
Cl14 0.00627 -0.00097 0.00095
Cl15 -0.00037 -0.00064 0.00039
Cl16 0.00008 -0.00068 -0.00180
Cl17 -0.00039 0.00013 -0.00137
Cl18 0.00029 0.00020 0.00021
Cl19 0.00026 0.00063 -0.00394
Cl20 -0.00029 0.00074 0.00054
Cl21 0.00060 0.00322 0.00133
Cl22 0.00056 0.00096 0.00013
Cl23 0.00121 0.00040 0.00163
Cl24 -0.00016 0.00025 0.00176
Cl25 0.00333 0.00327 0.00369
Cl26 0.00015 -0.00215 0.00402
Cl27 0.00100 0.00037 -0.00130
Cl28 0.00051 0.00095 0.00046
K1 0.00055 -0.00032 0.00071
K2 -0.00011 0.00010 0.00092
Ca1 0.02778 -0.00065 0.00541
Ca2 -0.00036 -0.00054 0.00145
Ca3 0.00499 -0.00063 -0.00317
Ca4 0.00006 -0.00050 0.00001
Ca5 0.00022 -0.00074 -0.00034
Ca6 0.00000 -0.00138 -0.00170
Ca7 0.00015 0.00081 0.00229
Ca8 0.00064 -0.00171 -0.00133
Ca9 -0.00024 -0.00002 -0.00160
Ca10 0.00572 0.00150 -0.00536
Ag1 -0.00031 0.00071 0.00079
Ag2 -0.00049 0.00008 0.00090
Ag3 0.00048 0.00120 -0.00069
Hg1 -0.00071 -0.00083 0.00076

Cl6 moved by -0.01500 0.00000 0.00000
Na1 0.00207 0.00065 0.00064
Na2 -0.00050 0.00007 0.00181
Cl1 0.00038 -0.00021 -0.00002
Cl2 -0.00057 -0.00043 -0.00252
Cl3 0.00025 0.00083 -0.00048
Cl4 0.00092 0.00239 0.00400
Cl5 -0.00042 0.00041 -0.00163
Cl6 0.05611 -0.00221 0.00273
Cl7 -0.00009 -0.00299 0.00032
Cl8 0.00134 -0.00043 0.00030
Cl9 -0.00445 0.00626 0.00064
Cl10 -0.00234 -0.00211 0.00409
Cl11 0.00025 -0.00067 0.00182
Cl12 -0.00064 0.00027 0.00021
Cl13 -0.00011 0.00053 -0.00036
Cl14 -0.00709 0.00034 -0.00107
Cl15 -0.00080 -0.00023 0.00102
Cl16 0.00045 -0.00048 -0.00133
Cl17 -0.00001 -0.00036 -0.00111
Cl18 -0.00056 0.00028 -0.00029
Cl19 -0.00062 -0.00056 -0.00011
Cl20 -0.00105 0.00061 0.00065
Cl21 -0.00118 -0.00261 -0.00155
Cl22 0.00050 0.00045 0.00011
Cl23 -0.00152 0.00160 0.00120
Cl24 0.00037 0.00055 0.00163
Cl25 -0.00330 -0.00360 -0.00253
Cl26 0.00043 -0.00028 -0.00502
Cl27 0.00044 0.00080 -0.00125
Cl28 0.00109 0.00150 0.00043
K1 0.00047 -0.00085 0.00032
K2 0.00076 0.00015 0.00108
Ca1 -0.03105 0.00092 -0.00803
Ca2 -0.00032 -0.00044 0.00143
Ca3 -0.00467 0.00229 -0.00123
Ca4 -0.00081 -0.00063 -0.00056
Ca5 0.00018 0.00041 0.00016
Ca6 -0.00038 -0.00074 -0.00134
Ca7 -0.00032 0.00018 -0.00035
Ca8 0.00147 0.00109 -0.00143
Ca9 0.00107 0.00021 0.00036
Ca10 -0.00428 -0.00131 0.00520
Ag1 -0.00102 -0.00114 -0.00064
Ag2 0.00178 -0.00036 0.00069
Ag3 -0.00062 -0.00037 0.00084
Hg1 -0.00164 0.00022 0.00118

Cl6 moved by -0.00252 0.01479 0.00000
Na1 0.00095 0.00008 0.00130
Na2 -0.00058 -0.00012 0.00196
Cl1 0.00056 -0.00006 -0.00034
Cl2 -0.00060 -0.00050 -0.00186
Cl3 0.00038 0.00140 0.00069
Cl4 -0.00178 0.00153 0.01011
Cl5 -0.00030 0.00092 -0.00077
Cl6 0.01037 -0.04358 -0.00160
Cl7 0.00093 0.00530 -0.00311
Cl8 0.00029 -0.00227 -0.00051
Cl9 -0.00825 0.00556 -0.00023
Cl10 0.00020 -0.00168 0.00118
Cl11 0.00291 0.00327 -0.00330
Cl12 -0.00029 0.00146 0.00036
Cl13 -0.00047 0.00080 -0.00027
Cl14 -0.00094 -0.00140 -0.00034
Cl15 -0.00141 -0.00052 0.00162
Cl16 0.00019 -0.00050 -0.00159
Cl17 -0.00001 -0.00068 -0.00168
Cl18 -0.00020 0.00078 -0.00036
Cl19 -0.00018 -0.00025 -0.00260
Cl20 -0.00062 0.00191 0.00084
Cl21 0.00291 0.00150 0.00163
Cl22 0.00071 0.00150 0.00013
Cl23 -0.00208 0.00298 0.00104
Cl24 0.00043 0.00256 0.00181
Cl25 0.00310 0.00138 0.00262
Cl26 -0.00065 -0.00265 -0.00339
Cl27 0.00078 0.00029 -0.00112
Cl28 0.00062 0.00237 0.00050
K1 0.00060 -0.00145 -0.00015
K2 0.00039 0.00049 0.00123
Ca1 -0.00559 0.00561 -0.00140
Ca2 -0.00026 -0.00165 0.00060
Ca3 -0.00188 0.00896 0.00134
Ca4 0.00011 0.00070 0.00167
Ca5 0.00011 -0.00207 -0.00060
Ca6 -0.00015 -0.00453 -0.00171
Ca7 0.00009 0.00165 0.00098
Ca8 -0.00013 -0.00050 -0.00048
Ca9 0.00026 -0.00068 -0.00223
Ca10 0.00196 0.00621 -0.00390
Ag1 -0.00235 0.00648 -0.00041
Ag2 0.00137 -0.00007 0.00031
Ag3 0.00036 -0.00071 0.00153
Hg1 -0.00186 0.00017 0.00051

Cl6 moved by 0.00252 -0.01479 0.00000
Na1 0.00024 0.00068 0.00021
Na2 -0.00054 -0.00001 0.00186
Cl1 0.00063 -0.00029 0.00018
Cl2 -0.00009 -0.00031 -0.00294
Cl3 -0.00020 0.00029 -0.00155
Cl4 0.00383 -0.00087 -0.00922
Cl5 -0.00059 -0.00007 -0.00203
Cl6 -0.01132 0.04292 0.00145
Cl7 -0.00216 -0.00539 0.00232
Cl8 -0.00020 0.00191 -0.00038
Cl9 0.00868 -0.00759 0.00305
Cl10 -0.00013 0.00084 0.00162
Cl11 -0.00390 -0.00452 0.00685
Cl12 -0.00044 -0.00064 -0.00003
Cl13 0.00017 0.00028 -0.00075
Cl14 0.00016 0.00074 0.00029
Cl15 0.00022 -0.00036 -0.00020
Cl16 0.00034 -0.00066 -0.00154
Cl17 -0.00039 0.00046 -0.00080
Cl18 -0.00007 -0.00031 0.00027
Cl19 -0.00018 0.00031 -0.00141
Cl20 -0.00072 -0.00057 0.00035
Cl21 -0.00355 -0.00086 -0.00186
Cl22 0.00034 -0.00010 0.00011
Cl23 0.00182 -0.00100 0.00179
Cl24 -0.00021 -0.00174 0.00156
Cl25 -0.00308 -0.00180 -0.00151
Cl26 0.00123 0.00019 0.00245
Cl27 0.00067 0.00088 -0.00142
Cl28 0.00098 0.00010 0.00040
K1 0.00042 0.00028 0.00118
K2 0.00026 -0.00024 0.00075
Ca1 0.00474 -0.00540 -0.00042
Ca2 -0.00043 0.00066 0.00227
Ca3 0.00212 -0.00670 -0.00512
Ca4 -0.00086 -0.00185 -0.00225
Ca5 0.00028 0.00174 0.00043
Ca6 -0.00022 0.00241 -0.00132
Ca7 -0.00024 -0.00065 0.00097
Ca8 0.00227 -0.00015 -0.00227
Ca9 0.00057 0.00088 0.00100
Ca10 -0.00052 -0.00615 0.00396
Ag1 0.00115 -0.00789 0.00039
Ag2 -0.00009 -0.00024 0.00127
Ag3 -0.00049 0.00155 -0.00137
Hg1 -0.00047 -0.00080 0.00142

Cl6 moved by -0.00135 -0.00457 0.01422
Na1 0.00096 0.00061 0.00162
Na2 -0.00073 0.00019 0.00072
Cl1 0.00058 -0.00036 0.00026
Cl2 -0.00026 -0.00016 -0.00177
Cl3 0.00029 0.00141 0.00026
Cl4 -0.00033 0.00428 0.00356
Cl5 -0.00032 0.00086 -0.00094
Cl6 0.00159 0.01051 -0.05592
Cl7 -0.00123 -0.00520 -0.00011
Cl8 -0.00086 -0.00180 0.01078
Cl9 0.00073 -0.00113 -0.00108
Cl10 -0.00195 -0.00127 0.00167
Cl11 -0.00184 -0.00258 0.00343
Cl12 -0.00046 0.00032 0.00025
Cl13 -0.00041 0.00038 0.00013
Cl14 -0.00253 -0.00013 -0.00055
Cl15 -0.00133 -0.00005 0.00122
Cl16 0.00006 -0.00079 -0.00017
Cl17 -0.00046 -0.00063 -0.00035
Cl18 -0.00032 -0.00009 -0.00007
Cl19 -0.00075 -0.00126 0.00227
Cl20 -0.00079 0.00043 0.00015
Cl21 -0.00027 0.00074 -0.00069
Cl22 0.00054 0.00081 0.00045
Cl23 0.00009 0.00072 0.00071
Cl24 0.00033 0.00150 0.00109
Cl25 0.00194 0.00122 0.00058
Cl26 0.00519 -0.00278 0.00602
Cl27 0.00062 0.00044 -0.00077
Cl28 0.00088 0.00128 0.00029
K1 0.00058 -0.00102 -0.00007
K2 0.00017 0.00042 0.00017
Ca1 0.00671 -0.00098 0.00704
Ca2 -0.00031 -0.00094 0.00060
Ca3 -0.00077 -0.00022 0.00157
Ca4 -0.00084 0.00117 -0.00268
Ca5 0.00024 -0.00005 0.00016
Ca6 -0.00032 0.00014 -0.00031
Ca7 0.00146 0.00065 -0.00093
Ca8 0.00177 0.00059 -0.00136
Ca9 0.00029 -0.00041 -0.00160
Ca10 -0.00686 -0.00629 0.02298
Ag1 -0.00030 0.00010 0.00047
Ag2 0.00125 -0.00075 0.00115
Ag3 -0.00060 0.00152 0.00013
Hg1 -0.00144 -0.00137 -0.00036

Cl6 moved by 0.00135 0.00457 -0.01422
Na1 0.00022 0.00014 -0.00012
Na2 -0.00039 -0.00034 0.00309
Cl1 0.00061 0.00000 -0.00043
Cl2 -0.00044 -0.00066 -0.00302
Cl3 -0.00012 0.00029 -0.00114
Cl4 0.00234 -0.00370 -0.00249
Cl5 -0.00057 -0.00001 -0.00186
Cl6 -0.00341 -0.01216 0.05764
Cl7 -0.00003 0.00509 -0.00061
Cl8 0.00092 0.00144 -0.01127
Cl9 -0.00005 -0.00110 0.00393
Cl10 0.00199 0.00041 0.00115
Cl11 0.00094 0.00141 -0.00002
Cl12 -0.00026 0.00051 0.00008
Cl13 0.00010 0.00069 -0.00115
Cl14 0.00179 -0.00054 0.00051
Cl15 0.00014 -0.00082 0.00019
Cl16 0.00047 -0.00037 -0.00295
Cl17 0.00006 0.00040 -0.00215
Cl18 0.00005 0.00058 -0.00001
Cl19 0.00040 0.00135 -0.00637
Cl20 -0.00054 0.00092 0.00104
Cl21 -0.00029 -0.00007 0.00050
Cl22 0.00051 0.00059 -0.00021
Cl23 -0.00041 0.00130 0.00213
Cl24 -0.00012 -0.00069 0.00229
Cl25 -0.00196 -0.00163 0.00050
Cl26 -0.00475 0.00038 -0.00716
Cl27 0.00083 0.00073 -0.00178
Cl28 0.00071 0.00117 0.00060
K1 0.00045 -0.00015 0.00110
K2 0.00048 -0.00016 0.00182
Ca1 -0.00757 0.00124 -0.00883
Ca2 -0.00038 -0.00004 0.00228
Ca3 0.00107 0.00203 -0.00586
Ca4 0.00010 -0.00227 0.00216
Ca5 0.00016 -0.00030 -0.00035
Ca6 -0.00005 -0.00228 -0.00274
Ca7 -0.00160 0.00035 0.00289
Ca8 0.00035 -0.00122 -0.00138
Ca9 0.00054 0.00060 0.00038
Ca10 0.00912 0.00692 -0.02476
Ag1 -0.00101 -0.00055 -0.00035
Ag2 0.00003 0.00045 0.00043
Ag3 0.00047 -0.00069 -0.00001
Hg1 -0.00090 0.00076 0.00231

Cl7 moved by 0.01500 0.00000 0.00000
Na1 0.00321 0.00028 0.00144
Na2 0.00008 -0.00044 0.00295
Cl1 0.00058 -0.00027 -0.00013
Cl2 0.00007 -0.00037 -0.00264
Cl3 -0.00024 0.00094 -0.00037
Cl4 0.00064 -0.00040 0.00048
Cl5 -0.00017 0.00076 -0.00140
Cl6 -0.00101 0.00096 -0.00012
Cl7 -0.02994 0.00384 -0.00478
Cl8 -0.00025 0.00000 -0.00032
Cl9 0.00659 0.00240 -0.00338
Cl10 0.00022 -0.00011 0.00149
Cl11 -0.00014 -0.00045 0.00158
Cl12 -0.00081 0.00185 -0.00037
Cl13 -0.00028 0.00038 -0.00047
Cl14 0.00259 -0.00344 -0.00015
Cl15 -0.00025 -0.00057 0.00052
Cl16 0.00042 -0.00172 0.00373
Cl17 -0.00020 -0.00001 -0.00107
Cl18 0.00434 0.00163 -0.00190
Cl19 -0.00051 -0.00047 -0.00345
Cl20 0.00059 0.00384 0.00188
Cl21 0.00015 0.00065 -0.00011
Cl22 0.00049 0.00080 0.00038
Cl23 -0.00048 0.00072 0.00135
Cl24 -0.00034 -0.00046 0.00025
Cl25 0.00058 -0.00106 0.00475
Cl26 0.00195 0.00318 0.00132
Cl27 0.00115 0.00050 -0.00130
Cl28 0.00271 -0.00270 0.00027
K1 0.00076 -0.00021 0.00049
K2 -0.00038 0.00038 0.00129
Ca1 -0.00205 -0.00149 -0.00132
Ca2 -0.00003 -0.00043 0.00169
Ca3 0.00230 0.00017 -0.00056
Ca4 -0.00009 -0.00045 0.00014
Ca5 -0.00167 -0.00168 0.00027
Ca6 0.00320 -0.00536 -0.00260
Ca7 -0.00076 0.00003 0.00011
Ca8 0.00108 -0.00113 -0.00204
Ca9 -0.00032 -0.00027 -0.00158
Ca10 0.00332 0.00176 0.00070
Ag1 -0.00058 0.00004 0.00020
Ag2 0.00071 0.00019 0.00091
Ag3 0.00406 -0.00072 0.00139
Hg1 -0.00132 -0.00108 0.00047

Cl7 moved by -0.01500 0.00000 0.00000
Na1 -0.00147 0.00042 0.00029
Na2 -0.00119 0.00030 0.00086
Cl1 0.00061 -0.00009 -0.00004
Cl2 -0.00077 -0.00045 -0.00217
Cl3 0.00040 0.00076 -0.00050
Cl4 0.00137 0.00107 0.00060
Cl5 -0.00073 0.00010 -0.00140
Cl6 0.00010 -0.00199 0.00031
Cl7 0.02872 -0.00404 0.00405
Cl8 0.00034 -0.00036 -0.00053
Cl9 -0.00612 -0.00465 0.00636
Cl10 -0.00016 -0.00074 0.00133
Cl11 -0.00077 -0.00071 0.00186
Cl12 0.00007 -0.00105 0.00071
Cl13 -0.00002 0.00069 -0.00055
Cl14 -0.00336 0.00273 0.00008
Cl15 -0.00094 -0.00030 0.00089
Cl16 0.00013 0.00059 -0.00694
Cl17 -0.00020 -0.00021 -0.00142
Cl18 -0.00446 -0.00113 0.00177
Cl19 0.00014 0.00055 -0.00057
Cl20 -0.00192 -0.00245 -0.00067
Cl21 -0.00074 -0.00001 -0.00010
Cl22 0.00056 0.00060 -0.00015
Cl23 0.00017 0.00128 0.00148
Cl24 0.00057 0.00127 0.00311
Cl25 -0.00061 0.00065 -0.00363
Cl26 -0.00142 -0.00570 -0.00235
Cl27 0.00029 0.00067 -0.00124
Cl28 -0.00113 0.00524 0.00062
K1 0.00025 -0.00097 0.00054
K2 0.00104 -0.00013 0.00071
Ca1 0.00113 0.00180 -0.00053
Ca2 -0.00066 -0.00056 0.00119
Ca3 -0.00203 0.00148 -0.00382
Ca4 -0.00066 -0.00067 -0.00070
Ca5 0.00208 0.00134 -0.00044
Ca6 -0.00352 0.00307 -0.00049
Ca7 0.00060 0.00097 0.00184
Ca8 0.00104 0.00049 -0.00071
Ca9 0.00115 0.00046 0.00035
Ca10 -0.00191 -0.00146 -0.00058
Ag1 -0.00073 -0.00053 -0.00005
Ag2 0.00058 -0.00048 0.00067
Ag3 -0.00483 0.00166 -0.00151
Hg1 -0.00102 0.00047 0.00147

Cl7 moved by -0.00252 0.01479 0.00000
Na1 0.00014 0.00373 0.00121
Na2 -0.00084 0.00149 0.00262
Cl1 0.00027 0.00031 0.00049
Cl2 -0.00023 0.00028 -0.00183
Cl3 0.00034 0.00049 -0.00067
Cl4 0.00093 0.00544 0.00075
Cl5 -0.00025 0.00098 -0.00212
Cl6 0.00243 0.00501 -0.00304
Cl7 0.00824 -0.08413 -0.02065
Cl8 0.00033 -0.00044 -0.00072
Cl9 -0.00001 -0.00334 0.00203
Cl10 0.00033 0.00016 0.00092
Cl11 -0.00019 0.00012 0.00221
Cl12 0.00163 0.00511 -0.00280
Cl13 -0.00054 0.00106 -0.00004
Cl14 -0.00511 0.00299 -0.00035
Cl15 -0.00072 -0.00066 0.00060
Cl16 -0.00014 -0.00105 -0.00438
Cl17 -0.00004 -0.00004 -0.00088
Cl18 -0.00013 -0.00161 -0.00036
Cl19 -0.00079 0.00004 0.00221
Cl20 0.00232 0.00269 0.00196
Cl21 0.00002 0.00208 0.00013
Cl22 0.00072 0.00058 0.00065
Cl23 0.00027 0.00583 0.00217
Cl24 -0.00081 0.00031 0.00682
Cl25 -0.00113 -0.00087 -0.00281
Cl26 0.00350 -0.00008 0.00098
Cl27 0.00054 0.00038 -0.00135
Cl28 -0.00316 0.00478 -0.00046
K1 0.00090 -0.00136 0.00104
K2 0.00079 0.00044 0.00032
Ca1 -0.00094 -0.00050 0.00029
Ca2 -0.00062 -0.00130 -0.00043
Ca3 -0.00103 0.00441 -0.00003
Ca4 -0.00063 -0.00148 -0.00203
Ca5 -0.00053 -0.00071 0.00128
Ca6 -0.00325 0.02943 0.00758
Ca7 -0.00002 0.00106 0.00170
Ca8 0.00055 -0.00188 -0.00291
Ca9 0.00056 0.00087 0.00021
Ca10 -0.00168 0.02365 0.00836
Ag1 -0.00018 -0.00254 0.00019
Ag2 0.00100 -0.00250 0.00098
Ag3 -0.00138 0.00229 0.00006
Hg1 -0.00146 -0.00151 0.00010

Cl7 moved by 0.00252 -0.01479 0.00000
Na1 0.00110 -0.00299 0.00031
Na2 -0.00027 -0.00162 0.00117
Cl1 0.00092 -0.00066 -0.00065
Cl2 -0.00046 -0.00110 -0.00298
Cl3 -0.00017 0.00120 -0.00021
Cl4 0.00107 -0.00486 0.00032
Cl5 -0.00064 -0.00013 -0.00070
Cl6 -0.00343 -0.00614 0.00331
Cl7 -0.00936 0.08365 0.01996
Cl8 -0.00024 0.00009 -0.00013
Cl9 0.00070 0.00122 0.00077
Cl10 -0.00027 -0.00100 0.00191
Cl11 -0.00071 -0.00127 0.00123
Cl12 -0.00232 -0.00422 0.00307
Cl13 0.00023 0.00002 -0.00098
Cl14 0.00439 -0.00368 0.00029
Cl15 -0.00047 -0.00022 0.00081
Cl16 0.00068 -0.00013 0.00130
Cl17 -0.00035 -0.00018 -0.00161
Cl18 -0.00019 0.00207 0.00029
Cl19 0.00043 0.00006 -0.00627
Cl20 -0.00363 -0.00136 -0.00077
Cl21 -0.00060 -0.00143 -0.00034
Cl22 0.00034 0.00082 -0.00041
Cl23 -0.00056 -0.00375 0.00069
Cl24 0.00102 0.00047 -0.00342
Cl25 0.00111 0.00049 0.00388
Cl26 -0.00297 -0.00231 -0.00197
Cl27 0.00091 0.00079 -0.00119
Cl28 0.00469 -0.00231 0.00133
K1 0.00012 0.00020 0.00000
K2 -0.00014 -0.00020 0.00167
Ca1 0.00003 0.00075 -0.00216
Ca2 -0.00007 0.00032 0.00331
Ca3 0.00131 -0.00278 -0.00429
Ca4 -0.00012 0.00034 0.00147
Ca5 0.00093 0.00041 -0.00145
Ca6 0.00269 -0.02909 -0.00979
Ca7 -0.00014 -0.00008 0.00023
Ca8 0.00156 0.00125 0.00014
Ca9 0.00027 -0.00066 -0.00142
Ca10 0.00315 -0.02565 -0.00922
Ag1 -0.00112 0.00207 -0.00004
Ag2 0.00027 0.00220 0.00061
Ag3 0.00118 -0.00147 0.00007
Hg1 -0.00088 0.00089 0.00184

Cl7 moved by -0.00135 -0.00457 0.01422
Na1 0.00134 -0.00019 0.00275
Na2 0.00026 0.00065 -0.00020
Cl1 0.00046 0.00010 0.00021
Cl2 -0.00030 -0.00042 -0.00202
Cl3 -0.00006 0.00079 0.00044
Cl4 0.00105 0.00048 0.00035
Cl5 -0.00040 0.00036 -0.00085
Cl6 -0.00195 -0.00522 0.00043
Cl7 -0.00340 0.00507 -0.01636
Cl8 -0.00014 -0.00072 0.00036
Cl9 -0.00254 -0.00129 0.00075
Cl10 0.00002 -0.00061 0.00172
Cl11 -0.00050 -0.00064 0.00196
Cl12 -0.00136 -0.00325 0.00063
Cl13 -0.00042 0.00079 -0.00011
Cl14 -0.00025 -0.00075 -0.00082
Cl15 -0.00064 -0.00073 0.00131
Cl16 0.00165 -0.00155 0.00328
Cl17 -0.00012 0.00003 -0.00089
Cl18 -0.00270 -0.00007 -0.00007
Cl19 -0.00054 0.00170 0.00046
Cl20 -0.00023 0.00149 0.00005
Cl21 -0.00045 -0.00006 -0.00050
Cl22 0.00066 0.00102 0.00039
Cl23 -0.00017 0.00098 0.00118
Cl24 -0.00063 0.00327 0.00523
Cl25 0.00335 -0.00162 0.00708
Cl26 0.00097 0.00031 -0.00072
Cl27 0.00087 0.00011 -0.00063
Cl28 0.00125 -0.00007 -0.00024
K1 0.00037 -0.00006 0.00010
K2 0.00049 -0.00014 0.00081
Ca1 0.00020 0.00072 0.00020
Ca2 -0.00054 -0.00106 -0.00006
Ca3 0.00296 0.00282 -0.00749
Ca4 -0.00051 -0.00079 -0.00159
Ca5 0.00061 0.00048 0.00071
Ca6 -0.00006 -0.00276 0.00076
Ca7 -0.00051 0.00044 -0.00082
Ca8 0.00109 -0.00052 -0.00158
Ca9 -0.00021 -0.00030 -0.00278
Ca10 0.00060 0.00082 0.00299
Ag1 -0.00071 0.00057 0.00058
Ag2 0.00064 0.00042 0.00116
Ag3 0.00166 -0.00006 0.00119
Hg1 -0.00115 -0.00054 0.00065

Cl7 moved by 0.00135 0.00457 -0.01422
Na1 -0.00014 0.00094 -0.00125
Na2 -0.00138 -0.00079 0.00403
Cl1 0.00073 -0.00045 -0.00038
Cl2 -0.00039 -0.00039 -0.00277
Cl3 0.00023 0.00091 -0.00130
Cl4 0.00096 0.00018 0.00073
Cl5 -0.00049 0.00050 -0.00195
Cl6 0.00098 0.00408 -0.00023
Cl7 0.00209 -0.00521 0.01553
Cl8 0.00023 0.00035 -0.00121
Cl9 0.00313 -0.00087 0.00206
Cl10 0.00004 -0.00024 0.00110
Cl11 -0.00040 -0.00052 0.00147
Cl12 0.00065 0.00415 -0.00031
Cl13 0.00012 0.00028 -0.00091
Cl14 -0.00055 0.00011 0.00075
Cl15 -0.00055 -0.00014 0.00010
Cl16 -0.00117 0.00041 -0.00649
Cl17 -0.00027 -0.00026 -0.00160
Cl18 0.00245 0.00055 0.00000
Cl19 0.00019 -0.00167 -0.00454
Cl20 -0.00112 -0.00015 0.00113
Cl21 -0.00014 0.00071 0.00029
Cl22 0.00039 0.00039 -0.00015
Cl23 -0.00014 0.00101 0.00165
Cl24 0.00083 -0.00240 -0.00180
Cl25 -0.00325 0.00116 -0.00581
Cl26 -0.00041 -0.00273 -0.00026
Cl27 0.00057 0.00106 -0.00191
Cl28 0.00035 0.00251 0.00113
K1 0.00065 -0.00111 0.00092
K2 0.00016 0.00039 0.00117
Ca1 -0.00109 -0.00043 -0.00205
Ca2 -0.00015 0.00007 0.00292
Ca3 -0.00263 -0.00114 0.00306
Ca4 -0.00023 -0.00033 0.00104
Ca5 -0.00021 -0.00081 -0.00089
Ca6 -0.00031 0.00042 -0.00385
Ca7 0.00035 0.00056 0.00277
Ca8 0.00103 -0.00011 -0.00116
Ca9 0.00104 0.00048 0.00153
Ca10 0.00079 -0.00050 -0.00285
Ag1 -0.00060 -0.00104 -0.00042
Ag2 0.00065 -0.00072 0.00041
Ag3 -0.00180 0.00088 -0.00101
Hg1 -0.00119 -0.00008 0.00129

Cl8 moved by 0.01500 0.00000 0.00000
Na1 0.00035 0.00030 0.00097
Na2 -0.00006 -0.00088 0.00015
Cl1 0.00203 -0.00128 -0.00019
Cl2 -0.00007 -0.00035 -0.00217
Cl3 0.00012 0.00389 0.00028
Cl4 0.00092 0.00013 0.00047
Cl5 -0.00024 0.00044 -0.00145
Cl6 -0.00177 -0.00049 -0.00092
Cl7 -0.00093 0.00014 -0.00050
Cl8 -0.05267 0.00118 0.00961
Cl9 0.00012 -0.00123 0.00166
Cl10 0.00295 0.00119 0.00444
Cl11 -0.00137 -0.00054 0.00149
Cl12 -0.00043 0.00039 0.00021
Cl13 -0.00041 -0.00046 -0.00016
Cl14 -0.00006 -0.00043 0.00017
Cl15 0.00273 -0.00496 0.00051
Cl16 0.00055 -0.00131 -0.00575
Cl17 0.00160 0.00425 -0.00248
Cl18 0.00022 0.00027 0.00004
Cl19 -0.00049 -0.00125 0.00043
Cl20 -0.00063 0.00077 0.00058
Cl21 -0.00035 0.00045 0.00001
Cl22 0.00096 0.00086 0.00012
Cl23 0.00010 0.00113 0.00143
Cl24 0.00001 0.00044 0.00153
Cl25 0.00149 0.00117 -0.00017
Cl26 0.00002 -0.00102 -0.00060
Cl27 0.00916 0.00043 -0.00152
Cl28 0.00081 0.00098 0.00025
K1 0.00084 -0.00013 0.00069
K2 -0.00051 0.00011 0.00094
Ca1 0.00027 0.00048 -0.00226
Ca2 -0.00042 -0.00042 0.00142
Ca3 0.00444 -0.00135 -0.00125
Ca4 0.00338 0.00111 -0.00067
Ca5 0.00004 -0.00021 -0.00002
Ca6 -0.00006 -0.00110 -0.00131
Ca7 0.02964 -0.00029 -0.00590
Ca8 0.00031 -0.00184 -0.00170
Ca9 -0.00210 -0.00031 -0.00092
Ca10 0.00092 0.00014 -0.00035
Ag1 -0.00055 0.00010 0.00035
Ag2 0.00056 -0.00013 0.00073
Ag3 -0.00028 0.00025 0.00060
Hg1 -0.00113 -0.00067 0.00120

Cl8 moved by -0.01500 0.00000 0.00000
Na1 0.00084 0.00044 0.00054
Na2 -0.00102 0.00075 0.00370
Cl1 -0.00084 0.00091 0.00003
Cl2 -0.00062 -0.00047 -0.00263
Cl3 0.00002 -0.00222 -0.00115
Cl4 0.00108 0.00052 0.00061
Cl5 -0.00065 0.00042 -0.00134
Cl6 0.00082 -0.00055 0.00118
Cl7 -0.00034 -0.00033 -0.00021
Cl8 0.05522 -0.00181 -0.01134
Cl9 0.00052 -0.00094 0.00118
Cl10 -0.00295 -0.00206 -0.00168
Cl11 0.00047 -0.00060 0.00196
Cl12 -0.00030 0.00043 0.00012
Cl13 0.00010 0.00155 -0.00087
Cl14 -0.00074 -0.00022 -0.00023
Cl15 -0.00394 0.00416 0.00090
Cl16 0.00001 0.00015 0.00264
Cl17 -0.00200 -0.00454 0.00001
Cl18 -0.00049 0.00021 -0.00012
Cl19 0.00012 0.00132 -0.00449
Cl20 -0.00071 0.00058 0.00061
Cl21 -0.00023 0.00019 -0.00022
Cl22 0.00009 0.00054 0.00012
Cl23 -0.00041 0.00088 0.00140
Cl24 0.00021 0.00036 0.00184
Cl25 -0.00149 -0.00155 0.00125
Cl26 0.00054 -0.00142 -0.00038
Cl27 -0.00768 0.00078 -0.00097
Cl28 0.00079 0.00148 0.00064
K1 0.00017 -0.00104 0.00033
K2 0.00117 0.00015 0.00104
Ca1 -0.00119 -0.00019 0.00041
Ca2 -0.00026 -0.00056 0.00146
Ca3 -0.00412 0.00299 -0.00311
Ca4 -0.00413 -0.00213 0.00011
Ca5 0.00036 -0.00013 -0.00017
Ca6 -0.00031 -0.00103 -0.00173
Ca7 -0.03225 0.00142 0.00862
Ca8 0.00180 0.00121 -0.00105
Ca9 0.00294 0.00047 -0.00031
Ca10 0.00050 0.00000 0.00039
Ag1 -0.00076 -0.00059 -0.00021
Ag2 0.00072 -0.00017 0.00085
Ag3 0.00015 0.00059 -0.00046
Hg1 -0.00122 0.00005 0.00073

Cl8 moved by -0.00252 0.01479 0.00000
Na1 0.00068 0.00014 0.00147
Na2 -0.00084 0.00252 0.00168
Cl1 -0.00185 0.00193 0.00037
Cl2 -0.00032 0.00029 -0.00235
Cl3 0.00298 0.01011 0.00247
Cl4 0.00108 0.00051 0.00013
Cl5 -0.00029 0.00113 -0.00057
Cl6 -0.00001 -0.00258 -0.00201
Cl7 -0.00041 -0.00037 -0.00095
Cl8 0.01052 -0.05908 0.00908
Cl9 -0.00063 -0.00111 -0.00028
Cl10 -0.00007 -0.00227 0.00150
Cl11 0.00104 0.00155 0.00497
Cl12 -0.00030 0.00068 0.00058
Cl13 -0.00053 0.00547 -0.00194
Cl14 -0.00073 -0.00054 -0.00061
Cl15 -0.00759 0.00422 0.00204
Cl16 -0.00067 -0.00173 0.00101
Cl17 0.00476 0.00197 -0.00278
Cl18 -0.00047 0.00011 -0.00026
Cl19 -0.00107 0.00148 -0.00797
Cl20 -0.00042 0.00129 0.00086
Cl21 -0.00014 0.00022 0.00008
Cl22 0.00061 0.00262 -0.00008
Cl23 -0.00024 0.00126 0.00182
Cl24 0.00048 0.00337 0.00150
Cl25 0.00204 0.00039 -0.00030
Cl26 0.00044 -0.00156 -0.00117
Cl27 -0.00053 -0.00074 -0.00068
Cl28 0.00067 0.00181 0.00072
K1 0.00083 -0.00152 -0.00037
K2 0.00080 0.00053 0.00176
Ca1 0.00001 0.00130 -0.00008
Ca2 0.00050 -0.00496 0.00111
Ca3 -0.00184 0.00882 -0.00551
Ca4 -0.00144 0.01943 -0.00407
Ca5 0.00009 -0.00045 -0.00060
Ca6 -0.00039 -0.00194 -0.00118
Ca7 -0.00632 0.00838 0.00113
Ca8 0.00013 -0.00099 -0.00295
Ca9 0.00061 -0.00056 -0.00177
Ca10 0.00003 -0.00013 0.00262
Ag1 -0.00029 0.00022 -0.00097
Ag2 0.00067 -0.00027 0.00069
Ag3 0.00006 0.00042 0.00021
Hg1 -0.00163 -0.00141 0.00164

Cl8 moved by 0.00252 -0.01479 0.00000
Na1 0.00051 0.00060 0.00004
Na2 -0.00024 -0.00265 0.00220
Cl1 0.00308 -0.00230 -0.00054
Cl2 -0.00036 -0.00110 -0.00244
Cl3 -0.00273 -0.00821 -0.00325
Cl4 0.00092 0.00013 0.00095
Cl5 -0.00060 -0.00028 -0.00223
Cl6 -0.00094 0.00153 0.00228
Cl7 -0.00086 0.00018 0.00023
Cl8 -0.01055 0.05986 -0.00995
Cl9 0.00125 -0.00107 0.00311
Cl10 0.00016 0.00144 0.00136
Cl11 -0.00197 -0.00274 -0.00158
Cl12 -0.00043 0.00014 -0.00026
Cl13 0.00023 -0.00448 0.00096
Cl14 -0.00006 -0.00012 0.00055
Cl15 0.00626 -0.00502 -0.00061
Cl16 0.00123 0.00055 -0.00421
Cl17 -0.00520 -0.00219 0.00031
Cl18 0.00020 0.00037 0.00017
Cl19 0.00072 -0.00140 0.00399
Cl20 -0.00092 0.00005 0.00032
Cl21 -0.00045 0.00043 -0.00029
Cl22 0.00045 -0.00122 0.00032
Cl23 -0.00007 0.00075 0.00101
Cl24 -0.00026 -0.00254 0.00187
Cl25 -0.00203 -0.00081 0.00141
Cl26 0.00011 -0.00087 0.00019
Cl27 0.00199 0.00189 -0.00187
Cl28 0.00093 0.00064 0.00016
K1 0.00019 0.00037 0.00140
K2 -0.00016 -0.00029 0.00023
Ca1 -0.00092 -0.00100 -0.00180
Ca2 -0.00120 0.00398 0.00176
Ca3 0.00213 -0.00630 0.00046
Ca4 0.00085 -0.02270 0.00395
Ca5 0.00030 0.00012 0.00043
Ca6 0.00001 -0.00019 -0.00184
Ca7 0.00612 -0.00746 0.00081
Ca8 0.00199 0.00033 0.00021
Ca9 0.00022 0.00079 0.00053
Ca10 0.00139 0.00028 -0.00258
Ag1 -0.00102 -0.00070 0.00113
Ag2 0.00061 -0.00003 0.00088
Ag3 -0.00020 0.00041 -0.00005
Hg1 -0.00071 0.00079 0.00028

Cl8 moved by -0.00135 -0.00457 0.01422
Na1 0.00057 0.00068 -0.00009
Na2 -0.00146 -0.00180 0.00203
Cl1 0.00151 -0.00081 -0.00077
Cl2 -0.00038 -0.00076 -0.00235
Cl3 -0.00030 -0.00007 -0.00238
Cl4 0.00087 0.00043 0.00140
Cl5 -0.00056 0.00033 -0.00174
Cl6 -0.00113 -0.00007 0.01162
Cl7 -0.00056 -0.00031 0.00056
Cl8 0.01442 0.02865 -0.03631
Cl9 0.00136 -0.00153 0.00279
Cl10 0.00185 0.00093 0.00105
Cl11 -0.00043 0.00000 0.00033
Cl12 -0.00029 0.00061 0.00047
Cl13 0.00006 -0.00166 0.00002
Cl14 -0.00009 -0.00035 0.00073
Cl15 0.00226 -0.00132 -0.00122
Cl16 -0.00318 0.00104 0.00408
Cl17 -0.00378 -0.00333 -0.00112
Cl18 -0.00021 0.00041 0.00054
Cl19 0.00095 -0.00351 0.00425
Cl20 -0.00076 0.00048 0.00074
Cl21 -0.00018 0.00073 0.00023
Cl22 0.00047 -0.00009 -0.00008
Cl23 -0.00019 0.00110 0.00144
Cl24 -0.00023 -0.00204 0.00160
Cl25 -0.00246 -0.00152 0.00090
Cl26 0.00040 -0.00161 0.00068
Cl27 0.00045 0.00188 -0.00156
Cl28 0.00087 0.00151 0.00089
K1 0.00041 -0.00093 0.00076
K2 0.00000 0.00034 0.00045
Ca1 -0.00217 -0.00030 -0.00269
Ca2 -0.00064 0.00110 0.00226
Ca3 0.00065 -0.00371 0.00382
Ca4 -0.00061 -0.01058 0.00509
Ca5 0.00028 -0.00058 -0.00052
Ca6 -0.00014 -0.00081 -0.00251
Ca7 -0.01051 -0.00287 0.00843
Ca8 0.00116 -0.00049 0.00027
Ca9 0.00060 0.00010 0.00124
Ca10 0.00192 0.00120 -0.00413
Ag1 -0.00066 -0.00153 -0.00040
Ag2 0.00067 -0.00021 0.00047
Ag3 0.00023 0.00094 -0.00164
Hg1 -0.00102 0.00030 0.00038

Cl8 moved by 0.00135 0.00457 -0.01422
Na1 0.00062 0.00006 0.00160
Na2 0.00040 0.00170 0.00193
Cl1 -0.00032 0.00047 0.00060
Cl2 -0.00031 -0.00006 -0.00246
Cl3 0.00045 0.00172 0.00152
Cl4 0.00113 0.00020 -0.00033
Cl5 -0.00033 0.00053 -0.00106
Cl6 0.00021 -0.00097 -0.01180
Cl7 -0.00071 0.00012 -0.00127
Cl8 -0.01422 -0.02936 0.03602
Cl9 -0.00074 -0.00064 0.00003
Cl10 -0.00179 -0.00179 0.00180
Cl11 -0.00047 -0.00114 0.00312
Cl12 -0.00043 0.00021 -0.00014
Cl13 -0.00036 0.00274 -0.00104
Cl14 -0.00070 -0.00031 -0.00080
Cl15 -0.00344 0.00042 0.00265
Cl16 0.00363 -0.00217 -0.00712
Cl17 0.00336 0.00310 -0.00139
Cl18 -0.00007 0.00007 -0.00063
Cl19 -0.00127 0.00349 -0.00818
Cl20 -0.00057 0.00088 0.00045
Cl21 -0.00041 -0.00009 -0.00044
Cl22 0.00058 0.00150 0.00032
Cl23 -0.00012 0.00091 0.00140
Cl24 0.00045 0.00290 0.00178
Cl25 0.00250 0.00113 0.00020
Cl26 0.00015 -0.00083 -0.00168
Cl27 0.00101 -0.00072 -0.00099
Cl28 0.00073 0.00094 0.00000
K1 0.00061 -0.00024 0.00028
K2 0.00065 -0.00009 0.00155
Ca1 0.00129 0.00061 0.00082
Ca2 -0.00004 -0.00209 0.00061
Ca3 -0.00038 0.00611 -0.00865
Ca4 -0.00007 0.00902 -0.00566
Ca5 0.00012 0.00024 0.00035
Ca6 -0.00023 -0.00134 -0.00053
Ca7 0.01017 0.00393 -0.00656
Ca8 0.00095 -0.00016 -0.00302
Ca9 0.00022 0.00010 -0.00249
Ca10 -0.00051 -0.00106 0.00420
Ag1 -0.00065 0.00107 0.00055
Ag2 0.00061 -0.00008 0.00111
Ag3 -0.00036 -0.00011 0.00179
Hg1 -0.00132 -0.00092 0.00156

Cl9 moved by 0.01500 0.00000 0.00000
Na1 0.00891 -0.00034 0.00277
Na2 -0.00095 -0.00001 0.00162
Cl1 0.00077 0.00002 -0.00002
Cl2 -0.00042 -0.00023 -0.00192
Cl3 0.00058 0.00108 0.00040
Cl4 0.00148 0.00032 0.00015
Cl5 -0.00051 0.00023 -0.00117
Cl6 0.00430 -0.00838 -0.00154
Cl7 0.00578 0.00064 -0.00255
Cl8 -0.00016 -0.00118 0.00035
Cl9 -0.04089 0.00093 -0.00506
Cl10 -0.00020 0.00076 0.00053
Cl11 -0.00091 -0.00078 0.00184
Cl12 -0.00001 0.00046 0.00013
Cl13 -0.00030 0.00059 -0.00036
Cl14 0.00334 0.00273 0.00262
Cl15 -0.00229 -0.00035 0.00009
Cl16 -0.00017 -0.00067 -0.00124
Cl17 -0.00039 -0.00005 -0.00132
Cl18 0.00143 -0.00121 0.00234
Cl19 0.00005 0.00001 -0.00187
Cl20 0.00028 -0.00016 0.00048
Cl21 -0.00056 0.00095 0.00007
Cl22 0.00082 0.00071 0.00006
Cl23 0.00033 0.00115 0.00132
Cl24 0.00250 0.00393 0.00362
Cl25 0.00419 0.00006 -0.00059
Cl26 -0.00066 -0.00255 -0.00180
Cl27 0.00071 0.00048 -0.00109
Cl28 0.00017 0.00179 0.00021
K1 0.00058 -0.00053 0.00041
K2 0.00047 -0.00008 0.00042
Ca1 0.00478 0.00011 0.00016
Ca2 -0.00075 -0.00102 0.00036
Ca3 0.00759 -0.00081 0.00250
Ca4 -0.00032 -0.00030 -0.00056
Ca5 0.00039 0.00096 -0.00039
Ca6 -0.00113 -0.00259 -0.00085
Ca7 0.00065 0.00065 0.00113
Ca8 0.00099 -0.00058 -0.00100
Ca9 0.00004 0.00026 0.00013
Ca10 -0.00149 0.00088 0.00144
Ag1 -0.00059 0.00079 0.00050
Ag2 0.00051 -0.00085 0.00062
Ag3 0.00206 0.00230 -0.00390
Hg1 -0.00099 -0.00012 0.00097

Cl9 moved by -0.01500 0.00000 0.00000
Na1 -0.00866 0.00128 -0.00149
Na2 -0.00017 -0.00012 0.00219
Cl1 0.00042 -0.00037 -0.00015
Cl2 -0.00027 -0.00059 -0.00287
Cl3 -0.00041 0.00062 -0.00125
Cl4 0.00052 0.00033 0.00092
Cl5 -0.00038 0.00063 -0.00163
Cl6 -0.00518 0.00718 0.00173
Cl7 -0.00693 -0.00080 0.00175
Cl8 0.00024 0.00080 -0.00119
Cl9 0.04174 -0.00330 0.00762
Cl10 0.00027 -0.00161 0.00228
Cl11 0.00001 -0.00038 0.00159
Cl12 -0.00072 0.00037 0.00020
Cl13 0.00000 0.00049 -0.00065
Cl14 -0.00416 -0.00345 -0.00273
Cl15 0.00112 -0.00052 0.00129
Cl16 0.00071 -0.00049 -0.00190
Cl17 -0.00001 -0.00018 -0.00116
Cl18 -0.00167 0.00170 -0.00244
Cl19 -0.00041 0.00006 -0.00217
Cl20 -0.00163 0.00153 0.00071
Cl21 -0.00003 -0.00027 -0.00028
Cl22 0.00024 0.00070 0.00018
Cl23 -0.00064 0.00086 0.00151
Cl24 -0.00225 -0.00305 -0.00021
Cl25 -0.00421 -0.00047 0.00171
Cl26 0.00118 0.00016 0.00086
Cl27 0.00074 0.00069 -0.00145
Cl28 0.00143 0.00064 0.00068
K1 0.00044 -0.00064 0.00061
K2 0.00018 0.00034 0.00157
Ca1 -0.00567 0.00033 -0.00197
Ca2 0.00006 0.00002 0.00250
Ca3 -0.00671 0.00236 -0.00631
Ca4 -0.00042 -0.00082 0.00000
Ca5 -0.00001 -0.00131 0.00021
Ca6 0.00077 0.00045 -0.00217
Ca7 -0.00080 0.00034 0.00082
Ca8 0.00112 -0.00006 -0.00175
Ca9 0.00078 -0.00007 -0.00139
Ca10 0.00293 -0.00073 -0.00138
Ag1 -0.00071 -0.00125 -0.00033
Ag2 0.00077 0.00056 0.00096
Ag3 -0.00226 -0.00145 0.00402
Hg1 -0.00136 -0.00051 0.00096

Cl9 moved by -0.00252 0.01479 0.00000
Na1 -0.00191 0.00270 -0.00008
Na2 -0.00019 0.00005 0.00262
Cl1 0.00068 0.00024 -0.00011
Cl2 -0.00038 -0.00027 -0.00194
Cl3 0.00003 0.00055 -0.00059
Cl4 0.00097 0.00106 0.00115
Cl5 -0.00041 0.00086 -0.00168
Cl6 -0.00835 0.00607 0.00139
Cl7 0.00175 -0.00191 -0.00042
Cl8 -0.00007 -0.00005 -0.00105
Cl9 0.00938 -0.05655 -0.00511
Cl10 0.00103 0.00251 -0.00126
Cl11 -0.00046 0.00008 0.00164
Cl12 -0.00044 0.00109 0.00001
Cl13 -0.00033 0.00077 -0.00035
Cl14 0.00216 -0.00071 0.00149
Cl15 -0.00015 -0.00207 0.00051
Cl16 -0.00009 -0.00113 -0.00126
Cl17 -0.00027 0.00018 -0.00150
Cl18 -0.00361 0.00134 -0.00328
Cl19 -0.00036 -0.00031 -0.00193
Cl20 -0.00144 0.00220 0.00079
Cl21 -0.00054 0.00487 0.00150
Cl22 0.00061 0.00095 0.00040
Cl23 -0.00009 0.00211 0.00151
Cl24 0.00288 0.00234 0.00428
Cl25 -0.00099 -0.00099 0.00082
Cl26 -0.00064 -0.00183 0.00305
Cl27 0.00098 0.00040 -0.00174
Cl28 0.00101 0.00532 0.00000
K1 0.00046 -0.00089 0.00078
K2 0.00019 0.00074 0.00106
Ca1 0.00071 0.03268 0.00586
Ca2 -0.00046 -0.00101 0.00018
Ca3 -0.00292 0.00698 -0.00447
Ca4 -0.00019 -0.00116 -0.00006
Ca5 0.00104 -0.00327 0.00044
Ca6 -0.00123 -0.00260 -0.00124
Ca7 -0.00013 0.00128 0.00299
Ca8 0.00090 -0.00288 -0.00156
Ca9 0.00054 0.00055 -0.00092
Ca10 0.00119 0.00193 -0.00165
Ag1 -0.00043 -0.00231 -0.00042
Ag2 0.00038 -0.00078 0.00049
Ag3 0.00035 0.00176 -0.00077
Hg1 -0.00112 -0.00088 0.00046

Cl9 moved by 0.00252 -0.01479 0.00000
Na1 0.00303 -0.00196 0.00156
Na2 -0.00092 -0.00019 0.00120
Cl1 0.00051 -0.00060 -0.00005
Cl2 -0.00031 -0.00054 -0.00286
Cl3 0.00013 0.00114 -0.00028
Cl4 0.00103 -0.00041 -0.00008
Cl5 -0.00048 0.00000 -0.00113
Cl6 0.00759 -0.00724 -0.00120
Cl7 -0.00307 0.00171 -0.00028
Cl8 0.00016 -0.00030 0.00019
Cl9 -0.00864 0.05688 0.00884
Cl10 -0.00098 -0.00340 0.00412
Cl11 -0.00044 -0.00123 0.00180
Cl12 -0.00028 -0.00027 0.00032
Cl13 0.00003 0.00030 -0.00067
Cl14 -0.00296 0.00008 -0.00155
Cl15 -0.00102 0.00120 0.00084
Cl16 0.00063 -0.00003 -0.00187
Cl17 -0.00012 -0.00040 -0.00098
Cl18 0.00332 -0.00088 0.00318
Cl19 0.00000 0.00038 -0.00211
Cl20 0.00008 -0.00084 0.00039
Cl21 -0.00004 -0.00429 -0.00173
Cl22 0.00045 0.00044 -0.00015
Cl23 -0.00022 -0.00010 0.00133
Cl24 -0.00262 -0.00152 -0.00087
Cl25 0.00098 0.00058 0.00028
Cl26 0.00120 -0.00055 -0.00404
Cl27 0.00046 0.00077 -0.00080
Cl28 0.00060 -0.00283 0.00087
K1 0.00056 -0.00028 0.00026
K2 0.00046 -0.00050 0.00093
Ca1 -0.00190 -0.03477 -0.00850
Ca2 -0.00022 0.00004 0.00269
Ca3 0.00330 -0.00529 0.00014
Ca4 -0.00056 0.00003 -0.00050
Ca5 -0.00064 0.00295 -0.00060
Ca6 0.00085 0.00049 -0.00180
Ca7 -0.00004 -0.00031 -0.00105
Ca8 0.00122 0.00226 -0.00120
Ca9 0.00028 -0.00035 -0.00031
Ca10 0.00022 -0.00181 0.00170
Ag1 -0.00088 0.00184 0.00058
Ag2 0.00091 0.00048 0.00110
Ag3 -0.00046 -0.00093 0.00083
Hg1 -0.00122 0.00026 0.00148

Cl9 moved by -0.00135 -0.00457 0.01422
Na1 0.00272 -0.00070 0.00353
Na2 -0.00113 0.00019 0.00052
Cl1 0.00051 -0.00021 0.00015
Cl2 0.00030 -0.00012 -0.00180
Cl3 0.00046 0.00139 0.00065
Cl4 0.00074 0.00030 0.00012
Cl5 -0.00055 0.00090 -0.00013
Cl6 0.00204 -0.00290 -0.00298
Cl7 -0.00684 0.00018 -0.00117
Cl8 0.00033 -0.00167 0.00055
Cl9 -0.00298 0.00809 -0.03894
Cl10 -0.00067 -0.00380 0.00201
Cl11 -0.00033 -0.00084 0.00144
Cl12 -0.00003 -0.00011 0.00028
Cl13 -0.00064 0.00080 0.00003
Cl14 0.00006 0.00092 -0.00045
Cl15 -0.00269 -0.00050 0.01201
Cl16 0.00113 -0.00041 -0.00211
Cl17 -0.00019 -0.00085 -0.00046
Cl18 0.00593 -0.00261 0.00434
Cl19 -0.00011 0.00009 -0.00119
Cl20 -0.00045 0.00018 -0.00023
Cl21 -0.00021 -0.00057 -0.00066
Cl22 0.00059 0.00117 0.00041
Cl23 -0.00041 0.00075 0.00076
Cl24 0.00126 0.00262 0.00110
Cl25 0.00062 0.00011 0.00007
Cl26 -0.00174 0.00626 0.00471
Cl27 0.00014 0.00005 -0.00024
Cl28 0.00042 -0.00293 0.00040
K1 0.00046 -0.00089 -0.00074
K2 0.00007 -0.00015 -0.00002
Ca1 0.00051 0.00059 0.00439
Ca2 -0.00050 -0.00135 0.00035
Ca3 0.00180 -0.00178 0.00353
Ca4 -0.00039 0.00021 -0.00103
Ca5 -0.00050 0.00215 0.00009
Ca6 0.00034 -0.00008 0.00050
Ca7 0.00029 0.00280 -0.00152
Ca8 0.00106 0.00102 -0.00104
Ca9 0.00206 -0.00063 -0.00247
Ca10 0.00132 -0.00135 0.00122
Ag1 -0.00071 0.00082 0.00087
Ag2 0.00072 -0.00021 0.00102
Ag3 -0.00353 -0.00508 0.01254
Hg1 -0.00126 -0.00185 -0.00043

Cl9 moved by 0.00135 0.00457 -0.01422
Na1 -0.00153 0.00145 -0.00201
Na2 0.00003 -0.00033 0.00330
Cl1 0.00068 -0.00015 -0.00031
Cl2 -0.00101 -0.00070 -0.00300
Cl3 -0.00029 0.00031 -0.00152
Cl4 0.00127 0.00035 0.00097
Cl5 -0.00035 -0.00005 -0.00267
Cl6 -0.00302 0.00190 0.00316
Cl7 0.00569 -0.00038 0.00048
Cl8 -0.00025 0.00130 -0.00139
Cl9 0.00289 -0.01092 0.04252
Cl10 0.00072 0.00291 0.00080
Cl11 -0.00057 -0.00032 0.00199
Cl12 -0.00070 0.00094 0.00005
Cl13 0.00035 0.00027 -0.00106
Cl14 -0.00082 -0.00157 0.00041
Cl15 0.00147 -0.00035 -0.01024
Cl16 -0.00063 -0.00077 -0.00094
Cl17 -0.00020 0.00063 -0.00203
Cl18 -0.00635 0.00314 -0.00452
Cl19 -0.00025 -0.00002 -0.00285
Cl20 -0.00088 0.00116 0.00143
Cl21 -0.00038 0.00126 0.00047
Cl22 0.00047 0.00024 -0.00018
Cl23 0.00010 0.00127 0.00207
Cl24 -0.00105 -0.00182 0.00226
Cl25 -0.00061 -0.00052 0.00102
Cl26 0.00232 -0.00884 -0.00578
Cl27 0.00131 0.00112 -0.00230
Cl28 0.00118 0.00546 0.00048
K1 0.00055 -0.00028 0.00177
K2 0.00058 0.00040 0.00201
Ca1 -0.00138 -0.00015 -0.00621
Ca2 -0.00019 0.00036 0.00253
Ca3 -0.00112 0.00340 -0.00765
Ca4 -0.00036 -0.00134 0.00048
Ca5 0.00090 -0.00251 -0.00029
Ca6 -0.00072 -0.00205 -0.00355
Ca7 -0.00045 -0.00179 0.00345
Ca8 0.00106 -0.00165 -0.00170
Ca9 -0.00122 0.00082 0.00126
Ca10 0.00009 0.00150 -0.00119
Ag1 -0.00060 -0.00130 -0.00072
Ag2 0.00056 -0.00009 0.00055
Ag3 0.00379 0.00645 -0.01373
Hg1 -0.00108 0.00125 0.00238

Cl10 moved by 0.01500 0.00000 0.00000
Na1 0.00077 0.00054 0.00061
Na2 -0.00096 -0.00021 0.00166
Cl1 0.00207 0.00112 -0.00110
Cl2 -0.00045 -0.00034 -0.00262
Cl3 0.00028 0.00111 -0.00043
Cl4 0.00130 0.00009 0.00058
Cl5 -0.00053 0.00030 -0.00150
Cl6 0.00190 0.00005 -0.00159
Cl7 -0.00044 0.00025 -0.00024
Cl8 0.00303 0.00021 0.00193
Cl9 0.00008 -0.00011 0.00097
Cl10 -0.02127 -0.00699 0.00518
Cl11 0.00124 -0.00323 0.00185
Cl12 -0.00042 0.00053 0.00035
Cl13 0.00011 0.00055 -0.00053
Cl14 -0.00039 -0.00074 0.00096
Cl15 -0.00117 0.00010 0.00104
Cl16 0.00042 -0.00046 -0.00103
Cl17 -0.00122 -0.00133 0.00015
Cl18 -0.00032 0.00025 -0.00019
Cl19 0.00004 -0.00005 -0.00201
Cl20 -0.00091 0.00093 0.00088
Cl21 -0.00076 -0.00054 -0.00100
Cl22 0.00044 0.00108 -0.00017
Cl23 0.00236 0.00395 0.00384
Cl24 0.00032 0.00069 0.00168
Cl25 0.00098 -0.00078 0.00050
Cl26 0.00066 -0.00104 -0.00138
Cl27 0.00138 -0.00025 -0.00296
Cl28 0.00101 0.00135 0.00053
K1 0.00047 -0.00068 0.00044
K2 0.00054 0.00007 0.00128
Ca1 0.00598 0.00524 -0.01389
Ca2 -0.00053 -0.00125 0.00167
Ca3 -0.00128 -0.00108 -0.00238
Ca4 -0.00166 0.00046 -0.00098
Ca5 0.00036 0.00010 -0.00008
Ca6 -0.00039 -0.00206 -0.00186
Ca7 0.00456 0.00343 0.00889
Ca8 0.00395 -0.00229 -0.00122
Ca9 0.00069 0.00067 -0.00033
Ca10 -0.00017 -0.00004 0.00064
Ag1 -0.00180 0.00033 0.00045
Ag2 0.00081 -0.00014 0.00011
Ag3 0.00001 0.00023 0.00015
Hg1 -0.00111 -0.00002 0.00116

Cl10 moved by -0.01500 0.00000 0.00000
Na1 0.00042 0.00021 0.00089
Na2 -0.00015 0.00007 0.00215
Cl1 -0.00090 -0.00150 0.00095
Cl2 -0.00024 -0.00048 -0.00218
Cl3 -0.00012 0.00059 -0.00043
Cl4 0.00070 0.00056 0.00049
Cl5 -0.00036 0.00056 -0.00130
Cl6 -0.00280 -0.00108 0.00175
Cl7 -0.00083 -0.00043 -0.00048
Cl8 -0.00287 -0.00056 -0.00273
Cl9 0.00055 -0.00206 0.00186
Cl10 0.02156 0.00596 -0.00221
Cl11 -0.00212 0.00202 0.00159
Cl12 -0.00031 0.00029 -0.00002
Cl13 -0.00042 0.00052 -0.00048
Cl14 -0.00040 0.00008 -0.00103
Cl15 -0.00001 -0.00098 0.00038
Cl16 0.00011 -0.00070 -0.00212
Cl17 0.00080 0.00112 -0.00267
Cl18 0.00004 0.00023 0.00011
Cl19 -0.00040 0.00012 -0.00204
Cl20 -0.00043 0.00043 0.00031
Cl21 0.00017 0.00119 0.00080
Cl22 0.00061 0.00034 0.00040
Cl23 -0.00270 -0.00200 -0.00104
Cl24 -0.00011 0.00012 0.00170
Cl25 -0.00100 0.00039 0.00060
Cl26 -0.00012 -0.00140 0.00040
Cl27 0.00006 0.00144 0.00045
Cl28 0.00058 0.00110 0.00036
K1 0.00055 -0.00050 0.00059
K2 0.00011 0.00018 0.00071
Ca1 -0.00702 -0.00489 0.01191
Ca2 -0.00016 0.00027 0.00120
Ca3 0.00158 0.00274 -0.00202
Ca4 0.00093 -0.00158 0.00043
Ca5 0.00004 -0.00044 -0.00010
Ca6 0.00002 -0.00007 -0.00118
Ca7 -0.00484 -0.00242 -0.00695
Ca8 -0.00185 0.00182 -0.00155
Ca9 0.00013 -0.00048 -0.00091
Ca10 0.00158 0.00018 -0.00058
Ag1 0.00050 -0.00080 -0.00029
Ag2 0.00047 -0.00015 0.00147
Ag3 -0.00014 0.00061 0.00000
Hg1 -0.00123 -0.00060 0.00079

Cl10 moved by -0.00252 0.01479 0.00000
Na1 0.00116 -0.00088 0.00128
Na2 -0.00044 -0.00015 0.00157
Cl1 0.00248 0.00044 -0.00150
Cl2 -0.00029 -0.00040 -0.00273
Cl3 0.00021 0.00154 -0.00017
Cl4 0.00106 -0.00018 0.00056
Cl5 -0.00052 0.00100 -0.00082
Cl6 0.00077 -0.00160 -0.00065
Cl7 -0.00036 0.00047 -0.00034
Cl8 0.00113 -0.00183 0.00023
Cl9 0.00153 0.00193 -0.00089
Cl10 -0.00271 -0.04770 0.00797
Cl11 -0.00509 0.00170 0.00167
Cl12 -0.00030 0.00082 0.00068
Cl13 -0.00013 0.00125 -0.00085
Cl14 -0.00161 -0.00069 -0.00170
Cl15 -0.00014 0.00240 0.00273
Cl16 0.00070 -0.00038 -0.00004
Cl17 -0.00198 0.00122 -0.00769
Cl18 -0.00042 0.00081 0.00008
Cl19 -0.00029 -0.00034 -0.00270
Cl20 -0.00072 0.00242 0.00212
Cl21 -0.00092 0.00004 0.00243
Cl22 0.00056 0.00367 -0.00149
Cl23 0.00290 0.00292 0.00426
Cl24 0.00038 0.00167 0.00171
Cl25 -0.00132 0.00099 0.00082
Cl26 0.00084 -0.00129 -0.00223
Cl27 -0.00059 0.00060 0.00045
Cl28 0.00087 0.00212 0.00091
K1 0.00041 -0.00107 -0.00001
K2 0.00014 0.00066 0.00166
Ca1 0.00198 0.00604 -0.00621
Ca2 -0.00089 -0.00213 0.00177
Ca3 -0.00187 -0.00067 -0.00249
Ca4 0.00037 0.00103 0.00144
Ca5 0.00045 -0.00115 -0.00118
Ca6 -0.00078 -0.00297 -0.00218
Ca7 0.00087 0.00630 0.00399
Ca8 0.00116 0.02285 -0.00295
Ca9 0.00167 -0.00257 -0.00196
Ca10 0.00099 0.00049 0.00089
Ag1 -0.00050 0.00069 -0.00096
Ag2 0.00043 0.00056 0.00012
Ag3 -0.00010 -0.00012 0.00067
Hg1 -0.00113 -0.00055 0.00169

Cl10 moved by 0.00252 -0.01479 0.00000
Na1 0.00003 0.00164 0.00023
Na2 -0.00067 0.00001 0.00225
Cl1 -0.00131 -0.00079 0.00135
Cl2 -0.00040 -0.00041 -0.00207
Cl3 -0.00005 0.00014 -0.00069
Cl4 0.00094 0.00083 0.00051
Cl5 -0.00038 -0.00015 -0.00198
Cl6 -0.00174 0.00055 0.00086
Cl7 -0.00091 -0.00067 -0.00037
Cl8 -0.00108 0.00146 -0.00111
Cl9 -0.00088 -0.00406 0.00368
Cl10 0.00287 0.04918 -0.00541
Cl11 0.00428 -0.00291 0.00177
Cl12 -0.00043 0.00000 -0.00035
Cl13 -0.00018 -0.00017 -0.00017
Cl14 0.00083 0.00002 0.00164
Cl15 -0.00103 -0.00324 -0.00128
Cl16 -0.00018 -0.00079 -0.00312
Cl17 0.00160 -0.00144 0.00528
Cl18 0.00014 -0.00034 -0.00017
Cl19 -0.00006 0.00041 -0.00134
Cl20 -0.00062 -0.00109 -0.00096
Cl21 0.00034 0.00062 -0.00267
Cl22 0.00049 -0.00231 0.00176
Cl23 -0.00325 -0.00092 -0.00146
Cl24 -0.00016 -0.00086 0.00167
Cl25 0.00128 -0.00139 0.00028
Cl26 -0.00030 -0.00115 0.00127
Cl27 0.00204 0.00056 -0.00299
Cl28 0.00073 0.00033 -0.00002
K1 0.00061 -0.00010 0.00104
K2 0.00051 -0.00041 0.00033
Ca1 -0.00285 -0.00582 0.00430
Ca2 0.00022 0.00114 0.00110
Ca3 0.00216 0.00236 -0.00191
Ca4 -0.00111 -0.00218 -0.00200
Ca5 -0.00006 0.00080 0.00101
Ca6 0.00041 0.00084 -0.00085
Ca7 -0.00101 -0.00535 -0.00199
Ca8 0.00080 -0.02563 0.00042
Ca9 -0.00084 0.00279 0.00072
Ca10 0.00042 -0.00035 -0.00085
Ag1 -0.00080 -0.00118 0.00112
Ag2 0.00085 -0.00087 0.00146
Ag3 -0.00004 0.00096 -0.00051
Hg1 -0.00121 -0.00007 0.00024

Cl10 moved by -0.00135 -0.00457 0.01422
Na1 0.00000 0.00154 0.00079
Na2 -0.00043 -0.00021 0.00105
Cl1 -0.00116 -0.00188 0.00077
Cl2 -0.00050 -0.00047 -0.00121
Cl3 -0.00001 0.00106 -0.00061
Cl4 0.00103 0.00076 0.00136
Cl5 -0.00049 0.00069 -0.00055
Cl6 -0.00369 -0.00091 0.00039
Cl7 -0.00067 -0.00078 -0.00020
Cl8 0.00217 0.00083 -0.00090
Cl9 -0.00084 -0.00486 0.00184
Cl10 0.00668 0.02197 -0.07661
Cl11 0.00090 -0.00074 -0.00021
Cl12 -0.00015 0.00073 0.00056
Cl13 -0.00022 -0.00002 -0.00012
Cl14 0.00273 -0.00125 0.00306
Cl15 -0.00018 0.00115 -0.00024
Cl16 0.00140 0.00006 0.00229
Cl17 0.00357 -0.00739 0.00805
Cl18 0.00001 0.00004 0.00075
Cl19 -0.00011 -0.00031 -0.00034
Cl20 -0.00057 0.00020 -0.00042
Cl21 -0.00131 0.00472 0.00379
Cl22 0.00047 -0.00034 0.00061
Cl23 0.00039 0.00255 0.00063
Cl24 -0.00003 0.00004 0.00099
Cl25 0.00017 -0.00058 -0.00064
Cl26 -0.00142 -0.00244 0.00401
Cl27 -0.00194 0.00265 0.00121
Cl28 0.00065 0.00134 0.00061
K1 0.00045 -0.00096 -0.00003
K2 0.00072 0.00066 -0.00097
Ca1 -0.01112 -0.01016 0.02960
Ca2 -0.00021 0.00050 0.00109
Ca3 0.00093 0.00137 0.00083
Ca4 -0.00171 0.00015 -0.00021
Ca5 0.00017 -0.00182 -0.00082
Ca6 0.00003 -0.00106 -0.00128
Ca7 0.00373 0.00304 0.02005
Ca8 0.00055 -0.00871 0.00522
Ca9 0.00078 -0.00100 0.00022
Ca10 0.00022 0.00069 -0.00208
Ag1 -0.00024 -0.00128 0.00060
Ag2 -0.00004 -0.00112 -0.00021
Ag3 0.00024 0.00132 -0.00145
Hg1 -0.00096 0.00018 -0.00128

Cl10 moved by 0.00135 0.00457 -0.01422
Na1 0.00119 -0.00081 0.00070
Na2 -0.00069 0.00007 0.00278
Cl1 0.00234 0.00151 -0.00094
Cl2 -0.00020 -0.00035 -0.00360
Cl3 0.00017 0.00063 -0.00026
Cl4 0.00098 -0.00013 -0.00028
Cl5 -0.00040 0.00017 -0.00226
Cl6 0.00278 -0.00014 -0.00017
Cl7 -0.00059 0.00060 -0.00050
Cl8 -0.00211 -0.00120 0.00001
Cl9 0.00149 0.00273 0.00100
Cl10 -0.00810 -0.02384 0.08063
Cl11 -0.00185 -0.00038 0.00365
Cl12 -0.00058 0.00009 -0.00023
Cl13 -0.00007 0.00110 -0.00091
Cl14 -0.00357 0.00060 -0.00317
Cl15 -0.00101 -0.00204 0.00163
Cl16 -0.00086 -0.00122 -0.00540
Cl17 -0.00387 0.00699 -0.01033
Cl18 -0.00029 0.00044 -0.00083
Cl19 -0.00025 0.00038 -0.00372
Cl20 -0.00077 0.00116 0.00162
Cl21 0.00074 -0.00414 -0.00404
Cl22 0.00058 0.00176 -0.00038
Cl23 -0.00067 -0.00051 0.00225
Cl24 0.00025 0.00078 0.00239
Cl25 -0.00017 0.00016 0.00175
Cl26 0.00200 0.00002 -0.00506
Cl27 0.00336 -0.00145 -0.00373
Cl28 0.00095 0.00112 0.00028
K1 0.00057 -0.00021 0.00106
K2 -0.00005 -0.00041 0.00298
Ca1 0.01123 0.01137 -0.03396
Ca2 -0.00048 -0.00148 0.00179
Ca3 -0.00064 0.00030 -0.00525
Ca4 0.00096 -0.00129 -0.00030
Ca5 0.00023 0.00148 0.00063
Ca6 -0.00041 -0.00110 -0.00178
Ca7 -0.00349 -0.00153 -0.01688
Ca8 0.00156 0.00771 -0.00800
Ca9 0.00005 0.00120 -0.00144
Ca10 0.00119 -0.00055 0.00213
Ag1 -0.00107 0.00082 -0.00047
Ag2 0.00133 0.00084 0.00178
Ag3 -0.00037 -0.00050 0.00159
Hg1 -0.00138 -0.00077 0.00323

Cl11 moved by 0.01500 0.00000 0.00000
Na1 0.00065 -0.00019 0.00056
Na2 -0.00070 -0.00030 0.00181
Cl1 0.00570 -0.00075 -0.00041
Cl2 -0.00013 -0.00045 -0.00237
Cl3 0.00043 0.00102 -0.00037
Cl4 0.00032 -0.00034 0.00229
Cl5 -0.00057 0.00050 -0.00154
Cl6 -0.00116 0.00280 -0.00036
Cl7 -0.00032 0.00022 -0.00028
Cl8 -0.00088 0.00117 -0.00005
Cl9 -0.00014 -0.00117 0.00147
Cl10 0.00170 -0.00485 0.00159
Cl11 -0.05646 -0.00987 0.00806
Cl12 -0.00006 0.00028 0.00026
Cl13 -0.00059 -0.00079 0.00091
Cl14 -0.00009 -0.00033 0.00013
Cl15 -0.00097 -0.00058 0.00070
Cl16 0.00006 -0.00080 -0.00195
Cl17 0.00091 -0.00214 -0.00690
Cl18 -0.00037 0.00039 0.00012
Cl19 0.00020 0.00041 -0.00026
Cl20 0.00257 0.00371 0.00381
Cl21 -0.00078 -0.00044 0.00203
Cl22 0.00179 0.00281 -0.00150
Cl23 0.00754 0.00001 0.00261
Cl24 0.00092 -0.00054 0.00179
Cl25 0.00056 -0.00003 0.00066
Cl26 0.00001 -0.00127 -0.00075
Cl27 0.00105 0.00059 -0.00147
Cl28 0.00065 -0.00112 -0.00153
K1 0.00049 -0.00054 0.00062
K2 -0.00018 0.00011 0.00110
Ca1 0.00081 0.00102 -0.00202
Ca2 -0.00226 0.00019 0.00094
Ca3 0.00030 0.00044 -0.00258
Ca4 0.00727 0.00358 0.00928
Ca5 0.00130 -0.00021 -0.00118
Ca6 -0.00258 -0.00021 -0.00130
Ca7 0.00092 0.00199 0.00196
Ca8 0.02465 -0.00032 -0.00504
Ca9 0.00036 -0.00079 -0.00040
Ca10 0.00062 0.00010 0.00037
Ag1 0.00679 0.00666 -0.01365
Ag2 0.00033 -0.00028 0.00116
Ag3 0.00004 0.00082 0.00023
Hg1 -0.00072 -0.00053 0.00142

Cl11 moved by -0.01500 0.00000 0.00000
Na1 0.00054 0.00094 0.00095
Na2 -0.00041 0.00017 0.00201
Cl1 -0.00453 0.00040 0.00031
Cl2 -0.00057 -0.00037 -0.00242
Cl3 -0.00027 0.00066 -0.00050
Cl4 0.00167 0.00099 -0.00121
Cl5 -0.00032 0.00036 -0.00126
Cl6 0.00022 -0.00387 0.00056
Cl7 -0.00095 -0.00041 -0.00044
Cl8 0.00096 -0.00156 -0.00081
Cl9 0.00078 -0.00100 0.00136
Cl10 -0.00165 0.00408 0.00123
Cl11 0.05793 0.00839 -0.00464
Cl12 -0.00067 0.00054 0.00006
Cl13 0.00026 0.00188 -0.00194
Cl14 -0.00070 -0.00033 -0.00020
Cl15 -0.00021 -0.00029 0.00071
Cl16 0.00048 -0.00036 -0.00118
Cl17 -0.00130 0.00194 0.00448
Cl18 0.00010 0.00009 -0.00020
Cl19 -0.00056 -0.00035 -0.00380
Cl20 -0.00395 -0.00243 -0.00268
Cl21 0.00024 0.00109 -0.00226
Cl22 -0.00075 -0.00145 0.00176
Cl23 -0.00782 0.00200 0.00017
Cl24 -0.00070 0.00133 0.00159
Cl25 -0.00057 -0.00038 0.00044
Cl26 0.00055 -0.00117 -0.00024
Cl27 0.00039 0.00059 -0.00108
Cl28 0.00094 0.00358 0.00243
K1 0.00053 -0.00063 0.00040
K2 0.00084 0.00014 0.00088
Ca1 -0.00173 -0.00072 0.00017
Ca2 0.00160 -0.00115 0.00191
Ca3 0.00000 0.00124 -0.00181
Ca4 -0.00805 -0.00463 -0.00959
Ca5 -0.00092 -0.00014 0.00101
Ca6 0.00223 -0.00191 -0.00173
Ca7 -0.00110 -0.00100 -0.00002
Ca8 -0.02491 -0.00032 0.00264
Ca9 0.00046 0.00100 -0.00083
Ca10 0.00079 0.00005 -0.00033
Ag1 -0.00799 -0.00688 0.01323
Ag2 0.00095 -0.00003 0.00043
Ag3 -0.00018 0.00001 -0.00009
Hg1 -0.00164 -0.00009 0.00051

Cl11 moved by -0.00252 0.01479 0.00000
Na1 0.00060 -0.00020 0.00067
Na2 -0.00065 -0.00032 0.00152
Cl1 0.00030 -0.00082 -0.00029
Cl2 -0.00046 -0.00051 -0.00278
Cl3 0.00013 0.00143 -0.00045
Cl4 0.00096 -0.00043 0.00099
Cl5 -0.00041 0.00045 -0.00133
Cl6 -0.00025 0.00285 -0.00064
Cl7 -0.00056 0.00057 -0.00019
Cl8 0.00024 0.00175 0.00081
Cl9 0.00019 -0.00045 0.00131
Cl10 -0.00288 0.00222 0.00155
Cl11 0.00011 -0.02034 0.00002
Cl12 -0.00039 0.00029 0.00041
Cl13 -0.00063 0.00107 -0.00292
Cl14 -0.00052 -0.00029 -0.00021
Cl15 -0.00072 0.00014 0.00077
Cl16 0.00021 -0.00036 -0.00103
Cl17 -0.00162 -0.00081 0.00126
Cl18 -0.00013 0.00051 0.00019
Cl19 -0.00010 0.00011 -0.00144
Cl20 0.00185 0.00192 0.00220
Cl21 -0.00186 -0.00023 -0.00233
Cl22 0.00129 0.00107 -0.00047
Cl23 -0.00028 0.00032 0.00119
Cl24 -0.00054 0.00160 0.00158
Cl25 0.00007 0.00027 0.00062
Cl26 0.00025 -0.00123 -0.00073
Cl27 0.00061 0.00085 -0.00111
Cl28 0.00055 0.00191 0.00174
K1 0.00055 -0.00080 0.00045
K2 0.00039 0.00017 0.00091
Ca1 -0.00003 -0.00070 0.00043
Ca2 0.00023 -0.00042 0.00218
Ca3 0.00014 -0.00125 -0.00224
Ca4 0.00286 0.00482 0.00928
Ca5 -0.00010 0.00036 -0.00109
Ca6 -0.00009 -0.00102 -0.00227
Ca7 0.00047 -0.00043 -0.00033
Ca8 -0.00610 0.00305 -0.00014
Ca9 0.00041 -0.00090 -0.00061
Ca10 0.00053 0.00015 0.00060
Ag1 0.00590 0.00344 -0.01029
Ag2 0.00097 0.00002 0.00091
Ag3 -0.00001 0.00003 -0.00010
Hg1 -0.00151 0.00011 0.00136

Cl11 moved by 0.00252 -0.01479 0.00000
Na1 0.00058 0.00095 0.00083
Na2 -0.00046 0.00019 0.00230
Cl1 0.00089 0.00047 0.00012
Cl2 -0.00023 -0.00030 -0.00202
Cl3 0.00004 0.00027 -0.00041
Cl4 0.00104 0.00108 0.00007
Cl5 -0.00049 0.00041 -0.00147
Cl6 -0.00068 -0.00386 0.00082
Cl7 -0.00071 -0.00076 -0.00052
Cl8 -0.00014 -0.00209 -0.00163
Cl9 0.00044 -0.00172 0.00152
Cl10 0.00286 -0.00301 0.00128
Cl11 -0.00110 0.01954 0.00352
Cl12 -0.00034 0.00053 -0.00008
Cl13 0.00033 0.00000 0.00193
Cl14 -0.00027 -0.00037 0.00014
Cl15 -0.00047 -0.00101 0.00064
Cl16 0.00032 -0.00080 -0.00211
Cl17 0.00123 0.00056 -0.00376
Cl18 -0.00015 -0.00004 -0.00027
Cl19 -0.00026 -0.00005 -0.00263
Cl20 -0.00322 -0.00058 -0.00103
Cl21 0.00127 0.00087 0.00211
Cl22 -0.00025 0.00034 0.00071
Cl23 -0.00004 0.00170 0.00165
Cl24 0.00079 -0.00082 0.00180
Cl25 -0.00007 -0.00068 0.00049
Cl26 0.00030 -0.00121 -0.00025
Cl27 0.00084 0.00032 -0.00144
Cl28 0.00106 0.00055 -0.00087
K1 0.00047 -0.00037 0.00058
K2 0.00026 0.00008 0.00108
Ca1 -0.00087 0.00100 -0.00228
Ca2 -0.00092 -0.00058 0.00068
Ca3 0.00016 0.00292 -0.00215
Ca4 -0.00360 -0.00611 -0.00991
Ca5 0.00050 -0.00071 0.00091
Ca6 -0.00029 -0.00113 -0.00077
Ca7 -0.00062 0.00144 0.00227
Ca8 0.00834 -0.00378 -0.00263
Ca9 0.00041 0.00109 -0.00063
Ca10 0.00088 0.00000 -0.00054
Ag1 -0.00717 -0.00409 0.01043
Ag2 0.00031 -0.00032 0.00066
Ag3 -0.00013 0.00081 0.00025
Hg1 -0.00084 -0.00074 0.00057

Cl11 moved by -0.00135 -0.00457 0.01422
Na1 0.00058 0.00023 0.00086
Na2 -0.00061 -0.00065 0.00134
Cl1 0.00228 -0.00056 -0.00065
Cl2 -0.00017 -0.00073 -0.00086
Cl3 0.00010 0.00059 -0.00042
Cl4 0.00136 0.00090 -0.00118
Cl5 -0.00056 0.00007 -0.00034
Cl6 -0.00054 -0.00688 0.00053
Cl7 -0.00084 0.00011 -0.00004
Cl8 -0.00011 0.00214 -0.00128
Cl9 0.00054 -0.00133 0.00116
Cl10 0.00081 -0.00064 -0.00058
Cl11 0.01250 0.00540 -0.07610
Cl12 -0.00024 0.00075 0.00079
Cl13 0.00111 -0.00313 0.00379
Cl14 -0.00002 -0.00080 0.00035
Cl15 -0.00057 -0.00040 0.00046
Cl16 0.00018 -0.00008 -0.00038
Cl17 -0.00557 0.00326 0.00555
Cl18 0.00019 0.00084 0.00052
Cl19 0.00029 0.00076 0.00198
Cl20 0.00038 0.00186 0.00020
Cl21 0.00633 -0.00172 0.00648
Cl22 -0.00049 -0.00069 0.00075
Cl23 -0.00509 0.00183 0.00058
Cl24 0.00022 0.00028 0.00052
Cl25 -0.00018 -0.00040 -0.00008
Cl26 0.00029 -0.00143 0.00062
Cl27 0.00063 0.00099 -0.00128
Cl28 -0.00020 0.00599 0.00424
K1 0.00053 -0.00001 -0.00051
K2 0.00044 -0.00001 -0.00003
Ca1 -0.00174 0.00235 -0.00096
Ca2 -0.00139 0.00067 0.00146
Ca3 0.00005 0.00132 -0.00011
Ca4 0.00767 0.00663 0.02623
Ca5 -0.00082 -0.00194 -0.00205
Ca6 0.00069 -0.00245 -0.00093
Ca7 0.00042 -0.00174 0.00153
Ca8 -0.00316 -0.00100 0.00609
Ca9 0.00044 0.00080 -0.00055
Ca10 0.00124 0.00060 -0.00275
Ag1 -0.01610 -0.01216 0.02735
Ag2 -0.00045 0.00025 -0.00041
Ag3 -0.00005 -0.00041 -0.00062
Hg1 -0.00037 0.00054 -0.00129

Cl11 moved by 0.00135 0.00457 -0.01422
Na1 0.00061 0.00051 0.00064
Na2 -0.00050 0.00051 0.00248
Cl1 -0.00107 0.00020 0.00046
Cl2 -0.00052 -0.00008 -0.00394
Cl3 0.00007 0.00110 -0.00045
Cl4 0.00065 -0.00028 0.00232
Cl5 -0.00033 0.00079 -0.00246
Cl6 -0.00039 0.00594 -0.00033
Cl7 -0.00043 -0.00029 -0.00067
Cl8 0.00019 -0.00251 0.00041
Cl9 0.00009 -0.00084 0.00167
Cl10 -0.00073 -0.00024 0.00341
Cl11 -0.01539 -0.00818 0.08038
Cl12 -0.00049 0.00007 -0.00046
Cl13 -0.00137 0.00413 -0.00471
Cl14 -0.00077 0.00014 -0.00041
Cl15 -0.00062 -0.00047 0.00095
Cl16 0.00035 -0.00108 -0.00275
Cl17 0.00507 -0.00340 -0.00792
Cl18 -0.00046 -0.00036 -0.00061
Cl19 -0.00065 -0.00069 -0.00599
Cl20 -0.00171 -0.00050 0.00102
Cl21 -0.00707 0.00242 -0.00684
Cl22 0.00153 0.00209 -0.00051
Cl23 0.00483 0.00018 0.00227
Cl24 -0.00001 0.00054 0.00285
Cl25 0.00017 -0.00001 0.00119
Cl26 0.00027 -0.00101 -0.00160
Cl27 0.00082 0.00018 -0.00127
Cl28 0.00182 -0.00362 -0.00341
K1 0.00049 -0.00117 0.00154
K2 0.00022 0.00026 0.00202
Ca1 0.00085 -0.00206 -0.00093
Ca2 0.00070 -0.00165 0.00142
Ca3 0.00025 0.00034 -0.00429
Ca4 -0.00777 -0.00716 -0.02552
Ca5 0.00122 0.00162 0.00186
Ca6 -0.00108 0.00031 -0.00213
Ca7 -0.00058 0.00273 0.00044
Ca8 0.00528 0.00038 -0.00888
Ca9 0.00039 -0.00061 -0.00068
Ca10 0.00017 -0.00044 0.00280
Ag1 0.01622 0.01264 -0.02935
Ag2 0.00176 -0.00054 0.00199
Ag3 -0.00009 0.00125 0.00076
Hg1 -0.00198 -0.00115 0.00322

Cl12 moved by 0.01500 0.00000 0.00000
Na1 0.00095 0.00104 0.00029
Na2 0.00139 -0.00045 0.00177
Cl1 0.00052 -0.00020 -0.00026
Cl2 -0.00105 -0.00019 -0.00269
Cl3 -0.00068 0.00092 -0.00036
Cl4 0.00248 -0.00093 0.00048
Cl5 0.00382 0.00230 -0.00495
Cl6 -0.00020 -0.00040 0.00006
Cl7 -0.00107 0.00185 -0.00084
Cl8 -0.00002 -0.00013 -0.00034
Cl9 0.00067 -0.00111 0.00180
Cl10 -0.00003 -0.00037 0.00165
Cl11 -0.00015 -0.00055 0.00189
Cl12 -0.06614 0.00103 -0.00629
Cl13 0.00006 0.00016 -0.00043
Cl14 -0.00071 -0.00054 -0.00001
Cl15 -0.00023 -0.00047 0.00081
Cl16 0.00267 0.00152 -0.00015
Cl17 -0.00012 0.00008 -0.00119
Cl18 0.00410 -0.00494 0.00039
Cl19 -0.00040 -0.00002 -0.00200
Cl20 -0.00098 0.00005 0.00541
Cl21 0.00108 0.00370 0.00161
Cl22 0.00027 0.00080 0.00032
Cl23 -0.00091 0.00000 -0.00061
Cl24 0.00049 0.00109 0.00004
Cl25 -0.00032 -0.00027 0.00045
Cl26 0.00065 -0.00120 -0.00054
Cl27 0.00105 0.00046 -0.00152
Cl28 0.01088 0.00115 -0.00009
K1 0.00788 -0.00265 0.00560
K2 0.00023 0.00046 0.00132
Ca1 -0.00045 -0.00064 -0.00125
Ca2 0.00027 -0.00018 0.00173
Ca3 0.00006 0.00045 -0.00223
Ca4 -0.00043 -0.00054 -0.00034
Ca5 0.02839 -0.00087 0.00839
Ca6 0.00714 0.00101 -0.00922
Ca7 -0.00065 0.00031 0.00020
Ca8 0.00169 -0.00114 -0.00189
Ca9 0.00071 0.00041 0.00051
Ca10 0.00084 0.00005 -0.00008
Ag1 -0.00148 0.00007 0.00037
Ag2 0.00126 0.00054 0.00099
Ag3 -0.00185 -0.00023 0.00022
Hg1 -0.00171 -0.00144 0.00101

Cl12 moved by -0.01500 0.00000 0.00000
Na1 0.00025 -0.00029 0.00121
Na2 -0.00251 0.00030 0.00203
Cl1 0.00067 -0.00016 0.00009
Cl2 0.00033 -0.00066 -0.00209
Cl3 0.00084 0.00077 -0.00047
Cl4 -0.00047 0.00159 0.00060
Cl5 -0.00463 -0.00140 0.00207
Cl6 -0.00074 -0.00064 0.00014
Cl7 -0.00019 -0.00201 0.00012
Cl8 0.00011 -0.00024 -0.00051
Cl9 -0.00004 -0.00106 0.00104
Cl10 0.00009 -0.00048 0.00117
Cl11 -0.00076 -0.00060 0.00155
Cl12 0.06349 -0.00019 0.00592
Cl13 -0.00035 0.00092 -0.00059
Cl14 -0.00009 -0.00012 -0.00005
Cl15 -0.00095 -0.00041 0.00060
Cl16 -0.00215 -0.00271 -0.00300
Cl17 -0.00028 -0.00030 -0.00130
Cl18 -0.00434 0.00533 -0.00047
Cl19 0.00005 0.00009 -0.00204
Cl20 -0.00039 0.00130 -0.00419
Cl21 -0.00167 -0.00300 -0.00180
Cl22 0.00077 0.00061 -0.00008
Cl23 0.00062 0.00200 0.00340
Cl24 -0.00027 -0.00027 0.00333
Cl25 0.00031 -0.00014 0.00065
Cl26 -0.00009 -0.00124 -0.00044
Cl27 0.00039 0.00072 -0.00102
Cl28 -0.00933 0.00128 0.00106
K1 -0.00731 0.00165 -0.00494
K2 0.00042 -0.00020 0.00068
Ca1 -0.00045 0.00093 -0.00061
Ca2 -0.00096 -0.00080 0.00114
Ca3 0.00023 0.00121 -0.00217
Ca4 -0.00032 -0.00059 -0.00021
Ca5 -0.02565 0.00051 -0.00779
Ca6 -0.00754 -0.00322 0.00645
Ca7 0.00049 0.00069 0.00175
Ca8 0.00044 0.00051 -0.00086
Ca9 0.00014 -0.00021 -0.00173
Ca10 0.00057 0.00008 0.00013
Ag1 0.00016 -0.00056 -0.00022
Ag2 0.00003 -0.00085 0.00059
Ag3 0.00170 0.00108 -0.00007
Hg1 -0.00063 0.00080 0.00093

Cl12 moved by -0.00252 0.01479 0.00000
Na1 0.00092 -0.00040 0.00156
Na2 -0.00092 0.00162 0.00185
Cl1 0.00042 -0.00002 0.00019
Cl2 0.00217 0.00381 -0.00750
Cl3 0.00020 -0.00013 -0.00049
Cl4 -0.00195 0.00273 0.00034
Cl5 -0.00072 -0.00100 -0.00119
Cl6 -0.00038 0.00053 0.00036
Cl7 0.00085 0.00445 -0.00237
Cl8 0.00003 0.00008 -0.00015
Cl9 0.00030 -0.00039 0.00103
Cl10 0.00016 0.00000 0.00186
Cl11 -0.00063 -0.00073 0.00198
Cl12 0.01117 -0.02859 0.00802
Cl13 -0.00012 0.00070 -0.00082
Cl14 -0.00058 0.00079 0.00005
Cl15 -0.00057 -0.00062 0.00065
Cl16 0.00209 0.00035 0.00002
Cl17 -0.00014 0.00041 -0.00118
Cl18 -0.00606 0.00441 -0.00102
Cl19 -0.00010 0.00094 -0.00172
Cl20 -0.00155 -0.00082 -0.00247
Cl21 0.00349 0.00148 0.00173
Cl22 0.00067 0.00035 -0.00040
Cl23 -0.00118 0.00030 0.00764
Cl24 0.00023 0.00030 0.00069
Cl25 -0.00006 -0.00011 0.00026
Cl26 0.00024 0.00006 -0.00010
Cl27 0.00042 0.00054 -0.00083
Cl28 -0.00022 -0.00014 0.00035
K1 -0.00392 0.00166 -0.00232
K2 0.00037 -0.00122 0.00060
Ca1 -0.00065 -0.00170 -0.00146
Ca2 -0.00004 0.00057 0.00314
Ca3 0.00004 0.00042 -0.00177
Ca4 -0.00021 -0.00132 -0.00074
Ca5 -0.00332 0.00423 -0.00120
Ca6 0.00046 0.00420 -0.00489
Ca7 -0.00013 -0.00008 -0.00026
Ca8 0.00009 0.00057 -0.00174
Ca9 0.00056 0.00083 -0.00045
Ca10 0.00080 -0.00314 -0.00046
Ag1 -0.00017 -0.00008 -0.00045
Ag2 -0.00035 0.00431 0.00171
Ag3 0.00025 0.00016 0.00054
Hg1 -0.00194 -0.00033 0.00140

Cl12 moved by 0.00252 -0.01479 0.00000
Na1 0.00026 0.00114 -0.00006
Na2 -0.00018 -0.00196 0.00176
Cl1 0.00077 -0.00034 -0.00036
Cl2 -0.00280 -0.00452 0.00257
Cl3 -0.00003 0.00182 -0.00036
Cl4 0.00388 -0.00204 0.00073
Cl5 -0.00020 0.00184 -0.00159
Cl6 -0.00056 -0.00157 -0.00016
Cl7 -0.00216 -0.00472 0.00173
Cl8 0.00005 -0.00044 -0.00071
Cl9 0.00033 -0.00177 0.00181
Cl10 -0.00010 -0.00085 0.00096
Cl11 -0.00028 -0.00043 0.00145
Cl12 -0.01180 0.02891 -0.00759
Cl13 -0.00018 0.00037 -0.00020
Cl14 -0.00021 -0.00147 -0.00012
Cl15 -0.00062 -0.00025 0.00076
Cl16 -0.00157 -0.00150 -0.00316
Cl17 -0.00026 -0.00064 -0.00131
Cl18 0.00591 -0.00401 0.00096
Cl19 -0.00025 -0.00087 -0.00233
Cl20 0.00019 0.00219 0.00363
Cl21 -0.00400 -0.00083 -0.00191
Cl22 0.00039 0.00105 0.00063
Cl23 0.00086 0.00169 -0.00470
Cl24 0.00000 0.00052 0.00266
Cl25 0.00006 -0.00029 0.00084
Cl26 0.00031 -0.00250 -0.00088
Cl27 0.00103 0.00063 -0.00172
Cl28 0.00182 0.00259 0.00053
K1 0.00487 -0.00285 0.00329
K2 0.00028 0.00147 0.00139
Ca1 -0.00024 0.00199 -0.00041
Ca2 -0.00064 -0.00154 -0.00025
Ca3 0.00026 0.00123 -0.00263
Ca4 -0.00054 0.00019 0.00019
Ca5 0.00365 -0.00450 0.00098
Ca6 -0.00084 -0.00626 0.00181
Ca7 -0.00003 0.00108 0.00221
Ca8 0.00202 -0.00119 -0.00100
Ca9 0.00027 -0.00064 -0.00078
Ca10 0.00060 0.00327 0.00050
Ag1 -0.00114 -0.00038 0.00060
Ag2 0.00159 -0.00400 0.00006
Ag3 -0.00039 0.00067 -0.00040
Hg1 -0.00042 -0.00027 0.00054

Cl12 moved by -0.00135 -0.00457 0.01422
Na1 0.00013 0.00144 0.00078
Na2 -0.00061 -0.00140 0.00268
Cl1 0.00041 -0.00032 0.00065
Cl2 -0.00157 -0.00336 -0.00053
Cl3 -0.00007 -0.00019 0.00548
Cl4 0.00136 -0.00014 -0.00039
Cl5 -0.00316 -0.00053 -0.00068
Cl6 -0.00058 -0.00068 0.00016
Cl7 -0.00156 -0.00473 -0.00017
Cl8 0.00010 0.00014 -0.00009
Cl9 0.00024 -0.00145 0.00154
Cl10 0.00018 -0.00004 0.00182
Cl11 -0.00035 -0.00028 0.00232
Cl12 0.00009 0.01601 -0.05896
Cl13 -0.00016 -0.00003 0.00002
Cl14 -0.00029 -0.00047 -0.00023
Cl15 -0.00068 -0.00033 0.00131
Cl16 0.00158 0.00066 -0.00185
Cl17 -0.00019 0.00001 -0.00081
Cl18 0.00037 -0.00028 -0.00156
Cl19 -0.00010 0.00022 -0.00232
Cl20 0.00371 0.00005 0.00693
Cl21 -0.00025 0.00087 -0.00079
Cl22 0.00034 0.00004 0.00127
Cl23 -0.00082 0.00412 0.00419
Cl24 -0.00071 -0.00148 0.00613
Cl25 -0.00010 -0.00033 0.00162
Cl26 0.00011 -0.00147 -0.00103
Cl27 0.00033 0.00095 -0.00103
Cl28 -0.00202 0.00140 -0.00029
K1 0.00513 -0.00191 0.00464
K2 0.00032 0.00031 0.00117
Ca1 -0.00037 0.00021 -0.00063
Ca2 -0.00055 0.00076 -0.00114
Ca3 -0.00008 0.00145 -0.00436
Ca4 -0.00032 -0.00068 -0.00109
Ca5 0.00736 -0.00148 0.00774
Ca6 -0.01016 -0.00887 0.02776
Ca7 -0.00007 -0.00001 0.00014
Ca8 0.00061 -0.00158 -0.00353
Ca9 0.00131 0.00025 -0.00258
Ca10 0.00070 0.00143 0.00108
Ag1 -0.00005 -0.00081 0.00049
Ag2 0.00056 0.00104 0.00201
Ag3 0.00033 0.00074 0.00104
Hg1 -0.00046 0.00077 0.00110

Cl12 moved by 0.00135 0.00457 -0.01422
Na1 0.00105 -0.00069 0.00073
Na2 -0.00051 0.00121 0.00109
Cl1 0.00078 -0.00003 -0.00081
Cl2 0.00089 0.00258 -0.00425
Cl3 0.00023 0.00189 -0.00652
Cl4 0.00066 0.00077 0.00147
Cl5 0.00232 0.00140 -0.00212
Cl6 -0.00036 -0.00037 0.00003
Cl7 0.00028 0.00448 -0.00054
Cl8 -0.00001 -0.00051 -0.00076
Cl9 0.00039 -0.00072 0.00128
Cl10 -0.00012 -0.00081 0.00100
Cl11 -0.00056 -0.00087 0.00111
Cl12 0.00035 -0.01464 0.05743
Cl13 -0.00015 0.00111 -0.00103
Cl14 -0.00050 -0.00019 0.00017
Cl15 -0.00051 -0.00055 0.00011
Cl16 -0.00105 -0.00181 -0.00127
Cl17 -0.00021 -0.00024 -0.00168
Cl18 -0.00068 0.00080 0.00147
Cl19 -0.00025 -0.00014 -0.00172
Cl20 -0.00493 0.00129 -0.00560
Cl21 -0.00037 -0.00025 0.00056
Cl22 0.00071 0.00137 -0.00103
Cl23 0.00051 -0.00205 -0.00135
Cl24 0.00092 0.00226 -0.00269
Cl25 0.00010 -0.00008 -0.00052
Cl26 0.00044 -0.00097 0.00005
Cl27 0.00111 0.00022 -0.00151
Cl28 0.00357 0.00106 0.00115
K1 -0.00431 0.00077 -0.00369
K2 0.00034 -0.00006 0.00082
Ca1 -0.00052 0.00010 -0.00121
Ca2 -0.00014 -0.00178 0.00399
Ca3 0.00038 0.00024 -0.00002
Ca4 -0.00042 -0.00045 0.00053
Ca5 -0.00699 0.00117 -0.00800
Ca6 0.00880 0.00618 -0.02874
Ca7 -0.00009 0.00101 0.00180
Ca8 0.00151 0.00093 0.00078
Ca9 -0.00050 -0.00005 0.00134
Ca10 0.00071 -0.00128 -0.00102
Ag1 -0.00125 0.00034 -0.00032
Ag2 0.00072 -0.00135 -0.00044
Ag3 -0.00045 0.00010 -0.00089
Hg1 -0.00188 -0.00139 0.00083

Cl13 moved by 0.01500 0.00000 0.00000
Na1 0.00047 0.00040 0.00098
Na2 -0.00060 0.00023 0.00153
Cl1 0.00510 0.00447 -0.00269
Cl2 0.00755 0.00064 0.00259
Cl3 0.00136 -0.00196 -0.00032
Cl4 -0.00012 0.00035 -0.00076
Cl5 0.00037 0.00245 -0.00139
Cl6 -0.00051 -0.00086 -0.00028
Cl7 -0.00077 -0.00051 -0.00079
Cl8 -0.00021 -0.00063 -0.00036
Cl9 0.00017 -0.00129 0.00082
Cl10 0.00029 -0.00035 0.00138
Cl11 -0.00086 -0.00114 0.00283
Cl12 -0.00016 0.00047 0.00020
Cl13 -0.05950 0.00568 0.01208
Cl14 -0.00041 -0.00042 -0.00005
Cl15 -0.00104 -0.00016 0.00105
Cl16 -0.00003 -0.00083 -0.00132
Cl17 0.00189 -0.00298 -0.00019
Cl18 0.00005 0.00032 -0.00008
Cl19 -0.00089 0.00046 -0.00138
Cl20 -0.00039 0.00078 0.00033
Cl21 0.00018 0.00045 -0.00050
Cl22 0.00836 0.00089 0.00030
Cl23 -0.00033 0.00148 0.00051
Cl24 0.00085 -0.00099 -0.00208
Cl25 0.00035 -0.00036 0.00032
Cl26 0.00018 -0.00248 -0.00181
Cl27 0.00113 0.00065 -0.00107
Cl28 0.00047 0.00139 0.00020
K1 0.00178 -0.00097 0.00015
K2 -0.00057 -0.00014 0.00039
Ca1 -0.00077 0.00026 -0.00014
Ca2 0.03614 -0.00566 -0.00878
Ca3 0.00074 0.00253 -0.00136
Ca4 0.00502 -0.00031 -0.00127
Ca5 -0.00023 -0.00061 0.00072
Ca6 -0.00046 -0.00158 -0.00002
Ca7 -0.00017 0.00146 0.00069
Ca8 -0.00120 -0.00057 -0.00095
Ca9 -0.00138 -0.00015 -0.00156
Ca10 0.00146 0.00082 0.00016
Ag1 -0.00033 -0.00030 0.00031
Ag2 0.00072 -0.00015 0.00035
Ag3 0.00002 0.00060 0.00027
Hg1 -0.00372 -0.00139 0.00096

Cl13 moved by -0.01500 0.00000 0.00000
Na1 0.00072 0.00034 0.00053
Na2 -0.00051 -0.00035 0.00228
Cl1 -0.00390 -0.00475 0.00249
Cl2 -0.00822 -0.00146 -0.00735
Cl3 -0.00121 0.00362 -0.00054
Cl4 0.00215 0.00030 0.00182
Cl5 -0.00127 -0.00166 -0.00140
Cl6 -0.00043 -0.00019 0.00048
Cl7 -0.00050 0.00032 0.00008
Cl8 0.00030 0.00022 -0.00048
Cl9 0.00047 -0.00087 0.00203
Cl10 -0.00023 -0.00049 0.00144
Cl11 -0.00001 -0.00003 0.00065
Cl12 -0.00057 0.00035 0.00013
Cl13 0.05648 -0.00403 -0.01236
Cl14 -0.00039 -0.00024 -0.00002
Cl15 -0.00013 -0.00070 0.00037
Cl16 0.00057 -0.00032 -0.00182
Cl17 -0.00230 0.00284 -0.00233
Cl18 -0.00033 0.00016 -0.00001
Cl19 0.00052 -0.00044 -0.00271
Cl20 -0.00095 0.00057 0.00086
Cl21 -0.00076 0.00019 0.00031
Cl22 -0.00734 0.00050 -0.00013
Cl23 0.00001 0.00053 0.00233
Cl24 -0.00065 0.00180 0.00545
Cl25 -0.00036 -0.00005 0.00077
Cl26 0.00038 0.00007 0.00085
Cl27 0.00032 0.00051 -0.00147
Cl28 0.00114 0.00106 0.00069
K1 -0.00077 -0.00021 0.00088
K2 0.00124 0.00038 0.00160
Ca1 -0.00012 0.00003 -0.00174
Ca2 -0.03390 0.00410 0.01084
Ca3 -0.00043 -0.00086 -0.00304
Ca4 -0.00582 -0.00084 0.00073
Ca5 0.00063 0.00028 -0.00092
Ca6 0.00009 -0.00055 -0.00303
Ca7 0.00000 -0.00048 0.00127
Ca8 0.00330 -0.00008 -0.00178
Ca9 0.00219 0.00037 0.00034
Ca10 -0.00007 -0.00067 -0.00009
Ag1 -0.00097 -0.00017 -0.00016
Ag2 0.00058 -0.00014 0.00122
Ag3 -0.00016 0.00023 -0.00013
Hg1 0.00123 0.00081 0.00108

Cl13 moved by -0.00252 0.01479 0.00000
Na1 0.00057 0.00032 0.00047
Na2 -0.00060 -0.00172 0.00197
Cl1 0.00518 -0.00106 -0.00168
Cl2 -0.00249 -0.00187 -0.00387
Cl3 -0.00203 0.00323 0.00022
Cl4 0.00123 -0.00059 -0.00022
Cl5 0.00016 -0.00006 -0.00223
Cl6 -0.00046 -0.00021 0.00009
Cl7 -0.00077 0.00047 0.00013
Cl8 -0.00091 0.00473 -0.00128
Cl9 0.00039 -0.00080 0.00187
Cl10 0.00000 0.00027 0.00106
Cl11 -0.00170 -0.00018 -0.00228
Cl12 -0.00077 0.00050 -0.00043
Cl13 0.01425 -0.05327 0.01009
Cl14 -0.00022 -0.00046 0.00015
Cl15 -0.00018 0.00331 0.00165
Cl16 0.00023 0.00069 -0.00141
Cl17 -0.00359 0.00223 -0.00115
Cl18 0.00001 0.00067 0.00014
Cl19 0.00084 0.00381 0.00197
Cl20 -0.00092 0.00031 0.00040
Cl21 -0.00056 0.00013 -0.00050
Cl22 -0.00127 -0.00053 0.00089
Cl23 -0.00019 0.00070 0.00093
Cl24 -0.00089 0.00050 0.00450
Cl25 -0.00002 0.00016 0.00106
Cl26 0.00014 -0.00136 -0.00037
Cl27 0.00068 0.00180 -0.00149
Cl28 0.00098 0.00111 0.00006
K1 -0.00054 0.00367 -0.00173
K2 -0.00015 0.00013 0.00034
Ca1 -0.00039 -0.00025 -0.00080
Ca2 -0.00971 0.00696 0.00270
Ca3 0.00054 -0.00171 -0.00327
Ca4 0.00132 0.02944 -0.00915
Ca5 0.00032 -0.00025 0.00074
Ca6 0.00007 -0.00060 -0.00195
Ca7 0.00068 -0.00290 0.00096
Ca8 0.00177 0.00111 -0.00009
Ca9 0.00017 -0.00094 -0.00100
Ca10 0.00108 0.00085 -0.00173
Ag1 -0.00114 -0.00043 0.00115
Ag2 0.00081 0.00006 0.00147
Ag3 -0.00008 0.00024 -0.00007
Hg1 -0.00183 0.00179 0.00172

Cl13 moved by 0.00252 -0.01479 0.00000
Na1 0.00062 0.00042 0.00103
Na2 -0.00052 0.00158 0.00184
Cl1 -0.00397 0.00067 0.00151
Cl2 0.00178 0.00106 -0.00095
Cl3 0.00224 -0.00154 -0.00110
Cl4 0.00077 0.00124 0.00126
Cl5 -0.00105 0.00094 -0.00056
Cl6 -0.00048 -0.00084 0.00010
Cl7 -0.00050 -0.00066 -0.00084
Cl8 0.00098 -0.00503 0.00041
Cl9 0.00024 -0.00136 0.00095
Cl10 0.00006 -0.00113 0.00175
Cl11 0.00079 -0.00099 0.00568
Cl12 0.00005 0.00033 0.00077
Cl13 -0.01478 0.05229 -0.01050
Cl14 -0.00057 -0.00021 -0.00022
Cl15 -0.00103 -0.00424 -0.00026
Cl16 0.00030 -0.00185 -0.00171
Cl17 0.00312 -0.00241 -0.00135
Cl18 -0.00028 -0.00019 -0.00022
Cl19 -0.00118 -0.00367 -0.00594
Cl20 -0.00041 0.00104 0.00079
Cl21 -0.00002 0.00052 0.00028
Cl22 0.00232 0.00194 -0.00064
Cl23 -0.00012 0.00132 0.00190
Cl24 0.00111 0.00033 -0.00111
Cl25 0.00002 -0.00056 0.00004
Cl26 0.00040 -0.00109 -0.00063
Cl27 0.00077 -0.00062 -0.00105
Cl28 0.00062 0.00135 0.00083
K1 0.00159 -0.00520 0.00304
K2 0.00080 0.00014 0.00164
Ca1 -0.00051 0.00054 -0.00104
Ca2 0.00919 -0.00787 0.00013
Ca3 -0.00024 0.00336 -0.00110
Ca4 -0.00197 -0.02830 0.00780
Ca5 0.00007 -0.00010 -0.00092
Ca6 -0.00044 -0.00154 -0.00110
Ca7 -0.00082 0.00390 0.00099
Ca8 0.00036 -0.00173 -0.00265
Ca9 0.00065 0.00111 -0.00024
Ca10 0.00034 -0.00068 0.00177
Ag1 -0.00017 -0.00004 -0.00098
Ag2 0.00047 -0.00037 0.00012
Ag3 -0.00005 0.00060 0.00021
Hg1 -0.00052 -0.00242 0.00023

Cl13 moved by -0.00135 -0.00457 0.01422
Na1 0.00067 0.00020 0.00045
Na2 -0.00056 0.00033 0.00235
Cl1 -0.00455 -0.00241 0.00110
Cl2 -0.00001 -0.00018 -0.00335
Cl3 0.00051 0.00106 -0.00141
Cl4 0.00125 0.00059 0.00542
Cl5 -0.00126 -0.00117 -0.00131
Cl6 -0.00061 -0.00036 0.00085
Cl7 -0.00053 0.00025 0.00011
Cl8 0.00071 -0.00296 -0.00004
Cl9 0.00045 -0.00096 0.00198
Cl10 -0.00002 -0.00098 0.00181
Cl11 0.00133 -0.00270 0.00645
Cl12 -0.00019 0.00009 0.00078
Cl13 0.01517 0.02779 -0.02916
Cl14 -0.00028 -0.00003 0.00021
Cl15 -0.00031 -0.00103 0.00010
Cl16 0.00031 -0.00122 -0.00217
Cl17 0.00114 -0.00027 -0.00257
Cl18 -0.00026 0.00008 0.00004
Cl19 -0.00006 0.00083 -0.00390
Cl20 -0.00068 0.00082 0.00126
Cl21 -0.00024 0.00019 0.00089
Cl22 -0.00060 0.00144 -0.00046
Cl23 0.00011 0.00055 0.00269
Cl24 -0.00150 0.00211 0.00456
Cl25 -0.00025 -0.00015 0.00046
Cl26 0.00041 -0.00008 0.00067
Cl27 0.00072 -0.00001 -0.00155
Cl28 0.00097 0.00108 0.00115
K1 0.00093 -0.00554 0.00469
K2 0.00071 -0.00021 0.00193
Ca1 -0.00037 0.00027 -0.00225
Ca2 -0.00926 -0.00243 0.00791
Ca3 -0.00010 0.00026 -0.00238
Ca4 -0.00337 -0.01513 0.00783
Ca5 0.00033 0.00030 -0.00165
Ca6 0.00002 -0.00062 -0.00351
Ca7 -0.00051 0.00160 0.00172
Ca8 0.00078 -0.00043 -0.00264
Ca9 0.00093 0.00021 0.00089
Ca10 0.00027 -0.00152 -0.00027
Ag1 -0.00007 0.00038 -0.00199
Ag2 0.00016 0.00004 -0.00032
Ag3 -0.00013 0.00034 -0.00021
Hg1 -0.00215 -0.00045 0.00280

Cl13 moved by 0.00135 0.00457 -0.01422
Na1 0.00052 0.00055 0.00105
Na2 -0.00055 -0.00046 0.00147
Cl1 0.00578 0.00207 -0.00125
Cl2 -0.00071 -0.00064 -0.00148
Cl3 -0.00035 0.00065 0.00054
Cl4 0.00076 0.00005 -0.00419
Cl5 0.00035 0.00200 -0.00148
Cl6 -0.00033 -0.00068 -0.00065
Cl7 -0.00074 -0.00044 -0.00082
Cl8 -0.00063 0.00261 -0.00081
Cl9 0.00018 -0.00121 0.00086
Cl10 0.00008 0.00013 0.00101
Cl11 -0.00227 0.00160 -0.00310
Cl12 -0.00054 0.00073 -0.00045
Cl13 -0.01547 -0.02719 0.02786
Cl14 -0.00051 -0.00063 -0.00027
Cl15 -0.00087 0.00018 0.00131
Cl16 0.00022 0.00005 -0.00097
Cl17 -0.00153 0.00004 0.00008
Cl18 -0.00001 0.00040 -0.00013
Cl19 -0.00030 -0.00079 -0.00016
Cl20 -0.00066 0.00053 -0.00007
Cl21 -0.00035 0.00046 -0.00111
Cl22 0.00163 -0.00004 0.00071
Cl23 -0.00042 0.00145 0.00016
Cl24 0.00175 -0.00132 -0.00120
Cl25 0.00024 -0.00026 0.00065
Cl26 0.00014 -0.00235 -0.00165
Cl27 0.00072 0.00119 -0.00100
Cl28 0.00063 0.00136 -0.00026
K1 0.00011 0.00401 -0.00345
K2 -0.00005 0.00046 0.00007
Ca1 -0.00053 0.00002 0.00038
Ca2 0.00864 0.00140 -0.00494
Ca3 0.00040 0.00139 -0.00203
Ca4 0.00261 0.01481 -0.00847
Ca5 0.00007 -0.00063 0.00146
Ca6 -0.00039 -0.00151 0.00046
Ca7 0.00035 -0.00061 0.00024
Ca8 0.00134 -0.00019 -0.00013
Ca9 -0.00009 -0.00003 -0.00211
Ca10 0.00113 0.00164 0.00033
Ag1 -0.00124 -0.00085 0.00214
Ag2 0.00112 -0.00034 0.00190
Ag3 0.00000 0.00050 0.00035
Hg1 -0.00028 -0.00014 -0.00082

Cl14 moved by 0.01500 0.00000 0.00000
Na1 0.00343 0.00022 0.00137
Na2 -0.00037 0.00060 0.00171
Cl1 0.00025 -0.00013 0.00011
Cl2 -0.00082 -0.00083 -0.00350
Cl3 0.00012 0.00079 -0.00044
Cl4 0.00464 0.00476 0.00197
Cl5 -0.00032 0.00051 -0.00153
Cl6 0.00622 0.00006 -0.00134
Cl7 0.00234 -0.00437 -0.00129
Cl8 0.00038 -0.00046 -0.00016
Cl9 0.00407 0.00218 0.00329
Cl10 0.00002 -0.00167 0.00434
Cl11 -0.00015 -0.00065 0.00212
Cl12 -0.00067 0.00017 0.00017
Cl13 -0.00015 0.00071 -0.00033
Cl14 -0.08057 0.00758 -0.02302
Cl15 -0.00065 -0.00035 0.00104
Cl16 0.00059 -0.00060 -0.00121
Cl17 0.00016 -0.00031 -0.00093
Cl18 -0.00100 0.00111 -0.00059
Cl19 0.00061 -0.00096 0.00214
Cl20 -0.00103 0.00039 0.00056
Cl21 0.00171 -0.00348 -0.00069
Cl22 0.00051 0.00060 0.00018
Cl23 -0.00074 0.00099 0.00106
Cl24 0.00038 0.00054 0.00154
Cl25 -0.00015 -0.00057 -0.00055
Cl26 0.01065 -0.00068 -0.00257
Cl27 0.00043 0.00065 -0.00113
Cl28 0.00123 0.00130 0.00037
K1 0.00055 -0.00087 0.00024
K2 0.00220 0.00006 0.00108
Ca1 0.02492 -0.00526 0.01056
Ca2 -0.00009 -0.00051 0.00149
Ca3 -0.00149 0.00121 -0.00245
Ca4 -0.00087 -0.00099 -0.00178
Ca5 0.00016 0.00071 0.00032
Ca6 -0.00022 0.00022 -0.00100
Ca7 -0.00058 0.00023 -0.00021
Ca8 0.00134 0.00083 -0.00172
Ca9 0.00079 0.00013 -0.00048
Ca10 0.02532 -0.00277 0.00750
Ag1 -0.00142 -0.00080 0.00074
Ag2 0.00164 0.00009 0.00121
Ag3 -0.00123 -0.00058 0.00064
Hg1 -0.00215 0.00019 0.00115

Cl14 moved by -0.01500 0.00000 0.00000
Na1 -0.00225 0.00055 0.00015
Na2 -0.00076 -0.00074 0.00211
Cl1 0.00095 -0.00023 -0.00027
Cl2 0.00010 0.00003 -0.00124
Cl3 0.00005 0.00091 -0.00043
Cl4 -0.00264 -0.00419 -0.00091
Cl5 -0.00057 0.00035 -0.00128
Cl6 -0.00714 -0.00110 0.00157
Cl7 -0.00362 0.00425 0.00060
Cl8 -0.00030 0.00010 -0.00069
Cl9 -0.00343 -0.00430 -0.00043
Cl10 0.00001 0.00081 -0.00150
Cl11 -0.00076 -0.00051 0.00132
Cl12 -0.00005 0.00065 0.00016
Cl13 -0.00014 0.00036 -0.00069
Cl14 0.08009 -0.00798 0.02278
Cl15 -0.00054 -0.00052 0.00038
Cl16 -0.00006 -0.00055 -0.00192
Cl17 -0.00056 0.00009 -0.00156
Cl18 0.00070 -0.00068 0.00052
Cl19 -0.00094 0.00104 -0.00623
Cl20 -0.00031 0.00096 0.00062
Cl21 -0.00232 0.00408 0.00046
Cl22 0.00054 0.00080 0.00007
Cl23 0.00044 0.00105 0.00175
Cl24 -0.00016 0.00028 0.00184
Cl25 0.00017 0.00016 0.00163
Cl26 -0.01005 -0.00175 0.00151
Cl27 0.00101 0.00052 -0.00141
Cl28 0.00036 0.00116 0.00052
K1 0.00046 -0.00030 0.00079
K2 -0.00153 0.00020 0.00086
Ca1 -0.02375 0.00507 -0.01144
Ca2 -0.00060 -0.00048 0.00137
Ca3 0.00177 0.00043 -0.00197
Ca4 0.00012 -0.00013 0.00124
Ca5 0.00024 -0.00103 -0.00049
Ca6 -0.00017 -0.00238 -0.00205
Ca7 0.00043 0.00076 0.00216
Ca8 0.00079 -0.00146 -0.00103
Ca9 0.00005 0.00007 -0.00075
Ca10 -0.02636 0.00313 -0.00818
Ag1 0.00011 0.00034 -0.00059
Ag2 -0.00035 -0.00041 0.00036
Ag3 0.00111 0.00140 -0.00049
Hg1 -0.00017 -0.00079 0.00080

Cl14 moved by -0.00252 0.01479 0.00000
Na1 -0.00003 0.00487 0.00210
Na2 -0.00029 -0.00068 0.00239
Cl1 0.00084 -0.00043 -0.00040
Cl2 -0.00190 0.00063 0.00339
Cl3 -0.00004 0.00133 -0.00002
Cl4 0.00604 0.00073 0.00236
Cl5 -0.00034 0.00137 -0.00119
Cl6 -0.00224 -0.00180 0.00011
Cl7 -0.00421 0.00347 -0.00003
Cl8 -0.00012 -0.00036 -0.00058
Cl9 0.00274 -0.00151 0.00273
Cl10 -0.00037 -0.00064 -0.00022
Cl11 -0.00050 -0.00052 0.00118
Cl12 -0.00052 0.00156 0.00035
Cl13 -0.00024 0.00037 -0.00028
Cl14 0.02068 -0.03222 0.00155
Cl15 -0.00062 -0.00044 0.00091
Cl16 0.00028 -0.00038 -0.00203
Cl17 -0.00031 -0.00048 -0.00149
Cl18 0.00159 0.00670 -0.00184
Cl19 -0.00109 -0.00025 -0.00459
Cl20 -0.00082 0.00192 0.00097
Cl21 -0.00472 0.00390 -0.00060
Cl22 0.00041 0.00115 0.00050
Cl23 0.00055 0.00429 -0.00081
Cl24 0.00021 0.00118 0.00219
Cl25 -0.00074 0.00035 0.00279
Cl26 -0.00139 -0.00273 -0.00075
Cl27 0.00097 0.00065 -0.00154
Cl28 0.00076 0.00248 0.00067
K1 0.00043 -0.00127 0.00018
K2 -0.00043 0.00159 0.00180
Ca1 -0.01122 0.00627 -0.00517
Ca2 -0.00079 -0.00116 0.00011
Ca3 0.00059 0.00116 -0.00311
Ca4 -0.00021 0.00029 0.00091
Ca5 0.00037 -0.00398 -0.00080
Ca6 -0.00021 -0.00436 -0.00217
Ca7 0.00000 0.00110 0.00187
Ca8 0.00154 -0.00105 -0.00055
Ca9 0.00014 -0.00076 -0.00177
Ca10 -0.00311 0.00413 -0.00101
Ag1 -0.00084 -0.00034 0.00063
Ag2 0.00031 0.00372 0.00036
Ag3 -0.00054 0.00012 0.00046
Hg1 -0.00060 0.00001 0.00040

Cl14 moved by 0.00252 -0.01479 0.00000
Na1 0.00122 -0.00357 -0.00031
Na2 -0.00082 0.00055 0.00143
Cl1 0.00035 0.00008 0.00024
Cl2 0.00123 -0.00145 -0.00830
Cl3 0.00021 0.00036 -0.00085
Cl4 -0.00411 -0.00008 -0.00131
Cl5 -0.00055 -0.00051 -0.00162
Cl6 0.00130 0.00076 0.00008
Cl7 0.00287 -0.00362 -0.00068
Cl8 0.00020 -0.00001 -0.00028
Cl9 -0.00210 -0.00067 0.00010
Cl10 0.00044 -0.00020 0.00304
Cl11 -0.00040 -0.00063 0.00226
Cl12 -0.00021 -0.00072 -0.00002
Cl13 -0.00006 0.00071 -0.00074
Cl14 -0.02163 0.03155 -0.00173
Cl15 -0.00057 -0.00044 0.00050
Cl16 0.00025 -0.00078 -0.00111
Cl17 -0.00009 0.00025 -0.00100
Cl18 -0.00182 -0.00609 0.00170
Cl19 0.00073 0.00031 0.00055
Cl20 -0.00052 -0.00057 0.00022
Cl21 0.00425 -0.00332 0.00041
Cl22 0.00065 0.00025 -0.00027
Cl23 -0.00088 -0.00234 0.00370
Cl24 0.00001 -0.00038 0.00119
Cl25 0.00074 -0.00076 -0.00168
Cl26 0.00193 0.00030 -0.00022
Cl27 0.00048 0.00052 -0.00101
Cl28 0.00084 -0.00003 0.00022
K1 0.00059 0.00009 0.00084
K2 0.00109 -0.00133 0.00016
Ca1 0.01048 -0.00590 0.00339
Ca2 0.00011 0.00017 0.00277
Ca3 -0.00029 0.00051 -0.00128
Ca4 -0.00054 -0.00142 -0.00147
Ca5 0.00003 0.00365 0.00063
Ca6 -0.00017 0.00223 -0.00087
Ca7 -0.00016 -0.00010 0.00008
Ca8 0.00057 0.00040 -0.00220
Ca9 0.00069 0.00096 0.00054
Ca10 0.00453 -0.00405 0.00107
Ag1 -0.00047 -0.00014 -0.00047
Ag2 0.00094 -0.00464 0.00109
Ag3 0.00041 0.00073 -0.00032
Hg1 -0.00175 -0.00064 0.00154

Cl14 moved by -0.00135 -0.00457 0.01422
Na1 0.00092 0.00044 0.00277
Na2 -0.00069 0.00063 0.00154
Cl1 0.00033 -0.00014 0.00054
Cl2 -0.00107 0.00142 -0.00018
Cl3 -0.00002 0.00105 0.00002
Cl4 0.00103 0.00122 -0.00045
Cl5 -0.00047 0.00050 -0.00123
Cl6 0.00008 -0.00035 -0.00018
Cl7 -0.00007 -0.00091 -0.00122
Cl8 0.00023 -0.00061 0.00019
Cl9 0.00157 0.00048 0.00116
Cl10 0.00112 -0.00163 0.00427
Cl11 -0.00032 -0.00073 0.00217
Cl12 -0.00025 0.00018 -0.00006
Cl13 -0.00014 0.00074 -0.00031
Cl14 -0.01740 0.00624 -0.02035
Cl15 -0.00060 -0.00035 0.00103
Cl16 0.00032 -0.00081 -0.00117
Cl17 -0.00014 -0.00031 -0.00045
Cl18 -0.00112 -0.00377 0.00015
Cl19 0.00183 -0.00071 0.00142
Cl20 -0.00057 0.00047 0.00029
Cl21 0.00064 -0.00119 -0.00087
Cl22 0.00045 0.00080 0.00045
Cl23 -0.00060 -0.00042 0.00199
Cl24 0.00014 0.00061 0.00184
Cl25 -0.00087 0.00094 0.00257
Cl26 -0.00119 -0.00095 -0.00097
Cl27 0.00049 0.00013 -0.00063
Cl28 0.00064 0.00102 0.00017
K1 0.00052 -0.00064 0.00046
K2 0.00085 -0.00006 0.00121
Ca1 0.00890 -0.00254 0.00578
Ca2 -0.00042 -0.00087 0.00044
Ca3 0.00053 0.00044 -0.00284
Ca4 -0.00072 -0.00075 -0.00214
Ca5 0.00016 0.00123 0.00070
Ca6 -0.00015 -0.00030 -0.00086
Ca7 -0.00026 0.00046 -0.00080
Ca8 0.00096 0.00090 -0.00220
Ca9 0.00020 -0.00015 -0.00188
Ca10 0.00494 -0.00127 0.00421
Ag1 -0.00042 0.00021 0.00047
Ag2 0.00091 -0.00056 0.00131
Ag3 0.00039 0.00063 0.00081
Hg1 -0.00065 -0.00071 0.00084

Cl14 moved by 0.00135 0.00457 -0.01422
Na1 0.00027 0.00029 -0.00129
Na2 -0.00043 -0.00077 0.00228
Cl1 0.00086 -0.00022 -0.00071
Cl2 0.00039 -0.00227 -0.00463
Cl3 0.00018 0.00064 -0.00089
Cl4 0.00100 -0.00055 0.00154
Cl5 -0.00042 0.00036 -0.00157
Cl6 -0.00103 -0.00069 0.00038
Cl7 -0.00119 0.00071 0.00051
Cl8 -0.00015 0.00025 -0.00105
Cl9 -0.00094 -0.00265 0.00166
Cl10 -0.00102 0.00076 -0.00140
Cl11 -0.00058 -0.00043 0.00126
Cl12 -0.00048 0.00064 0.00040
Cl13 -0.00016 0.00033 -0.00071
Cl14 0.01625 -0.00702 0.02054
Cl15 -0.00058 -0.00052 0.00038
Cl16 0.00021 -0.00035 -0.00195
Cl17 -0.00026 0.00008 -0.00204
Cl18 0.00086 0.00431 -0.00024
Cl19 -0.00224 0.00080 -0.00553
Cl20 -0.00077 0.00088 0.00090
Cl21 -0.00124 0.00184 0.00066
Cl22 0.00060 0.00060 -0.00021
Cl23 0.00028 0.00243 0.00085
Cl24 0.00007 0.00020 0.00154
Cl25 0.00085 -0.00133 -0.00145
Cl26 0.00177 -0.00149 -0.00002
Cl27 0.00096 0.00105 -0.00191
Cl28 0.00096 0.00143 0.00072
K1 0.00050 -0.00054 0.00057
K2 -0.00013 0.00037 0.00057
Ca1 -0.00966 0.00285 -0.00772
Ca2 -0.00026 -0.00011 0.00244
Ca3 -0.00023 0.00122 -0.00154
Ca4 -0.00003 -0.00036 0.00160
Ca5 0.00024 -0.00158 -0.00089
Ca6 -0.00022 -0.00183 -0.00218
Ca7 0.00010 0.00053 0.00274
Ca8 0.00116 -0.00153 -0.00054
Ca9 0.00063 0.00035 0.00064
Ca10 -0.00342 0.00139 -0.00409
Ag1 -0.00089 -0.00069 -0.00031
Ag2 0.00037 0.00031 0.00026
Ag3 -0.00053 0.00021 -0.00067
Hg1 -0.00170 0.00009 0.00109

Cl15 moved by 0.01500 0.00000 0.00000
Na1 0.00084 0.00037 0.00022
Na2 -0.00172 0.00020 0.00161
Cl1 0.00108 -0.00013 -0.00001
Cl2 0.00001 -0.00031 -0.00233
Cl3 0.01271 0.00231 0.00165
Cl4 0.00095 0.00024 0.00030
Cl5 0.00067 -0.00109 -0.00543
Cl6 -0.00026 -0.00132 -0.00092
Cl7 -0.00030 -0.00016 -0.00040
Cl8 0.00339 -0.00669 0.00083
Cl9 -0.00140 -0.00094 -0.00086
Cl10 -0.00055 -0.00006 0.00192
Cl11 -0.00084 -0.00077 0.00165
Cl12 0.00000 0.00050 0.00014
Cl13 -0.00061 0.00088 -0.00014
Cl14 -0.00045 -0.00036 -0.00006
Cl15 -0.05799 0.00049 0.01186
Cl16 -0.00068 -0.00129 -0.00040
Cl17 -0.00059 -0.00014 -0.00116
Cl18 -0.00043 0.00046 -0.00054
Cl19 0.00010 0.00007 -0.00184
Cl20 -0.00044 0.00066 0.00062
Cl21 -0.00033 0.00004 -0.00034
Cl22 0.00195 -0.00165 0.00040
Cl23 0.00003 0.00114 0.00140
Cl24 0.00170 0.00266 0.00060
Cl25 0.00574 0.00047 0.00303
Cl26 0.00020 -0.00153 -0.00088
Cl27 0.00441 0.00536 -0.00409
Cl28 0.00046 0.00142 0.00022
K1 0.00215 -0.00068 0.00078
K2 0.00040 -0.00034 0.00137
Ca1 0.00021 0.00095 -0.00064
Ca2 -0.00190 -0.00201 0.00084
Ca3 0.00215 -0.00059 -0.00387
Ca4 -0.00044 0.00108 -0.00076
Ca5 -0.00001 -0.00050 0.00107
Ca6 -0.00069 -0.00145 -0.00071
Ca7 0.00723 0.00260 -0.00111
Ca8 0.00109 0.00017 -0.00184
Ca9 0.02258 -0.00122 -0.00543
Ca10 0.00049 0.00012 0.00040
Ag1 -0.00064 -0.00002 0.00025
Ag2 0.00053 -0.00016 0.00088
Ag3 0.00011 0.00026 0.00034
Hg1 -0.00092 0.00098 0.00136

Cl15 moved by -0.01500 0.00000 0.00000
Na1 0.00034 0.00038 0.00130
Na2 0.00061 -0.00033 0.00220
Cl1 0.00011 -0.00022 -0.00016
Cl2 -0.00070 -0.00050 -0.00247
Cl3 -0.01235 -0.00056 -0.00242
Cl4 0.00105 0.00040 0.00077
Cl5 -0.00155 0.00196 0.00267
Cl6 -0.00069 0.00026 0.00110
Cl7 -0.00098 -0.00002 -0.00032
Cl8 -0.00328 0.00622 -0.00167
Cl9 0.00201 -0.00124 0.00376
Cl10 0.00061 -0.00076 0.00093
Cl11 -0.00007 -0.00039 0.00179
Cl12 -0.00073 0.00032 0.00019
Cl13 0.00030 0.00017 -0.00088
Cl14 -0.00034 -0.00030 0.00000
Cl15 0.05819 -0.00171 -0.01056
Cl16 0.00119 0.00015 -0.00279
Cl17 0.00019 -0.00004 -0.00132
Cl18 0.00016 0.00002 0.00046
Cl19 -0.00046 0.00000 -0.00220
Cl20 -0.00089 0.00069 0.00056
Cl21 -0.00026 0.00061 0.00013
Cl22 -0.00090 0.00310 -0.00017
Cl23 -0.00033 0.00088 0.00144
Cl24 -0.00147 -0.00181 0.00276
Cl25 -0.00575 -0.00089 -0.00196
Cl26 0.00035 -0.00090 -0.00011
Cl27 -0.00298 -0.00427 0.00158
Cl28 0.00114 0.00102 0.00066
K1 -0.00111 -0.00046 0.00029
K2 0.00025 0.00059 0.00062
Ca1 -0.00110 -0.00066 -0.00123
Ca2 0.00124 0.00099 0.00202
Ca3 -0.00114 0.00216 -0.00102
Ca4 -0.00029 -0.00219 0.00020
Ca5 0.00040 0.00017 -0.00125
Ca6 0.00032 -0.00069 -0.00232
Ca7 -0.00736 -0.00152 0.00302
Ca8 0.00103 -0.00083 -0.00091
Ca9 -0.02409 0.00177 0.00464
Ca10 0.00092 0.00002 -0.00033
Ag1 -0.00067 -0.00045 -0.00009
Ag2 0.00075 -0.00014 0.00069
Ag3 -0.00025 0.00058 -0.00019
Hg1 -0.00144 -0.00161 0.00058

Cl15 moved by -0.00252 0.01479 0.00000
Na1 0.00071 0.00062 0.00138
Na2 -0.00024 0.00061 0.00258
Cl1 0.00054 0.00084 -0.00014
Cl2 -0.00030 -0.00010 -0.00202
Cl3 -0.00084 -0.00044 -0.00015
Cl4 0.00100 0.00063 0.00094
Cl5 -0.00158 0.00080 0.00156
Cl6 -0.00071 -0.00049 0.00061
Cl7 -0.00082 -0.00032 -0.00075
Cl8 -0.00496 0.00472 -0.00073
Cl9 0.00069 -0.00273 0.00125
Cl10 0.00066 0.00241 0.00396
Cl11 -0.00053 0.00000 0.00192
Cl12 -0.00046 0.00020 0.00022
Cl13 0.00020 0.00433 0.00007
Cl14 -0.00030 -0.00031 0.00007
Cl15 0.01032 -0.05583 0.00852
Cl16 -0.00046 -0.00044 -0.00561
Cl17 -0.00065 0.00428 -0.00147
Cl18 0.00002 -0.00014 -0.00034
Cl19 -0.00021 0.00065 -0.00240
Cl20 -0.00069 0.00089 0.00044
Cl21 -0.00033 0.00078 0.00034
Cl22 -0.00080 0.00303 0.00004
Cl23 0.00001 0.00141 0.00161
Cl24 0.00119 0.00092 0.00046
Cl25 -0.00156 -0.00120 -0.00051
Cl26 0.00029 -0.00086 -0.00035
Cl27 0.00414 -0.00048 -0.00242
Cl28 0.00088 0.00096 0.00040
K1 -0.00018 0.00063 -0.00040
K2 0.00013 -0.00042 0.00137
Ca1 -0.00023 0.00071 -0.00250
Ca2 -0.00091 -0.00165 0.00104
Ca3 -0.00205 0.00642 -0.00069
Ca4 0.00042 -0.00416 0.00019
Ca5 0.00026 0.00026 -0.00077
Ca6 -0.00013 -0.00124 -0.00077
Ca7 0.00098 0.03507 -0.00727
Ca8 0.00077 -0.00315 -0.00145
Ca9 -0.00378 0.00529 0.00019
Ca10 0.00076 -0.00021 0.00004
Ag1 -0.00062 -0.00045 -0.00018
Ag2 0.00062 -0.00026 0.00049
Ag3 -0.00038 0.00034 0.00093
Hg1 -0.00089 -0.00194 0.00030

Cl15 moved by 0.00252 -0.01479 0.00000
Na1 0.00047 0.00013 0.00012
Na2 -0.00088 -0.00076 0.00124
Cl1 0.00064 -0.00120 -0.00003
Cl2 -0.00040 -0.00072 -0.00278
Cl3 0.00096 0.00212 -0.00073
Cl4 0.00100 0.00002 0.00014
Cl5 0.00068 0.00004 -0.00436
Cl6 -0.00023 -0.00054 -0.00041
Cl7 -0.00045 0.00014 0.00004
Cl8 0.00515 -0.00516 -0.00012
Cl9 -0.00005 0.00056 0.00166
Cl10 -0.00061 -0.00330 -0.00117
Cl11 -0.00037 -0.00116 0.00150
Cl12 -0.00027 0.00062 0.00011
Cl13 -0.00048 -0.00319 -0.00106
Cl14 -0.00049 -0.00035 -0.00014
Cl15 -0.01133 0.05758 -0.00797
Cl16 0.00100 -0.00070 0.00250
Cl17 0.00026 -0.00457 -0.00102
Cl18 -0.00029 0.00062 0.00026
Cl19 -0.00014 -0.00058 -0.00163
Cl20 -0.00065 0.00046 0.00074
Cl21 -0.00026 -0.00014 -0.00055
Cl22 0.00183 -0.00162 0.00020
Cl23 -0.00032 0.00060 0.00122
Cl24 -0.00096 -0.00012 0.00291
Cl25 0.00156 0.00079 0.00162
Cl26 0.00027 -0.00157 -0.00063
Cl27 -0.00270 0.00168 -0.00012
Cl28 0.00072 0.00149 0.00049
K1 0.00120 -0.00178 0.00145
K2 0.00053 0.00067 0.00061
Ca1 -0.00068 -0.00044 0.00064
Ca2 0.00022 0.00069 0.00184
Ca3 0.00242 -0.00473 -0.00375
Ca4 -0.00118 0.00304 -0.00075
Ca5 0.00014 -0.00059 0.00060
Ca6 -0.00024 -0.00089 -0.00227
Ca7 -0.00137 -0.03663 0.01002
Ca8 0.00135 0.00252 -0.00128
Ca9 0.00453 -0.00513 -0.00140
Ca10 0.00065 0.00035 0.00000
Ag1 -0.00069 -0.00003 0.00033
Ag2 0.00066 -0.00004 0.00109
Ag3 0.00025 0.00050 -0.00080
Hg1 -0.00145 0.00133 0.00163

Cl15 moved by -0.00135 -0.00457 0.01422
Na1 -0.00014 0.00058 -0.00015
Na2 -0.00070 -0.00014 0.00164
Cl1 0.00061 -0.00056 -0.00032
Cl2 -0.00053 -0.00038 -0.00251
Cl3 -0.00016 0.00132 -0.00166
Cl4 0.00102 0.00064 0.00097
Cl5 -0.00225 0.00193 0.00127
Cl6 -0.00072 0.00040 0.00084
Cl7 -0.00080 -0.00014 0.00032
Cl8 0.00094 0.00046 -0.00207
Cl9 -0.00011 -0.00085 0.01262
Cl10 0.00023 0.00063 0.00029
Cl11 -0.00038 -0.00067 0.00144
Cl12 -0.00029 0.00042 0.00075
Cl13 0.00013 0.00029 -0.00100
Cl14 -0.00010 -0.00008 0.00037
Cl15 0.01475 0.02706 -0.03282
Cl16 0.00149 -0.00315 0.00315
Cl17 0.00017 -0.00248 -0.00139
Cl18 0.00012 -0.00006 0.00081
Cl19 -0.00019 -0.00032 -0.00177
Cl20 -0.00075 0.00038 0.00091
Cl21 -0.00030 0.00072 0.00024
Cl22 0.00067 0.00068 -0.00042
Cl23 -0.00016 0.00083 0.00157
Cl24 -0.00145 -0.00163 0.00252
Cl25 -0.00072 -0.00023 -0.00033
Cl26 0.00012 -0.00097 0.00047
Cl27 -0.00309 -0.00146 -0.00026
Cl28 0.00097 0.00103 0.00104
K1 0.00021 -0.00127 0.00225
K2 0.00044 0.00062 0.00049
Ca1 -0.00076 -0.00192 -0.00190
Ca2 0.00006 0.00005 0.00280
Ca3 -0.00064 0.00001 0.00210
Ca4 -0.00073 -0.00013 0.00023
Ca5 0.00035 0.00017 -0.00156
Ca6 0.00000 -0.00045 -0.00298
Ca7 -0.00356 -0.01948 0.01048
Ca8 0.00117 -0.00001 -0.00068
Ca9 -0.00498 -0.00119 0.00453
Ca10 0.00074 0.00000 -0.00097
Ag1 -0.00067 -0.00048 -0.00014
Ag2 0.00065 -0.00034 0.00052
Ag3 0.00054 0.00131 -0.00250
Hg1 -0.00126 -0.00115 0.00080

Cl15 moved by 0.00135 0.00457 -0.01422
Na1 0.00133 0.00017 0.00165
Na2 -0.00042 0.00000 0.00219
Cl1 0.00058 0.00020 0.00016
Cl2 -0.00017 -0.00044 -0.00229
Cl3 0.00031 0.00037 0.00078
Cl4 0.00098 0.00001 0.00011
Cl5 0.00132 -0.00105 -0.00404
Cl6 -0.00022 -0.00145 -0.00064
Cl7 -0.00046 -0.00005 -0.00103
Cl8 -0.00087 -0.00080 0.00121
Cl9 0.00077 -0.00133 -0.01015
Cl10 -0.00017 -0.00147 0.00254
Cl11 -0.00053 -0.00049 0.00200
Cl12 -0.00044 0.00040 -0.00042
Cl13 -0.00043 0.00077 -0.00003
Cl14 -0.00069 -0.00058 -0.00044
Cl15 -0.01627 -0.02713 0.03454
Cl16 -0.00094 0.00192 -0.00619
Cl17 -0.00057 0.00224 -0.00110
Cl18 -0.00040 0.00054 -0.00090
Cl19 -0.00017 0.00039 -0.00228
Cl20 -0.00059 0.00097 0.00028
Cl21 -0.00028 -0.00007 -0.00045
Cl22 0.00039 0.00070 0.00066
Cl23 -0.00015 0.00118 0.00127
Cl24 0.00170 0.00247 0.00084
Cl25 0.00074 -0.00018 0.00145
Cl26 0.00044 -0.00148 -0.00146
Cl27 0.00449 0.00262 -0.00229
Cl28 0.00062 0.00143 -0.00015
K1 0.00086 0.00015 -0.00106
K2 0.00021 -0.00037 0.00150
Ca1 -0.00014 0.00223 0.00002
Ca2 -0.00076 -0.00103 0.00006
Ca3 0.00121 0.00161 -0.00666
Ca4 -0.00002 -0.00100 -0.00078
Ca5 0.00005 -0.00051 0.00138
Ca6 -0.00038 -0.00169 -0.00006
Ca7 0.00337 0.01970 -0.00852
Ca8 0.00095 -0.00063 -0.00207
Ca9 0.00584 0.00141 -0.00583
Ca10 0.00066 0.00015 0.00103
Ag1 -0.00064 0.00000 0.00030
Ag2 0.00063 0.00005 0.00106
Ag3 -0.00068 -0.00049 0.00266
Hg1 -0.00109 0.00054 0.00115

Cl16 moved by 0.01500 0.00000 0.00000
Na1 0.00033 0.00024 0.00110
Na2 0.00761 0.00052 0.00100
Cl1 0.00094 -0.00007 -0.00019
Cl2 0.00018 -0.00019 -0.00239
Cl3 0.00105 0.00188 -0.00144
Cl4 0.00071 0.00028 0.00059
Cl5 0.00014 -0.00063 -0.00146
Cl6 -0.00065 -0.00063 -0.00017
Cl7 -0.00050 -0.00049 0.00103
Cl8 0.00031 -0.00111 -0.00431
Cl9 -0.00012 -0.00153 0.00216
Cl10 0.00019 0.00005 0.00278
Cl11 -0.00066 -0.00067 0.00158
Cl12 0.00206 0.00270 0.00253
Cl13 -0.00045 0.00044 -0.00052
Cl14 -0.00007 -0.00026 0.00008
Cl15 -0.00152 -0.00134 0.00162
Cl16 -0.03299 -0.00465 -0.00340
Cl17 -0.00091 0.00102 -0.00063
Cl18 0.00510 -0.00052 -0.00111
Cl19 0.00261 -0.00415 -0.00217
Cl20 -0.00041 0.00058 0.00065
Cl21 -0.00006 0.00048 -0.00005
Cl22 0.00078 0.00080 0.00015
Cl23 -0.00018 0.00115 0.00166
Cl24 0.00003 0.00054 0.00167
Cl25 0.00041 -0.00030 0.00075
Cl26 -0.00040 0.00108 -0.00094
Cl27 0.00473 -0.00006 0.00041
Cl28 0.00022 -0.00048 -0.00088
K1 0.00173 -0.00089 0.00064
K2 -0.00134 -0.00140 0.00107
Ca1 -0.00034 0.00024 -0.00087
Ca2 -0.00047 -0.00118 0.00151
Ca3 0.00066 0.00042 -0.00170
Ca4 0.00023 0.00056 0.00070
Ca5 -0.00141 0.00098 0.00039
Ca6 0.00042 -0.00134 -0.00258
Ca7 0.00827 0.00357 0.01252
Ca8 0.00086 -0.00076 -0.00168
Ca9 -0.00083 0.00136 -0.00135
Ca10 0.00130 0.00095 -0.00092
Ag1 -0.00060 0.00001 0.00015
Ag2 0.00061 -0.00071 0.00060
Ag3 0.00358 0.00385 -0.00943
Hg1 -0.00112 -0.00034 0.00082

Cl16 moved by -0.01500 0.00000 0.00000
Na1 0.00086 0.00051 0.00040
Na2 -0.00779 -0.00063 0.00270
Cl1 0.00026 -0.00029 0.00002
Cl2 -0.00087 -0.00062 -0.00241
Cl3 -0.00088 -0.00017 0.00056
Cl4 0.00129 0.00037 0.00048
Cl5 -0.00103 0.00151 -0.00135
Cl6 -0.00029 -0.00041 0.00037
Cl7 -0.00080 0.00029 -0.00172
Cl8 -0.00023 0.00073 0.00341
Cl9 0.00076 -0.00064 0.00067
Cl10 -0.00013 -0.00090 0.00006
Cl11 -0.00024 -0.00049 0.00185
Cl12 -0.00276 -0.00183 -0.00216
Cl13 0.00015 0.00062 -0.00050
Cl14 -0.00072 -0.00040 -0.00014
Cl15 0.00034 0.00046 -0.00019
Cl16 0.03244 0.00367 0.00035
Cl17 0.00051 -0.00123 -0.00185
Cl18 -0.00543 0.00100 0.00106
Cl19 -0.00292 0.00413 -0.00188
Cl20 -0.00093 0.00077 0.00055
Cl21 -0.00052 0.00017 -0.00016
Cl22 0.00028 0.00060 0.00009
Cl23 -0.00013 0.00086 0.00118
Cl24 0.00019 0.00028 0.00170
Cl25 -0.00042 -0.00010 0.00035
Cl26 0.00096 -0.00349 -0.00004
Cl27 -0.00334 0.00123 -0.00301
Cl28 0.00139 0.00291 0.00175
K1 -0.00070 -0.00035 0.00039
K2 0.00198 0.00166 0.00092
Ca1 -0.00057 0.00004 -0.00099
Ca2 -0.00021 0.00019 0.00136
Ca3 -0.00035 0.00124 -0.00269
Ca4 -0.00096 -0.00168 -0.00125
Ca5 0.00178 -0.00132 -0.00057
Ca6 -0.00078 -0.00079 -0.00047
Ca7 -0.00833 -0.00262 -0.01074
Ca8 0.00125 0.00012 -0.00107
Ca9 0.00165 -0.00117 0.00012
Ca10 0.00012 -0.00080 0.00096
Ag1 -0.00071 -0.00048 0.00001
Ag2 0.00068 0.00040 0.00098
Ag3 -0.00363 -0.00308 0.00979
Hg1 -0.00123 -0.00028 0.00112

Cl16 moved by -0.00252 0.01479 0.00000
Na1 0.00079 0.00052 0.00097
Na2 -0.00270 0.00184 0.00218
Cl1 0.00058 0.00022 0.00013
Cl2 -0.00016 0.00021 -0.00235
Cl3 0.00084 0.00123 -0.00128
Cl4 0.00081 0.00138 0.00078
Cl5 -0.00141 0.00194 -0.00146
Cl6 -0.00053 -0.00044 -0.00006
Cl7 -0.00181 -0.00068 -0.00193
Cl8 -0.00073 -0.00128 0.00143
Cl9 0.00030 -0.00157 0.00130
Cl10 0.00013 -0.00028 0.00194
Cl11 -0.00063 -0.00038 0.00230
Cl12 0.00133 0.00131 0.00167
Cl13 -0.00035 0.00179 -0.00080
Cl14 -0.00048 -0.00015 -0.00023
Cl15 -0.00115 -0.00027 -0.00216
Cl16 0.00156 -0.03146 -0.00345
Cl17 0.00021 0.00210 0.00089
Cl18 0.00030 -0.00088 -0.00031
Cl19 -0.00373 0.00364 -0.00190
Cl20 -0.00067 0.00063 0.00088
Cl21 -0.00025 0.00101 0.00008
Cl22 0.00059 0.00141 0.00001
Cl23 0.00000 0.00120 0.00174
Cl24 0.00018 0.00043 0.00159
Cl25 -0.00011 -0.00038 0.00012
Cl26 0.00073 0.00323 -0.00180
Cl27 0.00071 -0.00066 -0.00136
Cl28 0.00033 0.00243 0.00290
K1 0.00135 0.01267 -0.00007
K2 -0.00051 -0.00036 0.00107
Ca1 -0.00068 -0.00001 -0.00023
Ca2 -0.00057 -0.00171 0.00160
Ca3 -0.00037 0.00178 -0.00134
Ca4 0.00031 -0.00185 -0.00177
Ca5 0.00052 0.00013 -0.00091
Ca6 -0.00064 -0.00028 -0.00241
Ca7 0.00181 0.00548 0.00634
Ca8 0.00076 -0.00100 -0.00240
Ca9 0.00106 0.00035 0.00019
Ca10 0.00128 -0.00110 0.00141
Ag1 -0.00057 -0.00070 -0.00027
Ag2 0.00055 -0.00078 0.00061
Ag3 0.00215 0.00168 -0.00432
Hg1 -0.00113 -0.00240 0.00067

Cl16 moved by 0.00252 -0.01479 0.00000
Na1 0.00040 0.00023 0.00054
Na2 0.00155 -0.00195 0.00164
Cl1 0.00061 -0.00057 -0.00030
Cl2 -0.00053 -0.00103 -0.00245
Cl3 -0.00067 0.00046 0.00041
Cl4 0.00119 -0.00073 0.00031
Cl5 0.00050 -0.00106 -0.00135
Cl6 -0.00041 -0.00060 0.00026
Cl7 0.00052 0.00050 0.00121
Cl8 0.00080 0.00093 -0.00226
Cl9 0.00033 -0.00060 0.00154
Cl10 -0.00006 -0.00057 0.00090
Cl11 -0.00027 -0.00078 0.00113
Cl12 -0.00204 -0.00049 -0.00133
Cl13 0.00005 -0.00070 -0.00022
Cl14 -0.00032 -0.00051 0.00017
Cl15 -0.00004 -0.00060 0.00354
Cl16 -0.00122 0.02927 0.00020
Cl17 -0.00062 -0.00236 -0.00342
Cl18 -0.00055 0.00135 0.00022
Cl19 0.00348 -0.00366 -0.00215
Cl20 -0.00067 0.00072 0.00031
Cl21 -0.00033 -0.00037 -0.00028
Cl22 0.00047 0.00000 0.00023
Cl23 -0.00031 0.00081 0.00110
Cl24 0.00004 0.00038 0.00178
Cl25 0.00011 -0.00002 0.00098
Cl26 -0.00019 -0.00573 0.00086
Cl27 0.00075 0.00182 -0.00118
Cl28 0.00126 0.00001 -0.00198
K1 -0.00025 -0.01291 0.00107
K2 0.00116 0.00060 0.00092
Ca1 -0.00021 0.00030 -0.00164
Ca2 -0.00012 0.00072 0.00129
Ca3 0.00067 -0.00010 -0.00305
Ca4 -0.00106 0.00070 0.00122
Ca5 -0.00012 -0.00045 0.00073
Ca6 0.00027 -0.00184 -0.00063
Ca7 -0.00192 -0.00438 -0.00424
Ca8 0.00136 0.00036 -0.00034
Ca9 -0.00023 -0.00014 -0.00142
Ca10 0.00013 0.00123 -0.00136
Ag1 -0.00074 0.00022 0.00042
Ag2 0.00073 0.00048 0.00096
Ag3 -0.00227 -0.00074 0.00440
Hg1 -0.00122 0.00177 0.00126

Cl16 moved by -0.00135 -0.00457 0.01422
Na1 -0.00012 0.00080 -0.00062
Na2 -0.00188 -0.00073 0.00553
Cl1 0.00057 0.00013 -0.00009
Cl2 -0.00083 -0.00066 -0.00316
Cl3 -0.00080 -0.00061 0.00006
Cl4 0.00137 0.00014 0.00018
Cl5 -0.00021 -0.00024 -0.00298
Cl6 -0.00065 -0.00059 0.00154
Cl7 0.00483 -0.00174 0.00476
Cl8 -0.00370 0.00210 0.00531
Cl9 0.00070 -0.00050 0.00087
Cl10 0.00050 0.00103 0.00544
Cl11 -0.00073 -0.00017 0.00285
Cl12 0.00012 0.00156 -0.00024
Cl13 0.00019 0.00034 -0.00093
Cl14 -0.00008 -0.00078 0.00031
Cl15 0.00083 -0.00403 0.00499
Cl16 0.00346 0.00784 -0.07462
Cl17 -0.00011 0.00265 -0.00164
Cl18 -0.00618 0.00112 0.00030
Cl19 0.00051 -0.00040 -0.00420
Cl20 -0.00061 0.00117 0.00138
Cl21 -0.00056 0.00065 0.00034
Cl22 0.00053 0.00028 0.00013
Cl23 0.00033 0.00144 0.00216
Cl24 -0.00011 -0.00015 0.00299
Cl25 0.00015 -0.00052 0.00199
Cl26 -0.00014 -0.00887 0.00006
Cl27 0.00340 0.00054 -0.00211
Cl28 -0.00041 0.00767 0.00449
K1 0.00022 -0.00436 0.00276
K2 0.00078 0.00029 0.00255
Ca1 0.00012 0.00061 -0.00396
Ca2 -0.00031 0.00050 0.00162
Ca3 0.00153 0.00256 -0.00595
Ca4 0.00029 -0.00310 0.00039
Ca5 0.00129 -0.00198 0.00049
Ca6 -0.00131 -0.00281 -0.00374
Ca7 0.00770 0.00356 0.02892
Ca8 0.00088 -0.00167 -0.00269
Ca9 -0.00105 0.00162 -0.00053
Ca10 -0.00044 0.00222 0.00001
Ag1 -0.00059 -0.00117 -0.00078
Ag2 0.00059 -0.00024 0.00079
Ag3 -0.00894 -0.00649 0.02230
Hg1 -0.00114 0.00097 0.00273

Cl16 moved by 0.00135 0.00457 -0.01422
Na1 0.00129 -0.00005 0.00212
Na2 0.00081 0.00058 -0.00169
Cl1 0.00062 -0.00049 -0.00007
Cl2 0.00012 -0.00016 -0.00165
Cl3 0.00097 0.00230 -0.00092
Cl4 0.00065 0.00050 0.00090
Cl5 -0.00067 0.00108 0.00018
Cl6 -0.00029 -0.00045 -0.00134
Cl7 -0.00597 0.00152 -0.00536
Cl8 0.00386 -0.00251 -0.00627
Cl9 -0.00006 -0.00162 0.00189
Cl10 -0.00044 -0.00189 -0.00265
Cl11 -0.00017 -0.00099 0.00059
Cl12 -0.00086 -0.00075 0.00055
Cl13 -0.00049 0.00073 -0.00008
Cl14 -0.00071 0.00012 -0.00038
Cl15 -0.00205 0.00323 -0.00368
Cl16 -0.00138 -0.00797 0.07120
Cl17 -0.00028 -0.00287 -0.00083
Cl18 0.00581 -0.00063 -0.00038
Cl19 -0.00089 0.00051 0.00015
Cl20 -0.00072 0.00018 -0.00020
Cl21 -0.00003 -0.00001 -0.00055
Cl22 0.00052 0.00112 0.00011
Cl23 -0.00064 0.00057 0.00067
Cl24 0.00032 0.00096 0.00039
Cl25 -0.00016 0.00011 -0.00088
Cl26 0.00068 0.00630 -0.00106
Cl27 -0.00196 0.00063 -0.00041
Cl28 0.00198 -0.00511 -0.00355
K1 0.00079 0.00326 -0.00170
K2 -0.00013 -0.00005 -0.00055
Ca1 -0.00102 -0.00034 0.00210
Ca2 -0.00038 -0.00149 0.00125
Ca3 -0.00122 -0.00090 0.00156
Ca4 -0.00104 0.00198 -0.00096
Ca5 -0.00089 0.00165 -0.00066
Ca6 0.00093 0.00067 0.00070
Ca7 -0.00858 -0.00312 -0.02858
Ca8 0.00124 0.00104 -0.00006
Ca9 0.00189 -0.00142 -0.00072
Ca10 0.00185 -0.00208 0.00006
Ag1 -0.00072 0.00069 0.00093
Ag2 0.00069 -0.00005 0.00080
Ag3 0.00793 0.00677 -0.02020
Hg1 -0.00120 -0.00156 -0.00077

Cl17 moved by 0.01500 0.00000 0.00000
Na1 0.00054 0.00035 0.00076
Na2 -0.00115 -0.00064 0.00168
Cl1 0.01349 0.00111 0.00112
Cl2 -0.00018 0.00009 -0.00264
Cl3 0.00050 0.00111 -0.00036
Cl4 0.00098 0.00020 0.00062
Cl5 -0.00053 0.00023 -0.00155
Cl6 -0.00066 -0.00036 -0.00014
Cl7 -0.00064 0.00006 -0.00023
Cl8 0.00185 0.00522 -0.00231
Cl9 0.00013 -0.00119 0.00137
Cl10 -0.00096 -0.00242 0.00463
Cl11 0.00064 -0.00184 -0.00423
Cl12 -0.00028 0.00048 0.00020
Cl13 0.00195 -0.00254 0.00013
Cl14 -0.00004 -0.00038 0.00005
Cl15 -0.00098 -0.00098 0.00089
Cl16 -0.00045 -0.00029 -0.00146
Cl17 -0.05496 0.00098 0.00483
Cl18 -0.00010 0.00004 -0.00024
Cl19 0.00281 0.00065 0.00102
Cl20 -0.00081 0.00097 0.00092
Cl21 -0.00067 0.00049 -0.00019
Cl22 0.00062 0.00320 0.00040
Cl23 0.00055 0.00099 0.00192
Cl24 0.00029 0.00059 0.00169
Cl25 0.00042 -0.00007 0.00065
Cl26 -0.00027 -0.00117 -0.00063
Cl27 0.00193 -0.00136 -0.00123
Cl28 0.00082 0.00100 0.00026
K1 0.00053 -0.00040 0.00035
K2 0.00312 -0.00074 -0.00098
Ca1 0.00014 0.00025 -0.00142
Ca2 -0.00214 -0.00155 0.00181
Ca3 0.00032 -0.00034 -0.00150
Ca4 0.02229 0.00049 -0.00575
Ca5 0.00041 0.00001 0.00004
Ca6 -0.00049 -0.00124 -0.00160
Ca7 0.00493 0.00025 0.00076
Ca8 0.00538 -0.00105 -0.00084
Ca9 0.00036 0.00042 -0.00073
Ca10 0.00097 0.00038 -0.00095
Ag1 -0.00121 -0.00055 0.00072
Ag2 0.00055 -0.00017 0.00082
Ag3 0.00013 0.00058 0.00010
Hg1 -0.00013 -0.00084 0.00122

Cl17 moved by -0.01500 0.00000 0.00000
Na1 0.00065 0.00040 0.00075
Na2 0.00004 0.00049 0.00214
Cl1 -0.01250 -0.00154 -0.00139
Cl2 -0.00051 -0.00091 -0.00215
Cl3 -0.00033 0.00058 -0.00051
Cl4 0.00102 0.00044 0.00045
Cl5 -0.00036 0.00064 -0.00125
Cl6 -0.00028 -0.00068 0.00034
Cl7 -0.00064 -0.00025 -0.00048
Cl8 -0.00175 -0.00550 0.00143
Cl9 0.00050 -0.00098 0.00146
Cl10 0.00105 0.00155 -0.00175
Cl11 -0.00157 0.00067 0.00760
Cl12 -0.00045 0.00034 0.00013
Cl13 -0.00223 0.00355 -0.00113
Cl14 -0.00075 -0.00028 -0.00011
Cl15 -0.00021 0.00008 0.00053
Cl16 0.00097 -0.00089 -0.00169
Cl17 0.05281 -0.00088 -0.00683
Cl18 -0.00017 0.00045 0.00016
Cl19 -0.00312 -0.00057 -0.00499
Cl20 -0.00053 0.00038 0.00027
Cl21 0.00009 0.00016 -0.00002
Cl22 0.00046 -0.00178 -0.00017
Cl23 -0.00086 0.00102 0.00091
Cl24 -0.00007 0.00021 0.00168
Cl25 -0.00042 -0.00033 0.00045
Cl26 0.00082 -0.00126 -0.00037
Cl27 -0.00048 0.00256 -0.00132
Cl28 0.00078 0.00145 0.00062
K1 0.00049 -0.00077 0.00068
K2 -0.00271 0.00104 0.00319
Ca1 -0.00103 0.00005 -0.00046
Ca2 0.00143 0.00060 0.00106
Ca3 -0.00002 0.00200 -0.00290
Ca4 -0.02094 -0.00173 0.00470
Ca5 -0.00002 -0.00036 -0.00021
Ca6 0.00012 -0.00089 -0.00144
Ca7 -0.00505 0.00060 0.00122
Ca8 -0.00330 0.00036 -0.00203
Ca9 0.00046 -0.00023 -0.00050
Ca10 0.00045 -0.00023 0.00098
Ag1 -0.00010 0.00007 -0.00056
Ag2 0.00073 -0.00012 0.00076
Ag3 -0.00027 0.00025 0.00005
Hg1 -0.00222 0.00023 0.00070

Cl17 moved by -0.00252 0.01479 0.00000
Na1 0.00065 0.00009 0.00077
Na2 -0.00078 -0.00036 0.00113
Cl1 0.00001 -0.00147 -0.00008
Cl2 0.00060 -0.00048 -0.00247
Cl3 0.00025 0.00224 -0.00039
Cl4 0.00045 0.00009 -0.00037
Cl5 -0.00015 0.00270 -0.00091
Cl6 -0.00020 -0.00108 -0.00054
Cl7 -0.00053 -0.00003 -0.00019
Cl8 0.00409 0.00173 -0.00214
Cl9 0.00042 -0.00077 0.00076
Cl10 -0.00102 0.00102 -0.00639
Cl11 -0.00266 -0.00138 0.00567
Cl12 -0.00019 0.00096 0.00049
Cl13 -0.00333 0.00286 -0.00047
Cl14 -0.00065 -0.00072 -0.00039
Cl15 -0.00058 0.00410 -0.00038
Cl16 0.00151 0.00180 0.00219
Cl17 0.00982 -0.06302 0.00246
Cl18 -0.00026 0.00066 0.00042
Cl19 -0.00036 -0.00106 -0.00220
Cl20 -0.00062 0.00112 0.00114
Cl21 0.00001 -0.00005 -0.00068
Cl22 0.00291 0.00827 0.00167
Cl23 -0.00012 0.00089 0.00152
Cl24 0.00034 0.00113 0.00201
Cl25 0.00005 0.00043 0.00041
Cl26 0.00046 -0.00239 -0.00147
Cl27 -0.00220 0.00306 -0.00073
Cl28 0.00068 0.00191 0.00084
K1 0.00064 -0.00202 0.00030
K2 -0.00039 0.00190 0.00139
Ca1 -0.00122 0.00019 0.00129
Ca2 -0.00061 -0.00125 0.00091
Ca3 -0.00050 -0.00080 -0.00096
Ca4 -0.00491 0.00514 0.00144
Ca5 0.00015 -0.00102 -0.00023
Ca6 -0.00037 -0.00159 -0.00199
Ca7 -0.00207 0.03364 -0.00341
Ca8 -0.00016 0.00517 -0.00091
Ca9 0.00143 -0.00386 -0.00064
Ca10 0.00094 0.00097 0.00031
Ag1 -0.00039 0.00022 -0.00022
Ag2 0.00061 -0.00014 0.00111
Ag3 0.00022 0.00045 -0.00084
Hg1 -0.00201 0.00074 0.00079

Cl17 moved by 0.00252 -0.01479 0.00000
Na1 0.00053 0.00066 0.00074
Na2 -0.00034 0.00024 0.00268
Cl1 0.00122 0.00114 -0.00008
Cl2 -0.00132 -0.00033 -0.00233
Cl3 -0.00009 -0.00054 -0.00048
Cl4 0.00156 0.00056 0.00145
Cl5 -0.00075 -0.00184 -0.00189
Cl6 -0.00075 0.00003 0.00074
Cl7 -0.00073 -0.00016 -0.00052
Cl8 -0.00397 -0.00211 0.00128
Cl9 0.00022 -0.00140 0.00207
Cl10 0.00107 -0.00189 0.00915
Cl11 0.00173 0.00025 -0.00220
Cl12 -0.00053 -0.00013 -0.00015
Cl13 0.00312 -0.00182 -0.00056
Cl14 -0.00014 0.00006 0.00033
Cl15 -0.00060 -0.00490 0.00176
Cl16 -0.00096 -0.00294 -0.00528
Cl17 -0.01010 0.06033 -0.00447
Cl18 -0.00002 -0.00018 -0.00050
Cl19 -0.00002 0.00112 -0.00187
Cl20 -0.00072 0.00024 0.00006
Cl21 -0.00060 0.00069 0.00048
Cl22 -0.00194 -0.00706 -0.00152
Cl23 -0.00019 0.00112 0.00133
Cl24 -0.00012 -0.00031 0.00137
Cl25 -0.00006 -0.00084 0.00069
Cl26 0.00009 -0.00004 0.00048
Cl27 0.00360 -0.00187 -0.00180
Cl28 0.00092 0.00055 0.00005
K1 0.00038 0.00084 0.00072
K2 0.00103 -0.00165 0.00063
Ca1 0.00032 0.00011 -0.00315
Ca2 -0.00008 0.00022 0.00197
Ca3 0.00078 0.00247 -0.00342
Ca4 0.00420 -0.00623 -0.00197
Ca5 0.00025 0.00069 0.00004
Ca6 -0.00001 -0.00055 -0.00106
Ca7 0.00180 -0.02996 0.00500
Ca8 0.00223 -0.00585 -0.00195
Ca9 -0.00058 0.00405 -0.00059
Ca10 0.00047 -0.00083 -0.00024
Ag1 -0.00092 -0.00069 0.00036
Ag2 0.00067 -0.00015 0.00046
Ag3 -0.00035 0.00038 0.00098
Hg1 -0.00033 -0.00146 0.00124

Cl17 moved by -0.00135 -0.00457 0.01422
Na1 0.00059 0.00027 0.00031
Na2 -0.00059 -0.00025 0.00254
Cl1 0.00116 0.00071 -0.00117
Cl2 -0.00164 -0.00088 -0.00280
Cl3 0.00002 0.00036 -0.00084
Cl4 0.00176 0.00021 0.00169
Cl5 -0.00090 -0.00172 -0.00183
Cl6 -0.00065 -0.00082 0.00108
Cl7 -0.00050 0.00024 0.00007
Cl8 -0.00263 -0.00322 -0.00013
Cl9 0.00024 -0.00143 0.00232
Cl10 0.00179 -0.00652 0.01065
Cl11 -0.00528 0.00132 0.00800
Cl12 -0.00038 0.00030 0.00052
Cl13 0.00157 0.00052 -0.00177
Cl14 -0.00007 -0.00039 0.00083
Cl15 -0.00047 -0.00197 0.00081
Cl16 0.00056 0.00081 -0.00240
Cl17 0.01004 0.02301 -0.04051
Cl18 -0.00023 0.00063 0.00033
Cl19 0.00102 0.00047 -0.00216
Cl20 -0.00064 0.00154 0.00153
Cl21 -0.00025 0.00030 0.00120
Cl22 0.00038 0.00085 -0.00150
Cl23 0.00058 0.00098 0.00269
Cl24 0.00004 0.00038 0.00149
Cl25 -0.00002 -0.00047 0.00053
Cl26 0.00041 -0.00129 0.00382
Cl27 0.00136 0.00067 -0.00219
Cl28 0.00089 0.00163 0.00106
K1 0.00028 -0.00016 0.00069
K2 -0.00222 0.00041 0.00403
Ca1 0.00071 0.00142 -0.00492
Ca2 -0.00050 -0.00047 0.00306
Ca3 0.00029 0.00193 -0.00290
Ca4 -0.00682 -0.00229 0.00616
Ca5 0.00030 -0.00016 -0.00146
Ca6 -0.00037 -0.00165 -0.00230
Ca7 -0.00034 -0.01372 0.00781
Ca8 0.00089 -0.00206 0.00620
Ca9 0.00023 0.00074 0.00048
Ca10 -0.00023 -0.00002 -0.00145
Ag1 -0.00027 0.00033 -0.00153
Ag2 0.00066 0.00011 -0.00017
Ag3 -0.00011 -0.00012 -0.00061
Hg1 -0.00070 -0.00056 0.00272

Cl17 moved by 0.00135 0.00457 -0.01422
Na1 0.00060 0.00047 0.00119
Na2 -0.00052 0.00012 0.00129
Cl1 0.00005 -0.00104 0.00102
Cl2 0.00091 0.00006 -0.00201
Cl3 0.00014 0.00133 -0.00003
Cl4 0.00026 0.00044 -0.00061
Cl5 0.00000 0.00254 -0.00099
Cl6 -0.00029 -0.00022 -0.00087
Cl7 -0.00077 -0.00043 -0.00078
Cl8 0.00273 0.00285 -0.00069
Cl9 0.00040 -0.00074 0.00052
Cl10 -0.00181 0.00583 -0.00802
Cl11 0.00446 -0.00253 -0.00466
Cl12 -0.00035 0.00051 -0.00019
Cl13 -0.00185 0.00057 0.00072
Cl14 -0.00073 -0.00027 -0.00089
Cl15 -0.00072 0.00107 0.00061
Cl16 -0.00003 -0.00198 -0.00076
Cl17 -0.01012 -0.02337 0.03844
Cl18 -0.00005 -0.00016 -0.00041
Cl19 -0.00137 -0.00039 -0.00191
Cl20 -0.00070 -0.00019 -0.00034
Cl21 -0.00033 0.00034 -0.00141
Cl22 0.00068 0.00059 0.00173
Cl23 -0.00090 0.00103 0.00015
Cl24 0.00018 0.00043 0.00189
Cl25 0.00001 0.00006 0.00058
Cl26 0.00014 -0.00113 -0.00467
Cl27 0.00010 0.00048 -0.00036
Cl28 0.00071 0.00082 -0.00017
K1 0.00074 -0.00101 0.00034
K2 0.00271 -0.00013 -0.00192
Ca1 -0.00161 -0.00112 0.00304
Ca2 -0.00018 -0.00053 -0.00016
Ca3 0.00001 -0.00025 -0.00152
Ca4 0.00618 0.00108 -0.00664
Ca5 0.00009 -0.00017 0.00127
Ca6 0.00000 -0.00048 -0.00075
Ca7 0.00013 0.01514 -0.00575
Ca8 0.00097 0.00116 -0.00958
Ca9 0.00060 -0.00053 -0.00171
Ca10 0.00162 0.00015 0.00151
Ag1 -0.00104 -0.00081 0.00167
Ag2 0.00062 -0.00041 0.00175
Ag3 -0.00003 0.00095 0.00076
Hg1 -0.00162 -0.00015 -0.00071

Cl18 moved by 0.01500 0.00000 0.00000
Na1 0.00294 0.00107 -0.00216
Na2 -0.00284 0.00025 -0.00075
Cl1 0.00055 -0.00012 -0.00003
Cl2 -0.00084 -0.00062 -0.00221
Cl3 0.00027 0.00078 -0.00019
Cl4 0.00161 0.00062 0.00041
Cl5 -0.00103 0.00058 -0.00153
Cl6 -0.00005 -0.00052 -0.00005
Cl7 0.00368 0.00068 -0.00238
Cl8 0.00040 -0.00046 -0.00056
Cl9 0.00187 -0.00436 0.00704
Cl10 -0.00015 -0.00074 0.00145
Cl11 -0.00069 -0.00061 0.00203
Cl12 0.00383 -0.00489 -0.00060
Cl13 0.00004 0.00072 -0.00056
Cl14 -0.00124 0.00126 -0.00065
Cl15 -0.00089 -0.00033 0.00099
Cl16 0.00558 0.00076 -0.00702
Cl17 -0.00016 -0.00023 -0.00138
Cl18 -0.03592 0.00086 0.00158
Cl19 0.00128 0.00167 -0.00070
Cl20 -0.00070 -0.00103 -0.00139
Cl21 -0.00062 -0.00010 -0.00022
Cl22 0.00046 0.00073 -0.00010
Cl23 0.00038 0.00087 0.00126
Cl24 0.00042 0.00051 0.00155
Cl25 0.00009 -0.00012 0.00025
Cl26 0.00203 -0.00457 -0.00094
Cl27 -0.00085 0.00052 -0.00065
Cl28 0.00464 0.00755 0.00310
K1 -0.00014 -0.00109 0.00049
K2 0.00164 -0.00153 0.00006
Ca1 0.00045 0.00163 -0.00083
Ca2 -0.00043 -0.00050 0.00138
Ca3 -0.00137 0.00063 -0.00249
Ca4 -0.00079 -0.00066 -0.00111
Ca5 0.00415 0.00332 0.00099
Ca6 -0.00333 0.00007 -0.00046
Ca7 0.00094 0.00095 0.00213
Ca8 0.00124 0.00033 -0.00093
Ca9 0.00092 0.00040 -0.00067
Ca10 -0.00116 -0.00179 0.00022
Ag1 -0.00072 -0.00086 -0.00021
Ag2 0.00059 0.00042 0.00097
Ag3 0.01489 -0.00237 0.00340
Hg1 -0.00098 0.00030 0.00145

Cl18 moved by -0.01500 0.00000 0.00000
Na1 -0.00170 -0.00035 0.00369
Na2 0.00164 -0.00038 0.00451
Cl1 0.00064 -0.00024 -0.00014
Cl2 0.00015 -0.00020 -0.00259
Cl3 -0.00010 0.00092 -0.00067
Cl4 0.00040 0.00003 0.00066
Cl5 0.00012 0.00026 -0.00126
Cl6 -0.00089 -0.00053 0.00025
Cl7 -0.00512 -0.00088 0.00171
Cl8 -0.00031 0.00009 -0.00030
Cl9 -0.00124 0.00214 -0.00411
Cl10 0.00021 -0.00011 0.00137
Cl11 -0.00022 -0.00055 0.00141
Cl12 -0.00461 0.00582 0.00094
Cl13 -0.00035 0.00035 -0.00046
Cl14 0.00046 -0.00190 0.00059
Cl15 -0.00030 -0.00054 0.00042
Cl16 -0.00494 -0.00189 0.00376
Cl17 -0.00024 0.00000 -0.00111
Cl18 0.03426 -0.00003 -0.00205
Cl19 -0.00165 -0.00163 -0.00336
Cl20 -0.00061 0.00237 0.00256
Cl21 0.00003 0.00071 0.00000
Cl22 0.00059 0.00067 0.00034
Cl23 -0.00068 0.00114 0.00158
Cl24 -0.00020 0.00030 0.00182
Cl25 -0.00009 -0.00028 0.00084
Cl26 -0.00145 0.00207 -0.00006
Cl27 0.00229 0.00065 -0.00186
Cl28 -0.00299 -0.00497 -0.00216
K1 0.00116 -0.00008 0.00054
K2 -0.00101 0.00181 0.00195
Ca1 -0.00134 -0.00132 -0.00103
Ca2 -0.00026 -0.00049 0.00149
Ca3 0.00166 0.00103 -0.00190
Ca4 0.00005 -0.00046 0.00057
Ca5 -0.00380 -0.00384 -0.00123
Ca6 0.00295 -0.00220 -0.00259
Ca7 -0.00107 0.00005 -0.00017
Ca8 0.00088 -0.00096 -0.00180
Ca9 -0.00009 -0.00021 -0.00057
Ca10 0.00256 0.00194 -0.00018
Ag1 -0.00059 0.00038 0.00036
Ag2 0.00069 -0.00073 0.00061
Ag3 -0.01352 0.00294 -0.00286
Hg1 -0.00136 -0.00091 0.00049

Cl18 moved by -0.00252 0.01479 0.00000
Na1 0.00102 0.00374 -0.00235
Na2 -0.00042 0.00221 0.00250
Cl1 0.00047 0.00021 0.00043
Cl2 -0.00035 0.00068 -0.00248
Cl3 -0.00004 0.00071 -0.00090
Cl4 0.00110 0.00152 0.00052
Cl5 0.00071 0.00390 -0.00509
Cl6 -0.00058 0.00002 -0.00005
Cl7 0.00000 -0.00183 -0.00073
Cl8 0.00002 -0.00025 -0.00026
Cl9 -0.00138 0.00034 -0.00237
Cl10 0.00007 0.00021 0.00139
Cl11 -0.00026 -0.00027 0.00240
Cl12 -0.00619 0.00469 0.00032
Cl13 -0.00011 0.00095 -0.00052
Cl14 0.00061 0.00588 -0.00191
Cl15 -0.00033 -0.00080 0.00025
Cl16 -0.00138 -0.00205 -0.00021
Cl17 -0.00041 0.00030 -0.00071
Cl18 0.00611 -0.06775 -0.01023
Cl19 0.00101 0.00084 -0.00083
Cl20 -0.00256 0.00214 0.00492
Cl21 -0.00078 0.00570 0.00144
Cl22 0.00038 0.00080 0.00041
Cl23 -0.00038 0.00175 0.00178
Cl24 -0.00018 -0.00016 0.00202
Cl25 0.00004 -0.00053 0.00009
Cl26 -0.00150 0.00216 -0.00011
Cl27 0.00101 -0.00088 -0.00103
Cl28 0.00446 0.00121 0.00176
K1 0.00051 -0.00064 0.00123
K2 -0.00044 0.00515 0.00423
Ca1 0.00062 -0.00292 -0.00015
Ca2 -0.00013 -0.00101 0.00127
Ca3 0.00095 0.00132 -0.00133
Ca4 -0.00055 -0.00126 -0.00156
Ca5 -0.00005 0.03861 0.00919
Ca6 0.00119 0.00047 -0.00305
Ca7 -0.00007 0.00076 0.00033
Ca8 0.00120 -0.00187 -0.00299
Ca9 0.00047 0.00123 0.00092
Ca10 -0.00044 -0.00083 0.00058
Ag1 -0.00084 -0.00104 -0.00018
Ag2 0.00103 -0.00238 0.00056
Ag3 -0.00236 0.00191 -0.00004
Hg1 -0.00125 -0.00295 0.00051

Cl18 moved by 0.00252 -0.01479 0.00000
Na1 0.00015 -0.00297 0.00390
Na2 -0.00073 -0.00234 0.00129
Cl1 0.00072 -0.00057 -0.00060
Cl2 -0.00034 -0.00150 -0.00232
Cl3 0.00021 0.00098 0.00003
Cl4 0.00090 -0.00087 0.00056
Cl5 -0.00159 -0.00299 0.00224
Cl6 -0.00036 -0.00105 0.00026
Cl7 -0.00124 0.00165 0.00001
Cl8 0.00007 -0.00011 -0.00059
Cl9 0.00201 -0.00248 0.00520
Cl10 -0.00001 -0.00105 0.00144
Cl11 -0.00064 -0.00088 0.00104
Cl12 0.00535 -0.00380 0.00001
Cl13 -0.00019 0.00013 -0.00050
Cl14 -0.00144 -0.00668 0.00191
Cl15 -0.00086 -0.00008 0.00116
Cl16 0.00189 0.00088 -0.00289
Cl17 0.00001 -0.00051 -0.00178
Cl18 -0.00652 0.06570 0.00954
Cl19 -0.00137 -0.00076 -0.00321
Cl20 0.00121 -0.00081 -0.00370
Cl21 0.00019 -0.00498 -0.00163
Cl22 0.00067 0.00060 -0.00017
Cl23 0.00007 0.00026 0.00106
Cl24 0.00040 0.00097 0.00135
Cl25 -0.00004 0.00013 0.00101
Cl26 0.00208 -0.00462 -0.00087
Cl27 0.00042 0.00204 -0.00146
Cl28 -0.00284 0.00119 -0.00087
K1 0.00051 -0.00053 -0.00020
K2 0.00115 -0.00527 -0.00256
Ca1 -0.00153 0.00318 -0.00173
Ca2 -0.00056 0.00003 0.00161
Ca3 -0.00065 0.00035 -0.00306
Ca4 -0.00020 0.00013 0.00100
Ca5 0.00058 -0.03612 -0.00861
Ca6 -0.00156 -0.00258 0.00001
Ca7 -0.00009 0.00022 0.00160
Ca8 0.00092 0.00123 0.00023
Ca9 0.00036 -0.00101 -0.00214
Ca10 0.00185 0.00094 -0.00053
Ag1 -0.00048 0.00057 0.00033
Ag2 0.00026 0.00208 0.00102
Ag3 0.00232 -0.00102 0.00020
Hg1 -0.00110 0.00232 0.00143

Cl18 moved by -0.00135 -0.00457 0.01422
Na1 -0.00336 -0.00450 0.01796
Na2 -0.00231 -0.00025 0.00164
Cl1 0.00049 0.00008 0.00023
Cl2 -0.00018 -0.00037 -0.00260
Cl3 0.00029 0.00050 0.00011
Cl4 0.00085 0.00009 0.00006
Cl5 -0.00112 -0.00277 -0.00033
Cl6 -0.00026 -0.00095 0.00007
Cl7 -0.00320 -0.00028 -0.00035
Cl8 0.00008 -0.00031 0.00007
Cl9 0.00292 -0.00379 0.00559
Cl10 -0.00010 -0.00049 0.00222
Cl11 -0.00032 -0.00042 0.00212
Cl12 0.00124 -0.00103 -0.00153
Cl13 -0.00023 0.00055 -0.00036
Cl14 -0.00113 -0.00432 0.00022
Cl15 -0.00110 -0.00071 0.00150
Cl16 -0.00100 -0.00075 -0.00109
Cl17 -0.00033 0.00019 -0.00091
Cl18 0.00486 0.01195 -0.03702
Cl19 0.00050 0.00101 -0.00230
Cl20 -0.00231 0.00447 0.00337
Cl21 -0.00019 -0.00048 -0.00047
Cl22 0.00055 0.00034 0.00070
Cl23 -0.00038 0.00123 0.00128
Cl24 0.00016 0.00056 0.00225
Cl25 -0.00012 -0.00047 0.00183
Cl26 0.00057 -0.00201 -0.00143
Cl27 -0.00081 -0.00026 0.00594
Cl28 0.00112 0.00260 -0.00019
K1 0.00067 -0.00026 0.00061
K2 0.00019 0.00170 0.00347
Ca1 -0.00098 0.00196 -0.00082
Ca2 -0.00032 -0.00047 0.00084
Ca3 -0.00064 0.00118 -0.00400
Ca4 -0.00053 -0.00090 -0.00098
Ca5 0.00024 -0.00326 0.00346
Ca6 0.00060 -0.00204 -0.00066
Ca7 0.00144 0.00026 -0.00027
Ca8 0.00115 -0.00128 -0.00263
Ca9 0.00031 0.00166 -0.00268
Ca10 0.00129 0.00059 0.00138
Ag1 -0.00058 -0.00021 0.00015
Ag2 0.00056 0.00067 0.00134
Ag3 0.00245 0.00009 0.00086
Hg1 -0.00105 0.00092 0.00133

Cl18 moved by 0.00135 0.00457 -0.01422
Na1 0.00417 0.00483 -0.01517
Na2 0.00116 0.00012 0.00214
Cl1 0.00070 -0.00043 -0.00040
Cl2 -0.00051 -0.00045 -0.00220
Cl3 -0.00013 0.00120 -0.00098
Cl4 0.00115 0.00055 0.00102
Cl5 0.00024 0.00369 -0.00248
Cl6 -0.00068 -0.00009 0.00012
Cl7 0.00191 0.00009 -0.00036
Cl8 0.00001 -0.00005 -0.00092
Cl9 -0.00223 0.00160 -0.00271
Cl10 0.00016 -0.00037 0.00060
Cl11 -0.00058 -0.00074 0.00131
Cl12 -0.00195 0.00184 0.00187
Cl13 -0.00008 0.00052 -0.00066
Cl14 0.00032 0.00360 -0.00028
Cl15 -0.00008 -0.00016 -0.00009
Cl16 0.00153 -0.00042 -0.00200
Cl17 -0.00007 -0.00042 -0.00158
Cl18 -0.00464 -0.01075 0.03591
Cl19 -0.00086 -0.00094 -0.00174
Cl20 0.00095 -0.00307 -0.00215
Cl21 -0.00039 0.00110 0.00025
Cl22 0.00050 0.00106 -0.00046
Cl23 0.00006 0.00078 0.00155
Cl24 0.00006 0.00025 0.00113
Cl25 0.00011 0.00007 -0.00073
Cl26 -0.00002 -0.00041 0.00045
Cl27 0.00228 0.00144 -0.00873
Cl28 0.00045 -0.00018 0.00105
K1 0.00035 -0.00091 0.00041
K2 0.00046 -0.00148 -0.00147
Ca1 0.00008 -0.00166 -0.00103
Ca2 -0.00036 -0.00052 0.00203
Ca3 0.00094 0.00049 -0.00040
Ca4 -0.00022 -0.00022 0.00042
Ca5 0.00013 0.00268 -0.00366
Ca6 -0.00096 -0.00010 -0.00237
Ca7 -0.00162 0.00074 0.00221
Ca8 0.00097 0.00064 -0.00012
Ca9 0.00052 -0.00148 0.00144
Ca10 0.00013 -0.00045 -0.00132
Ag1 -0.00073 -0.00026 0.00001
Ag2 0.00072 -0.00096 0.00024
Ag3 -0.00263 0.00077 -0.00076
Hg1 -0.00129 -0.00155 0.00060

Cl19 moved by 0.01500 0.00000 0.00000
Na1 0.00073 0.00027 0.00036
Na2 0.00090 0.00005 0.00188
Cl1 0.00168 -0.00131 -0.00219
Cl2 0.00058 -0.00137 -0.00230
Cl3 -0.00010 0.00085 -0.00051
Cl4 0.00071 0.00099 0.00033
Cl5 -0.00022 0.00076 -0.00138
Cl6 -0.00002 -0.00044 -0.00045
Cl7 -0.00096 -0.00078 -0.00099
Cl8 -0.00025 -0.00114 0.00042
Cl9 0.00055 -0.00123 0.00147
Cl10 0.00025 -0.00050 0.00148
Cl11 -0.00007 -0.00043 0.00231
Cl12 -0.00059 0.00045 0.00023
Cl13 -0.00086 0.00145 -0.00016
Cl14 0.00038 -0.00112 0.00194
Cl15 -0.00032 -0.00042 0.00073
Cl16 0.00301 -0.00373 -0.00158
Cl17 0.00274 0.00021 0.00038
Cl18 0.00133 0.00170 0.00129
Cl19 -0.03710 -0.00316 -0.00062
Cl20 -0.00074 0.00079 0.00075
Cl21 -0.00004 0.00049 0.00000
Cl22 0.00072 0.00080 0.00013
Cl23 -0.00027 0.00102 0.00118
Cl24 0.00004 0.00029 0.00160
Cl25 -0.00020 -0.00016 0.00042
Cl26 0.00398 -0.00051 -0.00209
Cl27 0.00224 0.00201 -0.00228
Cl28 0.00102 0.00136 0.00046
K1 0.00063 -0.00049 0.00052
K2 0.01774 -0.00026 0.00094
Ca1 -0.00157 0.00004 -0.00054
Ca2 0.00014 0.00033 0.00168
Ca3 0.00021 0.00121 -0.00207
Ca4 0.00333 0.00144 0.00573
Ca5 0.00006 -0.00101 -0.00030
Ca6 -0.00006 -0.00077 -0.00146
Ca7 -0.00180 0.00121 0.00039
Ca8 0.00009 -0.00054 -0.00165
Ca9 0.00033 -0.00070 -0.00040
Ca10 0.00495 0.00307 -0.00775
Ag1 -0.00055 -0.00036 0.00010
Ag2 0.00081 0.00018 0.00061
Ag3 -0.00110 0.00083 0.00052
Hg1 -0.00237 -0.00138 0.00089

Cl19 moved by -0.01500 0.00000 0.00000
Na1 0.00046 0.00048 0.00115
Na2 -0.00202 -0.00024 0.00194
Cl1 -0.00049 0.00095 0.00200
Cl2 -0.00127 0.00054 -0.00251
Cl3 0.00027 0.00084 -0.00036
Cl4 0.00130 -0.00034 0.00075
Cl5 -0.00067 0.00010 -0.00142
Cl6 -0.00091 -0.00060 0.00064
Cl7 -0.00031 0.00058 0.00027
Cl8 0.00035 0.00077 -0.00126
Cl9 0.00009 -0.00094 0.00137
Cl10 -0.00019 -0.00035 0.00134
Cl11 -0.00083 -0.00072 0.00115
Cl12 -0.00014 0.00037 0.00009
Cl13 0.00056 -0.00036 -0.00086
Cl14 -0.00117 0.00046 -0.00198
Cl15 -0.00087 -0.00045 0.00068
Cl16 -0.00252 0.00264 -0.00155
Cl17 -0.00318 -0.00045 -0.00293
Cl18 -0.00160 -0.00120 -0.00136
Cl19 0.03544 0.00327 -0.00350
Cl20 -0.00060 0.00056 0.00044
Cl21 -0.00054 0.00016 -0.00021
Cl22 0.00033 0.00060 0.00011
Cl23 -0.00004 0.00099 0.00166
Cl24 0.00017 0.00052 0.00178
Cl25 0.00019 -0.00024 0.00068
Cl26 -0.00349 -0.00195 0.00117
Cl27 -0.00079 -0.00082 -0.00027
Cl28 0.00059 0.00109 0.00043
K1 0.00039 -0.00069 0.00051
K2 -0.01587 0.00046 0.00106
Ca1 0.00067 0.00026 -0.00133
Ca2 -0.00082 -0.00131 0.00119
Ca3 0.00009 0.00046 -0.00233
Ca4 -0.00399 -0.00255 -0.00622
Ca5 0.00034 0.00067 0.00012
Ca6 -0.00032 -0.00136 -0.00158
Ca7 0.00162 -0.00022 0.00156
Ca8 0.00203 -0.00009 -0.00108
Ca9 0.00050 0.00089 -0.00083
Ca10 -0.00344 -0.00292 0.00777
Ag1 -0.00076 -0.00012 0.00006
Ag2 0.00047 -0.00048 0.00097
Ag3 0.00096 0.00000 -0.00038
Hg1 0.00001 0.00077 0.00105

Cl19 moved by -0.00252 0.01479 0.00000
Na1 0.00047 0.00072 0.00046
Na2 0.00043 0.01049 0.00113
Cl1 -0.00057 -0.00021 0.00120
Cl2 -0.00143 0.00045 -0.00244
Cl3 0.00002 0.00178 -0.00058
Cl4 0.00143 0.00188 -0.00071
Cl5 -0.00037 0.00146 -0.00136
Cl6 0.00004 -0.00072 -0.00118
Cl7 -0.00108 -0.00008 0.00144
Cl8 -0.00118 0.00121 -0.00396
Cl9 0.00025 -0.00141 0.00135
Cl10 -0.00009 -0.00080 0.00091
Cl11 -0.00014 -0.00046 0.00247
Cl12 -0.00038 0.00130 0.00063
Cl13 0.00040 0.00416 0.00152
Cl14 -0.00152 -0.00064 -0.00138
Cl15 -0.00061 0.00018 0.00053
Cl16 -0.00434 0.00295 -0.00147
Cl17 -0.00009 -0.00116 -0.00133
Cl18 0.00125 0.00107 0.00125
Cl19 0.00276 -0.03251 0.00081
Cl20 -0.00067 0.00102 0.00093
Cl21 -0.00021 0.00060 -0.00013
Cl22 0.00048 0.00107 0.00029
Cl23 -0.00032 0.00131 0.00148
Cl24 0.00005 0.00086 0.00214
Cl25 0.00010 -0.00013 0.00042
Cl26 0.00072 -0.00210 -0.00077
Cl27 0.00209 0.00142 -0.00222
Cl28 0.00087 0.00204 0.00077
K1 0.00058 -0.00198 0.00055
K2 -0.00399 0.00164 0.00088
Ca1 -0.00018 0.00037 -0.00032
Ca2 0.00074 -0.00195 0.00038
Ca3 0.00019 0.00016 -0.00162
Ca4 0.00072 0.00503 0.00657
Ca5 0.00008 -0.00153 -0.00039
Ca6 -0.00011 -0.00198 -0.00217
Ca7 0.00068 0.00136 0.00249
Ca8 0.00129 -0.00025 -0.00161
Ca9 0.00037 -0.00131 -0.00051
Ca10 0.00255 0.00597 -0.00828
Ag1 -0.00068 -0.00042 0.00043
Ag2 0.00103 -0.00090 0.00123
Ag3 0.00017 0.00079 -0.00090
Hg1 -0.00179 -0.00077 0.00112

Cl19 moved by 0.00252 -0.01479 0.00000
Na1 0.00072 0.00004 0.00104
Na2 -0.00141 -0.00967 0.00261
Cl1 0.00176 -0.00014 -0.00137
Cl2 0.00076 -0.00128 -0.00236
Cl3 0.00014 -0.00008 -0.00028
Cl4 0.00057 -0.00126 0.00182
Cl5 -0.00052 -0.00059 -0.00144
Cl6 -0.00098 -0.00033 0.00136
Cl7 -0.00019 -0.00011 -0.00212
Cl8 0.00125 -0.00156 0.00306
Cl9 0.00038 -0.00076 0.00148
Cl10 0.00015 -0.00005 0.00191
Cl11 -0.00076 -0.00069 0.00099
Cl12 -0.00035 -0.00047 -0.00029
Cl13 -0.00073 -0.00317 -0.00259
Cl14 0.00072 -0.00001 0.00132
Cl15 -0.00058 -0.00106 0.00088
Cl16 0.00476 -0.00402 -0.00166
Cl17 -0.00029 0.00093 -0.00115
Cl18 -0.00151 -0.00059 -0.00133
Cl19 -0.00309 0.03132 -0.00475
Cl20 -0.00067 0.00033 0.00026
Cl21 -0.00038 0.00005 -0.00008
Cl22 0.00057 0.00034 -0.00005
Cl23 0.00001 0.00070 0.00136
Cl24 0.00017 -0.00005 0.00124
Cl25 -0.00010 -0.00028 0.00068
Cl26 -0.00016 -0.00033 -0.00022
Cl27 -0.00064 -0.00024 -0.00033
Cl28 0.00073 0.00041 0.00012
K1 0.00044 0.00080 0.00048
K2 0.00460 -0.00133 0.00112
Ca1 -0.00072 -0.00008 -0.00153
Ca2 -0.00143 0.00095 0.00249
Ca3 0.00011 0.00151 -0.00277
Ca4 -0.00148 -0.00605 -0.00710
Ca5 0.00032 0.00119 0.00021
Ca6 -0.00026 -0.00016 -0.00087
Ca7 -0.00083 -0.00034 -0.00053
Ca8 0.00083 -0.00039 -0.00114
Ca9 0.00046 0.00150 -0.00072
Ca10 -0.00116 -0.00570 0.00835
Ag1 -0.00062 -0.00006 -0.00028
Ag2 0.00025 0.00060 0.00034
Ag3 -0.00030 0.00006 0.00104
Hg1 -0.00055 0.00014 0.00082

Cl19 moved by -0.00135 -0.00457 0.01422
Na1 0.00014 -0.00044 -0.00017
Na2 -0.00115 -0.00342 0.00498
Cl1 -0.00295 0.00238 0.00270
Cl2 -0.00020 -0.00064 -0.00380
Cl3 0.00000 0.00042 -0.00045
Cl4 0.00060 -0.00328 0.00077
Cl5 -0.00050 -0.00002 -0.00205
Cl6 -0.00253 -0.00136 0.00446
Cl7 -0.00182 0.00387 0.00280
Cl8 0.00277 -0.00578 0.00520
Cl9 0.00044 -0.00085 0.00231
Cl10 0.00005 -0.00095 0.00305
Cl11 0.00107 0.00022 0.00581
Cl12 -0.00031 0.00042 -0.00020
Cl13 0.00041 0.00320 -0.00173
Cl14 0.00384 -0.00192 0.00341
Cl15 -0.00046 -0.00097 0.00092
Cl16 0.00117 -0.00112 -0.00374
Cl17 0.00220 0.00049 -0.00118
Cl18 0.00048 0.00113 -0.00037
Cl19 0.00600 0.01386 -0.07893
Cl20 -0.00042 0.00117 0.00118
Cl21 -0.00026 -0.00033 0.00012
Cl22 0.00031 0.00120 -0.00013
Cl23 0.00015 0.00079 0.00263
Cl24 0.00004 0.00072 0.00271
Cl25 -0.00004 -0.00024 0.00171
Cl26 -0.00358 -0.00173 -0.00028
Cl27 -0.00083 -0.00100 -0.00068
Cl28 0.00065 0.00127 0.00055
K1 0.00048 -0.00024 0.00135
K2 -0.00050 -0.00038 0.00373
Ca1 -0.00104 0.00122 -0.00321
Ca2 0.00016 -0.00220 0.00216
Ca3 0.00036 0.00209 -0.00530
Ca4 0.00162 0.00231 0.02041
Ca5 0.00024 -0.00036 -0.00002
Ca6 -0.00016 -0.00276 -0.00253
Ca7 -0.00141 0.00146 0.00112
Ca8 0.00125 -0.00071 -0.00347
Ca9 0.00032 0.00096 -0.00097
Ca10 -0.00574 -0.01016 0.03218
Ag1 -0.00026 0.00069 -0.00141
Ag2 -0.00004 0.00115 0.00071
Ag3 0.00048 -0.00054 0.00060
Hg1 -0.00102 0.00038 0.00303

Cl19 moved by 0.00135 0.00457 -0.01422
Na1 0.00104 0.00118 0.00168
Na2 0.00004 0.00346 -0.00114
Cl1 0.00418 -0.00276 -0.00289
Cl2 -0.00050 -0.00016 -0.00101
Cl3 0.00017 0.00127 -0.00041
Cl4 0.00140 0.00389 0.00029
Cl5 -0.00040 0.00088 -0.00075
Cl6 0.00155 0.00031 -0.00420
Cl7 0.00054 -0.00401 -0.00348
Cl8 -0.00274 0.00551 -0.00616
Cl9 0.00019 -0.00131 0.00052
Cl10 0.00001 0.00010 -0.00021
Cl11 -0.00199 -0.00138 -0.00241
Cl12 -0.00042 0.00039 0.00052
Cl13 -0.00070 -0.00210 0.00074
Cl14 -0.00457 0.00124 -0.00342
Cl15 -0.00073 0.00010 0.00050
Cl16 -0.00059 -0.00007 0.00062
Cl17 -0.00259 -0.00071 -0.00128
Cl18 -0.00077 -0.00066 0.00025
Cl19 -0.00518 -0.01255 0.07380
Cl20 -0.00092 0.00017 0.00001
Cl21 -0.00033 0.00097 -0.00034
Cl22 0.00075 0.00020 0.00037
Cl23 -0.00045 0.00122 0.00020
Cl24 0.00018 0.00010 0.00068
Cl25 0.00004 -0.00016 -0.00060
Cl26 0.00409 -0.00070 -0.00072
Cl27 0.00228 0.00217 -0.00186
Cl28 0.00094 0.00117 0.00033
K1 0.00054 -0.00093 -0.00031
K2 0.00111 0.00062 -0.00172
Ca1 0.00015 -0.00092 0.00136
Ca2 -0.00084 0.00120 0.00069
Ca3 -0.00006 -0.00046 0.00089
Ca4 -0.00276 -0.00399 -0.02248
Ca5 0.00016 0.00004 -0.00014
Ca6 -0.00021 0.00061 -0.00050
Ca7 0.00126 -0.00046 0.00078
Ca8 0.00088 0.00008 0.00070
Ca9 0.00051 -0.00076 -0.00028
Ca10 0.00644 0.00944 -0.02955
Ag1 -0.00105 -0.00115 0.00157
Ag2 0.00131 -0.00144 0.00088
Ag3 -0.00061 0.00137 -0.00044
Hg1 -0.00132 -0.00100 -0.00108

Cl20 moved by 0.01500 0.00000 0.00000
Na1 0.00238 0.00087 0.00051
Na2 -0.00024 -0.00038 0.00179
Cl1 0.00076 -0.00036 -0.00036
Cl2 -0.00055 -0.00051 -0.00262
Cl3 -0.00009 0.00101 -0.00051
Cl4 0.00141 0.00027 0.00096
Cl5 0.00002 0.00118 -0.00343
Cl6 -0.00009 -0.00041 0.00004
Cl7 0.00062 0.00312 0.00127
Cl8 0.00008 0.00007 -0.00044
Cl9 0.00127 -0.00170 0.00154
Cl10 -0.00021 -0.00052 0.00146
Cl11 0.00283 0.00258 0.00416
Cl12 -0.00065 -0.00052 0.00439
Cl13 0.00013 0.00033 -0.00056
Cl14 -0.00075 -0.00055 -0.00003
Cl15 -0.00037 -0.00042 0.00065
Cl16 0.00053 -0.00054 -0.00147
Cl17 -0.00034 -0.00009 -0.00122
Cl18 -0.00019 -0.00168 -0.00238
Cl19 -0.00025 0.00002 -0.00177
Cl20 -0.05300 0.00193 0.00114
Cl21 -0.00083 0.00292 -0.00074
Cl22 -0.00087 0.00094 -0.00057
Cl23 0.00504 -0.00637 0.00216
Cl24 0.00239 0.00193 -0.00088
Cl25 -0.00050 0.00004 0.00030
Cl26 0.00058 -0.00112 -0.00052
Cl27 0.00072 0.00063 -0.00149
Cl28 0.00758 0.00069 0.00129
K1 0.00005 -0.00059 0.00045
K2 0.00035 0.00041 0.00117
Ca1 -0.00032 -0.00007 -0.00107
Ca2 -0.00007 -0.00014 0.00273
Ca3 -0.00048 -0.00049 -0.00210
Ca4 -0.00093 -0.00067 -0.00116
Ca5 0.00594 0.00131 -0.00651
Ca6 0.02470 -0.00141 0.00436
Ca7 -0.00013 0.00046 0.00099
Ca8 0.00561 -0.00171 -0.00240
Ca9 0.00095 0.00024 -0.00031
Ca10 0.00071 -0.00071 -0.00037
Ag1 -0.00247 -0.00070 0.00017
Ag2 0.00124 0.00059 0.00009
Ag3 -0.00128 0.00074 0.00022
Hg1 -0.00127 -0.00062 0.00108

Cl20 moved by -0.01500 0.00000 0.00000
Na1 -0.00120 -0.00010 0.00100
Na2 -0.00088 0.00024 0.00203
Cl1 0.00044 0.00001 0.00019
Cl2 -0.00014 -0.00031 -0.00218
Cl3 0.00026 0.00069 -0.00036
Cl4 0.00060 0.00038 0.00012
Cl5 -0.00091 -0.00032 0.00062
Cl6 -0.00085 -0.00064 0.00016
Cl7 -0.00189 -0.00334 -0.00199
Cl8 0.00000 -0.00044 -0.00041
Cl9 -0.00064 -0.00048 0.00129
Cl10 0.00027 -0.00034 0.00136
Cl11 -0.00370 -0.00367 -0.00067
Cl12 -0.00005 0.00134 -0.00407
Cl13 -0.00043 0.00075 -0.00046
Cl14 -0.00004 -0.00011 -0.00004
Cl15 -0.00082 -0.00045 0.00076
Cl16 0.00000 -0.00063 -0.00167
Cl17 -0.00006 -0.00014 -0.00128
Cl18 -0.00010 0.00217 0.00230
Cl19 -0.00011 0.00005 -0.00227
Cl20 0.05393 -0.00081 0.00104
Cl21 0.00023 -0.00230 0.00054
Cl22 0.00194 0.00048 0.00075
Cl23 -0.00541 0.00851 0.00068
Cl24 -0.00222 -0.00114 0.00431
Cl25 0.00051 -0.00044 0.00080
Cl26 -0.00003 -0.00132 -0.00047
Cl27 0.00072 0.00054 -0.00105
Cl28 -0.00601 0.00179 -0.00046
K1 0.00097 -0.00059 0.00058
K2 0.00031 -0.00016 0.00082
Ca1 -0.00057 0.00038 -0.00079
Ca2 -0.00063 -0.00086 0.00013
Ca3 0.00077 0.00217 -0.00230
Ca4 0.00019 -0.00045 0.00061
Ca5 -0.00553 -0.00160 0.00609
Ca6 -0.02728 -0.00073 -0.00813
Ca7 -0.00002 0.00054 0.00096
Ca8 -0.00348 0.00109 -0.00035
Ca9 -0.00012 -0.00006 -0.00092
Ca10 0.00070 0.00086 0.00042
Ag1 0.00117 0.00021 -0.00001
Ag2 0.00003 -0.00089 0.00149
Ag3 0.00115 0.00011 -0.00006
Hg1 -0.00107 0.00001 0.00087

Cl20 moved by -0.00252 0.01479 0.00000
Na1 0.00012 0.00651 0.00248
Na2 -0.00088 0.00015 0.00154
Cl1 -0.00012 -0.00033 0.00070
Cl2 -0.00029 -0.00037 -0.00254
Cl3 0.00019 0.00060 -0.00078
Cl4 0.00086 0.00083 -0.00003
Cl5 -0.00047 0.00017 -0.00179
Cl6 -0.00047 0.00071 0.00026
Cl7 0.00223 0.00192 0.00133
Cl8 0.00013 0.00041 -0.00042
Cl9 -0.00067 0.00039 0.00125
Cl10 0.00032 0.00139 0.00151
Cl11 0.00203 0.00066 0.00340
Cl12 -0.00092 -0.00105 -0.00175
Cl13 -0.00009 0.00023 -0.00045
Cl14 -0.00062 0.00090 0.00011
Cl15 -0.00065 -0.00023 0.00048
Cl16 0.00013 -0.00065 -0.00109
Cl17 0.00012 0.00038 -0.00016
Cl18 -0.00180 0.00175 0.00446
Cl19 -0.00005 0.00040 -0.00142
Cl20 0.00967 -0.03935 0.00112
Cl21 0.00105 0.00474 -0.00263
Cl22 0.00089 -0.00131 -0.00036
Cl23 -0.00902 0.00757 -0.00002
Cl24 0.00045 -0.00049 0.00121
Cl25 0.00111 0.00133 -0.00110
Cl26 0.00038 -0.00028 -0.00021
Cl27 0.00050 0.00077 -0.00102
Cl28 0.00016 0.00013 0.00030
K1 0.00058 -0.00029 0.00068
K2 0.00043 -0.00056 0.00046
Ca1 -0.00046 -0.00269 -0.00105
Ca2 -0.00030 0.00052 0.00169
Ca3 -0.00051 0.00021 -0.00139
Ca4 -0.00049 -0.00107 -0.00156
Ca5 0.00246 0.00697 -0.00683
Ca6 -0.00684 0.00483 -0.00262
Ca7 -0.00002 -0.00052 0.00024
Ca8 -0.00071 0.00742 0.00170
Ca9 0.00058 0.00062 0.00104
Ca10 0.00063 -0.00191 -0.00045
Ag1 0.00005 -0.00052 0.00083
Ag2 0.00102 -0.00100 0.00215
Ag3 0.00046 0.00049 -0.00045
Hg1 -0.00117 -0.00037 0.00119

Cl20 moved by 0.00252 -0.01479 0.00000
Na1 0.00116 -0.00658 -0.00117
Na2 -0.00024 -0.00030 0.00228
Cl1 0.00130 -0.00003 -0.00086
Cl2 -0.00040 -0.00045 -0.00226
Cl3 -0.00003 0.00110 -0.00008
Cl4 0.00115 -0.00019 0.00110
Cl5 -0.00042 0.00068 -0.00098
Cl6 -0.00047 -0.00175 -0.00007
Cl7 -0.00354 -0.00211 -0.00206
Cl8 -0.00004 -0.00077 -0.00043
Cl9 0.00132 -0.00257 0.00158
Cl10 -0.00026 -0.00223 0.00131
Cl11 -0.00292 -0.00182 0.00005
Cl12 0.00022 0.00185 0.00212
Cl13 -0.00021 0.00084 -0.00057
Cl14 -0.00018 -0.00157 -0.00018
Cl15 -0.00054 -0.00064 0.00094
Cl16 0.00041 -0.00051 -0.00203
Cl17 -0.00051 -0.00060 -0.00232
Cl18 0.00154 -0.00127 -0.00461
Cl19 -0.00031 -0.00033 -0.00263
Cl20 -0.01098 0.04101 -0.00027
Cl21 -0.00159 -0.00402 0.00235
Cl22 0.00017 0.00272 0.00056
Cl23 0.00850 -0.00542 0.00285
Cl24 -0.00022 0.00132 0.00215
Cl25 -0.00114 -0.00177 0.00223
Cl26 0.00017 -0.00216 -0.00077
Cl27 0.00094 0.00041 -0.00152
Cl28 0.00145 0.00233 0.00060
K1 0.00043 -0.00088 0.00034
K2 0.00023 0.00081 0.00154
Ca1 -0.00044 0.00299 -0.00080
Ca2 -0.00039 -0.00150 0.00118
Ca3 0.00081 0.00144 -0.00302
Ca4 -0.00026 -0.00005 0.00101
Ca5 -0.00204 -0.00742 0.00669
Ca6 0.00651 -0.00706 -0.00038
Ca7 -0.00014 0.00151 0.00170
Ca8 0.00278 -0.00753 -0.00390
Ca9 0.00025 -0.00044 -0.00230
Ca10 0.00078 0.00206 0.00051
Ag1 -0.00134 0.00005 -0.00067
Ag2 0.00027 0.00072 -0.00056
Ag3 -0.00060 0.00034 0.00060
Hg1 -0.00118 -0.00024 0.00076

Cl20 moved by -0.00135 -0.00457 0.01422
Na1 0.00021 -0.00026 0.00284
Na2 -0.00073 -0.00061 0.00091
Cl1 -0.00013 0.00020 0.00041
Cl2 -0.00051 -0.00060 -0.00118
Cl3 -0.00016 0.00038 0.00049
Cl4 0.00093 -0.00001 0.00061
Cl5 -0.00112 -0.00116 0.00300
Cl6 -0.00058 -0.00069 -0.00032
Cl7 -0.00049 0.00036 -0.00104
Cl8 -0.00001 -0.00014 -0.00020
Cl9 0.00038 -0.00128 0.00067
Cl10 0.00024 0.00056 0.00087
Cl11 0.00139 0.00067 0.00140
Cl12 0.00435 -0.00115 0.00610
Cl13 -0.00046 0.00043 0.00005
Cl14 -0.00031 -0.00032 -0.00027
Cl15 -0.00058 -0.00064 0.00106
Cl16 0.00032 -0.00028 -0.00084
Cl17 0.00003 0.00031 -0.00044
Cl18 -0.00148 0.00384 0.00269
Cl19 -0.00007 0.00027 -0.00154
Cl20 0.00330 0.01326 -0.05911
Cl21 -0.00091 -0.00444 0.00018
Cl22 -0.00040 -0.00091 0.01231
Cl23 0.00025 0.00099 -0.00113
Cl24 -0.00184 -0.00037 0.00199
Cl25 -0.00071 -0.00157 0.00126
Cl26 0.00014 -0.00117 -0.00040
Cl27 0.00060 0.00041 -0.00064
Cl28 -0.00137 0.00126 -0.00013
K1 0.00026 -0.00021 -0.00031
K2 0.00037 -0.00034 0.00039
Ca1 -0.00049 0.00125 0.00025
Ca2 0.00124 -0.00042 -0.00046
Ca3 0.00082 0.00174 -0.00213
Ca4 -0.00038 -0.00090 -0.00107
Ca5 -0.00869 -0.00698 0.02665
Ca6 0.00660 -0.00232 0.00681
Ca7 -0.00004 0.00017 0.00011
Ca8 0.00023 -0.00229 0.00129
Ca9 0.00001 0.00184 -0.00309
Ca10 0.00068 0.00010 0.00018
Ag1 -0.00038 0.00002 0.00104
Ag2 0.00005 0.00099 0.00093
Ag3 0.00070 -0.00021 0.00043
Hg1 -0.00126 0.00025 -0.00063

Cl20 moved by 0.00135 0.00457 -0.01422
Na1 0.00099 0.00103 -0.00134
Na2 -0.00038 0.00047 0.00291
Cl1 0.00132 -0.00055 -0.00058
Cl2 -0.00019 -0.00022 -0.00361
Cl3 0.00032 0.00131 -0.00136
Cl4 0.00108 0.00066 0.00048
Cl5 0.00024 0.00204 -0.00586
Cl6 -0.00036 -0.00035 0.00052
Cl7 -0.00076 -0.00051 0.00035
Cl8 0.00009 -0.00022 -0.00066
Cl9 0.00025 -0.00088 0.00216
Cl10 -0.00019 -0.00141 0.00195
Cl11 -0.00230 -0.00183 0.00201
Cl12 -0.00519 0.00200 -0.00591
Cl13 0.00016 0.00065 -0.00107
Cl14 -0.00049 -0.00033 0.00021
Cl15 -0.00061 -0.00023 0.00035
Cl16 0.00021 -0.00088 -0.00229
Cl17 -0.00043 -0.00053 -0.00206
Cl18 0.00122 -0.00342 -0.00280
Cl19 -0.00029 -0.00020 -0.00251
Cl20 -0.00559 -0.01255 0.06201
Cl21 0.00034 0.00515 -0.00039
Cl22 0.00144 0.00230 -0.01167
Cl23 -0.00050 0.00096 0.00398
Cl24 0.00204 0.00118 0.00138
Cl25 0.00070 0.00115 -0.00016
Cl26 0.00041 -0.00127 -0.00058
Cl27 0.00084 0.00076 -0.00190
Cl28 0.00302 0.00119 0.00104
K1 0.00076 -0.00096 0.00134
K2 0.00028 0.00059 0.00160
Ca1 -0.00041 -0.00096 -0.00212
Ca2 -0.00191 -0.00058 0.00335
Ca3 -0.00053 -0.00008 -0.00226
Ca4 -0.00037 -0.00022 0.00053
Ca5 0.01005 0.00718 -0.02889
Ca6 -0.00697 0.00017 -0.00979
Ca7 -0.00012 0.00083 0.00184
Ca8 0.00189 0.00178 -0.00393
Ca9 0.00083 -0.00163 0.00187
Ca10 0.00073 0.00003 -0.00014
Ag1 -0.00094 -0.00049 -0.00090
Ag2 0.00124 -0.00129 0.00063
Ag3 -0.00084 0.00105 -0.00030
Hg1 -0.00109 -0.00089 0.00255

Cl21 moved by 0.01500 0.00000 0.00000
Na1 0.00068 0.00069 0.00094
Na2 -0.00056 -0.00044 0.00157
Cl1 0.00095 -0.00036 -0.00029
Cl2 -0.00041 -0.00199 0.00463
Cl3 0.00009 0.00102 -0.00024
Cl4 0.00554 0.00279 -0.00374
Cl5 -0.00072 0.00041 -0.00237
Cl6 0.00042 0.00294 0.00131
Cl7 -0.00019 0.00029 -0.00035
Cl8 -0.00002 -0.00004 -0.00027
Cl9 0.00005 -0.00139 0.00138
Cl10 -0.00043 -0.00114 0.00004
Cl11 -0.00099 -0.00227 0.00824
Cl12 0.00100 0.00440 0.00164
Cl13 0.00032 0.00034 -0.00047
Cl14 0.00161 -0.00449 -0.00020
Cl15 -0.00063 -0.00048 0.00068
Cl16 0.00049 -0.00050 -0.00180
Cl17 -0.00058 0.00013 -0.00116
Cl18 -0.00046 -0.00029 -0.00014
Cl19 0.00007 0.00017 -0.00192
Cl20 -0.00119 0.00193 0.00028
Cl21 -0.03276 0.00400 -0.00552
Cl22 0.00017 0.00077 0.00016
Cl23 0.00677 0.00501 -0.00492
Cl24 0.00033 0.00076 0.00172
Cl25 0.00026 -0.00009 0.00052
Cl26 -0.00012 -0.00039 -0.00103
Cl27 0.00070 0.00049 -0.00130
Cl28 0.00318 -0.00198 0.00002
K1 -0.00013 -0.00032 0.00073
K2 0.00056 0.00056 0.00087
Ca1 0.00198 -0.00183 -0.00148
Ca2 -0.00099 -0.00095 0.00051
Ca3 0.00018 0.00000 -0.00281
Ca4 -0.00128 -0.00097 -0.00143
Ca5 0.00223 -0.00034 -0.00008
Ca6 -0.00184 -0.00277 -0.00169
Ca7 0.00026 0.00051 0.00131
Ca8 0.00335 -0.00094 0.00045
Ca9 0.00064 0.00011 -0.00042
Ca10 -0.00099 -0.00151 0.00020
Ag1 0.00071 -0.00020 0.00054
Ag2 0.01133 -0.00190 0.00400
Ag3 0.00001 0.00080 0.00022
Hg1 0.00040 -0.00054 0.00164

Cl21 moved by -0.01500 0.00000 0.00000
Na1 0.00051 0.00006 0.00056
Na2 -0.00056 0.00030 0.00225
Cl1 0.00024 0.00001 0.00013
Cl2 -0.00028 0.00120 -0.00953
Cl3 0.00008 0.00068 -0.00063
Cl4 -0.00329 -0.00210 0.00469
Cl5 -0.00018 0.00044 -0.00042
Cl6 -0.00136 -0.00392 -0.00109
Cl7 -0.00108 -0.00048 -0.00036
Cl8 0.00010 -0.00032 -0.00059
Cl9 0.00058 -0.00080 0.00145
Cl10 0.00050 0.00029 0.00276
Cl11 0.00004 0.00108 -0.00471
Cl12 -0.00174 -0.00366 -0.00134
Cl13 -0.00062 0.00073 -0.00055
Cl14 -0.00242 0.00391 0.00014
Cl15 -0.00056 -0.00039 0.00073
Cl16 0.00004 -0.00066 -0.00133
Cl17 0.00018 -0.00035 -0.00133
Cl18 0.00019 0.00080 0.00006
Cl19 -0.00043 -0.00009 -0.00212
Cl20 -0.00013 -0.00057 0.00090
Cl21 0.03295 -0.00341 0.00553
Cl22 0.00089 0.00063 0.00008
Cl23 -0.00726 -0.00308 0.00792
Cl24 -0.00011 0.00005 0.00165
Cl25 -0.00026 -0.00031 0.00058
Cl26 0.00066 -0.00205 0.00006
Cl27 0.00074 0.00068 -0.00125
Cl28 -0.00156 0.00436 0.00085
K1 0.00115 -0.00085 0.00030
K2 0.00009 -0.00031 0.00112
Ca1 -0.00283 0.00197 -0.00044
Ca2 0.00030 -0.00003 0.00236
Ca3 0.00013 0.00166 -0.00159
Ca4 0.00053 -0.00016 0.00087
Ca5 -0.00184 0.00014 -0.00006
Ca6 0.00145 0.00064 -0.00135
Ca7 -0.00041 0.00049 0.00064
Ca8 -0.00124 0.00029 -0.00316
Ca9 0.00019 0.00009 -0.00082
Ca10 0.00241 0.00165 -0.00014
Ag1 -0.00166 -0.00031 -0.00022
Ag2 -0.01123 0.00174 -0.00284
Ag3 -0.00014 0.00005 -0.00007
Hg1 -0.00274 -0.00007 0.00030

Cl21 moved by -0.00252 0.01479 0.00000
Na1 0.00095 -0.00173 0.00077
Na2 -0.00074 -0.00075 0.00124
Cl1 0.00051 -0.00035 -0.00021
Cl2 -0.00063 -0.00084 -0.00544
Cl3 0.00020 0.00086 -0.00002
Cl4 0.00086 -0.00168 0.00095
Cl5 -0.00124 -0.00040 0.00271
Cl6 0.00227 0.00056 0.00113
Cl7 -0.00038 0.00165 -0.00014
Cl8 0.00018 -0.00029 -0.00004
Cl9 0.00097 0.00369 0.00204
Cl10 -0.00075 -0.00076 0.00604
Cl11 -0.00112 -0.00096 -0.00183
Cl12 0.00269 0.00147 0.00136
Cl13 -0.00010 0.00040 -0.00070
Cl14 -0.00449 0.00336 -0.00099
Cl15 -0.00087 -0.00002 0.00123
Cl16 0.00039 0.00012 -0.00094
Cl17 0.00003 -0.00050 -0.00138
Cl18 -0.00048 0.00556 0.00080
Cl19 -0.00006 0.00031 -0.00261
Cl20 0.00196 0.00524 -0.00251
Cl21 0.00889 -0.08082 -0.02004
Cl22 0.00071 0.00053 -0.00034
Cl23 -0.00027 -0.00123 0.00205
Cl24 0.00041 0.00096 0.00120
Cl25 0.00020 0.00046 0.00104
Cl26 0.00205 0.00227 -0.00332
Cl27 0.00044 0.00102 -0.00083
Cl28 -0.00322 0.00403 0.00012
K1 0.00075 -0.00020 -0.00016
K2 0.00059 -0.00060 0.00151
Ca1 -0.00336 0.03013 0.00942
Ca2 -0.00035 0.00002 0.00209
Ca3 -0.00041 -0.00050 -0.00352
Ca4 -0.00019 0.00011 0.00063
Ca5 -0.00119 0.02399 0.00673
Ca6 -0.00114 -0.00167 -0.00022
Ca7 -0.00034 -0.00020 -0.00077
Ca8 0.00001 0.00304 0.00080
Ca9 0.00025 -0.00065 -0.00209
Ca10 0.00054 -0.00020 0.00117
Ag1 -0.00105 0.00165 0.00040
Ag2 -0.00229 0.00210 0.00053
Ag3 0.00041 -0.00169 0.00039
Hg1 -0.00160 0.00253 0.00174

Cl21 moved by 0.00252 -0.01479 0.00000
Na1 0.00024 0.00248 0.00072
Na2 -0.00037 0.00061 0.00258
Cl1 0.00068 -0.00001 0.00004
Cl2 -0.00007 0.00000 0.00070
Cl3 -0.00004 0.00084 -0.00084
Cl4 0.00109 0.00230 0.00016
Cl5 0.00035 0.00129 -0.00555
Cl6 -0.00318 -0.00163 -0.00093
Cl7 -0.00089 -0.00184 -0.00057
Cl8 -0.00010 -0.00008 -0.00081
Cl9 -0.00032 -0.00578 0.00081
Cl10 0.00080 -0.00013 -0.00319
Cl11 0.00022 -0.00017 0.00523
Cl12 -0.00345 -0.00061 -0.00104
Cl13 -0.00020 0.00068 -0.00032
Cl14 0.00363 -0.00400 0.00090
Cl15 -0.00032 -0.00085 0.00019
Cl16 0.00015 -0.00128 -0.00220
Cl17 -0.00042 0.00026 -0.00111
Cl18 0.00020 -0.00516 -0.00090
Cl19 -0.00030 -0.00025 -0.00144
Cl20 -0.00336 -0.00397 0.00377
Cl21 -0.00943 0.08136 0.01969
Cl22 0.00035 0.00088 0.00059
Cl23 0.00003 0.00329 0.00073
Cl24 -0.00020 -0.00014 0.00219
Cl25 -0.00021 -0.00086 0.00007
Cl26 -0.00147 -0.00465 0.00228
Cl27 0.00101 0.00015 -0.00172
Cl28 0.00489 -0.00160 0.00077
K1 0.00027 -0.00098 0.00119
K2 0.00007 0.00087 0.00049
Ca1 0.00237 -0.02750 -0.01038
Ca2 -0.00034 -0.00102 0.00076
Ca3 0.00069 0.00216 -0.00089
Ca4 -0.00055 -0.00122 -0.00116
Ca5 0.00166 -0.02650 -0.00769
Ca6 0.00076 -0.00051 -0.00284
Ca7 0.00018 0.00121 0.00273
Ca8 0.00210 -0.00371 -0.00349
Ca9 0.00058 0.00084 0.00085
Ca10 0.00087 0.00038 -0.00111
Ag1 -0.00023 -0.00211 -0.00024
Ag2 0.00352 -0.00244 0.00103
Ag3 -0.00055 0.00252 -0.00024
Hg1 -0.00073 -0.00314 0.00017

Cl21 moved by -0.00135 -0.00457 0.01422
Na1 0.00054 0.00101 0.00115
Na2 -0.00057 -0.00018 0.00175
Cl1 0.00052 -0.00052 0.00055
Cl2 0.00090 -0.00149 0.00297
Cl3 0.00015 0.00106 -0.00012
Cl4 -0.00089 0.00050 -0.00043
Cl5 -0.00075 0.00172 0.00037
Cl6 -0.00008 0.00056 -0.00024
Cl7 -0.00078 -0.00047 -0.00074
Cl8 0.00012 0.00003 -0.00016
Cl9 0.00032 -0.00093 0.00118
Cl10 -0.00052 0.00211 0.00478
Cl11 0.00191 -0.00202 0.00823
Cl12 0.00011 0.00154 -0.00028
Cl13 -0.00061 0.00016 0.00036
Cl14 0.00004 -0.00146 -0.00071
Cl15 -0.00073 -0.00017 0.00100
Cl16 0.00025 -0.00062 -0.00122
Cl17 -0.00029 -0.00060 -0.00010
Cl18 -0.00009 0.00013 -0.00019
Cl19 -0.00015 -0.00008 -0.00162
Cl20 -0.00204 -0.00347 0.00104
Cl21 -0.00372 0.00489 -0.01516
Cl22 0.00051 0.00032 0.00114
Cl23 -0.00336 0.00068 0.00110
Cl24 0.00010 0.00026 0.00212
Cl25 -0.00001 -0.00018 0.00080
Cl26 -0.00055 -0.00367 -0.00048
Cl27 0.00056 0.00085 -0.00093
Cl28 0.00102 0.00045 -0.00034
K1 0.00066 -0.00084 0.00050
K2 0.00016 0.00067 0.00067
Ca1 -0.00051 -0.00050 0.00138
Ca2 -0.00061 -0.00062 -0.00031
Ca3 0.00017 0.00055 -0.00250
Ca4 -0.00080 -0.00065 -0.00239
Ca5 0.00007 -0.00027 0.00230
Ca6 0.00048 -0.00041 -0.00050
Ca7 -0.00027 0.00014 -0.00044
Ca8 0.00343 0.00151 -0.00674
Ca9 0.00030 -0.00025 -0.00185
Ca10 0.00104 0.00034 0.00081
Ag1 0.00054 -0.00051 0.00112
Ag2 0.00348 -0.00052 0.00177
Ag3 -0.00004 0.00088 0.00042
Hg1 0.00000 0.00008 -0.00004

Cl21 moved by 0.00135 0.00457 -0.01422
Na1 0.00065 -0.00026 0.00036
Na2 -0.00055 0.00003 0.00207
Cl1 0.00067 0.00016 -0.00072
Cl2 -0.00166 0.00069 -0.00785
Cl3 0.00001 0.00063 -0.00075
Cl4 0.00290 0.00015 0.00153
Cl5 -0.00014 -0.00090 -0.00320
Cl6 -0.00087 -0.00161 0.00043
Cl7 -0.00049 0.00028 0.00003
Cl8 -0.00003 -0.00039 -0.00069
Cl9 0.00031 -0.00125 0.00164
Cl10 0.00057 -0.00290 -0.00191
Cl11 -0.00273 0.00083 -0.00467
Cl12 -0.00083 -0.00071 0.00062
Cl13 0.00032 0.00091 -0.00138
Cl14 -0.00082 0.00078 0.00066
Cl15 -0.00046 -0.00071 0.00041
Cl16 0.00028 -0.00053 -0.00191
Cl17 -0.00011 0.00038 -0.00239
Cl18 -0.00019 0.00037 0.00011
Cl19 -0.00020 0.00015 -0.00242
Cl20 0.00068 0.00474 0.00016
Cl21 0.00308 -0.00422 0.01496
Cl22 0.00055 0.00108 -0.00091
Cl23 0.00301 0.00134 0.00171
Cl24 0.00011 0.00056 0.00125
Cl25 0.00000 -0.00023 0.00030
Cl26 0.00111 0.00129 -0.00050
Cl27 0.00089 0.00033 -0.00161
Cl28 0.00057 0.00201 0.00123
K1 0.00036 -0.00033 0.00052
K2 0.00049 -0.00042 0.00131
Ca1 -0.00037 0.00060 -0.00331
Ca2 -0.00007 -0.00036 0.00320
Ca3 0.00013 0.00112 -0.00188
Ca4 0.00005 -0.00048 0.00183
Ca5 0.00032 0.00010 -0.00242
Ca6 -0.00085 -0.00174 -0.00253
Ca7 0.00011 0.00085 0.00239
Ca8 -0.00129 -0.00213 0.00395
Ca9 0.00053 0.00045 0.00062
Ca10 0.00037 -0.00019 -0.00077
Ag1 -0.00183 0.00004 -0.00098
Ag2 -0.00217 0.00020 -0.00014
Ag3 -0.00009 -0.00005 -0.00028
Hg1 -0.00234 -0.00068 0.00193

Cl22 moved by 0.01500 0.00000 0.00000
Na1 0.00075 0.00065 0.00102
Na2 -0.00045 -0.00041 0.00221
Cl1 0.00402 -0.00493 -0.00035
Cl2 -0.00090 -0.00108 -0.00627
Cl3 0.00166 0.00494 -0.00169
Cl4 0.00153 0.00028 0.00081
Cl5 -0.00071 -0.00026 0.00021
Cl6 -0.00044 -0.00033 0.00018
Cl7 -0.00067 0.00009 -0.00016
Cl8 0.00048 -0.00003 -0.00039
Cl9 0.00060 -0.00095 0.00155
Cl10 -0.00006 -0.00041 0.00135
Cl11 0.00082 0.00043 0.00108
Cl12 -0.00061 0.00051 -0.00002
Cl13 0.00771 0.00008 -0.00107
Cl14 -0.00041 -0.00046 -0.00015
Cl15 0.00083 -0.00154 0.00064
Cl16 0.00052 -0.00048 -0.00150
Cl17 -0.00013 0.00236 -0.00060
Cl18 -0.00020 0.00008 -0.00007
Cl19 0.00002 0.00002 -0.00224
Cl20 -0.00208 0.00080 -0.00044
Cl21 -0.00065 0.00044 -0.00012
Cl22 -0.05326 0.00253 0.01030
Cl23 -0.00024 0.00075 0.00180
Cl24 0.00314 0.00200 0.00492
Cl25 -0.00101 -0.00008 0.00044
Cl26 0.00021 -0.00083 -0.00019
Cl27 0.00048 -0.00028 -0.00100
Cl28 0.00112 0.00110 0.00062
K1 -0.00027 -0.00059 0.00058
K2 0.00068 0.00051 0.00132
Ca1 -0.00028 0.00010 -0.00096
Ca2 0.03160 -0.00085 -0.00543
Ca3 -0.00066 -0.00082 -0.00268
Ca4 -0.00273 -0.00075 -0.00042
Ca5 0.00035 -0.00010 -0.00028
Ca6 0.00053 -0.00067 -0.00300
Ca7 -0.00018 0.00066 0.00097
Ca8 0.00521 -0.00223 -0.00085
Ca9 0.00428 0.00105 -0.00112
Ca10 0.00041 -0.00013 0.00004
Ag1 -0.00095 -0.00030 0.00029
Ag2 0.00053 -0.00026 0.00122
Ag3 -0.00015 0.00036 0.00000
Hg1 -0.00043 -0.00098 -0.00054

Cl22 moved by -0.01500 0.00000 0.00000
Na1 0.00045 0.00009 0.00048
Na2 -0.00067 0.00027 0.00161
Cl1 -0.00285 0.00465 0.00018
Cl2 0.00023 0.00027 0.00150
Cl3 -0.00149 -0.00330 0.00084
Cl4 0.00047 0.00037 0.00027
Cl5 -0.00019 0.00111 -0.00302
Cl6 -0.00050 -0.00071 0.00002
Cl7 -0.00060 -0.00028 -0.00055
Cl8 -0.00039 -0.00034 -0.00046
Cl9 0.00003 -0.00122 0.00128
Cl10 0.00011 -0.00046 0.00147
Cl11 -0.00172 -0.00156 0.00233
Cl12 -0.00011 0.00031 0.00035
Cl13 -0.00799 0.00104 0.00010
Cl14 -0.00038 -0.00020 0.00009
Cl15 -0.00202 0.00065 0.00078
Cl16 0.00001 -0.00069 -0.00163
Cl17 -0.00029 -0.00259 -0.00189
Cl18 -0.00008 0.00040 -0.00001
Cl19 -0.00038 0.00005 -0.00180
Cl20 0.00073 0.00055 0.00170
Cl21 0.00007 0.00020 -0.00009
Cl22 0.05696 -0.00136 -0.01095
Cl23 -0.00006 0.00125 0.00104
Cl24 -0.00299 -0.00121 -0.00160
Cl25 0.00102 -0.00031 0.00068
Cl26 0.00034 -0.00161 -0.00079
Cl27 0.00096 0.00147 -0.00155
Cl28 0.00048 0.00136 0.00026
K1 0.00129 -0.00058 0.00043
K2 -0.00003 -0.00026 0.00067
Ca1 -0.00061 0.00020 -0.00091
Ca2 -0.03489 -0.00002 0.00910
Ca3 0.00094 0.00250 -0.00171
Ca4 0.00199 -0.00040 -0.00013
Ca5 0.00006 -0.00023 0.00009
Ca6 -0.00093 -0.00147 -0.00003
Ca7 0.00003 0.00034 0.00098
Ca8 -0.00307 0.00157 -0.00186
Ca9 -0.00345 -0.00075 -0.00011
Ca10 0.00100 0.00027 0.00000
Ag1 -0.00036 -0.00018 -0.00013
Ag2 0.00075 -0.00003 0.00035
Ag3 0.00001 0.00047 0.00014
Hg1 -0.00190 0.00037 0.00247

Cl22 moved by -0.00252 0.01479 0.00000
Na1 0.00080 0.00074 -0.00034
Na2 -0.00085 -0.00092 0.00249
Cl1 -0.00665 0.00470 0.00134
Cl2 -0.00072 -0.00129 -0.00079
Cl3 0.00474 0.00258 -0.00193
Cl4 0.00084 0.00029 0.00042
Cl5 -0.00140 0.00031 -0.00668
Cl6 -0.00022 0.00028 0.00049
Cl7 -0.00053 -0.00023 -0.00008
Cl8 0.00013 0.00173 -0.00062
Cl9 0.00027 -0.00085 0.00195
Cl10 0.00041 0.00263 0.00134
Cl11 0.00144 -0.00003 0.00081
Cl12 -0.00023 0.00007 -0.00059
Cl13 -0.00127 -0.00059 -0.00001
Cl14 -0.00049 0.00012 0.00022
Cl15 -0.00315 0.00166 0.00110
Cl16 0.00032 0.00013 -0.00177
Cl17 0.00228 0.00765 0.00165
Cl18 -0.00010 0.00038 -0.00037
Cl19 -0.00011 0.00042 -0.00133
Cl20 -0.00021 -0.00133 -0.00147
Cl21 -0.00016 0.00014 -0.00055
Cl22 0.01164 -0.05657 0.00921
Cl23 -0.00114 0.00098 -0.00018
Cl24 0.00005 -0.00151 0.00192
Cl25 0.00198 0.00228 0.00364
Cl26 0.00030 -0.00103 -0.00026
Cl27 0.00019 0.00535 -0.00277
Cl28 0.00055 0.00089 -0.00008
K1 0.00077 -0.00007 0.00138
K2 0.00050 -0.00072 0.00018
Ca1 -0.00065 -0.00078 -0.00066
Ca2 -0.00731 0.00740 0.00163
Ca3 -0.00113 0.00015 -0.00395
Ca4 0.00017 -0.00124 -0.00125
Ca5 -0.00034 -0.00023 0.00219
Ca6 0.00031 0.00010 -0.00081
Ca7 0.00080 -0.00375 0.00070
Ca8 -0.00112 0.00768 -0.00501
Ca9 -0.00027 0.02040 -0.00363
Ca10 0.00067 -0.00026 -0.00054
Ag1 -0.00058 -0.00057 0.00081
Ag2 0.00066 -0.00014 0.00109
Ag3 -0.00005 0.00038 0.00003
Hg1 -0.00117 0.00266 0.00108

Cl22 moved by 0.00252 -0.01479 0.00000
Na1 0.00039 0.00000 0.00186
Na2 -0.00026 0.00078 0.00131
Cl1 0.00768 -0.00497 -0.00149
Cl2 0.00005 0.00045 -0.00405
Cl3 -0.00463 -0.00088 0.00109
Cl4 0.00116 0.00035 0.00064
Cl5 0.00052 0.00057 0.00394
Cl6 -0.00072 -0.00133 -0.00030
Cl7 -0.00074 0.00004 -0.00063
Cl8 -0.00004 -0.00210 -0.00024
Cl9 0.00036 -0.00131 0.00087
Cl10 -0.00035 -0.00346 0.00148
Cl11 -0.00233 -0.00114 0.00263
Cl12 -0.00050 0.00076 0.00092
Cl13 0.00099 0.00165 -0.00102
Cl14 -0.00030 -0.00079 -0.00029
Cl15 0.00201 -0.00255 0.00031
Cl16 0.00021 -0.00128 -0.00135
Cl17 -0.00261 -0.00769 -0.00407
Cl18 -0.00018 0.00011 0.00029
Cl19 -0.00025 -0.00036 -0.00271
Cl20 -0.00113 0.00267 0.00274
Cl21 -0.00043 0.00051 0.00033
Cl22 -0.01070 0.05912 -0.00896
Cl23 0.00081 0.00103 0.00300
Cl24 0.00020 0.00234 0.00150
Cl25 -0.00202 -0.00272 -0.00259
Cl26 0.00025 -0.00142 -0.00074
Cl27 0.00126 -0.00425 0.00026
Cl28 0.00105 0.00156 0.00097
K1 0.00025 -0.00112 -0.00036
K2 0.00015 0.00099 0.00181
Ca1 -0.00026 0.00107 -0.00118
Ca2 0.00660 -0.00846 0.00124
Ca3 0.00143 0.00149 -0.00043
Ca4 -0.00091 0.00015 0.00069
Ca5 0.00074 -0.00011 -0.00238
Ca6 -0.00069 -0.00223 -0.00225
Ca7 -0.00098 0.00476 0.00124
Ca8 0.00324 -0.00743 0.00163
Ca9 0.00125 -0.02235 0.00281
Ca10 0.00075 0.00041 0.00060
Ag1 -0.00072 0.00010 -0.00065
Ag2 0.00062 -0.00016 0.00051
Ag3 -0.00009 0.00046 0.00011
Hg1 -0.00115 -0.00328 0.00091

Cl22 moved by -0.00135 -0.00457 0.01422
Na1 0.00063 -0.00077 0.00039
Na2 -0.00045 0.00046 0.00148
Cl1 0.00358 -0.00114 -0.00206
Cl2 -0.00266 0.00073 0.00121
Cl3 -0.00324 -0.00202 -0.00024
Cl4 0.00140 0.00025 0.00156
Cl5 0.00041 -0.00167 0.00333
Cl6 -0.00054 -0.00078 0.00030
Cl7 -0.00041 0.00048 0.00000
Cl8 -0.00005 -0.00099 -0.00063
Cl9 0.00024 -0.00092 0.00161
Cl10 -0.00034 -0.00296 0.00139
Cl11 -0.00274 -0.00171 0.00230
Cl12 -0.00019 0.00004 0.00144
Cl13 -0.00070 0.00171 -0.00091
Cl14 -0.00031 -0.00007 0.00037
Cl15 0.00027 -0.00096 0.00007
Cl16 0.00024 -0.00091 -0.00153
Cl17 -0.00070 -0.00128 -0.00330
Cl18 -0.00035 0.00046 0.00070
Cl19 -0.00022 0.00008 -0.00240
Cl20 -0.00122 0.00073 0.01295
Cl21 -0.00024 -0.00008 0.00092
Cl22 0.01501 0.02858 -0.03453
Cl23 0.00100 0.00043 0.00292
Cl24 0.00194 0.00178 0.00124
Cl25 -0.00009 0.00032 -0.00082
Cl26 0.00023 -0.00034 0.00038
Cl27 0.00104 -0.00149 -0.00080
Cl28 0.00103 0.00127 0.00117
K1 0.00033 -0.00040 0.00002
K2 0.00030 -0.00018 0.00136
Ca1 -0.00033 0.00048 -0.00216
Ca2 -0.01236 -0.00410 0.00880
Ca3 0.00033 0.00061 -0.00066
Ca4 -0.00024 -0.00050 0.00139
Ca5 0.00142 0.00093 -0.00418
Ca6 -0.00213 -0.00147 -0.00331
Ca7 -0.00039 0.00207 0.00177
Ca8 0.00158 -0.00414 0.00427
Ca9 -0.00014 -0.01100 0.00451
Ca10 0.00052 -0.00051 -0.00051
Ag1 -0.00065 0.00021 -0.00108
Ag2 0.00083 0.00034 -0.00065
Ag3 -0.00006 0.00023 -0.00031
Hg1 -0.00158 -0.00182 0.00223

Cl22 moved by 0.00135 0.00457 -0.01422
Na1 0.00056 0.00152 0.00111
Na2 -0.00067 -0.00060 0.00234
Cl1 -0.00238 0.00075 0.00191
Cl2 0.00189 -0.00153 -0.00595
Cl3 0.00338 0.00370 -0.00065
Cl4 0.00060 0.00040 -0.00048
Cl5 -0.00128 0.00244 -0.00605
Cl6 -0.00039 -0.00025 -0.00010
Cl7 -0.00086 -0.00067 -0.00071
Cl8 0.00014 0.00063 -0.00022
Cl9 0.00040 -0.00125 0.00123
Cl10 0.00041 0.00215 0.00143
Cl11 0.00187 0.00057 0.00113
Cl12 -0.00055 0.00078 -0.00112
Cl13 0.00042 -0.00065 -0.00013
Cl14 -0.00048 -0.00059 -0.00043
Cl15 -0.00146 0.00010 0.00134
Cl16 0.00029 -0.00025 -0.00160
Cl17 0.00030 0.00102 0.00082
Cl18 0.00008 0.00001 -0.00079
Cl19 -0.00014 -0.00001 -0.00165
Cl20 -0.00010 0.00062 -0.01216
Cl21 -0.00034 0.00073 -0.00113
Cl22 -0.01385 -0.02751 0.03540
Cl23 -0.00132 0.00159 -0.00010
Cl24 -0.00172 -0.00097 0.00217
Cl25 0.00009 -0.00070 0.00194
Cl26 0.00032 -0.00210 -0.00137
Cl27 0.00040 0.00268 -0.00175
Cl28 0.00058 0.00118 -0.00028
K1 0.00069 -0.00078 0.00102
K2 0.00035 0.00043 0.00064
Ca1 -0.00057 -0.00020 0.00031
Ca2 0.01148 0.00318 -0.00599
Ca3 -0.00005 0.00104 -0.00375
Ca4 -0.00051 -0.00062 -0.00195
Ca5 -0.00103 -0.00127 0.00401
Ca6 0.00178 -0.00065 0.00025
Ca7 0.00023 -0.00108 0.00018
Ca8 0.00052 0.00424 -0.00743
Ca9 0.00103 0.01074 -0.00575
Ca10 0.00089 0.00065 0.00056
Ag1 -0.00065 -0.00069 0.00123
Ag2 0.00045 -0.00064 0.00224
Ag3 -0.00007 0.00060 0.00045
Hg1 -0.00072 0.00124 -0.00016

Cl23 moved by 0.01500 0.00000 0.00000
Na1 0.00064 0.00121 0.00106
Na2 -0.00047 0.00007 0.00193
Cl1 -0.00117 -0.00018 -0.00036
Cl2 -0.00068 -0.00052 -0.00180
Cl3 -0.00009 0.00088 -0.00049
Cl4 0.00229 -0.00259 0.00678
Cl5 -0.00019 0.00057 -0.00136
Cl6 0.00089 -0.00225 -0.00007
Cl7 -0.00096 0.00029 -0.00028
Cl8 0.00030 -0.00022 -0.00046
Cl9 0.00080 -0.00094 0.00124
Cl10 0.00258 0.00315 0.00337
Cl11 0.00718 0.00059 -0.00236
Cl12 -0.00114 -0.00073 -0.00097
Cl13 -0.00032 0.00047 -0.00027
Cl14 -0.00099 0.00028 -0.00035
Cl15 -0.00041 -0.00024 0.00078
Cl16 0.00024 -0.00043 -0.00101
Cl17 0.00051 0.00005 -0.00034
Cl18 0.00039 0.00010 -0.00027
Cl19 -0.00029 -0.00015 -0.00178
Cl20 0.00459 -0.00740 -0.00109
Cl21 0.00679 0.00138 -0.00250
Cl22 0.00043 -0.00031 0.00101
Cl23 -0.04211 0.00226 -0.00361
Cl24 -0.00017 0.00129 0.00102
Cl25 -0.00042 -0.00035 0.00055
Cl26 0.00065 -0.00123 -0.00057
Cl27 0.00059 0.00065 -0.00111
Cl28 0.00401 0.00507 0.00328
K1 0.00070 -0.00089 0.00000
K2 0.00035 0.00018 0.00086
Ca1 -0.00186 -0.00150 -0.00031
Ca2 0.00044 -0.00020 0.00133
Ca3 0.00010 0.00083 -0.00170
Ca4 -0.00011 -0.00019 0.00061
Ca5 -0.00221 0.00066 0.00168
Ca6 0.00461 0.00138 0.00021
Ca7 -0.00056 0.00002 -0.00021
Ca8 0.00696 -0.00189 0.00216
Ca9 0.00046 0.00034 -0.00092
Ca10 0.00112 0.00143 -0.00013
Ag1 0.00664 -0.00222 -0.00008
Ag2 0.00214 0.00186 -0.00393
Ag3 -0.00021 -0.00023 -0.00012
Hg1 -0.00204 -0.00038 0.00057

Cl23 moved by -0.01500 0.00000 0.00000
Na1 0.00055 -0.00045 0.00045
Na2 -0.00065 -0.00022 0.00188
Cl1 0.00237 -0.00017 0.00016
Cl2 -0.00001 -0.00029 -0.00302
Cl3 0.00025 0.00082 -0.00037
Cl4 -0.00024 0.00327 -0.00581
Cl5 -0.00070 0.00029 -0.00144
Cl6 -0.00185 0.00124 0.00026
Cl7 -0.00031 -0.00044 -0.00042
Cl8 -0.00021 -0.00014 -0.00040
Cl9 -0.00017 -0.00123 0.00159
Cl10 -0.00249 -0.00395 -0.00052
Cl11 -0.00819 -0.00178 0.00588
Cl12 0.00039 0.00160 0.00134
Cl13 0.00002 0.00059 -0.00075
Cl14 0.00020 -0.00096 0.00029
Cl15 -0.00077 -0.00063 0.00063
Cl16 0.00030 -0.00073 -0.00212
Cl17 -0.00090 -0.00026 -0.00213
Cl18 -0.00067 0.00038 0.00018
Cl19 -0.00007 0.00022 -0.00226
Cl20 -0.00586 0.00860 0.00227
Cl21 -0.00724 -0.00070 0.00221
Cl22 0.00061 0.00170 -0.00076
Cl23 0.04221 -0.00049 0.00622
Cl24 0.00040 -0.00047 0.00234
Cl25 0.00041 -0.00006 0.00055
Cl26 -0.00009 -0.00120 -0.00041
Cl27 0.00085 0.00052 -0.00143
Cl28 -0.00244 -0.00271 -0.00245
K1 0.00031 -0.00028 0.00102
K2 0.00030 0.00007 0.00113
Ca1 0.00098 0.00180 -0.00153
Ca2 -0.00112 -0.00078 0.00154
Ca3 0.00020 0.00082 -0.00270
Ca4 -0.00066 -0.00094 -0.00118
Ca5 0.00264 -0.00100 -0.00185
Ca6 -0.00496 -0.00340 -0.00320
Ca7 0.00041 0.00096 0.00215
Ca8 -0.00424 0.00115 -0.00432
Ca9 0.00037 -0.00014 -0.00032
Ca10 0.00028 -0.00129 0.00018
Ag1 -0.00901 0.00200 0.00000
Ag2 -0.00094 -0.00213 0.00547
Ag3 0.00008 0.00107 0.00027
Hg1 -0.00031 -0.00024 0.00137

Cl23 moved by -0.00252 0.01479 0.00000
Na1 0.00089 -0.00138 0.00040
Na2 -0.00054 -0.00051 0.00147
Cl1 0.00107 -0.00173 -0.00045
Cl2 -0.00081 -0.00103 -0.00182
Cl3 0.00000 0.00106 -0.00058
Cl4 -0.00270 0.00199 -0.00471
Cl5 -0.00070 -0.00024 -0.00120
Cl6 -0.00130 0.00167 0.00037
Cl7 -0.00085 0.00456 0.00111
Cl8 0.00012 0.00010 -0.00022
Cl9 0.00038 0.00002 0.00155
Cl10 0.00256 0.00140 0.00375
Cl11 -0.00273 -0.00164 0.00289
Cl12 -0.00122 -0.00024 0.00319
Cl13 0.00035 0.00032 -0.00105
Cl14 -0.00032 0.00289 -0.00040
Cl15 -0.00050 -0.00004 0.00067
Cl16 0.00041 -0.00038 -0.00112
Cl17 -0.00033 -0.00026 -0.00147
Cl18 -0.00036 0.00099 0.00045
Cl19 -0.00014 0.00038 -0.00219
Cl20 -0.00879 0.00719 0.00187
Cl21 0.00248 -0.00144 -0.00017
Cl22 0.00030 0.00081 -0.00068
Cl23 0.00834 -0.05314 -0.00353
Cl24 0.00112 0.00337 -0.00102
Cl25 -0.00009 0.00040 0.00050
Cl26 0.00022 -0.00054 -0.00049
Cl27 0.00058 0.00078 -0.00114
Cl28 0.00315 0.00030 0.00158
K1 0.00026 0.00010 0.00055
K2 0.00032 -0.00017 0.00123
Ca1 -0.00128 -0.00116 -0.00068
Ca2 -0.00045 0.00023 0.00351
Ca3 -0.00004 -0.00171 -0.00239
Ca4 -0.00056 -0.00034 -0.00065
Ca5 0.00121 0.00177 -0.00205
Ca6 0.00087 0.03069 0.00591
Ca7 -0.00018 -0.00006 -0.00017
Ca8 -0.00127 0.00543 -0.00294
Ca9 0.00064 -0.00042 -0.00032
Ca10 0.00133 -0.00286 0.00029
Ag1 -0.00249 0.00105 0.00076
Ag2 0.00170 0.00191 -0.00237
Ag3 -0.00030 -0.00010 -0.00021
Hg1 -0.00038 -0.00003 0.00196

Cl23 moved by 0.00252 -0.01479 0.00000
Na1 0.00029 0.00213 0.00111
Na2 -0.00058 0.00037 0.00235
Cl1 0.00013 0.00138 0.00022
Cl2 0.00011 0.00021 -0.00299
Cl3 0.00017 0.00064 -0.00028
Cl4 0.00470 -0.00137 0.00575
Cl5 -0.00019 0.00110 -0.00160
Cl6 0.00034 -0.00269 -0.00017
Cl7 -0.00041 -0.00481 -0.00184
Cl8 -0.00004 -0.00047 -0.00063
Cl9 0.00026 -0.00219 0.00128
Cl10 -0.00246 -0.00224 -0.00090
Cl11 0.00182 0.00048 0.00053
Cl12 0.00049 0.00110 -0.00287
Cl13 -0.00065 0.00076 0.00003
Cl14 -0.00046 -0.00352 0.00033
Cl15 -0.00069 -0.00083 0.00075
Cl16 0.00012 -0.00078 -0.00202
Cl17 -0.00007 0.00003 -0.00103
Cl18 0.00009 -0.00050 -0.00054
Cl19 -0.00022 -0.00031 -0.00186
Cl20 0.00764 -0.00598 -0.00069
Cl21 -0.00313 0.00207 -0.00002
Cl22 0.00076 0.00061 0.00092
Cl23 -0.00851 0.05761 0.00730
Cl24 -0.00091 -0.00259 0.00443
Cl25 0.00008 -0.00081 0.00061
Cl26 0.00033 -0.00191 -0.00050
Cl27 0.00087 0.00039 -0.00140
Cl28 -0.00157 0.00218 -0.00069
K1 0.00076 -0.00128 0.00048
K2 0.00034 0.00043 0.00077
Ca1 0.00037 0.00148 -0.00118
Ca2 -0.00024 -0.00124 -0.00064
Ca3 0.00034 0.00339 -0.00202
Ca4 -0.00019 -0.00078 0.00011
Ca5 -0.00081 -0.00214 0.00188
Ca6 -0.00157 -0.03511 -0.00976
Ca7 0.00002 0.00107 0.00212
Ca8 0.00345 -0.00605 0.00025
Ca9 0.00019 0.00060 -0.00093
Ca10 0.00009 0.00302 -0.00022
Ag1 0.00112 -0.00157 -0.00062
Ag2 -0.00041 -0.00224 0.00387
Ag3 0.00017 0.00094 0.00036
Hg1 -0.00196 -0.00059 -0.00002

Cl23 moved by -0.00135 -0.00457 0.01422
Na1 0.00054 0.00120 0.00138
Na2 -0.00048 -0.00065 0.00109
Cl1 -0.00155 -0.00031 0.01155
Cl2 0.00082 -0.00009 -0.00366
Cl3 0.00008 0.00041 0.00024
Cl4 0.00807 -0.00340 0.00686
Cl5 -0.00036 0.00081 -0.00069
Cl6 -0.00020 -0.00128 -0.00076
Cl7 -0.00059 -0.00088 -0.00083
Cl8 0.00000 0.00013 -0.00034
Cl9 0.00014 -0.00138 0.00076
Cl10 0.00120 0.00165 0.00083
Cl11 0.00033 -0.00044 0.00118
Cl12 -0.00188 0.00633 0.00375
Cl13 -0.00114 0.00000 0.00061
Cl14 -0.00066 -0.00360 -0.00005
Cl15 -0.00067 -0.00040 0.00092
Cl16 0.00045 -0.00032 -0.00091
Cl17 0.00022 0.00008 0.00006
Cl18 -0.00029 0.00035 -0.00020
Cl19 -0.00040 -0.00002 -0.00080
Cl20 0.00181 -0.00147 -0.00247
Cl21 -0.00818 0.00031 -0.00075
Cl22 0.00097 -0.00066 0.00131
Cl23 -0.00185 0.01153 -0.04369
Cl24 -0.00061 -0.00279 0.00230
Cl25 0.00005 -0.00042 0.00037
Cl26 0.00054 -0.00185 -0.00057
Cl27 0.00064 0.00091 -0.00098
Cl28 0.00116 0.00270 0.00026
K1 0.00027 -0.00092 -0.00049
K2 0.00012 0.00001 -0.00023
Ca1 -0.00011 0.00117 0.00112
Ca2 0.00008 0.00164 -0.00103
Ca3 0.00018 0.00207 -0.00175
Ca4 0.00143 -0.00086 -0.00156
Ca5 0.00090 -0.00180 0.00126
Ca6 0.00078 0.00003 0.00399
Ca7 -0.00030 -0.00012 0.00006
Ca8 0.00250 -0.00275 0.00368
Ca9 0.00033 0.00048 -0.00142
Ca10 0.00023 0.00226 0.00003
Ag1 0.00217 -0.00068 0.00072
Ag2 -0.00445 -0.00725 0.01961
Ag3 0.00002 0.00034 0.00019
Hg1 -0.00232 -0.00007 -0.00095

Cl23 moved by 0.00135 0.00457 -0.01422
Na1 0.00065 -0.00046 0.00012
Na2 -0.00063 0.00051 0.00273
Cl1 0.00270 -0.00004 -0.01133
Cl2 -0.00156 -0.00075 -0.00104
Cl3 0.00009 0.00129 -0.00110
Cl4 -0.00623 0.00411 -0.00590
Cl5 -0.00053 0.00004 -0.00211
Cl6 -0.00073 0.00023 0.00096
Cl7 -0.00069 0.00072 0.00014
Cl8 0.00009 -0.00049 -0.00052
Cl9 0.00050 -0.00079 0.00207
Cl10 -0.00115 -0.00251 0.00198
Cl11 -0.00120 -0.00071 0.00222
Cl12 0.00117 -0.00563 -0.00349
Cl13 0.00084 0.00107 -0.00163
Cl14 -0.00013 0.00301 -0.00002
Cl15 -0.00052 -0.00047 0.00049
Cl16 0.00008 -0.00084 -0.00222
Cl17 -0.00062 -0.00030 -0.00255
Cl18 0.00002 0.00013 0.00012
Cl19 0.00004 0.00009 -0.00324
Cl20 -0.00319 0.00286 0.00364
Cl21 0.00773 0.00033 0.00056
Cl22 0.00008 0.00205 -0.00107
Cl23 0.00071 -0.01032 0.04762
Cl24 0.00081 0.00356 0.00108
Cl25 -0.00005 0.00001 0.00073
Cl26 0.00001 -0.00058 -0.00041
Cl27 0.00080 0.00026 -0.00157
Cl28 0.00046 -0.00024 0.00065
K1 0.00075 -0.00025 0.00152
K2 0.00053 0.00024 0.00221
Ca1 -0.00079 -0.00087 -0.00299
Ca2 -0.00077 -0.00261 0.00388
Ca3 0.00012 -0.00040 -0.00264
Ca4 -0.00216 -0.00027 0.00102
Ca5 -0.00051 0.00147 -0.00146
Ca6 -0.00113 -0.00199 -0.00696
Ca7 0.00014 0.00112 0.00189
Ca8 -0.00003 0.00208 -0.00618
Ca9 0.00050 -0.00028 0.00019
Ca10 0.00118 -0.00212 0.00001
Ag1 -0.00346 0.00019 -0.00055
Ag2 0.00622 0.00761 -0.01973
Ag3 -0.00016 0.00049 -0.00005
Hg1 0.00001 -0.00054 0.00291

Cl24 moved by 0.01500 0.00000 0.00000
Na1 -0.00031 0.00084 0.00103
Na2 -0.00054 0.00011 0.00203
Cl1 0.00007 0.00039 0.00023
Cl2 -0.00004 -0.00026 -0.00174
Cl3 -0.00078 -0.00020 0.00066
Cl4 0.00087 0.00035 0.00044
Cl5 -0.00024 0.00039 -0.00141
Cl6 -0.00074 -0.00024 0.00040
Cl7 -0.00109 -0.00110 -0.00149
Cl8 -0.00005 0.00018 -0.00069
Cl9 0.00268 0.00208 0.00387
Cl10 0.00024 -0.00012 0.00138
Cl11 0.00036 -0.00111 0.00175
Cl12 0.00001 0.00059 -0.00060
Cl13 0.00060 -0.00035 -0.00242
Cl14 -0.00013 -0.00018 0.00008
Cl15 0.00098 0.00091 -0.00036
Cl16 0.00019 -0.00053 -0.00178
Cl17 -0.00002 0.00015 -0.00122
Cl18 0.00018 0.00000 -0.00004
Cl19 -0.00024 -0.00004 -0.00213
Cl20 0.00166 0.00141 -0.00102
Cl21 -0.00008 0.00067 0.00002
Cl22 0.00362 0.00115 0.00251
Cl23 -0.00044 0.00199 0.00095
Cl24 -0.02142 -0.00680 0.00367
Cl25 0.00145 -0.00285 0.00082
Cl26 0.00018 -0.00105 -0.00024
Cl27 0.00097 0.00059 -0.00127
Cl28 0.00084 0.00077 0.00143
K1 0.00073 -0.00062 0.00078
K2 0.00029 0.00004 0.00091
Ca1 -0.00061 -0.00095 -0.00130
Ca2 0.00456 0.00285 0.01086
Ca3 0.00315 -0.00112 -0.00195
Ca4 -0.00010 -0.00010 -0.00004
Ca5 -0.00073 -0.00027 0.00056
Ca6 0.00601 0.00389 -0.01386
Ca7 -0.00025 -0.00028 0.00121
Ca8 -0.00023 -0.00216 -0.00156
Ca9 -0.00100 0.00108 -0.00138
Ca10 0.00082 0.00037 0.00004
Ag1 -0.00041 -0.00005 -0.00008
Ag2 0.00068 -0.00035 0.00085
Ag3 0.00008 0.00045 -0.00062
Hg1 -0.00176 -0.00052 0.00071

Cl24 moved by -0.01500 0.00000 0.00000
Na1 0.00150 -0.00009 0.00048
Na2 -0.00058 -0.00025 0.00179
Cl1 0.00112 -0.00075 -0.00040
Cl2 -0.00066 -0.00056 -0.00308
Cl3 0.00093 0.00190 -0.00155
Cl4 0.00114 0.00030 0.00064
Cl5 -0.00065 0.00046 -0.00140
Cl6 -0.00020 -0.00080 -0.00020
Cl7 -0.00018 0.00092 0.00079
Cl8 0.00014 -0.00053 -0.00017
Cl9 -0.00207 -0.00431 -0.00108
Cl10 -0.00019 -0.00073 0.00144
Cl11 -0.00127 -0.00003 0.00169
Cl12 -0.00074 0.00023 0.00093
Cl13 -0.00090 0.00143 0.00143
Cl14 -0.00066 -0.00048 -0.00014
Cl15 -0.00218 -0.00181 0.00179
Cl16 0.00035 -0.00063 -0.00135
Cl17 -0.00038 -0.00037 -0.00127
Cl18 -0.00045 0.00048 -0.00005
Cl19 -0.00011 0.00011 -0.00192
Cl20 -0.00295 -0.00005 0.00217
Cl21 -0.00051 -0.00002 -0.00023
Cl22 -0.00250 0.00027 -0.00222
Cl23 0.00013 0.00002 0.00188
Cl24 0.02189 0.00744 -0.00017
Cl25 -0.00143 0.00240 0.00028
Cl26 0.00038 -0.00138 -0.00075
Cl27 0.00047 0.00059 -0.00127
Cl28 0.00076 0.00169 -0.00056
K1 0.00029 -0.00055 0.00024
K2 0.00037 0.00022 0.00108
Ca1 -0.00029 0.00125 -0.00056
Ca2 -0.00538 -0.00382 -0.00798
Ca3 -0.00288 0.00296 -0.00246
Ca4 -0.00065 -0.00104 -0.00052
Ca5 0.00113 -0.00007 -0.00073
Ca6 -0.00653 -0.00598 0.01071
Ca7 0.00009 0.00128 0.00074
Ca8 0.00236 0.00152 -0.00120
Ca9 0.00184 -0.00088 0.00014
Ca10 0.00059 -0.00023 0.00001
Ag1 -0.00090 -0.00043 0.00024
Ag2 0.00060 0.00005 0.00073
Ag3 -0.00022 0.00039 0.00077
Hg1 -0.00058 -0.00010 0.00123

Cl24 moved by -0.00252 0.01479 0.00000
Na1 0.00071 0.00117 -0.00009
Na2 -0.00048 -0.00033 0.00249
Cl1 0.00103 0.00245 0.00187
Cl2 0.00009 -0.00023 -0.00103
Cl3 -0.00145 0.00180 -0.00592
Cl4 0.00068 0.00087 0.00061
Cl5 -0.00057 -0.00005 -0.00221
Cl6 -0.00057 0.00155 0.00184
Cl7 -0.00140 -0.00014 0.00261
Cl8 0.00010 0.00270 -0.00198
Cl9 0.00334 0.00089 0.00442
Cl10 0.00028 0.00083 0.00148
Cl11 -0.00152 0.00057 0.00183
Cl12 0.00024 0.00039 -0.00158
Cl13 -0.00165 0.00053 0.00142
Cl14 -0.00031 0.00045 0.00043
Cl15 0.00133 0.00023 -0.00074
Cl16 0.00041 -0.00054 -0.00208
Cl17 -0.00004 0.00059 -0.00101
Cl18 -0.00009 -0.00026 -0.00005
Cl19 -0.00029 0.00048 -0.00155
Cl20 0.00045 -0.00010 0.00000
Cl21 0.00002 0.00087 -0.00006
Cl22 0.00158 -0.00103 0.00076
Cl23 0.00077 0.00398 -0.00074
Cl24 -0.00322 -0.04746 0.00586
Cl25 -0.00451 0.00214 0.00018
Cl26 0.00034 -0.00070 0.00016
Cl27 0.00066 0.00132 -0.00166
Cl28 -0.00036 0.00092 -0.00110
K1 0.00032 -0.00006 0.00124
K2 0.00023 -0.00033 0.00054
Ca1 -0.00093 -0.00179 -0.00172
Ca2 0.00121 0.00555 0.00561
Ca3 0.00024 0.02448 -0.00423
Ca4 0.00085 -0.00311 -0.00144
Ca5 0.00035 0.00018 0.00079
Ca6 0.00225 0.00483 -0.00681
Ca7 -0.00060 -0.00114 0.00140
Ca8 -0.00087 -0.00177 -0.00182
Ca9 0.00132 0.00172 0.00138
Ca10 0.00087 -0.00097 -0.00105
Ag1 -0.00003 -0.00163 0.00058
Ag2 0.00055 -0.00063 0.00138
Ag3 -0.00032 0.00116 -0.00056
Hg1 -0.00101 -0.00037 0.00053

Cl24 moved by 0.00252 -0.01479 0.00000
Na1 0.00048 -0.00043 0.00159
Na2 -0.00063 0.00018 0.00132
Cl1 0.00017 -0.00278 -0.00199
Cl2 -0.00079 -0.00059 -0.00379
Cl3 0.00162 -0.00010 0.00512
Cl4 0.00132 -0.00023 0.00046
Cl5 -0.00032 0.00091 -0.00058
Cl6 -0.00037 -0.00261 -0.00167
Cl7 0.00014 -0.00003 -0.00335
Cl8 -0.00002 -0.00311 0.00116
Cl9 -0.00275 -0.00307 -0.00163
Cl10 -0.00022 -0.00169 0.00134
Cl11 0.00059 -0.00172 0.00161
Cl12 -0.00098 0.00043 0.00192
Cl13 0.00136 0.00053 -0.00244
Cl14 -0.00048 -0.00111 -0.00050
Cl15 -0.00254 -0.00110 0.00217
Cl16 0.00012 -0.00061 -0.00104
Cl17 -0.00036 -0.00082 -0.00148
Cl18 -0.00019 0.00075 -0.00004
Cl19 -0.00007 -0.00042 -0.00249
Cl20 -0.00181 0.00144 0.00120
Cl21 -0.00061 -0.00023 -0.00016
Cl22 -0.00056 0.00243 -0.00054
Cl23 -0.00106 -0.00194 0.00354
Cl24 0.00354 0.05065 -0.00269
Cl25 0.00459 -0.00259 0.00092
Cl26 0.00021 -0.00174 -0.00115
Cl27 0.00079 -0.00014 -0.00088
Cl28 0.00197 0.00152 0.00199
K1 0.00070 -0.00111 -0.00021
K2 0.00042 0.00058 0.00145
Ca1 0.00004 0.00209 -0.00013
Ca2 -0.00188 -0.00660 -0.00270
Ca3 -0.00011 -0.02499 0.00005
Ca4 -0.00159 0.00201 0.00088
Ca5 0.00005 -0.00052 -0.00098
Ca6 -0.00260 -0.00704 0.00370
Ca7 0.00045 0.00214 0.00053
Ca8 0.00298 0.00117 -0.00093
Ca9 -0.00049 -0.00155 -0.00263
Ca10 0.00054 0.00111 0.00112
Ag1 -0.00128 0.00116 -0.00041
Ag2 0.00074 0.00033 0.00021
Ag3 0.00018 -0.00033 0.00070
Hg1 -0.00133 -0.00025 0.00142

Cl24 moved by -0.00135 -0.00457 0.01422
Na1 0.00116 -0.00055 0.00132
Na2 -0.00047 0.00060 0.00027
Cl1 0.00096 0.00142 -0.00102
Cl2 0.00080 0.00021 0.00146
Cl3 0.00332 -0.00520 0.00745
Cl4 0.00123 0.00005 0.00147
Cl5 -0.00035 0.00010 0.00029
Cl6 -0.00034 -0.00107 -0.00103
Cl7 -0.00167 0.00473 0.00376
Cl8 -0.00011 -0.00132 -0.00008
Cl9 0.00087 0.00065 0.00064
Cl10 -0.00009 -0.00084 0.00070
Cl11 -0.00014 -0.00095 0.00050
Cl12 -0.00214 -0.00082 0.00465
Cl13 -0.00338 0.00277 0.00239
Cl14 -0.00060 -0.00013 0.00010
Cl15 -0.00245 -0.00220 0.00162
Cl16 0.00022 -0.00069 -0.00012
Cl17 -0.00027 -0.00006 -0.00142
Cl18 -0.00032 0.00073 0.00060
Cl19 -0.00022 0.00033 -0.00101
Cl20 -0.00379 -0.00007 0.00081
Cl21 -0.00039 -0.00036 0.00015
Cl22 0.00284 0.00190 -0.00037
Cl23 -0.00101 -0.00275 0.00183
Cl24 0.00528 0.02044 -0.07777
Cl25 0.00127 -0.00055 -0.00120
Cl26 0.00052 -0.00077 0.00007
Cl27 0.00094 -0.00006 -0.00093
Cl28 0.00390 0.00011 0.00340
K1 0.00091 -0.00010 -0.00148
K2 0.00029 -0.00023 0.00043
Ca1 -0.00024 0.00016 -0.00068
Ca2 0.00524 0.00287 0.02406
Ca3 -0.00017 -0.00777 0.00471
Ca4 0.00001 -0.00138 0.00052
Ca5 -0.00001 0.00059 -0.00223
Ca6 -0.01038 -0.01116 0.02745
Ca7 -0.00001 0.00159 0.00051
Ca8 0.00165 0.00027 0.00162
Ca9 -0.00112 0.00062 -0.00064
Ca10 0.00058 -0.00176 -0.00081
Ag1 -0.00140 0.00098 0.00009
Ag2 0.00096 0.00072 -0.00060
Ag3 -0.00071 -0.00046 -0.00101
Hg1 -0.00117 -0.00057 -0.00043

Cl24 moved by 0.00135 0.00457 -0.01422
Na1 0.00003 0.00131 0.00017
Na2 -0.00064 -0.00072 0.00356
Cl1 0.00023 -0.00179 0.00083
Cl2 -0.00148 -0.00102 -0.00624
Cl3 -0.00308 0.00675 -0.00815
Cl4 0.00077 0.00060 -0.00039
Cl5 -0.00054 0.00076 -0.00311
Cl6 -0.00060 0.00003 0.00124
Cl7 0.00042 -0.00498 -0.00451
Cl8 0.00019 0.00098 -0.00079
Cl9 -0.00021 -0.00279 0.00224
Cl10 0.00015 0.00000 0.00213
Cl11 -0.00076 -0.00021 0.00295
Cl12 0.00145 0.00166 -0.00439
Cl13 0.00305 -0.00167 -0.00339
Cl14 -0.00019 -0.00053 -0.00015
Cl15 0.00125 0.00131 -0.00021
Cl16 0.00031 -0.00047 -0.00303
Cl17 -0.00013 -0.00016 -0.00107
Cl18 0.00005 -0.00026 -0.00069
Cl19 -0.00014 -0.00026 -0.00304
Cl20 0.00248 0.00141 0.00040
Cl21 -0.00019 0.00102 -0.00036
Cl22 -0.00181 -0.00050 0.00058
Cl23 0.00072 0.00481 0.00102
Cl24 -0.00656 -0.02072 0.08219
Cl25 -0.00132 0.00017 0.00230
Cl26 0.00003 -0.00167 -0.00105
Cl27 0.00051 0.00123 -0.00162
Cl28 -0.00235 0.00236 -0.00256
K1 0.00012 -0.00107 0.00252
K2 0.00036 0.00048 0.00157
Ca1 -0.00066 0.00011 -0.00119
Ca2 -0.00545 -0.00329 -0.01984
Ca3 0.00046 0.00907 -0.00914
Ca4 -0.00076 0.00026 -0.00105
Ca5 0.00040 -0.00092 0.00205
Ca6 0.01096 0.00994 -0.03291
Ca7 -0.00015 -0.00060 0.00146
Ca8 0.00047 -0.00089 -0.00439
Ca9 0.00194 -0.00043 -0.00055
Ca10 0.00083 0.00191 0.00086
Ag1 0.00010 -0.00147 0.00005
Ag2 0.00032 -0.00103 0.00218
Ag3 0.00058 0.00131 0.00114
Hg1 -0.00118 -0.00005 0.00238

Cl25 moved by 0.01500 0.00000 0.00000
Na1 0.00575 0.00431 -0.00643
Na2 -0.00001 -0.00029 0.00218
Cl1 0.00019 -0.00034 -0.00011
Cl2 -0.00062 -0.00062 -0.00261
Cl3 0.00088 -0.00119 -0.00594
Cl4 0.00085 0.00050 0.00093
Cl5 0.00001 0.00112 0.00093
Cl6 0.00283 0.00314 0.00363
Cl7 -0.00003 -0.00112 0.00284
Cl8 0.00153 0.00212 -0.00214
Cl9 0.00451 -0.00137 0.00235
Cl10 0.00102 -0.00159 0.00131
Cl11 0.00011 -0.00041 0.00164
Cl12 -0.00068 0.00029 0.00000
Cl13 0.00020 0.00058 -0.00072
Cl14 -0.00057 -0.00111 -0.00120
Cl15 0.00514 -0.00104 0.00032
Cl16 0.00068 -0.00062 -0.00137
Cl17 0.00022 0.00002 -0.00118
Cl18 -0.00005 0.00029 -0.00014
Cl19 -0.00038 0.00010 -0.00206
Cl20 -0.00118 0.00172 0.00014
Cl21 -0.00004 0.00058 0.00000
Cl22 -0.00049 0.00254 0.00052
Cl23 -0.00057 0.00085 0.00138
Cl24 0.00155 -0.00393 0.00179
Cl25 -0.05934 -0.00764 -0.00203
Cl26 0.00061 -0.00123 -0.00024
Cl27 0.00047 -0.00110 0.00059
Cl28 0.00119 0.00118 0.00067
K1 -0.00004 -0.00061 0.00048
K2 0.00030 0.00034 0.00098
Ca1 -0.00293 0.00064 -0.00043
Ca2 0.00075 0.00096 0.00243
Ca3 0.02994 0.00037 -0.00574
Ca4 -0.00037 -0.00151 -0.00001
Ca5 0.00020 -0.00034 -0.00015
Ca6 0.00081 0.00002 -0.00250
Ca7 -0.00256 0.00143 0.00033
Ca8 0.00116 -0.00047 -0.00134
Ca9 0.00906 0.00494 0.01052
Ca10 0.00166 -0.00023 -0.00110
Ag1 -0.00059 -0.00095 -0.00014
Ag2 0.00076 0.00012 0.00084
Ag3 -0.00060 0.00040 0.00009
Hg1 -0.00136 -0.00086 0.00067

Cl25 moved by -0.01500 0.00000 0.00000
Na1 -0.00450 -0.00344 0.00763
Na2 -0.00111 0.00015 0.00164
Cl1 0.00100 -0.00001 -0.00005
Cl2 -0.00007 -0.00019 -0.00219
Cl3 -0.00069 0.00290 0.00512
Cl4 0.00116 0.00014 0.00015
Cl5 -0.00090 -0.00027 -0.00374
Cl6 -0.00381 -0.00426 -0.00349
Cl7 -0.00121 0.00094 -0.00357
Cl8 -0.00145 -0.00252 0.00131
Cl9 -0.00389 -0.00079 0.00043
Cl10 -0.00096 0.00071 0.00151
Cl11 -0.00102 -0.00075 0.00179
Cl12 -0.00005 0.00053 0.00033
Cl13 -0.00050 0.00050 -0.00029
Cl14 -0.00024 0.00045 0.00114
Cl15 -0.00635 0.00018 0.00116
Cl16 -0.00015 -0.00054 -0.00175
Cl17 -0.00062 -0.00025 -0.00131
Cl18 -0.00023 0.00019 0.00005
Cl19 0.00002 -0.00003 -0.00198
Cl20 -0.00017 -0.00039 0.00105
Cl21 -0.00055 0.00006 -0.00021
Cl22 0.00154 -0.00116 -0.00029
Cl23 0.00026 0.00116 0.00145
Cl24 -0.00134 0.00481 0.00159
Cl25 0.06219 0.00697 0.00282
Cl26 -0.00006 -0.00121 -0.00076
Cl27 0.00094 0.00229 -0.00316
Cl28 0.00041 0.00127 0.00022
K1 0.00106 -0.00056 0.00054
K2 0.00035 -0.00009 0.00101
Ca1 0.00205 -0.00032 -0.00141
Ca2 -0.00146 -0.00194 0.00044
Ca3 -0.03242 0.00133 0.00167
Ca4 -0.00038 0.00039 -0.00055
Ca5 0.00020 0.00001 -0.00003
Ca6 -0.00120 -0.00214 -0.00054
Ca7 0.00243 -0.00041 0.00160
Ca8 0.00096 -0.00015 -0.00141
Ca9 -0.00826 -0.00465 -0.01143
Ca10 -0.00026 0.00037 0.00115
Ag1 -0.00072 0.00048 0.00029
Ag2 0.00053 -0.00042 0.00074
Ag3 0.00046 0.00043 0.00006
Hg1 -0.00098 0.00024 0.00127

Cl25 moved by -0.00252 0.01479 0.00000
Na1 0.00427 0.00364 -0.00555
Na2 -0.00080 0.00037 0.00225
Cl1 0.00046 0.00048 -0.00003
Cl2 -0.00038 -0.00016 -0.00189
Cl3 -0.00152 0.00024 0.00251
Cl4 0.00103 0.00059 0.00085
Cl5 -0.00033 0.00064 -0.00069
Cl6 0.00234 0.00102 0.00199
Cl7 -0.00158 -0.00075 -0.00269
Cl8 0.00112 0.00026 -0.00112
Cl9 -0.00013 -0.00177 0.00138
Cl10 -0.00070 0.00085 0.00134
Cl11 -0.00038 -0.00010 0.00170
Cl12 -0.00038 0.00051 0.00009
Cl13 -0.00036 0.00087 -0.00032
Cl14 -0.00072 0.00029 0.00146
Cl15 -0.00089 -0.00121 0.00053
Cl16 0.00010 -0.00077 -0.00200
Cl17 -0.00014 0.00052 -0.00131
Cl18 -0.00007 -0.00009 -0.00040
Cl19 -0.00011 0.00010 -0.00202
Cl20 -0.00034 0.00210 -0.00022
Cl21 -0.00023 0.00096 0.00013
Cl22 0.00082 0.00292 0.00142
Cl23 -0.00023 0.00162 0.00137
Cl24 -0.00276 0.00309 0.00167
Cl25 0.00296 -0.01938 -0.00752
Cl26 0.00024 -0.00128 -0.00014
Cl27 -0.00006 0.00111 -0.00392
Cl28 0.00069 0.00131 0.00030
K1 0.00064 -0.00058 0.00040
K2 0.00040 -0.00012 0.00097
Ca1 -0.00018 0.00019 -0.00183
Ca2 0.00030 -0.00173 0.00001
Ca3 -0.00844 0.00461 -0.00075
Ca4 -0.00036 -0.00169 -0.00019
Ca5 -0.00003 -0.00029 0.00039
Ca6 0.00025 -0.00206 -0.00010
Ca7 0.00061 0.00067 0.00182
Ca8 0.00100 -0.00252 -0.00129
Ca9 0.00472 0.00659 0.01129
Ca10 0.00027 0.00062 -0.00101
Ag1 -0.00064 -0.00093 -0.00005
Ag2 0.00070 -0.00059 0.00057
Ag3 0.00011 0.00059 0.00019
Hg1 -0.00129 -0.00073 0.00040

Cl25 moved by 0.00252 -0.01479 0.00000
Na1 -0.00306 -0.00300 0.00705
Na2 -0.00031 -0.00051 0.00156
Cl1 0.00073 -0.00084 -0.00014
Cl2 -0.00031 -0.00066 -0.00291
Cl3 0.00169 0.00143 -0.00338
Cl4 0.00097 0.00005 0.00023
Cl5 -0.00056 0.00022 -0.00214
Cl6 -0.00332 -0.00207 -0.00181
Cl7 0.00031 0.00055 0.00197
Cl8 -0.00105 -0.00062 0.00027
Cl9 0.00077 -0.00039 0.00146
Cl10 0.00079 -0.00172 0.00148
Cl11 -0.00053 -0.00106 0.00173
Cl12 -0.00035 0.00031 0.00024
Cl13 0.00006 0.00020 -0.00070
Cl14 -0.00007 -0.00095 -0.00155
Cl15 -0.00030 0.00035 0.00088
Cl16 0.00044 -0.00039 -0.00114
Cl17 -0.00025 -0.00075 -0.00118
Cl18 -0.00020 0.00057 0.00032
Cl19 -0.00025 -0.00003 -0.00202
Cl20 -0.00099 -0.00073 0.00139
Cl21 -0.00036 -0.00031 -0.00034
Cl22 0.00024 -0.00149 -0.00115
Cl23 -0.00008 0.00039 0.00146
Cl24 0.00290 -0.00222 0.00171
Cl25 -0.00304 0.01934 0.00871
Cl26 0.00031 -0.00116 -0.00085
Cl27 0.00151 0.00006 0.00142
Cl28 0.00091 0.00114 0.00059
K1 0.00038 -0.00060 0.00063
K2 0.00025 0.00037 0.00102
Ca1 -0.00073 0.00010 -0.00003
Ca2 -0.00099 0.00076 0.00286
Ca3 0.00885 -0.00306 -0.00367
Ca4 -0.00039 0.00057 -0.00036
Ca5 0.00042 -0.00004 -0.00056
Ca6 -0.00063 -0.00007 -0.00293
Ca7 -0.00078 0.00031 0.00012
Ca8 0.00112 0.00189 -0.00146
Ca9 -0.00388 -0.00660 -0.01258
Ca10 0.00114 -0.00048 0.00107
Ag1 -0.00066 0.00045 0.00021
Ag2 0.00059 0.00030 0.00101
Ag3 -0.00025 0.00025 -0.00004
Hg1 -0.00106 0.00012 0.00154

Cl25 moved by -0.00135 -0.00457 0.01422
Na1 -0.00844 -0.00709 0.01718
Na2 -0.00008 0.00065 0.00036
Cl1 0.00060 -0.00017 -0.00031
Cl2 -0.00036 0.00001 -0.00162
Cl3 -0.00506 0.00451 0.00587
Cl4 0.00118 0.00079 0.00109
Cl5 0.00003 0.00146 0.00242
Cl6 0.00114 0.00097 0.00014
Cl7 0.00349 -0.00225 0.00584
Cl8 -0.00119 -0.00159 0.00002
Cl9 -0.00122 -0.00076 0.00075
Cl10 0.00007 -0.00041 0.00033
Cl11 -0.00045 -0.00067 0.00114
Cl12 -0.00041 0.00010 0.00118
Cl13 -0.00035 0.00089 -0.00051
Cl14 -0.00129 0.00155 0.00220
Cl15 0.00106 -0.00073 -0.00006
Cl16 0.00045 -0.00090 -0.00014
Cl17 -0.00018 -0.00045 -0.00129
Cl18 -0.00045 -0.00016 0.00118
Cl19 -0.00029 -0.00014 -0.00092
Cl20 -0.00093 -0.00154 0.00106
Cl21 -0.00037 0.00055 0.00021
Cl22 0.00047 0.00273 -0.00078
Cl23 -0.00007 0.00079 0.00124
Cl24 0.00104 -0.00012 -0.00014
Cl25 0.00463 -0.00206 -0.07382
Cl26 0.00044 -0.00084 0.00021
Cl27 0.00264 -0.00297 0.00282
Cl28 0.00111 0.00082 0.00077
K1 0.00071 -0.00077 -0.00039
K2 0.00038 0.00059 0.00006
Ca1 0.00022 -0.00089 -0.00074
Ca2 0.00015 -0.00261 0.00230
Ca3 -0.00711 0.00043 0.00472
Ca4 -0.00036 0.00019 -0.00025
Ca5 0.00061 0.00056 -0.00216
Ca6 -0.00117 0.00126 -0.00177
Ca7 -0.00118 0.00153 0.00114
Ca8 0.00097 -0.00009 0.00013
Ca9 0.01194 0.01043 0.03299
Ca10 -0.00025 -0.00173 -0.00218
Ag1 -0.00071 -0.00053 0.00009
Ag2 0.00070 -0.00072 0.00029
Ag3 -0.00078 0.00075 -0.00092
Hg1 -0.00131 -0.00139 0.00025

Cl25 moved by 0.00135 0.00457 -0.01422
Na1 0.01040 0.00837 -0.01686
Na2 -0.00103 -0.00078 0.00346
Cl1 0.00059 -0.00019 0.00014
Cl2 -0.00033 -0.00083 -0.00319
Cl3 0.00513 -0.00273 -0.00662
Cl4 0.00082 -0.00014 -0.00001
Cl5 -0.00093 -0.00060 -0.00520
Cl6 -0.00207 -0.00200 0.00009
Cl7 -0.00487 0.00212 -0.00670
Cl8 0.00126 0.00122 -0.00087
Cl9 0.00188 -0.00141 0.00210
Cl10 -0.00001 -0.00044 0.00249
Cl11 -0.00045 -0.00049 0.00230
Cl12 -0.00032 0.00072 -0.00085
Cl13 0.00005 0.00019 -0.00051
Cl14 0.00052 -0.00224 -0.00230
Cl15 -0.00222 -0.00015 0.00145
Cl16 0.00009 -0.00026 -0.00301
Cl17 -0.00021 0.00022 -0.00120
Cl18 0.00018 0.00064 -0.00126
Cl19 -0.00006 0.00021 -0.00313
Cl20 -0.00040 0.00292 0.00012
Cl21 -0.00021 0.00010 -0.00042
Cl22 0.00058 -0.00133 0.00100
Cl23 -0.00024 0.00122 0.00159
Cl24 -0.00081 0.00090 0.00353
Cl25 -0.00613 0.00033 0.07475
Cl26 0.00011 -0.00160 -0.00119
Cl27 -0.00115 0.00408 -0.00527
Cl28 0.00049 0.00163 0.00012
K1 0.00031 -0.00041 0.00142
K2 0.00027 -0.00034 0.00194
Ca1 -0.00113 0.00118 -0.00114
Ca2 -0.00084 0.00163 0.00060
Ca3 0.00743 0.00126 -0.00920
Ca4 -0.00038 -0.00132 -0.00030
Ca5 -0.00021 -0.00091 0.00197
Ca6 0.00080 -0.00341 -0.00130
Ca7 0.00101 -0.00054 0.00083
Ca8 0.00115 -0.00055 -0.00288
Ca9 -0.01033 -0.00950 -0.03284
Ca10 0.00167 0.00189 0.00223
Ag1 -0.00060 0.00005 0.00006
Ag2 0.00058 0.00042 0.00128
Ag3 0.00065 0.00008 0.00106
Hg1 -0.00103 0.00077 0.00169

Cl26 moved by 0.01500 0.00000 0.00000
Na1 -0.00030 0.00067 0.00098
Na2 -0.00094 -0.00061 0.00193
Cl1 0.00092 -0.00019 0.00003
Cl2 0.00041 0.00068 -0.00167
Cl3 0.00014 0.00095 -0.00035
Cl4 0.00297 -0.00333 0.00061
Cl5 -0.00049 0.00024 -0.00131
Cl6 -0.00062 -0.00150 0.00503
Cl7 0.00105 0.00351 0.00169
Cl8 -0.00022 -0.00006 -0.00028
Cl9 -0.00059 -0.00218 -0.00119
Cl10 0.00042 0.00022 -0.00015
Cl11 -0.00073 -0.00065 0.00168
Cl12 0.00001 0.00044 0.00004
Cl13 -0.00026 0.00039 -0.00042
Cl14 0.00993 -0.00027 -0.00054
Cl15 -0.00067 -0.00044 0.00053
Cl16 -0.00042 -0.00024 -0.00194
Cl17 -0.00075 -0.00003 -0.00112
Cl18 0.00161 -0.00127 -0.00005
Cl19 0.00359 0.00113 -0.00541
Cl20 -0.00036 0.00084 0.00054
Cl21 -0.00067 0.00205 -0.00047
Cl22 0.00047 0.00072 0.00007
Cl23 0.00022 0.00102 0.00173
Cl24 0.00001 0.00045 0.00195
Cl25 0.00033 -0.00018 0.00077
Cl26 -0.06462 0.00054 -0.00655
Cl27 0.00086 0.00025 -0.00111
Cl28 0.00043 0.00110 0.00041
K1 0.00049 -0.00042 0.00077
K2 0.00854 -0.00171 0.00702
Ca1 0.00666 0.00282 -0.00847
Ca2 -0.00059 -0.00063 0.00089
Ca3 0.00092 0.00002 -0.00273
Ca4 -0.00003 -0.00006 0.00076
Ca5 0.00034 0.00002 -0.00001
Ca6 -0.00010 -0.00203 -0.00177
Ca7 0.00059 0.00079 0.00121
Ca8 0.00101 -0.00075 -0.00145
Ca9 0.00031 0.00020 -0.00077
Ca10 0.03039 -0.00160 0.00823
Ag1 -0.00042 0.00054 -0.00034
Ag2 -0.00055 -0.00068 0.00085
Ag3 0.00070 0.00056 0.00021
Hg1 0.00004 -0.00135 0.00018

Cl26 moved by -0.01500 0.00000 0.00000
Na1 0.00148 0.00006 0.00052
Na2 -0.00017 0.00046 0.00189
Cl1 0.00027 -0.00018 -0.00020
Cl2 -0.00108 -0.00152 -0.00315
Cl3 0.00002 0.00074 -0.00051
Cl4 -0.00096 0.00390 0.00046
Cl5 -0.00039 0.00065 -0.00149
Cl6 -0.00035 0.00045 -0.00480
Cl7 -0.00232 -0.00363 -0.00237
Cl8 0.00030 -0.00030 -0.00057
Cl9 0.00125 0.00001 0.00397
Cl10 -0.00036 -0.00107 0.00297
Cl11 -0.00018 -0.00051 0.00176
Cl12 -0.00073 0.00038 0.00029
Cl13 -0.00007 0.00068 -0.00059
Cl14 -0.01078 -0.00043 0.00056
Cl15 -0.00052 -0.00043 0.00088
Cl16 0.00094 -0.00094 -0.00116
Cl17 0.00035 -0.00021 -0.00135
Cl18 -0.00187 0.00177 -0.00003
Cl19 -0.00388 -0.00103 0.00128
Cl20 -0.00097 0.00052 0.00066
Cl21 0.00010 -0.00139 0.00025
Cl22 0.00059 0.00069 0.00018
Cl23 -0.00052 0.00100 0.00110
Cl24 0.00021 0.00036 0.00143
Cl25 -0.00034 -0.00023 0.00034
Cl26 0.06324 -0.00285 0.00498
Cl27 0.00059 0.00093 -0.00144
Cl28 0.00117 0.00136 0.00048
K1 0.00054 -0.00075 0.00026
K2 -0.00835 0.00209 -0.00544
Ca1 -0.00756 -0.00261 0.00684
Ca2 -0.00010 -0.00035 0.00198
Ca3 -0.00061 0.00164 -0.00167
Ca4 -0.00070 -0.00105 -0.00129
Ca5 0.00005 -0.00037 -0.00016
Ca6 -0.00027 -0.00012 -0.00127
Ca7 -0.00075 0.00021 0.00074
Ca8 0.00110 0.00012 -0.00130
Ca9 0.00051 -0.00002 -0.00048
Ca10 -0.02660 0.00160 -0.00747
Ag1 -0.00088 -0.00101 0.00049
Ag2 0.00182 0.00040 0.00074
Ag3 -0.00082 0.00025 -0.00008
Hg1 -0.00240 0.00074 0.00177

Cl26 moved by -0.00252 0.01479 0.00000
Na1 0.00093 0.00055 0.00023
Na2 -0.00098 -0.00033 0.00238
Cl1 0.00058 -0.00054 -0.00020
Cl2 0.00133 -0.00034 -0.00152
Cl3 0.00025 0.00142 -0.00032
Cl4 -0.00185 0.00240 -0.00046
Cl5 -0.00005 0.00292 -0.00169
Cl6 -0.00138 -0.00192 -0.00298
Cl7 0.00349 0.00117 0.00191
Cl8 0.00028 -0.00051 -0.00094
Cl9 -0.00087 -0.00178 0.00934
Cl10 0.00014 -0.00057 0.00038
Cl11 -0.00045 -0.00058 0.00149
Cl12 -0.00040 0.00169 0.00034
Cl13 -0.00138 0.00022 0.00041
Cl14 -0.00160 -0.00177 -0.00007
Cl15 -0.00089 -0.00013 0.00107
Cl16 0.00266 0.00428 -0.00767
Cl17 -0.00006 -0.00128 -0.00173
Cl18 -0.00374 0.00335 -0.00028
Cl19 -0.00011 -0.00091 -0.00216
Cl20 -0.00062 0.00160 0.00097
Cl21 0.00057 0.00360 -0.00135
Cl22 0.00092 0.00096 0.00115
Cl23 -0.00023 0.00169 0.00092
Cl24 0.00029 0.00095 0.00230
Cl25 -0.00007 -0.00027 0.00088
Cl26 0.01273 -0.03668 0.00496
Cl27 0.00056 0.00103 -0.00158
Cl28 0.00067 0.00161 0.00043
K1 0.00074 -0.00215 0.00024
K2 -0.00265 0.00143 -0.00112
Ca1 0.00150 0.00638 -0.00745
Ca2 -0.00043 -0.00107 0.00011
Ca3 -0.00105 0.00160 -0.00289
Ca4 -0.00044 0.00062 0.00018
Ca5 0.00016 -0.00338 -0.00022
Ca6 -0.00026 -0.00320 -0.00208
Ca7 0.00043 0.00144 0.00312
Ca8 0.00111 -0.00031 -0.00107
Ca9 0.00059 -0.00112 -0.00142
Ca10 -0.00697 0.00420 -0.00275
Ag1 -0.00041 -0.00093 0.00078
Ag2 0.00056 -0.00036 0.00115
Ag3 -0.00134 0.00931 0.00180
Hg1 -0.00226 0.00573 0.00537

Cl26 moved by 0.00252 -0.01479 0.00000
Na1 0.00025 0.00021 0.00127
Na2 -0.00013 0.00021 0.00144
Cl1 0.00061 0.00020 0.00003
Cl2 -0.00210 -0.00049 -0.00328
Cl3 -0.00008 0.00027 -0.00055
Cl4 0.00396 -0.00181 0.00158
Cl5 -0.00085 -0.00209 -0.00111
Cl6 0.00042 0.00091 0.00315
Cl7 -0.00470 -0.00136 -0.00259
Cl8 -0.00019 0.00015 0.00008
Cl9 0.00148 -0.00041 -0.00640
Cl10 -0.00007 -0.00027 0.00241
Cl11 -0.00045 -0.00057 0.00193
Cl12 -0.00033 -0.00087 -0.00001
Cl13 0.00110 0.00086 -0.00145
Cl14 0.00082 0.00112 0.00000
Cl15 -0.00030 -0.00074 0.00034
Cl16 -0.00207 -0.00533 0.00442
Cl17 -0.00034 0.00108 -0.00077
Cl18 0.00338 -0.00282 0.00019
Cl19 -0.00027 0.00098 -0.00186
Cl20 -0.00072 -0.00025 0.00022
Cl21 -0.00119 -0.00302 0.00121
Cl22 0.00013 0.00044 -0.00093
Cl23 -0.00008 0.00032 0.00192
Cl24 -0.00007 -0.00014 0.00106
Cl25 0.00006 -0.00014 0.00021
Cl26 -0.01208 0.03344 -0.00599
Cl27 0.00088 0.00014 -0.00097
Cl28 0.00093 0.00077 0.00044
K1 0.00028 0.00098 0.00078
K2 0.00327 -0.00122 0.00307
Ca1 -0.00247 -0.00604 0.00566
Ca2 -0.00026 0.00008 0.00278
Ca3 0.00135 0.00008 -0.00148
Ca4 -0.00030 -0.00176 -0.00073
Ca5 0.00021 0.00305 0.00002
Ca6 -0.00010 0.00108 -0.00095
Ca7 -0.00058 -0.00044 -0.00116
Ca8 0.00101 -0.00034 -0.00167
Ca9 0.00024 0.00133 0.00021
Ca10 0.00840 -0.00398 0.00278
Ag1 -0.00090 0.00045 -0.00064
Ag2 0.00072 0.00006 0.00041
Ag3 0.00113 -0.00748 -0.00139
Hg1 -0.00006 -0.00661 -0.00369

Cl26 moved by -0.00135 -0.00457 0.01422
Na1 0.00109 -0.00021 0.00104
Na2 -0.00035 0.00028 0.00188
Cl1 0.00046 -0.00022 0.00052
Cl2 0.00169 0.00022 -0.00255
Cl3 0.00011 0.00109 0.00003
Cl4 0.00112 -0.00053 -0.00143
Cl5 -0.00004 0.00222 -0.00174
Cl6 0.00418 -0.00204 0.00675
Cl7 -0.00042 0.00071 -0.00087
Cl8 -0.00009 -0.00077 0.00067
Cl9 -0.00045 0.00252 0.00552
Cl10 -0.00091 -0.00231 0.00585
Cl11 -0.00065 -0.00084 0.00279
Cl12 -0.00045 0.00038 -0.00030
Cl13 -0.00102 0.00056 0.00020
Cl14 -0.00345 -0.00048 -0.00080
Cl15 -0.00085 -0.00046 0.00157
Cl16 -0.00079 -0.00344 0.00046
Cl17 -0.00028 -0.00072 0.00275
Cl18 0.00031 -0.00021 -0.00085
Cl19 -0.00226 -0.00035 -0.00160
Cl20 -0.00075 0.00063 0.00066
Cl21 -0.00103 -0.00376 -0.00059
Cl22 0.00070 0.00090 0.00080
Cl23 -0.00026 0.00079 0.00143
Cl24 0.00031 0.00090 0.00225
Cl25 0.00022 0.00020 0.00126
Cl26 0.00065 0.01404 -0.05663
Cl27 0.00069 0.00025 -0.00075
Cl28 0.00081 0.00154 0.00023
K1 0.00070 -0.00068 0.00073
K2 0.00634 -0.00110 0.00587
Ca1 -0.00981 -0.00877 0.02649
Ca2 -0.00031 -0.00104 0.00021
Ca3 -0.00052 -0.00049 -0.00458
Ca4 0.00011 -0.00008 -0.00206
Ca5 0.00017 0.00079 0.00136
Ca6 -0.00025 -0.00126 -0.00129
Ca7 -0.00025 0.00135 -0.00155
Ca8 0.00103 0.00057 -0.00323
Ca9 0.00040 -0.00036 -0.00196
Ca10 0.00621 -0.00132 0.00645
Ag1 -0.00104 0.00107 0.00021
Ag2 0.00090 0.00028 0.00181
Ag3 -0.00008 0.00131 0.00099
Hg1 -0.00188 -0.00115 0.00200

Cl26 moved by 0.00135 0.00457 -0.01422
Na1 0.00011 0.00095 0.00047
Na2 -0.00077 -0.00042 0.00193
Cl1 0.00073 -0.00014 -0.00069
Cl2 -0.00238 -0.00104 -0.00224
Cl3 0.00005 0.00061 -0.00089
Cl4 0.00087 0.00120 0.00249
Cl5 -0.00085 -0.00136 -0.00106
Cl6 -0.00500 0.00097 -0.00640
Cl7 -0.00088 -0.00093 0.00013
Cl8 0.00018 0.00040 -0.00152
Cl9 0.00108 -0.00461 -0.00265
Cl10 0.00095 0.00143 -0.00296
Cl11 -0.00025 -0.00032 0.00064
Cl12 -0.00028 0.00044 0.00063
Cl13 0.00071 0.00050 -0.00121
Cl14 0.00261 -0.00018 0.00071
Cl15 -0.00033 -0.00041 -0.00016
Cl16 0.00133 0.00233 -0.00357
Cl17 -0.00011 0.00049 -0.00536
Cl18 -0.00057 0.00068 0.00077
Cl19 0.00194 0.00043 -0.00245
Cl20 -0.00059 0.00072 0.00053
Cl21 0.00044 0.00435 0.00038
Cl22 0.00036 0.00050 -0.00055
Cl23 -0.00005 0.00122 0.00139
Cl24 -0.00009 -0.00009 0.00112
Cl25 -0.00022 -0.00060 -0.00016
Cl26 0.00108 -0.01582 0.05379
Cl27 0.00075 0.00093 -0.00179
Cl28 0.00079 0.00092 0.00066
K1 0.00032 -0.00050 0.00029
K2 -0.00591 0.00138 -0.00397
Ca1 0.00797 0.00837 -0.02639
Ca2 -0.00038 0.00006 0.00266
Ca3 0.00081 0.00213 0.00018
Ca4 -0.00087 -0.00103 0.00150
Ca5 0.00022 -0.00111 -0.00153
Ca6 -0.00012 -0.00086 -0.00174
Ca7 0.00008 -0.00037 0.00348
Ca8 0.00110 -0.00118 0.00050
Ca9 0.00043 0.00055 0.00071
Ca10 -0.00487 0.00149 -0.00648
Ag1 -0.00027 -0.00154 -0.00005
Ag2 0.00039 -0.00058 -0.00022
Ag3 -0.00006 -0.00050 -0.00087
Hg1 -0.00047 0.00053 -0.00006

Cl27 moved by 0.01500 0.00000 0.00000
Na1 0.00075 0.00031 0.00087
Na2 -0.00017 -0.00054 0.00153
Cl1 0.00014 0.00034 0.00032
Cl2 -0.00059 -0.00055 -0.00259
Cl3 0.00318 -0.00315 0.00075
Cl4 0.00110 0.00043 0.00050
Cl5 -0.00151 0.00061 -0.00112
Cl6 -0.00019 -0.00042 0.00005
Cl7 -0.00020 -0.00021 -0.00019
Cl8 0.00844 -0.00003 0.00010
Cl9 0.00030 -0.00082 0.00088
Cl10 0.00069 -0.00165 -0.00172
Cl11 -0.00012 -0.00064 0.00163
Cl12 -0.00003 0.00016 -0.00029
Cl13 0.00025 0.00056 -0.00047
Cl14 -0.00068 -0.00013 -0.00024
Cl15 0.00310 0.00370 -0.00164
Cl16 0.00432 0.00009 0.00189
Cl17 0.00100 -0.00287 -0.00135
Cl18 -0.00171 0.00027 -0.00184
Cl19 0.00133 0.00166 -0.00298
Cl20 -0.00067 0.00045 0.00040
Cl21 -0.00032 0.00003 -0.00038
Cl22 0.00029 0.00010 0.00025
Cl23 -0.00028 0.00084 0.00127
Cl24 0.00036 0.00039 0.00193
Cl25 -0.00022 -0.00104 0.00227
Cl26 0.00041 -0.00136 -0.00056
Cl27 -0.05915 0.00429 0.01094
Cl28 0.00067 0.00131 0.00051
K1 -0.00013 -0.00120 0.00029
K2 0.00217 -0.00119 0.00134
Ca1 -0.00073 -0.00022 0.00015
Ca2 -0.00049 0.00068 0.00127
Ca3 -0.00227 0.00088 -0.00255
Ca4 -0.00235 -0.00142 -0.00101
Ca5 0.00063 0.00063 0.00041
Ca6 -0.00043 -0.00102 -0.00142
Ca7 0.03508 -0.00347 -0.00752
Ca8 0.00164 0.00112 -0.00094
Ca9 0.00670 0.00290 -0.00270
Ca10 0.00029 -0.00016 0.00075
Ag1 -0.00074 -0.00029 0.00017
Ag2 0.00068 -0.00006 0.00096
Ag3 0.00056 0.00051 -0.00070
Hg1 -0.00110 0.00020 0.00078

Cl27 moved by -0.01500 0.00000 0.00000
Na1 0.00044 0.00044 0.00063
Na2 -0.00132 0.00044 0.00253
Cl1 0.00106 -0.00069 -0.00049
Cl2 -0.00010 -0.00026 -0.00221
Cl3 -0.00304 0.00493 -0.00163
Cl4 0.00090 0.00022 0.00057
Cl5 0.00061 0.00019 -0.00172
Cl6 -0.00075 -0.00062 0.00015
Cl7 -0.00106 0.00002 -0.00051
Cl8 -0.00840 -0.00035 -0.00101
Cl9 0.00033 -0.00135 0.00195
Cl10 -0.00064 0.00079 0.00452
Cl11 -0.00079 -0.00052 0.00181
Cl12 -0.00069 0.00067 0.00063
Cl13 -0.00055 0.00051 -0.00055
Cl14 -0.00011 -0.00053 0.00018
Cl15 -0.00428 -0.00450 0.00302
Cl16 -0.00375 -0.00124 -0.00497
Cl17 -0.00141 0.00261 -0.00114
Cl18 0.00144 0.00021 0.00170
Cl19 -0.00170 -0.00162 -0.00105
Cl20 -0.00067 0.00090 0.00079
Cl21 -0.00027 0.00061 0.00016
Cl22 0.00077 0.00126 -0.00001
Cl23 -0.00003 0.00118 0.00157
Cl24 -0.00014 0.00043 0.00144
Cl25 0.00025 0.00063 -0.00114
Cl26 0.00013 -0.00108 -0.00043
Cl27 0.05833 -0.00262 -0.01291
Cl28 0.00093 0.00115 0.00037
K1 0.00116 0.00002 0.00074
K2 -0.00153 0.00145 0.00064
Ca1 -0.00017 0.00051 -0.00200
Ca2 -0.00020 -0.00168 0.00161
Ca3 0.00255 0.00076 -0.00182
Ca4 0.00159 0.00033 0.00046
Ca5 -0.00024 -0.00096 -0.00058
Ca6 0.00005 -0.00112 -0.00163
Ca7 -0.03251 0.00399 0.00872
Ca8 0.00049 -0.00174 -0.00181
Ca9 -0.00592 -0.00278 0.00150
Ca10 0.00112 0.00031 -0.00071
Ag1 -0.00057 -0.00018 -0.00002
Ag2 0.00060 -0.00024 0.00062
Ag3 -0.00068 0.00033 0.00083
Hg1 -0.00125 -0.00079 0.00116

Cl27 moved by -0.00252 0.01479 0.00000
Na1 0.00027 0.00024 0.00172
Na2 -0.00171 0.00262 0.00222
Cl1 0.00091 0.00359 0.00090
Cl2 -0.00066 0.00071 -0.00222
Cl3 -0.00395 0.00436 -0.00090
Cl4 0.00116 0.00069 0.00075
Cl5 0.00111 0.00639 0.00323
Cl6 -0.00073 -0.00087 -0.00017
Cl7 -0.00079 -0.00029 -0.00096
Cl8 -0.00154 -0.00155 0.00039
Cl9 0.00021 -0.00133 0.00087
Cl10 -0.00091 -0.00033 0.00395
Cl11 -0.00051 -0.00030 0.00224
Cl12 -0.00055 0.00038 0.00058
Cl13 -0.00015 0.00175 -0.00074
Cl14 -0.00028 -0.00029 -0.00044
Cl15 0.00354 -0.00141 -0.00066
Cl16 -0.00106 -0.00204 -0.00269
Cl17 -0.00231 0.00248 -0.00063
Cl18 0.00006 -0.00124 -0.00114
Cl19 0.00096 0.00083 -0.00303
Cl20 -0.00062 0.00090 0.00051
Cl21 -0.00038 0.00079 0.00034
Cl22 -0.00030 0.00548 -0.00066
Cl23 -0.00007 0.00124 0.00185
Cl24 0.00006 0.00114 0.00121
Cl25 -0.00164 0.00016 -0.00350
Cl26 -0.00008 -0.00080 -0.00074
Cl27 0.01388 -0.05257 0.00945
Cl28 0.00090 0.00107 0.00056
K1 0.00030 -0.00058 -0.00018
K2 -0.00047 0.00359 -0.00074
Ca1 -0.00012 0.00056 -0.00134
Ca2 0.00038 -0.00415 0.00155
Ca3 0.00122 0.00226 -0.00072
Ca4 -0.00085 -0.00173 -0.00096
Ca5 0.00036 0.00075 -0.00162
Ca6 -0.00009 -0.00135 -0.00133
Ca7 -0.00776 0.00755 0.00155
Ca8 0.00148 -0.00274 -0.00239
Ca9 0.00122 0.02753 -0.00935
Ca10 0.00060 -0.00026 0.00116
Ag1 -0.00066 -0.00023 -0.00018
Ag2 0.00067 -0.00039 0.00058
Ag3 0.00010 0.00057 0.00084
Hg1 -0.00119 -0.00320 0.00085

Cl27 moved by 0.00252 -0.01479 0.00000
Na1 0.00091 0.00051 -0.00021
Na2 0.00055 -0.00276 0.00162
Cl1 0.00026 -0.00401 -0.00109
Cl2 -0.00003 -0.00153 -0.00258
Cl3 0.00404 -0.00262 0.00003
Cl4 0.00085 -0.00004 0.00033
Cl5 -0.00197 -0.00543 -0.00596
Cl6 -0.00021 -0.00017 0.00037
Cl7 -0.00048 0.00011 0.00024
Cl8 0.00163 0.00119 -0.00123
Cl9 0.00042 -0.00084 0.00196
Cl10 0.00097 -0.00050 -0.00112
Cl11 -0.00040 -0.00085 0.00119
Cl12 -0.00018 0.00043 -0.00026
Cl13 -0.00015 -0.00068 -0.00028
Cl14 -0.00051 -0.00037 0.00038
Cl15 -0.00472 0.00051 0.00207
Cl16 0.00156 0.00088 -0.00046
Cl17 0.00195 -0.00271 -0.00187
Cl18 -0.00034 0.00172 0.00100
Cl19 -0.00132 -0.00075 -0.00101
Cl20 -0.00071 0.00045 0.00067
Cl21 -0.00021 -0.00014 -0.00054
Cl22 0.00134 -0.00402 0.00089
Cl23 -0.00024 0.00077 0.00098
Cl24 0.00015 -0.00033 0.00217
Cl25 0.00163 -0.00059 0.00457
Cl26 0.00064 -0.00163 -0.00024
Cl27 -0.01264 0.05180 -0.01138
Cl28 0.00070 0.00138 0.00032
K1 0.00072 -0.00058 0.00120
K2 0.00117 -0.00369 0.00300
Ca1 -0.00077 -0.00027 -0.00053
Ca2 -0.00105 0.00316 0.00133
Ca3 -0.00091 -0.00058 -0.00368
Ca4 0.00010 0.00057 0.00041
Ca5 0.00004 -0.00107 0.00145
Ca6 -0.00028 -0.00079 -0.00170
Ca7 0.00775 -0.00649 0.00036
Ca8 0.00063 0.00208 -0.00034
Ca9 -0.00029 -0.02519 0.00730
Ca10 0.00081 0.00040 -0.00110
Ag1 -0.00065 -0.00025 0.00033
Ag2 0.00062 0.00010 0.00099
Ag3 -0.00023 0.00026 -0.00068
Hg1 -0.00116 0.00257 0.00109

Cl27 moved by -0.00135 -0.00457 0.01422
Na1 0.00112 0.00094 -0.00100
Na2 -0.00158 -0.00104 0.00397
Cl1 0.00088 -0.00097 -0.00075
Cl2 -0.00040 -0.00108 -0.00273
Cl3 0.00118 0.00042 -0.00148
Cl4 0.00097 0.00017 0.00068
Cl5 -0.00015 0.00161 -0.00295
Cl6 -0.00045 -0.00029 0.00074
Cl7 -0.00068 -0.00010 0.00042
Cl8 -0.00093 0.00075 -0.00089
Cl9 0.00052 -0.00147 0.00257
Cl10 -0.00137 0.00109 0.00382
Cl11 -0.00067 -0.00053 0.00159
Cl12 -0.00059 0.00084 0.00044
Cl13 -0.00002 -0.00002 -0.00076
Cl14 -0.00026 -0.00061 0.00070
Cl15 -0.00506 -0.00228 0.00172
Cl16 0.00172 -0.00003 -0.00235
Cl17 0.00032 0.00001 -0.00217
Cl18 0.00060 0.00100 0.00816
Cl19 -0.00171 -0.00153 -0.00142
Cl20 -0.00089 0.00085 0.00132
Cl21 -0.00029 0.00064 0.00027
Cl22 0.00107 -0.00209 0.00039
Cl23 -0.00001 0.00111 0.00166
Cl24 0.00009 -0.00020 0.00203
Cl25 0.00229 -0.00243 0.00499
Cl26 0.00052 -0.00160 0.00005
Cl27 0.01629 0.02789 -0.03337
Cl28 0.00110 0.00153 0.00070
K1 0.00059 -0.00066 0.00126
K2 0.00033 -0.00319 0.00416
Ca1 -0.00029 0.00053 -0.00269
Ca2 -0.00077 0.00080 0.00208
Ca3 -0.00047 0.00059 -0.00325
Ca4 0.00027 -0.00026 0.00117
Ca5 0.00005 -0.00233 -0.00066
Ca6 -0.00016 -0.00097 -0.00246
Ca7 -0.00995 -0.00166 0.00738
Ca8 0.00084 -0.00074 -0.00131
Ca9 -0.00248 -0.01529 0.00859
Ca10 0.00089 0.00052 -0.00154
Ag1 -0.00062 -0.00043 -0.00019
Ag2 0.00062 -0.00017 0.00056
Ag3 -0.00117 0.00059 -0.00092
Hg1 -0.00126 0.00008 0.00145

Cl27 moved by 0.00135 0.00457 -0.01422
Na1 0.00007 -0.00019 0.00250
Na2 0.00032 0.00092 -0.00009
Cl1 0.00032 0.00063 0.00058
Cl2 -0.00029 0.00025 -0.00207
Cl3 -0.00100 0.00125 0.00062
Cl4 0.00103 0.00047 0.00039
Cl5 -0.00075 -0.00078 0.00013
Cl6 -0.00049 -0.00076 -0.00054
Cl7 -0.00060 -0.00009 -0.00113
Cl8 0.00100 -0.00111 0.00005
Cl9 0.00012 -0.00070 0.00026
Cl10 0.00146 -0.00197 -0.00102
Cl11 -0.00024 -0.00063 0.00185
Cl12 -0.00014 -0.00002 -0.00012
Cl13 -0.00028 0.00109 -0.00026
Cl14 -0.00053 -0.00006 -0.00076
Cl15 0.00392 0.00142 -0.00030
Cl16 -0.00119 -0.00113 -0.00080
Cl17 -0.00073 -0.00021 -0.00032
Cl18 -0.00087 -0.00052 -0.00799
Cl19 0.00133 0.00158 -0.00262
Cl20 -0.00045 0.00051 -0.00013
Cl21 -0.00030 0.00000 -0.00048
Cl22 -0.00002 0.00351 -0.00015
Cl23 -0.00030 0.00091 0.00117
Cl24 0.00013 0.00101 0.00136
Cl25 -0.00234 0.00210 -0.00398
Cl26 0.00003 -0.00084 -0.00103
Cl27 -0.01477 -0.02726 0.03048
Cl28 0.00050 0.00092 0.00019
K1 0.00043 -0.00050 -0.00023
K2 0.00035 0.00314 -0.00199
Ca1 -0.00061 -0.00023 0.00082
Ca2 0.00009 -0.00178 0.00079
Ca3 0.00078 0.00108 -0.00117
Ca4 -0.00102 -0.00087 -0.00172
Ca5 0.00034 0.00197 0.00049
Ca6 -0.00021 -0.00117 -0.00059
Ca7 0.00984 0.00261 -0.00532
Ca8 0.00129 0.00010 -0.00145
Ca9 0.00332 0.01632 -0.00994
Ca10 0.00052 -0.00037 0.00159
Ag1 -0.00069 -0.00004 0.00034
Ag2 0.00066 -0.00013 0.00102
Ag3 0.00103 0.00024 0.00107
Hg1 -0.00109 -0.00069 0.00049

Cl28 moved by 0.01500 0.00000 0.00000
Na1 -0.00033 -0.00018 0.00129
Na2 -0.00125 0.00026 0.00190
Cl1 0.00054 -0.00007 0.00023
Cl2 0.00000 -0.00036 -0.00204
Cl3 0.00044 0.00070 -0.00018
Cl4 0.00020 0.00142 -0.00010
Cl5 0.00036 -0.00106 0.00271
Cl6 -0.00076 -0.00076 0.00009
Cl7 0.00127 -0.00377 -0.00088
Cl8 0.00005 -0.00031 -0.00039
Cl9 -0.00031 -0.00097 0.00097
Cl10 0.00025 -0.00031 0.00131
Cl11 -0.00058 -0.00086 0.00053
Cl12 0.00976 0.00110 -0.00163
Cl13 -0.00049 0.00066 -0.00032
Cl14 0.00004 -0.00029 -0.00015
Cl15 -0.00093 -0.00041 0.00087
Cl16 -0.00034 -0.00115 -0.00303
Cl17 -0.00017 -0.00023 -0.00118
Cl18 0.00368 0.00455 0.00206
Cl19 0.00003 0.00014 -0.00212
Cl20 0.00614 0.00118 -0.00089
Cl21 0.00207 -0.00335 -0.00083
Cl22 0.00085 0.00051 0.00033
Cl23 0.00307 0.00398 0.00305
Cl24 0.00013 -0.00078 0.00462
Cl25 0.00039 -0.00025 0.00091
Cl26 -0.00009 -0.00142 -0.00058
Cl27 0.00059 0.00066 -0.00094
Cl28 -0.08218 0.00888 -0.02352
K1 0.00228 -0.00068 0.00059
K2 0.00040 -0.00027 0.00069
Ca1 -0.00037 0.00109 -0.00042
Ca2 -0.00080 -0.00084 0.00023
Ca3 0.00049 0.00197 -0.00253
Ca4 -0.00005 -0.00051 -0.00020
Ca5 0.02613 -0.00280 0.00722
Ca6 0.02842 -0.00715 0.01097
Ca7 0.00030 0.00054 0.00106
Ca8 -0.00030 0.00005 -0.00161
Ca9 -0.00004 -0.00019 -0.00196
Ca10 0.00066 0.00099 0.00056
Ag1 0.00061 -0.00016 0.00070
Ag2 -0.00048 -0.00110 0.00126
Ag3 0.00121 0.00070 0.00064
Hg1 -0.00090 0.00085 0.00077

Cl28 moved by -0.01500 0.00000 0.00000
Na1 0.00151 0.00094 0.00021
Na2 0.00014 -0.00038 0.00193
Cl1 0.00064 -0.00028 -0.00039
Cl2 -0.00069 -0.00045 -0.00276
Cl3 -0.00028 0.00100 -0.00068
Cl4 0.00177 -0.00084 0.00121
Cl5 -0.00123 0.00194 -0.00556
Cl6 -0.00018 -0.00029 0.00011
Cl7 -0.00257 0.00354 0.00015
Cl8 0.00003 -0.00005 -0.00046
Cl9 0.00095 -0.00117 0.00183
Cl10 -0.00018 -0.00053 0.00152
Cl11 -0.00029 -0.00030 0.00287
Cl12 -0.01045 -0.00027 0.00189
Cl13 0.00018 0.00041 -0.00069
Cl14 -0.00083 -0.00037 0.00009
Cl15 -0.00025 -0.00046 0.00055
Cl16 0.00084 0.00000 -0.00004
Cl17 -0.00022 0.00001 -0.00130
Cl18 -0.00395 -0.00416 -0.00217
Cl19 -0.00040 -0.00007 -0.00193
Cl20 -0.00746 0.00018 0.00213
Cl21 -0.00266 0.00407 0.00063
Cl22 0.00021 0.00090 -0.00008
Cl23 -0.00338 -0.00191 -0.00019
Cl24 0.00006 0.00158 -0.00122
Cl25 -0.00040 -0.00016 0.00020
Cl26 0.00065 -0.00102 -0.00040
Cl27 0.00086 0.00051 -0.00160
Cl28 0.08402 -0.00622 0.02415
K1 -0.00124 -0.00047 0.00040
K2 0.00025 0.00052 0.00131
Ca1 -0.00054 -0.00082 -0.00145
Ca2 0.00012 -0.00015 0.00264
Ca3 -0.00017 -0.00029 -0.00186
Ca4 -0.00068 -0.00061 -0.00034
Ca5 -0.02823 0.00272 -0.00810
Ca6 -0.02658 0.00455 -0.01297
Ca7 -0.00047 0.00045 0.00087
Ca8 0.00240 -0.00071 -0.00116
Ca9 0.00087 0.00039 0.00073
Ca10 0.00075 -0.00082 -0.00050
Ag1 -0.00192 -0.00029 -0.00054
Ag2 0.00178 0.00078 0.00032
Ag3 -0.00134 0.00012 -0.00051
Hg1 -0.00146 -0.00148 0.00116

Cl28 moved by -0.00252 0.01479 0.00000
Na1 0.00053 0.00022 0.00128
Na2 -0.00025 0.00018 0.00138
Cl1 0.00060 -0.00022 0.00016
Cl2 -0.00004 -0.00024 -0.00292
Cl3 -0.00005 0.00059 -0.00071
Cl4 0.00330 0.00851 -0.00442
Cl5 -0.00128 0.00033 -0.00365
Cl6 -0.00069 0.00060 0.00048
Cl7 -0.00482 0.00337 -0.00105
Cl8 -0.00020 0.00038 0.00001
Cl9 0.00098 0.00304 -0.00145
Cl10 0.00012 0.00047 0.00185
Cl11 -0.00276 -0.00025 0.00682
Cl12 -0.00213 -0.00108 0.00020
Cl13 0.00007 0.00042 -0.00070
Cl14 -0.00040 0.00093 0.00019
Cl15 -0.00034 -0.00067 0.00042
Cl16 -0.00129 0.00044 0.00542
Cl17 -0.00043 0.00055 -0.00065
Cl18 0.00535 0.00057 0.00196
Cl19 -0.00008 0.00085 -0.00167
Cl20 -0.00235 -0.00060 0.00044
Cl21 -0.00386 0.00325 -0.00036
Cl22 0.00035 0.00038 0.00001
Cl23 0.00315 0.00022 0.00296
Cl24 -0.00035 0.00023 -0.00014
Cl25 -0.00012 -0.00012 0.00009
Cl26 0.00021 -0.00076 -0.00003
Cl27 0.00082 0.00043 -0.00105
Cl28 0.02212 -0.03096 0.00161
K1 -0.00003 0.00095 0.00102
K2 0.00026 -0.00067 0.00061
Ca1 -0.00034 -0.00309 -0.00170
Ca2 -0.00026 0.00022 0.00237
Ca3 0.00082 -0.00013 -0.00129
Ca4 -0.00084 -0.00156 -0.00182
Ca5 -0.00576 0.00361 -0.00162
Ca6 -0.01007 0.00430 -0.00554
Ca7 -0.00067 -0.00045 -0.00073
Ca8 0.00184 0.00003 -0.00220
Ca9 0.00043 0.00087 0.00035
Ca10 0.00078 -0.00396 -0.00077
Ag1 -0.00101 0.00258 0.00181
Ag2 0.00011 -0.00023 0.00121
Ag3 -0.00075 0.00790 0.00043
Hg1 -0.00069 -0.00143 0.00140

Cl28 moved by 0.00252 -0.01479 0.00000
Na1 0.00065 0.00052 0.00022
Na2 -0.00087 -0.00032 0.00244
Cl1 0.00059 -0.00014 -0.00032
Cl2 -0.00066 -0.00058 -0.00189
Cl3 0.00022 0.00110 -0.00016
Cl4 -0.00122 -0.00766 0.00536
Cl5 0.00038 0.00051 0.00086
Cl6 -0.00025 -0.00166 -0.00028
Cl7 0.00365 -0.00361 0.00036
Cl8 0.00029 -0.00074 -0.00087
Cl9 -0.00036 -0.00527 0.00434
Cl10 -0.00006 -0.00133 0.00097
Cl11 0.00182 -0.00091 -0.00331
Cl12 0.00139 0.00190 0.00014
Cl13 -0.00037 0.00064 -0.00032
Cl14 -0.00039 -0.00159 -0.00025
Cl15 -0.00085 -0.00020 0.00100
Cl16 0.00185 -0.00160 -0.00866
Cl17 0.00003 -0.00077 -0.00184
Cl18 -0.00570 -0.00008 -0.00207
Cl19 -0.00027 -0.00078 -0.00237
Cl20 0.00102 0.00195 0.00073
Cl21 0.00319 -0.00256 0.00014
Cl22 0.00071 0.00102 0.00023
Cl23 -0.00343 0.00178 -0.00011
Cl24 0.00057 0.00059 0.00352
Cl25 0.00011 -0.00028 0.00101
Cl26 0.00033 -0.00162 -0.00095
Cl27 0.00062 0.00074 -0.00149
Cl28 -0.02065 0.03376 -0.00068
K1 0.00105 -0.00210 -0.00002
K2 0.00039 0.00092 0.00138
Ca1 -0.00057 0.00338 -0.00015
Ca2 -0.00042 -0.00120 0.00051
Ca3 -0.00053 0.00179 -0.00311
Ca4 0.00008 0.00043 0.00127
Ca5 0.00615 -0.00402 0.00144
Ca6 0.00982 -0.00633 0.00257
Ca7 0.00052 0.00145 0.00268
Ca8 0.00029 -0.00066 -0.00054
Ca9 0.00040 -0.00068 -0.00159
Ca10 0.00065 0.00410 0.00082
Ag1 -0.00029 -0.00264 -0.00141
Ag2 0.00117 -0.00006 0.00037
Ag3 0.00059 -0.00798 -0.00052
Hg1 -0.00165 0.00082 0.00055

Cl28 moved by -0.00135 -0.00457 0.01422
Na1 0.00075 0.00075 0.00107
Na2 -0.00033 -0.00031 0.00177
Cl1 0.00057 -0.00009 0.00022
Cl2 -0.00024 -0.00057 -0.00206
Cl3 0.00013 0.00063 0.00033
Cl4 0.00016 -0.00337 0.00060
Cl5 0.00151 -0.00081 0.00204
Cl6 -0.00035 -0.00079 -0.00015
Cl7 0.00023 -0.00154 -0.00106
Cl8 -0.00007 -0.00010 -0.00006
Cl9 -0.00003 -0.00284 0.00216
Cl10 0.00005 -0.00026 0.00161
Cl11 -0.00160 0.00031 0.00427
Cl12 -0.00178 0.00059 -0.00042
Cl13 -0.00040 0.00014 0.00008
Cl14 -0.00053 -0.00052 -0.00030
Cl15 -0.00083 -0.00045 0.00132
Cl16 -0.00041 0.00130 0.00105
Cl17 -0.00030 0.00005 -0.00073
Cl18 0.00012 0.00121 -0.00080
Cl19 -0.00023 0.00008 -0.00190
Cl20 -0.00029 0.00099 0.00035
Cl21 0.00008 -0.00043 -0.00086
Cl22 0.00071 0.00035 0.00071
Cl23 0.00108 0.00238 0.00127
Cl24 0.00121 -0.00071 0.00451
Cl25 0.00019 -0.00032 0.00096
Cl26 0.00032 -0.00134 -0.00084
Cl27 0.00078 0.00075 -0.00109
Cl28 -0.01677 0.00734 -0.01922
K1 0.00091 -0.00059 0.00075
K2 0.00029 0.00007 0.00093
Ca1 -0.00038 0.00090 -0.00024
Ca2 -0.00052 -0.00056 -0.00028
Ca3 -0.00004 0.00202 -0.00306
Ca4 -0.00053 -0.00080 -0.00139
Ca5 0.00448 -0.00138 0.00356
Ca6 0.01033 -0.00393 0.00513
Ca7 -0.00026 0.00014 -0.00015
Ca8 0.00142 -0.00071 -0.00207
Ca9 0.00015 -0.00002 -0.00228
Ca10 0.00069 0.00120 0.00076
Ag1 -0.00025 0.00024 0.00090
Ag2 0.00096 0.00006 0.00147
Ag3 0.00031 -0.00001 0.00053
Hg1 -0.00130 0.00090 0.00064

Cl28 moved by 0.00135 0.00457 -0.01422
Na1 0.00043 -0.00001 0.00044
Na2 -0.00078 0.00017 0.00204
Cl1 0.00062 -0.00026 -0.00038
Cl2 -0.00045 -0.00024 -0.00274
Cl3 0.00003 0.00106 -0.00119
Cl4 0.00185 0.00407 0.00049
Cl5 -0.00246 0.00169 -0.00491
Cl6 -0.00060 -0.00025 0.00035
Cl7 -0.00151 0.00136 0.00034
Cl8 0.00015 -0.00026 -0.00079
Cl9 0.00066 0.00066 0.00066
Cl10 0.00001 -0.00059 0.00121
Cl11 0.00069 -0.00145 -0.00082
Cl12 0.00109 0.00023 0.00075
Cl13 0.00010 0.00093 -0.00109
Cl14 -0.00026 -0.00014 0.00023
Cl15 -0.00035 -0.00043 0.00009
Cl16 0.00095 -0.00250 -0.00420
Cl17 -0.00010 -0.00028 -0.00176
Cl18 -0.00037 -0.00072 0.00073
Cl19 -0.00013 -0.00001 -0.00214
Cl20 -0.00106 0.00036 0.00084
Cl21 -0.00065 0.00107 0.00066
Cl22 0.00035 0.00106 -0.00047
Cl23 -0.00140 -0.00037 0.00155
Cl24 -0.00096 0.00150 -0.00108
Cl25 -0.00020 -0.00008 0.00014
Cl26 0.00023 -0.00110 -0.00014
Cl27 0.00067 0.00042 -0.00146
Cl28 0.01802 -0.00503 0.02035
K1 0.00017 -0.00052 0.00008
K2 0.00036 0.00018 0.00106
Ca1 -0.00052 -0.00060 -0.00162
Ca2 -0.00017 -0.00044 0.00314
Ca3 0.00034 -0.00035 -0.00133
Ca4 -0.00021 -0.00033 0.00084
Ca5 -0.00395 0.00101 -0.00366
Ca6 -0.01059 0.00182 -0.00826
Ca7 0.00010 0.00086 0.00210
Ca8 0.00070 0.00007 -0.00067
Ca9 0.00068 0.00022 0.00106
Ca10 0.00072 -0.00106 -0.00071
Ag1 -0.00105 -0.00073 -0.00078
Ag2 0.00032 -0.00036 0.00010
Ag3 -0.00044 0.00092 -0.00038
Hg1 -0.00105 -0.00153 0.00130

K1 moved by 0.01500 0.00000 0.00000
Na1 0.00077 0.00034 0.00071
Na2 0.00067 -0.00261 0.00169
Cl1 0.00066 -0.00043 -0.00006
Cl2 -0.00300 -0.00193 -0.00265
Cl3 0.00285 -0.00015 -0.00217
Cl4 0.00163 -0.00051 0.00004
Cl5 0.01612 0.00234 -0.00105
Cl6 -0.00043 -0.00042 0.00021
Cl7 -0.00038 0.00035 -0.00033
Cl8 0.00038 0.00020 -0.00037
Cl9 0.00038 -0.00112 0.00136
Cl10 -0.00001 -0.00053 0.00131
Cl11 -0.00047 -0.00054 0.00175
Cl12 0.00745 -0.00284 0.00503
Cl13 0.00113 -0.00033 -0.00022
Cl14 -0.00035 -0.00041 -0.00005
Cl15 0.00103 -0.00086 0.00038
Cl16 0.00149 0.00048 -0.00142
Cl17 -0.00018 0.00002 -0.00144
Cl18 -0.00079 0.00013 0.00003
Cl19 -0.00006 0.00013 -0.00202
Cl20 -0.00113 0.00067 0.00029
Cl21 -0.00094 0.00045 0.00003
Cl22 -0.00026 0.00083 -0.00010
Cl23 0.00004 0.00078 0.00111
Cl24 0.00033 0.00025 0.00208
Cl25 -0.00055 -0.00016 0.00073
Cl26 0.00025 -0.00100 -0.00023
Cl27 0.00007 0.00027 -0.00135
Cl28 0.00255 0.00098 0.00093
K1 -0.03866 0.00374 -0.00193
K2 0.00046 0.00029 0.00098
Ca1 -0.00029 0.00027 -0.00091
Ca2 0.00079 0.00329 -0.00138
Ca3 -0.00125 0.00027 -0.00340
Ca4 -0.00049 -0.00091 -0.00016
Ca5 0.00500 0.00070 -0.00257
Ca6 -0.00185 -0.00164 0.00030
Ca7 -0.00048 0.00161 0.00125
Ca8 0.00130 -0.00021 -0.00113
Ca9 0.00480 0.00079 0.00214
Ca10 0.00051 -0.00030 -0.00016
Ag1 -0.00080 -0.00051 -0.00025
Ag2 0.00092 0.00147 0.00209
Ag3 -0.00018 0.00083 0.00006
Hg1 0.00093 -0.00409 0.00085

K1 moved by -0.01500 0.00000 0.00000
Na1 0.00042 0.00040 0.00079
Na2 -0.00179 0.00245 0.00213
Cl1 0.00053 0.00007 -0.00011
Cl2 0.00230 0.00110 -0.00215
Cl3 -0.00245 0.00179 0.00111
Cl4 0.00039 0.00113 0.00101
Cl5 -0.01824 -0.00153 -0.00178
Cl6 -0.00051 -0.00062 0.00000
Cl7 -0.00089 -0.00053 -0.00038
Cl8 -0.00029 -0.00056 -0.00048
Cl9 0.00025 -0.00104 0.00147
Cl10 0.00007 -0.00032 0.00151
Cl11 -0.00043 -0.00062 0.00168
Cl12 -0.00773 0.00349 -0.00434
Cl13 -0.00142 0.00139 -0.00078
Cl14 -0.00044 -0.00026 -0.00002
Cl15 -0.00223 -0.00001 0.00103
Cl16 -0.00095 -0.00157 -0.00171
Cl17 -0.00022 -0.00025 -0.00105
Cl18 0.00051 0.00035 -0.00012
Cl19 -0.00030 -0.00006 -0.00203
Cl20 -0.00021 0.00068 0.00090
Cl21 0.00035 0.00019 -0.00025
Cl22 0.00131 0.00057 0.00034
Cl23 -0.00035 0.00123 0.00173
Cl24 -0.00011 0.00056 0.00130
Cl25 0.00054 -0.00024 0.00038
Cl26 0.00030 -0.00145 -0.00076
Cl27 0.00137 0.00091 -0.00119
Cl28 -0.00097 0.00147 -0.00003
K1 0.04027 -0.00466 0.00284
K2 0.00020 -0.00004 0.00101
Ca1 -0.00061 0.00002 -0.00095
Ca2 -0.00150 -0.00425 0.00423
Ca3 0.00154 0.00139 -0.00100
Ca4 -0.00025 -0.00023 -0.00039
Ca5 -0.00463 -0.00105 0.00243
Ca6 0.00146 -0.00049 -0.00334
Ca7 0.00034 -0.00061 0.00071
Ca8 0.00083 -0.00042 -0.00162
Ca9 -0.00398 -0.00061 -0.00341
Ca10 0.00090 0.00044 0.00021
Ag1 -0.00051 0.00003 0.00039
Ag2 0.00035 -0.00176 -0.00050
Ag3 0.00005 0.00001 0.00008
Hg1 -0.00327 0.00352 0.00109

K1 moved by -0.00252 0.01479 0.00000
Na1 0.00056 0.00060 0.00068
Na2 -0.00325 0.00198 0.00221
Cl1 0.00016 -0.00066 0.00018
Cl2 -0.00141 -0.00070 -0.00252
Cl3 -0.00111 0.00299 0.00015
Cl4 0.00028 0.00637 0.00478
Cl5 -0.00275 0.00121 -0.00151
Cl6 -0.00021 -0.00136 -0.00061
Cl7 -0.00031 -0.00089 -0.00001
Cl8 0.00043 -0.00112 -0.00102
Cl9 0.00036 -0.00137 0.00102
Cl10 -0.00005 -0.00091 0.00087
Cl11 -0.00041 -0.00079 0.00225
Cl12 -0.00373 0.00285 -0.00158
Cl13 -0.00075 0.00524 -0.00430
Cl14 -0.00069 -0.00105 -0.00034
Cl15 -0.00098 0.00081 0.00039
Cl16 -0.00024 0.01152 -0.00147
Cl17 -0.00002 -0.00154 -0.00120
Cl18 -0.00052 0.00011 0.00019
Cl19 -0.00010 -0.00135 -0.00210
Cl20 -0.00059 0.00097 0.00113
Cl21 0.00008 0.00074 -0.00023
Cl22 0.00065 0.00121 0.00052
Cl23 -0.00049 0.00168 0.00129
Cl24 0.00004 0.00095 0.00229
Cl25 0.00007 -0.00021 0.00033
Cl26 0.00044 -0.00280 -0.00112
Cl27 0.00023 0.00054 -0.00143
Cl28 0.00040 0.00277 0.00081
K1 0.01127 -0.03448 0.00170
K2 0.00052 0.00124 0.00104
Ca1 -0.00049 0.00071 -0.00032
Ca2 0.00310 -0.00157 -0.00151
Ca3 -0.00011 0.00093 -0.00104
Ca4 -0.00062 0.00270 -0.00082
Ca5 -0.00036 -0.00166 -0.00002
Ca6 -0.00040 -0.00151 -0.00363
Ca7 0.00121 0.00339 0.00465
Ca8 0.00116 -0.00019 -0.00164
Ca9 0.00024 -0.00137 -0.00107
Ca10 0.00059 0.00303 0.00054
Ag1 -0.00084 -0.00096 0.00116
Ag2 0.00202 -0.00091 0.00181
Ag3 0.00070 0.00151 -0.00186
Hg1 -0.00407 0.00132 0.00137

K1 moved by 0.00252 -0.01479 0.00000
Na1 0.00063 0.00015 0.00083
Na2 0.00217 -0.00214 0.00160
Cl1 0.00103 0.00030 -0.00034
Cl2 0.00072 -0.00011 -0.00228
Cl3 0.00130 -0.00129 -0.00104
Cl4 0.00169 -0.00539 -0.00339
Cl5 0.00193 -0.00036 -0.00129
Cl6 -0.00073 0.00032 0.00081
Cl7 -0.00097 0.00070 -0.00071
Cl8 -0.00035 0.00075 0.00018
Cl9 0.00027 -0.00080 0.00181
Cl10 0.00011 0.00006 0.00195
Cl11 -0.00050 -0.00037 0.00118
Cl12 0.00306 -0.00201 0.00196
Cl13 0.00043 -0.00380 0.00299
Cl14 -0.00011 0.00039 0.00028
Cl15 -0.00021 -0.00170 0.00102
Cl16 0.00070 -0.01364 -0.00164
Cl17 -0.00038 0.00131 -0.00128
Cl18 0.00025 0.00036 -0.00027
Cl19 -0.00026 0.00142 -0.00195
Cl20 -0.00075 0.00038 0.00006
Cl21 -0.00066 -0.00009 0.00002
Cl22 0.00040 0.00020 -0.00028
Cl23 0.00018 0.00033 0.00154
Cl24 0.00018 -0.00014 0.00109
Cl25 -0.00007 -0.00020 0.00076
Cl26 0.00011 0.00036 0.00012
Cl27 0.00122 0.00063 -0.00111
Cl28 0.00120 -0.00033 0.00009
K1 -0.01027 0.03363 -0.00074
K2 0.00013 -0.00099 0.00096
Ca1 -0.00041 -0.00042 -0.00154
Ca2 -0.00378 0.00056 0.00438
Ca3 0.00041 0.00074 -0.00334
Ca4 -0.00013 -0.00383 0.00026
Ca5 0.00076 0.00133 -0.00017
Ca6 0.00003 -0.00062 0.00059
Ca7 -0.00138 -0.00241 -0.00274
Ca8 0.00096 -0.00045 -0.00111
Ca9 0.00060 0.00157 -0.00015
Ca10 0.00082 -0.00288 -0.00047
Ag1 -0.00047 0.00048 -0.00100
Ag2 -0.00073 0.00060 -0.00023
Ag3 -0.00084 -0.00067 0.00202
Hg1 0.00168 -0.00193 0.00057

K1 moved by -0.00135 -0.00457 0.01422
Na1 0.00062 0.00006 0.00140
Na2 -0.00002 -0.00015 0.00025
Cl1 0.00107 0.00040 -0.00051
Cl2 0.00042 -0.00002 -0.00083
Cl3 -0.00162 0.00088 0.00194
Cl4 0.00074 0.00268 0.00358
Cl5 -0.00202 -0.00002 0.00097
Cl6 -0.00037 -0.00088 -0.00045
Cl7 -0.00080 0.00059 -0.00072
Cl8 0.00004 -0.00077 -0.00026
Cl9 0.00020 -0.00075 0.00036
Cl10 -0.00001 -0.00078 0.00087
Cl11 -0.00036 -0.00057 0.00052
Cl12 0.00471 -0.00175 0.00414
Cl13 -0.00051 -0.00291 0.00376
Cl14 -0.00057 -0.00046 -0.00013
Cl15 -0.00049 -0.00164 0.00217
Cl16 0.00036 -0.00517 0.00044
Cl17 -0.00041 0.00008 -0.00114
Cl18 0.00006 0.00098 0.00020
Cl19 -0.00021 0.00048 -0.00116
Cl20 -0.00069 0.00074 -0.00031
Cl21 -0.00011 -0.00044 -0.00028
Cl22 0.00067 0.00138 -0.00019
Cl23 -0.00056 0.00078 0.00043
Cl24 0.00035 0.00100 -0.00029
Cl25 0.00003 -0.00032 -0.00035
Cl26 0.00047 -0.00098 -0.00016
Cl27 0.00075 -0.00006 -0.00071
Cl28 0.00073 0.00127 0.00088
K1 0.00035 0.01002 -0.02192
K2 0.00021 -0.00019 0.00051
Ca1 -0.00045 0.00059 -0.00030
Ca2 -0.00474 -0.00410 0.00423
Ca3 -0.00061 0.00156 0.00066
Ca4 -0.00016 -0.00248 0.00045
Ca5 -0.00157 0.00001 -0.00008
Ca6 0.00153 -0.00247 0.00248
Ca7 -0.00018 0.00265 -0.00081
Ca8 0.00110 -0.00039 0.00000
Ca9 0.00141 0.00042 -0.00089
Ca10 0.00069 0.00061 -0.00018
Ag1 -0.00094 0.00078 0.00138
Ag2 0.00151 0.00110 0.00073
Ag3 -0.00025 -0.00130 0.00041
Hg1 -0.00037 -0.00047 -0.00110

K1 moved by 0.00135 0.00457 -0.01422
Na1 0.00057 0.00068 0.00011
Na2 -0.00111 0.00002 0.00356
Cl1 0.00012 -0.00076 0.00034
Cl2 -0.00111 -0.00080 -0.00398
Cl3 0.00193 0.00078 -0.00292
Cl4 0.00126 -0.00196 -0.00248
Cl5 0.00121 0.00089 -0.00379
Cl6 -0.00057 -0.00016 0.00066
Cl7 -0.00047 -0.00077 0.00001
Cl8 0.00004 0.00041 -0.00060
Cl9 0.00043 -0.00141 0.00248
Cl10 0.00007 -0.00007 0.00195
Cl11 -0.00054 -0.00059 0.00292
Cl12 -0.00523 0.00253 -0.00372
Cl13 0.00018 0.00434 -0.00499
Cl14 -0.00022 -0.00020 0.00007
Cl15 -0.00074 0.00072 -0.00092
Cl16 0.00017 0.00395 -0.00361
Cl17 0.00001 -0.00031 -0.00135
Cl18 -0.00033 -0.00050 -0.00028
Cl19 -0.00014 -0.00041 -0.00289
Cl20 -0.00065 0.00061 0.00150
Cl21 -0.00048 0.00108 0.00007
Cl22 0.00038 0.00002 0.00043
Cl23 0.00025 0.00123 0.00240
Cl24 -0.00014 -0.00019 0.00367
Cl25 -0.00003 -0.00008 0.00145
Cl26 0.00008 -0.00146 -0.00082
Cl27 0.00069 0.00123 -0.00184
Cl28 0.00081 0.00112 0.00021
K1 0.00033 -0.01140 0.02315
K2 0.00044 0.00044 0.00149
Ca1 -0.00044 -0.00030 -0.00156
Ca2 0.00412 0.00316 -0.00137
Ca3 0.00091 0.00009 -0.00507
Ca4 -0.00059 0.00137 -0.00100
Ca5 0.00193 -0.00034 -0.00011
Ca6 -0.00187 0.00033 -0.00550
Ca7 0.00003 -0.00166 0.00278
Ca8 0.00102 -0.00024 -0.00275
Ca9 -0.00060 -0.00023 -0.00033
Ca10 0.00072 -0.00047 0.00023
Ag1 -0.00037 -0.00125 -0.00123
Ag2 -0.00023 -0.00140 0.00084
Ag3 0.00012 0.00212 -0.00027
Hg1 -0.00197 -0.00017 0.00304

K2 moved by 0.01500 0.00000 0.00000
Na1 0.00047 0.00009 0.00038
Na2 0.00090 -0.00283 0.00209
Cl1 0.00237 -0.00068 -0.00032
Cl2 0.00074 0.00092 -0.00209
Cl3 0.00006 0.00081 -0.00042
Cl4 0.00027 -0.00003 0.00041
Cl5 -0.00017 0.00098 -0.00138
Cl6 -0.00091 -0.00053 -0.00011
Cl7 -0.00135 0.00025 -0.00014
Cl8 -0.00080 0.00016 -0.00074
Cl9 0.00046 -0.00120 0.00112
Cl10 0.00024 -0.00058 0.00179
Cl11 -0.00096 -0.00060 0.00178
Cl12 -0.00046 0.00044 0.00015
Cl13 -0.00106 -0.00009 -0.00039
Cl14 0.00146 -0.00078 0.00052
Cl15 -0.00052 -0.00063 0.00077
Cl16 -0.00140 -0.00172 -0.00161
Cl17 0.00283 -0.00036 -0.00376
Cl18 0.00119 -0.00036 -0.00026
Cl19 0.01601 -0.00143 -0.00176
Cl20 -0.00065 0.00078 0.00068
Cl21 -0.00005 0.00063 -0.00016
Cl22 0.00088 0.00094 0.00020
Cl23 -0.00013 0.00100 0.00120
Cl24 0.00007 0.00030 0.00161
Cl25 -0.00003 -0.00013 0.00063
Cl26 0.00896 -0.00284 0.00648
Cl27 0.00258 0.00007 -0.00127
Cl28 0.00088 0.00117 0.00040
K1 0.00064 -0.00037 0.00048
K2 -0.04057 0.00418 -0.00249
Ca1 -0.00201 -0.00032 0.00058
Ca2 -0.00068 0.00080 0.00168
Ca3 0.00038 0.00082 -0.00204
Ca4 0.00415 0.00041 0.00322
Ca5 0.00007 -0.00070 -0.00010
Ca6 -0.00003 -0.00107 -0.00138
Ca7 0.00094 0.00402 -0.00205
Ca8 -0.00031 -0.00078 -0.00240
Ca9 0.00033 -0.00040 -0.00068
Ca10 0.00558 0.00120 -0.00324
Ag1 -0.00050 -0.00021 0.00005
Ag2 0.00053 0.00038 0.00071
Ag3 -0.00003 0.00183 0.00129
Hg1 -0.00041 -0.00354 0.00057

K2 moved by -0.01500 0.00000 0.00000
Na1 0.00072 0.00066 0.00112
Na2 -0.00201 0.00273 0.00172
Cl1 -0.00120 0.00032 0.00014
Cl2 -0.00141 -0.00168 -0.00271
Cl3 0.00010 0.00088 -0.00045
Cl4 0.00173 0.00068 0.00066
Cl5 -0.00072 -0.00011 -0.00143
Cl6 -0.00003 -0.00051 0.00031
Cl7 0.00007 -0.00045 -0.00058
Cl8 0.00088 -0.00053 -0.00011
Cl9 0.00017 -0.00097 0.00171
Cl10 -0.00018 -0.00027 0.00103
Cl11 0.00006 -0.00055 0.00166
Cl12 -0.00027 0.00038 0.00018
Cl13 0.00075 0.00117 -0.00062
Cl14 -0.00227 0.00012 -0.00058
Cl15 -0.00066 -0.00025 0.00064
Cl16 0.00193 0.00054 -0.00152
Cl17 -0.00299 0.00009 0.00105
Cl18 -0.00145 0.00081 0.00016
Cl19 -0.01761 0.00156 -0.00230
Cl20 -0.00069 0.00057 0.00051
Cl21 -0.00053 0.00002 -0.00005
Cl22 0.00018 0.00046 0.00004
Cl23 -0.00018 0.00101 0.00163
Cl24 0.00015 0.00051 0.00177
Cl25 0.00002 -0.00027 0.00047
Cl26 -0.00793 0.00028 -0.00705
Cl27 -0.00113 0.00109 -0.00126
Cl28 0.00072 0.00128 0.00049
K1 0.00038 -0.00080 0.00055
K2 0.04183 -0.00383 0.00432
Ca1 0.00111 0.00061 -0.00244
Ca2 0.00001 -0.00178 0.00119
Ca3 -0.00008 0.00085 -0.00235
Ca4 -0.00492 -0.00154 -0.00382
Ca5 0.00032 0.00035 -0.00008
Ca6 -0.00034 -0.00106 -0.00166
Ca7 -0.00113 -0.00300 0.00397
Ca8 0.00242 0.00014 -0.00035
Ca9 0.00050 0.00058 -0.00055
Ca10 -0.00420 -0.00107 0.00334
Ag1 -0.00081 -0.00026 0.00011
Ag2 0.00075 -0.00067 0.00087
Ag3 -0.00011 -0.00099 -0.00113
Hg1 -0.00195 0.00289 0.00137

K2 moved by -0.00252 0.01479 0.00000
Na1 0.00034 -0.00027 0.00171
Na2 -0.00316 0.00186 0.00175
Cl1 0.00028 0.00118 -0.00011
Cl2 0.00212 0.01142 -0.00257
Cl3 0.00034 -0.00038 -0.00053
Cl4 0.00083 0.00027 0.00108
Cl5 -0.00067 -0.00182 -0.00148
Cl6 -0.00042 -0.00016 0.00055
Cl7 -0.00026 0.00021 -0.00053
Cl8 0.00017 0.00017 -0.00002
Cl9 0.00009 -0.00048 0.00135
Cl10 -0.00006 0.00013 0.00207
Cl11 -0.00038 -0.00053 0.00157
Cl12 -0.00002 -0.00088 -0.00003
Cl13 -0.00025 0.00059 -0.00091
Cl14 -0.00078 0.00119 0.00012
Cl15 -0.00107 -0.00102 0.00097
Cl16 -0.00097 -0.00112 -0.00176
Cl17 -0.00156 0.00156 -0.00013
Cl18 -0.00203 0.00545 0.00323
Cl19 -0.00334 0.00170 -0.00216
Cl20 -0.00039 0.00002 -0.00009
Cl21 0.00010 -0.00039 0.00030
Cl22 0.00085 -0.00013 -0.00043
Cl23 -0.00011 0.00072 0.00125
Cl24 0.00003 -0.00004 0.00118
Cl25 0.00022 -0.00042 0.00098
Cl26 -0.00300 0.00007 -0.00276
Cl27 -0.00092 0.00427 -0.00371
Cl28 0.00040 0.00037 0.00008
K1 0.00065 0.00052 0.00058
K2 0.01126 -0.03210 0.00251
Ca1 -0.00073 -0.00029 -0.00278
Ca2 0.00065 0.00206 0.00455
Ca3 0.00021 0.00104 -0.00247
Ca4 -0.00050 -0.00227 -0.00095
Ca5 0.00003 0.00340 0.00037
Ca6 -0.00017 -0.00039 -0.00102
Ca7 0.00378 -0.00017 -0.00211
Ca8 0.00072 -0.00035 -0.00047
Ca9 0.00019 0.00367 -0.00105
Ca10 0.00028 -0.00156 0.00037
Ag1 -0.00067 -0.00002 -0.00009
Ag2 0.00114 0.00079 -0.00077
Ag3 0.00168 -0.00006 0.00127
Hg1 -0.00490 0.00221 0.00110

K2 moved by 0.00252 -0.01479 0.00000
Na1 0.00085 0.00101 -0.00020
Na2 0.00200 -0.00198 0.00207
Cl1 0.00091 -0.00155 -0.00006
Cl2 -0.00295 -0.01311 -0.00220
Cl3 -0.00018 0.00207 -0.00034
Cl4 0.00117 0.00037 -0.00001
Cl5 -0.00022 0.00268 -0.00132
Cl6 -0.00052 -0.00088 -0.00035
Cl7 -0.00101 -0.00039 -0.00018
Cl8 -0.00008 -0.00053 -0.00083
Cl9 0.00055 -0.00168 0.00148
Cl10 0.00012 -0.00098 0.00075
Cl11 -0.00052 -0.00063 0.00186
Cl12 -0.00070 0.00170 0.00035
Cl13 -0.00005 0.00047 -0.00010
Cl14 -0.00001 -0.00186 -0.00017
Cl15 -0.00012 0.00015 0.00045
Cl16 0.00149 -0.00003 -0.00137
Cl17 0.00117 -0.00177 -0.00238
Cl18 0.00169 -0.00461 -0.00301
Cl19 0.00301 -0.00165 -0.00188
Cl20 -0.00094 0.00133 0.00127
Cl21 -0.00069 0.00103 -0.00051
Cl22 0.00020 0.00153 0.00067
Cl23 -0.00020 0.00129 0.00158
Cl24 0.00019 0.00086 0.00220
Cl25 -0.00022 0.00001 0.00013
Cl26 0.00358 -0.00247 0.00180
Cl27 0.00231 -0.00274 0.00092
Cl28 0.00120 0.00208 0.00080
K1 0.00037 -0.00169 0.00045
K2 -0.01047 0.03255 -0.00059
Ca1 -0.00018 0.00059 0.00092
Ca2 -0.00135 -0.00306 -0.00171
Ca3 0.00009 0.00062 -0.00193
Ca4 -0.00024 0.00115 0.00041
Ca5 0.00037 -0.00373 -0.00054
Ca6 -0.00021 -0.00174 -0.00201
Ca7 -0.00391 0.00114 0.00405
Ca8 0.00139 -0.00028 -0.00227
Ca9 0.00063 -0.00347 -0.00020
Ca10 0.00114 0.00171 -0.00033
Ag1 -0.00064 -0.00045 0.00024
Ag2 0.00014 -0.00109 0.00236
Ag3 -0.00180 0.00088 -0.00112
Hg1 0.00262 -0.00285 0.00084

K2 moved by -0.00135 -0.00457 0.01422
Na1 0.00036 0.00138 0.00197
Na2 0.00032 -0.00045 0.00048
Cl1 0.00086 -0.00126 0.00186
Cl2 -0.00113 -0.00508 -0.00061
Cl3 -0.00018 0.00124 -0.00034
Cl4 0.00131 0.00102 0.00068
Cl5 -0.00040 0.00118 -0.00056
Cl6 -0.00050 -0.00041 -0.00077
Cl7 -0.00037 -0.00084 -0.00068
Cl8 0.00008 0.00038 -0.00083
Cl9 -0.00018 -0.00129 0.00040
Cl10 0.00029 0.00011 -0.00057
Cl11 -0.00030 -0.00065 0.00072
Cl12 -0.00015 0.00048 0.00032
Cl13 -0.00056 -0.00011 0.00024
Cl14 -0.00047 0.00004 0.00054
Cl15 -0.00010 0.00020 0.00028
Cl16 0.00096 -0.00016 0.00008
Cl17 -0.00208 -0.00058 0.00148
Cl18 -0.00065 0.00190 0.00241
Cl19 -0.00160 -0.00040 0.00066
Cl20 -0.00059 0.00037 0.00005
Cl21 -0.00056 0.00097 -0.00040
Cl22 0.00069 0.00020 0.00043
Cl23 -0.00030 0.00130 0.00033
Cl24 0.00006 0.00011 0.00114
Cl25 -0.00008 -0.00017 -0.00054
Cl26 0.00611 -0.00241 0.00446
Cl27 0.00127 -0.00201 0.00190
Cl28 0.00062 0.00108 0.00034
K1 0.00043 -0.00092 0.00002
K2 -0.00059 0.01041 -0.02184
Ca1 0.00152 -0.00125 0.00292
Ca2 -0.00025 0.00168 -0.00016
Ca3 0.00031 0.00067 -0.00076
Ca4 0.00079 -0.00003 -0.00060
Ca5 0.00024 0.00041 -0.00007
Ca6 -0.00019 -0.00065 -0.00080
Ca7 -0.00464 -0.00306 0.00367
Ca8 0.00019 0.00047 0.00149
Ca9 0.00052 -0.00217 0.00002
Ca10 -0.00152 0.00018 0.00000
Ag1 -0.00067 -0.00056 0.00078
Ag2 0.00048 -0.00185 0.00113
Ag3 0.00075 0.00160 -0.00012
Hg1 -0.00007 -0.00107 -0.00116

K2 moved by 0.00135 0.00457 -0.01422
Na1 0.00083 -0.00062 -0.00046
Na2 -0.00143 0.00030 0.00335
Cl1 0.00028 0.00084 -0.00221
Cl2 0.00044 0.00419 -0.00423
Cl3 0.00034 0.00045 -0.00053
Cl4 0.00070 -0.00037 0.00040
Cl5 -0.00049 -0.00032 -0.00225
Cl6 -0.00044 -0.00063 0.00097
Cl7 -0.00089 0.00065 -0.00003
Cl8 0.00001 -0.00075 -0.00003
Cl9 0.00081 -0.00088 0.00243
Cl10 -0.00024 -0.00096 0.00340
Cl11 -0.00061 -0.00050 0.00271
Cl12 -0.00058 0.00035 0.00001
Cl13 0.00026 0.00119 -0.00127
Cl14 -0.00038 -0.00076 -0.00039
Cl15 -0.00109 -0.00107 0.00113
Cl16 -0.00043 -0.00099 -0.00322
Cl17 0.00185 0.00032 -0.00409
Cl18 0.00037 -0.00137 -0.00249
Cl19 0.00132 0.00046 -0.00472
Cl20 -0.00075 0.00098 0.00114
Cl21 -0.00002 -0.00032 0.00019
Cl22 0.00037 0.00121 -0.00019
Cl23 -0.00001 0.00072 0.00250
Cl24 0.00016 0.00070 0.00224
Cl25 0.00008 -0.00023 0.00165
Cl26 -0.00534 -0.00006 -0.00535
Cl27 0.00014 0.00350 -0.00463
Cl28 0.00098 0.00137 0.00055
K1 0.00059 -0.00025 0.00101
K2 0.00089 -0.01031 0.02403
Ca1 -0.00238 0.00154 -0.00476
Ca2 -0.00043 -0.00267 0.00306
Ca3 -0.00001 0.00099 -0.00364
Ca4 -0.00155 -0.00110 0.00006
Ca5 0.00016 -0.00076 -0.00011
Ca6 -0.00019 -0.00148 -0.00224
Ca7 0.00455 0.00411 -0.00174
Ca8 0.00194 -0.00111 -0.00424
Ca9 0.00030 0.00237 -0.00125
Ca10 0.00289 -0.00003 0.00004
Ag1 -0.00064 0.00008 -0.00062
Ag2 0.00080 0.00154 0.00044
Ag3 -0.00089 -0.00077 0.00025
Hg1 -0.00229 0.00046 0.00310

Ca1 moved by 0.01500 0.00000 0.00000
Na1 0.00154 -0.00456 -0.00056
Na2 -0.00016 -0.00012 0.00220
Cl1 0.00011 -0.00029 0.00002
Cl2 0.00061 -0.00092 -0.00355
Cl3 -0.00019 0.00063 -0.00065
Cl4 -0.00171 0.00071 0.00166
Cl5 -0.00027 0.00069 -0.00147
Cl6 0.03017 -0.00073 0.01073
Cl7 -0.00222 -0.00087 -0.00007
Cl8 0.00078 0.00042 -0.00200
Cl9 0.00553 0.00101 0.00358
Cl10 0.00657 0.00310 -0.00853
Cl11 0.00082 0.00007 0.00068
Cl12 -0.00037 0.00021 0.00018
Cl13 -0.00047 0.00054 -0.00045
Cl14 0.02287 -0.00695 0.00937
Cl15 0.00006 -0.00009 0.00055
Cl16 0.00038 -0.00080 -0.00102
Cl17 0.00039 -0.00079 -0.00018
Cl18 0.00075 0.00147 -0.00012
Cl19 -0.00130 0.00012 -0.00272
Cl20 -0.00055 0.00068 0.00057
Cl21 0.00209 -0.00209 -0.00073
Cl22 0.00069 0.00053 0.00021
Cl23 -0.00158 -0.00006 0.00129
Cl24 -0.00005 -0.00012 0.00173
Cl25 -0.00250 -0.00036 0.00097
Cl26 0.00740 0.00203 -0.00823
Cl27 0.00044 0.00087 -0.00104
Cl28 0.00089 0.00136 0.00056
K1 0.00067 -0.00060 0.00052
K2 -0.00123 -0.00041 0.00272
Ca1 -0.08675 -0.00378 -0.00100
Ca2 0.00004 -0.00014 0.00193
Ca3 0.00105 0.00733 0.00308
Ca4 -0.00003 -0.00101 0.00089
Ca5 -0.00006 -0.00070 -0.00040
Ca6 0.00023 -0.00020 -0.00142
Ca7 -0.00208 -0.00057 -0.00176
Ca8 -0.00004 0.00297 -0.00190
Ca9 0.00037 -0.00034 -0.00082
Ca10 0.01744 0.00227 -0.00589
Ag1 0.00091 -0.00502 -0.00095
Ag2 0.00161 0.00454 0.00261
Ag3 -0.00084 0.00206 -0.00008
Hg1 -0.00203 -0.00207 -0.00051

Ca1 moved by -0.01500 0.00000 0.00000
Na1 -0.00034 0.00537 0.00208
Na2 -0.00095 -0.00002 0.00161
Cl1 0.00108 -0.00007 -0.00018
Cl2 -0.00132 0.00011 -0.00125
Cl3 0.00035 0.00106 -0.00022
Cl4 0.00373 -0.00005 -0.00056
Cl5 -0.00062 0.00017 -0.00134
Cl6 -0.02867 -0.00028 -0.00979
Cl7 0.00096 0.00066 -0.00063
Cl8 -0.00068 -0.00078 0.00113
Cl9 -0.00492 -0.00340 -0.00082
Cl10 -0.00642 -0.00402 0.01152
Cl11 -0.00171 -0.00122 0.00276
Cl12 -0.00037 0.00062 0.00015
Cl13 0.00018 0.00053 -0.00056
Cl14 -0.02579 0.00678 -0.01044
Cl15 -0.00125 -0.00077 0.00087
Cl16 0.00015 -0.00036 -0.00210
Cl17 -0.00078 0.00056 -0.00231
Cl18 -0.00104 -0.00101 0.00003
Cl19 0.00094 -0.00005 -0.00131
Cl20 -0.00080 0.00066 0.00062
Cl21 -0.00272 0.00291 0.00057
Cl22 0.00036 0.00087 0.00003
Cl23 0.00126 0.00210 0.00154
Cl24 0.00027 0.00093 0.00165
Cl25 0.00249 -0.00006 0.00011
Cl26 -0.00683 -0.00442 0.00709
Cl27 0.00100 0.00031 -0.00150
Cl28 0.00072 0.00110 0.00032
K1 0.00035 -0.00058 0.00050
K2 0.00189 0.00067 -0.00074
Ca1 0.08547 0.00347 -0.00051
Ca2 -0.00073 -0.00085 0.00094
Ca3 -0.00080 -0.00560 -0.00743
Ca4 -0.00072 -0.00012 -0.00144
Ca5 0.00046 0.00041 0.00023
Ca6 -0.00061 -0.00195 -0.00162
Ca7 0.00190 0.00156 0.00368
Ca8 0.00217 -0.00356 -0.00085
Ca9 0.00047 0.00053 -0.00040
Ca10 -0.01598 -0.00207 0.00582
Ag1 -0.00224 0.00451 0.00110
Ag2 -0.00029 -0.00487 -0.00105
Ag3 0.00070 -0.00124 0.00024
Hg1 -0.00033 0.00146 0.00246

Ca1 moved by -0.00252 0.01479 0.00000
Na1 -0.00457 0.00454 0.00054
Na2 -0.00067 0.00039 0.00161
Cl1 0.00030 -0.00043 0.00048
Cl2 -0.00003 0.00038 -0.00364
Cl3 -0.00006 0.00053 -0.00118
Cl4 0.00231 0.00190 -0.00044
Cl5 -0.00013 0.00009 -0.00313
Cl6 -0.00625 0.00492 -0.00114
Cl7 -0.00200 -0.00085 -0.00025
Cl8 0.00025 0.00092 -0.00021
Cl9 -0.00053 0.03348 0.01265
Cl10 0.00393 0.00579 -0.00543
Cl11 0.00019 -0.00139 0.00403
Cl12 -0.00114 -0.00153 -0.00049
Cl13 0.00002 0.00016 -0.00050
Cl14 -0.00964 0.00599 -0.00333
Cl15 0.00009 0.00022 -0.00113
Cl16 0.00035 -0.00068 -0.00120
Cl17 -0.00020 0.00006 -0.00007
Cl18 0.00117 -0.00277 0.00110
Cl19 -0.00010 0.00023 -0.00074
Cl20 -0.00091 -0.00220 0.00080
Cl21 -0.00252 0.02805 0.00797
Cl22 0.00045 -0.00020 0.00015
Cl23 -0.00154 -0.00041 0.00182
Cl24 -0.00095 -0.00164 0.00092
Cl25 0.00089 -0.00005 -0.00051
Cl26 0.00175 0.00488 -0.00570
Cl27 0.00040 0.00090 -0.00083
Cl28 0.00173 -0.00188 0.00031
K1 0.00061 0.00000 0.00117
K2 0.00013 -0.00031 -0.00095
Ca1 0.01042 -0.08935 -0.00013
Ca2 -0.00005 0.00066 0.00258
Ca3 0.00637 -0.00148 0.00280
Ca4 -0.00090 -0.00126 -0.00261
Ca5 -0.00076 0.00981 0.00250
Ca6 0.00091 0.00298 -0.00191
Ca7 -0.00087 -0.00191 -0.00161
Ca8 0.00269 0.00346 -0.00545
Ca9 -0.00008 0.00077 0.00138
Ca10 -0.00091 -0.00305 0.00037
Ag1 -0.00410 0.00062 -0.00038
Ag2 0.00483 -0.00184 0.00259
Ag3 0.00112 0.00427 -0.00479
Hg1 -0.00202 -0.00277 0.00201

Ca1 moved by 0.00252 -0.01479 0.00000
Na1 0.00568 -0.00376 0.00096
Na2 -0.00044 -0.00054 0.00220
Cl1 0.00089 0.00007 -0.00065
Cl2 -0.00067 -0.00120 -0.00115
Cl3 0.00023 0.00117 0.00032
Cl4 -0.00031 -0.00128 0.00152
Cl5 -0.00077 0.00077 0.00033
Cl6 0.00518 -0.00591 0.00130
Cl7 0.00071 0.00069 -0.00045
Cl8 -0.00016 -0.00128 -0.00063
Cl9 0.00143 -0.03319 -0.00903
Cl10 -0.00388 -0.00658 0.00826
Cl11 -0.00110 0.00023 -0.00062
Cl12 0.00041 0.00236 0.00082
Cl13 -0.00032 0.00091 -0.00052
Cl14 0.00871 -0.00675 0.00321
Cl15 -0.00128 -0.00108 0.00252
Cl16 0.00019 -0.00047 -0.00193
Cl17 -0.00019 -0.00029 -0.00241
Cl18 -0.00144 0.00325 -0.00117
Cl19 -0.00026 -0.00016 -0.00332
Cl20 -0.00042 0.00355 0.00039
Cl21 0.00202 -0.02979 -0.00908
Cl22 0.00061 0.00160 0.00008
Cl23 0.00124 0.00242 0.00100
Cl24 0.00117 0.00245 0.00246
Cl25 -0.00089 -0.00034 0.00162
Cl26 -0.00121 -0.00738 0.00475
Cl27 0.00104 0.00029 -0.00170
Cl28 -0.00013 0.00433 0.00059
K1 0.00041 -0.00117 -0.00015
K2 0.00053 0.00055 0.00295
Ca1 -0.01133 0.08959 -0.00156
Ca2 -0.00064 -0.00164 0.00030
Ca3 -0.00604 0.00309 -0.00718
Ca4 0.00015 0.00015 0.00207
Ca5 0.00116 -0.01019 -0.00270
Ca6 -0.00129 -0.00512 -0.00113
Ca7 0.00071 0.00287 0.00352
Ca8 -0.00059 -0.00406 0.00275
Ca9 0.00091 -0.00058 -0.00261
Ca10 0.00230 0.00318 -0.00028
Ag1 0.00282 -0.00107 0.00055
Ag2 -0.00357 0.00157 -0.00102
Ag3 -0.00124 -0.00344 0.00490
Hg1 -0.00032 0.00219 -0.00006

Ca1 moved by -0.00135 -0.00457 0.01422
Na1 0.00087 -0.00050 -0.00145
Na2 -0.00071 -0.00039 0.00313
Cl1 0.00154 0.00082 -0.00136
Cl2 -0.00128 -0.00135 -0.00405
Cl3 0.00010 0.00028 -0.00103
Cl4 0.00148 -0.00129 0.00169
Cl5 -0.00067 -0.00073 -0.00192
Cl6 0.00344 -0.00154 0.00771
Cl7 -0.00037 0.00137 0.00102
Cl8 -0.00140 0.00000 -0.00195
Cl9 0.00089 -0.00474 0.00539
Cl10 -0.01487 -0.01046 0.03459
Cl11 -0.00188 0.00071 0.00140
Cl12 -0.00043 0.00048 0.00045
Cl13 0.00060 0.00090 -0.00169
Cl14 0.00932 -0.00367 0.00659
Cl15 -0.00062 -0.00216 -0.00011
Cl16 0.00028 0.00016 -0.00456
Cl17 -0.00074 0.00199 -0.00512
Cl18 -0.00057 0.00177 -0.00002
Cl19 0.00033 0.00061 -0.00437
Cl20 -0.00075 0.00142 0.00166
Cl21 -0.00043 0.00127 0.00273
Cl22 0.00050 0.00125 -0.00106
Cl23 0.00106 0.00194 0.00354
Cl24 0.00011 0.00029 0.00188
Cl25 0.00055 -0.00101 0.00082
Cl26 -0.00799 -0.01075 0.02451
Cl27 0.00188 0.00023 -0.00317
Cl28 0.00099 0.00150 0.00099
K1 0.00048 -0.00018 0.00113
K2 0.00203 -0.00119 0.00482
Ca1 0.00839 0.02911 -0.08465
Ca2 -0.00033 -0.00059 0.00339
Ca3 0.00193 0.00476 -0.00217
Ca4 0.00020 -0.00184 0.00305
Ca5 0.00022 -0.00111 -0.00089
Ca6 -0.00031 -0.00270 -0.00295
Ca7 0.00205 0.00265 0.01190
Ca8 0.00006 -0.01073 0.00032
Ca9 -0.00014 0.00162 0.00103
Ca10 -0.00459 0.00041 -0.00287
Ag1 -0.00017 -0.00078 -0.00215
Ag2 0.00076 0.00194 -0.00067
Ag3 -0.00013 -0.00415 -0.00094
Hg1 -0.00169 0.00436 0.00542

Ca1 moved by 0.00135 0.00457 -0.01422
Na1 0.00034 0.00123 0.00296
Na2 -0.00040 0.00025 0.00070
Cl1 -0.00035 -0.00116 0.00119
Cl2 0.00059 0.00055 -0.00076
Cl3 0.00006 0.00141 0.00017
Cl4 0.00051 0.00194 -0.00064
Cl5 -0.00022 0.00160 -0.00090
Cl6 -0.00447 0.00051 -0.00760
Cl7 -0.00091 -0.00156 -0.00174
Cl8 0.00147 -0.00037 0.00110
Cl9 -0.00026 0.00235 -0.00262
Cl10 0.01386 0.00866 -0.02914
Cl11 0.00095 -0.00186 0.00205
Cl12 -0.00030 0.00033 -0.00012
Cl13 -0.00090 0.00018 0.00067
Cl14 -0.01028 0.00299 -0.00660
Cl15 -0.00057 0.00127 0.00152
Cl16 0.00024 -0.00133 0.00142
Cl17 0.00034 -0.00221 0.00263
Cl18 0.00030 -0.00130 -0.00007
Cl19 -0.00069 -0.00054 0.00031
Cl20 -0.00059 -0.00007 -0.00047
Cl21 -0.00017 -0.00042 -0.00284
Cl22 0.00055 0.00016 0.00130
Cl23 -0.00136 0.00008 -0.00068
Cl24 0.00011 0.00053 0.00151
Cl25 -0.00054 0.00061 0.00030
Cl26 0.00948 0.00905 -0.02754
Cl27 -0.00043 0.00093 0.00062
Cl28 0.00061 0.00095 -0.00011
K1 0.00054 -0.00099 -0.00010
K2 -0.00140 0.00146 -0.00286
Ca1 -0.00892 -0.02857 0.08214
Ca2 -0.00035 -0.00040 -0.00052
Ca3 -0.00163 -0.00309 -0.00228
Ca4 -0.00094 0.00071 -0.00360
Ca5 0.00017 0.00081 0.00073
Ca6 -0.00006 0.00056 -0.00009
Ca7 -0.00220 -0.00164 -0.00988
Ca8 0.00204 0.01000 -0.00306
Ca9 0.00096 -0.00142 -0.00227
Ca10 0.00610 -0.00028 0.00299
Ag1 -0.00115 0.00033 0.00229
Ag2 0.00055 -0.00222 0.00227
Ag3 0.00000 0.00500 0.00112
Hg1 -0.00065 -0.00501 -0.00350

Ca2 moved by 0.01500 0.00000 0.00000
Na1 0.00068 0.00009 0.00032
Na2 -0.00069 -0.00057 0.00204
Cl1 0.00769 0.00196 -0.00217
Cl2 0.00374 0.00197 0.00587
Cl3 0.00496 0.00021 -0.00061
Cl4 0.00141 0.00035 0.00169
Cl5 -0.00175 0.00031 -0.00276
Cl6 -0.00049 -0.00044 0.00016
Cl7 -0.00032 -0.00032 -0.00061
Cl8 -0.00004 0.00066 -0.00048
Cl9 -0.00009 -0.00128 0.00115
Cl10 -0.00015 -0.00102 0.00135
Cl11 -0.00238 -0.00033 0.00053
Cl12 0.00025 0.00081 0.00014
Cl13 0.03339 -0.00281 -0.00738
Cl14 -0.00014 -0.00074 -0.00022
Cl15 -0.00216 -0.00126 0.00072
Cl16 0.00013 -0.00083 -0.00162
Cl17 -0.00198 -0.00069 -0.00177
Cl18 -0.00022 0.00044 0.00004
Cl19 0.00029 0.00121 -0.00107
Cl20 -0.00039 0.00077 0.00233
Cl21 -0.00093 0.00020 -0.00049
Cl22 0.03512 -0.00076 -0.01015
Cl23 0.00063 0.00104 0.00195
Cl24 0.00512 0.00282 0.00856
Cl25 0.00111 0.00064 0.00145
Cl26 0.00003 -0.00135 -0.00052
Cl27 0.00058 0.00130 -0.00152
Cl28 0.00033 0.00123 0.00022
K1 0.00167 0.00308 -0.00285
K2 -0.00002 0.00108 0.00136
Ca1 -0.00007 0.00051 -0.00077
Ca2 -0.09964 0.00383 0.00672
Ca3 -0.00123 0.00344 -0.00228
Ca4 0.00181 -0.01184 0.00235
Ca5 0.00073 -0.00030 -0.00018
Ca6 -0.00217 -0.00221 0.00016
Ca7 0.00028 0.00122 0.00088
Ca8 0.00299 0.00766 -0.00613
Ca9 0.00478 -0.01077 0.00052
Ca10 0.00061 0.00004 -0.00082
Ag1 -0.00075 -0.00033 0.00007
Ag2 -0.00023 -0.00056 0.00203
Ag3 0.00013 0.00049 0.00018
Hg1 0.00737 0.00104 0.00163

Ca2 moved by -0.01500 0.00000 0.00000
Na1 0.00051 0.00065 0.00118
Na2 -0.00043 0.00045 0.00176
Cl1 -0.00657 -0.00256 0.00207
Cl2 -0.00453 -0.00277 -0.01063
Cl3 -0.00480 0.00167 -0.00030
Cl4 0.00059 0.00029 -0.00063
Cl5 0.00086 0.00054 -0.00006
Cl6 -0.00045 -0.00061 0.00003
Cl7 -0.00095 0.00013 -0.00011
Cl8 0.00012 -0.00105 -0.00037
Cl9 0.00072 -0.00089 0.00168
Cl10 0.00022 0.00017 0.00148
Cl11 0.00148 -0.00084 0.00293
Cl12 -0.00098 0.00000 0.00020
Cl13 -0.03665 0.00445 0.00719
Cl14 -0.00065 0.00009 0.00016
Cl15 0.00097 0.00042 0.00070
Cl16 0.00040 -0.00033 -0.00151
Cl17 0.00159 0.00045 -0.00073
Cl18 -0.00005 0.00004 -0.00012
Cl19 -0.00066 -0.00116 -0.00298
Cl20 -0.00094 0.00058 -0.00111
Cl21 0.00036 0.00044 0.00028
Cl22 -0.03138 0.00203 0.00959
Cl23 -0.00093 0.00098 0.00088
Cl24 -0.00481 -0.00201 -0.00519
Cl25 -0.00110 -0.00104 -0.00034
Cl26 0.00053 -0.00109 -0.00046
Cl27 0.00087 -0.00011 -0.00103
Cl28 0.00126 0.00123 0.00067
K1 -0.00063 -0.00429 0.00391
K2 0.00067 -0.00084 0.00062
Ca1 -0.00083 -0.00022 -0.00110
Ca2 0.09926 -0.00528 -0.00392
Ca3 0.00156 -0.00174 -0.00210
Ca4 -0.00254 0.01087 -0.00293
Ca5 -0.00034 -0.00003 0.00000
Ca6 0.00178 0.00006 -0.00317
Ca7 -0.00044 -0.00023 0.00107
Ca8 -0.00090 -0.00821 0.00333
Ca9 -0.00396 0.01082 -0.00175
Ca10 0.00080 0.00011 0.00088
Ag1 -0.00055 -0.00015 0.00008
Ag2 0.00153 0.00026 -0.00047
Ag3 -0.00026 0.00035 -0.00003
Hg1 -0.00971 -0.00164 0.00033

Ca2 moved by -0.00252 0.01479 0.00000
Na1 0.00035 0.00037 0.00167
Na2 -0.00083 0.00379 -0.00001
Cl1 0.00158 0.03672 -0.00781
Cl2 0.00044 0.00385 0.00153
Cl3 -0.00044 0.02977 -0.00629
Cl4 0.00132 0.00066 0.00018
Cl5 0.00074 0.00224 0.00041
Cl6 -0.00052 -0.00170 -0.00076
Cl7 -0.00062 -0.00086 -0.00116
Cl8 0.00013 -0.00478 -0.00018
Cl9 -0.00013 -0.00167 0.00033
Cl10 -0.00069 -0.00209 0.00182
Cl11 0.00054 -0.00043 0.00325
Cl12 -0.00016 0.00145 0.00187
Cl13 -0.01089 0.00772 0.00040
Cl14 -0.00046 -0.00092 -0.00061
Cl15 -0.00180 -0.00172 0.00067
Cl16 -0.00039 -0.00187 -0.00102
Cl17 -0.00097 -0.00092 -0.00153
Cl18 -0.00013 -0.00031 -0.00020
Cl19 0.00056 -0.00147 -0.00431
Cl20 -0.00036 0.00173 0.00076
Cl21 -0.00064 0.00078 -0.00007
Cl22 -0.00553 0.00881 0.00050
Cl23 0.00000 0.00179 0.00383
Cl24 0.00257 0.00666 0.00620
Cl25 0.00123 -0.00134 -0.00197
Cl26 0.00018 -0.00179 -0.00126
Cl27 0.00191 -0.00299 -0.00089
Cl28 0.00053 0.00188 0.00059
K1 0.00402 -0.00162 -0.00247
K2 0.00167 0.00275 0.00423
Ca1 -0.00016 0.00129 -0.00064
Ca2 0.02082 -0.10046 -0.00047
Ca3 0.00334 0.00677 0.00539
Ca4 -0.01239 0.00794 -0.00020
Ca5 -0.00019 -0.00074 -0.00103
Ca6 -0.00085 -0.00339 -0.00032
Ca7 0.00064 0.00452 0.00143
Ca8 0.00831 -0.00315 -0.00586
Ca9 -0.01085 0.00434 -0.00002
Ca10 0.00042 0.00071 0.00192
Ag1 -0.00087 -0.00013 -0.00055
Ag2 0.00049 -0.00069 0.00097
Ag3 0.00009 0.00072 0.00023
Hg1 -0.00201 -0.00221 0.00149

Ca2 moved by 0.00252 -0.01479 0.00000
Na1 0.00084 0.00038 -0.00017
Na2 -0.00029 -0.00394 0.00384
Cl1 -0.00019 -0.03443 0.00695
Cl2 -0.00116 -0.00474 -0.00648
Cl3 0.00072 -0.03066 0.00588
Cl4 0.00069 -0.00001 0.00090
Cl5 -0.00165 -0.00141 -0.00322
Cl6 -0.00042 0.00066 0.00096
Cl7 -0.00064 0.00067 0.00044
Cl8 -0.00004 0.00442 -0.00067
Cl9 0.00076 -0.00051 0.00251
Cl10 0.00074 0.00124 0.00101
Cl11 -0.00143 -0.00072 0.00019
Cl12 -0.00056 -0.00063 -0.00156
Cl13 0.01048 -0.00670 -0.00139
Cl14 -0.00034 0.00027 0.00055
Cl15 0.00063 0.00085 0.00075
Cl16 0.00092 0.00071 -0.00212
Cl17 0.00056 0.00071 -0.00097
Cl18 -0.00015 0.00079 0.00011
Cl19 -0.00090 0.00154 0.00024
Cl20 -0.00098 -0.00037 0.00042
Cl21 0.00006 -0.00014 -0.00013
Cl22 0.00644 -0.00738 -0.00022
Cl23 -0.00031 0.00022 -0.00097
Cl24 -0.00234 -0.00579 -0.00276
Cl25 -0.00125 0.00094 0.00311
Cl26 0.00037 -0.00063 0.00028
Cl27 -0.00047 0.00416 -0.00166
Cl28 0.00106 0.00058 0.00029
K1 -0.00302 0.00048 0.00351
K2 -0.00099 -0.00248 -0.00220
Ca1 -0.00074 -0.00100 -0.00124
Ca2 -0.02154 0.09942 0.00372
Ca3 -0.00308 -0.00512 -0.00988
Ca4 0.01147 -0.00899 -0.00035
Ca5 0.00059 0.00041 0.00086
Ca6 0.00047 0.00124 -0.00269
Ca7 -0.00079 -0.00354 0.00052
Ca8 -0.00614 0.00247 0.00308
Ca9 0.01183 -0.00418 -0.00123
Ca10 0.00099 -0.00058 -0.00186
Ag1 -0.00044 -0.00034 0.00070
Ag2 0.00081 0.00041 0.00058
Ag3 -0.00022 0.00011 -0.00008
Hg1 -0.00035 0.00159 0.00042

Ca2 moved by -0.00135 -0.00457 0.01422
Na1 0.00044 0.00113 0.00154
Na2 -0.00040 -0.00136 0.00237
Cl1 -0.00265 -0.01863 0.00842
Cl2 0.00372 0.00432 0.02732
Cl3 -0.00066 -0.01364 0.00712
Cl4 0.00149 0.00006 -0.00118
Cl5 -0.00089 0.00189 -0.00138
Cl6 -0.00045 -0.00097 -0.00075
Cl7 -0.00044 -0.00158 -0.00210
Cl8 0.00001 0.00080 0.00023
Cl9 -0.00050 -0.00226 0.00016
Cl10 0.00050 0.00053 0.00108
Cl11 -0.00094 -0.00002 0.00159
Cl12 -0.00023 0.00171 -0.00236
Cl13 -0.01112 -0.00151 0.00564
Cl14 -0.00036 -0.00136 -0.00123
Cl15 -0.00055 -0.00040 0.00188
Cl16 0.00056 0.00002 -0.00148
Cl17 0.00064 -0.00022 0.00042
Cl18 -0.00018 0.00021 -0.00066
Cl19 -0.00024 -0.00064 -0.00100
Cl20 0.00042 0.00079 -0.00134
Cl21 -0.00097 0.00068 -0.00174
Cl22 -0.00918 -0.00259 0.00788
Cl23 -0.00041 0.00273 -0.00122
Cl24 0.00736 0.00339 0.02322
Cl25 0.00039 -0.00118 0.00175
Cl26 -0.00018 -0.00239 -0.00197
Cl27 0.00021 0.00167 -0.00070
Cl28 -0.00019 0.00173 -0.00116
K1 -0.00343 -0.00409 0.00342
K2 0.00020 0.00223 -0.00067
Ca1 -0.00013 0.00091 0.00133
Ca2 0.01205 0.02841 -0.08072
Ca3 -0.00030 0.00760 -0.00639
Ca4 0.00538 -0.00055 -0.00474
Ca5 0.00081 -0.00156 0.00302
Ca6 -0.00212 -0.00319 0.00773
Ca7 -0.00048 -0.00030 -0.00014
Ca8 -0.00538 -0.00487 0.00221
Ca9 0.00365 0.00193 -0.00531
Ca10 0.00057 0.00184 0.00137
Ag1 -0.00017 -0.00096 0.00178
Ag2 -0.00045 -0.00127 0.00579
Ag3 0.00015 0.00066 0.00118
Hg1 0.00442 0.00029 -0.00021

Ca2 moved by 0.00135 0.00457 -0.01422
Na1 0.00075 -0.00038 -0.00003
Na2 -0.00071 0.00123 0.00144
Cl1 0.00389 0.01897 -0.00860
Cl2 -0.00383 -0.00462 -0.03038
Cl3 0.00085 0.01493 -0.00804
Cl4 0.00052 0.00057 0.00226
Cl5 0.00000 -0.00103 -0.00141
Cl6 -0.00049 -0.00007 0.00094
Cl7 -0.00083 0.00140 0.00140
Cl8 0.00007 -0.00117 -0.00108
Cl9 0.00114 0.00009 0.00267
Cl10 -0.00044 -0.00138 0.00174
Cl11 0.00004 -0.00114 0.00183
Cl12 -0.00050 -0.00088 0.00269
Cl13 0.01080 0.00261 -0.00674
Cl14 -0.00044 0.00070 0.00116
Cl15 -0.00063 -0.00048 -0.00047
Cl16 -0.00003 -0.00117 -0.00164
Cl17 -0.00105 0.00000 -0.00291
Cl18 -0.00009 0.00027 0.00058
Cl19 -0.00012 0.00071 -0.00303
Cl20 -0.00177 0.00056 0.00253
Cl21 0.00038 -0.00004 0.00153
Cl22 0.01032 0.00398 -0.00756
Cl23 0.00010 -0.00073 0.00407
Cl24 -0.00759 -0.00312 -0.02120
Cl25 -0.00041 0.00078 -0.00066
Cl26 0.00073 -0.00004 0.00098
Cl27 0.00123 -0.00050 -0.00184
Cl28 0.00180 0.00073 0.00205
K1 0.00439 0.00287 -0.00238
K2 0.00046 -0.00197 0.00264
Ca1 -0.00077 -0.00062 -0.00319
Ca2 -0.01308 -0.02968 0.08328
Ca3 0.00060 -0.00595 0.00203
Ca4 -0.00611 -0.00061 0.00421
Ca5 -0.00041 0.00123 -0.00320
Ca6 0.00173 0.00104 -0.01081
Ca7 0.00032 0.00130 0.00208
Ca8 0.00758 0.00429 -0.00495
Ca9 -0.00285 -0.00170 0.00407
Ca10 0.00084 -0.00169 -0.00133
Ag1 -0.00115 0.00048 -0.00162
Ag2 0.00174 0.00098 -0.00420
Ag3 -0.00029 0.00017 -0.00104
Hg1 -0.00671 -0.00090 0.00211

Ca3 moved by 0.01500 0.00000 0.00000
Na1 0.00571 0.00141 -0.00257
Na2 -0.00067 -0.00093 0.00252
Cl1 0.00062 -0.00043 -0.00006
Cl2 -0.00077 -0.00081 -0.00284
Cl3 0.00418 -0.00035 -0.00143
Cl4 0.00114 0.00049 0.00070
Cl5 -0.00144 0.00040 -0.00160
Cl6 0.00435 -0.00171 -0.00079
Cl7 0.00154 -0.00092 0.00254
Cl8 0.00431 -0.00145 0.00009
Cl9 0.00716 -0.00296 0.00274
Cl10 -0.00140 -0.00269 0.00137
Cl11 -0.00031 -0.00056 0.00164
Cl12 -0.00045 0.00028 -0.00013
Cl13 0.00043 0.00103 -0.00056
Cl14 -0.00203 -0.00016 0.00027
Cl15 0.00069 -0.00236 -0.00052
Cl16 0.00077 -0.00102 -0.00021
Cl17 -0.00004 -0.00073 -0.00128
Cl18 -0.00165 0.00079 -0.00084
Cl19 -0.00011 0.00008 -0.00177
Cl20 -0.00129 -0.00011 0.00100
Cl21 -0.00027 -0.00023 -0.00026
Cl22 -0.00026 -0.00074 -0.00022
Cl23 -0.00020 0.00081 0.00138
Cl24 0.00313 0.00101 0.00186
Cl25 0.03261 -0.00370 -0.00543
Cl26 0.00103 -0.00230 -0.00147
Cl27 -0.00169 0.00127 -0.00196
Cl28 0.00113 0.00197 0.00051
K1 -0.00088 -0.00109 -0.00058
K2 0.00056 0.00023 0.00122
Ca1 0.00049 0.00657 0.00309
Ca2 -0.00175 0.00251 0.00179
Ca3 -0.06909 -0.00132 -0.00296
Ca4 -0.00050 -0.00091 -0.00002
Ca5 0.00101 -0.00053 -0.00040
Ca6 -0.00136 0.00052 -0.00209
Ca7 0.00187 0.00790 -0.00318
Ca8 0.00117 0.00113 -0.00148
Ca9 0.01440 0.00228 0.00861
Ca10 0.00008 -0.00108 -0.00171
Ag1 -0.00067 -0.00070 -0.00011
Ag2 0.00064 -0.00012 0.00086
Ag3 -0.00145 -0.00083 0.00293
Hg1 -0.00075 0.00006 0.00135

Ca3 moved by -0.01500 0.00000 0.00000
Na1 -0.00450 -0.00064 0.00402
Na2 -0.00046 0.00079 0.00129
Cl1 0.00058 0.00008 -0.00011
Cl2 0.00008 0.00000 -0.00195
Cl3 -0.00394 0.00205 0.00061
Cl4 0.00087 0.00015 0.00036
Cl5 0.00055 0.00045 -0.00121
Cl6 -0.00531 0.00070 0.00100
Cl7 -0.00279 0.00072 -0.00324
Cl8 -0.00425 0.00112 -0.00097
Cl9 -0.00714 0.00091 -0.00045
Cl10 0.00146 0.00189 0.00146
Cl11 -0.00061 -0.00060 0.00180
Cl12 -0.00027 0.00054 0.00046
Cl13 -0.00074 0.00003 -0.00045
Cl14 0.00124 -0.00049 -0.00032
Cl15 -0.00260 0.00161 0.00240
Cl16 -0.00024 -0.00014 -0.00293
Cl17 -0.00037 0.00051 -0.00121
Cl18 0.00137 -0.00031 0.00076
Cl19 -0.00024 -0.00002 -0.00226
Cl20 -0.00004 0.00145 0.00020
Cl21 -0.00032 0.00088 0.00005
Cl22 0.00133 0.00212 0.00045
Cl23 -0.00010 0.00121 0.00145
Cl24 -0.00290 -0.00036 0.00152
Cl25 -0.02975 0.00323 0.00622
Cl26 -0.00049 -0.00012 0.00049
Cl27 0.00314 -0.00008 -0.00061
Cl28 0.00047 0.00048 0.00037
K1 0.00191 -0.00008 0.00161
K2 0.00009 0.00002 0.00077
Ca1 -0.00135 -0.00633 -0.00500
Ca2 0.00104 -0.00352 0.00105
Ca3 0.06774 0.00289 -0.00115
Ca4 -0.00024 -0.00017 -0.00055
Ca5 -0.00061 0.00020 0.00022
Ca6 0.00096 -0.00266 -0.00091
Ca7 -0.00199 -0.00698 0.00518
Ca8 0.00095 -0.00178 -0.00126
Ca9 -0.01354 -0.00204 -0.00970
Ca10 0.00131 0.00121 0.00178
Ag1 -0.00064 0.00025 0.00027
Ag2 0.00064 -0.00018 0.00072
Ag3 0.00132 0.00167 -0.00280
Hg1 -0.00159 -0.00067 0.00060

Ca3 moved by -0.00252 0.01479 0.00000
Na1 -0.00009 -0.00056 0.00108
Na2 -0.00132 -0.00203 -0.00029
Cl1 0.00109 -0.00286 -0.00062
Cl2 -0.00070 -0.00102 -0.00392
Cl3 -0.00167 0.00609 -0.00127
Cl4 0.00159 -0.00097 -0.00118
Cl5 -0.00057 0.00023 -0.00165
Cl6 -0.00268 0.00695 0.00111
Cl7 -0.00165 0.00354 0.00228
Cl8 -0.00280 0.00680 -0.00321
Cl9 -0.00246 0.00511 0.00017
Cl10 -0.00160 -0.00188 0.00121
Cl11 -0.00086 -0.00273 0.00151
Cl12 -0.00073 -0.00003 0.00067
Cl13 0.00143 -0.00180 -0.00166
Cl14 0.00026 0.00003 -0.00032
Cl15 -0.00224 0.00523 0.00172
Cl16 -0.00022 0.00036 0.00024
Cl17 -0.00138 -0.00184 -0.00081
Cl18 -0.00008 0.00060 0.00057
Cl19 0.00018 -0.00058 -0.00090
Cl20 -0.00188 -0.00003 0.00108
Cl21 -0.00112 -0.00105 -0.00093
Cl22 -0.00098 0.00001 -0.00051
Cl23 -0.00014 -0.00151 0.00189
Cl24 -0.00234 0.02580 0.00044
Cl25 -0.00576 0.00417 0.00227
Cl26 -0.00065 -0.00042 -0.00156
Cl27 0.00119 0.00189 -0.00095
Cl28 0.00186 0.00033 0.00153
K1 0.00020 -0.00050 0.00141
K2 0.00027 0.00031 0.00086
Ca1 0.00575 -0.00211 0.00269
Ca2 0.00247 0.00539 0.01077
Ca3 0.00951 -0.06395 -0.00224
Ca4 -0.00158 0.00831 -0.00133
Ca5 0.00019 0.00070 -0.00045
Ca6 0.00286 0.00318 -0.01027
Ca7 0.00735 -0.00238 -0.00279
Ca8 0.00249 0.00339 -0.00097
Ca9 -0.00013 -0.00264 -0.00222
Ca10 -0.00109 -0.00286 0.00442
Ag1 -0.00124 0.00389 0.00096
Ag2 0.00044 0.00050 0.00105
Ag3 -0.00007 0.00023 -0.00180
Hg1 -0.00107 0.00071 0.00190

Ca3 moved by 0.00252 -0.01479 0.00000
Na1 0.00128 0.00129 0.00044
Na2 0.00021 0.00191 0.00412
Cl1 0.00010 0.00251 0.00045
Cl2 0.00001 0.00021 -0.00089
Cl3 0.00184 -0.00434 0.00043
Cl4 0.00042 0.00162 0.00225
Cl5 -0.00032 0.00064 -0.00114
Cl6 0.00182 -0.00862 -0.00146
Cl7 0.00037 -0.00370 -0.00299
Cl8 0.00292 -0.00803 0.00296
Cl9 0.00307 -0.00729 0.00261
Cl10 0.00168 0.00102 0.00162
Cl11 -0.00003 0.00158 0.00193
Cl12 0.00000 0.00086 -0.00032
Cl13 -0.00172 0.00287 0.00062
Cl14 -0.00106 -0.00070 0.00026
Cl15 0.00102 -0.00612 -0.00028
Cl16 0.00076 -0.00153 -0.00338
Cl17 0.00099 0.00161 -0.00169
Cl18 -0.00020 -0.00012 -0.00066
Cl19 -0.00054 0.00065 -0.00315
Cl20 0.00053 0.00139 0.00012
Cl21 0.00053 0.00170 0.00072
Cl22 0.00202 0.00142 0.00074
Cl23 -0.00017 0.00352 0.00095
Cl24 0.00269 -0.02275 0.00273
Cl25 0.00565 -0.00450 -0.00115
Cl26 0.00121 -0.00203 0.00058
Cl27 0.00025 -0.00074 -0.00159
Cl28 -0.00025 0.00212 -0.00063
K1 0.00083 -0.00068 -0.00039
K2 0.00038 -0.00006 0.00114
Ca1 -0.00668 0.00245 -0.00456
Ca2 -0.00311 -0.00636 -0.00779
Ca3 -0.00930 0.06467 -0.00203
Ca4 0.00084 -0.00946 0.00080
Ca5 0.00021 -0.00104 0.00025
Ca6 -0.00320 -0.00530 0.00714
Ca7 -0.00755 0.00343 0.00474
Ca8 -0.00037 -0.00403 -0.00178
Ca9 0.00095 0.00281 0.00094
Ca10 0.00251 0.00302 -0.00438
Ag1 -0.00007 -0.00437 -0.00081
Ag2 0.00084 -0.00080 0.00053
Ag3 -0.00007 0.00059 0.00196
Hg1 -0.00128 -0.00133 0.00004

Ca3 moved by -0.00135 -0.00457 0.01422
Na1 0.00077 -0.00007 0.00097
Na2 0.00015 -0.00129 0.00643
Cl1 0.00001 0.00058 0.00066
Cl2 -0.00068 -0.00120 -0.00353
Cl3 -0.00052 -0.00204 0.00559
Cl4 0.00118 -0.00052 -0.00106
Cl5 -0.00072 -0.00040 -0.00356
Cl6 -0.00138 0.00011 0.00435
Cl7 0.00090 0.00120 -0.00593
Cl8 0.00122 -0.00539 0.00612
Cl9 0.00412 -0.00420 0.00691
Cl10 0.00057 0.00004 0.00441
Cl11 -0.00071 -0.00002 0.00382
Cl12 -0.00027 0.00097 -0.00199
Cl13 0.00008 0.00028 -0.00054
Cl14 -0.00060 -0.00138 -0.00096
Cl15 -0.00181 -0.00065 0.00534
Cl16 0.00082 0.00009 -0.00574
Cl17 0.00081 0.00182 -0.00158
Cl18 -0.00023 0.00084 -0.00169
Cl19 -0.00018 0.00080 -0.00530
Cl20 -0.00011 0.00180 0.00071
Cl21 -0.00062 -0.00054 -0.00064
Cl22 0.00064 -0.00064 0.00130
Cl23 0.00032 0.00171 0.00174
Cl24 0.00071 -0.00906 0.00833
Cl25 -0.00618 -0.00025 0.00778
Cl26 -0.00004 -0.00207 -0.00270
Cl27 0.00057 0.00144 -0.00191
Cl28 0.00011 0.00221 -0.00054
K1 -0.00033 0.00037 0.00345
K2 0.00046 -0.00018 0.00239
Ca1 0.00249 0.00558 -0.00027
Ca2 -0.00110 0.00459 -0.00337
Ca3 0.00641 0.02099 -0.04372
Ca4 0.00031 -0.00729 0.00023
Ca5 0.00057 -0.00103 0.00213
Ca6 -0.00144 -0.00671 0.00131
Ca7 -0.00733 -0.00487 0.00462
Ca8 0.00067 -0.00140 -0.00363
Ca9 0.00108 0.00124 -0.00400
Ca10 -0.00035 0.00291 0.00534
Ag1 -0.00055 0.00149 0.00010
Ag2 0.00043 0.00030 0.00161
Ag3 0.00067 -0.00105 0.00450
Hg1 -0.00090 0.00089 0.00252

Ca3 moved by 0.00135 0.00457 -0.01422
Na1 0.00044 0.00080 0.00056
Na2 -0.00125 0.00114 -0.00259
Cl1 0.00117 -0.00093 -0.00082
Cl2 -0.00001 0.00038 -0.00127
Cl3 0.00085 0.00387 -0.00595
Cl4 0.00082 0.00116 0.00212
Cl5 -0.00017 0.00125 0.00076
Cl6 0.00045 -0.00132 -0.00427
Cl7 -0.00220 -0.00141 0.00530
Cl8 -0.00110 0.00426 -0.00652
Cl9 -0.00391 0.00209 -0.00440
Cl10 -0.00051 -0.00089 -0.00157
Cl11 -0.00019 -0.00113 -0.00037
Cl12 -0.00046 -0.00016 0.00231
Cl13 -0.00038 0.00080 -0.00048
Cl14 -0.00020 0.00073 0.00088
Cl15 0.00034 -0.00019 -0.00376
Cl16 -0.00028 -0.00125 0.00260
Cl17 -0.00120 -0.00203 -0.00091
Cl18 -0.00006 -0.00036 0.00160
Cl19 -0.00018 -0.00072 0.00126
Cl20 -0.00123 -0.00045 0.00047
Cl21 0.00003 0.00118 0.00042
Cl22 0.00041 0.00205 -0.00105
Cl23 -0.00063 0.00030 0.00109
Cl24 -0.00047 0.01017 -0.00492
Cl25 0.00615 -0.00016 -0.00658
Cl26 0.00060 -0.00036 0.00170
Cl27 0.00087 -0.00028 -0.00063
Cl28 0.00149 0.00023 0.00142
K1 0.00135 -0.00154 -0.00241
K2 0.00019 0.00043 -0.00039
Ca1 -0.00337 -0.00529 -0.00156
Ca2 0.00041 -0.00557 0.00619
Ca3 -0.00545 -0.01884 0.03839
Ca4 -0.00105 0.00613 -0.00078
Ca5 -0.00017 0.00070 -0.00230
Ca6 0.00106 0.00465 -0.00430
Ca7 0.00708 0.00582 -0.00266
Ca8 0.00145 0.00077 0.00088
Ca9 -0.00025 -0.00105 0.00269
Ca10 0.00176 -0.00283 -0.00528
Ag1 -0.00076 -0.00194 0.00006
Ag2 0.00085 -0.00060 -0.00003
Ag3 -0.00084 0.00189 -0.00435
Hg1 -0.00145 -0.00150 -0.00058

Ca4 moved by 0.01500 0.00000 0.00000
Na1 0.00073 0.00047 0.00085
Na2 -0.00114 0.00119 0.00201
Cl1 0.02358 -0.00063 -0.00365
Cl2 -0.00178 0.00028 -0.00427
Cl3 0.00007 0.00192 -0.00046
Cl4 0.00159 0.00056 0.00080
Cl5 -0.00062 -0.00007 -0.00169
Cl6 -0.00004 0.00004 -0.00018
Cl7 -0.00035 -0.00030 -0.00054
Cl8 0.00379 -0.00077 -0.00051
Cl9 0.00036 -0.00089 0.00147
Cl10 -0.00127 0.00010 0.00007
Cl11 0.00722 0.00398 0.01197
Cl12 -0.00042 0.00057 0.00026
Cl13 0.00530 0.00322 -0.00235
Cl14 -0.00088 -0.00025 -0.00041
Cl15 -0.00068 0.00036 0.00059
Cl16 0.00085 0.00021 -0.00055
Cl17 0.02032 -0.00100 -0.00612
Cl18 -0.00056 -0.00001 -0.00032
Cl19 0.00346 0.00176 0.00116
Cl20 -0.00123 0.00046 0.00047
Cl21 -0.00120 0.00035 -0.00064
Cl22 -0.00184 0.00087 0.00008
Cl23 0.00013 0.00087 0.00331
Cl24 0.00039 0.00170 0.00254
Cl25 0.00001 -0.00019 0.00057
Cl26 0.00060 -0.00123 0.00005
Cl27 -0.00125 -0.00025 -0.00104
Cl28 0.00112 0.00081 0.00017
K1 0.00039 -0.00085 0.00064
K2 0.00486 0.00077 0.00290
Ca1 -0.00010 -0.00032 -0.00045
Ca2 0.00181 -0.01229 0.00395
Ca3 0.00002 -0.00044 -0.00189
Ca4 -0.07973 0.00607 -0.01116
Ca5 0.00063 0.00024 0.00031
Ca6 -0.00033 -0.00137 -0.00239
Ca7 0.00408 -0.00931 0.00144
Ca8 0.01413 0.00163 0.00077
Ca9 0.00063 0.00057 -0.00076
Ca10 -0.00058 -0.00095 0.00216
Ag1 -0.00252 -0.00111 0.00133
Ag2 0.00086 -0.00010 0.00073
Ag3 0.00001 0.00048 -0.00020
Hg1 -0.00043 0.00283 -0.00101

Ca4 moved by -0.01500 0.00000 0.00000
Na1 0.00046 0.00027 0.00065
Na2 0.00001 -0.00135 0.00180
Cl1 -0.02008 -0.00010 0.00303
Cl2 0.00109 -0.00109 -0.00056
Cl3 0.00011 -0.00021 -0.00040
Cl4 0.00042 0.00008 0.00028
Cl5 -0.00027 0.00094 -0.00111
Cl6 -0.00091 -0.00108 0.00037
Cl7 -0.00092 0.00012 -0.00017
Cl8 -0.00372 0.00027 -0.00032
Cl9 0.00027 -0.00128 0.00136
Cl10 0.00132 -0.00097 0.00279
Cl11 -0.00809 -0.00519 -0.00869
Cl12 -0.00031 0.00026 0.00007
Cl13 -0.00554 -0.00195 0.00127
Cl14 0.00010 -0.00041 0.00036
Cl15 -0.00052 -0.00124 0.00083
Cl16 -0.00034 -0.00139 -0.00259
Cl17 -0.02291 0.00090 0.00410
Cl18 0.00028 0.00049 0.00024
Cl19 -0.00387 -0.00172 -0.00526
Cl20 -0.00011 0.00089 0.00072
Cl21 0.00061 0.00030 0.00042
Cl22 0.00289 0.00057 0.00015
Cl23 -0.00043 0.00115 -0.00044
Cl24 -0.00016 -0.00087 0.00085
Cl25 -0.00001 -0.00022 0.00054
Cl26 -0.00006 -0.00120 -0.00104
Cl27 0.00269 0.00139 -0.00150
Cl28 0.00048 0.00164 0.00071
K1 0.00063 -0.00031 0.00038
K2 -0.00421 -0.00051 -0.00085
Ca1 -0.00079 0.00062 -0.00142
Ca2 -0.00253 0.01116 -0.00105
Ca3 0.00028 0.00206 -0.00249
Ca4 0.07885 -0.00685 0.01087
Ca5 -0.00023 -0.00058 -0.00048
Ca6 -0.00005 -0.00078 -0.00066
Ca7 -0.00422 0.01045 0.00050
Ca8 -0.01200 -0.00231 -0.00363
Ca9 0.00020 -0.00038 -0.00048
Ca10 0.00201 0.00111 -0.00214
Ag1 0.00120 0.00064 -0.00116
Ag2 0.00042 -0.00020 0.00084
Ag3 -0.00015 0.00036 0.00035
Hg1 -0.00189 -0.00347 0.00296

Ca4 moved by -0.00252 0.01479 0.00000
Na1 0.00067 0.00086 0.00067
Na2 0.00075 0.00266 0.00562
Cl1 -0.00474 0.00469 0.00068
Cl2 0.00071 -0.00021 -0.00080
Cl3 0.00029 -0.00335 -0.00099
Cl4 0.00100 0.00120 0.00231
Cl5 -0.00096 -0.00122 -0.00151
Cl6 -0.00048 0.00067 0.00237
Cl7 -0.00058 -0.00095 -0.00084
Cl8 0.00092 0.02235 -0.00383
Cl9 0.00057 -0.00167 0.00206
Cl10 0.00126 0.00127 0.00306
Cl11 0.00231 0.00487 0.00953
Cl12 -0.00033 -0.00037 -0.00021
Cl13 -0.00083 0.02785 -0.00606
Cl14 -0.00073 0.00044 0.00005
Cl15 0.00103 -0.00390 0.00026
Cl16 0.00127 -0.00180 -0.00464
Cl17 -0.00269 0.00592 -0.00015
Cl18 -0.00016 -0.00043 -0.00058
Cl19 0.00117 0.00558 0.00275
Cl20 -0.00068 0.00017 0.00008
Cl21 -0.00054 0.00092 0.00005
Cl22 0.00075 -0.00006 -0.00005
Cl23 0.00017 0.00131 0.00091
Cl24 0.00052 -0.00229 -0.00005
Cl25 -0.00094 -0.00150 0.00083
Cl26 0.00071 0.00006 0.00037
Cl27 0.00019 -0.00057 -0.00150
Cl28 0.00080 0.00030 -0.00007
K1 0.00020 0.00266 -0.00050
K2 0.00052 -0.00153 0.00082
Ca1 -0.00095 -0.00056 -0.00264
Ca2 -0.01181 0.00800 0.00209
Ca3 -0.00020 0.00989 -0.00644
Ca4 0.01933 -0.08278 -0.00515
Ca5 0.00030 0.00094 0.00006
Ca6 -0.00043 -0.00022 -0.00013
Ca7 -0.01153 0.00455 0.00271
Ca8 0.00021 -0.00300 -0.00155
Ca9 0.00090 0.00401 0.00033
Ca10 0.00014 -0.00182 0.00084
Ag1 -0.00120 -0.00158 0.00037
Ag2 0.00063 -0.00033 0.00024
Ag3 -0.00038 0.00056 0.00093
Hg1 0.00283 -0.00157 -0.00229

Ca4 moved by 0.00252 -0.01479 0.00000
Na1 0.00051 -0.00011 0.00083
Na2 -0.00185 -0.00280 -0.00175
Cl1 0.00600 -0.00504 -0.00086
Cl2 -0.00142 -0.00062 -0.00401
Cl3 -0.00013 0.00503 0.00012
Cl4 0.00100 -0.00055 -0.00125
Cl5 0.00007 0.00208 -0.00130
Cl6 -0.00046 -0.00171 -0.00214
Cl7 -0.00070 0.00077 0.00013
Cl8 -0.00101 -0.02050 0.00252
Cl9 0.00007 -0.00050 0.00078
Cl10 -0.00119 -0.00210 -0.00023
Cl11 -0.00321 -0.00590 -0.00605
Cl12 -0.00040 0.00119 0.00054
Cl13 0.00046 -0.02911 0.00584
Cl14 -0.00006 -0.00110 -0.00010
Cl15 -0.00221 0.00303 0.00115
Cl16 -0.00073 0.00064 0.00148
Cl17 0.00237 -0.00614 -0.00234
Cl18 -0.00011 0.00091 0.00050
Cl19 -0.00153 -0.00559 -0.00684
Cl20 -0.00066 0.00117 0.00110
Cl21 -0.00005 -0.00027 -0.00027
Cl22 0.00031 0.00144 0.00030
Cl23 -0.00048 0.00070 0.00191
Cl24 -0.00031 0.00311 0.00345
Cl25 0.00093 0.00109 0.00028
Cl26 -0.00016 -0.00250 -0.00135
Cl27 0.00125 0.00175 -0.00105
Cl28 0.00081 0.00214 0.00095
K1 0.00082 -0.00384 0.00155
K2 0.00012 0.00178 0.00115
Ca1 0.00004 0.00085 0.00076
Ca2 0.01131 -0.00906 0.00078
Ca3 0.00049 -0.00818 0.00201
Ca4 -0.02001 0.08173 0.00420
Ca5 0.00009 -0.00127 -0.00023
Ca6 0.00006 -0.00190 -0.00291
Ca7 0.01122 -0.00353 -0.00074
Ca8 0.00193 0.00238 -0.00116
Ca9 -0.00007 -0.00381 -0.00156
Ca10 0.00128 0.00198 -0.00083
Ag1 -0.00012 0.00109 -0.00019
Ag2 0.00065 0.00004 0.00135
Ag3 0.00025 0.00027 -0.00078
Hg1 -0.00519 0.00098 0.00424

Ca4 moved by -0.00135 -0.00457 0.01422
Na1 0.00069 0.00084 0.00167
Na2 -0.00060 0.00330 -0.00007
Cl1 -0.00577 -0.00151 0.00492
Cl2 -0.00093 0.00023 -0.00254
Cl3 -0.00002 0.00239 0.00041
Cl4 0.00096 0.00158 -0.00158
Cl5 -0.00005 0.00164 -0.00159
Cl6 -0.00026 0.00095 -0.00233
Cl7 -0.00029 -0.00142 -0.00198
Cl8 -0.00119 -0.01043 0.00465
Cl9 -0.00003 -0.00077 0.00048
Cl10 -0.00083 0.00052 0.00157
Cl11 0.00624 0.00757 0.02734
Cl12 -0.00043 0.00017 -0.00070
Cl13 -0.00166 -0.01734 0.00703
Cl14 -0.00165 0.00032 -0.00172
Cl15 -0.00154 0.00090 0.00145
Cl16 0.00080 -0.00160 -0.00041
Cl17 -0.00744 -0.00103 0.00529
Cl18 -0.00087 -0.00088 -0.00105
Cl19 0.00476 0.00588 0.02120
Cl20 -0.00143 -0.00052 -0.00055
Cl21 -0.00118 0.00081 -0.00208
Cl22 0.00066 -0.00005 0.00153
Cl23 0.00054 0.00072 0.00002
Cl24 0.00017 -0.00002 0.00256
Cl25 0.00054 0.00032 0.00055
Cl26 0.00107 -0.00101 -0.00233
Cl27 0.00047 0.00029 -0.00011
Cl28 0.00082 0.00009 -0.00095
K1 0.00073 -0.00206 0.00139
K2 0.00296 0.00046 0.00073
Ca1 0.00076 -0.00163 0.00229
Ca2 0.00542 -0.00094 -0.00321
Ca3 0.00052 -0.00277 -0.00070
Ca4 -0.00549 0.01785 -0.07566
Ca5 0.00050 0.00082 0.00247
Ca6 -0.00031 0.00083 0.00003
Ca7 0.00381 0.00156 -0.00360
Ca8 0.00674 0.00033 -0.00451
Ca9 -0.00009 -0.00057 -0.00205
Ca10 -0.00136 -0.00246 0.00974
Ag1 -0.00236 -0.00140 0.00557
Ag2 0.00095 -0.00099 0.00256
Ag3 -0.00014 0.00113 0.00096
Hg1 -0.00418 -0.00211 0.00332

Ca4 moved by 0.00135 0.00457 -0.01422
Na1 0.00050 -0.00009 -0.00016
Na2 -0.00052 -0.00342 0.00387
Cl1 0.00693 0.00112 -0.00502
Cl2 0.00023 -0.00104 -0.00224
Cl3 0.00019 -0.00069 -0.00127
Cl4 0.00105 -0.00093 0.00266
Cl5 -0.00084 -0.00078 -0.00121
Cl6 -0.00068 -0.00201 0.00253
Cl7 -0.00098 0.00122 0.00126
Cl8 0.00122 0.01048 -0.00549
Cl9 0.00067 -0.00140 0.00235
Cl10 0.00090 -0.00137 0.00124
Cl11 -0.00779 -0.00932 -0.02527
Cl12 -0.00030 0.00065 0.00103
Cl13 0.00136 0.01761 -0.00795
Cl14 0.00086 -0.00099 0.00165
Cl15 0.00035 -0.00177 -0.00004
Cl16 -0.00026 0.00043 -0.00271
Cl17 0.00703 0.00084 -0.00785
Cl18 0.00059 0.00136 0.00097
Cl19 -0.00472 -0.00528 -0.02374
Cl20 0.00009 0.00187 0.00174
Cl21 0.00060 -0.00016 0.00187
Cl22 0.00040 0.00144 -0.00129
Cl23 -0.00087 0.00131 0.00280
Cl24 0.00005 0.00083 0.00081
Cl25 -0.00055 -0.00073 0.00055
Cl26 -0.00051 -0.00143 0.00135
Cl27 0.00097 0.00090 -0.00243
Cl28 0.00078 0.00236 0.00183
K1 0.00029 0.00088 -0.00037
K2 -0.00229 -0.00021 0.00124
Ca1 -0.00167 0.00192 -0.00415
Ca2 -0.00612 0.00000 0.00605
Ca3 -0.00023 0.00442 -0.00366
Ca4 0.00512 -0.01852 0.07485
Ca5 -0.00010 -0.00116 -0.00265
Ca6 -0.00006 -0.00298 -0.00306
Ca7 -0.00394 -0.00061 0.00556
Ca8 -0.00466 -0.00096 0.00183
Ca9 0.00092 0.00076 0.00081
Ca10 0.00278 0.00262 -0.00966
Ag1 0.00104 0.00091 -0.00543
Ag2 0.00034 0.00069 -0.00098
Ag3 0.00001 -0.00029 -0.00082
Hg1 0.00182 0.00149 -0.00140

Ca5 moved by 0.01500 0.00000 0.00000
Na1 -0.00035 0.00214 0.00075
Na2 -0.00016 0.00287 0.00443
Cl1 0.00031 -0.00007 0.00004
Cl2 0.00086 0.00055 -0.00324
Cl3 0.00034 0.00113 -0.00159
Cl4 -0.00050 -0.00078 0.00073
Cl5 0.00328 0.00167 -0.00769
Cl6 -0.00045 -0.00060 0.00012
Cl7 -0.00252 -0.00114 -0.00045
Cl8 -0.00012 -0.00032 -0.00040
Cl9 0.00052 -0.00019 0.00098
Cl10 0.00019 -0.00014 0.00149
Cl11 0.00066 -0.00070 0.00070
Cl12 0.02544 0.00148 0.01027
Cl13 -0.00057 0.00059 -0.00040
Cl14 -0.00044 -0.00017 -0.00003
Cl15 -0.00080 -0.00041 0.00085
Cl16 -0.00132 -0.00051 -0.00054
Cl17 0.00002 -0.00013 -0.00112
Cl18 0.00385 0.00072 0.00054
Cl19 -0.00032 -0.00011 -0.00204
Cl20 0.00505 0.00392 -0.00760
Cl21 0.00175 -0.00086 -0.00042
Cl22 0.00067 0.00018 0.00126
Cl23 -0.00259 0.00161 0.00211
Cl24 -0.00082 0.00040 0.00138
Cl25 -0.00001 -0.00043 0.00091
Cl26 0.00043 -0.00122 -0.00050
Cl27 0.00116 0.00082 -0.00131
Cl28 0.02926 -0.00031 0.00738
K1 0.00532 -0.00033 -0.00082
K2 0.00020 -0.00006 0.00097
Ca1 -0.00071 -0.00089 -0.00126
Ca2 0.00020 -0.00080 0.00203
Ca3 0.00096 0.00096 -0.00168
Ca4 0.00005 -0.00038 0.00014
Ca5 -0.08657 -0.00331 0.00464
Ca6 0.01705 0.00060 -0.00635
Ca7 -0.00027 0.00024 0.00050
Ca8 0.00033 -0.00259 -0.00362
Ca9 -0.00078 -0.00022 -0.00262
Ca10 0.00107 0.00077 0.00025
Ag1 0.00019 0.00331 0.00196
Ag2 0.00203 -0.00474 -0.00025
Ag3 0.00024 -0.00415 -0.00114
Hg1 -0.00215 0.00161 0.00063

Ca5 moved by -0.01500 0.00000 0.00000
Na1 0.00156 -0.00137 0.00074
Na2 -0.00094 -0.00304 -0.00064
Cl1 0.00088 -0.00029 -0.00021
Cl2 -0.00157 -0.00138 -0.00155
Cl3 -0.00019 0.00057 0.00074
Cl4 0.00252 0.00139 0.00036
Cl5 -0.00425 -0.00079 0.00491
Cl6 -0.00049 -0.00044 0.00008
Cl7 0.00123 0.00098 -0.00027
Cl8 0.00020 -0.00005 -0.00045
Cl9 0.00012 -0.00197 0.00185
Cl10 -0.00013 -0.00071 0.00134
Cl11 -0.00155 -0.00046 0.00272
Cl12 -0.02861 -0.00066 -0.01070
Cl13 0.00028 0.00048 -0.00062
Cl14 -0.00036 -0.00050 -0.00004
Cl15 -0.00038 -0.00046 0.00056
Cl16 0.00187 -0.00063 -0.00257
Cl17 -0.00041 -0.00009 -0.00137
Cl18 -0.00409 0.00002 -0.00056
Cl19 -0.00004 0.00018 -0.00201
Cl20 -0.00642 -0.00261 0.00897
Cl21 -0.00232 0.00134 0.00016
Cl22 0.00038 0.00123 -0.00102
Cl23 0.00226 0.00039 0.00070
Cl24 0.00103 0.00042 0.00198
Cl25 -0.00001 0.00002 0.00019
Cl26 0.00014 -0.00121 -0.00048
Cl27 0.00028 0.00035 -0.00124
Cl28 -0.02510 0.00252 -0.00578
K1 -0.00431 -0.00083 0.00180
K2 0.00045 0.00033 0.00103
Ca1 -0.00019 0.00115 -0.00061
Ca2 -0.00087 -0.00018 0.00084
Ca3 -0.00066 0.00070 -0.00271
Ca4 -0.00080 -0.00074 -0.00069
Ca5 0.08693 0.00324 -0.00504
Ca6 -0.01746 -0.00278 0.00344
Ca7 0.00010 0.00075 0.00143
Ca8 0.00181 0.00194 0.00086
Ca9 0.00163 0.00042 0.00142
Ca10 0.00034 -0.00063 -0.00020
Ag1 -0.00152 -0.00375 -0.00179
Ag2 -0.00072 0.00448 0.00184
Ag3 -0.00041 0.00495 0.00127
Hg1 -0.00021 -0.00227 0.00131

Ca5 moved by -0.00252 0.01479 0.00000
Na1 0.00245 0.00450 -0.00395
Na2 0.00191 -0.00106 0.00410
Cl1 0.00065 -0.00048 -0.00033
Cl2 -0.00045 -0.00143 -0.00037
Cl3 0.00024 0.00142 0.00003
Cl4 0.00012 -0.00031 0.00083
Cl5 0.00160 0.00408 -0.00822
Cl6 -0.00105 -0.00251 -0.00047
Cl7 -0.00180 -0.00074 -0.00007
Cl8 0.00003 -0.00045 -0.00095
Cl9 0.00140 -0.00415 0.00307
Cl10 0.00027 -0.00140 -0.00060
Cl11 -0.00067 -0.00002 0.00020
Cl12 -0.00552 0.00446 -0.00166
Cl13 -0.00052 0.00038 -0.00013
Cl14 0.00047 -0.00402 0.00033
Cl15 -0.00089 -0.00008 0.00111
Cl16 0.00166 -0.00011 -0.00336
Cl17 -0.00005 -0.00093 -0.00150
Cl18 0.00267 0.03669 0.00893
Cl19 -0.00098 -0.00144 -0.00278
Cl20 -0.00018 0.00761 -0.00290
Cl21 -0.00091 0.02684 0.00824
Cl22 0.00056 0.00075 0.00107
Cl23 0.00107 0.00301 0.00035
Cl24 0.00016 0.00074 0.00263
Cl25 -0.00018 -0.00032 0.00118
Cl26 0.00044 -0.00439 -0.00051
Cl27 0.00143 0.00158 -0.00308
Cl28 -0.00650 0.00485 -0.00108
K1 0.00056 -0.00198 0.00057
K2 -0.00016 0.00363 0.00268
Ca1 -0.00095 0.01024 0.00127
Ca2 -0.00057 -0.00105 -0.00033
Ca3 -0.00035 0.00163 -0.00295
Ca4 -0.00005 0.00058 0.00109
Ca5 0.01157 -0.08765 -0.00085
Ca6 -0.00101 -0.00424 -0.00139
Ca7 -0.00043 0.00133 0.00325
Ca8 0.00022 -0.00301 0.00045
Ca9 -0.00003 -0.00172 -0.00269
Ca10 0.00127 0.00368 -0.00049
Ag1 0.00213 -0.00135 0.00121
Ag2 -0.00389 0.00130 0.00019
Ag3 -0.00598 0.00286 -0.00070
Hg1 0.00022 0.00269 -0.00143

Ca5 moved by 0.00252 -0.01479 0.00000
Na1 -0.00129 -0.00379 0.00552
Na2 -0.00305 0.00095 -0.00029
Cl1 0.00054 0.00013 0.00016
Cl2 -0.00025 0.00061 -0.00440
Cl3 -0.00008 0.00027 -0.00091
Cl4 0.00188 0.00097 0.00026
Cl5 -0.00248 -0.00332 0.00545
Cl6 0.00010 0.00146 0.00067
Cl7 0.00054 0.00053 -0.00065
Cl8 0.00005 0.00008 0.00010
Cl9 -0.00078 0.00199 -0.00026
Cl10 -0.00021 0.00055 0.00340
Cl11 -0.00023 -0.00112 0.00323
Cl12 0.00492 -0.00368 0.00202
Cl13 0.00022 0.00070 -0.00089
Cl14 -0.00126 0.00336 -0.00040
Cl15 -0.00030 -0.00081 0.00029
Cl16 -0.00114 -0.00106 0.00023
Cl17 -0.00034 0.00071 -0.00098
Cl18 -0.00308 -0.03913 -0.00980
Cl19 0.00063 0.00151 -0.00125
Cl20 -0.00112 -0.00618 0.00399
Cl21 0.00024 -0.02395 -0.00764
Cl22 0.00049 0.00066 -0.00082
Cl23 -0.00137 -0.00097 0.00248
Cl24 0.00005 0.00007 0.00076
Cl25 0.00017 -0.00009 -0.00009
Cl26 0.00010 0.00197 -0.00047
Cl27 0.00001 -0.00043 0.00056
Cl28 0.00806 -0.00233 0.00197
K1 0.00045 0.00080 0.00047
K2 0.00082 -0.00339 -0.00070
Ca1 0.00005 -0.00991 -0.00311
Ca2 -0.00012 0.00005 0.00319
Ca3 0.00065 0.00005 -0.00142
Ca4 -0.00070 -0.00171 -0.00165
Ca5 -0.01108 0.08803 0.00062
Ca6 0.00066 0.00213 -0.00169
Ca7 0.00027 -0.00033 -0.00131
Ca8 0.00190 0.00233 -0.00319
Ca9 0.00086 0.00194 0.00149
Ca10 0.00014 -0.00354 0.00054
Ag1 -0.00342 0.00084 -0.00106
Ag2 0.00514 -0.00162 0.00138
Ag3 0.00589 -0.00202 0.00085
Hg1 -0.00255 -0.00334 0.00334

Ca5 moved by -0.00135 -0.00457 0.01422
Na1 0.00012 -0.00579 0.00081
Na2 0.00034 0.00158 0.00186
Cl1 0.00101 -0.00005 -0.00102
Cl2 -0.00175 0.00057 -0.00284
Cl3 -0.00090 0.00099 -0.00204
Cl4 0.00160 0.00078 0.00241
Cl5 -0.00860 -0.00470 0.03024
Cl6 -0.00053 -0.00043 0.00033
Cl7 0.00033 0.00162 0.00085
Cl8 0.00014 -0.00056 -0.00085
Cl9 -0.00033 0.00020 0.00128
Cl10 -0.00006 -0.00122 0.00096
Cl11 -0.00159 -0.00188 -0.00009
Cl12 0.00514 -0.00075 0.00798
Cl13 0.00081 0.00151 -0.00182
Cl14 -0.00028 0.00017 0.00049
Cl15 0.00062 -0.00102 -0.00096
Cl16 0.00051 -0.00144 -0.00078
Cl17 -0.00016 0.00003 -0.00257
Cl18 -0.00053 -0.00267 0.00347
Cl19 -0.00011 0.00019 -0.00185
Cl20 -0.00810 -0.00973 0.02870
Cl21 -0.00041 -0.00054 0.00204
Cl22 0.00032 0.00293 -0.00374
Cl23 0.00150 -0.00131 0.00266
Cl24 0.00083 0.00126 -0.00033
Cl25 0.00000 0.00032 -0.00162
Cl26 0.00027 -0.00034 0.00092
Cl27 0.00091 -0.00114 -0.00168
Cl28 0.00640 0.00009 0.00416
K1 -0.00254 -0.00052 0.00038
K2 0.00049 -0.00049 0.00065
Ca1 -0.00056 -0.00039 -0.00162
Ca2 -0.00044 -0.00120 0.00470
Ca3 -0.00011 0.00018 0.00002
Ca4 -0.00016 -0.00073 0.00190
Ca5 0.01375 0.02743 -0.07994
Ca6 -0.00867 -0.00093 -0.00515
Ca7 -0.00083 0.00165 0.00208
Ca8 -0.00015 0.00546 0.00530
Ca9 0.00224 0.00118 0.00898
Ca10 0.00050 -0.00152 -0.00123
Ag1 -0.00050 0.00121 -0.00115
Ag2 0.00102 -0.00038 -0.00153
Ag3 0.00052 -0.00034 -0.00163
Hg1 -0.00208 -0.00927 0.00127

Ca5 moved by 0.00135 0.00457 -0.01422
Na1 0.00106 0.00647 0.00067
Na2 -0.00146 -0.00173 0.00199
Cl1 0.00018 -0.00031 0.00085
Cl2 0.00107 -0.00140 -0.00197
Cl3 0.00108 0.00071 0.00118
Cl4 0.00040 -0.00013 -0.00135
Cl5 0.00846 0.00629 -0.03581
Cl6 -0.00040 -0.00061 -0.00013
Cl7 -0.00160 -0.00181 -0.00154
Cl8 -0.00005 0.00020 0.00000
Cl9 0.00096 -0.00236 0.00157
Cl10 0.00012 0.00036 0.00187
Cl11 0.00067 0.00070 0.00352
Cl12 -0.00575 0.00155 -0.00755
Cl13 -0.00111 -0.00044 0.00080
Cl14 -0.00052 -0.00083 -0.00055
Cl15 -0.00182 0.00016 0.00238
Cl16 0.00001 0.00029 -0.00238
Cl17 -0.00024 -0.00026 0.00008
Cl18 0.00027 0.00339 -0.00352
Cl19 -0.00025 -0.00012 -0.00220
Cl20 0.00577 0.01050 -0.02536
Cl21 -0.00017 0.00099 -0.00231
Cl22 0.00074 -0.00153 0.00399
Cl23 -0.00178 0.00330 0.00020
Cl24 -0.00061 -0.00044 0.00372
Cl25 0.00000 -0.00072 0.00273
Cl26 0.00028 -0.00210 -0.00192
Cl27 0.00053 0.00234 -0.00086
Cl28 -0.00489 0.00238 -0.00336
K1 0.00360 -0.00065 0.00067
K2 0.00016 0.00075 0.00136
Ca1 -0.00035 0.00065 -0.00026
Ca2 -0.00026 0.00022 -0.00183
Ca3 0.00040 0.00148 -0.00443
Ca4 -0.00058 -0.00039 -0.00245
Ca5 -0.01309 -0.02798 0.08046
Ca6 0.00819 -0.00119 0.00203
Ca7 0.00068 -0.00066 -0.00013
Ca8 0.00225 -0.00605 -0.00802
Ca9 -0.00142 -0.00100 -0.01029
Ca10 0.00092 0.00167 0.00128
Ag1 -0.00082 -0.00170 0.00128
Ag2 0.00028 0.00007 0.00311
Ag3 -0.00068 0.00120 0.00177
Hg1 -0.00025 0.00873 0.00068

Ca6 moved by 0.01500 0.00000 0.00000
Na1 0.00300 -0.00467 0.00006
Na2 -0.00081 -0.00104 0.00083
Cl1 0.00128 0.00009 -0.00032
Cl2 -0.00052 -0.00074 -0.00189
Cl3 0.00059 0.00028 0.00075
Cl4 0.00187 0.00144 0.00024
Cl5 -0.00158 0.00048 -0.00179
Cl6 -0.00028 -0.00046 0.00000
Cl7 0.00269 -0.00245 -0.00067
Cl8 0.00017 -0.00037 -0.00042
Cl9 -0.00064 -0.00229 0.00149
Cl10 -0.00017 -0.00106 0.00142
Cl11 -0.00286 -0.00089 0.00232
Cl12 0.00699 0.00235 -0.00861
Cl13 -0.00043 0.00075 -0.00025
Cl14 -0.00042 -0.00035 0.00000
Cl15 -0.00110 -0.00047 0.00085
Cl16 0.00086 -0.00094 -0.00280
Cl17 -0.00050 -0.00035 -0.00154
Cl18 -0.00327 0.00111 0.00077
Cl19 -0.00005 0.00013 -0.00196
Cl20 0.02646 -0.00167 0.00982
Cl21 -0.00193 -0.00093 0.00004
Cl22 0.00126 0.00134 -0.00168
Cl23 0.00461 0.00294 0.00350
Cl24 0.00642 0.00391 -0.00775
Cl25 0.00101 0.00042 -0.00019
Cl26 0.00035 -0.00128 -0.00057
Cl27 0.00048 0.00064 -0.00125
Cl28 0.02717 -0.00394 0.01183
K1 -0.00113 -0.00108 0.00199
K2 0.00048 0.00017 0.00102
Ca1 -0.00003 0.00133 -0.00064
Ca2 -0.00233 -0.00151 -0.00112
Ca3 -0.00100 0.00373 -0.00271
Ca4 -0.00051 -0.00083 -0.00050
Ca5 0.01749 0.00195 -0.00673
Ca6 -0.08702 -0.00376 -0.00177
Ca7 0.00037 0.00089 0.00156
Ca8 0.00205 0.00629 0.00417
Ca9 0.00074 -0.00059 0.00032
Ca10 0.00059 -0.00094 -0.00031
Ag1 -0.00071 -0.00408 -0.00161
Ag2 -0.00011 0.00189 0.00064
Ag3 0.00095 0.00474 0.00206
Hg1 -0.00048 -0.00017 0.00141

Ca6 moved by -0.01500 0.00000 0.00000
Na1 -0.00181 0.00535 0.00144
Na2 -0.00031 0.00091 0.00299
Cl1 -0.00009 -0.00044 0.00016
Cl2 -0.00017 -0.00007 -0.00290
Cl3 -0.00042 0.00141 -0.00161
Cl4 0.00012 -0.00081 0.00084
Cl5 0.00069 0.00037 -0.00100
Cl6 -0.00066 -0.00059 0.00020
Cl7 -0.00403 0.00243 0.00000
Cl8 -0.00008 0.00000 -0.00043
Cl9 0.00127 0.00014 0.00133
Cl10 0.00024 0.00021 0.00140
Cl11 0.00195 -0.00028 0.00110
Cl12 -0.00769 -0.00147 0.00876
Cl13 0.00012 0.00033 -0.00077
Cl14 -0.00037 -0.00031 -0.00006
Cl15 -0.00009 -0.00041 0.00056
Cl16 -0.00034 -0.00022 -0.00032
Cl17 0.00011 0.00012 -0.00095
Cl18 0.00301 -0.00061 -0.00083
Cl19 -0.00031 -0.00006 -0.00210
Cl20 -0.02552 0.00302 -0.00794
Cl21 0.00136 0.00155 -0.00024
Cl22 -0.00020 0.00007 0.00190
Cl23 -0.00496 -0.00114 -0.00074
Cl24 -0.00612 -0.00316 0.01129
Cl25 -0.00100 -0.00082 0.00130
Cl26 0.00019 -0.00115 -0.00041
Cl27 0.00097 0.00053 -0.00129
Cl28 -0.02783 0.00687 -0.01201
K1 0.00217 -0.00008 -0.00097
K2 0.00017 0.00008 0.00096
Ca1 -0.00087 -0.00104 -0.00122
Ca2 0.00162 0.00051 0.00396
Ca3 0.00132 -0.00203 -0.00170
Ca4 -0.00022 -0.00029 -0.00003
Ca5 -0.01702 -0.00223 0.00642
Ca6 0.08655 0.00113 -0.00076
Ca7 -0.00053 0.00011 0.00038
Ca8 0.00003 -0.00686 -0.00688
Ca9 0.00008 0.00077 -0.00155
Ca10 0.00083 0.00114 0.00038
Ag1 -0.00058 0.00364 0.00177
Ag2 0.00138 -0.00221 0.00096
Ag3 -0.00107 -0.00395 -0.00193
Hg1 -0.00187 -0.00044 0.00053

Ca6 moved by -0.00252 0.01479 0.00000
Na1 -0.00423 0.00210 0.00019
Na2 -0.00100 -0.00133 0.00276
Cl1 0.00124 0.00043 -0.00185
Cl2 -0.00049 -0.00048 -0.00202
Cl3 0.00010 0.00086 0.00075
Cl4 0.00241 -0.00271 0.00233
Cl5 -0.00039 0.00066 -0.00028
Cl6 -0.00081 -0.00406 0.00021
Cl7 -0.00525 0.02761 0.00642
Cl8 -0.00001 -0.00104 -0.00044
Cl9 -0.00101 -0.00268 0.00170
Cl10 -0.00091 -0.00239 0.00067
Cl11 0.00080 -0.00032 0.00032
Cl12 0.00047 0.00564 -0.00416
Cl13 -0.00061 0.00089 -0.00001
Cl14 0.00089 -0.00340 -0.00011
Cl15 -0.00088 -0.00067 0.00121
Cl16 -0.00011 0.00021 -0.00295
Cl17 -0.00032 -0.00062 -0.00200
Cl18 0.00150 0.00180 -0.00052
Cl19 0.00009 -0.00084 -0.00403
Cl20 -0.00543 0.00698 -0.00035
Cl21 -0.00170 -0.00032 0.00013
Cl22 0.00080 0.00183 0.00043
Cl23 0.00156 0.03515 0.01345
Cl24 0.00391 0.00661 -0.00503
Cl25 0.00089 -0.00112 0.00293
Cl26 -0.00068 -0.00350 -0.00152
Cl27 0.00081 0.00030 -0.00125
Cl28 -0.00964 0.00641 -0.00373
K1 0.00022 -0.00105 -0.00142
K2 0.00030 0.00079 0.00164
Ca1 0.00034 0.00414 -0.00124
Ca2 -0.00114 -0.00285 -0.00127
Ca3 0.00190 0.00487 -0.00639
Ca4 -0.00064 0.00027 0.00197
Ca5 -0.00105 -0.00343 0.00040
Ca6 0.01185 -0.08971 -0.00063
Ca7 0.00025 0.00173 0.00226
Ca8 0.00642 -0.00260 0.00306
Ca9 -0.00006 -0.00060 -0.00289
Ca10 0.00012 0.01100 0.00283
Ag1 -0.00549 0.00289 -0.00024
Ag2 0.00217 0.00339 -0.00378
Ag3 0.00420 -0.00142 0.00191
Hg1 -0.00138 0.00056 0.00054

Ca6 moved by 0.00252 -0.01479 0.00000
Na1 0.00548 -0.00135 0.00133
Na2 -0.00011 0.00121 0.00105
Cl1 -0.00005 -0.00078 0.00168
Cl2 -0.00020 -0.00033 -0.00277
Cl3 0.00007 0.00083 -0.00162
Cl4 -0.00039 0.00335 -0.00123
Cl5 -0.00050 0.00021 -0.00254
Cl6 -0.00012 0.00301 -0.00002
Cl7 0.00418 -0.03032 -0.00796
Cl8 0.00010 0.00067 -0.00041
Cl9 0.00166 0.00051 0.00112
Cl10 0.00098 0.00154 0.00215
Cl11 -0.00169 -0.00082 0.00311
Cl12 -0.00124 -0.00488 0.00459
Cl13 0.00031 0.00019 -0.00100
Cl14 -0.00169 0.00274 0.00005
Cl15 -0.00031 -0.00021 0.00020
Cl16 0.00064 -0.00138 -0.00017
Cl17 -0.00008 0.00040 -0.00049
Cl18 -0.00179 -0.00135 0.00044
Cl19 -0.00045 0.00091 0.00000
Cl20 0.00397 -0.00559 0.00150
Cl21 0.00111 0.00099 -0.00033
Cl22 0.00026 -0.00042 -0.00018
Cl23 -0.00156 -0.03076 -0.00980
Cl24 -0.00371 -0.00573 0.00843
Cl25 -0.00090 0.00072 -0.00186
Cl26 0.00124 0.00108 0.00054
Cl27 0.00063 0.00086 -0.00130
Cl28 0.01112 -0.00408 0.00456
K1 0.00080 -0.00014 0.00245
K2 0.00036 -0.00054 0.00035
Ca1 -0.00124 -0.00385 -0.00062
Ca2 0.00044 0.00183 0.00410
Ca3 -0.00162 -0.00318 0.00206
Ca4 -0.00011 -0.00140 -0.00252
Ca5 0.00142 0.00307 -0.00054
Ca6 -0.01246 0.08785 -0.00243
Ca7 -0.00040 -0.00072 -0.00031
Ca8 -0.00428 0.00191 -0.00580
Ca9 0.00089 0.00081 0.00167
Ca10 0.00129 -0.01091 -0.00280
Ag1 0.00415 -0.00338 0.00038
Ag2 -0.00087 -0.00370 0.00532
Ag3 -0.00437 0.00230 -0.00177
Hg1 -0.00096 -0.00119 0.00138

Ca6 moved by -0.00135 -0.00457 0.01422
Na1 0.00140 -0.00026 -0.00138
Na2 -0.00102 0.00230 0.00508
Cl1 0.00053 -0.00177 -0.00081
Cl2 -0.00014 0.00042 -0.00524
Cl3 -0.00037 0.00267 -0.00433
Cl4 0.00045 0.00194 0.00051
Cl5 0.00023 0.00126 -0.00376
Cl6 -0.00056 0.00035 0.00122
Cl7 -0.00067 -0.00041 0.00234
Cl8 0.00024 0.00046 -0.00128
Cl9 0.00150 -0.00004 0.00353
Cl10 0.00003 -0.00041 0.00164
Cl11 -0.00029 -0.00130 0.00247
Cl12 -0.00861 -0.00569 0.02778
Cl13 0.00146 0.00023 -0.00261
Cl14 -0.00029 0.00008 0.00052
Cl15 0.00033 0.00049 -0.00059
Cl16 -0.00070 -0.00179 -0.00361
Cl17 -0.00019 -0.00038 -0.00189
Cl18 0.00080 -0.00166 0.00052
Cl19 -0.00023 -0.00032 -0.00262
Cl20 0.00297 -0.00099 0.00842
Cl21 0.00021 0.00193 0.00120
Cl22 -0.00108 0.00071 -0.00149
Cl23 0.00029 -0.00177 0.00562
Cl24 -0.01412 -0.00951 0.03321
Cl25 -0.00136 0.00120 -0.00001
Cl26 0.00032 -0.00109 -0.00015
Cl27 0.00082 0.00086 -0.00215
Cl28 0.01136 -0.00160 0.00721
K1 0.00255 -0.00210 0.00448
K2 0.00044 0.00041 0.00169
Ca1 -0.00066 -0.00162 -0.00241
Ca2 0.00176 0.00179 0.01254
Ca3 -0.00080 -0.00933 -0.00079
Ca4 -0.00109 0.00042 0.00091
Ca5 -0.00647 -0.00011 -0.00351
Ca6 0.00805 0.02769 -0.08472
Ca7 0.00007 0.00025 0.00297
Ca8 0.00277 0.00323 -0.00130
Ca9 0.00101 -0.00073 0.00275
Ca10 0.00076 -0.00116 -0.00050
Ag1 -0.00044 -0.00115 -0.00206
Ag2 0.00043 -0.00508 -0.00054
Ag3 -0.00011 0.00262 -0.00139
Hg1 -0.00161 -0.00103 0.00255

Ca6 moved by 0.00135 0.00457 -0.01422
Na1 -0.00023 0.00103 0.00287
Na2 -0.00009 -0.00246 -0.00127
Cl1 0.00065 0.00140 0.00064
Cl2 -0.00056 -0.00125 0.00044
Cl3 0.00053 -0.00097 0.00346
Cl4 0.00156 -0.00130 0.00054
Cl5 -0.00112 -0.00040 0.00095
Cl6 -0.00038 -0.00139 -0.00101
Cl7 -0.00063 0.00045 -0.00298
Cl8 -0.00016 -0.00082 0.00043
Cl9 -0.00085 -0.00212 -0.00068
Cl10 0.00004 -0.00043 0.00119
Cl11 -0.00061 0.00014 0.00098
Cl12 0.00887 0.00709 -0.02960
Cl13 -0.00175 0.00083 0.00158
Cl14 -0.00050 -0.00075 -0.00059
Cl15 -0.00151 -0.00136 0.00200
Cl16 0.00125 0.00065 0.00047
Cl17 -0.00020 0.00015 -0.00059
Cl18 -0.00109 0.00215 -0.00062
Cl19 -0.00013 0.00039 -0.00144
Cl20 -0.00439 0.00236 -0.00731
Cl21 -0.00080 -0.00129 -0.00142
Cl22 0.00211 0.00069 0.00173
Cl23 -0.00062 0.00357 -0.00287
Cl24 0.01332 0.00939 -0.02729
Cl25 0.00134 -0.00159 0.00112
Cl26 0.00023 -0.00135 -0.00084
Cl27 0.00062 0.00032 -0.00040
Cl28 -0.00992 0.00404 -0.00625
K1 -0.00155 0.00094 -0.00348
K2 0.00021 -0.00016 0.00031
Ca1 -0.00024 0.00191 0.00055
Ca2 -0.00245 -0.00277 -0.00959
Ca3 0.00108 0.01091 -0.00361
Ca4 0.00034 -0.00154 -0.00147
Ca5 0.00696 -0.00024 0.00339
Ca6 -0.00817 -0.02949 0.08122
Ca7 -0.00023 0.00074 -0.00103
Ca8 -0.00065 -0.00386 -0.00151
Ca9 -0.00017 0.00091 -0.00398
Ca10 0.00065 0.00135 0.00057
Ag1 -0.00084 0.00065 0.00221
Ag2 0.00085 0.00481 0.00217
Ag3 0.00000 -0.00177 0.00156
Hg1 -0.00073 0.00042 -0.00060

Ca7 moved by 0.01500 0.00000 0.00000
Na1 0.00065 0.00029 0.00077
Na2 0.00583 0.00072 0.00308
Cl1 -0.00088 -0.00106 -0.00009
Cl2 -0.00052 -0.00069 -0.00240
Cl3 -0.00205 0.00012 -0.00075
Cl4 0.00092 0.00049 0.00065
Cl5 0.00016 0.00221 -0.00024
Cl6 -0.00023 -0.00031 0.00181
Cl7 -0.00131 -0.00015 -0.00088
Cl8 0.03226 -0.00130 -0.00912
Cl9 0.00105 -0.00100 0.00190
Cl10 0.00476 0.00133 0.00622
Cl11 0.00057 0.00015 0.00257
Cl12 -0.00093 0.00026 0.00007
Cl13 -0.00023 0.00129 -0.00073
Cl14 -0.00090 -0.00033 -0.00028
Cl15 0.00667 0.00187 -0.00144
Cl16 0.00853 0.00275 0.00893
Cl17 0.00479 -0.00112 -0.00139
Cl18 0.00086 0.00042 0.00172
Cl19 -0.00189 0.00052 -0.00346
Cl20 -0.00073 0.00073 0.00065
Cl21 0.00004 0.00011 -0.00034
Cl22 0.00042 0.00158 0.00007
Cl23 -0.00064 0.00082 0.00108
Cl24 -0.00006 -0.00016 0.00157
Cl25 -0.00249 0.00007 -0.00074
Cl26 0.00095 -0.00059 -0.00040
Cl27 0.03311 -0.00129 -0.00880
Cl28 0.00118 0.00069 0.00012
K1 0.00010 0.00065 0.00076
K2 0.00137 0.00419 -0.00243
Ca1 -0.00244 -0.00100 0.00076
Ca2 0.00001 0.00029 0.00131
Ca3 0.00206 0.00876 -0.00711
Ca4 0.00378 -0.01146 0.00073
Ca5 0.00002 -0.00055 -0.00102
Ca6 0.00026 -0.00066 -0.00120
Ca7 -0.09629 0.00402 0.00356
Ca8 -0.00022 0.00223 -0.00142
Ca9 0.00301 -0.01256 0.00237
Ca10 0.00119 -0.00021 0.00015
Ag1 -0.00049 -0.00050 -0.00029
Ag2 0.00084 -0.00005 0.00089
Ag3 -0.00161 -0.00014 0.00179
Hg1 -0.00147 -0.00143 0.00101

Ca7 moved by -0.01500 0.00000 0.00000
Na1 0.00055 0.00046 0.00073
Na2 -0.00694 -0.00084 0.00079
Cl1 0.00206 0.00073 -0.00006
Cl2 -0.00018 -0.00012 -0.00241
Cl3 0.00222 0.00154 -0.00012
Cl4 0.00109 0.00016 0.00043
Cl5 -0.00106 -0.00137 -0.00257
Cl6 -0.00070 -0.00073 -0.00159
Cl7 0.00005 -0.00004 0.00018
Cl8 -0.02963 0.00079 0.00752
Cl9 -0.00041 -0.00116 0.00093
Cl10 -0.00463 -0.00219 -0.00340
Cl11 -0.00145 -0.00130 0.00086
Cl12 0.00021 0.00056 0.00026
Cl13 -0.00006 -0.00021 -0.00029
Cl14 0.00010 -0.00032 0.00021
Cl15 -0.00792 -0.00300 0.00292
Cl16 -0.00807 -0.00387 -0.01191
Cl17 -0.00519 0.00110 -0.00113
Cl18 -0.00115 0.00006 -0.00182
Cl19 0.00154 -0.00043 -0.00062
Cl20 -0.00061 0.00062 0.00054
Cl21 -0.00062 0.00053 0.00013
Cl22 0.00063 -0.00020 0.00017
Cl23 0.00033 0.00119 0.00176
Cl24 0.00028 0.00096 0.00182
Cl25 0.00249 -0.00049 0.00186
Cl26 -0.00040 -0.00185 -0.00058
Cl27 -0.03448 0.00294 0.00702
Cl28 0.00041 0.00176 0.00077
K1 0.00091 -0.00183 0.00026
K2 -0.00070 -0.00397 0.00445
Ca1 0.00153 0.00128 -0.00260
Ca2 -0.00070 -0.00128 0.00157
Ca3 -0.00180 -0.00702 0.00265
Ca4 -0.00453 0.01020 -0.00128
Ca5 0.00038 0.00022 0.00085
Ca6 -0.00064 -0.00147 -0.00185
Ca7 0.09643 -0.00343 -0.00182
Ca8 0.00236 -0.00283 -0.00131
Ca9 -0.00216 0.01290 -0.00363
Ca10 0.00021 0.00035 -0.00009
Ag1 -0.00082 0.00002 0.00045
Ag2 0.00044 -0.00024 0.00070
Ag3 0.00149 0.00097 -0.00166
Hg1 -0.00088 0.00083 0.00092

Ca7 moved by -0.00252 0.01479 0.00000
Na1 0.00033 0.00038 0.00000
Na2 -0.00124 -0.00122 0.00212
Cl1 -0.00056 -0.00144 -0.00015
Cl2 -0.00071 -0.00134 -0.00236
Cl3 -0.00065 -0.00002 -0.00066
Cl4 0.00111 -0.00010 0.00060
Cl5 0.00007 -0.00239 -0.00397
Cl6 -0.00020 0.00064 0.00038
Cl7 -0.00098 0.00041 -0.00020
Cl8 -0.00605 0.00778 -0.00013
Cl9 0.00035 -0.00027 0.00401
Cl10 0.00213 0.00561 0.00530
Cl11 0.00084 -0.00138 -0.00081
Cl12 -0.00045 -0.00017 -0.00056
Cl13 0.00082 -0.00282 -0.00027
Cl14 -0.00057 0.00023 0.00013
Cl15 0.00031 0.03667 -0.00787
Cl16 0.00190 0.00428 0.00211
Cl17 -0.00115 0.03047 -0.00585
Cl18 0.00014 0.00056 -0.00043
Cl19 0.00081 0.00092 -0.00041
Cl20 -0.00070 -0.00036 -0.00009
Cl21 -0.00034 -0.00035 -0.00067
Cl22 0.00071 -0.00367 0.00042
Cl23 -0.00054 0.00039 0.00058
Cl24 -0.00063 -0.00127 0.00221
Cl25 0.00133 0.00009 0.00204
Cl26 0.00045 -0.00034 0.00073
Cl27 -0.00866 0.00731 -0.00046
Cl28 0.00078 0.00038 -0.00017
K1 0.00168 0.00230 0.00383
K2 0.00360 -0.00061 -0.00184
Ca1 -0.00117 -0.00224 0.00010
Ca2 0.00031 0.00352 0.00203
Ca3 0.00718 -0.00217 -0.00678
Ca4 -0.01074 0.00362 0.00051
Ca5 -0.00002 0.00067 0.00150
Ca6 0.00012 0.00015 -0.00139
Ca7 0.01972 -0.10245 0.00112
Ca8 0.00389 0.00529 0.00561
Ca9 -0.01200 0.00903 -0.00037
Ca10 0.00054 -0.00056 -0.00108
Ag1 -0.00097 -0.00032 0.00097
Ag2 0.00074 0.00021 0.00104
Ag3 -0.00037 -0.00006 0.00043
Hg1 -0.00117 0.00461 -0.00126

Ca7 moved by 0.00252 -0.01479 0.00000
Na1 0.00086 0.00037 0.00150
Na2 0.00011 0.00107 0.00168
Cl1 0.00177 0.00108 -0.00001
Cl2 0.00002 0.00052 -0.00245
Cl3 0.00080 0.00173 -0.00021
Cl4 0.00089 0.00075 0.00047
Cl5 -0.00095 0.00324 0.00114
Cl6 -0.00074 -0.00169 -0.00019
Cl7 -0.00029 -0.00060 -0.00050
Cl8 0.00602 -0.00813 -0.00069
Cl9 0.00029 -0.00189 -0.00116
Cl10 -0.00206 -0.00643 -0.00242
Cl11 -0.00176 0.00022 0.00428
Cl12 -0.00027 0.00100 0.00090
Cl13 -0.00113 0.00390 -0.00075
Cl14 -0.00022 -0.00089 -0.00020
Cl15 -0.00130 -0.03490 0.00850
Cl16 -0.00141 -0.00551 -0.00538
Cl17 0.00088 -0.03345 0.00373
Cl18 -0.00042 -0.00007 0.00036
Cl19 -0.00118 -0.00087 -0.00364
Cl20 -0.00064 0.00171 0.00128
Cl21 -0.00025 0.00099 0.00045
Cl22 0.00035 0.00508 -0.00019
Cl23 0.00023 0.00162 0.00226
Cl24 0.00085 0.00208 0.00118
Cl25 -0.00132 -0.00049 -0.00093
Cl26 0.00010 -0.00211 -0.00173
Cl27 0.01003 -0.00619 -0.00208
Cl28 0.00082 0.00208 0.00106
K1 -0.00064 -0.00346 -0.00276
K2 -0.00297 0.00089 0.00385
Ca1 0.00026 0.00251 -0.00194
Ca2 -0.00100 -0.00452 0.00084
Ca3 -0.00684 0.00379 0.00236
Ca4 0.01014 -0.00477 -0.00109
Ca5 0.00042 -0.00103 -0.00167
Ca6 -0.00049 -0.00229 -0.00167
Ca7 -0.01995 0.10359 0.00138
Ca8 -0.00181 -0.00595 -0.00845
Ca9 0.01265 -0.00876 -0.00087
Ca10 0.00087 0.00071 0.00114
Ag1 -0.00033 -0.00015 -0.00082
Ag2 0.00055 -0.00051 0.00054
Ag3 0.00025 0.00091 -0.00032
Hg1 -0.00117 -0.00522 0.00320

Ca7 moved by -0.00135 -0.00457 0.01422
Na1 0.00105 -0.00037 0.00236
Na2 0.00174 0.00039 0.00034
Cl1 0.00064 -0.00012 0.00106
Cl2 0.00007 0.00010 -0.00224
Cl3 0.00080 0.00098 0.00110
Cl4 0.00080 0.00024 -0.00029
Cl5 -0.00033 -0.00015 -0.00027
Cl6 0.00066 -0.00069 -0.00195
Cl7 -0.00125 0.00032 -0.00201
Cl8 -0.00932 -0.00351 0.00721
Cl9 0.00035 0.00061 -0.00129
Cl10 0.00604 0.00139 0.01944
Cl11 -0.00007 -0.00152 0.00266
Cl12 -0.00099 -0.00070 -0.00092
Cl13 -0.00071 0.00141 0.00015
Cl14 -0.00140 0.00017 -0.00171
Cl15 -0.00381 -0.02010 0.01007
Cl16 0.00998 0.00470 0.02867
Cl17 -0.00079 -0.01407 0.00566
Cl18 0.00073 -0.00032 -0.00144
Cl19 -0.00080 0.00105 -0.00176
Cl20 -0.00064 0.00029 -0.00029
Cl21 -0.00001 -0.00107 -0.00181
Cl22 0.00048 0.00167 0.00074
Cl23 -0.00108 -0.00007 0.00029
Cl24 0.00058 0.00146 0.00124
Cl25 -0.00066 0.00038 0.00060
Cl26 0.00035 0.00053 -0.00270
Cl27 -0.00889 -0.00192 0.00494
Cl28 0.00084 -0.00006 -0.00096
K1 0.00046 0.00194 -0.00116
K2 -0.00372 -0.00370 0.00369
Ca1 -0.00253 -0.00187 0.00820
Ca2 -0.00068 -0.00143 0.00029
Ca3 -0.00621 -0.00364 0.00179
Ca4 0.00269 0.00143 -0.00465
Ca5 -0.00015 0.00174 0.00130
Ca6 0.00022 -0.00017 0.00087
Ca7 0.00971 0.03182 -0.07915
Ca8 0.00055 0.00620 -0.00554
Ca9 0.00629 -0.00022 -0.00541
Ca10 0.00146 -0.00145 0.00293
Ag1 -0.00071 0.00063 0.00099
Ag2 0.00080 0.00024 0.00184
Ag3 -0.00153 -0.00082 0.00580
Hg1 -0.00103 -0.00172 0.00133

Ca7 moved by 0.00135 0.00457 -0.01422
Na1 0.00013 0.00112 -0.00085
Na2 -0.00283 -0.00052 0.00345
Cl1 0.00055 -0.00024 -0.00123
Cl2 -0.00076 -0.00091 -0.00255
Cl3 -0.00065 0.00072 -0.00197
Cl4 0.00120 0.00041 0.00137
Cl5 -0.00056 0.00101 -0.00253
Cl6 -0.00161 -0.00035 0.00215
Cl7 -0.00002 -0.00052 0.00130
Cl8 0.00948 0.00314 -0.00800
Cl9 0.00028 -0.00279 0.00413
Cl10 -0.00636 -0.00272 -0.01784
Cl11 -0.00084 0.00037 0.00077
Cl12 0.00026 0.00152 0.00125
Cl13 0.00041 -0.00034 -0.00116
Cl14 0.00061 -0.00082 0.00165
Cl15 0.00268 0.02000 -0.00868
Cl16 -0.00872 -0.00530 -0.03012
Cl17 0.00043 0.01350 -0.00823
Cl18 -0.00100 0.00078 0.00136
Cl19 0.00044 -0.00098 -0.00227
Cl20 -0.00070 0.00106 0.00148
Cl21 -0.00058 0.00172 0.00160
Cl22 0.00057 -0.00027 -0.00051
Cl23 0.00078 0.00208 0.00254
Cl24 -0.00036 -0.00065 0.00213
Cl25 0.00066 -0.00079 0.00049
Cl26 0.00020 -0.00295 0.00172
Cl27 0.01031 0.00313 -0.00757
Cl28 0.00076 0.00251 0.00185
K1 0.00056 -0.00311 0.00218
K2 0.00432 0.00390 -0.00169
Ca1 0.00162 0.00215 -0.01010
Ca2 0.00000 0.00044 0.00258
Ca3 0.00660 0.00535 -0.00618
Ca4 -0.00347 -0.00252 0.00409
Ca5 0.00054 -0.00207 -0.00148
Ca6 -0.00059 -0.00196 -0.00391
Ca7 -0.01039 -0.03134 0.08076
Ca8 0.00157 -0.00685 0.00282
Ca9 -0.00545 0.00036 0.00422
Ca10 -0.00004 0.00159 -0.00288
Ag1 -0.00060 -0.00111 -0.00084
Ag2 0.00048 -0.00054 -0.00026
Ag3 0.00140 0.00166 -0.00564
Hg1 -0.00132 0.00110 0.00059

Ca8 moved by 0.01500 0.00000 0.00000
Na1 0.00059 0.00005 0.00059
Na2 -0.00031 0.00001 0.00205
Cl1 0.00271 -0.00212 -0.00170
Cl2 0.00023 -0.00089 -0.00081
Cl3 0.00021 0.00017 -0.00041
Cl4 -0.00041 0.00104 -0.00090
Cl5 -0.00035 0.00049 -0.00109
Cl6 -0.00088 -0.00182 0.00040
Cl7 -0.00062 -0.00060 -0.00049
Cl8 -0.00069 -0.00127 -0.00074
Cl9 0.00026 -0.00126 0.00135
Cl10 0.00294 0.00017 0.00137
Cl11 0.02557 -0.00369 -0.00155
Cl12 0.00026 -0.00046 -0.00053
Cl13 -0.00240 0.00088 -0.00093
Cl14 -0.00012 0.00021 0.00006
Cl15 -0.00056 -0.00072 0.00073
Cl16 0.00007 -0.00092 -0.00188
Cl17 0.00418 -0.00057 -0.00100
Cl18 0.00005 0.00041 0.00013
Cl19 -0.00115 0.00010 -0.00191
Cl20 0.00386 -0.00031 -0.00017
Cl21 0.00201 -0.00035 0.00239
Cl22 0.00465 -0.00079 0.00058
Cl23 0.00513 -0.00038 0.00256
Cl24 -0.00119 -0.00174 0.00149
Cl25 0.00009 -0.00025 0.00045
Cl26 0.00023 -0.00118 -0.00051
Cl27 0.00129 0.00111 -0.00128
Cl28 -0.00055 0.00179 0.00088
K1 0.00074 -0.00045 0.00062
K2 -0.00104 -0.00044 -0.00024
Ca1 -0.00157 0.00162 -0.00159
Ca2 0.00162 0.00713 -0.00273
Ca3 0.00026 0.00230 -0.00212
Ca4 0.01270 0.00082 0.00748
Ca5 -0.00055 -0.00116 -0.00173
Ca6 0.00084 0.00451 0.00216
Ca7 -0.00138 0.00315 0.00116
Ca8 -0.06204 -0.00340 -0.00229
Ca9 0.00030 -0.00007 -0.00040
Ca10 0.00143 -0.00006 -0.00049
Ag1 0.00589 0.00114 -0.00395
Ag2 -0.00077 -0.00127 0.00339
Ag3 -0.00012 0.00032 0.00012
Hg1 -0.00142 -0.00126 0.00147

Ca8 moved by -0.01500 0.00000 0.00000
Na1 0.00060 0.00071 0.00092
Na2 -0.00081 -0.00015 0.00176
Cl1 -0.00228 0.00188 0.00202
Cl2 -0.00093 0.00008 -0.00400
Cl3 -0.00005 0.00153 -0.00045
Cl4 0.00242 -0.00039 0.00197
Cl5 -0.00053 0.00037 -0.00170
Cl6 -0.00005 0.00076 -0.00020
Cl7 -0.00066 0.00041 -0.00022
Cl8 0.00079 0.00088 -0.00012
Cl9 0.00039 -0.00090 0.00148
Cl10 -0.00286 -0.00117 0.00145
Cl11 -0.02399 0.00252 0.00466
Cl12 -0.00100 0.00129 0.00086
Cl13 0.00210 0.00021 -0.00012
Cl14 -0.00068 -0.00087 -0.00012
Cl15 -0.00062 -0.00015 0.00068
Cl16 0.00046 -0.00024 -0.00125
Cl17 -0.00451 0.00037 -0.00142
Cl18 -0.00032 0.00006 -0.00022
Cl19 0.00080 -0.00004 -0.00215
Cl20 -0.00522 0.00169 0.00136
Cl21 -0.00258 0.00099 -0.00260
Cl22 -0.00363 0.00222 -0.00036
Cl23 -0.00607 0.00251 -0.00026
Cl24 0.00141 0.00260 0.00189
Cl25 -0.00011 -0.00017 0.00065
Cl26 0.00032 -0.00126 -0.00047
Cl27 0.00014 0.00005 -0.00126
Cl28 0.00215 0.00068 0.00002
K1 0.00028 -0.00073 0.00041
K2 0.00170 0.00070 0.00224
Ca1 0.00065 -0.00133 -0.00024
Ca2 -0.00227 -0.00819 0.00565
Ca3 0.00004 -0.00064 -0.00227
Ca4 -0.01343 -0.00190 -0.00790
Ca5 0.00093 0.00080 0.00158
Ca6 -0.00118 -0.00669 -0.00524
Ca7 0.00120 -0.00218 0.00076
Ca8 0.06295 0.00263 -0.00020
Ca9 0.00053 0.00030 -0.00085
Ca10 -0.00002 0.00021 0.00054
Ag1 -0.00716 -0.00160 0.00407
Ag2 0.00206 0.00098 -0.00182
Ag3 -0.00002 0.00051 0.00002
Hg1 -0.00094 0.00064 0.00045

Ca8 moved by -0.00252 0.01479 0.00000
Na1 0.00006 0.00396 0.00140
Na2 -0.00056 0.00072 0.00259
Cl1 -0.00144 0.00548 0.00115
Cl2 -0.00066 0.00040 -0.00099
Cl3 -0.00097 -0.00078 -0.00011
Cl4 0.00121 0.00054 0.00139
Cl5 -0.00003 0.00040 -0.00074
Cl6 -0.00179 -0.00071 0.00073
Cl7 -0.00143 -0.00170 -0.00117
Cl8 -0.00134 -0.00091 -0.00099
Cl9 0.00007 -0.00367 0.00195
Cl10 -0.00242 0.02446 0.00026
Cl11 -0.00466 0.00339 0.00262
Cl12 -0.00128 0.00130 -0.00086
Cl13 -0.00001 0.00185 -0.00014
Cl14 0.00069 -0.00095 0.00116
Cl15 -0.00011 -0.00314 0.00018
Cl16 -0.00014 -0.00128 -0.00321
Cl17 -0.00163 0.00538 -0.00128
Cl18 0.00046 -0.00123 -0.00147
Cl19 -0.00023 0.00006 -0.00245
Cl20 -0.00278 0.00780 0.00057
Cl21 -0.00129 0.00372 0.00236
Cl22 -0.00203 0.00775 -0.00187
Cl23 -0.00260 0.00672 0.00027
Cl24 -0.00148 -0.00101 0.00158
Cl25 -0.00017 -0.00243 0.00007
Cl26 -0.00015 -0.00129 0.00037
Cl27 0.00204 -0.00167 -0.00228
Cl28 0.00140 0.00153 0.00013
K1 0.00058 -0.00046 0.00048
K2 0.00011 0.00011 0.00194
Ca1 0.00297 0.00422 -0.00995
Ca2 0.00712 -0.00323 -0.00234
Ca3 0.00156 0.00454 -0.00193
Ca4 -0.00063 -0.00316 -0.00149
Ca5 -0.00190 -0.00304 0.00497
Ca6 0.00611 -0.00314 0.00178
Ca7 0.00266 0.00610 0.00996
Ca8 0.00854 -0.06284 -0.00109
Ca9 -0.00082 0.00887 -0.00162
Ca10 0.00036 0.00079 -0.00026
Ag1 -0.00168 -0.00119 0.00061
Ag2 0.00061 -0.00056 -0.00090
Ag3 -0.00028 0.00102 0.00030
Hg1 -0.00205 -0.00274 -0.00170

Ca8 moved by 0.00252 -0.01479 0.00000
Na1 0.00113 -0.00322 0.00009
Na2 -0.00055 -0.00087 0.00123
Cl1 0.00259 -0.00587 -0.00129
Cl2 -0.00004 -0.00122 -0.00381
Cl3 0.00114 0.00248 -0.00076
Cl4 0.00079 0.00012 -0.00032
Cl5 -0.00087 0.00045 -0.00207
Cl6 0.00083 -0.00032 -0.00052
Cl7 0.00017 0.00152 0.00046
Cl8 0.00142 0.00056 0.00013
Cl9 0.00056 0.00150 0.00088
Cl10 0.00261 -0.02311 0.00236
Cl11 0.00365 -0.00448 0.00082
Cl12 0.00056 -0.00049 0.00119
Cl13 -0.00029 -0.00080 -0.00087
Cl14 -0.00148 0.00029 -0.00121
Cl15 -0.00109 0.00226 0.00123
Cl16 0.00067 0.00012 0.00007
Cl17 0.00123 -0.00556 -0.00119
Cl18 -0.00074 0.00171 0.00139
Cl19 -0.00012 0.00001 -0.00157
Cl20 0.00151 -0.00701 0.00014
Cl21 0.00070 -0.00305 -0.00257
Cl22 0.00311 -0.00723 0.00271
Cl23 0.00227 -0.00473 0.00252
Cl24 0.00171 0.00182 0.00180
Cl25 0.00018 0.00203 0.00103
Cl26 0.00069 -0.00115 -0.00134
Cl27 -0.00059 0.00284 -0.00028
Cl28 0.00019 0.00090 0.00075
K1 0.00044 -0.00071 0.00055
K2 0.00055 0.00014 0.00004
Ca1 -0.00384 -0.00390 0.00800
Ca2 -0.00786 0.00230 0.00523
Ca3 -0.00127 -0.00287 -0.00247
Ca4 -0.00012 0.00201 0.00090
Ca5 0.00231 0.00272 -0.00516
Ca6 -0.00652 0.00105 -0.00483
Ca7 -0.00277 -0.00509 -0.00791
Ca8 -0.00649 0.06129 -0.00160
Ca9 0.00164 -0.00870 0.00041
Ca10 0.00105 -0.00066 0.00029
Ag1 0.00038 0.00070 -0.00042
Ag2 0.00067 0.00025 0.00250
Ag3 0.00015 -0.00018 -0.00016
Hg1 -0.00029 0.00214 0.00364

Ca8 moved by -0.00135 -0.00457 0.01422
Na1 0.00058 0.00159 0.00063
Na2 -0.00053 0.00037 0.00287
Cl1 -0.00098 -0.00030 0.00474
Cl2 -0.00003 0.00011 -0.00570
Cl3 0.00101 0.00239 -0.00079
Cl4 0.00047 0.00116 -0.00197
Cl5 -0.00037 0.00122 -0.00413
Cl6 0.00004 0.00059 0.00015
Cl7 -0.00102 -0.00110 -0.00086
Cl8 0.00027 -0.00137 0.00090
Cl9 0.00076 -0.00037 0.00159
Cl10 0.00057 -0.00931 0.00787
Cl11 -0.00631 -0.00078 0.00924
Cl12 -0.00065 -0.00017 -0.00176
Cl13 0.00052 0.00137 -0.00136
Cl14 -0.00110 0.00052 -0.00104
Cl15 -0.00119 0.00029 0.00147
Cl16 0.00013 -0.00135 -0.00269
Cl17 0.00030 -0.00104 0.00718
Cl18 0.00006 -0.00081 -0.00132
Cl19 -0.00030 -0.00026 -0.00410
Cl20 -0.00162 0.00098 0.00391
Cl21 0.00138 0.00172 -0.00560
Cl22 0.00123 -0.00489 0.00587
Cl23 0.00266 -0.00154 0.00631
Cl24 0.00062 0.00070 0.00461
Cl25 0.00007 0.00058 0.00225
Cl26 0.00034 -0.00093 -0.00254
Cl27 0.00064 0.00029 -0.00115
Cl28 0.00059 0.00021 -0.00052
K1 0.00069 -0.00086 0.00184
K2 -0.00038 0.00092 0.00388
Ca1 -0.00184 -0.00531 0.00231
Ca2 -0.00746 -0.00581 0.00473
Ca3 -0.00041 -0.00015 -0.00444
Ca4 -0.00007 0.00021 -0.00395
Ca5 -0.00117 0.00222 0.00549
Ca6 0.00297 0.00394 -0.00080
Ca7 -0.00079 0.00514 -0.00385
Ca8 0.00688 0.01955 -0.04480
Ca9 0.00115 -0.00591 -0.00026
Ca10 0.00114 -0.00074 0.00242
Ag1 0.00054 -0.00091 0.00085
Ag2 0.00136 -0.00145 0.00492
Ag3 -0.00024 0.00088 0.00101
Hg1 -0.00051 -0.00160 0.00660

Ca8 moved by 0.00135 0.00457 -0.01422
Na1 0.00061 -0.00083 0.00087
Na2 -0.00059 -0.00052 0.00095
Cl1 0.00187 -0.00002 -0.00473
Cl2 -0.00066 -0.00093 0.00090
Cl3 -0.00084 -0.00069 -0.00008
Cl4 0.00152 -0.00052 0.00303
Cl5 -0.00053 -0.00036 0.00134
Cl6 -0.00098 -0.00163 0.00004
Cl7 -0.00025 0.00091 0.00015
Cl8 -0.00018 0.00101 -0.00175
Cl9 -0.00012 -0.00179 0.00124
Cl10 -0.00048 0.00876 -0.00501
Cl11 0.00543 -0.00038 -0.00574
Cl12 -0.00007 0.00101 0.00209
Cl13 -0.00082 -0.00031 0.00035
Cl14 0.00031 -0.00119 0.00097
Cl15 0.00000 -0.00115 -0.00005
Cl16 0.00040 0.00019 -0.00044
Cl17 -0.00049 0.00101 -0.00906
Cl18 -0.00034 0.00129 0.00123
Cl19 -0.00006 0.00032 0.00006
Cl20 0.00029 0.00022 -0.00284
Cl21 -0.00200 -0.00109 0.00547
Cl22 -0.00015 0.00554 -0.00520
Cl23 -0.00339 0.00361 -0.00378
Cl24 -0.00040 0.00011 -0.00121
Cl25 -0.00008 -0.00098 -0.00114
Cl26 0.00021 -0.00152 0.00155
Cl27 0.00080 0.00088 -0.00139
Cl28 0.00101 0.00224 0.00139
K1 0.00033 -0.00032 -0.00081
K2 0.00103 -0.00065 -0.00188
Ca1 0.00094 0.00567 -0.00413
Ca2 0.00669 0.00478 -0.00185
Ca3 0.00070 0.00181 0.00004
Ca4 -0.00068 -0.00134 0.00334
Ca5 0.00156 -0.00262 -0.00566
Ca6 -0.00332 -0.00607 -0.00222
Ca7 0.00063 -0.00414 0.00576
Ca8 -0.00420 -0.01979 0.04105
Ca9 -0.00032 0.00606 -0.00097
Ca10 0.00027 0.00089 -0.00236
Ag1 -0.00184 0.00042 -0.00066
Ag2 -0.00011 0.00115 -0.00334
Ag3 0.00011 -0.00004 -0.00086
Hg1 -0.00182 0.00099 -0.00464

Ca9 moved by 0.01500 0.00000 0.00000
Na1 -0.00096 -0.00028 0.00149
Na2 0.00001 0.00316 -0.00027
Cl1 0.00053 0.00065 -0.00017
Cl2 0.00068 0.00057 -0.00117
Cl3 0.01872 0.00160 -0.00626
Cl4 0.00071 0.00020 0.00027
Cl5 0.00253 0.00080 0.00224
Cl6 -0.00113 -0.00078 -0.00017
Cl7 -0.00138 -0.00007 -0.00108
Cl8 -0.00248 -0.00040 -0.00054
Cl9 -0.00005 -0.00101 0.00315
Cl10 0.00031 0.00091 0.00225
Cl11 -0.00050 -0.00059 0.00174
Cl12 -0.00008 0.00060 0.00120
Cl13 -0.00193 -0.00003 -0.00032
Cl14 -0.00003 -0.00054 -0.00029
Cl15 0.02395 -0.00086 -0.00309
Cl16 -0.00097 -0.00013 -0.00311
Cl17 -0.00025 0.00091 -0.00112
Cl18 0.00037 0.00038 -0.00005
Cl19 -0.00026 -0.00003 -0.00216
Cl20 -0.00013 0.00093 0.00029
Cl21 -0.00007 0.00020 -0.00025
Cl22 0.00439 0.00052 -0.00015
Cl23 -0.00011 0.00124 0.00140
Cl24 -0.00132 0.00107 0.00017
Cl25 0.00868 0.00559 0.01487
Cl26 0.00017 -0.00106 -0.00047
Cl27 0.00707 0.00253 -0.00317
Cl28 0.00035 0.00117 0.00010
K1 0.00490 -0.00001 0.00220
K2 0.00024 -0.00011 0.00102
Ca1 -0.00050 -0.00037 -0.00168
Ca2 0.00403 -0.01118 0.00182
Ca3 0.01412 0.00265 0.00037
Ca4 -0.00016 -0.00004 -0.00062
Ca5 -0.00100 -0.00082 0.00150
Ca6 0.00014 -0.00150 -0.00101
Ca7 0.00249 -0.01164 0.00355
Ca8 0.00094 -0.00160 -0.00101
Ca9 -0.08131 0.00531 -0.01382
Ca10 0.00111 0.00037 0.00065
Ag1 -0.00053 -0.00010 0.00020
Ag2 0.00065 -0.00023 0.00053
Ag3 0.00009 0.00052 -0.00002
Hg1 -0.00205 0.00150 0.00099

Ca9 moved by -0.01500 0.00000 0.00000
Na1 0.00214 0.00103 0.00002
Na2 -0.00111 -0.00333 0.00411
Cl1 0.00064 -0.00102 0.00001
Cl2 -0.00139 -0.00140 -0.00364
Cl3 -0.02064 0.00019 0.00591
Cl4 0.00130 0.00045 0.00080
Cl5 -0.00347 0.00005 -0.00513
Cl6 0.00018 -0.00026 0.00038
Cl7 0.00010 -0.00011 0.00037
Cl8 0.00256 0.00006 -0.00031
Cl9 0.00069 -0.00115 -0.00028
Cl10 -0.00025 -0.00174 0.00058
Cl11 -0.00040 -0.00057 0.00170
Cl12 -0.00066 0.00022 -0.00089
Cl13 0.00163 0.00107 -0.00071
Cl14 -0.00076 -0.00012 0.00023
Cl15 -0.02272 -0.00037 0.00405
Cl16 0.00151 -0.00101 -0.00005
Cl17 -0.00014 -0.00111 -0.00137
Cl18 -0.00064 0.00009 -0.00002
Cl19 -0.00010 0.00010 -0.00189
Cl20 -0.00121 0.00042 0.00089
Cl21 -0.00052 0.00045 0.00004
Cl22 -0.00335 0.00074 0.00042
Cl23 -0.00020 0.00077 0.00143
Cl24 0.00152 -0.00028 0.00324
Cl25 -0.00864 -0.00608 -0.01398
Cl26 0.00038 -0.00137 -0.00051
Cl27 -0.00556 -0.00116 0.00056
Cl28 0.00126 0.00128 0.00079
K1 -0.00388 -0.00114 -0.00112
K2 0.00041 0.00037 0.00096
Ca1 -0.00040 0.00065 -0.00018
Ca2 -0.00471 0.01034 0.00105
Ca3 -0.01381 -0.00103 -0.00488
Ca4 -0.00059 -0.00109 0.00006
Ca5 0.00141 0.00049 -0.00170
Ca6 -0.00051 -0.00064 -0.00204
Ca7 -0.00268 0.01248 -0.00157
Ca8 0.00118 0.00093 -0.00172
Ca9 0.08179 -0.00472 0.01288
Ca10 0.00030 -0.00023 -0.00060
Ag1 -0.00077 -0.00038 -0.00005
Ag2 0.00063 -0.00006 0.00106
Ag3 -0.00022 0.00031 0.00016
Hg1 -0.00031 -0.00216 0.00094

Ca9 moved by -0.00252 0.01479 0.00000
Na1 0.00032 -0.00088 0.00091
Na2 0.00283 -0.00122 -0.00042
Cl1 0.00221 -0.00368 -0.00060
Cl2 0.00009 -0.00145 -0.00462
Cl3 -0.00261 0.00697 0.00067
Cl4 0.00088 -0.00012 -0.00015
Cl5 0.00069 0.00377 0.00333
Cl6 -0.00048 -0.00129 -0.00065
Cl7 -0.00088 0.00061 -0.00045
Cl8 0.00009 -0.00089 -0.00068
Cl9 0.00054 -0.00062 0.00053
Cl10 0.00054 -0.00322 -0.00063
Cl11 -0.00133 -0.00172 0.00200
Cl12 -0.00011 0.00116 0.00043
Cl13 -0.00011 -0.00044 -0.00079
Cl14 -0.00043 -0.00115 -0.00052
Cl15 -0.00595 0.00456 0.00140
Cl16 0.00171 -0.00020 0.00053
Cl17 0.00013 -0.00418 -0.00183
Cl18 0.00008 0.00139 0.00199
Cl19 -0.00094 -0.00149 -0.00168
Cl20 -0.00061 0.00119 0.00266
Cl21 -0.00032 -0.00040 -0.00068
Cl22 0.00068 0.02336 -0.00437
Cl23 0.00008 0.00050 0.00169
Cl24 0.00132 0.00211 0.00317
Cl25 0.00326 0.00629 0.01133
Cl26 0.00040 -0.00245 -0.00135
Cl27 0.00242 0.02601 -0.00809
Cl28 0.00059 0.00196 0.00058
K1 0.00046 -0.00203 0.00020
K2 -0.00014 0.00364 -0.00029
Ca1 -0.00087 0.00084 0.00093
Ca2 -0.01180 0.00377 0.00305
Ca3 -0.00006 -0.00184 -0.00199
Ca4 0.00006 0.00334 0.00042
Ca5 0.00009 -0.00193 0.00012
Ca6 -0.00091 -0.00182 -0.00279
Ca7 -0.01297 0.00925 0.00123
Ca8 0.00090 0.00867 -0.00487
Ca9 0.01910 -0.08084 -0.00644
Ca10 0.00107 0.00122 0.00028
Ag1 -0.00059 0.00028 0.00008
Ag2 0.00045 0.00004 0.00148
Ag3 -0.00023 0.00028 -0.00052
Hg1 0.00030 0.00266 0.00540

Ca9 moved by 0.00252 -0.01479 0.00000
Na1 0.00086 0.00162 0.00062
Na2 -0.00397 0.00111 0.00425
Cl1 -0.00101 0.00332 0.00043
Cl2 -0.00079 0.00064 -0.00021
Cl3 0.00285 -0.00527 -0.00155
Cl4 0.00112 0.00077 0.00123
Cl5 -0.00160 -0.00299 -0.00623
Cl6 -0.00047 0.00023 0.00084
Cl7 -0.00040 -0.00079 -0.00027
Cl8 0.00000 0.00050 -0.00016
Cl9 0.00009 -0.00155 0.00228
Cl10 -0.00050 0.00238 0.00348
Cl11 0.00042 0.00056 0.00145
Cl12 -0.00062 -0.00034 -0.00009
Cl13 -0.00019 0.00152 -0.00024
Cl14 -0.00036 0.00049 0.00045
Cl15 0.00482 -0.00543 0.00000
Cl16 -0.00120 -0.00097 -0.00367
Cl17 -0.00053 0.00396 -0.00066
Cl18 -0.00036 -0.00091 -0.00209
Cl19 0.00059 0.00157 -0.00237
Cl20 -0.00073 0.00017 -0.00144
Cl21 -0.00027 0.00105 0.00047
Cl22 0.00021 -0.01973 0.00415
Cl23 -0.00039 0.00151 0.00115
Cl24 -0.00109 -0.00127 0.00022
Cl25 -0.00328 -0.00655 -0.01017
Cl26 0.00015 0.00001 0.00036
Cl27 -0.00106 -0.02706 0.00638
Cl28 0.00101 0.00049 0.00031
K1 0.00055 0.00085 0.00081
K2 0.00080 -0.00340 0.00229
Ca1 -0.00003 -0.00053 -0.00279
Ca2 0.01095 -0.00474 -0.00015
Ca3 0.00039 0.00351 -0.00237
Ca4 -0.00081 -0.00446 -0.00097
Ca5 0.00032 0.00161 -0.00033
Ca6 0.00053 -0.00032 -0.00026
Ca7 0.01299 -0.00832 0.00073
Ca8 0.00122 -0.00926 0.00210
Ca9 -0.01815 0.08095 0.00484
Ca10 0.00034 -0.00107 -0.00021
Ag1 -0.00071 -0.00075 0.00007
Ag2 0.00083 -0.00034 0.00010
Ag3 0.00010 0.00055 0.00067
Hg1 -0.00263 -0.00329 -0.00343

Ca9 moved by -0.00135 -0.00457 0.01422
Na1 -0.00048 -0.00042 0.00634
Na2 -0.00372 -0.00193 0.00362
Cl1 -0.00035 0.00116 0.00070
Cl2 0.00067 -0.00109 -0.00146
Cl3 -0.00700 -0.00104 0.00726
Cl4 0.00056 -0.00048 -0.00058
Cl5 0.00433 0.00199 0.02414
Cl6 -0.00131 -0.00196 -0.00126
Cl7 -0.00137 0.00031 -0.00226
Cl8 0.00010 -0.00109 0.00114
Cl9 0.00101 -0.00140 -0.00041
Cl10 0.00010 -0.00099 0.00238
Cl11 0.00003 -0.00018 0.00173
Cl12 0.00058 0.00049 -0.00181
Cl13 -0.00081 0.00040 0.00080
Cl14 -0.00031 -0.00113 -0.00144
Cl15 -0.00702 -0.00201 0.00574
Cl16 -0.00071 -0.00010 -0.00175
Cl17 -0.00040 0.00096 -0.00001
Cl18 -0.00033 0.00133 -0.00227
Cl19 0.00027 0.00065 -0.00239
Cl20 -0.00047 0.00212 -0.00192
Cl21 -0.00013 -0.00082 -0.00156
Cl22 -0.00060 -0.00890 0.00555
Cl23 -0.00051 0.00137 0.00058
Cl24 -0.00078 0.00159 0.00191
Cl25 0.00779 0.00989 0.03261
Cl26 0.00011 -0.00167 -0.00184
Cl27 -0.00272 -0.01663 0.00770
Cl28 -0.00034 0.00172 -0.00111
K1 0.00254 -0.00021 0.00034
K2 0.00042 -0.00135 0.00188
Ca1 -0.00051 0.00189 0.00084
Ca2 0.00364 0.00046 -0.00345
Ca3 0.00689 0.00136 -0.00513
Ca4 -0.00067 -0.00096 -0.00160
Ca5 -0.00151 -0.00185 0.00834
Ca6 0.00087 -0.00281 0.00159
Ca7 0.00641 0.00025 -0.00380
Ca8 0.00134 -0.00385 -0.00025
Ca9 -0.00619 0.01710 -0.08524
Ca10 0.00111 0.00105 0.00256
Ag1 -0.00060 0.00031 0.00106
Ag2 0.00045 0.00047 0.00171
Ag3 0.00057 -0.00038 0.00186
Hg1 -0.00098 0.00638 -0.00081

Ca9 moved by 0.00135 0.00457 -0.01422
Na1 0.00166 0.00115 -0.00488
Na2 0.00256 0.00177 0.00019
Cl1 0.00154 -0.00151 -0.00087
Cl2 -0.00136 0.00027 -0.00333
Cl3 0.00712 0.00275 -0.00817
Cl4 0.00145 0.00113 0.00166
Cl5 -0.00482 -0.00065 -0.02532
Cl6 0.00036 0.00092 0.00145
Cl7 0.00010 -0.00050 0.00156
Cl8 -0.00001 0.00071 -0.00199
Cl9 -0.00040 -0.00075 0.00324
Cl10 -0.00004 0.00014 0.00043
Cl11 -0.00093 -0.00097 0.00170
Cl12 -0.00130 0.00033 0.00214
Cl13 0.00051 0.00068 -0.00181
Cl14 -0.00048 0.00047 0.00138
Cl15 0.00581 0.00110 -0.00427
Cl16 0.00123 -0.00106 -0.00137
Cl17 0.00000 -0.00119 -0.00247
Cl18 0.00005 -0.00084 0.00218
Cl19 -0.00063 -0.00058 -0.00164
Cl20 -0.00086 -0.00079 0.00311
Cl21 -0.00046 0.00146 0.00135
Cl22 0.00160 0.01073 -0.00529
Cl23 0.00020 0.00063 0.00225
Cl24 0.00101 -0.00078 0.00146
Cl25 -0.00857 -0.01102 -0.03298
Cl26 0.00044 -0.00077 0.00085
Cl27 0.00413 0.01698 -0.01010
Cl28 0.00194 0.00073 0.00200
K1 -0.00150 -0.00096 0.00067
K2 0.00023 0.00160 0.00010
Ca1 -0.00039 -0.00160 -0.00269
Ca2 -0.00430 -0.00149 0.00632
Ca3 -0.00663 0.00031 0.00080
Ca4 -0.00008 -0.00016 0.00105
Ca5 0.00191 0.00153 -0.00847
Ca6 -0.00126 0.00068 -0.00463
Ca7 -0.00657 0.00080 0.00571
Ca8 0.00078 0.00321 -0.00246
Ca9 0.00758 -0.01624 0.08369
Ca10 0.00030 -0.00091 -0.00251
Ag1 -0.00071 -0.00079 -0.00090
Ag2 0.00083 -0.00076 -0.00013
Ag3 -0.00069 0.00121 -0.00172
Hg1 -0.00136 -0.00697 0.00273

Ca10 moved by 0.01500 0.00000 0.00000
Na1 0.00184 0.00476 0.00317
Na2 -0.00096 0.00117 0.00155
Cl1 0.00033 0.00002 0.00013
Cl2 -0.00270 0.00007 -0.00132
Cl3 0.00026 0.00086 -0.00045
Cl4 0.00404 0.00166 0.00109
Cl5 -0.00072 -0.00038 -0.00127
Cl6 0.00451 0.00157 -0.00709
Cl7 0.00199 -0.00219 -0.00088
Cl8 0.00025 -0.00084 0.00067
Cl9 -0.00190 -0.00097 0.00188
Cl10 -0.00085 -0.00028 0.00086
Cl11 -0.00054 -0.00077 0.00221
Cl12 -0.00022 0.00054 0.00021
Cl13 0.00061 0.00104 -0.00073
Cl14 0.02671 0.00009 0.00738
Cl15 -0.00081 -0.00042 0.00073
Cl16 0.00085 0.00010 -0.00249
Cl17 0.00006 0.00017 -0.00210
Cl18 -0.00199 -0.00125 -0.00008
Cl19 0.00399 0.00263 -0.00721
Cl20 -0.00066 0.00060 0.00054
Cl21 -0.00200 -0.00012 -0.00006
Cl22 0.00023 0.00061 -0.00013
Cl23 0.00027 0.00171 0.00118
Cl24 0.00022 0.00060 0.00163
Cl25 0.00097 -0.00048 -0.00046
Cl26 0.02753 -0.00408 0.00678
Cl27 0.00031 0.00041 -0.00117
Cl28 0.00075 0.00128 0.00044
K1 0.00031 -0.00074 0.00043
K2 0.00522 0.00053 -0.00076
Ca1 0.01625 0.00134 -0.00452
Ca2 -0.00044 -0.00080 0.00117
Ca3 -0.00046 -0.00111 -0.00400
Ca4 -0.00166 -0.00135 -0.00283
Ca5 0.00056 0.00047 -0.00007
Ca6 -0.00031 -0.00171 -0.00168
Ca7 0.00042 0.00042 0.00178
Ca8 0.00179 -0.00055 -0.00092
Ca9 0.00082 0.00054 -0.00001
Ca10 -0.08593 -0.00261 0.00261
Ag1 -0.00136 0.00143 0.00041
Ag2 0.00111 -0.00500 -0.00029
Ag3 0.00138 -0.00361 -0.00075
Hg1 -0.00005 0.00464 0.00440

Ca10 moved by -0.01500 0.00000 0.00000
Na1 -0.00067 -0.00397 -0.00163
Na2 -0.00016 -0.00133 0.00227
Cl1 0.00087 -0.00038 -0.00030
Cl2 0.00201 -0.00087 -0.00345
Cl3 -0.00009 0.00083 -0.00041
Cl4 -0.00200 -0.00080 0.00004
Cl5 -0.00018 0.00124 -0.00153
Cl6 -0.00549 -0.00266 0.00745
Cl7 -0.00325 0.00183 0.00011
Cl8 -0.00017 0.00048 -0.00152
Cl9 0.00251 -0.00121 0.00092
Cl10 0.00090 -0.00056 0.00195
Cl11 -0.00037 -0.00039 0.00122
Cl12 -0.00049 0.00029 0.00012
Cl13 -0.00092 0.00003 -0.00029
Cl14 -0.02498 -0.00096 -0.00670
Cl15 -0.00038 -0.00045 0.00068
Cl16 -0.00033 -0.00127 -0.00063
Cl17 -0.00046 -0.00040 -0.00038
Cl18 0.00172 0.00170 0.00000
Cl19 -0.00441 -0.00256 0.00317
Cl20 -0.00067 0.00076 0.00065
Cl21 0.00140 0.00079 -0.00015
Cl22 0.00082 0.00079 0.00037
Cl23 -0.00057 0.00031 0.00166
Cl24 -0.00001 0.00022 0.00176
Cl25 -0.00096 0.00007 0.00156
Cl26 -0.02946 0.00180 -0.00844
Cl27 0.00114 0.00076 -0.00137
Cl28 0.00084 0.00117 0.00044
K1 0.00071 -0.00043 0.00060
K2 -0.00457 -0.00026 0.00270
Ca1 -0.01717 -0.00110 0.00279
Ca2 -0.00026 -0.00019 0.00168
Ca3 0.00077 0.00276 -0.00041
Ca4 0.00094 0.00024 0.00231
Ca5 -0.00016 -0.00080 -0.00011
Ca6 -0.00007 -0.00047 -0.00137
Ca7 -0.00056 0.00058 0.00016
Ca8 0.00033 -0.00009 -0.00183
Ca9 0.00001 -0.00035 -0.00123
Ca10 0.08738 0.00286 -0.00284
Ag1 0.00006 -0.00188 -0.00028
Ag2 0.00014 0.00467 0.00186
Ag3 -0.00149 0.00448 0.00091
Hg1 -0.00226 -0.00529 -0.00248

Ca10 moved by -0.00252 0.01479 0.00000
Na1 0.00445 -0.00033 0.00238
Na2 0.00020 0.00188 -0.00009
Cl1 0.00019 0.00023 0.00044
Cl2 0.00078 -0.00015 -0.00396
Cl3 0.00014 0.00033 -0.00081
Cl4 0.00105 0.03397 0.00773
Cl5 -0.00097 -0.00109 -0.00183
Cl6 0.00009 0.00557 -0.00340
Cl7 0.00048 0.02627 0.00904
Cl8 0.00007 -0.00026 0.00052
Cl9 0.00148 0.00092 0.00057
Cl10 0.00007 -0.00005 0.00227
Cl11 -0.00041 -0.00047 0.00220
Cl12 -0.00041 -0.00282 0.00054
Cl13 0.00046 0.00133 -0.00176
Cl14 -0.00766 0.00321 -0.00172
Cl15 -0.00051 -0.00071 0.00055
Cl16 0.00104 -0.00171 0.00060
Cl17 0.00005 0.00079 -0.00086
Cl18 -0.00167 -0.00071 -0.00005
Cl19 0.00208 0.00589 -0.00905
Cl20 -0.00144 -0.00143 -0.00012
Cl21 -0.00156 -0.00017 -0.00017
Cl22 0.00038 0.00035 -0.00058
Cl23 0.00111 -0.00182 0.00298
Cl24 0.00038 -0.00062 -0.00050
Cl25 -0.00046 0.00035 -0.00103
Cl26 -0.00605 0.00307 -0.00215
Cl27 0.00056 0.00025 -0.00097
Cl28 0.00170 -0.00266 0.00046
K1 0.00018 0.00233 0.00198
K2 0.00061 -0.00139 0.00105
Ca1 -0.00111 -0.00280 -0.00066
Ca2 -0.00036 0.00020 0.00352
Ca3 -0.00088 -0.00200 -0.00003
Ca4 -0.00117 -0.00249 -0.00323
Ca5 0.00083 0.00345 -0.00049
Ca6 -0.00119 0.00984 0.00058
Ca7 -0.00044 -0.00018 -0.00100
Ca8 0.00081 0.00043 -0.00208
Ca9 0.00064 0.00122 0.00071
Ca10 0.01259 -0.08337 -0.00009
Ag1 0.00055 0.00257 -0.00451
Ag2 -0.00420 0.00243 0.00035
Ag3 -0.00443 0.00221 -0.00051
Hg1 0.00192 -0.00188 0.00319

Ca10 moved by 0.00252 -0.01479 0.00000
Na1 -0.00324 0.00105 -0.00086
Na2 -0.00131 -0.00203 0.00388
Cl1 0.00101 -0.00060 -0.00062
Cl2 -0.00149 -0.00068 -0.00084
Cl3 0.00002 0.00136 -0.00005
Cl4 0.00085 -0.03606 -0.00720
Cl5 0.00007 0.00194 -0.00096
Cl6 -0.00100 -0.00655 0.00351
Cl7 -0.00181 -0.02423 -0.00883
Cl8 0.00001 -0.00009 -0.00136
Cl9 -0.00084 -0.00306 0.00226
Cl10 -0.00001 -0.00081 0.00056
Cl11 -0.00049 -0.00069 0.00123
Cl12 -0.00033 0.00364 -0.00020
Cl13 -0.00075 -0.00028 0.00074
Cl14 0.00683 -0.00381 0.00165
Cl15 -0.00068 -0.00016 0.00087
Cl16 -0.00050 0.00055 -0.00370
Cl17 -0.00046 -0.00102 -0.00164
Cl18 0.00138 0.00120 -0.00002
Cl19 -0.00241 -0.00591 0.00495
Cl20 0.00010 0.00278 0.00130
Cl21 0.00098 0.00079 -0.00004
Cl22 0.00067 0.00105 0.00082
Cl23 -0.00143 0.00384 -0.00017
Cl24 -0.00016 0.00143 0.00387
Cl25 0.00045 -0.00074 0.00212
Cl26 0.00667 -0.00557 0.00117
Cl27 0.00088 0.00093 -0.00158
Cl28 -0.00010 0.00511 0.00043
K1 0.00084 -0.00351 -0.00096
K2 0.00002 0.00163 0.00096
Ca1 0.00023 0.00311 -0.00124
Ca2 -0.00032 -0.00118 -0.00064
Ca3 0.00117 0.00362 -0.00436
Ca4 0.00043 0.00140 0.00273
Ca5 -0.00043 -0.00379 0.00031
Ca6 0.00081 -0.01193 -0.00360
Ca7 0.00028 0.00116 0.00293
Ca8 0.00132 -0.00105 -0.00065
Ca9 0.00019 -0.00103 -0.00195
Ca10 -0.01110 0.08404 -0.00017
Ag1 -0.00187 -0.00303 0.00470
Ag2 0.00552 -0.00271 0.00124
Ag3 0.00427 -0.00140 0.00065
Hg1 -0.00428 0.00131 -0.00124

Ca10 moved by -0.00135 -0.00457 0.01422
Na1 0.00117 0.00198 -0.00026
Na2 -0.00107 -0.00498 0.00277
Cl1 0.00203 -0.00100 -0.00196
Cl2 -0.00013 -0.00139 -0.00156
Cl3 0.00016 0.00067 -0.00130
Cl4 0.00055 -0.00515 0.00292
Cl5 -0.00046 0.00016 -0.00125
Cl6 -0.00680 -0.00758 0.02507
Cl7 -0.00076 0.00085 0.00263
Cl8 -0.00035 0.00237 -0.00428
Cl9 0.00162 -0.00311 0.00251
Cl10 0.00072 0.00037 -0.00052
Cl11 -0.00012 0.00002 -0.00105
Cl12 -0.00046 0.00091 0.00093
Cl13 -0.00032 -0.00144 -0.00092
Cl14 0.00556 -0.00122 0.00438
Cl15 -0.00024 -0.00028 -0.00019
Cl16 -0.00093 0.00084 -0.00183
Cl17 -0.00122 -0.00032 -0.00278
Cl18 0.00079 0.00131 0.00151
Cl19 -0.00845 -0.01096 0.02673
Cl20 -0.00080 0.00082 0.00078
Cl21 0.00051 0.00166 0.00108
Cl22 0.00063 0.00027 -0.00034
Cl23 -0.00076 0.00200 0.00104
Cl24 0.00002 -0.00035 0.00121
Cl25 -0.00107 -0.00152 -0.00151
Cl26 0.00570 -0.00354 0.00571
Cl27 0.00152 0.00192 -0.00250
Cl28 0.00102 0.00174 0.00100
K1 0.00047 -0.00100 0.00000
K2 -0.00356 0.00034 0.00086
Ca1 -0.00822 0.00026 -0.00420
Ca2 -0.00112 0.00102 0.00265
Ca3 -0.00111 0.00595 0.00382
Ca4 0.00210 0.00130 0.01124
Ca5 0.00017 -0.00183 -0.00135
Ca6 -0.00018 -0.00172 -0.00187
Ca7 0.00007 -0.00033 0.00404
Ca8 0.00055 -0.00086 0.00101
Ca9 0.00088 0.00003 0.00159
Ca10 0.01200 0.02663 -0.07266
Ag1 -0.00084 -0.00567 -0.00044
Ag2 0.00147 -0.00088 -0.00082
Ag3 0.00013 0.00012 -0.00223
Hg1 -0.00086 0.00158 0.00033

Ca10 moved by 0.00135 0.00457 -0.01422
Na1 0.00000 -0.00125 0.00174
Na2 -0.00004 0.00489 0.00104
Cl1 -0.00085 0.00065 0.00180
Cl2 -0.00057 0.00058 -0.00326
Cl3 0.00001 0.00102 0.00043
Cl4 0.00146 0.00597 -0.00186
Cl5 -0.00044 0.00069 -0.00156
Cl6 0.00497 0.00603 -0.02295
Cl7 -0.00052 -0.00121 -0.00344
Cl8 0.00044 -0.00275 0.00344
Cl9 -0.00096 0.00092 0.00035
Cl10 -0.00066 -0.00123 0.00335
Cl11 -0.00078 -0.00117 0.00449
Cl12 -0.00026 -0.00009 -0.00061
Cl13 0.00003 0.00253 -0.00011
Cl14 -0.00642 0.00057 -0.00454
Cl15 -0.00094 -0.00060 0.00160
Cl16 0.00149 -0.00202 -0.00132
Cl17 0.00084 0.00010 0.00029
Cl18 -0.00107 -0.00083 -0.00161
Cl19 0.00885 0.01193 -0.03346
Cl20 -0.00053 0.00054 0.00042
Cl21 -0.00109 -0.00101 -0.00128
Cl22 0.00042 0.00113 0.00058
Cl23 0.00045 0.00001 0.00181
Cl24 0.00019 0.00116 0.00218
Cl25 0.00105 0.00110 0.00261
Cl26 -0.00501 0.00108 -0.00660
Cl27 -0.00008 -0.00075 -0.00005
Cl28 0.00057 0.00071 -0.00011
K1 0.00055 -0.00016 0.00104
K2 0.00426 -0.00009 0.00115
Ca1 0.00722 0.00005 0.00227
Ca2 0.00044 -0.00201 0.00023
Ca3 0.00139 -0.00424 -0.00819
Ca4 -0.00285 -0.00244 -0.01187
Ca5 0.00023 0.00150 0.00117
Ca6 -0.00019 -0.00046 -0.00119
Ca7 -0.00024 0.00133 -0.00210
Ca8 0.00157 0.00022 -0.00377
Ca9 -0.00005 0.00017 -0.00281
Ca10 -0.01049 -0.02689 0.07368
Ag1 -0.00047 0.00517 0.00055
Ag2 -0.00021 0.00061 0.00240
Ag3 -0.00024 0.00070 0.00238
Hg1 -0.00148 -0.00218 0.00165

Ag1 moved by 0.01500 0.00000 0.00000
Na1 0.00064 0.00038 0.00081
Na2 -0.00058 -0.00019 0.00174
Cl1 0.00100 -0.00002 -0.00102
Cl2 -0.00046 -0.00022 -0.00325
Cl3 0.00004 0.00091 -0.00041
Cl4 0.00335 0.00277 -0.00814
Cl5 -0.00039 0.00041 -0.00175
Cl6 -0.00011 -0.00227 -0.00006
Cl7 -0.00056 0.00040 -0.00025
Cl8 0.00015 0.00021 -0.00030
Cl9 0.00037 -0.00085 0.00144
Cl10 -0.00112 -0.00047 0.00172
Cl11 0.00686 0.00719 -0.01177
Cl12 -0.00118 0.00077 0.00084
Cl13 0.00017 0.00009 0.00000
Cl14 -0.00116 -0.00066 0.00004
Cl15 -0.00058 -0.00040 0.00070
Cl16 0.00032 -0.00049 -0.00146
Cl17 -0.00076 0.00007 -0.00083
Cl18 -0.00021 0.00005 -0.00003
Cl19 -0.00007 0.00002 -0.00159
Cl20 -0.00249 0.00108 0.00084
Cl21 0.00074 0.00012 0.00111
Cl22 0.00023 0.00072 0.00010
Cl23 0.00818 0.00040 0.00512
Cl24 0.00036 0.00109 0.00114
Cl25 0.00006 -0.00018 0.00051
Cl26 0.00050 -0.00094 -0.00078
Cl27 0.00064 0.00056 -0.00125
Cl28 0.00206 0.00108 0.00094
K1 0.00036 -0.00080 0.00013
K2 0.00048 0.00014 0.00100
Ca1 0.00113 -0.00306 -0.00129
Ca2 -0.00044 -0.00073 0.00187
Ca3 0.00013 0.00023 -0.00229
Ca4 -0.00225 -0.00143 -0.00254
Ca5 0.00107 0.00276 0.00110
Ca6 -0.00027 -0.00599 -0.00289
Ca7 0.00009 0.00020 0.00084
Ca8 0.00762 -0.00026 0.00056
Ca9 0.00054 0.00018 -0.00052
Ca10 -0.00001 0.00117 0.00012
Ag1 -0.02786 -0.00494 0.02089
Ag2 0.00513 0.00091 -0.00225
Ag3 -0.00011 0.00033 0.00004
Hg1 -0.00162 -0.00036 0.00112

Ag1 moved by -0.01500 0.00000 0.00000
Na1 0.00055 0.00037 0.00070
Na2 -0.00054 0.00005 0.00207
Cl1 0.00020 -0.00034 0.00084
Cl2 -0.00024 -0.00060 -0.00153
Cl3 0.00012 0.00078 -0.00045
Cl4 -0.00147 -0.00204 0.00903
Cl5 -0.00051 0.00045 -0.00105
Cl6 -0.00082 0.00116 0.00023
Cl7 -0.00071 -0.00058 -0.00046
Cl8 -0.00006 -0.00057 -0.00055
Cl9 0.00026 -0.00132 0.00139
Cl10 0.00117 -0.00039 0.00108
Cl11 -0.00792 -0.00860 0.01582
Cl12 0.00046 0.00007 -0.00050
Cl13 -0.00047 0.00098 -0.00102
Cl14 0.00037 -0.00002 -0.00010
Cl15 -0.00061 -0.00047 0.00071
Cl16 0.00021 -0.00067 -0.00167
Cl17 0.00035 -0.00028 -0.00165
Cl18 -0.00008 0.00044 -0.00005
Cl19 -0.00028 0.00005 -0.00245
Cl20 0.00115 0.00029 0.00035
Cl21 -0.00163 0.00055 -0.00148
Cl22 0.00082 0.00068 0.00014
Cl23 -0.00748 0.00140 -0.00200
Cl24 -0.00013 -0.00027 0.00224
Cl25 -0.00006 -0.00022 0.00059
Cl26 0.00004 -0.00150 -0.00020
Cl27 0.00080 0.00061 -0.00129
Cl28 -0.00047 0.00138 -0.00005
K1 0.00065 -0.00037 0.00090
K2 0.00017 0.00011 0.00099
Ca1 -0.00201 0.00343 -0.00055
Ca2 -0.00025 -0.00026 0.00100
Ca3 0.00016 0.00142 -0.00212
Ca4 0.00148 0.00029 0.00196
Ca5 -0.00064 -0.00316 -0.00131
Ca6 -0.00014 0.00381 -0.00016
Ca7 -0.00024 0.00080 0.00112
Ca8 -0.00543 -0.00039 -0.00324
Ca9 0.00029 0.00002 -0.00072
Ca10 0.00141 -0.00105 -0.00007
Ag1 0.02609 0.00492 -0.02122
Ag2 -0.00387 -0.00119 0.00376
Ag3 -0.00002 0.00052 0.00011
Hg1 -0.00069 -0.00025 0.00082

Ag1 moved by -0.00252 0.01479 0.00000
Na1 0.00067 0.00122 0.00050
Na2 -0.00054 0.00023 0.00231
Cl1 0.00054 0.00000 0.00045
Cl2 -0.00050 -0.00034 -0.00179
Cl3 0.00008 0.00053 -0.00070
Cl4 0.00264 0.00316 -0.00602
Cl5 -0.00056 0.00087 -0.00219
Cl6 0.00035 0.00754 0.00302
Cl7 -0.00037 -0.00243 -0.00023
Cl8 0.00037 0.00028 -0.00161
Cl9 0.00132 -0.00303 0.00200
Cl10 0.00078 0.00062 0.00065
Cl11 0.00492 0.00305 -0.00658
Cl12 0.00008 0.00055 -0.00045
Cl13 -0.00026 0.00040 -0.00002
Cl14 -0.00083 -0.00046 0.00031
Cl15 -0.00038 -0.00061 0.00042
Cl16 0.00050 -0.00101 -0.00265
Cl17 -0.00041 0.00027 -0.00062
Cl18 -0.00073 -0.00063 -0.00037
Cl19 -0.00031 -0.00016 -0.00121
Cl20 -0.00081 0.00024 0.00065
Cl21 -0.00044 0.00224 0.00001
Cl22 0.00051 0.00035 0.00048
Cl23 -0.00351 0.00206 0.00048
Cl24 0.00025 -0.00107 0.00263
Cl25 -0.00072 -0.00102 -0.00008
Cl26 0.00100 -0.00182 0.00082
Cl27 0.00068 0.00059 -0.00148
Cl28 0.00065 0.00371 0.00162
K1 0.00027 -0.00130 0.00136
K2 0.00032 0.00034 0.00073
Ca1 -0.00544 0.00072 -0.00189
Ca2 -0.00042 -0.00036 0.00064
Ca3 -0.00032 0.00500 0.00088
Ca4 -0.00093 -0.00192 -0.00168
Ca5 0.00351 -0.00115 0.00139
Ca6 -0.00395 0.00224 -0.00178
Ca7 -0.00037 0.00041 0.00183
Ca8 0.00133 -0.00104 -0.00249
Ca9 0.00053 0.00063 0.00013
Ca10 0.00246 0.00294 -0.00451
Ag1 -0.00096 -0.02265 0.01269
Ag2 0.00066 -0.00147 0.00183
Ag3 -0.00023 0.00309 0.00034
Hg1 -0.00144 -0.00080 0.00019

Ag1 moved by 0.00252 -0.01479 0.00000
Na1 0.00052 -0.00047 0.00100
Na2 -0.00057 -0.00037 0.00151
Cl1 0.00065 -0.00036 -0.00061
Cl2 -0.00018 -0.00047 -0.00301
Cl3 0.00008 0.00115 -0.00017
Cl4 -0.00057 -0.00256 0.00691
Cl5 -0.00033 -0.00003 -0.00061
Cl6 -0.00135 -0.00773 -0.00260
Cl7 -0.00091 0.00225 -0.00047
Cl8 -0.00028 -0.00063 0.00075
Cl9 -0.00067 0.00086 0.00083
Cl10 -0.00071 -0.00146 0.00217
Cl11 -0.00594 -0.00411 0.01014
Cl12 -0.00082 0.00026 0.00078
Cl13 -0.00003 0.00067 -0.00100
Cl14 0.00003 -0.00018 -0.00037
Cl15 -0.00080 -0.00026 0.00099
Cl16 0.00003 -0.00015 -0.00047
Cl17 0.00001 -0.00048 -0.00186
Cl18 0.00047 0.00112 0.00029
Cl19 -0.00005 0.00024 -0.00282
Cl20 -0.00052 0.00109 0.00052
Cl21 -0.00015 -0.00161 -0.00022
Cl22 0.00054 0.00104 -0.00024
Cl23 0.00327 -0.00002 0.00236
Cl24 -0.00004 0.00188 0.00074
Cl25 0.00071 0.00061 0.00117
Cl26 -0.00045 -0.00061 -0.00178
Cl27 0.00076 0.00058 -0.00106
Cl28 0.00094 -0.00158 -0.00093
K1 0.00075 0.00015 -0.00034
K2 0.00033 -0.00009 0.00125
Ca1 0.00448 -0.00045 0.00001
Ca2 -0.00027 -0.00062 0.00224
Ca3 0.00061 -0.00330 -0.00523
Ca4 0.00017 0.00076 0.00109
Ca5 -0.00316 0.00084 -0.00157
Ca6 0.00364 -0.00437 -0.00124
Ca7 0.00020 0.00057 0.00011
Ca8 0.00082 0.00041 -0.00027
Ca9 0.00030 -0.00043 -0.00136
Ca10 -0.00103 -0.00284 0.00450
Ag1 -0.00029 0.02161 -0.01247
Ag2 0.00060 0.00118 -0.00024
Ag3 0.00009 -0.00228 -0.00021
Hg1 -0.00089 0.00018 0.00176

Ag1 moved by -0.00135 -0.00457 0.01422
Na1 0.00061 -0.00014 0.00034
Na2 -0.00055 0.00000 0.00235
Cl1 0.00011 0.00025 -0.00107
Cl2 0.00014 -0.00023 -0.00379
Cl3 0.00011 0.00083 -0.00083
Cl4 -0.00495 -0.00596 0.02598
Cl5 -0.00075 0.00002 -0.00206
Cl6 -0.00011 -0.00290 -0.00034
Cl7 -0.00060 0.00069 0.00015
Cl8 0.00019 -0.00134 -0.00084
Cl9 0.00039 -0.00093 0.00193
Cl10 0.00032 -0.00168 0.00187
Cl11 -0.01662 -0.01540 0.03051
Cl12 -0.00011 -0.00014 0.00054
Cl13 0.00006 0.00170 -0.00243
Cl14 0.00047 0.00039 0.00050
Cl15 -0.00050 -0.00060 0.00052
Cl16 0.00025 -0.00078 -0.00220
Cl17 0.00055 -0.00043 -0.00309
Cl18 -0.00022 0.00025 0.00001
Cl19 -0.00013 0.00044 -0.00371
Cl20 -0.00028 0.00149 0.00176
Cl21 -0.00009 0.00012 0.00088
Cl22 0.00077 0.00155 -0.00089
Cl23 -0.00028 0.00142 0.00203
Cl24 -0.00013 0.00122 0.00163
Cl25 0.00001 -0.00011 0.00070
Cl26 -0.00037 -0.00046 -0.00057
Cl27 0.00084 0.00036 -0.00154
Cl28 0.00125 0.00206 0.00141
K1 0.00030 0.00065 0.00190
K2 0.00028 -0.00010 0.00172
Ca1 -0.00010 -0.00019 -0.00309
Ca2 -0.00031 -0.00110 0.00313
Ca3 0.00012 0.00045 -0.00287
Ca4 0.00124 0.00045 0.00624
Ca5 0.00083 0.00111 -0.00131
Ca6 -0.00061 -0.00197 -0.00372
Ca7 -0.00036 0.00137 0.00187
Ca8 -0.00375 -0.00025 -0.00096
Ca9 0.00048 -0.00005 0.00014
Ca10 0.00059 -0.00534 -0.00045
Ag1 0.02366 0.02295 -0.05527
Ag2 -0.00267 0.00068 -0.00026
Ag3 -0.00008 0.00040 0.00002
Hg1 0.00000 -0.00072 0.00317

Ag1 moved by 0.00135 0.00457 -0.01422
Na1 0.00058 0.00089 0.00117
Na2 -0.00057 -0.00014 0.00147
Cl1 0.00107 -0.00060 0.00090
Cl2 -0.00085 -0.00059 -0.00100
Cl3 0.00006 0.00086 -0.00003
Cl4 0.00760 0.00725 -0.02698
Cl5 -0.00014 0.00084 -0.00074
Cl6 -0.00084 0.00188 0.00059
Cl7 -0.00066 -0.00088 -0.00086
Cl8 -0.00011 0.00097 -0.00001
Cl9 0.00024 -0.00124 0.00090
Cl10 -0.00025 0.00083 0.00096
Cl11 0.01433 0.01333 -0.02506
Cl12 -0.00062 0.00097 -0.00022
Cl13 -0.00036 -0.00063 0.00141
Cl14 -0.00128 -0.00106 -0.00057
Cl15 -0.00068 -0.00027 0.00089
Cl16 0.00028 -0.00038 -0.00094
Cl17 -0.00095 0.00020 0.00060
Cl18 -0.00006 0.00023 -0.00010
Cl19 -0.00022 -0.00037 -0.00034
Cl20 -0.00106 -0.00013 -0.00056
Cl21 -0.00056 0.00052 -0.00109
Cl22 0.00028 -0.00014 0.00113
Cl23 -0.00007 0.00061 0.00077
Cl24 0.00034 -0.00040 0.00176
Cl25 -0.00001 -0.00029 0.00041
Cl26 0.00093 -0.00198 -0.00042
Cl27 0.00061 0.00082 -0.00100
Cl28 0.00035 0.00036 -0.00052
K1 0.00072 -0.00183 -0.00087
K2 0.00038 0.00036 0.00027
Ca1 -0.00078 0.00048 0.00124
Ca2 -0.00037 0.00011 -0.00026
Ca3 0.00018 0.00121 -0.00154
Ca4 -0.00199 -0.00157 -0.00678
Ca5 -0.00042 -0.00145 0.00114
Ca6 0.00023 -0.00017 0.00067
Ca7 0.00021 -0.00037 0.00008
Ca8 0.00586 -0.00038 -0.00180
Ca9 0.00035 0.00024 -0.00138
Ca10 0.00081 0.00551 0.00053
Ag1 -0.02415 -0.02315 0.05544
Ag2 0.00400 -0.00098 0.00185
Ag3 -0.00006 0.00044 0.00013
Hg1 -0.00235 0.00011 -0.00124

Ag2 moved by 0.01500 0.00000 0.00000
Na1 0.00060 0.00023 0.00070
Na2 -0.00061 -0.00026 0.00189
Cl1 0.00066 -0.00040 0.00048
Cl2 0.00033 0.00229 -0.01045
Cl3 0.00024 0.00102 -0.00033
Cl4 0.01653 -0.00103 0.00604
Cl5 -0.00111 0.00059 -0.00081
Cl6 -0.00161 0.00002 0.00080
Cl7 -0.00058 0.00028 -0.00023
Cl8 -0.00004 -0.00017 -0.00040
Cl9 0.00019 -0.00138 0.00139
Cl10 0.00021 -0.00061 0.00065
Cl11 -0.00077 -0.00030 0.00061
Cl12 0.00025 -0.00045 -0.00013
Cl13 -0.00008 0.00072 -0.00095
Cl14 0.00060 -0.00049 0.00030
Cl15 -0.00070 -0.00047 0.00070
Cl16 0.00023 -0.00068 -0.00165
Cl17 -0.00029 -0.00016 -0.00124
Cl18 -0.00018 0.00062 0.00000
Cl19 -0.00001 0.00045 -0.00258
Cl20 -0.00005 0.00116 0.00018
Cl21 0.01150 -0.00076 0.00381
Cl22 0.00042 0.00070 0.00031
Cl23 0.00142 0.00230 -0.00357
Cl24 0.00015 0.00031 0.00200
Cl25 0.00011 -0.00013 0.00065
Cl26 -0.00090 -0.00151 -0.00042
Cl27 0.00077 0.00062 -0.00128
Cl28 -0.00033 0.00051 0.00043
K1 0.00080 0.00085 0.00191
K2 0.00021 0.00061 0.00097
Ca1 0.00049 0.00460 0.00070
Ca2 -0.00122 -0.00080 0.00010
Ca3 0.00015 0.00063 -0.00248
Ca4 -0.00015 -0.00053 0.00008
Ca5 0.00157 -0.00454 -0.00098
Ca6 -0.00092 0.00036 -0.00135
Ca7 0.00012 0.00063 0.00121
Ca8 -0.00037 -0.00059 -0.00082
Ca9 0.00042 -0.00009 -0.00088
Ca10 0.00121 -0.00475 -0.00060
Ag1 0.00385 0.00055 -0.00273
Ag2 -0.03551 -0.00054 0.00651
Ag3 0.00003 0.00061 0.00015
Hg1 0.00239 -0.00004 0.00130

Ag2 moved by -0.01500 0.00000 0.00000
Na1 0.00059 0.00050 0.00080
Na2 -0.00051 0.00013 0.00193
Cl1 0.00052 0.00005 -0.00064
Cl2 -0.00109 -0.00306 0.00545
Cl3 -0.00008 0.00067 -0.00054
Cl4 -0.01607 0.00193 -0.00537
Cl5 0.00022 0.00026 -0.00198
Cl6 0.00067 -0.00108 -0.00062
Cl7 -0.00070 -0.00048 -0.00048
Cl8 0.00012 -0.00020 -0.00046
Cl9 0.00045 -0.00079 0.00144
Cl10 -0.00014 -0.00024 0.00217
Cl11 -0.00014 -0.00086 0.00281
Cl12 -0.00098 0.00131 0.00048
Cl13 -0.00022 0.00035 -0.00007
Cl14 -0.00139 -0.00019 -0.00036
Cl15 -0.00048 -0.00040 0.00072
Cl16 0.00030 -0.00048 -0.00148
Cl17 -0.00011 -0.00007 -0.00125
Cl18 -0.00009 -0.00014 -0.00008
Cl19 -0.00035 -0.00039 -0.00146
Cl20 -0.00127 0.00020 0.00101
Cl21 -0.01107 0.00130 -0.00364
Cl22 0.00064 0.00070 -0.00007
Cl23 -0.00165 -0.00037 0.00654
Cl24 0.00007 0.00049 0.00138
Cl25 -0.00012 -0.00028 0.00046
Cl26 0.00146 -0.00094 -0.00055
Cl27 0.00068 0.00055 -0.00126
Cl28 0.00192 0.00197 0.00045
K1 0.00023 -0.00203 -0.00090
K2 0.00043 -0.00036 0.00102
Ca1 -0.00142 -0.00424 -0.00255
Ca2 0.00054 -0.00018 0.00279
Ca3 0.00015 0.00104 -0.00191
Ca4 -0.00059 -0.00059 -0.00063
Ca5 -0.00119 0.00414 0.00078
Ca6 0.00056 -0.00247 -0.00169
Ca7 -0.00028 0.00037 0.00074
Ca8 0.00246 -0.00005 -0.00192
Ca9 0.00040 0.00029 -0.00036
Ca10 0.00023 0.00494 0.00066
Ag1 -0.00515 -0.00104 0.00295
Ag2 0.03736 0.00007 -0.00492
Ag3 -0.00016 0.00023 0.00000
Hg1 -0.00476 -0.00057 0.00061

Ag2 moved by -0.00252 0.01479 0.00000
Na1 0.00045 0.00294 0.00157
Na2 -0.00075 0.00174 0.00323
Cl1 0.00040 -0.00020 0.00069
Cl2 0.00215 0.00120 -0.00763
Cl3 0.00022 0.00108 -0.00119
Cl4 -0.00459 0.00203 -0.00094
Cl5 0.00016 0.00110 -0.00231
Cl6 -0.00006 -0.00048 -0.00058
Cl7 -0.00031 -0.00245 -0.00049
Cl8 0.00008 -0.00030 -0.00053
Cl9 -0.00036 -0.00179 0.00105
Cl10 0.00001 0.00033 0.00075
Cl11 -0.00053 -0.00047 0.00236
Cl12 0.00022 0.00457 0.00280
Cl13 -0.00017 0.00072 -0.00017
Cl14 -0.00030 0.00417 0.00091
Cl15 -0.00059 -0.00054 0.00047
Cl16 -0.00027 -0.00128 -0.00193
Cl17 -0.00021 -0.00010 -0.00097
Cl18 0.00043 -0.00196 0.00017
Cl19 0.00012 -0.00073 -0.00077
Cl20 -0.00004 -0.00015 0.00167
Cl21 -0.00396 0.00249 -0.00064
Cl22 0.00044 0.00069 0.00058
Cl23 0.00153 0.00320 -0.00443
Cl24 -0.00010 -0.00010 0.00236
Cl25 0.00024 -0.00062 -0.00017
Cl26 -0.00006 -0.00147 -0.00020
Cl27 0.00080 0.00035 -0.00135
Cl28 0.00007 0.00110 0.00049
K1 0.00205 -0.00130 0.00157
K2 0.00086 0.00107 -0.00040
Ca1 0.00406 -0.00154 0.00111
Ca2 -0.00060 -0.00105 0.00027
Ca3 0.00018 0.00152 -0.00147
Ca4 -0.00036 -0.00075 -0.00127
Ca5 -0.00454 0.00127 -0.00037
Ca6 0.00194 0.00260 -0.00521
Ca7 -0.00002 0.00085 0.00146
Ca8 0.00017 -0.00086 -0.00312
Ca9 0.00033 0.00031 0.00012
Ca10 -0.00418 0.00263 -0.00054
Ag1 -0.00036 -0.00152 0.00114
Ag2 0.00648 -0.01837 0.01165
Ag3 0.00002 0.00128 -0.00020
Hg1 -0.00105 -0.00121 0.00048

Ag2 moved by 0.00252 -0.01479 0.00000
Na1 0.00074 -0.00217 -0.00004
Na2 -0.00037 -0.00190 0.00056
Cl1 0.00079 -0.00016 -0.00085
Cl2 -0.00279 -0.00209 0.00277
Cl3 -0.00006 0.00061 0.00033
Cl4 0.00649 -0.00143 0.00201
Cl5 -0.00106 -0.00025 -0.00048
Cl6 -0.00088 -0.00055 0.00078
Cl7 -0.00094 0.00226 -0.00023
Cl8 0.00001 -0.00006 -0.00032
Cl9 0.00098 -0.00038 0.00178
Cl10 0.00005 -0.00116 0.00207
Cl11 -0.00038 -0.00068 0.00109
Cl12 -0.00094 -0.00426 -0.00267
Cl13 -0.00014 0.00035 -0.00084
Cl14 -0.00046 -0.00432 -0.00083
Cl15 -0.00060 -0.00033 0.00094
Cl16 0.00081 0.00013 -0.00119
Cl17 -0.00019 -0.00012 -0.00151
Cl18 -0.00072 0.00243 -0.00025
Cl19 -0.00047 0.00080 -0.00326
Cl20 -0.00130 0.00149 -0.00050
Cl21 0.00341 -0.00180 0.00043
Cl22 0.00062 0.00071 -0.00035
Cl23 -0.00189 -0.00117 0.00740
Cl24 0.00031 0.00090 0.00101
Cl25 -0.00025 0.00021 0.00126
Cl26 0.00061 -0.00096 -0.00078
Cl27 0.00064 0.00082 -0.00119
Cl28 0.00154 0.00134 0.00039
K1 -0.00104 0.00015 -0.00054
K2 -0.00020 -0.00082 0.00237
Ca1 -0.00490 0.00178 -0.00296
Ca2 -0.00008 0.00008 0.00263
Ca3 0.00012 0.00014 -0.00293
Ca4 -0.00038 -0.00039 0.00070
Ca5 0.00500 -0.00157 0.00022
Ca6 -0.00234 -0.00470 0.00224
Ca7 -0.00014 0.00014 0.00048
Ca8 0.00192 0.00023 0.00035
Ca9 0.00050 -0.00011 -0.00135
Ca10 0.00552 -0.00252 0.00057
Ag1 -0.00092 0.00105 -0.00100
Ag2 -0.00515 0.01813 -0.01013
Ag3 -0.00015 -0.00045 0.00035
Hg1 -0.00132 0.00058 0.00147

Ag2 moved by -0.00135 -0.00457 0.01422
Na1 0.00062 -0.00020 0.00056
Na2 -0.00054 -0.00021 0.00174
Cl1 0.00094 0.00066 -0.00255
Cl2 -0.00717 -0.00709 0.01980
Cl3 0.00006 0.00006 -0.00112
Cl4 0.00368 0.00005 0.00146
Cl5 -0.00023 -0.00063 -0.00100
Cl6 -0.00034 -0.00106 0.00044
Cl7 -0.00063 0.00078 0.00012
Cl8 -0.00001 -0.00025 -0.00076
Cl9 0.00038 -0.00115 0.00165
Cl10 -0.00064 -0.00139 0.00042
Cl11 -0.00003 -0.00047 0.00057
Cl12 -0.00044 -0.00001 0.00087
Cl13 -0.00056 0.00103 -0.00151
Cl14 -0.00016 -0.00191 0.00013
Cl15 -0.00049 -0.00067 0.00043
Cl16 0.00026 -0.00055 -0.00153
Cl17 -0.00015 0.00021 -0.00218
Cl18 -0.00013 0.00067 0.00040
Cl19 -0.00047 0.00061 -0.00231
Cl20 -0.00162 0.00206 0.00080
Cl21 0.00253 0.00013 0.00088
Cl22 0.00098 0.00105 -0.00135
Cl23 -0.00559 -0.00392 0.02281
Cl24 0.00023 0.00115 0.00024
Cl25 -0.00005 -0.00028 0.00020
Cl26 0.00060 -0.00073 0.00054
Cl27 0.00085 0.00048 -0.00152
Cl28 0.00163 0.00185 0.00131
K1 0.00122 0.00062 0.00044
K2 0.00010 -0.00175 0.00128
Ca1 -0.00024 0.00205 -0.00245
Ca2 0.00104 0.00011 0.00721
Ca3 0.00021 0.00091 -0.00148
Ca4 -0.00046 -0.00105 0.00157
Ca5 0.00048 -0.00072 -0.00253
Ca6 -0.00089 -0.00682 -0.00320
Ca7 -0.00003 0.00063 0.00193
Ca8 0.00402 -0.00133 0.00307
Ca9 0.00019 0.00067 0.00028
Ca10 0.00112 -0.00065 -0.00161
Ag1 -0.00426 0.00056 -0.00103
Ag2 0.00927 0.01699 -0.04379
Ag3 -0.00010 -0.00002 -0.00030
Hg1 -0.00515 -0.00048 0.00104

Ag2 moved by 0.00135 0.00457 -0.01422
Na1 0.00057 0.00094 0.00094
Na2 -0.00057 0.00008 0.00209
Cl1 0.00025 -0.00102 0.00238
Cl2 0.00724 0.00680 -0.02657
Cl3 0.00011 0.00165 0.00025
Cl4 -0.00168 0.00058 -0.00031
Cl5 -0.00066 0.00149 -0.00181
Cl6 -0.00060 0.00002 -0.00023
Cl7 -0.00064 -0.00096 -0.00082
Cl8 0.00010 -0.00012 -0.00009
Cl9 0.00026 -0.00102 0.00119
Cl10 0.00069 0.00053 0.00240
Cl11 -0.00086 -0.00069 0.00287
Cl12 -0.00028 0.00082 -0.00054
Cl13 0.00027 0.00005 0.00050
Cl14 -0.00064 0.00123 -0.00018
Cl15 -0.00070 -0.00020 0.00098
Cl16 0.00027 -0.00061 -0.00161
Cl17 -0.00024 -0.00044 -0.00031
Cl18 -0.00014 -0.00020 -0.00048
Cl19 0.00011 -0.00054 -0.00175
Cl20 0.00027 -0.00069 0.00040
Cl21 -0.00303 0.00053 -0.00112
Cl22 0.00007 0.00035 0.00158
Cl23 0.00481 0.00534 -0.01835
Cl24 -0.00001 -0.00033 0.00314
Cl25 0.00004 -0.00012 0.00090
Cl26 -0.00005 -0.00170 -0.00154
Cl27 0.00059 0.00069 -0.00103
Cl28 -0.00003 0.00060 -0.00042
K1 -0.00020 -0.00180 0.00060
K2 0.00056 0.00202 0.00072
Ca1 -0.00067 -0.00178 0.00057
Ca2 -0.00173 -0.00111 -0.00437
Ca3 0.00009 0.00075 -0.00293
Ca4 -0.00029 -0.00007 -0.00212
Ca5 -0.00010 0.00041 0.00234
Ca6 0.00052 0.00465 0.00012
Ca7 -0.00012 0.00037 0.00002
Ca8 -0.00187 0.00069 -0.00579
Ca9 0.00064 -0.00048 -0.00152
Ca10 0.00030 0.00077 0.00167
Ag1 0.00289 -0.00102 0.00115
Ag2 -0.00835 -0.01719 0.04569
Ag3 -0.00004 0.00085 0.00044
Hg1 0.00283 -0.00014 0.00090

Ag3 moved by 0.01500 0.00000 0.00000
Na1 0.00431 0.00121 -0.00133
Na2 0.00214 -0.00001 0.00262
Cl1 0.00049 -0.00023 -0.00013
Cl2 -0.00050 -0.00054 -0.00251
Cl3 -0.00012 0.00079 -0.00049
Cl4 0.00094 0.00070 0.00059
Cl5 -0.00015 0.00116 -0.00214
Cl6 0.00009 0.00001 -0.00024
Cl7 0.00406 -0.00067 0.00184
Cl8 -0.00017 -0.00009 -0.00011
Cl9 0.00251 -0.00034 -0.00195
Cl10 0.00010 -0.00045 0.00173
Cl11 -0.00035 -0.00050 0.00178
Cl12 -0.00214 0.00042 0.00041
Cl13 -0.00006 0.00054 -0.00057
Cl14 -0.00158 -0.00100 0.00012
Cl15 -0.00042 -0.00072 0.00128
Cl16 0.00386 0.00232 -0.00933
Cl17 0.00000 0.00020 -0.00116
Cl18 0.01338 0.00038 0.00382
Cl19 -0.00121 0.00010 -0.00152
Cl20 -0.00189 0.00100 0.00139
Cl21 -0.00022 0.00082 0.00009
Cl22 0.00045 0.00071 0.00012
Cl23 -0.00030 0.00074 0.00142
Cl24 0.00026 0.00018 0.00095
Cl25 -0.00054 -0.00011 -0.00023
Cl26 0.00103 -0.00233 -0.00078
Cl27 0.00134 0.00086 -0.00228
Cl28 0.00208 0.00076 0.00081
K1 0.00039 0.00017 0.00055
K2 0.00037 0.00190 0.00243
Ca1 -0.00121 0.00123 -0.00073
Ca2 -0.00015 -0.00031 0.00175
Ca3 -0.00126 0.00059 -0.00161
Ca4 -0.00030 -0.00087 -0.00045
Ca5 0.00055 -0.00611 -0.00134
Ca6 0.00080 0.00349 -0.00002
Ca7 -0.00162 -0.00007 -0.00089
Ca8 0.00101 -0.00054 -0.00164
Ca9 0.00057 -0.00004 0.00002
Ca10 0.00213 -0.00413 -0.00099
Ag1 -0.00070 -0.00042 0.00000
Ag2 0.00074 -0.00004 0.00080
Ag3 -0.02741 0.00000 0.00697
Hg1 -0.00134 -0.00076 0.00096

Ag3 moved by -0.01500 0.00000 0.00000
Na1 -0.00310 -0.00048 0.00288
Na2 -0.00328 -0.00012 0.00117
Cl1 0.00070 -0.00013 -0.00004
Cl2 -0.00018 -0.00027 -0.00229
Cl3 0.00029 0.00091 -0.00037
Cl4 0.00106 -0.00004 0.00048
Cl5 -0.00074 -0.00030 -0.00066
Cl6 -0.00102 -0.00104 0.00044
Cl7 -0.00482 0.00041 -0.00232
Cl8 0.00026 -0.00028 -0.00075
Cl9 -0.00181 -0.00189 0.00486
Cl10 -0.00005 -0.00041 0.00109
Cl11 -0.00056 -0.00066 0.00166
Cl12 0.00141 0.00038 -0.00008
Cl13 -0.00024 0.00054 -0.00045
Cl14 0.00077 0.00036 -0.00019
Cl15 -0.00078 -0.00015 0.00014
Cl16 -0.00335 -0.00340 0.00593
Cl17 -0.00040 -0.00044 -0.00133
Cl18 -0.01503 0.00030 -0.00428
Cl19 0.00086 -0.00003 -0.00251
Cl20 0.00055 0.00033 -0.00021
Cl21 -0.00037 -0.00018 -0.00030
Cl22 0.00061 0.00070 0.00012
Cl23 -0.00001 0.00126 0.00142
Cl24 -0.00004 0.00063 0.00243
Cl25 0.00053 -0.00029 0.00132
Cl26 -0.00048 -0.00008 -0.00018
Cl27 0.00010 0.00031 -0.00025
Cl28 -0.00047 0.00168 0.00008
K1 0.00062 -0.00136 0.00048
K2 0.00029 -0.00166 -0.00045
Ca1 0.00033 -0.00090 -0.00113
Ca2 -0.00054 -0.00068 0.00112
Ca3 0.00152 0.00106 -0.00278
Ca4 -0.00046 -0.00025 -0.00011
Ca5 -0.00011 0.00582 0.00117
Ca6 -0.00122 -0.00555 -0.00300
Ca7 0.00148 0.00108 0.00287
Ca8 0.00111 -0.00008 -0.00111
Ca9 0.00026 0.00023 -0.00125
Ca10 -0.00074 0.00421 0.00102
Ag1 -0.00061 -0.00007 0.00015
Ag2 0.00055 -0.00026 0.00078
Ag3 0.02809 0.00064 -0.00657
Hg1 -0.00101 0.00014 0.00098

Ag3 moved by -0.00252 0.01479 0.00000
Na1 0.00059 -0.00077 0.00141
Na2 -0.00067 -0.00046 0.00146
Cl1 0.00061 -0.00026 -0.00031
Cl2 -0.00051 -0.00086 -0.00261
Cl3 0.00006 0.00082 -0.00010
Cl4 0.00109 -0.00176 0.00102
Cl5 -0.00025 -0.00089 0.00000
Cl6 0.00021 -0.00161 0.00105
Cl7 -0.00253 0.00169 -0.00075
Cl8 -0.00008 -0.00022 0.00004
Cl9 0.00178 0.00044 -0.00322
Cl10 -0.00017 -0.00100 0.00210
Cl11 -0.00007 -0.00092 0.00077
Cl12 -0.00071 0.00005 0.00028
Cl13 0.00002 0.00039 -0.00061
Cl14 -0.00117 -0.00069 -0.00009
Cl15 -0.00078 -0.00049 0.00150
Cl16 0.00309 0.00070 -0.00629
Cl17 -0.00007 -0.00011 -0.00178
Cl18 -0.00517 0.00122 -0.00101
Cl19 0.00040 0.00045 -0.00291
Cl20 -0.00015 0.00075 -0.00013
Cl21 0.00007 -0.00181 -0.00028
Cl22 0.00049 0.00066 -0.00009
Cl23 -0.00078 0.00042 0.00107
Cl24 0.00011 0.00120 0.00114
Cl25 0.00007 -0.00005 0.00108
Cl26 0.00032 0.00694 0.00307
Cl27 0.00070 0.00071 -0.00086
Cl28 0.00089 0.00969 0.00262
K1 0.00093 0.00044 -0.00087
K2 0.00170 -0.00040 0.00204
Ca1 0.00129 0.00411 -0.00421
Ca2 -0.00031 -0.00021 0.00174
Ca3 -0.00086 0.00049 -0.00407
Ca4 -0.00033 -0.00035 0.00055
Ca5 -0.00437 0.00250 -0.00057
Ca6 0.00395 -0.00298 0.00056
Ca7 -0.00036 0.00003 -0.00022
Ca8 0.00098 0.00031 -0.00067
Ca9 0.00049 0.00000 -0.00159
Ca10 -0.00349 0.00191 -0.00011
Ag1 -0.00074 0.00247 0.00093
Ag2 0.00081 0.00073 0.00064
Ag3 0.00426 -0.02574 0.00600
Hg1 -0.00134 0.00246 0.00227

Ag3 moved by 0.00252 -0.01479 0.00000
Na1 0.00061 0.00152 0.00008
Na2 -0.00045 0.00032 0.00237
Cl1 0.00058 -0.00010 0.00014
Cl2 -0.00019 0.00004 -0.00219
Cl3 0.00010 0.00088 -0.00077
Cl4 0.00091 0.00240 0.00006
Cl5 -0.00064 0.00175 -0.00279
Cl6 -0.00115 0.00056 -0.00087
Cl7 0.00131 -0.00185 0.00006
Cl8 0.00018 -0.00015 -0.00090
Cl9 -0.00119 -0.00262 0.00620
Cl10 0.00023 0.00014 0.00071
Cl11 -0.00083 -0.00024 0.00265
Cl12 -0.00002 0.00079 0.00006
Cl13 -0.00032 0.00069 -0.00040
Cl14 0.00039 0.00002 0.00002
Cl15 -0.00041 -0.00038 -0.00008
Cl16 -0.00253 -0.00193 0.00312
Cl17 -0.00033 -0.00013 -0.00071
Cl18 0.00483 -0.00080 0.00090
Cl19 -0.00076 -0.00039 -0.00113
Cl20 -0.00118 0.00061 0.00131
Cl21 -0.00065 0.00245 0.00007
Cl22 0.00057 0.00075 0.00033
Cl23 0.00046 0.00159 0.00176
Cl24 0.00011 -0.00037 0.00224
Cl25 -0.00008 -0.00036 0.00002
Cl26 0.00027 -0.01028 -0.00435
Cl27 0.00074 0.00047 -0.00168
Cl28 0.00075 -0.00645 -0.00149
K1 0.00009 -0.00162 0.00188
K2 -0.00106 0.00067 -0.00005
Ca1 -0.00222 -0.00380 0.00241
Ca2 -0.00038 -0.00078 0.00113
Ca3 0.00114 0.00118 -0.00033
Ca4 -0.00042 -0.00077 -0.00109
Ca5 0.00471 -0.00286 0.00038
Ca6 -0.00428 0.00080 -0.00359
Ca7 0.00022 0.00099 0.00220
Ca8 0.00114 -0.00094 -0.00207
Ca9 0.00034 0.00018 0.00034
Ca10 0.00496 -0.00174 0.00018
Ag1 -0.00057 -0.00293 -0.00076
Ag2 0.00047 -0.00103 0.00094
Ag3 -0.00442 0.02680 -0.00597
Hg1 -0.00100 -0.00309 -0.00034

Ag3 moved by -0.00135 -0.00457 0.01422
Na1 -0.00177 0.00096 0.00005
Na2 -0.00280 -0.00015 0.00205
Cl1 0.00071 -0.00043 -0.00038
Cl2 -0.00049 -0.00039 -0.00231
Cl3 0.00027 0.00134 -0.00142
Cl4 0.00105 0.00072 0.00113
Cl5 -0.00077 0.00129 -0.00167
Cl6 -0.00149 0.00102 0.00027
Cl7 0.00074 -0.00034 0.00078
Cl8 0.00061 0.00003 -0.00222
Cl9 -0.00438 -0.00331 0.01632
Cl10 0.00015 0.00034 -0.00017
Cl11 -0.00044 -0.00063 0.00128
Cl12 0.00013 0.00100 0.00122
Cl13 -0.00002 0.00047 -0.00077
Cl14 0.00056 0.00035 0.00091
Cl15 -0.00031 0.00049 -0.00190
Cl16 -0.00980 -0.00690 0.01860
Cl17 -0.00024 -0.00103 -0.00206
Cl18 0.00236 0.00031 0.00092
Cl19 0.00021 -0.00096 -0.00154
Cl20 -0.00052 0.00012 0.00093
Cl21 -0.00028 0.00124 0.00039
Cl22 0.00048 0.00067 -0.00022
Cl23 -0.00013 0.00092 0.00154
Cl24 -0.00058 -0.00053 0.00060
Cl25 0.00006 -0.00015 -0.00045
Cl26 0.00030 -0.00218 -0.00015
Cl27 -0.00008 0.00112 -0.00212
Cl28 0.00114 -0.00066 0.00045
K1 0.00039 -0.00288 0.00068
K2 0.00104 0.00138 0.00083
Ca1 -0.00103 -0.00593 -0.00251
Ca2 -0.00028 -0.00044 0.00247
Ca3 0.00339 -0.00037 0.00256
Ca4 -0.00066 0.00019 0.00061
Ca5 0.00042 -0.00111 -0.00187
Ca6 0.00028 0.00096 -0.00301
Ca7 0.00187 0.00137 0.00769
Ca8 0.00114 -0.00025 -0.00055
Ca9 0.00028 -0.00044 0.00119
Ca10 0.00101 -0.00058 -0.00239
Ag1 -0.00065 -0.00079 -0.00015
Ag2 0.00065 -0.00069 0.00039
Ag3 0.00866 0.01547 -0.03672
Hg1 -0.00118 -0.00063 0.00071

Ag3 moved by 0.00135 0.00457 -0.01422
Na1 0.00291 -0.00020 0.00144
Na2 0.00171 0.00001 0.00178
Cl1 0.00048 0.00007 0.00021
Cl2 -0.00020 -0.00042 -0.00249
Cl3 -0.00011 0.00035 0.00055
Cl4 0.00095 -0.00008 -0.00006
Cl5 -0.00012 -0.00044 -0.00114
Cl6 0.00053 -0.00205 -0.00006
Cl7 -0.00193 0.00015 -0.00149
Cl8 -0.00053 -0.00039 0.00136
Cl9 0.00466 0.00068 -0.01222
Cl10 -0.00009 -0.00118 0.00300
Cl11 -0.00047 -0.00053 0.00216
Cl12 -0.00086 -0.00017 -0.00090
Cl13 -0.00028 0.00060 -0.00025
Cl14 -0.00134 -0.00101 -0.00096
Cl15 -0.00087 -0.00137 0.00330
Cl16 0.01119 0.00623 -0.02355
Cl17 -0.00015 0.00081 -0.00043
Cl18 -0.00262 0.00016 -0.00095
Cl19 -0.00058 0.00104 -0.00252
Cl20 -0.00081 0.00123 0.00027
Cl21 -0.00031 -0.00059 -0.00060
Cl22 0.00057 0.00073 0.00045
Cl23 -0.00018 0.00109 0.00130
Cl24 0.00078 0.00133 0.00278
Cl25 -0.00007 -0.00025 0.00156
Cl26 0.00025 -0.00029 -0.00083
Cl27 0.00154 0.00006 -0.00042
Cl28 0.00045 0.00310 0.00046
K1 0.00064 0.00172 0.00036
K2 -0.00038 -0.00113 0.00117
Ca1 0.00014 0.00618 0.00060
Ca2 -0.00040 -0.00054 0.00041
Ca3 -0.00305 0.00203 -0.00693
Ca4 -0.00009 -0.00132 -0.00116
Ca5 -0.00001 0.00074 0.00170
Ca6 -0.00066 -0.00311 -0.00006
Ca7 -0.00203 -0.00038 -0.00576
Ca8 0.00098 -0.00039 -0.00221
Ca9 0.00054 0.00064 -0.00242
Ca10 0.00038 0.00075 0.00244
Ag1 -0.00065 0.00030 0.00029
Ag2 0.00064 0.00039 0.00119
Ag3 -0.00940 -0.01458 0.03737
Hg1 -0.00117 0.00002 0.00124

Hg1 moved by 0.01500 0.00000 0.00000
Na1 0.00055 0.00032 0.00074
Na2 -0.00043 0.00035 0.00195
Cl1 -0.00094 0.00015 -0.00074
Cl2 0.00957 -0.00097 -0.00409
Cl3 -0.00064 0.00016 -0.00104
Cl4 0.00034 -0.00054 -0.00025
Cl5 0.00049 0.00305 -0.00151
Cl6 0.00000 -0.00116 -0.00034
Cl7 -0.00078 -0.00041 -0.00045
Cl8 0.00009 -0.00065 -0.00041
Cl9 0.00050 -0.00100 0.00137
Cl10 0.00009 -0.00038 0.00165
Cl11 0.00002 -0.00084 0.00253
Cl12 -0.00091 -0.00044 0.00058
Cl13 -0.00251 -0.00058 -0.00217
Cl14 -0.00139 0.00008 0.00055
Cl15 -0.00033 -0.00010 0.00074
Cl16 0.00033 -0.00052 -0.00152
Cl17 0.00085 -0.00078 -0.00089
Cl18 0.00005 0.00019 0.00009
Cl19 -0.00136 -0.00081 -0.00225
Cl20 -0.00077 0.00066 0.00049
Cl21 0.00126 0.00015 0.00123
Cl22 0.00124 0.00082 -0.00024
Cl23 -0.00103 0.00167 0.00032
Cl24 -0.00048 0.00047 0.00167
Cl25 -0.00019 -0.00035 0.00033
Cl26 0.00151 -0.00212 -0.00139
Cl27 0.00079 0.00057 -0.00136
Cl28 0.00109 0.00177 0.00051
K1 0.00260 -0.00318 0.00074
K2 0.00111 -0.00353 0.00106
Ca1 -0.00128 -0.00085 -0.00190
Ca2 0.00822 0.00010 0.00826
Ca3 0.00056 0.00101 -0.00181
Ca4 0.00034 0.00367 -0.00204
Ca5 -0.00075 0.00107 -0.00077
Ca6 0.00050 -0.00117 -0.00196
Ca7 -0.00037 0.00044 0.00109
Ca8 0.00083 -0.00125 -0.00100
Ca9 -0.00045 0.00143 -0.00004
Ca10 0.00177 0.00344 0.00154
Ag1 -0.00112 -0.00060 0.00116
Ag2 0.00421 0.00058 -0.00281
Ag3 -0.00023 0.00021 -0.00002
Hg1 -0.02294 -0.00016 0.00237

Hg1 moved by -0.01500 0.00000 0.00000
Na1 0.00065 0.00043 0.00076
Na2 -0.00068 -0.00049 0.00187
Cl1 0.00211 -0.00053 0.00060
Cl2 -0.01143 0.00010 -0.00065
Cl3 0.00079 0.00156 0.00018
Cl4 0.00185 0.00115 0.00142
Cl5 -0.00137 -0.00221 -0.00129
Cl6 -0.00093 0.00009 0.00054
Cl7 -0.00048 0.00023 -0.00026
Cl8 0.00000 0.00028 -0.00044
Cl9 0.00013 -0.00117 0.00148
Cl10 -0.00003 -0.00048 0.00116
Cl11 -0.00091 -0.00032 0.00091
Cl12 0.00017 0.00128 -0.00026
Cl13 0.00244 0.00160 0.00098
Cl14 0.00059 -0.00076 -0.00063
Cl15 -0.00085 -0.00076 0.00066
Cl16 0.00022 -0.00063 -0.00163
Cl17 -0.00123 0.00057 -0.00162
Cl18 -0.00034 0.00028 -0.00017
Cl19 0.00102 0.00086 -0.00181
Cl20 -0.00057 0.00069 0.00070
Cl21 -0.00187 0.00050 -0.00143
Cl22 -0.00023 0.00058 0.00045
Cl23 0.00070 0.00035 0.00251
Cl24 0.00070 0.00035 0.00173
Cl25 0.00018 -0.00005 0.00076
Cl26 -0.00093 -0.00030 0.00046
Cl27 0.00064 0.00058 -0.00119
Cl28 0.00053 0.00071 0.00039
K1 -0.00160 0.00194 0.00029
K2 -0.00043 0.00384 0.00094
Ca1 0.00041 0.00117 0.00001
Ca2 -0.00886 -0.00113 -0.00551
Ca3 -0.00027 0.00065 -0.00259
Ca4 -0.00112 -0.00472 0.00146
Ca5 0.00118 -0.00141 0.00053
Ca6 -0.00088 -0.00098 -0.00109
Ca7 0.00021 0.00054 0.00087
Ca8 0.00131 0.00062 -0.00173
Ca9 0.00130 -0.00123 -0.00114
Ca10 -0.00043 -0.00323 -0.00147
Ag1 -0.00019 0.00012 -0.00099
Ag2 -0.00294 -0.00090 0.00446
Ag3 0.00009 0.00061 0.00016
Hg1 0.02135 -0.00037 -0.00041

Hg1 moved by -0.00252 0.01479 0.00000
Na1 0.00045 0.00086 0.00101
Na2 0.00016 0.00135 0.00185
Cl1 0.00107 0.00056 0.00032
Cl2 -0.00040 0.00140 -0.00164
Cl3 -0.00088 0.00076 -0.00122
Cl4 0.00044 0.00278 0.00059
Cl5 0.00013 0.01460 -0.00082
Cl6 -0.00107 -0.00001 -0.00086
Cl7 -0.00138 -0.00137 -0.00108
Cl8 -0.00032 -0.00127 -0.00020
Cl9 0.00048 -0.00163 -0.00034
Cl10 0.00030 -0.00063 0.00183
Cl11 -0.00075 -0.00014 0.00257
Cl12 -0.00137 0.00033 0.00103
Cl13 -0.00080 0.00265 0.00009
Cl14 0.00026 0.00002 -0.00037
Cl15 0.00063 -0.00191 -0.00051
Cl16 0.00022 -0.00268 -0.00094
Cl17 -0.00091 0.00108 -0.00131
Cl18 0.00043 -0.00228 0.00045
Cl19 -0.00104 -0.00045 -0.00158
Cl20 -0.00096 0.00055 0.00113
Cl21 -0.00078 0.00314 0.00095
Cl22 -0.00026 0.00353 -0.00058
Cl23 -0.00007 0.00116 0.00193
Cl24 0.00000 0.00029 0.00137
Cl25 -0.00051 -0.00070 -0.00075
Cl26 -0.00097 0.00511 0.00076
Cl27 0.00120 -0.00221 -0.00171
Cl28 0.00190 0.00021 0.00149
K1 -0.00356 0.00084 0.00028
K2 -0.00301 0.00274 0.00053
Ca1 -0.00206 -0.00247 0.00306
Ca2 -0.00046 -0.00226 0.00052
Ca3 0.00044 0.00189 -0.00064
Ca4 0.00263 -0.00204 -0.00180
Ca5 0.00226 0.00296 -0.00803
Ca6 -0.00017 -0.00015 -0.00189
Ca7 -0.00114 0.00524 0.00090
Ca8 0.00015 -0.00277 -0.00372
Ca9 0.00235 0.00316 0.00741
Ca10 0.00544 -0.00127 0.00195
Ag1 -0.00062 -0.00068 -0.00071
Ag2 0.00031 -0.00112 0.00096
Ag3 -0.00048 0.00316 0.00059
Hg1 0.00271 -0.03231 -0.00290

Hg1 moved by 0.00252 -0.01479 0.00000
Na1 0.00074 -0.00011 0.00050
Na2 -0.00129 -0.00149 0.00197
Cl1 0.00013 -0.00089 -0.00049
Cl2 -0.00032 -0.00223 -0.00319
Cl3 0.00106 0.00091 0.00036
Cl4 0.00159 -0.00212 0.00054
Cl5 -0.00117 -0.01488 -0.00200
Cl6 0.00012 -0.00101 0.00106
Cl7 0.00011 0.00118 0.00037
Cl8 0.00040 0.00090 -0.00065
Cl9 0.00015 -0.00054 0.00316
Cl10 -0.00024 -0.00022 0.00100
Cl11 -0.00016 -0.00101 0.00088
Cl12 0.00066 0.00047 -0.00072
Cl13 0.00055 -0.00155 -0.00114
Cl14 -0.00104 -0.00065 0.00031
Cl15 -0.00183 0.00104 0.00194
Cl16 0.00030 0.00152 -0.00220
Cl17 0.00050 -0.00116 -0.00130
Cl18 -0.00070 0.00277 -0.00055
Cl19 0.00068 0.00054 -0.00247
Cl20 -0.00037 0.00079 0.00004
Cl21 0.00021 -0.00251 -0.00115
Cl22 0.00131 -0.00214 0.00079
Cl23 -0.00023 0.00084 0.00092
Cl24 0.00022 0.00051 0.00199
Cl25 0.00051 0.00029 0.00186
Cl26 0.00150 -0.00719 -0.00146
Cl27 0.00025 0.00339 -0.00082
Cl28 -0.00031 0.00224 -0.00063
K1 0.00465 -0.00200 0.00075
K2 0.00359 -0.00248 0.00146
Ca1 0.00113 0.00273 -0.00489
Ca2 -0.00024 0.00131 0.00242
Ca3 -0.00014 -0.00021 -0.00376
Ca4 -0.00334 0.00086 0.00125
Ca5 -0.00190 -0.00330 0.00796
Ca6 -0.00020 -0.00197 -0.00113
Ca7 0.00099 -0.00423 0.00104
Ca8 0.00195 0.00211 0.00095
Ca9 -0.00155 -0.00296 -0.00875
Ca10 -0.00398 0.00136 -0.00189
Ag1 -0.00068 0.00021 0.00085
Ag2 0.00098 0.00083 0.00059
Ag3 0.00035 -0.00231 -0.00043
Hg1 -0.00493 0.03236 0.00467

Hg1 moved by -0.00135 -0.00457 0.01422
Na1 0.00049 0.00066 0.00137
Na2 -0.00071 -0.00044 0.00123
Cl1 0.00048 0.00048 -0.00049
Cl2 -0.00296 -0.00077 0.00105
Cl3 0.00020 0.00002 0.00019
Cl4 0.00185 -0.00073 0.00195
Cl5 -0.00094 -0.00494 0.00085
Cl6 -0.00056 -0.00106 -0.00104
Cl7 -0.00086 -0.00057 -0.00078
Cl8 0.00037 0.00090 -0.00084
Cl9 0.00024 -0.00142 0.00042
Cl10 0.00011 0.00035 -0.00075
Cl11 0.00000 -0.00022 -0.00072
Cl12 0.00006 0.00097 0.00012
Cl13 0.00041 0.00075 0.00152
Cl14 -0.00029 -0.00101 -0.00028
Cl15 -0.00064 -0.00060 0.00075
Cl16 0.00013 -0.00025 -0.00014
Cl17 0.00011 -0.00047 0.00033
Cl18 0.00011 0.00066 0.00008
Cl19 0.00018 0.00044 -0.00005
Cl20 -0.00046 0.00094 -0.00106
Cl21 0.00027 0.00033 -0.00123
Cl22 -0.00076 -0.00035 0.00132
Cl23 -0.00043 0.00175 -0.00026
Cl24 -0.00002 -0.00004 0.00021
Cl25 -0.00010 -0.00062 0.00005
Cl26 -0.00026 0.00128 0.00164
Cl27 0.00039 0.00130 -0.00071
Cl28 0.00023 0.00185 -0.00012
K1 0.00136 -0.00030 -0.00141
K2 0.00085 -0.00011 -0.00101
Ca1 -0.00124 0.00188 0.00254
Ca2 -0.00091 0.00058 -0.00011
Ca3 0.00035 0.00144 -0.00085
Ca4 -0.00325 -0.00416 0.00151
Ca5 -0.00063 -0.00369 0.00195
Ca6 0.00012 -0.00167 0.00015
Ca7 0.00033 -0.00306 0.00067
Ca8 0.00185 -0.00191 0.00413
Ca9 -0.00004 0.00320 -0.00356
Ca10 0.00235 0.00269 -0.00027
Ag1 -0.00045 -0.00078 0.00215
Ag2 0.00056 -0.00037 0.00119
Ag3 0.00008 0.00085 0.00006
Hg1 0.00203 0.00621 -0.01174

Hg1 moved by 0.00135 0.00457 -0.01422
Na1 0.00070 0.00008 0.00013
Na2 -0.00040 0.00031 0.00259
Cl1 0.00072 -0.00083 0.00031
Cl2 0.00221 -0.00005 -0.00589
Cl3 -0.00004 0.00168 -0.00107
Cl4 0.00027 0.00136 -0.00078
Cl5 0.00003 0.00567 -0.00370
Cl6 -0.00039 0.00001 0.00125
Cl7 -0.00041 0.00039 0.00007
Cl8 -0.00029 -0.00128 -0.00001
Cl9 0.00039 -0.00076 0.00244
Cl10 -0.00005 -0.00121 0.00358
Cl11 -0.00091 -0.00094 0.00417
Cl12 -0.00079 -0.00016 0.00022
Cl13 -0.00060 0.00032 -0.00261
Cl14 -0.00050 0.00035 0.00023
Cl15 -0.00055 -0.00027 0.00066
Cl16 0.00041 -0.00092 -0.00301
Cl17 -0.00052 0.00039 -0.00294
Cl18 -0.00039 -0.00018 -0.00016
Cl19 -0.00054 -0.00037 -0.00402
Cl20 -0.00087 0.00042 0.00226
Cl21 -0.00086 0.00030 0.00109
Cl22 0.00181 0.00175 -0.00121
Cl23 0.00013 0.00026 0.00311
Cl24 0.00024 0.00085 0.00317
Cl25 0.00010 0.00022 0.00106
Cl26 0.00082 -0.00363 -0.00257
Cl27 0.00106 -0.00014 -0.00184
Cl28 0.00137 0.00062 0.00101
K1 -0.00035 -0.00087 0.00244
K2 -0.00020 0.00034 0.00302
Ca1 0.00035 -0.00153 -0.00442
Ca2 0.00022 -0.00157 0.00306
Ca3 -0.00006 0.00023 -0.00355
Ca4 0.00257 0.00306 -0.00207
Ca5 0.00103 0.00331 -0.00219
Ca6 -0.00050 -0.00047 -0.00322
Ca7 -0.00049 0.00412 0.00129
Ca8 0.00025 0.00128 -0.00694
Ca9 0.00087 -0.00303 0.00239
Ca10 -0.00096 -0.00255 0.00031
Ag1 -0.00085 0.00031 -0.00200
Ag2 0.00071 0.00008 0.00035
Ag3 -0.00021 -0.00002 0.00008
Hg1 -0.00452 -0.00692 0.01388
```

### The modes' shifts

Each relaxed mode's eigenvector was applied to the two cells' dynamical matrices, which gives its frequency in each to first order and keeps the modes paired. The bulk modulus from the two cells is 0.7382/0.02400 = 30.8 GPa. For the highest mode the slope is (285.38 − 277.92)/0.7382 = 10.11 cm⁻¹ per GPa, and its Grüneisen parameter, the modulus times the slope over the frequency, is 30.8 × 10.11/281.6 = 1.10. An error bar is half the difference between the slopes from squeezing and from stretching, so it holds both the noise and the curvature.

| cm⁻¹ | Symmetry | Squeezed | Stretched | Slope (cm⁻¹ per GPa) | Grüneisen parameter | Kinetic energy and motion |
| --- | --- | --- | --- | --- | --- | --- |
| 29.30 | A | 30.04 | 28.62 | 1.92 ± 0.04 | 2.02 | Hg 69%, Cl 16% |
| 30.57 | A | 31.25 | 29.97 | 1.73 ± 0.07 | 1.74 | Hg 61%, Ag 16%, Cl 16% |
| 33.85 | A | 34.42 | 33.40 | 1.39 ± 0.11 | 1.26 | Ag 43%, Cl 31% |
| 36.26 | A | 37.16 | 35.48 | 2.28 ± 0.09 | 1.93 | Ag 56%, Hg 26% |
| 39.07 | A | 39.47 | 38.75 | 0.98 ± 0.08 | 0.77 | Ag 56%, Cl 21% |
| 41.07 | A | 41.38 | 40.82 | 0.75 ± 0.06 | 0.56 | Ag 51%, Cl 33% |
| 41.90 | A | 42.45 | 41.42 | 1.39 ± 0.06 | 1.02 | Ag 55%, Hg 20%, Cl 19% |
| 43.23 | A | 43.17 | 43.33 | -0.21 ± 0.06 | -0.15 | Ag 40%, Cl 35% |
| 46.35 | A | 46.57 | 46.17 | 0.55 ± 0.04 | 0.37 | Ag 48%, Cl 30% |
| 51.61 | A | 51.93 | 51.35 | 0.77 ± 0.08 | 0.46 | Cl 48%, Ca 19% |
| 52.42 | A | 53.30 | 51.63 | 2.27 ± 0.06 | 1.33 | Ag 55%, Cl 29% |
| 53.17 | A | 54.32 | 52.17 | 2.92 ± 0.14 | 1.69 | Ag 45%, Cl 28% |
| 54.11 | A | 55.34 | 53.06 | 3.09 ± 0.16 | 1.76 | Cl 51%, Ag 25%, Ca 15% |
| 55.39 | A | 55.82 | 55.04 | 1.05 ± 0.07 | 0.58 | Cl 45%, Ag 28%, Ca 17% |
| 57.73 | A | 58.23 | 57.28 | 1.28 ± 0.05 | 0.68 | Ag 40%, Cl 34%, Ca 16% |
| 60.19 | A | 60.92 | 59.57 | 1.82 ± 0.10 | 0.93 | Cl 50%, Ag 25%, Ca 16% |
| 60.52 | A | 61.44 | 59.75 | 2.28 ± 0.15 | 1.16 | Cl 48%, Ag 17%, Ca 16% |
| 63.40 | A | 63.76 | 63.11 | 0.87 ± 0.08 | 0.42 | Cl 62%, Ca 16% |
| 64.40 | A | 64.94 | 63.92 | 1.37 ± 0.05 | 0.66 | Cl 59%, Ca 19% |
| 66.10 | A | 67.24 | 65.07 | 2.93 ± 0.07 | 1.36 | Cl 55%, Ca 16% |
| 68.53 | A | 69.94 | 67.32 | 3.55 ± 0.16 | 1.59 | Cl 52%, Ca 17%, Na 16% |
| 70.56 | A | 71.06 | 70.11 | 1.28 ± 0.06 | 0.56 | Cl 76% |
| 71.02 | A | 71.38 | 70.73 | 0.89 ± 0.09 | 0.38 | Cl 84% |
| 75.60 | A | 76.31 | 74.96 | 1.83 ± 0.05 | 0.74 | Cl 58%, Ca 27% |
| 76.23 | A | 77.22 | 75.33 | 2.56 ± 0.07 | 1.03 | Cl 58%, Ca 18% |
| 79.31 | A | 80.32 | 78.41 | 2.59 ± 0.08 | 1.00 | Cl 58%, Ca 27% |
| 81.05 | A | 81.78 | 80.40 | 1.87 ± 0.07 | 0.71 | Cl 78% |
| 82.04 | A | 82.88 | 81.26 | 2.20 ± 0.02 | 0.82 | Cl 63%, Ca 16% |
| 82.69 | A | 83.47 | 81.98 | 2.02 ± 0.04 | 0.75 | Cl 61%, Ca 18% |
| 85.81 | A | 87.13 | 84.62 | 3.40 ± 0.07 | 1.22 | Cl 68%, Ca 20% |
| 86.91 | A | 87.42 | 86.45 | 1.31 ± 0.04 | 0.46 | Cl 74%, Ca 15% |
| 87.82 | A | 88.83 | 86.90 | 2.62 ± 0.07 | 0.92 | Cl 66%, K 18% |
| 90.07 | A | 90.90 | 89.33 | 2.14 ± 0.06 | 0.73 | Cl 71%, Ca 16% |
| 90.76 | A | 92.11 | 89.49 | 3.55 ± 0.02 | 1.20 | Cl 70%, Ca 21% |
| 91.39 | A | 92.73 | 90.16 | 3.48 ± 0.05 | 1.17 | Cl 75% |
| 92.96 | A | 94.43 | 91.57 | 3.87 ± 0.01 | 1.28 | Cl 71%, Ca 20% |
| 93.50 | A | 95.00 | 92.11 | 3.92 ± 0.04 | 1.29 | Cl 76%, Ca 16% |
| 97.97 | A | 99.64 | 96.38 | 4.41 ± 0.01 | 1.38 | Cl 68%, Ca 17% |
| 98.73 | A | 100.66 | 96.93 | 5.04 ± 0.03 | 1.57 | Cl 71% |
| 100.15 | A | 101.35 | 99.04 | 3.13 ± 0.03 | 0.96 | Cl 76% |
| 101.41 | A | 104.21 | 98.71 | 7.44 ± 0.08 | 2.26 | Cl 68% |
| 102.23 | A | 103.69 | 100.87 | 3.82 ± 0.02 | 1.15 | Cl 66% |
| 104.11 | A | 105.80 | 102.51 | 4.45 ± 0.01 | 1.31 | Cl 79% |
| 105.13 | A | 106.95 | 103.42 | 4.78 ± 0.02 | 1.40 | Cl 61%, K 15% |
| 107.43 | A | 109.16 | 105.81 | 4.53 ± 0.01 | 1.30 | Cl 71% |
| 108.96 | A | 111.15 | 106.84 | 5.84 ± 0.06 | 1.65 | Cl 59%, K 20% |
| 110.45 | A | 111.91 | 109.09 | 3.82 ± 0.04 | 1.06 | Cl 56%, K 21%, Ca 21% |
| 111.48 | A | 112.92 | 110.09 | 3.83 ± 0.02 | 1.06 | Cl 72%, Ca 21% |
| 112.62 | A | 114.72 | 110.62 | 5.56 ± 0.02 | 1.52 | Cl 71% |
| 116.24 | A | 118.02 | 114.53 | 4.72 ± 0.03 | 1.25 | Cl 59%, K 20%, Ca 18% |
| 117.08 | A | 119.23 | 115.02 | 5.71 ± 0.05 | 1.50 | Cl 73% |
| 118.58 | A | 120.76 | 116.49 | 5.78 ± 0.07 | 1.50 | Cl 76%, Ca 16% |
| 121.13 | A | 123.07 | 119.27 | 5.15 ± 0.06 | 1.31 | Cl 72%, Ca 16% |
| 121.47 | A | 123.69 | 119.32 | 5.92 ± 0.07 | 1.50 | Cl 60% |
| 123.50 | A | 125.95 | 121.15 | 6.51 ± 0.06 | 1.62 | Cl 72%, Ca 16% |
| 124.44 | A | 126.28 | 122.66 | 4.90 ± 0.07 | 1.21 | Cl 74% |
| 124.93 | A | 127.46 | 122.49 | 6.73 ± 0.07 | 1.66 | Cl 79% |
| 128.01 | A | 130.53 | 125.56 | 6.73 ± 0.10 | 1.62 | Cl 70% |
| 129.29 | A | 131.17 | 127.47 | 5.02 ± 0.08 | 1.19 | Cl 75% |
| 129.60 | A | 131.68 | 127.58 | 5.56 ± 0.08 | 1.32 | Cl 69%, Ca 22% |
| 132.45 | A | 135.26 | 129.72 | 7.50 ± 0.11 | 1.74 | Cl 62%, Ca 24% |
| 134.04 | A | 136.69 | 131.47 | 7.07 ± 0.10 | 1.62 | Cl 73%, Ca 18% |
| 136.47 | A | 139.00 | 134.00 | 6.77 ± 0.11 | 1.53 | Cl 69% |
| 138.31 | A | 140.85 | 135.87 | 6.75 ± 0.07 | 1.50 | Cl 72% |
| 138.75 | A | 141.15 | 136.42 | 6.40 ± 0.10 | 1.42 | Cl 77% |
| 141.42 | A | 144.31 | 138.63 | 7.71 ± 0.10 | 1.68 | Cl 64%, Na 15%; stretches Ag–Cl |
| 143.64 | A | 146.01 | 141.37 | 6.29 ± 0.06 | 1.35 | Cl 65%, Ca 18% |
| 144.38 | A | 147.10 | 141.72 | 7.29 ± 0.12 | 1.55 | Cl 63%, Ca 24% |
| 147.83 | A | 150.63 | 145.10 | 7.50 ± 0.13 | 1.56 | Cl 60%, Ca 20% |
| 149.48 | A | 152.03 | 146.99 | 6.82 ± 0.13 | 1.40 | Cl 70%, Ca 16% |
| 150.51 | A | 153.60 | 147.48 | 8.28 ± 0.16 | 1.69 | Cl 52%, Ca 20%, K 20% |
| 151.67 | A | 153.64 | 149.77 | 5.24 ± 0.06 | 1.06 | Cl 65%, Na 17%, Ca 17% |
| 153.06 | A | 155.43 | 150.75 | 6.33 ± 0.11 | 1.27 | Cl 74% |
| 155.70 | A | 158.39 | 153.07 | 7.20 ± 0.13 | 1.42 | Cl 67%, Ca 20% |
| 157.14 | A | 160.19 | 154.14 | 8.20 ± 0.19 | 1.60 | Cl 55%, Na 25% |
| 158.57 | A | 162.23 | 154.99 | 9.80 ± 0.17 | 1.90 | Cl 57%, Na 31% |
| 160.19 | A | 163.47 | 157.00 | 8.76 ± 0.15 | 1.68 | Cl 71% |
| 161.44 | A | 164.52 | 158.43 | 8.26 ± 0.16 | 1.57 | Cl 64%, Ca 16%, Na 15% |
| 164.13 | A | 166.86 | 161.46 | 7.31 ± 0.14 | 1.37 | Cl 78% |
| 165.02 | A | 168.39 | 161.72 | 9.03 ± 0.16 | 1.68 | Cl 76% |
| 166.58 | A | 169.41 | 163.79 | 7.62 ± 0.17 | 1.41 | Cl 77% |
| 167.84 | A | 171.20 | 164.53 | 9.03 ± 0.20 | 1.65 | Cl 84% |
| 169.40 | A | 172.16 | 166.68 | 7.43 ± 0.15 | 1.35 | Cl 86% |
| 171.07 | A | 174.63 | 167.59 | 9.53 ± 0.17 | 1.71 | Cl 63%, K 22% |
| 172.73 | A | 176.21 | 169.31 | 9.36 ± 0.19 | 1.67 | Cl 71%, K 17% |
| 174.57 | A | 177.43 | 171.74 | 7.71 ± 0.16 | 1.36 | Cl 77%, Ca 15% |
| 175.42 | A | 178.44 | 172.46 | 8.10 ± 0.16 | 1.42 | Cl 79% |
| 176.85 | A | 179.91 | 173.82 | 8.25 ± 0.20 | 1.44 | Cl 84% |
| 178.50 | A | 181.82 | 175.22 | 8.94 ± 0.20 | 1.54 | Cl 76% |
| 179.43 | A | 182.50 | 176.41 | 8.25 ± 0.16 | 1.41 | Cl 74% |
| 182.79 | A | 185.86 | 179.79 | 8.22 ± 0.16 | 1.38 | Cl 84% |
| 183.22 | A | 186.62 | 179.87 | 9.15 ± 0.19 | 1.54 | Cl 86% |
| 187.16 | A | 190.94 | 183.44 | 10.16 ± 0.23 | 1.67 | Cl 82% |
| 189.09 | A | 192.59 | 185.63 | 9.42 ± 0.22 | 1.53 | Cl 88%; stretches Ca–Cl |
| 190.72 | A | 194.52 | 186.97 | 10.23 ± 0.23 | 1.65 | Cl 78%; stretches Ca–Cl |
| 191.16 | A | 194.43 | 187.95 | 8.78 ± 0.20 | 1.41 | Cl 86%; stretches Ca–Cl |
| 191.48 | A | 195.17 | 187.83 | 9.94 ± 0.22 | 1.60 | Cl 75%; stretches Ca–Cl |
| 194.40 | A | 197.85 | 190.98 | 9.31 ± 0.22 | 1.47 | Cl 78%, Ca 16%; stretches Ca–Cl |
| 198.76 | A | 202.27 | 195.28 | 9.48 ± 0.23 | 1.47 | Cl 73%, Ca 22%; stretches Ca–Cl |
| 200.82 | A | 204.46 | 197.22 | 9.80 ± 0.24 | 1.50 | Cl 64%, Ca 35%; stretches Ca–Cl |
| 202.54 | A | 206.02 | 199.10 | 9.37 ± 0.22 | 1.42 | Cl 77%, Ca 21%; stretches Ca–Cl |
| 205.48 | A | 209.12 | 201.87 | 9.81 ± 0.25 | 1.47 | Cl 72%, Ca 25%; stretches Ca–Cl |
| 207.37 | A | 211.30 | 203.46 | 10.62 ± 0.27 | 1.58 | Cl 69%, Ca 26%; stretches Ca–Cl |
| 208.75 | A | 211.99 | 205.53 | 8.75 ± 0.23 | 1.29 | Cl 72%, Ca 27%; stretches Ca–Cl |
| 211.19 | A | 214.47 | 207.92 | 8.87 ± 0.25 | 1.29 | Cl 69%, Ca 30%; stretches Ca–Cl |
| 211.59 | A | 215.23 | 207.99 | 9.81 ± 0.23 | 1.43 | Cl 76%, Ca 21%; stretches Ca–Cl |
| 213.68 | A | 217.43 | 209.91 | 10.20 ± 0.33 | 1.47 | Cl 67%, Ca 29%; stretches Ca–Cl |
| 214.63 | A | 219.04 | 210.21 | 11.96 ± 0.36 | 1.71 | Ca 54%, Cl 46%; stretches Ca–Cl |
| 217.34 | A | 221.08 | 213.62 | 10.11 ± 0.25 | 1.43 | Cl 59%, Ca 40%; stretches Ca–Cl |
| 219.93 | A | 223.27 | 216.59 | 9.06 ± 0.26 | 1.27 | Cl 64%, Ca 34%; stretches Ca–Cl |
| 220.71 | A | 224.30 | 217.12 | 9.73 ± 0.28 | 1.36 | Cl 53%, Ca 47%; stretches Ca–Cl |
| 222.04 | A | 226.19 | 217.91 | 11.22 ± 0.30 | 1.55 | Cl 59%, Ca 35%; stretches Ca–Cl |
| 225.53 | A | 228.09 | 222.98 | 6.93 ± 0.19 | 0.94 | Cl 78%, Ca 22%; stretches Ca–Cl |
| 229.00 | A | 233.31 | 224.68 | 11.69 ± 0.36 | 1.57 | Cl 47%, Ca 30%, Na 22%; stretches Ca–Cl |
| 233.72 | A | 237.67 | 229.78 | 10.69 ± 0.29 | 1.41 | Cl 46%, Ca 44%; stretches Ca–Cl |
| 239.68 | A | 243.20 | 236.15 | 9.54 ± 0.28 | 1.22 | Ca 49%, Cl 35%; stretches Ca–Cl |
| 241.82 | A | 245.82 | 237.84 | 10.81 ± 0.28 | 1.38 | Cl 52%, Ca 46%; stretches Ca–Cl |
| 246.08 | A | 250.29 | 241.89 | 11.39 ± 0.29 | 1.42 | Cl 51%, Ca 48%; stretches Ca–Cl |
| 246.69 | A | 250.61 | 242.79 | 10.59 ± 0.28 | 1.32 | Cl 49%, Ca 49%; stretches Ca–Cl |
| 248.70 | A | 253.35 | 244.06 | 12.57 ± 0.35 | 1.56 | Cl 51%, Ca 48%; stretches Ca–Cl |
| 249.12 | A | 253.08 | 245.16 | 10.73 ± 0.30 | 1.32 | Cl 50%, Ca 50%; stretches Ca–Cl |
| 250.04 | A | 254.77 | 245.32 | 12.80 ± 0.35 | 1.57 | Cl 55%, Ca 45%; stretches Ca–Cl |
| 251.70 | A | 256.44 | 246.97 | 12.82 ± 0.35 | 1.57 | Cl 51%, Ca 49%; stretches Ca–Cl |
| 253.23 | A | 257.32 | 249.16 | 11.06 ± 0.30 | 1.34 | Ca 54%, Cl 45%; stretches Ca–Cl |
| 255.69 | A | 259.67 | 251.72 | 10.78 ± 0.28 | 1.30 | Ca 53%, Cl 47%; stretches Ca–Cl |
| 256.53 | A | 260.21 | 252.86 | 9.95 ± 0.28 | 1.19 | Ca 57%, Cl 43%; stretches Ca–Cl |
| 257.50 | A | 261.82 | 253.18 | 11.70 ± 0.33 | 1.40 | Cl 52%, Ca 47%; stretches Ca–Cl |
| 259.70 | A | 263.87 | 255.54 | 11.29 ± 0.31 | 1.34 | Ca 55%, Cl 44%; stretches Ca–Cl |
| 261.91 | A | 265.92 | 257.93 | 10.82 ± 0.28 | 1.27 | Ca 50%, Cl 48%; stretches Ca–Cl |
| 264.80 | A | 269.15 | 260.46 | 11.77 ± 0.33 | 1.37 | Ca 51%, Cl 47%; stretches Ca–Cl |
| 268.42 | A | 271.94 | 264.91 | 9.52 ± 0.25 | 1.09 | Ca 67%, Cl 32%; stretches Ca–Cl |
| 270.29 | A | 274.25 | 266.33 | 10.73 ± 0.30 | 1.22 | Ca 52%, Cl 46%; stretches Ca–Cl |
| 271.81 | A | 275.04 | 268.59 | 8.74 ± 0.23 | 0.99 | Ca 57%, Cl 41%; stretches Ca–Cl |
| 276.75 | A | 280.27 | 273.23 | 9.52 ± 0.27 | 1.06 | Ca 54%, Cl 45%; stretches Ca–Cl |
| 281.65 | A | 285.38 | 277.92 | 10.11 ± 0.28 | 1.10 | Ca 56%, Cl 44%; stretches Ca–Cl |

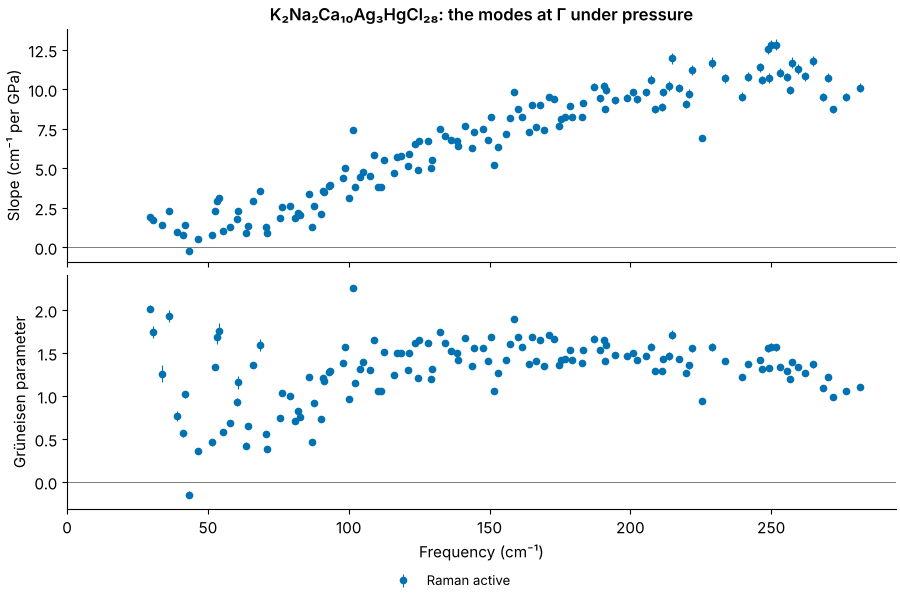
The slope with pressure (top) and the Grüneisen parameter (bottom) of each mode at Γ of polymorph F1 of K2Na2Ca10Ag3HgCl28. An error bar is half the difference between the slopes from squeezing and from stretching.

The error bars are numerical, and rounded up. They leave out the functional's own error, which is usually the larger, and all effects of temperature.

```
Our DFT code, r²SCAN+rVV10 with spin, the forces in the squeezed cell: 46 atoms (P1 at rest), 4×3×3 k-points, 500 eV, 8 s (median of 277 runs) on one NVIDIA H100 GPU
Our DFT code, r²SCAN+rVV10 with spin, the forces in the stretched cell: 46 atoms (P1 at rest), 4×3×3 k-points, 500 eV, 9 s (median of 277 runs) on one NVIDIA H100 GPU
```

## The linear electro-optic effect: polymorph F1 of K2Na2Ca10Ag3HgCl28

The state of this polymorph that was run is F1-1.

The modes are from r²SCAN+rVV10, and the response to a field from HSE06, in our DFT code. The log of the vibrations tells of the spins.

A field changes the inverse of ε∞ by r times the field, which is the linear electro-optic effect. In a field too fast for the crystal to change its shape, r has two parts. The electrons' is −4d/n⁴ along a principal axis, from the second-harmonic tensor d that was calculated for the second harmonics, in HSE06. In pm/V, with the light's pairs xx, yy, zz, yz, xz and xy as rows and the field along x, y and z as columns, it is:

```
-0.624   0.269  -0.571
 0.066  -1.193  -0.655
-0.352  -0.327  -0.329
 0.155  -0.659  -0.325
-0.581   0.154  -0.346
 0.272   0.064   0.153
```

The ions' part comes from modes that both carry a dipole p and have a Raman tensor R. A field E moves the mode by p·E/ω², which changes ε∞ by 4πR/V times that. The dipoles and tensors are those calculated for the infrared and Raman spectra. The tensors are from frozen modes in HSE06, in version 0.2.0. Each mode gives the following to r₂₃, the largest entry of the whole, and to its own largest entry, in pm/V:

| cm⁻¹ | Symmetry | Size of p (e/√amu) | Size of R (Å²/√amu) | To r₂₃ | Its largest |
| --- | --- | --- | --- | --- | --- |
| 29.3 | A | 0.1435 | 0.455 | -1.0889 | 1.3464 |
| 30.6 | A | 0.0807 | 0.411 | -0.0334 | 0.7804 |
| 33.9 | A | 0.0681 | 0.399 | 0.0232 | 0.4314 |
| 36.3 | A | 0.0342 | 0.461 | 0.1977 | 0.1977 |
| 39.1 | A | 0.0598 | 0.208 | 0.0631 | 0.0974 |
| 41.1 | A | 0.1281 | 0.153 | -0.0234 | 0.2662 |
| 41.9 | A | 0.0831 | 0.417 | 0.3237 | 0.3314 |
| 43.2 | A | 0.1498 | 0.199 | -0.3214 | 0.3214 |
| 46.4 | A | 0.0759 | 0.148 | -0.0817 | 0.0817 |
| 51.6 | A | 0.0812 | 0.137 | -0.0334 | 0.0523 |
| 52.4 | A | 0.1179 | 0.330 | -0.0413 | 0.2654 |
| 53.2 | A | 0.1569 | 0.227 | 0.0091 | 0.2018 |
| 54.1 | A | 0.1946 | 0.268 | 0.0610 | 0.1847 |
| 55.4 | A | 0.0547 | 0.329 | -0.0431 | 0.1143 |
| 57.7 | A | 0.0643 | 0.112 | 0.0023 | 0.0491 |
| 60.2 | A | 0.1578 | 0.197 | 0.0193 | 0.0991 |
| 60.5 | A | 0.0224 | 0.178 | -0.0007 | 0.0201 |
| 63.4 | A | 0.1135 | 0.269 | -0.0634 | 0.1568 |
| 64.4 | A | 0.1267 | 0.193 | -0.0863 | 0.0863 |
| 66.1 | A | 0.0924 | 0.470 | -0.2861 | 0.2861 |
| 68.5 | A | 0.1288 | 0.355 | 0.1359 | 0.1467 |
| 70.6 | A | 0.0254 | 0.117 | -0.0020 | 0.0109 |
| 71.0 | A | 0.0530 | 0.194 | 0.0001 | 0.0372 |
| 75.6 | A | 0.0711 | 0.233 | 0.0059 | 0.0462 |
| 76.2 | A | 0.0761 | 0.188 | -0.0237 | 0.0447 |
| 79.3 | A | 0.1026 | 0.353 | 0.0045 | 0.1187 |
| 81.0 | A | 0.1024 | 0.448 | 0.0772 | 0.1177 |
| 82.0 | A | 0.1731 | 0.374 | -0.0895 | 0.1738 |
| 82.7 | A | 0.0622 | 0.463 | 0.0453 | 0.0608 |
| 85.8 | A | 0.0885 | 0.165 | 0.0108 | 0.0467 |
| 86.9 | A | 0.2186 | 0.461 | -0.0300 | 0.2777 |
| 87.8 | A | 0.1023 | 0.149 | -0.0417 | 0.0417 |
| 90.1 | A | 0.0286 | 0.420 | -0.0014 | 0.0249 |
| 90.8 | A | 0.1799 | 0.401 | 0.0343 | 0.2132 |
| 91.4 | A | 0.1999 | 0.671 | -0.0715 | 0.3218 |
| 93.0 | A | 0.0973 | 0.350 | 0.0103 | 0.0929 |
| 93.5 | A | 0.0809 | 0.286 | 0.0080 | 0.0556 |
| 98.0 | A | 0.1014 | 0.269 | -0.0141 | 0.0463 |
| 98.7 | A | 0.0270 | 0.442 | -0.0040 | 0.0220 |
| 100.2 | A | 0.1414 | 0.525 | -0.0857 | 0.1687 |
| 101.4 | A | 0.0741 | 0.503 | -0.0019 | 0.0880 |
| 102.2 | A | 0.0755 | 0.529 | -0.0021 | 0.1024 |
| 104.1 | A | 0.1350 | 0.439 | 0.0568 | 0.1148 |
| 105.1 | A | 0.3463 | 0.396 | -0.1416 | 0.2571 |
| 107.4 | A | 0.2066 | 0.240 | 0.0175 | 0.0567 |
| 109.0 | A | 0.1919 | 0.465 | 0.1228 | 0.1321 |
| 110.4 | A | 0.1564 | 0.212 | 0.0128 | 0.0595 |
| 111.5 | A | 0.1586 | 0.588 | -0.0215 | 0.1706 |
| 112.6 | A | 0.2359 | 0.471 | -0.0315 | 0.1741 |
| 116.2 | A | 0.0480 | 0.418 | 0.0054 | 0.0215 |
| 117.1 | A | 0.2171 | 0.316 | 0.0444 | 0.0990 |
| 118.6 | A | 0.2698 | 0.441 | 0.0430 | 0.1429 |
| 121.1 | A | 0.1482 | 0.503 | 0.0085 | 0.0718 |
| 121.5 | A | 0.1252 | 0.234 | 0.0085 | 0.0250 |
| 123.5 | A | 0.1322 | 0.552 | 0.0147 | 0.0867 |
| 124.4 | A | 0.2051 | 0.273 | -0.0134 | 0.0711 |
| 124.9 | A | 0.0862 | 0.546 | 0.0034 | 0.0601 |
| 128.0 | A | 0.2691 | 0.806 | -0.0125 | 0.2650 |
| 129.3 | A | 0.2177 | 0.456 | 0.0047 | 0.0728 |
| 129.6 | A | 0.1086 | 0.329 | -0.0146 | 0.0631 |
| 132.4 | A | 0.3638 | 0.314 | 0.0441 | 0.1259 |
| 134.0 | A | 0.2263 | 0.556 | -0.1082 | 0.1567 |
| 136.5 | A | 0.2901 | 0.634 | -0.0123 | 0.1915 |
| 138.3 | A | 0.1321 | 0.808 | -0.0022 | 0.1366 |
| 138.8 | A | 0.1095 | 0.523 | 0.0483 | 0.0540 |
| 141.4 | A | 0.3516 | 0.380 | 0.0216 | 0.1140 |
| 143.6 | A | 0.1206 | 0.390 | 0.0088 | 0.0327 |
| 144.4 | A | 0.1920 | 0.400 | 0.0058 | 0.0589 |
| 147.8 | A | 0.2058 | 0.329 | 0.0620 | 0.0620 |
| 149.5 | A | 0.2676 | 0.292 | 0.0091 | 0.0574 |
| 150.5 | A | 0.1592 | 0.454 | -0.0160 | 0.0676 |
| 151.7 | A | 0.2482 | 0.529 | 0.0605 | 0.0742 |
| 153.1 | A | 0.2311 | 0.764 | -0.0257 | 0.1579 |
| 155.7 | A | 0.3554 | 0.679 | 0.2166 | 0.2166 |
| 157.1 | A | 0.2426 | 0.562 | -0.0336 | 0.0835 |
| 158.6 | A | 0.3364 | 0.261 | 0.0166 | 0.0606 |
| 160.2 | A | 0.1696 | 0.338 | -0.0392 | 0.0520 |
| 161.4 | A | 0.0558 | 0.674 | -0.0110 | 0.0337 |
| 164.1 | A | 0.3602 | 0.466 | 0.0724 | 0.1207 |
| 165.0 | A | 0.1968 | 0.254 | 0.0013 | 0.0287 |
| 166.6 | A | 0.3236 | 0.425 | -0.0292 | 0.0864 |
| 167.8 | A | 0.2479 | 0.256 | 0.0200 | 0.0291 |
| 169.4 | A | 0.2915 | 0.403 | -0.0101 | 0.0711 |
| 171.1 | A | 0.1229 | 0.432 | -0.0457 | 0.0457 |
| 172.7 | A | 0.1280 | 0.439 | 0.0017 | 0.0331 |
| 174.6 | A | 0.1493 | 0.823 | -0.0147 | 0.1084 |
| 175.4 | A | 0.3462 | 0.311 | -0.0102 | 0.0526 |
| 176.9 | A | 0.0767 | 0.422 | 0.0002 | 0.0176 |
| 178.5 | A | 0.0853 | 0.379 | -0.0174 | 0.0174 |
| 179.4 | A | 0.0587 | 0.594 | 0.0026 | 0.0171 |
| 182.8 | A | 0.1846 | 0.215 | -0.0076 | 0.0265 |
| 183.2 | A | 0.2548 | 1.282 | -0.1469 | 0.1810 |
| 187.2 | A | 0.1426 | 0.442 | -0.0154 | 0.0391 |
| 189.1 | A | 0.0819 | 0.352 | -0.0129 | 0.0129 |
| 190.7 | A | 0.2385 | 0.347 | -0.0001 | 0.0444 |
| 191.2 | A | 0.1724 | 0.430 | -0.0003 | 0.0395 |
| 191.5 | A | 0.1421 | 0.377 | -0.0003 | 0.0454 |
| 194.4 | A | 0.1607 | 0.517 | 0.0017 | 0.0499 |
| 198.8 | A | 0.2141 | 0.578 | 0.0027 | 0.0654 |
| 200.8 | A | 0.4523 | 0.704 | 0.0137 | 0.2260 |
| 202.5 | A | 0.2639 | 0.793 | -0.0332 | 0.0706 |
| 205.5 | A | 0.1663 | 0.404 | 0.0025 | 0.0305 |
| 207.4 | A | 0.2210 | 0.582 | 0.0011 | 0.0543 |
| 208.8 | A | 0.3596 | 0.495 | -0.0035 | 0.0423 |
| 211.2 | A | 0.3329 | 0.476 | 0.0044 | 0.0527 |
| 211.6 | A | 0.1741 | 0.318 | -0.0080 | 0.0153 |
| 213.7 | A | 0.4088 | 0.417 | 0.0189 | 0.0637 |
| 214.6 | A | 0.9587 | 0.331 | -0.0002 | 0.1070 |
| 217.3 | A | 0.1221 | 0.370 | 0.0001 | 0.0242 |
| 219.9 | A | 0.2054 | 0.436 | -0.0231 | 0.0358 |
| 220.7 | A | 0.3045 | 0.315 | -0.0011 | 0.0562 |
| 222.0 | A | 0.3118 | 0.519 | 0.0241 | 0.0384 |
| 225.5 | A | 0.3271 | 0.177 | -0.0002 | 0.0317 |
| 229.0 | A | 0.2305 | 0.783 | -0.0133 | 0.0759 |
| 233.7 | A | 0.1979 | 0.513 | 0.0065 | 0.0254 |
| 239.7 | A | 0.2744 | 0.646 | 0.0031 | 0.0656 |
| 241.8 | A | 0.1308 | 0.627 | -0.0213 | 0.0237 |
| 246.1 | A | 0.8053 | 0.398 | 0.0033 | 0.1135 |
| 246.7 | A | 0.3885 | 0.588 | 0.0702 | 0.0702 |
| 248.7 | A | 0.2380 | 0.701 | 0.0329 | 0.0432 |
| 249.1 | A | 0.6405 | 0.686 | -0.1728 | 0.1728 |
| 250.0 | A | 0.5487 | 0.271 | 0.0030 | 0.0615 |
| 251.7 | A | 0.4682 | 0.468 | 0.0293 | 0.0602 |
| 253.2 | A | 0.3337 | 0.734 | -0.0153 | 0.0902 |
| 255.7 | A | 0.4145 | 0.695 | -0.0491 | 0.0673 |
| 256.5 | A | 0.3070 | 0.586 | 0.0028 | 0.0559 |
| 257.5 | A | 0.5003 | 0.732 | -0.0065 | 0.1359 |
| 259.7 | A | 0.4773 | 0.427 | 0.0299 | 0.0636 |
| 261.9 | A | 0.2738 | 0.674 | -0.0131 | 0.0386 |
| 264.8 | A | 0.4200 | 0.573 | -0.0248 | 0.0731 |
| 268.4 | A | 0.3460 | 0.495 | -0.0101 | 0.0317 |
| 270.3 | A | 0.1732 | 0.734 | 0.0221 | 0.0312 |
| 271.8 | A | 0.2796 | 0.694 | 0.0213 | 0.0410 |
| 276.7 | A | 0.2647 | 1.089 | -0.0201 | 0.0617 |
| 281.6 | A | 0.2878 | 0.755 | -0.0210 | 0.0427 |

Together with the electrons' part, the tensor at zero strain is:

```
-1.212  -0.814  -0.850
-0.847  -1.061  -2.096
-1.990  -1.205   0.639
-0.007  -0.415  -1.229
-0.811   0.229  -1.312
 0.739   0.160   0.334
```

So r₂₃ is -0.655 from the electrons plus -1.442 from the ions, or -2.096 pm/V. The estimate for d gives an error of 0.036, an error of 0.282 Å² in each atom's Raman slopes 0.324, the tests of the frequencies 0.001 and the error of ε∞ 0.004, which is 0.326 in quadrature. A slow field also strains the crystal, which adds a part that isn't included. The light's frequency is taken as zero.

The entries depend on the axes, which are the Cartesian ones of the relaxed cell. Over all directions the largest coefficient is 3.10, with the light polarised along (-0.03, -0.89, -0.46) and the field along (-0.35, -0.46, -0.82).

### A check with other Raman tensors

The tensors above were kept so that r agrees with the Raman spectrum. Averaged over the symmetry, they are these slopes of the cell's polarisability in Å², for a shift of one atom of each site along each axis, as xx, yy, zz, yz, xz and xy:

```
Na1 x 0.345 -0.256 -0.070 -0.105 0.033 0.006
Na1 y 0.380 0.086 -0.012 -0.022 0.140 0.010
Na1 z 0.158 0.778 -0.036 0.183 0.197 -0.154
Na2 x 0.344 0.150 0.519 0.048 0.094 0.058
Na2 y -0.080 0.296 0.362 -0.016 -0.105 -0.022
Na2 z -0.091 -0.148 -0.077 -0.355 -0.351 0.047
Cl1 x -0.465 0.505 0.752 -0.095 0.277 0.900
Cl1 y 1.217 1.251 0.907 0.736 0.122 0.066
Cl1 z -0.077 0.122 -1.722 0.373 0.303 0.110
Cl2 x -1.044 -6.868 -5.531 -1.580 -1.424 0.696
Cl2 y -0.797 -0.302 -1.721 -0.267 0.218 -1.234
Cl2 z 5.449 0.026 1.620 -1.165 -3.699 0.447
Cl3 x -0.562 -0.546 -0.810 -0.146 0.305 -0.563
Cl3 y -0.561 -1.006 -0.787 -0.157 -0.276 -0.477
Cl3 z 0.545 0.145 0.581 -0.585 -0.575 -0.077
Cl4 x 5.817 2.248 -1.685 1.648 -2.015 -0.253
Cl4 y -2.810 -0.185 -1.946 0.545 -0.468 0.331
Cl4 z -4.689 3.044 -0.026 0.856 -4.089 1.041
Cl5 x -0.936 0.161 -1.611 0.121 -0.331 -1.167
Cl5 y -7.918 -1.401 -5.082 -0.663 -0.686 0.619
Cl5 z 0.200 -0.516 -0.276 -2.940 -0.468 0.065
Cl6 x 0.610 0.913 1.061 0.124 0.061 0.438
Cl6 y -0.542 -1.156 0.453 0.645 -0.165 0.825
Cl6 z -0.270 0.715 1.929 0.821 0.254 0.210
Cl7 x -0.067 -0.031 0.003 -0.344 -0.753 0.027
Cl7 y 0.245 0.117 -0.309 -0.103 0.052 0.617
Cl7 z -0.749 -0.412 1.020 -0.477 0.057 0.159
Cl8 x 1.053 1.253 0.605 -0.116 0.603 0.212
Cl8 y 0.359 0.215 0.408 0.059 -0.080 0.845
Cl8 z 0.342 0.034 -1.244 0.408 0.313 -0.113
Cl9 x -0.837 -0.221 0.642 0.029 0.953 0.405
Cl9 y 0.796 1.307 1.994 0.122 -0.192 -0.214
Cl9 z 1.475 -1.988 1.146 -0.148 0.514 -0.137
Cl10 x -1.154 -0.753 0.164 -0.231 -0.251 0.207
Cl10 y 0.258 0.203 1.545 0.636 -0.372 -0.449
Cl10 z -0.705 0.453 -0.186 0.284 -0.072 -0.116
Cl11 x -0.758 0.352 2.677 -0.281 0.227 -0.683
Cl11 y -1.148 -0.934 0.456 0.069 -0.320 0.023
Cl11 z -0.916 -0.775 -0.467 -0.105 0.730 -0.150
Cl12 x -0.225 -0.404 -0.841 0.041 -0.455 -0.602
Cl12 y 0.491 -0.136 -0.598 -0.409 0.425 -0.351
Cl12 z -0.189 -0.302 -1.404 -0.347 -0.369 -0.160
Cl13 x 0.551 2.323 -0.707 0.381 3.993 -0.825
Cl13 y -1.224 -0.479 -0.323 -1.190 0.281 0.482
Cl13 z 0.849 -2.859 -1.254 -0.360 -1.989 0.413
Cl14 x -0.887 0.306 0.149 0.025 0.019 0.607
Cl14 y -0.478 0.436 0.349 -0.007 -0.613 -0.010
Cl14 z -0.082 -0.162 0.410 0.609 0.234 -0.207
Cl15 x 0.327 0.339 0.878 0.019 -0.265 1.017
Cl15 y 1.648 0.302 0.796 0.791 -0.319 0.105
Cl15 z -0.498 0.459 -1.605 0.144 0.687 0.051
Cl16 x 1.162 -0.423 -1.053 -0.034 -0.028 0.206
Cl16 y 0.479 0.377 -1.014 -0.196 0.215 0.388
Cl16 z 0.302 2.770 0.855 0.606 -0.530 0.150
Cl17 x 0.136 -0.653 -0.698 -0.081 -0.559 -0.034
Cl17 y 1.466 1.302 -1.596 3.127 -0.195 -0.473
Cl17 z -1.954 0.816 -0.300 -2.395 -0.525 -0.102
Cl18 x -0.395 0.140 -0.413 0.238 0.363 -0.970
Cl18 y -1.335 -0.231 -0.668 -0.364 -0.200 -0.918
Cl18 z 0.512 -0.436 -1.393 0.101 -0.391 -0.297
Cl19 x 1.358 -0.068 -0.747 0.115 0.117 0.127
Cl19 y -0.175 1.491 -0.370 0.270 0.214 -0.052
Cl19 z 0.179 0.480 0.152 0.023 0.054 0.028
Cl20 x -0.008 0.765 0.888 0.128 -0.506 -0.162
Cl20 y -0.006 -1.261 -0.123 0.288 0.163 0.277
Cl20 z -0.309 0.145 2.301 0.100 0.641 0.058
Cl21 x -1.806 0.075 0.030 0.000 -0.473 0.142
Cl21 y -0.281 -0.626 0.258 0.238 -0.160 0.292
Cl21 z 0.680 1.101 0.512 0.725 0.847 -0.123
Cl22 x -0.886 0.976 2.224 0.201 0.898 0.126
Cl22 y 0.226 -1.338 1.712 -1.053 0.357 0.580
Cl22 z -0.885 -1.755 -0.432 1.230 1.840 0.133
Cl23 x -2.402 0.184 0.799 0.107 0.094 1.016
Cl23 y 3.175 -0.827 2.049 -0.523 0.761 0.216
Cl23 z -1.348 0.006 1.506 0.916 0.384 0.182
Cl24 x -0.956 -1.114 -0.036 -0.313 0.221 0.274
Cl24 y 0.813 -1.254 1.785 -0.338 -0.270 -0.517
Cl24 z 0.175 -0.988 -0.372 0.660 -0.509 -0.037
Cl25 x -0.376 0.405 1.318 0.088 -0.262 -0.661
Cl25 y -1.310 -0.879 -0.298 -0.520 0.039 0.263
Cl25 z -0.846 -0.809 -0.889 -0.476 0.351 0.283
Cl26 x -0.156 -1.467 -1.124 -0.390 0.275 0.653
Cl26 y 4.673 7.844 1.230 0.617 1.090 -0.858
Cl26 z 4.331 -4.662 0.225 -3.175 0.397 -0.055
Cl27 x -0.892 -1.043 -0.522 0.197 -0.428 -0.862
Cl27 y -1.533 -0.125 -0.662 0.035 0.215 -0.475
Cl27 z -0.717 0.597 0.724 -0.001 -0.252 0.322
Cl28 x 0.167 -0.310 0.379 -0.216 0.280 0.284
Cl28 y 0.839 -2.932 -0.021 -1.304 0.245 -0.020
Cl28 z 0.496 -0.324 0.188 0.432 0.332 -0.253
K1 x -1.218 0.312 -0.124 -0.015 -0.124 0.365
K1 y -0.375 1.930 0.508 0.667 0.123 -0.147
K1 z -0.436 -0.326 -0.349 -0.266 -0.700 0.104
K2 x 1.270 0.016 0.402 -0.250 0.069 -0.249
K2 y 0.635 -1.540 -0.274 -0.364 -0.099 0.347
K2 z -0.008 -0.645 -0.237 -0.725 -0.315 0.029
Ca1 x 1.113 -1.091 -0.592 -0.866 0.152 0.131
Ca1 y 1.370 -2.449 -0.944 -1.543 0.322 0.105
Ca1 z -0.651 0.814 -0.262 1.083 -0.027 -0.030
Ca2 x 0.622 -0.463 0.067 -0.281 -1.931 0.305
Ca2 y -1.414 0.751 0.173 -0.127 0.559 0.020
Ca2 z -3.470 2.254 1.162 0.679 0.967 -0.391
Ca3 x -0.441 0.775 -0.875 0.354 -0.367 0.185
Ca3 y 0.179 0.355 -1.037 -0.132 0.412 -0.125
Ca3 z 0.057 0.699 0.683 0.617 0.078 0.086
Ca4 x -0.742 0.320 -0.078 -0.506 0.214 -0.267
Ca4 y 1.531 -1.516 -0.445 0.205 -1.452 -0.168
Ca4 z 0.574 0.565 0.091 0.004 0.173 0.106
Ca5 x 1.292 -1.281 0.405 -0.535 0.236 -0.174
Ca5 y -0.209 1.752 0.741 0.827 -0.004 0.013
Ca5 z -1.999 1.303 -1.603 0.343 -0.674 0.307
Ca6 x -0.549 0.975 -0.554 0.460 -0.273 0.315
Ca6 y -1.524 0.987 -0.629 0.922 -0.796 0.154
Ca6 z -0.227 0.961 -0.083 0.195 0.272 -0.098
Ca7 x -0.421 -0.132 -0.129 -0.142 -0.057 0.358
Ca7 y -0.885 -1.312 0.377 -1.782 0.249 0.184
Ca7 z 0.226 -1.509 -0.134 -0.655 0.230 -0.214
Ca8 x 1.336 -0.123 -1.297 0.246 -0.128 0.076
Ca8 y 0.142 -0.704 -0.885 0.608 0.367 0.097
Ca8 z 1.383 0.090 0.932 0.279 0.330 -0.056
Ca9 x 1.239 -0.402 0.260 0.100 0.130 -0.341
Ca9 y 0.898 2.096 -0.240 0.815 -0.365 -0.122
Ca9 z 1.978 -1.042 1.479 0.639 0.194 -0.303
Ca10 x -2.070 1.910 0.065 1.545 -0.681 -0.223
Ca10 y 2.583 -2.468 0.685 -1.126 1.397 -0.529
Ca10 z -0.619 -0.979 -0.483 -0.131 -0.684 0.020
Ag1 x -0.307 -0.186 -0.542 -0.142 -0.375 -0.589
Ag1 y -0.800 0.280 -0.586 -0.726 0.039 -0.171
Ag1 z 0.840 -1.353 -0.419 -0.344 -0.076 -0.344
Ag2 x -3.311 -0.294 0.060 0.215 0.075 0.557
Ag2 y 0.704 0.252 0.215 0.403 -0.026 0.151
Ag2 z -0.068 -0.924 -0.800 -0.663 1.807 -0.031
Ag3 x -0.155 0.967 0.541 0.560 0.522 0.708
Ag3 y -0.825 -2.846 -1.051 -0.774 -0.092 0.505
Ag3 z -0.372 0.568 0.269 -0.059 0.358 0.357
Hg1 x 5.280 1.756 5.153 -0.319 1.475 -1.772
Hg1 y 1.125 4.276 4.620 1.080 -0.749 -0.187
Hg1 z 1.427 3.969 -1.728 3.060 3.751 -1.257
```

With them the tensor at zero strain, in pm/V, is:

```
-1.208  -0.820  -0.860
-0.874  -1.053  -2.142
-2.002  -1.212   0.647
-0.014  -0.410  -1.246
-0.811   0.231  -1.326
 0.749   0.162   0.342
```

So they differ from the spectrum's by 2.2% in root mean square, have an estimated error of 8.9% of their largest entry, and give r₂₃ = -2.14, which is 2.2% from the first value.

The error bars are numerical, and rounded up. They leave out the functional's own error, which is usually the larger, and all effects of temperature.

For polymorph F1 of K2Na2Ca10Ag3HgCl28, the program warns that its third-order run isn't converged in its k-points, as a finer mesh didn't fit in the GPU's memory, and that the Raman and second-harmonic tensors of that run may each be off by about 9%.

## Thermal expansion and heat capacity of polymorph F1

The phonons here are calculated in the learned interatomic potential that was used for the structure search.

A harmonic crystal doesn't expand. A real one does because its frequencies change with strain, so that straining it can lower the phonons' free energy at the cost of some elastic energy. Two routes are taken. The first expands to first order about the static structure, which gives every direction. The second finds the least of the free energy over several volumes, which also gives the bulk modulus against temperature, but it keeps the static shape of the cell at each volume. Neither includes the change of frequency that the phonons' own amplitudes bring.

Polymorph F1's values are those of ordering F1-1 (P1, 46 atoms) alone. It stands for 100% of the weight at 300 K, which is its own and that of any other orderings that weren't calculated and are assigned to it. It is periodic, so disorder among the sites isn't included.

### Polymorph F1

The ordering (P1, 46 atoms) was taken from DFT and relaxed again in the learned potential, since phonons need a structure at rest in the forces that are used. Its volume went from 25.479 to 25.611 Å³ per atom, a change of 0.5%, and the furthest that an atom moved within the cell was 0.107 Å. The conventional cell is then a = 8.765, b = 11.868 and c = 12.123 Å, with α = 106.6°, β = 95.4° and γ = 99.6°.

The force constants come from moving each of the 46 atoms of the primitive cell by ±0.02 Å along three axes, in a supercell of 1656 atoms whose shortest repeat is 37.7 Å. On a mesh of 8×6×6 wave vectors, which avoids Γ, the frequencies reach 9.35 THz and average 4.42 THz. The lowest is 0.22 THz, so none is imaginary.

The mesh's modes are spread as follows, per atom of the crystal. Each mode is divided among the elements by their shares of its kinetic energy.

| Frequency (THz) | All | Na | Cl | K | Ca | Ag | Hg |
| --- | --- | --- | --- | --- | --- | --- | --- |
| 0.00 to 0.31 | 0.0012 | 0.0000 | 0.0006 | 0.0000 | 0.0002 | 0.0002 | 0.0001 |
| 0.31 to 0.62 | 0.0074 | 0.0001 | 0.0031 | 0.0002 | 0.0012 | 0.0014 | 0.0013 |
| 0.62 to 0.93 | 0.0625 | 0.0005 | 0.0119 | 0.0007 | 0.0041 | 0.0164 | 0.0288 |
| 0.93 to 1.25 | 0.0981 | 0.0017 | 0.0239 | 0.0015 | 0.0077 | 0.0431 | 0.0203 |
| 1.25 to 1.56 | 0.1194 | 0.0059 | 0.0420 | 0.0027 | 0.0131 | 0.0503 | 0.0055 |
| 1.56 to 1.87 | 0.1298 | 0.0075 | 0.0618 | 0.0059 | 0.0189 | 0.0329 | 0.0028 |
| 1.87 to 2.18 | 0.1341 | 0.0070 | 0.0823 | 0.0096 | 0.0229 | 0.0110 | 0.0012 |
| 2.18 to 2.49 | 0.1523 | 0.0064 | 0.1027 | 0.0119 | 0.0241 | 0.0061 | 0.0011 |
| 2.49 to 2.80 | 0.1469 | 0.0063 | 0.0996 | 0.0111 | 0.0254 | 0.0038 | 0.0007 |
| 2.80 to 3.12 | 0.1466 | 0.0064 | 0.0982 | 0.0134 | 0.0244 | 0.0036 | 0.0005 |
| 3.12 to 3.43 | 0.1440 | 0.0061 | 0.0983 | 0.0118 | 0.0238 | 0.0035 | 0.0006 |
| 3.43 to 3.74 | 0.1298 | 0.0067 | 0.0919 | 0.0075 | 0.0201 | 0.0031 | 0.0006 |
| 3.74 to 4.05 | 0.1184 | 0.0069 | 0.0818 | 0.0068 | 0.0199 | 0.0026 | 0.0003 |
| 4.05 to 4.36 | 0.1377 | 0.0101 | 0.0950 | 0.0079 | 0.0210 | 0.0033 | 0.0004 |
| 4.36 to 4.67 | 0.1439 | 0.0137 | 0.0948 | 0.0106 | 0.0212 | 0.0033 | 0.0002 |
| 4.67 to 4.99 | 0.1381 | 0.0143 | 0.0947 | 0.0096 | 0.0170 | 0.0023 | 0.0002 |
| 4.99 to 5.30 | 0.1473 | 0.0069 | 0.1143 | 0.0095 | 0.0143 | 0.0023 | 0.0001 |
| 5.30 to 5.61 | 0.1327 | 0.0034 | 0.1084 | 0.0045 | 0.0144 | 0.0019 | 0.0001 |
| 5.61 to 5.92 | 0.1067 | 0.0022 | 0.0883 | 0.0023 | 0.0123 | 0.0016 | 0.0000 |
| 5.92 to 6.23 | 0.0873 | 0.0025 | 0.0641 | 0.0010 | 0.0189 | 0.0007 | 0.0000 |
| 6.23 to 6.54 | 0.0968 | 0.0016 | 0.0685 | 0.0006 | 0.0252 | 0.0009 | 0.0000 |
| 6.54 to 6.86 | 0.1190 | 0.0024 | 0.0738 | 0.0003 | 0.0417 | 0.0006 | 0.0000 |
| 6.86 to 7.17 | 0.0604 | 0.0078 | 0.0300 | 0.0001 | 0.0222 | 0.0002 | 0.0000 |
| 7.17 to 7.48 | 0.0678 | 0.0010 | 0.0314 | 0.0002 | 0.0349 | 0.0002 | 0.0000 |
| 7.48 to 7.79 | 0.1238 | 0.0007 | 0.0585 | 0.0002 | 0.0642 | 0.0002 | 0.0000 |
| 7.79 to 8.10 | 0.0930 | 0.0006 | 0.0413 | 0.0001 | 0.0508 | 0.0001 | 0.0000 |
| 8.10 to 8.41 | 0.0684 | 0.0004 | 0.0280 | 0.0001 | 0.0398 | 0.0001 | 0.0000 |
| 8.41 to 8.73 | 0.0470 | 0.0005 | 0.0199 | 0.0001 | 0.0262 | 0.0001 | 0.0000 |
| 8.73 to 9.04 | 0.0258 | 0.0003 | 0.0108 | 0.0001 | 0.0146 | 0.0001 | 0.0000 |
| 9.04 to 9.35 | 0.0139 | 0.0002 | 0.0059 | 0.0001 | 0.0077 | 0.0000 | 0.0000 |

#### Heat capacity and entropy

With x = hν/kT, a mode adds k·x²eˣ/(eˣ − 1)² to the heat capacity, k[x/(eˣ − 1) − ln(1 − e⁻ˣ)] to the entropy, and hν/2 + kT ln(1 − e⁻ˣ) to the free energy. These are averaged over the mesh, and given per atom. The mean square frequency is 24.31 THz², which corresponds to a Debye temperature of (h/k)·√(5⟨ν²⟩/3) = 306 K.

| T (K) | Free energy (meV) | Energy (meV) | Entropy (k) | Cv (k) | Cv (J/(g K)) |
| --- | --- | --- | --- | --- | --- |
| 0 | 27.42 | 27.42 | 0.0000 | 0.0000 | 0.0000 |
| 30 | 27.22 | 27.91 | 0.2678 | 0.5400 | 0.1012 |
| 40 | 26.90 | 28.50 | 0.4623 | 0.8252 | 0.1546 |
| 50 | 26.41 | 29.33 | 0.6762 | 1.0986 | 0.2058 |
| 75 | 24.35 | 32.34 | 1.2354 | 1.6677 | 0.3124 |
| 100 | 21.11 | 36.38 | 1.7727 | 2.0594 | 0.3858 |
| 125 | 16.75 | 41.12 | 2.2619 | 2.3173 | 0.4341 |
| 150 | 11.40 | 46.31 | 2.7006 | 2.4887 | 0.4662 |
| 200 | −1.90 | 57.51 | 3.4472 | 2.6880 | 0.5035 |
| 250 | −18.12 | 69.34 | 4.0593 | 2.7922 | 0.5230 |
| 300 | −36.74 | 81.51 | 4.5742 | 2.8524 | 0.5343 |
| 350 | −57.43 | 93.88 | 5.0169 | 2.8901 | 0.5414 |
| 400 | −79.90 | 106.39 | 5.4046 | 2.9151 | 0.5461 |
| 450 | −103.94 | 118.99 | 5.7490 | 2.9325 | 0.5493 |
| 500 | −129.39 | 131.66 | 6.0586 | 2.9451 | 0.5517 |
| 600 | −183.99 | 157.11 | 6.5972 | 2.9616 | 0.5548 |
| 700 | −242.86 | 182.68 | 7.0545 | 2.9717 | 0.5567 |
| 800 | −305.40 | 208.32 | 7.4518 | 2.9783 | 0.5579 |
| 900 | −371.16 | 234.01 | 7.8029 | 2.9828 | 0.5587 |
| 1000 | −439.77 | 259.72 | 8.1173 | 2.9861 | 0.5594 |

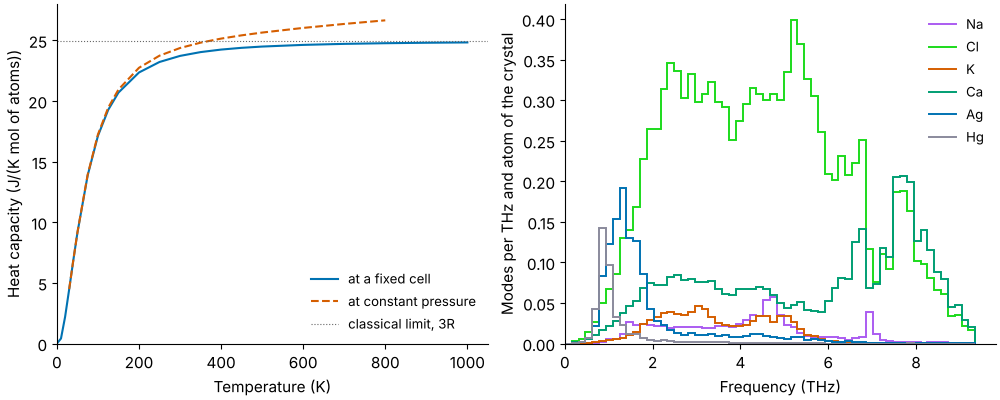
The lattice's heat capacity in F1 (left), and the density of the phonons from which it comes, divided among the elements by their shares of each mode's kinetic energy (right). The curve at constant pressure ends before the strain from warming passes 1.7% in the mean or 3% in one direction.

#### Stiffness

The cell was strained by ±0.6% in each of the six Voigt directions, with shears as engineering strains, and its atoms were relaxed each time. x, y and z are the Cartesian axes in which the conventional cell's unit vectors are a = (1.000, 0.000, 0.000), b = (−0.166, 0.986, 0.000), c = (−0.093, −0.306, 0.947). Stresses are in GPa, and positive in tension.

| Strain | xx | yy | zz | yz | xz | xy | Energy (meV/atom) | Largest shift (Å) |
| --- | --- | --- | --- | --- | --- | --- | --- | --- |
| +xx | 0.309 | 0.100 | 0.133 | −0.001 | 0.011 | −0.009 | 0.152 | 0.015 |
| −xx | −0.323 | −0.103 | −0.138 | 0.001 | −0.013 | 0.010 | 0.157 | 0.016 |
| +yy | 0.100 | 0.286 | 0.116 | 0.008 | 0.005 | −0.006 | 0.141 | 0.022 |
| −yy | −0.103 | −0.299 | −0.121 | −0.009 | −0.007 | 0.006 | 0.142 | 0.022 |
| +zz | 0.133 | 0.116 | 0.289 | −0.003 | −0.001 | 0.016 | 0.142 | 0.015 |
| −zz | −0.139 | −0.121 | −0.300 | 0.003 | 0.000 | −0.016 | 0.145 | 0.016 |
| +yz | −0.001 | 0.008 | −0.002 | 0.062 | 0.014 | 0.003 | 0.032 | 0.008 |
| −yz | 0.001 | −0.009 | 0.002 | −0.062 | −0.015 | −0.002 | 0.032 | 0.010 |
| +xz | 0.011 | 0.006 | −0.001 | 0.015 | 0.059 | 0.003 | 0.030 | 0.009 |
| −xz | −0.012 | −0.006 | 0.001 | −0.015 | −0.060 | −0.003 | 0.031 | 0.009 |
| +xy | −0.009 | −0.006 | 0.016 | 0.002 | 0.003 | 0.069 | 0.036 | 0.006 |
| −xy | 0.009 | 0.007 | −0.015 | −0.003 | −0.004 | −0.068 | 0.035 | 0.006 |

Each column of the stiffness is the difference between two such stresses over 0.012. So C₁₁ = (0.309 − (−0.323))/0.012 = 52.7 GPa. Making the matrix symmetric and giving it the relaxed structure's symmetry changes no entry by more than 0.1 GPa.

| C (GPa) | xx | yy | zz | yz | xz | xy |
| --- | --- | --- | --- | --- | --- | --- |
| xx | 52.7 | 16.9 | 22.6 | −0.2 | 1.9 | −1.5 |
| yy | 16.9 | 48.8 | 19.7 | 1.4 | 1.0 | −1.1 |
| zz | 22.6 | 19.7 | 49.0 | −0.4 | −0.1 | 2.6 |
| yz | −0.2 | 1.4 | −0.4 | 10.3 | 2.4 | 0.4 |
| xz | 1.9 | 1.0 | −0.1 | 2.4 | 9.9 | 0.6 |
| xy | −1.5 | −1.1 | 2.6 | 0.4 | 0.6 | 11.5 |

Its least eigenvalue is 7.5 GPa, so it resists every strain. Its inverse is the compliance S, and one over the sum of S's upper left nine entries is the static bulk modulus under even pressure, 29.7 GPa.

#### Grüneisen parameters

The force constants were calculated again in each of the twelve strained cells. A mode with eigenvector e and angular frequency ω then has γᵢ = −⟨e|∂D/∂εᵢ|e⟩/(2ω²) = −∂ln ω/∂εᵢ, where D is the dynamical matrix, and its volume parameter is the mean of γ along x, y and z. The optical modes at Γ are these. Modes within 0.005 THz share their mean. No separate long-range electric term is added to the phonons, so the splitting of longitudinal from transverse optical modes is missing at Γ and rough near it.

| Mode | THz | Mostly | γ xx | γ yy | γ zz | γ volume |
| --- | --- | --- | --- | --- | --- | --- |
| 4 | 0.85 | Hg 67% | 0.83 | 1.33 | 3.33 | 1.83 |
| 5 | 0.93 | Ag 49% | 1.95 | 3.28 | 3.54 | 2.92 |
| 6 | 0.98 | Ag 41% | 3.91 | 2.68 | 3.37 | 3.32 |
| 7 | 1.02 | Hg 40% | 2.52 | 4.39 | 3.79 | 3.57 |
| 8 | 1.16 | Hg 30% | −0.11 | 1.78 | 0.15 | 0.60 |
| 9 | 1.21 | Ag 56% | −0.24 | 0.93 | 0.32 | 0.33 |
| 10 | 1.27 | Ag 59% | 1.62 | 2.23 | 0.88 | 1.57 |
| 11 | 1.30 | Cl 40% | −0.16 | −2.44 | −2.52 | −1.71 |
| 12 | 1.38 | Ag 53% | 1.34 | 0.13 | 0.73 | 0.73 |
| 13 | 1.49 | Ag 34% | 3.49 | 3.26 | 2.94 | 3.23 |
| 14 | 1.56 | Ag 47% | 0.82 | 3.40 | 1.06 | 1.76 |
| 15 | 1.57 | Cl 49% | 0.54 | 0.64 | 1.04 | 0.74 |
| 16 | 1.60 | Cl 41% | 1.57 | 1.22 | 1.90 | 1.56 |
| 17 | 1.67 | Cl 45% | 0.74 | 1.29 | 1.19 | 1.07 |
| 18 | 1.73 | Ag 35% | 0.95 | 3.36 | 1.43 | 1.91 |
| 19 | 1.81 | Cl 49% | 0.72 | 1.24 | 0.89 | 0.95 |
| 20 | 1.81 | Cl 49% | 0.94 | 0.07 | 0.89 | 0.63 |
| 21 | 1.90 | Cl 67% | −0.34 | 0.64 | 0.20 | 0.17 |
| 22 | 1.95 | Cl 52% | 0.90 | 1.42 | 1.06 | 1.12 |
| 23 | 1.96 | Cl 53% | 0.82 | 1.04 | 2.04 | 1.30 |
| 24 | 2.02 | Cl 65% | 0.08 | 0.68 | 1.30 | 0.69 |
| 25 | 2.12 | Cl 82% | 0.33 | 0.10 | 0.97 | 0.47 |
| 26 | 2.14 | Cl 75% | 0.24 | 0.04 | 0.89 | 0.39 |
| 27 | 2.27 | Cl 60% | 0.92 | 0.77 | 1.09 | 0.93 |
| 28 | 2.28 | Cl 59% | 1.37 | 0.41 | 1.02 | 0.93 |
| 29 | 2.39 | Cl 60% | 0.94 | 0.55 | 1.24 | 0.91 |
| 30 | 2.40 | Cl 71% | 0.56 | 0.78 | 1.85 | 1.07 |
| 31 | 2.45 | Cl 78% | 0.10 | 0.04 | 1.68 | 0.61 |
| 32 | 2.50 | Cl 60% | 0.33 | 0.87 | 0.86 | 0.69 |
| 33 | 2.53 | Cl 68% | 0.30 | 1.14 | 1.51 | 0.98 |
| 34 | 2.60 | Cl 75% | 0.59 | 0.65 | 1.88 | 1.04 |
| 35 | 2.63 | Cl 69% | 0.31 | 0.13 | 1.40 | 0.61 |
| 36 | 2.68 | Cl 69% | 0.63 | 1.63 | 1.51 | 1.26 |
| 37 | 2.70 | Cl 77% | 0.72 | 1.02 | 2.01 | 1.25 |
| 38 | 2.71 | Cl 73% | 0.93 | 1.43 | 1.98 | 1.45 |
| 39 | 2.78 | Cl 75% | 0.87 | 1.25 | 1.57 | 1.23 |
| 40 | 2.80 | Cl 68% | 0.67 | 0.70 | 1.06 | 0.81 |
| 41 | 2.89 | Cl 76% | 1.74 | 1.51 | 2.50 | 1.92 |
| 42 | 2.93 | Cl 63% | 1.39 | 2.09 | 1.75 | 1.75 |
| 43 | 2.98 | Cl 62% | 0.65 | 1.94 | 2.36 | 1.65 |
| 44 | 3.01 | Cl 74% | 1.13 | 1.15 | 1.33 | 1.21 |
| 45 | 3.05 | Cl 59% | 1.06 | 1.39 | 1.12 | 1.19 |
| 46 | 3.10 | Cl 86% | 0.83 | 0.80 | 1.08 | 0.91 |
| 47 | 3.15 | Cl 51% | 0.94 | 1.31 | 1.54 | 1.26 |
| 48 | 3.23 | Cl 69% | 1.31 | 1.52 | 2.52 | 1.78 |
| 49 | 3.25 | Cl 58% | 1.01 | 1.63 | 1.99 | 1.54 |
| 50 | 3.31 | Cl 68% | 1.06 | 0.97 | 1.16 | 1.06 |
| 51 | 3.36 | Cl 69% | 0.60 | 0.73 | 0.69 | 0.67 |
| 52 | 3.39 | Cl 68% | 1.50 | 1.54 | 1.15 | 1.40 |
| 53 | 3.48 | Cl 78% | 1.66 | 1.24 | 1.34 | 1.41 |
| 54 | 3.49 | Cl 60% | 1.66 | 1.24 | 1.34 | 1.41 |
| 55 | 3.54 | Cl 76% | 0.77 | 2.07 | 1.29 | 1.38 |
| 56 | 3.61 | Cl 62% | 0.99 | 2.63 | 1.13 | 1.58 |
| 57 | 3.63 | Cl 77% | 0.83 | 1.52 | 1.46 | 1.27 |
| 58 | 3.69 | Cl 70% | 1.38 | 1.28 | 1.73 | 1.47 |
| 59 | 3.73 | Cl 72% | 0.82 | 2.36 | 1.46 | 1.55 |
| 60 | 3.75 | Cl 69% | 1.22 | 0.88 | 1.01 | 1.04 |
| 61 | 3.82 | Cl 68% | 1.10 | 2.36 | 1.33 | 1.59 |
| 62 | 3.89 | Cl 67% | 1.34 | 1.40 | 1.42 | 1.39 |
| 63 | 3.90 | Cl 78% | 0.95 | 0.98 | 1.49 | 1.14 |
| 64 | 3.94 | Cl 59% | 1.23 | 1.85 | 1.54 | 1.54 |
| 65 | 4.05 | Cl 73% | 1.30 | 1.19 | 1.41 | 1.30 |
| 66 | 4.10 | Cl 66% | 1.83 | 1.23 | 1.70 | 1.59 |
| 67 | 4.17 | Cl 72% | 0.93 | 1.34 | 1.42 | 1.23 |
| 68 | 4.19 | Cl 69% | 1.82 | 1.01 | 1.40 | 1.41 |
| 69 | 4.27 | Cl 72% | 1.93 | 1.03 | 0.76 | 1.24 |
| 70 | 4.31 | Cl 67% | 1.54 | 1.20 | 1.44 | 1.39 |
| 71 | 4.34 | Cl 62% | 0.92 | 2.43 | 1.38 | 1.58 |
| 72 | 4.45 | Cl 63% | 1.24 | 1.60 | 1.74 | 1.52 |
| 73 | 4.48 | Cl 64% | 0.82 | 2.15 | 1.67 | 1.55 |
| 74 | 4.53 | Cl 58% | 1.22 | 1.66 | 1.95 | 1.61 |
| 75 | 4.60 | Cl 65% | 1.14 | 0.81 | 1.15 | 1.03 |
| 76 | 4.64 | Cl 72% | 1.29 | 0.81 | 0.99 | 1.03 |
| 77 | 4.70 | Cl 66% | 1.37 | 1.69 | 1.56 | 1.54 |
| 78 | 4.74 | Cl 65% | 1.25 | 1.44 | 1.64 | 1.44 |
| 79 | 4.76 | Cl 49% | 2.26 | 2.22 | 1.45 | 1.98 |
| 80 | 4.80 | Cl 74% | 1.64 | 0.88 | 1.18 | 1.23 |
| 81 | 4.86 | Cl 69% | 1.46 | 1.23 | 1.89 | 1.53 |
| 82 | 4.93 | Cl 75% | 1.32 | 1.83 | 1.49 | 1.55 |
| 83 | 4.97 | Cl 73% | 1.33 | 0.84 | 1.66 | 1.28 |
| 84 | 5.02 | Cl 84% | 2.11 | 1.39 | 1.31 | 1.60 |
| 85 | 5.04 | Cl 79% | 1.10 | 1.48 | 1.26 | 1.28 |
| 86 | 5.10 | Cl 82% | 1.35 | 1.25 | 1.43 | 1.34 |
| 87 | 5.11 | Cl 68% | 1.40 | 1.51 | 1.48 | 1.46 |
| 88 | 5.20 | Cl 74% | 1.80 | 1.22 | 1.75 | 1.59 |
| 89 | 5.24 | Cl 80% | 1.35 | 1.05 | 1.86 | 1.42 |
| 90 | 5.30 | Cl 80% | 1.44 | 0.99 | 1.87 | 1.44 |
| 91 | 5.34 | Cl 82% | 1.25 | 1.02 | 1.60 | 1.29 |
| 92 | 5.38 | Cl 79% | 1.13 | 1.18 | 1.89 | 1.40 |
| 93 | 5.41 | Cl 80% | 1.54 | 1.46 | 1.00 | 1.33 |
| 94 | 5.52 | Cl 83% | 1.21 | 0.89 | 1.53 | 1.21 |
| 95 | 5.55 | Cl 89% | 1.98 | 1.31 | 1.08 | 1.46 |
| 96 | 5.65 | Cl 80% | 1.92 | 0.94 | 1.70 | 1.52 |
| 97 | 5.69 | Cl 86% | 2.52 | 0.73 | 1.41 | 1.55 |
| 98 | 5.73 | Cl 79% | 2.23 | 1.33 | 1.21 | 1.59 |
| 99 | 5.77 | Cl 82% | 1.58 | 1.51 | 1.35 | 1.48 |
| 100 | 5.82 | Cl 85% | 1.33 | 1.39 | 1.25 | 1.32 |
| 101 | 5.90 | Cl 81% | 1.10 | 1.52 | 1.53 | 1.38 |
| 102 | 6.00 | Cl 75% | 1.42 | 1.00 | 1.61 | 1.35 |
| 103 | 6.09 | Cl 62% | 0.80 | 1.89 | 1.42 | 1.37 |
| 104 | 6.18 | Cl 77% | 1.93 | 1.04 | 1.29 | 1.42 |
| 105 | 6.24 | Cl 76% | 1.65 | 1.18 | 1.30 | 1.38 |
| 106 | 6.28 | Cl 68% | 2.10 | 0.99 | 1.33 | 1.47 |
| 107 | 6.33 | Cl 74% | 1.48 | 0.98 | 1.06 | 1.17 |
| 108 | 6.39 | Cl 73% | 1.37 | 1.16 | 1.01 | 1.18 |
| 109 | 6.41 | Cl 76% | 1.95 | 1.29 | 1.11 | 1.45 |
| 110 | 6.50 | Cl 62% | 2.26 | 1.13 | 1.36 | 1.58 |
| 111 | 6.54 | Ca 50% | 2.98 | 1.15 | 0.82 | 1.65 |
| 112 | 6.61 | Cl 53% | 1.44 | 1.66 | 1.02 | 1.37 |
| 113 | 6.66 | Cl 65% | 1.59 | 1.26 | 0.86 | 1.23 |
| 114 | 6.72 | Cl 50% | 2.16 | 0.95 | 0.59 | 1.23 |
| 115 | 6.76 | Cl 57% | 1.12 | 2.04 | 1.08 | 1.41 |
| 116 | 6.84 | Cl 81% | 1.18 | 0.95 | 0.71 | 0.95 |
| 117 | 6.89 | Cl 51% | 1.60 | 1.03 | 2.18 | 1.60 |
| 118 | 7.09 | Cl 49% | 1.65 | 1.34 | 1.27 | 1.42 |
| 119 | 7.29 | Ca 55% | 1.65 | 0.95 | 0.96 | 1.19 |
| 120 | 7.31 | Ca 49% | 1.03 | 1.63 | 1.39 | 1.35 |
| 121 | 7.49 | Cl 51% | 1.49 | 1.20 | 1.81 | 1.50 |
| 122 | 7.52 | Ca 54% | 1.03 | 1.52 | 0.84 | 1.13 |
| 123 | 7.59 | Ca 53% | 1.44 | 1.11 | 1.40 | 1.32 |
| 124 | 7.60 | Cl 51% | 1.67 | 1.42 | 2.02 | 1.70 |
| 125 | 7.61 | Cl 54% | 1.56 | 1.10 | 2.04 | 1.57 |
| 126 | 7.67 | Ca 51% | 1.67 | 1.43 | 1.57 | 1.56 |
| 127 | 7.75 | Ca 54% | 1.74 | 1.11 | 1.31 | 1.39 |
| 128 | 7.81 | Ca 56% | 1.11 | 1.35 | 1.19 | 1.22 |
| 129 | 7.86 | Ca 55% | 1.32 | 1.25 | 1.27 | 1.28 |
| 130 | 7.87 | Ca 51% | 0.85 | 1.61 | 1.47 | 1.31 |
| 131 | 7.92 | Ca 57% | 1.54 | 1.17 | 1.28 | 1.33 |
| 132 | 8.00 | Ca 53% | 1.06 | 0.97 | 1.43 | 1.15 |
| 133 | 8.07 | Ca 53% | 1.20 | 1.42 | 1.42 | 1.35 |
| 134 | 8.19 | Ca 64% | 0.88 | 1.53 | 0.58 | 1.00 |
| 135 | 8.26 | Ca 59% | 0.85 | 1.39 | 0.77 | 1.01 |
| 136 | 8.32 | Ca 58% | 0.78 | 1.09 | 1.05 | 0.97 |
| 137 | 8.48 | Ca 57% | 0.83 | 1.09 | 1.07 | 1.00 |
| 138 | 8.61 | Ca 58% | 1.08 | 0.88 | 1.34 | 1.10 |

Over the whole mesh, with the branches numbered by frequency at each wave vector:

| Branch | Range (THz) | Mean γ | Its standard deviation | Heat capacity at 300 K (k) | Mostly |
| --- | --- | --- | --- | --- | --- |
| 1 | 0.22 to 0.81 | 1.44 | 0.78 | 0.999 | Hg 45% |
| 2 | 0.26 to 0.91 | 1.75 | 0.92 | 0.999 | Hg 38% |
| 3 | 0.42 to 0.96 | 2.40 | 0.78 | 0.998 | Hg 44% |
| 4 | 0.86 to 1.03 | 2.35 | 1.12 | 0.998 | Hg 40% |
| 5 | 0.94 to 1.12 | 2.38 | 0.87 | 0.998 | Ag 43% |
| 6 | 0.97 to 1.22 | 1.90 | 0.78 | 0.997 | Ag 44% |
| 7 | 1.01 to 1.26 | 1.44 | 0.56 | 0.997 | Ag 47% |
| 8 | 1.12 to 1.30 | 1.20 | 0.50 | 0.997 | Ag 52% |
| 9 | 1.18 to 1.36 | 1.22 | 0.41 | 0.997 | Ag 53% |
| 10 | 1.25 to 1.41 | 0.97 | 0.50 | 0.996 | Ag 45% |
| 11 | 1.31 to 1.45 | 1.22 | 0.79 | 0.996 | Ag 41% |
| 12 | 1.35 to 1.53 | 1.34 | 0.64 | 0.996 | Cl 37% |
| 13 | 1.45 to 1.57 | 1.48 | 0.67 | 0.995 | Cl 39% |
| 14 | 1.50 to 1.64 | 1.40 | 0.47 | 0.995 | Cl 39% |
| 15 | 1.56 to 1.70 | 1.34 | 0.52 | 0.994 | Cl 42% |
| 16 | 1.59 to 1.75 | 1.13 | 0.46 | 0.994 | Cl 47% |
| 17 | 1.63 to 1.79 | 1.09 | 0.41 | 0.994 | Cl 48% |
| 18 | 1.73 to 1.86 | 0.97 | 0.46 | 0.993 | Cl 51% |
| 19 | 1.79 to 1.91 | 0.79 | 0.37 | 0.993 | Cl 55% |
| 20 | 1.82 to 1.95 | 0.88 | 0.28 | 0.992 | Cl 59% |
| 21 | 1.86 to 2.00 | 0.89 | 0.29 | 0.992 | Cl 60% |
| 22 | 1.92 to 2.06 | 0.92 | 0.30 | 0.992 | Cl 61% |
| 23 | 1.97 to 2.09 | 1.02 | 0.33 | 0.991 | Cl 59% |
| 24 | 2.00 to 2.14 | 1.00 | 0.31 | 0.991 | Cl 60% |
| 25 | 2.06 to 2.21 | 0.95 | 0.28 | 0.990 | Cl 64% |
| 26 | 2.13 to 2.23 | 0.91 | 0.26 | 0.990 | Cl 67% |
| 27 | 2.18 to 2.29 | 1.05 | 0.22 | 0.989 | Cl 66% |
| 28 | 2.23 to 2.32 | 1.11 | 0.27 | 0.989 | Cl 66% |
| 29 | 2.28 to 2.39 | 1.14 | 0.26 | 0.989 | Cl 67% |
| 30 | 2.32 to 2.44 | 1.12 | 0.25 | 0.988 | Cl 69% |
| 31 | 2.35 to 2.47 | 1.05 | 0.24 | 0.988 | Cl 68% |
| 32 | 2.38 to 2.51 | 1.01 | 0.26 | 0.987 | Cl 69% |
| 33 | 2.44 to 2.55 | 1.04 | 0.25 | 0.987 | Cl 69% |
| 34 | 2.48 to 2.60 | 1.03 | 0.24 | 0.986 | Cl 69% |
| 35 | 2.53 to 2.63 | 1.02 | 0.22 | 0.986 | Cl 68% |
| 36 | 2.56 to 2.69 | 1.03 | 0.22 | 0.985 | Cl 66% |
| 37 | 2.61 to 2.72 | 1.08 | 0.23 | 0.985 | Cl 67% |
| 38 | 2.67 to 2.77 | 1.11 | 0.24 | 0.984 | Cl 67% |
| 39 | 2.73 to 2.83 | 1.13 | 0.24 | 0.984 | Cl 68% |
| 40 | 2.78 to 2.86 | 1.16 | 0.25 | 0.983 | Cl 69% |
| 41 | 2.82 to 2.91 | 1.22 | 0.22 | 0.983 | Cl 68% |
| 42 | 2.86 to 2.94 | 1.25 | 0.26 | 0.982 | Cl 68% |
| 43 | 2.91 to 3.01 | 1.26 | 0.22 | 0.982 | Cl 66% |
| 44 | 2.92 to 3.06 | 1.21 | 0.19 | 0.981 | Cl 67% |
| 45 | 2.98 to 3.11 | 1.25 | 0.21 | 0.980 | Cl 66% |
| 46 | 3.04 to 3.16 | 1.28 | 0.21 | 0.980 | Cl 65% |
| 47 | 3.08 to 3.21 | 1.21 | 0.21 | 0.979 | Cl 66% |
| 48 | 3.12 to 3.25 | 1.25 | 0.22 | 0.979 | Cl 67% |
| 49 | 3.18 to 3.28 | 1.23 | 0.22 | 0.978 | Cl 68% |
| 50 | 3.22 to 3.34 | 1.22 | 0.21 | 0.977 | Cl 68% |
| 51 | 3.29 to 3.38 | 1.21 | 0.18 | 0.977 | Cl 69% |
| 52 | 3.33 to 3.43 | 1.30 | 0.21 | 0.976 | Cl 69% |
| 53 | 3.38 to 3.49 | 1.28 | 0.22 | 0.975 | Cl 70% |
| 54 | 3.41 to 3.53 | 1.25 | 0.21 | 0.975 | Cl 70% |
| 55 | 3.46 to 3.59 | 1.27 | 0.20 | 0.974 | Cl 71% |
| 56 | 3.53 to 3.63 | 1.29 | 0.17 | 0.973 | Cl 70% |
| 57 | 3.58 to 3.67 | 1.36 | 0.17 | 0.972 | Cl 72% |
| 58 | 3.61 to 3.73 | 1.42 | 0.21 | 0.972 | Cl 72% |
| 59 | 3.69 to 3.78 | 1.40 | 0.19 | 0.971 | Cl 70% |
| 60 | 3.74 to 3.84 | 1.43 | 0.16 | 0.970 | Cl 69% |
| 61 | 3.81 to 3.90 | 1.44 | 0.17 | 0.969 | Cl 70% |
| 62 | 3.87 to 3.96 | 1.41 | 0.16 | 0.968 | Cl 69% |
| 63 | 3.91 to 4.02 | 1.43 | 0.16 | 0.967 | Cl 70% |
| 64 | 3.97 to 4.07 | 1.35 | 0.15 | 0.966 | Cl 68% |
| 65 | 4.03 to 4.13 | 1.36 | 0.13 | 0.965 | Cl 69% |
| 66 | 4.09 to 4.18 | 1.42 | 0.16 | 0.964 | Cl 70% |
| 67 | 4.13 to 4.22 | 1.36 | 0.15 | 0.964 | Cl 70% |
| 68 | 4.18 to 4.28 | 1.31 | 0.15 | 0.963 | Cl 70% |
| 69 | 4.24 to 4.35 | 1.38 | 0.17 | 0.962 | Cl 69% |
| 70 | 4.27 to 4.39 | 1.38 | 0.14 | 0.961 | Cl 68% |
| 71 | 4.32 to 4.44 | 1.38 | 0.14 | 0.960 | Cl 68% |
| 72 | 4.35 to 4.50 | 1.40 | 0.14 | 0.959 | Cl 68% |
| 73 | 4.39 to 4.53 | 1.42 | 0.13 | 0.958 | Cl 68% |
| 74 | 4.45 to 4.61 | 1.47 | 0.15 | 0.958 | Cl 65% |
| 75 | 4.49 to 4.65 | 1.44 | 0.16 | 0.957 | Cl 64% |
| 76 | 4.54 to 4.68 | 1.40 | 0.15 | 0.956 | Cl 65% |
| 77 | 4.57 to 4.71 | 1.45 | 0.13 | 0.955 | Cl 64% |
| 78 | 4.64 to 4.76 | 1.48 | 0.15 | 0.954 | Cl 64% |
| 79 | 4.67 to 4.82 | 1.47 | 0.17 | 0.953 | Cl 67% |
| 80 | 4.73 to 4.86 | 1.46 | 0.16 | 0.952 | Cl 69% |
| 81 | 4.78 to 4.90 | 1.43 | 0.11 | 0.951 | Cl 70% |
| 82 | 4.84 to 4.97 | 1.46 | 0.12 | 0.950 | Cl 70% |
| 83 | 4.89 to 5.03 | 1.47 | 0.11 | 0.949 | Cl 70% |
| 84 | 4.92 to 5.06 | 1.39 | 0.11 | 0.948 | Cl 74% |
| 85 | 4.98 to 5.11 | 1.37 | 0.12 | 0.947 | Cl 75% |
| 86 | 5.02 to 5.16 | 1.37 | 0.13 | 0.946 | Cl 76% |
| 87 | 5.09 to 5.19 | 1.40 | 0.12 | 0.945 | Cl 78% |
| 88 | 5.13 to 5.26 | 1.39 | 0.15 | 0.945 | Cl 79% |
| 89 | 5.18 to 5.30 | 1.42 | 0.10 | 0.944 | Cl 80% |
| 90 | 5.21 to 5.37 | 1.42 | 0.11 | 0.943 | Cl 80% |
| 91 | 5.23 to 5.41 | 1.38 | 0.09 | 0.942 | Cl 79% |
| 92 | 5.27 to 5.47 | 1.37 | 0.08 | 0.941 | Cl 81% |
| 93 | 5.31 to 5.50 | 1.37 | 0.09 | 0.940 | Cl 82% |
| 94 | 5.35 to 5.55 | 1.34 | 0.09 | 0.939 | Cl 82% |
| 95 | 5.42 to 5.60 | 1.33 | 0.11 | 0.938 | Cl 83% |
| 96 | 5.49 to 5.65 | 1.37 | 0.09 | 0.936 | Cl 82% |
| 97 | 5.53 to 5.71 | 1.42 | 0.08 | 0.935 | Cl 84% |
| 98 | 5.61 to 5.77 | 1.39 | 0.09 | 0.934 | Cl 82% |
| 99 | 5.66 to 5.82 | 1.31 | 0.09 | 0.932 | Cl 84% |
| 100 | 5.75 to 5.95 | 1.36 | 0.09 | 0.931 | Cl 83% |
| 101 | 5.79 to 5.98 | 1.34 | 0.08 | 0.930 | Cl 81% |
| 102 | 5.86 to 6.06 | 1.35 | 0.07 | 0.927 | Cl 77% |
| 103 | 5.90 to 6.15 | 1.36 | 0.07 | 0.926 | Cl 75% |
| 104 | 6.00 to 6.19 | 1.36 | 0.07 | 0.924 | Cl 71% |
| 105 | 6.08 to 6.26 | 1.34 | 0.07 | 0.922 | Cl 71% |
| 106 | 6.20 to 6.32 | 1.33 | 0.07 | 0.920 | Cl 73% |
| 107 | 6.25 to 6.40 | 1.37 | 0.07 | 0.919 | Cl 70% |
| 108 | 6.33 to 6.48 | 1.34 | 0.10 | 0.917 | Cl 73% |
| 109 | 6.41 to 6.54 | 1.35 | 0.10 | 0.915 | Cl 71% |
| 110 | 6.50 to 6.61 | 1.43 | 0.11 | 0.913 | Cl 65% |
| 111 | 6.54 to 6.66 | 1.46 | 0.10 | 0.912 | Cl 61% |
| 112 | 6.58 to 6.74 | 1.48 | 0.11 | 0.910 | Cl 58% |
| 113 | 6.63 to 6.77 | 1.38 | 0.13 | 0.909 | Cl 61% |
| 114 | 6.68 to 6.81 | 1.37 | 0.11 | 0.908 | Cl 64% |
| 115 | 6.76 to 6.88 | 1.30 | 0.09 | 0.906 | Cl 61% |
| 116 | 6.82 to 6.99 | 1.40 | 0.14 | 0.905 | Cl 54% |
| 117 | 6.92 to 7.08 | 1.45 | 0.09 | 0.902 | Cl 50% |
| 118 | 7.05 to 7.25 | 1.39 | 0.05 | 0.898 | Ca 50% |
| 119 | 7.14 to 7.37 | 1.38 | 0.09 | 0.895 | Ca 51% |
| 120 | 7.21 to 7.43 | 1.40 | 0.09 | 0.893 | Ca 50% |
| 121 | 7.35 to 7.53 | 1.32 | 0.12 | 0.890 | Ca 53% |
| 122 | 7.45 to 7.58 | 1.35 | 0.08 | 0.888 | Ca 54% |
| 123 | 7.50 to 7.63 | 1.44 | 0.10 | 0.886 | Ca 51% |
| 124 | 7.58 to 7.68 | 1.39 | 0.13 | 0.885 | Ca 51% |
| 125 | 7.63 to 7.74 | 1.42 | 0.14 | 0.883 | Ca 51% |
| 126 | 7.69 to 7.79 | 1.42 | 0.08 | 0.882 | Ca 52% |
| 127 | 7.73 to 7.85 | 1.35 | 0.10 | 0.880 | Ca 54% |
| 128 | 7.77 to 7.90 | 1.34 | 0.09 | 0.879 | Ca 54% |
| 129 | 7.83 to 8.01 | 1.29 | 0.08 | 0.877 | Ca 55% |
| 130 | 7.88 to 8.10 | 1.25 | 0.08 | 0.875 | Ca 54% |
| 131 | 7.93 to 8.22 | 1.19 | 0.09 | 0.872 | Ca 56% |
| 132 | 8.03 to 8.37 | 1.11 | 0.12 | 0.869 | Ca 58% |
| 133 | 8.08 to 8.44 | 1.09 | 0.12 | 0.866 | Ca 58% |
| 134 | 8.18 to 8.56 | 1.08 | 0.12 | 0.864 | Ca 58% |
| 135 | 8.24 to 8.67 | 1.05 | 0.09 | 0.860 | Ca 56% |
| 136 | 8.32 to 8.83 | 1.00 | 0.10 | 0.856 | Ca 56% |
| 137 | 8.49 to 9.02 | 0.97 | 0.10 | 0.850 | Ca 57% |
| 138 | 8.61 to 9.35 | 0.97 | 0.12 | 0.841 | Ca 56% |

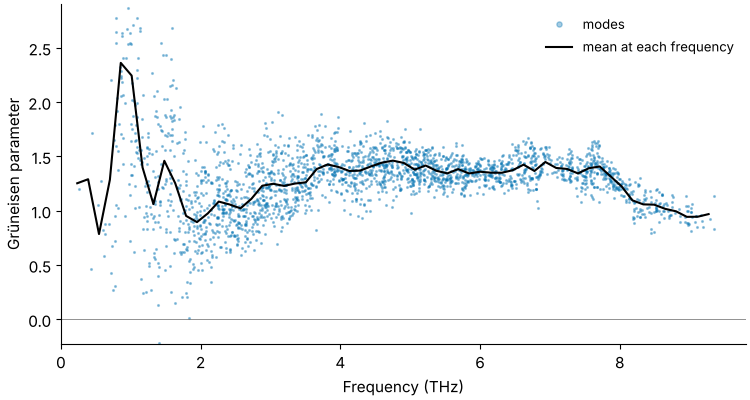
The volume Grüneisen parameters of 2,500 modes of F1 picked at random from the mesh, of which 23 lie outside the plot. A positive one softens as the crystal swells. Modes with a negative one hold 0.2% of the heat capacity at 300 K.

#### Expansion to first order

Warming at a fixed cell builds up a thermal pressure, positive in compression, whose slope with temperature is Σ c·γᵢ/V over the modes, where c is a mode's heat capacity. Letting the cell yield turns that into α = S·Σ c·γ/V. At 300 K, Cv = 2.8524 k per atom and V = 25.611 Å³ per atom, so Cv/V = 1.5377 MPa/K.

| Direction | γ, weighted by heat capacity | Thermal pressure's slope (MPa/K) | α (10⁻⁶/K) |
| --- | --- | --- | --- |
| xx | 1.231 | 1.893 | 15.45 |
| yy | 1.292 | 1.987 | 23.82 |
| zz | 1.405 | 2.160 | 27.88 |
| yz | −0.023 | −0.036 | −8.47 |
| xz | 0.110 | 0.169 | 14.66 |
| xy | −0.060 | −0.093 | −10.70 |

The first three add up to a volume coefficient of 67.1×10⁻⁶/K, and the shears are engineering strains. The tensor's principal values are 11.2, 21.2, 34.8×10⁻⁶/K. Zero-point motion alone swells the static cell by 0.75% in volume. The heat capacity at constant pressure adds T·V·α·C·α, which is 0.0782 k per atom at 300 K.

| T (K) | γ = αBV/Cv | α along a (10⁻⁶/K) | along b | along c | α volume | Volume over the static one (%) | Cp (J/(K mol of atoms)) |
| --- | --- | --- | --- | --- | --- | --- | --- |
| 30 | 1.309 | 0.68 | 6.03 | 7.36 | 12.83 | 0.765 | 4.493 |
| 40 | 1.284 | 1.67 | 8.50 | 10.30 | 19.24 | 0.781 | 6.870 |
| 50 | 1.281 | 2.98 | 10.85 | 12.97 | 25.56 | 0.803 | 9.152 |
| 75 | 1.288 | 6.52 | 15.66 | 18.22 | 39.01 | 0.885 | 13.924 |
| 100 | 1.293 | 9.33 | 18.91 | 21.65 | 48.34 | 0.995 | 17.238 |
| 125 | 1.295 | 11.27 | 21.02 | 23.85 | 54.47 | 1.124 | 19.449 |
| 150 | 1.296 | 12.59 | 22.41 | 25.28 | 58.54 | 1.265 | 20.942 |
| 200 | 1.297 | 14.15 | 24.02 | 26.91 | 63.26 | 1.571 | 22.736 |
| 250 | 1.297 | 14.97 | 24.86 | 27.76 | 65.73 | 1.894 | 23.736 |
| 300 | 1.297 | 15.44 | 25.34 | 28.25 | 67.15 | 2.227 | 24.367 |
| 350 | 1.297 | 15.74 | 25.65 | 28.55 | 68.04 | 2.565 | 24.808 |
| 400 | 1.297 | 15.94 | 25.85 | 28.75 | 68.63 | 2.907 | 25.142 |
| 450 | 1.297 | 16.08 | 25.98 | 28.89 | 69.04 | 3.251 | 25.411 |
| 500 | 1.297 | 16.18 | 26.08 | 28.99 | 69.33 | 3.597 | 25.640 |
| 600 | 1.297 | 16.31 | 26.22 | 29.12 | 69.72 | 4.292 | 26.024 |
| 700 | 1.297 | 16.39 | 26.30 | 29.20 | 69.96 | 4.991 | 26.351 |
| 800 | 1.297 | 16.44 | 26.35 | 29.25 | 70.11 | 5.691 | 26.649 |

Under 30 K the mesh is too coarse for the few modes that count. By 900 K the strain from warming has passed 1.7% in the mean or 3% in one direction, and a theory of first order gives no value.

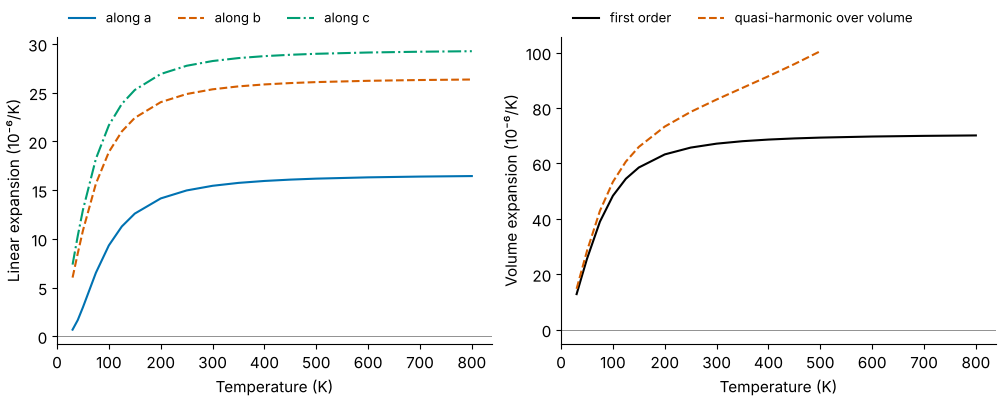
The coefficients of thermal expansion of F1, along the conventional cell's axes to first order (left) and of its volume (right). The first-order curves end before the strain from warming passes 1.7% in the mean or 3% in one direction. The quasi-harmonic curve ends where its least free energy leaves the volumes in the fit, or at 1,000 K.

#### The quasi-harmonic approximation over volume

At each of these volumes the cell's shape and the atoms were relaxed in the static potential, and the phonons were calculated again. Energies are in meV per atom, the static one being measured from the static minimum.

| Change (%) | Volume (Å³/atom) | Static energy | Static pressure (GPa) | Lowest mode (THz) | Mean (THz) | Phonons' free energy at 0 K | 300 K | 600 K | 900 K | In the fit |
| --- | --- | --- | --- | --- | --- | --- | --- | --- | --- | --- |
| −3.5 | 24.714 | 3.12 | 1.151 | 0.23 | 4.634 | 28.74 | −33.02 | −176.83 | −360.50 | yes |
| −2.0 | 25.099 | 0.99 | 0.630 | 0.22 | 4.538 | 28.15 | −34.66 | −179.98 | −365.18 | yes |
| −1.0 | 25.355 | 0.24 | 0.306 | 0.21 | 4.478 | 27.78 | −35.70 | −181.97 | −368.16 | yes |
| 0.0 | 25.611 | 0.00 | 0.000 | 0.21 | 4.421 | 27.42 | −36.74 | −183.99 | −371.15 | yes |
| 1.0 | 25.867 | 0.23 | −0.288 | 0.21 | 4.364 | 27.07 | −37.82 | −186.06 | −374.25 | yes |
| 2.0 | 26.123 | 0.91 | −0.557 | 0.21 | 4.309 | 26.73 | −38.83 | −188.00 | −377.14 | yes |
| 3.5 | 26.507 | 2.70 | −0.930 | 0.20 | 4.230 | 26.24 | −40.37 | −190.99 | −381.60 | yes |
| 5.0 | 26.891 | 5.33 | −1.253 | 0.19 | 4.149 | 25.74 | −42.26 | −194.67 | −387.09 | yes |
| 7.0 | 27.404 | 9.96 | −1.633 | 0.17 | 4.062 | 25.20 | −44.03 | −198.11 | −392.21 | no |
| 9.5 | 28.044 | 17.26 | −1.998 | 0.14 | 3.967 | 24.61 | −46.23 | −202.39 | −398.61 | no |

Modes that are imaginary or under 0.1 THz are left out of the sums, and take their entropy with them. So the fit uses the longest run of volumes round the static one in which a real lowest mode keeps a third of its frequency, the share that is left out changes by under 0.05%, the cell relaxed, and the results lie on smooth curves.

The static energy is fitted by a third-order Birch–Murnaghan curve, which gives the calculated pressures within 0.02 GPa, and the phonons' free energy by a parabola, which misses it at 300 K by at most 0.134 meV per atom. Their sum F is least at the equilibrium volume. There B = V·∂²F/∂V², α = (∂s/∂V)/B with s the entropy, and Cp = Cv + T·V·B·α².

| T (K) | Volume (Å³/atom) | B (GPa) | α volume (10⁻⁶/K) | The same to first order | Cp (J/(K mol of atoms)) |
| --- | --- | --- | --- | --- | --- |
| 0 | 25.8050 | 29.0 | 0.0 | 0.0 | 0.000 |
| 50 | 25.8203 | 28.7 | 28.4 | 25.6 | 9.267 |
| 75 | 25.8437 | 28.4 | 42.9 | 39.0 | 14.069 |
| 100 | 25.8752 | 28.0 | 53.4 | 48.3 | 17.389 |
| 125 | 25.9123 | 27.7 | 60.7 | 54.5 | 19.598 |
| 150 | 25.9531 | 27.3 | 66.0 | 58.5 | 21.091 |
| 200 | 26.0440 | 26.6 | 73.3 | 63.3 | 22.898 |
| 250 | 26.1436 | 25.9 | 78.6 | 65.7 | 23.929 |
| 300 | 26.2491 | 25.1 | 83.1 | 67.1 | 24.610 |
| 350 | 26.3612 | 24.3 | 87.3 | 68.0 | 25.123 |
| 400 | 26.4793 | 23.5 | 91.5 | 68.6 | 25.550 |
| 450 | 26.6040 | 22.7 | 95.9 | 69.0 | 25.939 |
| 500 | 26.7346 | 21.9 | 100.5 | 69.3 | 26.314 |

By 600 K the least free energy has left the volumes in the fit, and no value is given.

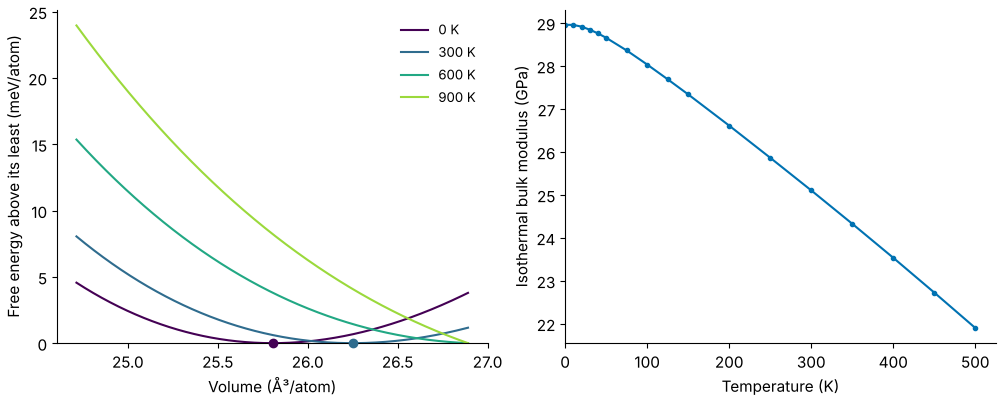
The fitted quasi-harmonic free energy of F1 against volume, each curve measured from its own lowest value, with a dot on each minimum that lies inside the range (left). The bulk modulus is the curvature at the minimum (right).

#### Error bars

The first-order calculation was repeated with a supercell of 736 atoms, a mesh of 6×4×4 and strains of ±1.0%. Its lowest mode is 0.32 THz. At 300 K the two runs give the following.

| Run | α along a (10⁻⁶/K) | along b | along c | α volume | γ = αBV/Cv | Static B (GPa) | Cp (J/(K mol of atoms)) | Entropy (J/(K mol of atoms)) |
| --- | --- | --- | --- | --- | --- | --- | --- | --- |
| Main | 15.44 | 25.34 | 28.25 | 67.15 | 1.30 | 29.70 | 24.37 | 38.03 |
| Repeated | 16.03 | 24.43 | 27.08 | 67.65 | 1.31 | 29.70 | 24.37 | 38.03 |

The fit over volume was repeated without an outer volume.

| Fit | B (GPa) | α volume (10⁻⁶/K) |
| --- | --- | --- |
| All volumes | 25.10 | 83.08 |
| Without the smallest | 24.17 | 86.83 |
| Without the largest | 26.94 | 72.40 |

The potential was tested against r²SCAN+rVV10 (with parallel spins, and no U) in a cell of 46 atoms of F1, at rest and with every atom moved at random by about 0.06 Å along each axis, one way and then the opposite way. The part of the forces that changes sign is harmonic, and the part that keeps its sign is anharmonic.

| Part | DFT's rms force (eV/Å) | The potential's over DFT's, by least squares | Rms miss |
| --- | --- | --- | --- |
| Harmonic | 0.3255 | 1.03 | 4% |
| Anharmonic | 0.0636 | 1.04 | 6% |

Scaling each set of constants to match DFT gives a further row. The expansion goes as the cubic constants over the square of the harmonic ones, γ as their plain ratio, B as the harmonic ones, and the entropy as −1.5R times their logarithm.

| Value | Source | Arithmetic | Change |
| --- | --- | --- | --- |
| Volume expansion, first order (10⁻⁶/K) | supercell, mesh and strain | 67.65 − 67.15 | 0.50 |
| Volume expansion, first order (10⁻⁶/K) | the two theories | 83.08 − 67.15 | 15.93 |
| Volume expansion, first order (10⁻⁶/K) | the potential against DFT | 67.15 × (1.03²/1.04 − 1) | 1.35 |
| Volume expansion, quasi-harmonic over volume (10⁻⁶/K) | the two theories | 67.15 − 83.08 | −15.93 |
| Volume expansion, quasi-harmonic over volume (10⁻⁶/K) | the fit's range | 72.40 − 83.08 | −10.68 |
| Volume expansion, quasi-harmonic over volume (10⁻⁶/K) | the potential against DFT | 83.08 × (1.03²/1.04 − 1) | 1.67 |
| Grüneisen parameter, αBV/Cv | supercell, mesh and strain | 1.31 − 1.30 | 0.01 |
| Grüneisen parameter, αBV/Cv | the two theories | 15.93 × 0.0193, which is BV/Cv in 10⁶ K | 0.31 |
| Grüneisen parameter, αBV/Cv | the potential against DFT | 1.30 × (1.03/1.04 − 1) | −0.01 |
| Cp (J/(K mol of atoms)) | supercell, mesh and strain | 24.37 − 24.37 | 0.00 |
| Cp (J/(K mol of atoms)) | the expansion's bar | 2 × 15.99/67.15 × 0.65, which is Cp − Cv | 0.31 |
| Vibrational entropy (J/(K mol of atoms)) | supercell, mesh and strain | 38.03 − 38.03 | 0.00 |
| Vibrational entropy (J/(K mol of atoms)) | the potential against DFT | 1.5R × ln 1.03 | 0.37 |
| Static bulk modulus (GPa) | supercell, mesh and strain | 29.70 − 29.70 | 0.00 |
| Static bulk modulus (GPa) | the potential against DFT | 29.70 × (1/1.03 − 1) | −0.87 |
| Bulk modulus, quasi-harmonic over volume (GPa) | the fit's range | 26.94 − 25.10 | 1.84 |
| Bulk modulus, quasi-harmonic over volume (GPa) | the potential against DFT | 25.10 × (1/1.03 − 1) | −0.73 |

A value's bar is the root of the sum of the squares of its changes, and at least one in the last place that is printed.

### The polymorph's values

| At 300 K | Value | Error bar | The bar covers |
| --- | --- | --- | --- |
| Volume expansion, first order (10⁻⁶/K) | 67.1 | ±16.0 | supercell, mesh and strain; the two theories; the potential against DFT |
| Volume expansion, quasi-harmonic over volume (10⁻⁶/K) | 83.1 | ±19.3 | the two theories; the fit's range; the potential against DFT |
| Grüneisen parameter, αBV/Cv | 1.30 | ±0.31 | supercell, mesh and strain; the two theories; the potential against DFT |
| Cp (J/(K mol of atoms)) | 24.37 | ±0.31 | supercell, mesh and strain; the expansion's bar |
| Vibrational entropy (J/(K mol of atoms)) | 38.03 | ±0.37 | supercell, mesh and strain; the potential against DFT |
| Static bulk modulus (GPa) | 29.7 | ±0.9 | supercell, mesh and strain; the potential against DFT |
| Bulk modulus, quasi-harmonic over volume (GPa) | 25.1 | ±2.0 | the fit's range; the potential against DFT |
| Cp (J/(g K)) | 0.549 | ±0.007 | supercell, mesh and strain; the expansion's bar |
| Debye temperature of the hot limit, from the mean square frequency (K) | 306 | not calculated | nothing |

The linear expansion of F1 at 300 K, to first order and in 10⁻⁶/K, is:

| Run | Along a | Along b | Along c | Least principal value | Middle | Greatest |
| --- | --- | --- | --- | --- | --- | --- |
| Main | 15.4 | 25.3 | 28.2 | 11.2 | 21.2 | 34.8 |
| Repeated with other settings | 16.0 | 24.4 | 27.1 | 12.8 | 23.5 | 31.3 |

As a test, six supercells were drawn from the harmonic phonons' own distribution of displacements, with zero-point motion. This is the rms force that the harmonic constants miss in them, as a share of the whole, at the first of 100, 300 and 600 K where it passes 40%. The test's supercell is smaller than the phonons', and has harmonic constants of its own. A large share need not shift an element's mean frequency much.

| T (K) | All atoms of F1 | Na | Cl | K | Ca | Ag | Hg |
| --- | --- | --- | --- | --- | --- | --- | --- |
| 300 | 37% | 47% | 37% | 46% | 29% | 53% | 61% |
| 600 | 55% | 75% | 54% | 56% | 40% | 73% | 59% |

No bar covers anharmonicity beyond the quasi-harmonic level or the functional's error. The test against DFT enters only as overall ratios of the forces in a fixed cell, and strains nothing, so the potential's error can be far over these bars, most of all in the bulk modulus. The potential has no spins, so magnetic order, its heat capacity and its coupling to the lattice are left out. In F1 55% of the rms force at 600 K isn't harmonic, so its values at that temperature and above are rough. For Hg in F1 61% of the rms force isn't harmonic at 300 K, so that element's motion is rough from there. No separate long-range electric term is added to the phonons, so the splitting of longitudinal from transverse optical modes is missing at Γ and rough near it. Values above room temperature assume that the phase survives.

The route over volume fits a parabola to the phonons' free energy and entropy. On the same volumes, other polynomials give:

| T (K) | Fit | Volume expansion (10⁻⁶/K) | Bulk modulus (GPa) |
| --- | --- | --- | --- |
| 400 | Parabola, as above | 91.5 | 23.5 |
| 400 | Cubic | 123.1 | 18.1 |
| 400 | Quartic | 148.5 | 14.6 |

So these quasi-harmonic values hang on the fit's order, which no bar covers. The higher orders also follow the noise more, so they don't replace the parabola's.

